# Simulated properties of Lu3B8Sb5O24, polymorph S11 (part 1 of 3)

The nominal charges in Lu3B8Sb5O24 are Lu +3, B +3, Sb +3 and O -2. A structure search gave the polymorphs and their orderings their names. “The learned potential” is the interatomic potential of that search. PET-MAD and PET-OMat are open learned potentials, and are named wherever they're used. Our DFT code, like VASP, is a plane-wave DFT code. These logs supplement a report on the compound, whose other calculations supply the inputs that aren't derived here.

S11, an ordered state, as relaxed in r²SCAN+rVV10 with no U, in fractional coordinates:
P1; a 8.079, b 8.090, c 8.269, α 72.2, β 72.6, γ 72.1
Lu 0.083 0.514 0.059
Lu 0.082 0.029 0.541
Lu 0.013 0.542 0.577
B 0.272 0.783 0.287
B 0.278 0.306 0.297
B 0.819 0.804 0.297
B 0.814 0.307 0.294
B 0.820 0.807 0.788
B 0.271 0.787 0.784
B 0.291 0.311 0.783
B 0.805 0.305 0.792
Sb 0.517 0.080 0.040
Sb 0.593 0.556 0.030
Sb 0.039 0.018 0.046
Sb 0.585 0.046 0.530
Sb 0.502 0.563 0.544
O 0.305 0.636 0.903
O 0.736 0.177 0.924
O 0.657 0.791 0.906
O 0.135 0.312 0.900
O 0.273 0.882 0.117
O 0.940 0.782 0.140
O 0.975 0.207 0.316
O 0.725 0.979 0.301
O 0.161 0.462 0.320
O 0.349 0.302 0.119
O 0.442 0.683 0.312
O 0.807 0.458 0.152
O 0.316 0.155 0.422
O 0.795 0.670 0.439
O 0.122 0.795 0.415
O 0.648 0.282 0.401
O 0.452 0.197 0.807
O 0.753 0.482 0.805
O 0.293 0.437 0.623
O 0.342 0.798 0.608
O 0.976 0.686 0.801
O 0.938 0.272 0.653
O 0.156 0.950 0.812
O 0.816 0.955 0.647
Lu has 7 O at 2.19–2.43 Å; B has 3 O at 1.33–1.41 Å; Sb has 3 or 4 O at 2.00–2.41 Å.
By those neighbours, the Lu polyhedra share corners with one another and form sheets; no two B share an anion; no two Sb share an anion. All the bonds between cations and anions together form a three-dimensional network.

A calculation below may use another cell or other axes, or relax the structure again.

## Charges and bonding of Lu3B8Sb5O24 in polymorph S11

It is one ordered structure, in space group P1.

Bader's analysis divides space at the surfaces across which the electron density has no gradient, so that each nucleus has a basin. The basins were found in the density of all electrons, rebuilt from the projector-augmented waves, with the weights of Yu and Trinkle in critic2. The smooth valence density was then added up in them, since a grid can't resolve the cusps at the nuclei.

The cell has 40 atoms, and these vectors in Å, which fix the axes x, y and z and all fractional coordinates: a₁ = (8.0787, -0.0038, 0.0060); a₂ = (2.4894, 7.6974, 0.0039); a₃ = (2.4699, 1.8478, 7.6723). The density is that of r²SCAN+rVV10 in VASP at 600 eV, on a 3×3×2 mesh of k-points, and is tabulated on a grid of 144×144×144 points.

```
       N       E                     dE             d eps       ncg     rms          rms(c)
DAV:   1    -0.533928195937E+03   -0.53393E+03   -0.59855E+00  6136   0.529E+01    0.244E+00
DAV:   2    -0.534078212010E+03   -0.15002E+00   -0.30771E+00  6488   0.276E+01    0.127E+00
DAV:   3    -0.534249298159E+03   -0.17109E+00   -0.18579E+00  7000   0.100E+01    0.138E+00
DAV:   4    -0.534297181506E+03   -0.47883E-01   -0.59270E-01  6552   0.839E+00    0.837E-01
DAV:   5    -0.534326481171E+03   -0.29300E-01   -0.33584E-01  7144   0.541E+00    0.623E-01
DAV:   6    -0.534341259495E+03   -0.14778E-01   -0.19122E-01  6720   0.500E+00    0.184E-01
DAV:   7    -0.534359377158E+03   -0.18118E-01   -0.18729E-01  7688   0.191E+00    0.234E-01
DAV:   8    -0.534366524030E+03   -0.71469E-02   -0.72140E-02  7528   0.155E+00    0.263E-01
DAV:   9    -0.534367942018E+03   -0.14180E-02   -0.16429E-02  6744   0.886E-01    0.203E-01
DAV:  10    -0.534368429255E+03   -0.48724E-03   -0.87194E-03  6664   0.655E-01    0.138E-01
DAV:  11    -0.534367808368E+03    0.62089E-03   -0.20095E-03  6888   0.869E-01    0.798E-02
DAV:  12    -0.534368101452E+03   -0.29308E-03   -0.30725E-03  6424   0.597E-01    0.771E-02
DAV:  13    -0.534368541735E+03   -0.44028E-03   -0.40228E-03  6368   0.269E-01    0.536E-02
DAV:  14    -0.534368648940E+03   -0.10721E-03   -0.10689E-03  5176   0.208E-01    0.518E-02
DAV:  15    -0.534368626490E+03    0.22450E-04   -0.20396E-04  4248   0.212E-01    0.523E-02
DAV:  16    -0.534368521976E+03    0.10451E-03   -0.47882E-05  3944   0.455E-01    0.656E-02
DAV:  17    -0.534368532608E+03   -0.10631E-04   -0.59883E-05  4040   0.214E-01
   1 F= -.53436853E+03 E0= -.53436853E+03  d E =-.470198E-26
```

This is critic2's table, with the atoms in order of atomic number. Volumes are in bohr³, each of 0.14818 Å³. The last column has the valence electrons in each basin, and the columns cp, ncp and mult, which label the sites, aren't used. Nor are Pop and Lap, the sums of the whole density and its Laplacian, which the cusps spoil.

```
* Integrated atomic properties
# Integrable properties 1 to 4
# Id   cp   ncp   Name  Z   mult     Volume            Pop             Lap          electrons
  1    1    1      B    5   --   1.04245541E+01  2.59599592E+00 -3.36588098E-03  6.02448843E-01
  2    2    2      B    5   --   1.03013313E+01  2.60560520E+00  5.56467860E-03  6.07357435E-01
  3    3    3      B    5   --   1.03198316E+01  2.59649602E+00 -1.52144815E-02  6.02104276E-01
  4    4    4      B    5   --   1.07961921E+01  2.59789867E+00  7.05863531E-03  6.05638273E-01
  5    5    5      B    5   --   1.06485420E+01  2.60315117E+00  9.97503796E-03  6.10333854E-01
  6    6    6      B    5   --   1.00941214E+01  2.59752529E+00 -4.26331001E-02  6.01847235E-01
  7    7    7      B    5   --   1.03269923E+01  2.59824218E+00  1.48508363E-02  6.05244508E-01
  8    8    8      B    5   --   1.04770641E+01  2.60952518E+00 -1.21987293E-01  6.05040361E-01
  9    9    9      O    8   --   9.84968383E+01  9.55751004E+00 -2.68244231E-01  7.55025769E+00
  10   10   10     O    8   --   9.90588345E+01  9.51127969E+00 -4.75404935E-01  7.50946181E+00
  11   11   11     O    8   --   9.95440055E+01  9.46678473E+00  5.08157654E-02  7.47032136E+00
  12   12   12     O    8   --   9.64224924E+01  9.54601360E+00  6.95655792E-02  7.55268829E+00
  13   13   13     O    8   --   9.61401879E+01  9.48292557E+00 -1.02918843E-02  7.47248953E+00
  14   14   14     O    8   --   9.56593291E+01  9.49591756E+00  5.55368124E-01  7.49933025E+00
  15   15   15     O    8   --   1.00169364E+02  9.53935758E+00 -2.39653934E-01  7.55460304E+00
  16   16   16     O    8   --   9.51791997E+01  9.47084376E+00  1.08098485E-01  7.48116960E+00
  17   17   17     O    8   --   9.73424167E+01  9.55283365E+00  6.47936027E-01  7.54706850E+00
  18   18   18     O    8   --   9.01036465E+01  9.48004624E+00  1.96936423E-01  7.48636712E+00
  19   19   19     O    8   --   9.76246426E+01  9.45990167E+00 -5.55038673E-01  7.46199452E+00
  20   20   20     O    8   --   9.51094959E+01  9.54654161E+00  2.23520284E+00  7.49358463E+00
  21   21   21     O    8   --   1.01807197E+02  9.53563839E+00  5.51601987E-01  7.54798708E+00
  22   22   22     O    8   --   1.03209425E+02  9.53785436E+00 -1.41718447E+00  7.54992561E+00
  23   23   23     O    8   --   9.35775715E+01  9.55928158E+00  1.76491835E+00  7.57258200E+00
  24   24   24     O    8   --   9.84097673E+01  9.46762919E+00 -2.39391813E-01  7.47592373E+00
  25   25   25     O    8   --   9.71375626E+01  9.48008050E+00 -5.92529477E-02  7.48214191E+00
  26   26   26     O    8   --   9.16324815E+01  9.48659141E+00  1.07681380E+01  7.49681928E+00
  27   27   27     O    8   --   8.98693594E+01  9.50739634E+00  3.46690739E+01  7.49552075E+00
  28   28   28     O    8   --   8.95031931E+01  9.48573448E+00  1.14239449E+00  7.49055498E+00
  29   29   29     O    8   --   9.39010211E+01  9.55484433E+00  1.75014016E+01  7.57079680E+00
  30   30   30     O    8   --   9.94657581E+01  9.58843365E+00  7.36150069E+01  7.54424416E+00
  31   31   31     O    8   --   9.50014547E+01  9.48961920E+00  3.24269191E+00  7.49260630E+00
  32   32   32     O    8   --   9.40917976E+01  9.49731646E+00 -1.30882340E-01  7.51013249E+00
  33   33   33     Sb   51  --   1.20107518E+02  4.73008504E+01  1.34416121E-01  1.29398327E+01
  34   34   34     Sb   51  --   1.18175838E+02  4.73994112E+01  1.57330820E-02  1.29400005E+01
  35   35   35     Sb   51  --   1.10599269E+02  4.72847351E+01  1.67291183E-01  1.29445594E+01
  36   36   36     Sb   51  --   1.19816325E+02  4.77167539E+01 -1.07937280E+00  1.29485352E+01
  37   37   37     Sb   51  --   1.18861508E+02  4.74105025E+01 -1.02174399E+01  1.29538215E+01
  38   38   38     Lu   71  --   7.96160577E+01  6.74660436E+01 -6.14847951E+00  2.27111078E+01
  39   39   39     Lu   71  --   7.99953860E+01  6.94874442E+01 -1.93127904E+01  2.27074970E+01
  40   40   40     Lu   71  --   8.01332290E+01  1.71070491E+02 -1.07137411E+02  2.27060606E+01
------------------------------------------------------------------------------------------------
  Sum                            3.21915080E+03  7.94241047E+02  9.41042799E-11  3.18000001E+02
```

critic2 took 10.7 s, reading the grids included, with 16 threads (Intel(R) Xeon(R) Processor @ 2.80GHz).

The basins hold 318.000 of the cell's 318 valence electrons, and fill 477.03 of its 477.03 Å³. An atom's charge is the valence count that the calculation gives it, less the electrons N in its basin. Its radius is that of a sphere of the basin's volume.

| Site | Atoms | Fractional position | Valence | N | Charge (e) | Volume (Å³) | Radius (Å) |
| --- | --- | --- | --- | --- | --- | --- | --- |
| Lu1 | 1 | 0.083 0.514 0.059 | 25 | 22.711 | +2.289 | 11.80 | 1.41 |
| Lu2 | 1 | 0.082 0.029 0.541 | 25 | 22.707 | +2.293 | 11.85 | 1.41 |
| Lu3 | 1 | 0.013 0.542 0.577 | 25 | 22.706 | +2.294 | 11.87 | 1.42 |
| B1 | 1 | 0.272 0.783 0.287 | 3 | 0.602 | +2.398 | 1.54 | 0.72 |
| B2 | 1 | 0.278 0.306 0.297 | 3 | 0.607 | +2.393 | 1.53 | 0.71 |
| B3 | 1 | 0.819 0.804 0.297 | 3 | 0.602 | +2.398 | 1.53 | 0.71 |
| B4 | 1 | 0.814 0.307 0.294 | 3 | 0.606 | +2.394 | 1.60 | 0.73 |
| B5 | 1 | 0.820 0.807 0.788 | 3 | 0.610 | +2.390 | 1.58 | 0.72 |
| B6 | 1 | 0.271 0.787 0.784 | 3 | 0.602 | +2.398 | 1.50 | 0.71 |
| B7 | 1 | 0.291 0.311 0.783 | 3 | 0.605 | +2.395 | 1.53 | 0.71 |
| B8 | 1 | 0.805 0.305 0.792 | 3 | 0.605 | +2.395 | 1.55 | 0.72 |
| Sb1 | 1 | 0.517 0.080 0.040 | 15 | 12.940 | +2.060 | 17.80 | 1.62 |
| Sb2 | 1 | 0.593 0.556 0.030 | 15 | 12.940 | +2.060 | 17.51 | 1.61 |
| Sb3 | 1 | 0.039 0.018 0.046 | 15 | 12.945 | +2.055 | 16.39 | 1.58 |
| Sb4 | 1 | 0.585 0.046 0.530 | 15 | 12.948 | +2.052 | 17.75 | 1.62 |
| Sb5 | 1 | 0.502 0.563 0.544 | 15 | 12.954 | +2.046 | 17.61 | 1.61 |
| O1 | 1 | 0.305 0.636 0.903 | 6 | 7.550 | -1.550 | 14.60 | 1.52 |
| O2 | 1 | 0.736 0.177 0.924 | 6 | 7.510 | -1.510 | 14.68 | 1.52 |
| O3 | 1 | 0.657 0.791 0.906 | 6 | 7.470 | -1.470 | 14.75 | 1.52 |
| O4 | 1 | 0.135 0.312 0.900 | 6 | 7.553 | -1.553 | 14.29 | 1.51 |
| O5 | 1 | 0.273 0.882 0.117 | 6 | 7.473 | -1.473 | 14.25 | 1.50 |
| O6 | 1 | 0.940 0.782 0.140 | 6 | 7.499 | -1.499 | 14.18 | 1.50 |
| O7 | 1 | 0.975 0.207 0.316 | 6 | 7.555 | -1.555 | 14.84 | 1.52 |
| O8 | 1 | 0.725 0.979 0.301 | 6 | 7.481 | -1.481 | 14.10 | 1.50 |
| O9 | 1 | 0.161 0.462 0.320 | 6 | 7.547 | -1.547 | 14.42 | 1.51 |
| O10 | 1 | 0.349 0.302 0.119 | 6 | 7.486 | -1.486 | 13.35 | 1.47 |
| O11 | 1 | 0.442 0.683 0.312 | 6 | 7.462 | -1.462 | 14.47 | 1.51 |
| O12 | 1 | 0.807 0.458 0.152 | 6 | 7.494 | -1.494 | 14.09 | 1.50 |
| O13 | 1 | 0.316 0.155 0.422 | 6 | 7.548 | -1.548 | 15.09 | 1.53 |
| O14 | 1 | 0.795 0.670 0.439 | 6 | 7.550 | -1.550 | 15.29 | 1.54 |
| O15 | 1 | 0.122 0.795 0.415 | 6 | 7.573 | -1.573 | 13.87 | 1.49 |
| O16 | 1 | 0.648 0.282 0.401 | 6 | 7.476 | -1.476 | 14.58 | 1.52 |
| O17 | 1 | 0.452 0.197 0.807 | 6 | 7.482 | -1.482 | 14.39 | 1.51 |
| O18 | 1 | 0.753 0.482 0.805 | 6 | 7.497 | -1.497 | 13.58 | 1.48 |
| O19 | 1 | 0.293 0.437 0.623 | 6 | 7.495 | -1.495 | 13.32 | 1.47 |
| O20 | 1 | 0.342 0.798 0.608 | 6 | 7.491 | -1.491 | 13.26 | 1.47 |
| O21 | 1 | 0.976 0.686 0.801 | 6 | 7.571 | -1.571 | 13.91 | 1.49 |
| O22 | 1 | 0.938 0.272 0.653 | 6 | 7.544 | -1.544 | 14.74 | 1.52 |
| O23 | 1 | 0.156 0.950 0.812 | 6 | 7.493 | -1.493 | 14.08 | 1.50 |
| O24 | 1 | 0.816 0.955 0.647 | 6 | 7.510 | -1.510 | 13.94 | 1.49 |

For an error bar the charges were found again in r²SCAN with lighter settings: 500 eV, a 2×2×2 mesh, a grid of 120×120×120 points and no rVV10.

```
* Integrated atomic properties
# Integrable properties 1 to 4
# Id   cp   ncp   Name  Z   mult     Volume            Pop             Lap          electrons
  1    1    1      B    5   --   1.06364727E+01  2.60494330E+00  5.77366910E-02  6.13864832E-01
  2    2    2      B    5   --   1.05203755E+01  2.60749767E+00  7.25596127E-02  6.19206890E-01
  3    3    3      B    5   --   1.05434080E+01  2.60279412E+00  2.92044315E-02  6.13909856E-01
  4    4    4      B    5   --   1.10130421E+01  2.60896252E+00  5.04866986E-02  6.16941539E-01
  5    5    5      B    5   --   1.08658244E+01  2.61291649E+00  2.36202313E-02  6.21932518E-01
  6    6    6      B    5   --   1.03278125E+01  2.60371885E+00  5.51847649E-02  6.14101849E-01
  7    7    7      B    5   --   1.05453138E+01  2.61603026E+00  6.51186179E-02  6.17055845E-01
  8    8    8      B    5   --   1.06922471E+01  2.60712796E+00  7.14157209E-02  6.16812647E-01
  9    9    9      O    8   --   9.84324593E+01  9.51501367E+00 -2.29698801E-01  7.54605943E+00
  10   10   10     O    8   --   9.89856023E+01  9.51153315E+00  2.44581221E-01  7.50663725E+00
  11   11   11     O    8   --   9.94471326E+01  9.47583971E+00  2.92913112E-01  7.46740880E+00
  12   12   12     O    8   --   9.62904204E+01  9.54417045E+00 -8.90875455E-01  7.54771691E+00
  13   13   13     O    8   --   9.60755382E+01  9.55017359E+00 -2.57878685E-01  7.46926978E+00
  14   14   14     O    8   --   9.55936717E+01  9.51251801E+00 -2.56637210E-01  7.49586239E+00
  15   15   15     O    8   --   1.00015574E+02  9.59978239E+00 -3.86283899E-01  7.54938308E+00
  16   16   16     O    8   --   9.50965709E+01  9.47491918E+00 -2.35888579E-02  7.47790355E+00
  17   17   17     O    8   --   9.72722897E+01  9.50429825E+00  6.87403644E+00  7.54247935E+00
  18   18   18     O    8   --   9.00065718E+01  9.47581312E+00 -4.62505506E-01  7.48327831E+00
  19   19   19     O    8   --   9.75868161E+01  9.47001581E+00  3.55047523E-01  7.45917703E+00
  20   20   20     O    8   --   9.50454672E+01  9.52762410E+00  7.87091251E-01  7.49040188E+00
  21   21   21     O    8   --   1.01660341E+02  9.52015350E+00  4.23864221E-01  7.54368707E+00
  22   22   22     O    8   --   1.03112746E+02  9.51226452E+00 -4.86080392E-01  7.54596505E+00
  23   23   23     O    8   --   9.34217524E+01  9.55179147E+00 -6.37924867E-01  7.56733985E+00
  24   24   24     O    8   --   9.83352946E+01  9.53686708E+00 -4.73733933E-02  7.47314764E+00
  25   25   25     O    8   --   9.70551520E+01  9.48022897E+00  3.07407058E-01  7.47884333E+00
  26   26   26     O    8   --   9.15239822E+01  9.47120342E+00  3.64091523E-01  7.49308145E+00
  27   27   27     O    8   --   8.97665439E+01  9.47421968E+00  1.76171475E+00  7.49142600E+00
  28   28   28     O    8   --   8.94183733E+01  9.51949408E+00  5.27102259E-01  7.48673385E+00
  29   29   29     O    8   --   9.37538421E+01  9.57839393E+00  1.68111135E+00  7.56582098E+00
  30   30   30     O    8   --   9.93915580E+01  9.50850612E+00  4.45801061E-02  7.53953600E+00
  31   31   31     O    8   --   9.49524106E+01  9.47731334E+00  2.83424091E+00  7.48926146E+00
  32   32   32     O    8   --   9.39838153E+01  9.48054016E+00 -7.74165824E-01  7.50653416E+00
  33   33   33     Sb   51  --   1.20079672E+02  4.73991117E+01 -3.59025165E-01  1.29381254E+01
  34   34   34     Sb   51  --   1.18185780E+02  4.71969150E+01 -1.06005561E+00  1.29392622E+01
  35   35   35     Sb   51  --   1.10628345E+02  4.71471723E+01  4.16385590E-01  1.29443345E+01
  36   36   36     Sb   51  --   1.19820461E+02  4.70709035E+01 -4.42105573E-01  1.29471627E+01
  37   37   37     Sb   51  --   1.18861350E+02  4.72509159E+01 -1.78697659E-01  1.29532558E+01
  38   38   38     Lu   71  --   7.97533012E+01  6.88761570E+01 -5.78581526E+00  2.27119704E+01
  39   39   39     Lu   71  --   8.01487957E+01  6.66159684E+01 -8.60331018E-01  2.27083919E+01
  40   40   40     Lu   71  --   8.03046761E+01  6.82432489E+01 -4.20045090E+00  2.27067182E+01
------------------------------------------------------------------------------------------------
  Sum                            3.21915080E+03  6.88937062E+02  2.87325719E-12  3.18000002E+02
```

critic2 took 6.2 s, reading the grids included, with 16 threads (AMD EPYC).

Then they were found with those settings in the hybrid HSE06.

```
       N       E                     dE             d eps       ncg     rms          rms(c)
DAV:   1    -0.361463581045E+03   -0.36146E+03   -0.39929E+00  4396   0.829E+01    0.207E+00
DAV:   2    -0.361720194756E+03   -0.25661E+00   -0.25613E+00  5420   0.110E+01    0.120E+00
DAV:   3    -0.361755446427E+03   -0.35252E-01   -0.38450E-01  4116   0.387E+00    0.128E+00
DAV:   4    -0.361753147988E+03    0.22984E-02   -0.58659E-02  4128   0.199E+00    0.940E-01
DAV:   5    -0.361753826038E+03   -0.67805E-03   -0.44577E-02  4180   0.140E+00    0.721E-01
DAV:   6    -0.361752925203E+03    0.90083E-03   -0.97313E-03  2928   0.121E+00    0.543E-01
DAV:   7    -0.361752569799E+03    0.35540E-03   -0.77589E-03  2760   0.840E-01    0.423E-01
DAV:   8    -0.361752250078E+03    0.31972E-03   -0.29459E-03  2164   0.705E-01    0.316E-01
DAV:   9    -0.361752024072E+03    0.22601E-03   -0.13772E-03  1880   0.660E-01    0.239E-01
DAV:  10    -0.361751940415E+03    0.83656E-04   -0.11993E-03  1816   0.524E-01    0.177E-01
DAV:  11    -0.361751914589E+03    0.25827E-04   -0.82527E-04  1716   0.531E-01    0.137E-01
DAV:  12    -0.361751927083E+03   -0.12495E-04   -0.72696E-04  1692   0.457E-01    0.104E-01
DAV:  13    -0.361751958270E+03   -0.31187E-04   -0.61201E-04  1668   0.456E-01    0.800E-02
DAV:  14    -0.361752002549E+03   -0.44279E-04   -0.59950E-04  1668   0.406E-01
   1 F= -.36175200E+03 E0= -.36175200E+03  d E =-.535888E-18
```

```
* Integrated atomic properties
# Integrable properties 1 to 4
# Id   cp   ncp   Name  Z   mult     Volume            Pop             Lap          electrons
  1    1    1      B    5   --   1.08626974E+01  2.61972376E+00  5.82249620E-02  6.28639603E-01
  2    2    2      B    5   --   1.07455074E+01  2.62280776E+00  7.19290227E-02  6.34469338E-01
  3    3    3      B    5   --   1.07809396E+01  2.61802426E+00  2.92414798E-02  6.29106324E-01
  4    4    4      B    5   --   1.12452523E+01  2.62410183E+00  5.18033598E-02  6.32072985E-01
  5    5    5      B    5   --   1.10853928E+01  2.62777837E+00  2.25673290E-02  6.36756060E-01
  6    6    6      B    5   --   1.05573276E+01  2.61882053E+00  5.55108995E-02  6.29204357E-01
  7    7    7      B    5   --   1.07755303E+01  2.63108565E+00  6.39877234E-02  6.32089261E-01
  8    8    8      B    5   --   1.09180737E+01  2.62248028E+00  7.02451608E-02  6.32127014E-01
  9    9    9      O    8   --   9.86875107E+01  9.52250507E+00 -1.92685049E-01  7.55327451E+00
  10   10   10     O    8   --   9.92334235E+01  9.51740268E+00  1.66475622E-01  7.51240198E+00
  11   11   11     O    8   --   9.97049449E+01  9.48159501E+00  3.27875184E-01  7.47296148E+00
  12   12   12     O    8   --   9.64851124E+01  9.55102335E+00 -9.45588855E-01  7.55451165E+00
  13   13   13     O    8   --   9.63704017E+01  9.55789080E+00 -2.17334183E-01  7.47668454E+00
  14   14   14     O    8   --   9.57572605E+01  9.51786915E+00 -3.62634438E-01  7.50103741E+00
  15   15   15     O    8   --   1.00203472E+02  9.60570934E+00 -3.76441218E-01  7.55512778E+00
  16   16   16     O    8   --   9.53822998E+01  9.48254907E+00 -2.64599846E-02  7.48527488E+00
  17   17   17     O    8   --   9.73882211E+01  9.50955519E+00  6.65487042E+00  7.54758573E+00
  18   18   18     O    8   --   9.02740333E+01  9.48373774E+00 -3.69975430E-01  7.49072788E+00
  19   19   19     O    8   --   9.77973571E+01  9.47558806E+00  3.53791586E-01  7.46447426E+00
  20   20   20     O    8   --   9.51888805E+01  9.53298257E+00  9.98944016E-01  7.49558353E+00
  21   21   21     O    8   --   1.01913395E+02  9.52780676E+00  3.97895869E-01  7.55128447E+00
  22   22   22     O    8   --   1.03418145E+02  9.52072913E+00 -3.70992454E-01  7.55421439E+00
  23   23   23     O    8   --   9.34829720E+01  9.55459720E+00 -6.66810820E-01  7.57028190E+00
  24   24   24     O    8   --   9.85515758E+01  9.54210546E+00 -3.11213261E-02  7.47825849E+00
  25   25   25     O    8   --   9.72799803E+01  9.48564188E+00  2.95274843E-01  7.48410622E+00
  26   26   26     O    8   --   9.17293869E+01  9.47727800E+00  3.57653388E-01  7.49887277E+00
  27   27   27     O    8   --   8.98855989E+01  9.47876509E+00  1.72166422E+00  7.49587201E+00
  28   28   28     O    8   --   8.96451313E+01  9.52610984E+00  5.69594639E-01  7.49298866E+00
  29   29   29     O    8   --   9.38152055E+01  9.58139893E+00  1.49972879E+00  7.56883682E+00
  30   30   30     O    8   --   9.95052168E+01  9.51299915E+00  4.26477910E-01  7.54386178E+00
  31   31   31     O    8   --   9.50805492E+01  9.48091323E+00  2.94044726E+00  7.49272764E+00
  32   32   32     O    8   --   9.41734421E+01  9.48696306E+00 -6.49529191E-01  7.51278920E+00
  33   33   33     Sb   51  --   1.19097121E+02  4.73657521E+01 -4.35340708E-01  1.29051244E+01
  34   34   34     Sb   51  --   1.17182390E+02  4.71616776E+01 -1.08354609E+00  1.29043180E+01
  35   35   35     Sb   51  --   1.09650689E+02  4.71102186E+01  4.25250002E-01  1.29076823E+01
  36   36   36     Sb   51  --   1.18858467E+02  4.70358598E+01 -5.13997697E-01  1.29124440E+01
  37   37   37     Sb   51  --   1.17948723E+02  4.72170635E+01 -1.54326096E-01  1.29200400E+01
  38   38   38     Lu   71  --   7.92067527E+01  6.88464066E+01 -5.65774252E+00  2.26832161E+01
  39   39   39     Lu   71  --   7.95674639E+01  6.65879755E+01 -1.06543252E+00  2.26806765E+01
  40   40   40     Lu   71  --   7.97149568E+01  6.82144267E+01 -4.43949512E+00  2.26782954E+01
------------------------------------------------------------------------------------------------
  Sum                            3.21915080E+03  6.88937919E+02 -1.53237423E-11  3.18000002E+02
```

The error bar is the root of the sum of the squares of the two changes in each element's mean. It covers the settings and the choice between these two functionals, and not the choice of how to divide space.

| Element | First run (e) | Lighter settings (e) | HSE06 (e) | ± |
| --- | --- | --- | --- | --- |
| Lu | +2.292 | +2.291 | +2.319 | 0.028 |
| B | +2.395 | +2.383 | +2.368 | 0.019 |
| Sb | +2.055 | +2.056 | +2.090 | 0.035 |
| O | -1.513 | -1.509 | -1.515 | 0.007 |

Hirshfeld's rule divides space otherwise. It shares the density at each point among the atoms in proportion to their free, neutral densities, and usually gives smaller charges. Here it was applied to the smooth valence density of the first run.

```
* Integrated atomic properties
# Integrable properties 1 to 4
# Id   cp   ncp   Name  Z   mult     Volume            Pop             Lap          electrons
  1    1    1      B    5   --   6.71868959E+01  4.76160209E+00  4.04505192E+00  2.79033760E+00
  2    2    2      B    5   --   6.75442278E+01  4.78653626E+00  4.02675343E+00  2.81540799E+00
  3    3    3      B    5   --   6.94942222E+01  4.77583534E+00  4.03182590E+00  2.80353592E+00
  4    4    4      B    5   --   7.01419065E+01  4.75759464E+00  4.02165517E+00  2.78785392E+00
  5    5    5      B    5   --   6.70000794E+01  4.76847351E+00  4.02127127E+00  2.79999788E+00
  6    6    6      B    5   --   6.68881121E+01  4.77896963E+00  4.04610410E+00  2.80895687E+00
  7    7    7      B    5   --   6.67647017E+01  4.77021280E+00  4.01138410E+00  2.80120180E+00
  8    8    8      B    5   --   6.91196540E+01  4.78267571E+00  4.05820151E+00  2.80277660E+00
  9    9    9      O    8   --   5.62350766E+01  8.33872413E+00 -2.67250507E+00  6.32866190E+00
  10   10   10     O    8   --   5.60601913E+01  8.28868721E+00 -2.80810929E+00  6.27613844E+00
  11   11   11     O    8   --   5.71610792E+01  8.26845716E+00 -2.76942991E+00  6.26186088E+00
  12   12   12     O    8   --   5.51877431E+01  8.30786746E+00 -2.74014855E+00  6.31099466E+00
  13   13   13     O    8   --   5.57514351E+01  8.28210809E+00 -2.75947531E+00  6.26174158E+00
  14   14   14     O    8   --   5.46598464E+01  8.26869142E+00 -2.83063397E+00  6.26721735E+00
  15   15   15     O    8   --   5.62989448E+01  8.30521105E+00 -2.72526485E+00  6.31823159E+00
  16   16   16     O    8   --   5.56101025E+01  8.27169067E+00 -2.76350150E+00  6.27203337E+00
  17   17   17     O    8   --   5.52365146E+01  8.31938309E+00 -2.71723437E+00  6.31388698E+00
  18   18   18     O    8   --   5.26420580E+01  8.26357332E+00 -2.84590336E+00  6.26383896E+00
  19   19   19     O    8   --   5.65108563E+01  8.26481560E+00 -2.77552996E+00  6.25678439E+00
  20   20   20     O    8   --   5.39955327E+01  8.32473450E+00 -2.85553962E+00  6.26751567E+00
  21   21   21     O    8   --   5.66063795E+01  8.30706353E+00 -2.76504739E+00  6.31599074E+00
  22   22   22     O    8   --   5.74662993E+01  8.31758175E+00 -2.67308713E+00  6.32705101E+00
  23   23   23     O    8   --   5.35516310E+01  8.30692522E+00 -2.76591411E+00  6.31921351E+00
  24   24   24     O    8   --   5.64668176E+01  8.26489324E+00 -2.78681152E+00  6.26330622E+00
  25   25   25     O    8   --   5.61504650E+01  8.27244751E+00 -2.76920768E+00  6.26402159E+00
  26   26   26     O    8   --   5.32865405E+01  8.25935981E+00 -2.83033252E+00  6.26260868E+00
  27   27   27     O    8   --   5.22228443E+01  8.27576744E+00 -2.83718816E+00  6.25946301E+00
  28   28   28     O    8   --   5.25445357E+01  8.25950233E+00 -2.83196771E+00  6.25734325E+00
  29   29   29     O    8   --   5.36884544E+01  8.29359877E+00 -2.78833469E+00  6.30751759E+00
  30   30   30     O    8   --   5.58732545E+01  8.35751435E+00 -2.70986490E+00  6.31380762E+00
  31   31   31     O    8   --   5.39725513E+01  8.25649790E+00 -2.85536879E+00  6.25324987E+00
  32   32   32     O    8   --   5.37583264E+01  8.26806527E+00 -2.83935388E+00  6.27716677E+00
  33   33   33     Sb   51  --   1.79748349E+02  4.86954782E+01  3.96767264E+00  1.43468435E+01
  34   34   34     Sb   51  --   1.77120629E+02  4.87673093E+01  3.93153485E+00  1.43204801E+01
  35   35   35     Sb   51  --   1.66106825E+02  4.86480327E+01  3.91858418E+00  1.43211859E+01
  36   36   36     Sb   51  --   1.77531444E+02  4.90910170E+01  3.94783698E+00  1.43350738E+01
  37   37   37     Sb   51  --   1.74216021E+02  4.87692060E+01  3.87105935E+00  1.43257676E+01
  38   38   38     Lu   71  --   1.58667786E+02  6.91792812E+01  5.06436431E+00  2.43818607E+01
  39   39   39     Lu   71  --   1.62206469E+02  7.11960483E+01  5.03756928E+00  2.43742471E+01
  40   40   40     Lu   71  --   1.58475999E+02  1.72769614E+02  4.71488528E+00  2.43648280E+01
------------------------------------------------------------------------------------------------
  Sum                            3.21915080E+03  7.94241047E+02  3.25609850E-09  3.18000001E+02
```

critic2 took 38.8 s, reading the grids included, with 16 threads (Intel(R) Xeon(R) Processor @ 2.80GHz).

| Element | Valence | Mean N | Hirshfeld charge (e) | Bader charge (e) |
| --- | --- | --- | --- | --- |
| Lu | 25 | 24.374 | +0.626 | +2.292 |
| B | 3 | 2.801 | +0.199 | +2.395 |
| Sb | 15 | 14.330 | +0.670 | +2.055 |
| O | 6 | 6.284 | -0.284 | -1.513 |

The nominal charges are oxidation states that were assumed with the composition, and not calculated, so they need not be this structure's. Against them the mean Bader charges are Lu +2.29 for +3 (76%), B +2.40 for +3 (80%), Sb +2.05 for +3 (68%) and O -1.51 for -2 (76%).

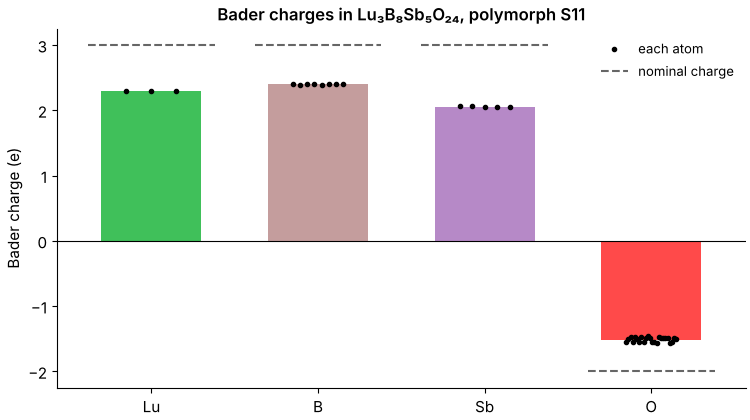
The Bader charge of each atom (dots) and each element's mean (bars), with the assumed nominal charges (dashed).

Neighbours are pairs with no third atom in the sphere that they span, and within 1.2 times either atom's nearest distance, with each distance scaled by the two covalent radii. A contact with under a fifth of the density of the densest one between the same elements is left out, as is one whose line dips twice. Along each pair's straight line the density of all electrons was interpolated, and its least value found. That lies close to the bond critical point of an unbent bond. It is low where closed shells touch, and higher where electrons are shared. Its place divides the distance into two radii.

| Pair | Distance (Å) | In the cell | Least density (e/Å³) | First radius (Å) | Second radius (Å) |
| --- | --- | --- | --- | --- | --- |
| B6–O1 | 1.329 | 1 | 1.606 | 0.44 | 0.89 |
| B4–O7 | 1.337 | 1 | 1.560 | 0.44 | 0.90 |
| B7–O4 | 1.340 | 1 | 1.559 | 0.44 | 0.90 |
| B3–O14 | 1.344 | 1 | 1.539 | 0.44 | 0.90 |
| B1–O15 | 1.351 | 1 | 1.517 | 0.45 | 0.91 |
| B5–O21 | 1.351 | 1 | 1.518 | 0.45 | 0.91 |
| B8–O22 | 1.351 | 1 | 1.506 | 0.45 | 0.91 |
| B2–O9 | 1.357 | 1 | 1.489 | 0.45 | 0.91 |
| B2–O13 | 1.358 | 1 | 1.483 | 0.45 | 0.91 |
| B8–O2 | 1.374 | 1 | 1.379 | 0.45 | 0.92 |
| B7–O17 | 1.377 | 1 | 1.386 | 0.45 | 0.92 |
| B6–O20 | 1.386 | 1 | 1.363 | 0.46 | 0.93 |
| B1–O5 | 1.387 | 1 | 1.357 | 0.46 | 0.93 |
| B3–O8 | 1.388 | 1 | 1.353 | 0.46 | 0.93 |
| B5–O24 | 1.391 | 1 | 1.343 | 0.46 | 0.93 |
| B8–O18 | 1.391 | 1 | 1.339 | 0.46 | 0.93 |
| B5–O3 | 1.394 | 1 | 1.325 | 0.46 | 0.93 |
| B6–O23 | 1.396 | 1 | 1.319 | 0.46 | 0.94 |
| B3–O6 | 1.397 | 1 | 1.333 | 0.46 | 0.94 |
| B4–O16 | 1.398 | 1 | 1.313 | 0.46 | 0.94 |
| B1–O11 | 1.400 | 1 | 1.302 | 0.46 | 0.94 |
| B7–O19 | 1.400 | 1 | 1.311 | 0.46 | 0.94 |
| B4–O12 | 1.409 | 1 | 1.271 | 0.46 | 0.94 |
| B2–O10 | 1.411 | 1 | 1.263 | 0.47 | 0.95 |
| Sb5–O11 | 1.998 | 1 | 0.810 | 1.02 | 0.98 |
| Sb2–O3 | 2.006 | 1 | 0.790 | 1.02 | 0.98 |
| Sb1–O2 | 2.012 | 1 | 0.743 | 1.03 | 0.99 |
| Sb1–O17 | 2.018 | 1 | 0.767 | 1.03 | 0.99 |
| Sb4–O16 | 2.020 | 1 | 0.754 | 1.03 | 0.99 |
| Sb4–O8 | 2.028 | 1 | 0.756 | 1.03 | 0.99 |
| Sb3–O5 | 2.034 | 1 | 0.745 | 1.04 | 1.00 |
| Sb3–O23 | 2.042 | 1 | 0.726 | 1.04 | 1.00 |
| Sb1–O10 | 2.050 | 1 | 0.715 | 1.05 | 1.00 |
| Sb2–O18 | 2.062 | 1 | 0.701 | 1.05 | 1.01 |
| Sb5–O20 | 2.063 | 1 | 0.695 | 1.03 | 1.03 |
| Sb5–O19 | 2.075 | 1 | 0.672 | 1.06 | 1.02 |
| Sb2–O12 | 2.086 | 1 | 0.657 | 1.06 | 1.02 |
| Sb3–O6 | 2.132 | 1 | 0.608 | 1.07 | 1.07 |
| Sb4–O24 | 2.180 | 1 | 0.546 | 1.09 | 1.09 |
| Sb4–O13 | 2.406 | 1 | 0.344 | 1.25 | 1.15 |
| Lu1–O1 | 2.190 | 1 | 0.499 | 1.16 | 1.03 |
| Lu2–O7 | 2.203 | 1 | 0.487 | 1.17 | 1.04 |
| Lu3–O14 | 2.204 | 1 | 0.481 | 1.17 | 1.04 |
| Lu2–O13 | 2.248 | 1 | 0.433 | 1.17 | 1.08 |
| Lu2–O22 | 2.258 | 1 | 0.422 | 1.17 | 1.08 |
| Lu2–O24 | 2.259 | 1 | 0.429 | 1.17 | 1.08 |
| Lu1–O4 | 2.260 | 1 | 0.420 | 1.18 | 1.08 |
| Lu3–O19 | 2.262 | 1 | 0.419 | 1.18 | 1.09 |
| Lu1–O12 | 2.269 | 1 | 0.415 | 1.18 | 1.09 |
| Lu3–O9 | 2.276 | 1 | 0.408 | 1.18 | 1.09 |
| Lu3–O22 | 2.299 | 1 | 0.397 | 1.20 | 1.10 |
| Lu1–O9 | 2.314 | 1 | 0.384 | 1.20 | 1.11 |
| Lu1–O6 | 2.324 | 1 | 0.358 | 1.21 | 1.12 |
| Lu2–O15 | 2.328 | 1 | 0.355 | 1.21 | 1.12 |
| Lu3–O15 | 2.339 | 1 | 0.346 | 1.19 | 1.15 |
| Lu2–O23 | 2.344 | 1 | 0.342 | 1.22 | 1.13 |
| Lu3–O21 | 2.377 | 1 | 0.323 | 1.21 | 1.16 |
| Lu1–O10 | 2.379 | 1 | 0.310 | 1.21 | 1.17 |
| Lu1–O21 | 2.403 | 1 | 0.298 | 1.23 | 1.18 |
| Lu2–O20 | 2.422 | 1 | 0.280 | 1.24 | 1.19 |
| Lu3–O18 | 2.432 | 1 | 0.273 | 1.24 | 1.19 |

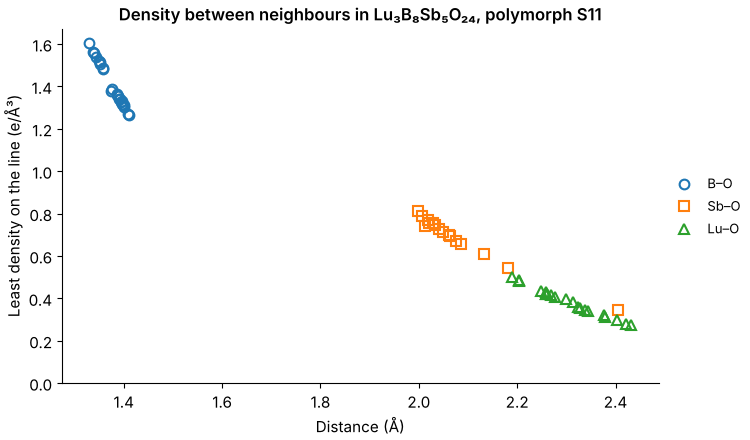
The least electron density on the straight line between each pair of neighbours, against their distance.

This is the density in e/Å³ along the densest contact of each pair of elements, against the share of the way from the first atom to the second.

| Share | B–O, 1.33 Å | Sb–O, 2.00 Å | Lu–O, 2.19 Å |
| --- | --- | --- | --- |
| 0.15 | 13.3 | 36.6 | 65.5 |
| 0.20 | 4.81 | 23.9 | 19 |
| 0.25 | 2.33 | 12.6 | 8.2 |
| 0.30 | 1.68 | 5.83 | 4.22 |
| 0.35 | 1.62 | 2.71 | 2.21 |
| 0.40 | 1.77 | 1.42 | 1.18 |
| 0.45 | 2.02 | 0.942 | 0.698 |
| 0.50 | 2.36 | 0.812 | 0.518 |
| 0.55 | 2.79 | 0.866 | 0.517 |
| 0.60 | 3.34 | 1.08 | 0.671 |
| 0.65 | 4.05 | 1.47 | 0.996 |
| 0.70 | 4.92 | 2.12 | 1.58 |
| 0.75 | 5.92 | 3.11 | 2.53 |
| 0.80 | 7.34 | 4.51 | 4.01 |
| 0.85 | 12.4 | 6.29 | 6 |

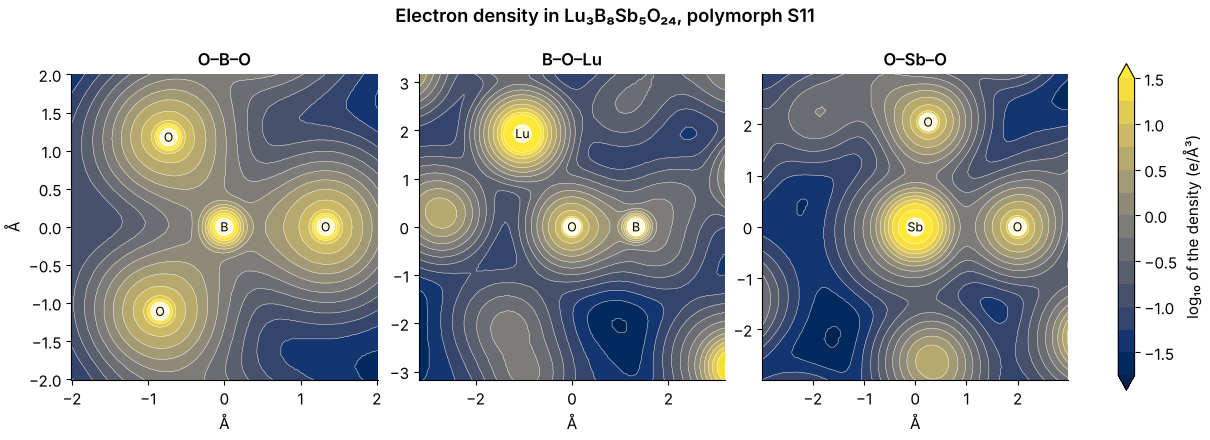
The density of all electrons in planes through O–B–O, B–O–Lu and O–Sb–O, with contours a quarter of a decade apart. Atoms within 0.35 Å of a plane are labelled.

The electron localisation function, ELF, is near 1 where electrons pair, 0.5 in a uniform gas, and near 0 between closed shells. It was found from the smooth valence orbitals on a grid of 48×48×50 points, so it is only qualitative near a nucleus, and means nothing inside the cores. These are its values along the same lines.

| Share | B–O | Sb–O | Lu–O |
| --- | --- | --- | --- |
| 0.25 | 0.51 | 0.04 | 0.69 |
| 0.30 | 0.70 | 0.11 | 0.66 |
| 0.35 | 0.81 | 0.21 | 0.56 |
| 0.40 | 0.86 | 0.28 | 0.37 |
| 0.45 | 0.88 | 0.32 | 0.20 |
| 0.50 | 0.88 | 0.38 | 0.14 |
| 0.55 | 0.88 | 0.51 | 0.22 |
| 0.60 | 0.85 | 0.68 | 0.48 |
| 0.65 | 0.81 | 0.80 | 0.75 |
| 0.70 | 0.74 | 0.83 | 0.84 |
| 0.75 | 0.63 | 0.81 | 0.85 |

| Pair | Mean ELF where the density is least |
| --- | --- |
| B–O | 0.75 |
| Sb–O | 0.35 |
| Lu–O | 0.12 |

Only the outer shell of B counts in this ELF, which raises it beside that element even where a bond is ionic. A high value there doesn't show covalent bonding.

Its maxima above 0.6 that lie over 0.45 Å from every nucleus mark bonding pairs, lone pairs, or the closed outer shell of an anion or a cation. One this close to a heavy atom can lie inside its core. In a void with almost no density the function is unreliable. Those over 0.5 Å beyond the nearest atom's covalent radius aren't listed. This is the highest beside each site.

| Nearest site | ELF | Fractional position | Distance (Å) | Next nearest | Its distance (Å) |
| --- | --- | --- | --- | --- | --- |
| O5 | 0.89 | 0.333 0.854 0.060 | 0.61 | B1 | 1.75 |
| O8 | 0.89 | 0.729 0.042 0.240 | 0.60 | B3 | 1.80 |
| O17 | 0.89 | 0.521 0.208 0.760 | 0.59 | B7 | 1.77 |
| O16 | 0.89 | 0.583 0.333 0.380 | 0.59 | B4 | 1.75 |
| O3 | 0.89 | 0.583 0.854 0.900 | 0.66 | B5 | 1.83 |
| O18 | 0.89 | 0.771 0.396 0.800 | 0.68 | B8 | 0.72 |
| B3 | 0.89 | 0.875 0.792 0.220 | 0.68 | O6 | 0.72 |
| O19 | 0.89 | 0.292 0.375 0.700 | 0.68 | B7 | 0.72 |
| O11 | 0.88 | 0.500 0.708 0.260 | 0.58 | B1 | 1.72 |
| B6 | 0.88 | 0.312 0.792 0.700 | 0.67 | O20 | 0.72 |
| B1 | 0.88 | 0.354 0.729 0.300 | 0.69 | O11 | 0.71 |
| O10 | 0.88 | 0.333 0.375 0.060 | 0.65 | B2 | 1.82 |
| O13 | 0.88 | 0.292 0.229 0.360 | 0.68 | B2 | 0.68 |
| B4 | 0.88 | 0.729 0.292 0.340 | 0.70 | O16 | 0.71 |
| O23 | 0.88 | 0.167 0.021 0.760 | 0.62 | B6 | 1.79 |
| O1 | 0.88 | 0.292 0.708 0.840 | 0.66 | B6 | 0.67 |
| O20 | 0.88 | 0.333 0.854 0.540 | 0.61 | B6 | 1.87 |
| O12 | 0.88 | 0.875 0.458 0.100 | 0.59 | B4 | 1.74 |
| O6 | 0.88 | 0.979 0.708 0.140 | 0.59 | B3 | 1.72 |
| B5 | 0.88 | 0.896 0.750 0.800 | 0.66 | O21 | 0.69 |
| O4 | 0.88 | 0.062 0.354 0.880 | 0.62 | B7 | 1.75 |
| O22 | 0.88 | 0.875 0.292 0.720 | 0.66 | B8 | 0.70 |
| O24 | 0.88 | 0.875 0.979 0.600 | 0.57 | Lu2 | 1.73 |
| O7 | 0.88 | 0.896 0.250 0.300 | 0.66 | B4 | 0.69 |
| O2 | 0.88 | 0.750 0.250 0.860 | 0.68 | B8 | 0.73 |
| O21 | 0.88 | 0.042 0.708 0.760 | 0.59 | B5 | 1.70 |
| O15 | 0.88 | 0.062 0.833 0.380 | 0.59 | B1 | 1.62 |
| B2 | 0.88 | 0.208 0.375 0.320 | 0.69 | O9 | 0.69 |
| O9 | 0.87 | 0.125 0.458 0.400 | 0.63 | Lu3 | 1.69 |
| O14 | 0.87 | 0.854 0.604 0.440 | 0.59 | B3 | 1.69 |
| Sb4 | 0.82 | 0.500 0.958 0.680 | 1.33 | O17 | 2.35 |
| Sb1 | 0.81 | 0.542 0.917 0.160 | 1.39 | O11 | 2.17 |
| Sb5 | 0.81 | 0.625 0.438 0.620 | 1.33 | B8 | 2.15 |
| Sb2 | 0.78 | 0.500 0.458 0.160 | 1.31 | O10 | 2.16 |
| Sb3 | 0.75 | 0.917 0.167 0.080 | 1.35 | O2 | 2.19 |
| Lu1 | 0.71 | 0.062 0.583 0.020 | 0.56 | O21 | 1.98 |
| Lu2 | 0.71 | 0.021 0.083 0.540 | 0.55 | O22 | 1.87 |
| Lu3 | 0.71 | 0.062 0.562 0.520 | 0.53 | O9 | 1.91 |

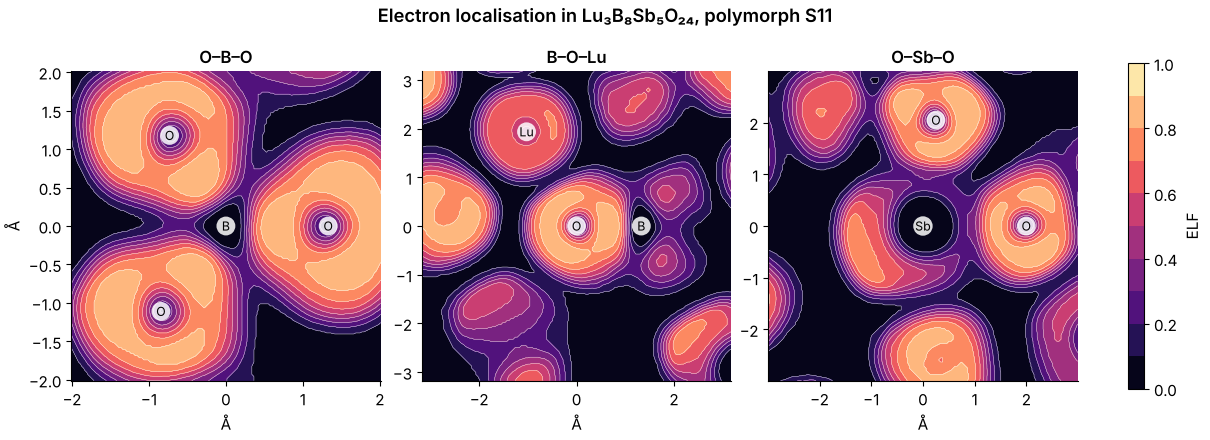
The electron localisation function of the valence electrons in planes through O–B–O, B–O–Lu and O–Sb–O. Atoms within 0.35 Å of a plane are labelled, and values inside their cores mean nothing. Any specks or ragged edges where the density is low are numerical noise.

VASP averages an electron's electrostatic energy in the smooth density over a small sphere round each nucleus. Between atoms of one element, a lower energy tends to bind the core electrons more tightly. It isn't a core level, which also feels exchange and correlation, and the true shape of the atom's own shells inside its sphere. So calculated core levels can split by more or less. These are VASP's values in eV, with the atoms in order of atomic number.

```
 average (electrostatic) potential at core
       1 -30.1875       2 -29.8090       3 -30.0035       4 -30.1720       5 -30.0944
       6 -30.1295       7 -30.1442       8 -30.1192       9-119.6885      10-120.4387
      11-120.6367      12-119.6966      13-120.4896      14-120.3866      15-119.5763
      16-120.3848      17-119.5333      18-120.4497      19-120.6921      20-120.6257
      21-119.7674      22-119.6794      23-119.6941      24-120.6226      25-120.6017
      26-120.5072      27-120.6105      28-120.5698      29-119.6147      30-119.7638
      31-120.7332      32-120.3100      33 -88.8156      34 -88.8644      35 -88.7246
      36 -88.7857      37 -88.8787      38 -37.9628      39 -37.9625      40 -37.9821
```

| Site | Energy at the core (eV) | Below the element's mean (eV) | Madelung potential of the Bader charges (V) | Of the nominal charges (V) |
| --- | --- | --- | --- | --- |
| Lu1 | -37.963 | -0.01 | -23.44 | -31.21 |
| Lu2 | -37.962 | -0.01 | -23.59 | -31.30 |
| Lu3 | -37.982 | +0.01 | -23.37 | -31.04 |
| B1 | -30.188 | +0.11 | -34.68 | -44.72 |
| B2 | -29.809 | -0.27 | -34.56 | -44.33 |
| B3 | -30.003 | -0.08 | -34.40 | -44.11 |
| B4 | -30.172 | +0.09 | -34.41 | -44.25 |
| B5 | -30.094 | +0.01 | -34.93 | -44.97 |
| B6 | -30.130 | +0.05 | -34.71 | -44.60 |
| B7 | -30.144 | +0.06 | -34.68 | -44.53 |
| B8 | -30.119 | +0.04 | -34.46 | -44.13 |
| Sb1 | -88.816 | 0.00 | -21.04 | -29.68 |
| Sb2 | -88.864 | +0.05 | -20.92 | -29.69 |
| Sb3 | -88.725 | -0.09 | -20.61 | -29.41 |
| Sb4 | -88.786 | -0.03 | -20.90 | -29.59 |
| Sb5 | -88.879 | +0.06 | -20.43 | -29.21 |
| O1 | -119.689 | -0.52 | +21.59 | +27.48 |
| O2 | -120.439 | +0.23 | +20.97 | +27.82 |
| O3 | -120.637 | +0.43 | +19.83 | +26.69 |
| O4 | -119.697 | -0.51 | +21.24 | +26.95 |
| O5 | -120.490 | +0.28 | +20.22 | +27.01 |
| O6 | -120.387 | +0.18 | +20.42 | +26.57 |
| O7 | -119.576 | -0.64 | +21.61 | +27.24 |
| O8 | -120.385 | +0.17 | +20.88 | +28.04 |
| O9 | -119.533 | -0.68 | +20.98 | +26.25 |
| O10 | -120.450 | +0.24 | +20.93 | +27.85 |
| O11 | -120.692 | +0.48 | +19.87 | +26.70 |
| O12 | -120.626 | +0.41 | +20.63 | +27.07 |
| O13 | -119.767 | -0.44 | +21.21 | +27.20 |
| O14 | -119.679 | -0.53 | +21.70 | +27.64 |
| O15 | -119.694 | -0.52 | +21.44 | +26.65 |
| O16 | -120.623 | +0.41 | +20.04 | +26.92 |
| O17 | -120.602 | +0.39 | +20.36 | +27.30 |
| O18 | -120.507 | +0.30 | +21.16 | +27.93 |
| O19 | -120.611 | +0.40 | +20.61 | +27.00 |
| O20 | -120.570 | +0.36 | +20.95 | +27.66 |
| O21 | -119.615 | -0.60 | +20.84 | +25.84 |
| O22 | -119.764 | -0.45 | +21.14 | +26.62 |
| O23 | -120.733 | +0.52 | +20.46 | +26.80 |
| O24 | -120.310 | +0.10 | +20.50 | +26.71 |

The Madelung potentials are Ewald sums over point charges at the other nuclei. A higher one binds electrons more tightly, but it leaves out the atom's own charge and the shapes of its neighbours, so it need not follow small shifts. Their energy, E = ½ Σ qV, is -22.42 eV per atom with the Bader charges and -38.63 with the nominal ones.

## Elastic constants of Lu3B8Sb5O24, polymorph S11

The elastic tensor says how hard the crystal is to deform in each way, and so whether it is mechanically stable, how stiff a polycrystal or a film of it would be, and how fast sound travels in it. It is found here by straining the cell a little, relaxing the atoms and reading the stress.

### The set-up

The calculations are in VASP, with the projector augmented-wave method, plane waves up to 600 eV and r²SCAN+rVV10. The cell has 40 atoms, and its k-mesh is 3×3×2, centred on Γ. There is no spin polarisation or spin–orbit coupling. Every distorted cell keeps that mesh and the same Fourier grids, of which the finer is 216×216×216, so that the errors of the grids cancel between cells. VASP calculates one fixed geometry at a time, which is called a point, and a quasi-Newton optimiser outside it moves the atoms between points, with a first guess at the curvatures that it corrects as it goes. The first point of a run starts from rough orbitals in PBE.

These settings move the minimum a little, so the cell was relaxed again, from where an earlier relaxation had ended, and then the atoms alone. The points' volumes were 477.03, 477.03, 467.54, 476.57, 476.57, 476.57, 476.57, 476.57, 476.57, 476.57, 476.57, 476.57, 476.57 and 476.57 Å³. A soft crystal's stress depends strongly on where its atoms sit, so the limit on forces is 3 meV/Å, or 6 after eight points. VASP's input for the last of these points was:

```
ENCUT = 600
PREC = Normal
LASPH = True
GGA_COMPAT = False
LMAXMIX = 6
LREAL = False
ISIF = 2
ALGO = Normal
EDIFF = 2e-06
NELM = 100
NELMIN = 14
NBANDS = 195
ISMEAR = 0
SIGMA = 0.03
NGXF = 216
NGYF = 216
NGZF = 216
NGX = 50
NGY = 50
NGZ = 54
AMIX = 0.4
AMIX_MAG = 0.6
BMIX_MAG = 0.3
AMIN = 0.1
METAGGA = R2SCAN
LUSE_VDW = True
IVDW_NL = 2
BPARAM = 11.95
CPARAM = 0.0093
```

The run was last resumed at point 2, which starts the electrons afresh. There they settled in these cycles, whose columns are the step, the energy in eV, its change, the change of the band energy, the number of evaluations, and the residuals of the orbitals and of the density:

```
DAV:   1    -0.534261144379E+03   -0.53426E+03   -0.75496E+00  6750   0.277E+01    0.219E+00
DAV:   2    -0.534301212904E+03   -0.40069E-01   -0.11825E+00  6795   0.164E+01    0.124E+00
DAV:   3    -0.534315116100E+03   -0.13903E-01   -0.30733E-01  6495   0.990E+00    0.692E-01
DAV:   4    -0.534337529961E+03   -0.22414E-01   -0.22885E-01  6240   0.491E+00    0.485E-01
DAV:   5    -0.534351954577E+03   -0.14425E-01   -0.16105E-01  6495   0.456E+00    0.368E-01
DAV:   6    -0.534356776906E+03   -0.48223E-02   -0.54607E-02  6360   0.330E+00    0.135E-01
DAV:   7    -0.534367912831E+03   -0.11136E-01   -0.11108E-01  7650   0.114E+00    0.128E-01
DAV:   8    -0.534369054132E+03   -0.11413E-02   -0.10877E-02  7215   0.658E-01    0.746E-02
DAV:   9    -0.534369424208E+03   -0.37008E-03   -0.32349E-03  7470   0.393E-01    0.648E-02
DAV:  10    -0.534369531798E+03   -0.10759E-03   -0.11417E-03  6930   0.286E-01    0.432E-02
DAV:  11    -0.534369573614E+03   -0.41816E-04   -0.52565E-04  6780   0.208E-01    0.262E-02
DAV:  12    -0.534369605519E+03   -0.31906E-04   -0.26574E-04  5445   0.102E-01    0.141E-02
DAV:  13    -0.534369611446E+03   -0.59265E-05   -0.10218E-04  5100   0.708E-02    0.146E-02
DAV:  14    -0.534369610872E+03    0.57388E-06   -0.31188E-05  4350   0.634E-02    0.725E-03
DAV:  15    -0.534369615805E+03   -0.49327E-05   -0.26499E-05  4200   0.422E-02    0.604E-03
DAV:  16    -0.534369616379E+03   -0.57447E-06   -0.10993E-05  4080   0.276E-02
```

For each point the next listing has VASP's last cycle, its energy in eV and its stress, and then the largest force. The stress is in kbar, in the order xx, yy, zz, xy, yz, zx, and is positive in compression. Below, stresses are multiplied by −0.1, to be in GPa and positive in tension, and are put in the order xx, yy, zz, yz, xz, xy.

```
point 1
DAV:   6    -0.534369677395E+03    0.25347E-05   -0.57411E-06  2936   0.313E-02
   1 F= -.53436968E+03 E0= -.53436968E+03  d E =-.807423E-27
  in kB      -3.55940    -3.65827    -3.76873    -0.03768    -0.04874    -0.04803
  largest force 24.0 meV/Å
point 2
DAV:  16    -0.534369616379E+03   -0.57447E-06   -0.10993E-05  4080   0.276E-02
   1 F= -.53436962E+03 E0= -.53436962E+03  d E =-.679509E-15
  in kB      -2.42733    -2.52545    -2.63824    -0.04419    -0.05220    -0.05390
  largest force 23.2 meV/Å
point 3
DAV:  18    -0.534328339344E+03   -0.13319E-05   -0.11669E-05  4140   0.247E-02
   1 F= -.53432834E+03 E0= -.53432834E+03  d E =-.163390E-40
  in kB      13.08629    11.53512    11.18575     0.43423     0.07870     0.07654
  largest force 53.9 meV/Å
point 4
DAV:  20    -0.534369650416E+03   -0.15732E-05   -0.41828E-06  3270   0.171E-02
   1 F= -.53436965E+03 E0= -.53436965E+03  d E =-.407436E-43
  in kB      -2.09802    -2.02100    -2.00964     0.05149     0.02708     0.02585
  largest force 10.2 meV/Å
point 5
DAV:   5    -0.534369652592E+03   -0.19452E-06   -0.34474E-07  2400   0.998E-03
   1 F= -.53436965E+03 E0= -.53436965E+03  d E =-.144845E-42
  in kB      -2.29397    -2.21797    -2.20851     0.05291     0.02806     0.02632
  largest force 10.1 meV/Å
point 6
DAV:  12    -0.534369678745E+03    0.14364E-05   -0.12196E-05  4470   0.262E-02
   1 F= -.53436968E+03 E0= -.53436968E+03  d E =-.378212E-42
  in kB      -2.57787    -2.49251    -2.56294     0.12417     0.01071    -0.03635
  largest force 13.1 meV/Å
point 7
DAV:  14    -0.534369774419E+03    0.40705E-06   -0.14438E-06  2400   0.541E-02
   1 F= -.53436977E+03 E0= -.53436977E+03  d E =-.174997E-40
  in kB      -2.17884    -2.14727    -2.10329     0.08567     0.07089     0.02771
  largest force 9.1 meV/Å
point 8
DAV:   8    -0.534369714056E+03    0.47675E-06   -0.18654E-05  4710   0.389E-02
   1 F= -.53436971E+03 E0= -.53436971E+03  d E =-.294200E-40
  in kB      -2.25450    -2.18799    -2.28751     0.08381     0.02251    -0.05502
  largest force 5.7 meV/Å
point 9
DAV:  14    -0.534369744959E+03   -0.80654E-07   -0.54330E-07  2400   0.131E-02
   1 F= -.53436974E+03 E0= -.53436974E+03  d E =-.739009E-39
  in kB      -2.40125    -2.33295    -2.35629     0.11642     0.04214    -0.01350
  largest force 9.0 meV/Å
point 10
DAV:  14    -0.534369759431E+03   -0.84183E-07   -0.30066E-07  2400   0.103E-02
   1 F= -.53436976E+03 E0= -.53436976E+03  d E =-.266467E-38
  in kB      -2.42261    -2.36290    -2.41543     0.06943     0.06382    -0.00748
  largest force 3.5 meV/Å
point 11
DAV:  14    -0.534369750484E+03   -0.26244E-07   -0.40557E-07  2355   0.104E-02
   1 F= -.53436975E+03 E0= -.53436975E+03  d E =-.222335E-38
  in kB      -2.39961    -2.33165    -2.34143     0.07797     0.04887     0.00094
  largest force 7.9 meV/Å
point 12
DAV:  14    -0.534369762555E+03   -0.56702E-07   -0.27127E-07  2310   0.980E-03
   1 F= -.53436976E+03 E0= -.53436976E+03  d E =-.362932E-38
  in kB      -2.40448    -2.34781    -2.37890     0.07673     0.07548    -0.00123
  largest force 5.0 meV/Å
point 13
DAV:  14    -0.534369756161E+03   -0.22774E-08   -0.27335E-07  2400   0.859E-03
   1 F= -.53436976E+03 E0= -.53436976E+03  d E =-.495222E-38
  in kB      -2.42309    -2.34757    -2.36797     0.08198     0.04663    -0.00979
  largest force 5.3 meV/Å
point 14
DAV:  14    -0.534369756211E+03   -0.18263E-08   -0.76438E-08  2310   0.455E-03
   1 F= -.53436976E+03 E0= -.53436976E+03  d E =-.513463E-38
  in kB      -2.42338    -2.34680    -2.36755     0.08273     0.04722    -0.01007
  largest force 2.8 meV/Å
```

The last point's cell, and its atoms' positions in Å and forces in eV/Å, follow. The atoms are in the order 8 B, 24 O, 5 Sb and 3 Lu.

```
  volume of cell :      476.57
      direct lattice vectors                 reciprocal lattice vectors
     8.074216906 -0.002746941 -0.000460626     0.123835699 -0.039954229 -0.030285683
     2.481819038  7.693094592 -0.001118157     0.000042430  0.129968462 -0.031325067
     2.472322563  1.848076119  7.671061416     0.000007442  0.000016545  0.130353672

 POSITION                                       TOTAL-FORCE (eV/Angst)
 -----------------------------------------------------------------------------------
      4.85084      6.55336      2.20052        -0.000022     -0.000033     -0.000058
      3.74292      2.90135      2.27393        -0.000004     -0.000180      0.000108
      9.33518      6.73233      2.27607         0.000275     -0.000319      0.000132
      8.05760      2.90431      2.25666        -0.000101     -0.000055      0.000024
     10.57267      7.66431      6.04635        -0.000060      0.000047     -0.000050
      6.07812      7.50818      6.01444        -0.000120     -0.000124     -0.000004
      5.05391      3.83751      6.00624         0.000092     -0.000275     -0.000098
      9.21431      3.80652      6.07037        -0.000250     -0.000007      0.000075
      6.27893      6.56397      6.92870        -0.001409     -0.000569      0.000664
      8.67271      3.06078      7.08869        -0.000495     -0.000307      0.000114
      9.51312      7.75908      6.94669        -0.000614      0.000246     -0.000025
      4.09167      4.05717      6.91346        -0.000020      0.000705     -0.000233
      4.69083      7.00535      0.89954         0.000347     -0.000336     -0.000401
      9.87553      6.27471      1.07283         0.000054     -0.000981     -0.000039
      9.16250      2.16879      2.42170         0.001211      0.002383     -0.000905
      9.02428      8.08465      2.30923         0.002231     -0.000624      0.000701
      3.23834      4.14860      2.45484         0.001142      0.000470      0.000826
      3.87274      2.54782      0.91516        -0.000570     -0.000272      0.000467
      6.03061      5.82542      2.39242         0.000379      0.000678      0.000065
      8.02722      3.79785      1.16773        -0.000937     -0.000105     -0.000498
      3.98267      1.97114      3.23419        -0.000224     -0.000656      0.000015
      9.15700      5.95760      3.36085         0.000439     -0.001139     -0.000105
      3.98206      6.88230      3.18193         0.000414      0.001272     -0.001095
      6.92488      2.91314      3.07555         0.000453     -0.000160      0.000496
      6.13564      3.00645      6.19090        -0.000575     -0.000676      0.000431
      9.26249      5.19290      6.17213        -0.001542      0.000481     -0.000296
      4.98680      4.51250      4.78218         0.000728     -0.000752     -0.000344
      6.23717      7.26013      4.65994         0.000168     -0.000448      0.000176
     11.56132      6.74930      6.14553        -0.000741     -0.000137     -0.000316
      9.86595      3.29690      5.00174         0.000224      0.000965      0.001072
      5.62804      8.81087      6.23178        -0.000734     -0.000485     -0.000321
     10.55383      8.53319      4.96029         0.000464      0.000603      0.000192
      4.47404      0.68364      0.30664         0.000018      0.002238      0.000725
      6.24365      4.33389      0.22594         0.000138      0.001109      0.000404
      0.47640      0.22894      0.35452         0.001068     -0.000547      0.000095
      6.14357      1.33216      4.06197        -0.001222     -0.000157     -0.000428
      6.79542      5.33420      4.17238         0.000467     -0.001299     -0.000251
      2.08981      4.06017      0.44957         0.000085      0.000494     -0.000522
      2.06934      1.22747      4.15194         0.000448     -0.001045      0.000287
      2.87652      5.23800      4.41936        -0.001210     -0.000003     -0.001078
 -----------------------------------------------------------------------------------
    total drift:                                0.000095     -0.002639     -0.003192
```

This is the unstrained structure of polymorph S11. Reduced by its symmetry, with the conventional cell in Å and degrees and one atom of each site, it is:

```
P1; a 8.074, b 8.084, c 8.269, α 72.3, β 72.6, γ 72.1
Lu 0.083 0.514 0.059
Lu 0.081 0.030 0.541
Lu 0.013 0.542 0.576
B 0.272 0.783 0.287
B 0.279 0.306 0.296
B 0.818 0.804 0.297
B 0.813 0.307 0.294
B 0.820 0.807 0.788
B 0.271 0.788 0.784
B 0.291 0.311 0.783
B 0.805 0.305 0.791
Sb 0.517 0.079 0.040
Sb 0.593 0.556 0.030
Sb 0.039 0.019 0.046
Sb 0.585 0.046 0.530
Sb 0.502 0.563 0.544
O 0.305 0.636 0.903
O 0.737 0.176 0.924
O 0.658 0.791 0.906
O 0.135 0.311 0.901
O 0.274 0.882 0.117
O 0.940 0.782 0.140
O 0.975 0.206 0.316
O 0.725 0.979 0.301
O 0.161 0.462 0.320
O 0.350 0.303 0.119
O 0.442 0.682 0.312
O 0.807 0.457 0.152
O 0.316 0.155 0.422
O 0.794 0.669 0.438
O 0.122 0.795 0.415
O 0.648 0.283 0.401
O 0.452 0.197 0.807
O 0.753 0.482 0.805
O 0.292 0.437 0.623
O 0.341 0.798 0.608
O 0.976 0.685 0.801
O 0.939 0.272 0.652
O 0.156 0.950 0.813
O 0.816 0.954 0.647
Lu has 7 O at 2.19–2.43 Å; B has 3 O at 1.33–1.41 Å; Sb has 3 or 4 O at 2.00–2.40 Å.
```

Tensors and directions refer to the frame that has x along a and y in the plane of a and b. In it the conventional cell's vectors, in Å, are:

```
a = 8.0742 -0.0027 -0.0005
b = 2.4818 7.6931 -0.0011
c = 2.4723 1.8481 7.6711
```

### The strained cells

Hooke's law in Voigt's notation is σ = C ε, where the indices 1 to 6 stand for xx, yy, zz, yz, xz and xy, and a shear is the engineering strain, twice the tensor's entry. The symmetry of this cell leaves 21 independent constants. Each strain gives six stresses, and 6 strains fix them all. Each is taken with both signs, and half the difference of the two stresses is used, which cancels the stress at rest and the term of second order. In each run the first point has the atoms carried along by the strain, and the later ones relax them at a fixed cell. The last geometry is calculated again, from its own orbitals, since the stress settles later than the energy. The forces' change between such repeats is their noise, and can take them a little over the limit.

Strain 1 is ε₁ = 1%.

```
point 1
DAV:  40    -0.534332498701E+03    0.15799E-05   -0.54479E-07  2368   0.298E-02
   1 F= -.53433250E+03 E0= -.53433250E+03  d E =-.409983E-14
  in kB     -25.38244    -8.43737    -9.85339     3.21511     2.27268     2.15773
  largest force 346.6 meV/Å
point 2
DAV:  17    -0.534356842150E+03   -0.19878E-05   -0.65542E-06  3272   0.243E-02
   1 F= -.53435684E+03 E0= -.53435684E+03  d E =-.639887E-14
  in kB     -10.00773    -4.51528    -6.52033    -0.48280     1.57039    -0.52558
  largest force 51.3 meV/Å
point 3
DAV:  12    -0.534357501657E+03   -0.15256E-05   -0.15839E-05  3912   0.353E-02
   1 F= -.53435750E+03 E0= -.53435750E+03  d E =-.427218E-35
  in kB     -11.12668    -5.15945    -7.29763    -0.47071     1.69480    -0.59266
  largest force 19.7 meV/Å
point 4
DAV:  10    -0.534357517990E+03   -0.13675E-05   -0.16300E-05  4256   0.376E-02
   1 F= -.53435752E+03 E0= -.53435752E+03  d E =-.196492E-27
  in kB     -11.09106    -5.12375    -7.38456    -0.38485     1.60241    -0.61259
  largest force 4.4 meV/Å
point 5
DAV:  14    -0.534357505237E+03   -0.85500E-07   -0.77883E-07  2344   0.158E-02
   1 F= -.53435751E+03 E0= -.53435751E+03  d E =-.192523E-20
  in kB     -11.04221    -5.14480    -7.26306    -0.36220     1.62841    -0.52999
  largest force 9.2 meV/Å
point 6
DAV:  14    -0.534357535135E+03   -0.56971E-07   -0.55869E-07  2320   0.119E-02
   1 F= -.53435754E+03 E0= -.53435754E+03  d E =-.737207E-19
  in kB     -11.01996    -5.10145    -7.27131    -0.39762     1.62170    -0.57787
  largest force 4.2 meV/Å
point 7
DAV:  14    -0.534357539211E+03    0.11903E-07   -0.51742E-07  2296   0.108E-02
   1 F= -.53435754E+03 E0= -.53435754E+03  d E =-.541601E-19
  in kB     -11.03232    -5.10395    -7.25046    -0.35421     1.63270    -0.58222
  largest force 4.9 meV/Å
point 8
DAV:  14    -0.534357536418E+03   -0.29097E-07   -0.50327E-07  2080   0.117E-02
   1 F= -.53435754E+03 E0= -.53435754E+03  d E =-.835926E-19
  in kB     -11.00792    -5.10470    -7.25489    -0.37491     1.62819    -0.56571
  largest force 5.7 meV/Å
point 9
DAV:  14    -0.534357525411E+03   -0.40804E-07   -0.47300E-07  2080   0.100E-02
   1 F= -.53435753E+03 E0= -.53435753E+03  d E =-.732881E-19
  in kB     -10.99308    -5.07339    -7.26223    -0.41007     1.63709    -0.54384
  largest force 5.2 meV/Å
point 10
DAV:  14    -0.534357525826E+03   -0.87384E-08   -0.13088E-07  2080   0.696E-03
   1 F= -.53435753E+03 E0= -.53435753E+03  d E =-.756637E-19
  in kB     -11.00625    -5.08574    -7.27539    -0.40945     1.63715    -0.54405
  largest force 3.4 meV/Å
```

The last point's cell, positions and forces are:

```
  volume of cell :      481.33
      direct lattice vectors                 reciprocal lattice vectors
     8.154959100 -0.002746900 -0.000460600     0.122609603 -0.039954228 -0.030285684
     2.506637200  7.693094600 -0.001118200     0.000042009  0.129968462 -0.031325066
     2.497045800  1.848076100  7.671061400     0.000007368  0.000016546  0.130353672

 POSITION                                       TOTAL-FORCE (eV/Angst)
 -----------------------------------------------------------------------------------
      4.88786      6.55799      2.19495         0.000313     -0.000037      0.000183
      3.76819      2.89342      2.28030         0.000034      0.000183     -0.000322
      9.45689      6.73056      2.28358         0.000169     -0.000108     -0.000015
      8.14088      2.90841      2.25767         0.000153     -0.000252     -0.000017
     10.67936      7.66471      6.04257        -0.000109     -0.000232      0.000121
      6.11994      7.49969      6.01668         0.000126      0.000152     -0.000020
      5.11061      3.84082      6.00527         0.000098     -0.000361      0.000147
      9.30556      3.80572      6.07383         0.000129     -0.000541     -0.000075
      6.31477      6.55573      6.93057         0.000301      0.000918      0.000729
      8.73756      3.07191      7.08664         0.000640     -0.001764     -0.001015
      9.62002      7.75889      6.94398        -0.000302      0.000177     -0.000553
      4.14363      4.06148      6.90631        -0.000054     -0.000236     -0.000154
      4.72810      7.01948      0.89651         0.000445      0.000470      0.000423
      9.99627      6.27445      1.07675         0.000137     -0.000230      0.000562
      9.25078      2.18078      2.42166        -0.001023      0.000747     -0.000680
      9.13850      8.08256      2.30949         0.000076      0.000006     -0.000227
      3.26255      4.14176      2.46141         0.000514     -0.000383      0.000117
      3.90462      2.54958      0.91767         0.001015      0.000292     -0.000706
      6.06729      5.82477      2.38311        -0.000075      0.000197      0.000309
      8.10581      3.80329      1.16669         0.000094      0.000593      0.000205
      3.99921      1.96046      3.23609        -0.001237     -0.001314     -0.000758
      9.28580      5.96025      3.36960        -0.000014      0.000590     -0.000113
      4.02251      6.88174      3.18073         0.000517     -0.000322      0.000243
      7.00695      2.91038      3.07664         0.000131     -0.000342     -0.000075
      6.19396      3.01129      6.19073         0.000047     -0.000220      0.000318
      9.37302      5.19189      6.17328        -0.000485     -0.001405      0.001066
      5.04366      4.51549      4.77784         0.000815     -0.000408      0.000407
      6.27897      7.25612      4.66081         0.000666     -0.001105      0.001443
     11.67228      6.75634      6.14175        -0.000809      0.000659     -0.000258
      9.96681      3.28840      5.01471        -0.000034      0.000499     -0.000771
      5.67358      8.80483      6.23166        -0.000043      0.000493     -0.000219
     10.65500      8.53395      4.95208        -0.001326     -0.000314     -0.001386
      4.51539      0.69568      0.30524         0.000442      0.001526     -0.000118
      6.32814      4.33190      0.22065         0.000474      0.003248     -0.000922
      0.48226      0.22422      0.34876         0.000419      0.000701      0.000025
      6.23704      1.32397      4.06181        -0.000594      0.000340      0.000017
      6.83517      5.34105      4.16342        -0.000043     -0.000023      0.001123
      2.10936      4.05685      0.45895        -0.001563     -0.000343      0.001168
      2.08899      1.22817      4.14983        -0.001695     -0.000632     -0.000741
      2.91163      5.22802      4.42470         0.001650     -0.001221      0.000540
 -----------------------------------------------------------------------------------
    total drift:                               -0.008888      0.001359      0.002621
```

Strain 1 reversed is ε₁ = −1%.

```
point 1
DAV:  20    -0.534326599332E+03    0.22777E-06   -0.33450E-06  3280   0.204E-02
   1 F= -.53432660E+03 E0= -.53432660E+03  d E =-.165694E-20
  in kB      25.14118     7.17562     8.58310    -3.26121    -2.39104    -2.29341
  largest force 367.4 meV/Å
point 2
DAV:  16    -0.534352665027E+03   -0.12788E-05   -0.10674E-05  4176   0.355E-02
   1 F= -.53435267E+03 E0= -.53435267E+03  d E =-.201570E-41
  in kB       8.66871     0.93762     3.20387     0.54037    -1.63587     0.57139
  largest force 47.4 meV/Å
point 3
DAV:  13    -0.534353051045E+03   -0.97269E-06   -0.17195E-05  4600   0.366E-02
   1 F= -.53435305E+03 E0= -.53435305E+03  d E =-.180080E-31
  in kB       8.51501     1.49161     3.60442     0.62630    -1.94326     0.71387
  largest force 16.4 meV/Å
point 4
DAV:  12    -0.534353379269E+03    0.13731E-06   -0.83434E-06  3664   0.276E-02
   1 F= -.53435338E+03 E0= -.53435338E+03  d E =-.561549E-26
  in kB       7.98289     0.80319     3.26996     0.48833    -1.83217     0.80121
  largest force 7.2 meV/Å
point 5
DAV:  14    -0.534353367275E+03   -0.17871E-06   -0.78040E-07  2320   0.301E-02
   1 F= -.53435337E+03 E0= -.53435337E+03  d E =-.399507E-22
  in kB       8.16864     1.01242     3.44948     0.49746    -1.85977     0.68044
  largest force 5.3 meV/Å
point 6
DAV:  14    -0.534353408942E+03    0.62064E-08   -0.66753E-07  2320   0.148E-02
   1 F= -.53435341E+03 E0= -.53435341E+03  d E =-.293371E-19
  in kB       8.08857     0.91836     3.40615     0.49687    -1.83242     0.75050
  largest force 3.8 meV/Å
point 7
DAV:  14    -0.534353386451E+03   -0.16284E-06   -0.61563E-07  2320   0.144E-02
   1 F= -.53435339E+03 E0= -.53435339E+03  d E =-.917414E-18
  in kB       8.11719     0.98787     3.38266     0.47697    -1.82700     0.74379
  largest force 6.1 meV/Å
point 8
DAV:  14    -0.534353401784E+03   -0.26378E-06   -0.72817E-07  2080   0.209E-02
   1 F= -.53435340E+03 E0= -.53435340E+03  d E =-.861588E-17
  in kB       8.08953     0.93335     3.40973     0.48470    -1.83201     0.75396
  largest force 5.2 meV/Å
point 9
DAV:  14    -0.534353408348E+03    0.80472E-08   -0.40726E-07  2080   0.100E-02
   1 F= -.53435341E+03 E0= -.53435341E+03  d E =-.496092E-16
  in kB       8.10047     0.94945     3.42441     0.49411    -1.82860     0.74074
  largest force 4.3 meV/Å
point 10
DAV:  14    -0.534353408525E+03   -0.12347E-07   -0.11745E-07  2080   0.578E-03
   1 F= -.53435341E+03 E0= -.53435341E+03  d E =-.155348E-15
  in kB       8.09222     0.94207     3.41868     0.49364    -1.82796     0.74103
  largest force 2.5 meV/Å
```

The last point's cell, positions and forces are:

```
  volume of cell :      471.80
      direct lattice vectors                 reciprocal lattice vectors
     7.993474700 -0.002746900 -0.000460600     0.125086566 -0.039954228 -0.030285685
     2.457000800  7.693094600 -0.001118200     0.000042858  0.129968462 -0.031325066
     2.447599400  1.848076100  7.671061400     0.000007517  0.000016546  0.130353672

 POSITION                                       TOTAL-FORCE (eV/Angst)
 -----------------------------------------------------------------------------------
      4.81253      6.54800      2.20547        -0.000066     -0.000258     -0.000280
      3.71506      2.90978      2.26689        -0.000291      0.000038      0.000066
      9.21644      6.73402      2.26909        -0.000360     -0.000047     -0.000112
      7.97639      2.90179      2.25576        -0.000216      0.000095     -0.000077
     10.46603      7.66391      6.05115        -0.000149      0.000123      0.000217
      6.03423      7.51616      6.01162        -0.000067     -0.000133     -0.000313
      4.99631      3.83272      6.00698        -0.000077      0.000257     -0.000269
      9.12327      3.80751      6.06743        -0.000085      0.000163      0.000323
      6.24040      6.57117      6.92581        -0.001018     -0.001028     -0.000719
      8.60720      3.05016      7.09043        -0.000254      0.001421      0.000712
      9.40609      7.75962      6.94938         0.001557      0.000342      0.001976
      4.03874      4.05251      6.92004        -0.000730     -0.000404     -0.000774
      4.65277      6.98830      0.90130        -0.000436     -0.001417     -0.000732
      9.75388      6.27411      1.06834        -0.000513      0.000099     -0.000478
      9.07693      2.15923      2.41977         0.001238     -0.000844     -0.000182
      8.91768      8.08736      2.31106        -0.000209      0.000132      0.000002
      3.21437      4.15708      2.44733        -0.000634      0.000850     -0.000087
      3.84005      2.54694      0.91169        -0.001031      0.000187      0.000476
      5.99229      5.82541      2.40169        -0.000005     -0.000798     -0.000484
      7.94804      3.79380      1.16916        -0.000063     -0.001596      0.000128
      3.95983      1.98106      3.23022        -0.000003      0.001059      0.000572
      9.03071      5.95510      3.35291        -0.000373     -0.000095     -0.000346
      3.94053      6.88408      3.18205         0.000847      0.000934     -0.000187
      6.84690      2.91706      3.07695         0.000806     -0.000141      0.000877
      6.07650      3.00030      6.19214         0.000270      0.000522     -0.000134
      9.15332      5.19374      6.17250        -0.000044      0.000784     -0.000602
      4.92900      4.50593      4.78543        -0.000137     -0.000078     -0.000717
      6.19284      7.26372      4.65867         0.000707      0.000050     -0.000733
     11.44996      6.74219      6.14857         0.000617     -0.001028     -0.000874
      9.76419      3.30569      4.98893        -0.000447      0.000072      0.001210
      5.58160      8.81658      6.23174        -0.000198     -0.001094     -0.000143
     10.45330      8.53358      4.96994        -0.000241     -0.000055      0.001185
      4.43224      0.67276      0.30900         0.001667     -0.000499     -0.000501
      6.15847      4.33643      0.23166        -0.001540      0.000721     -0.000535
      0.47072      0.23296      0.36032        -0.000953      0.000540     -0.000392
      6.05682      1.34062      4.06402         0.000379      0.000660     -0.001131
      6.75456      5.32735      4.18054        -0.000708      0.000401      0.001083
      2.06900      4.06257      0.44049         0.000894     -0.000591     -0.000068
      2.05104      1.22741      4.15331         0.000154      0.000251      0.001012
      2.84207      5.24826      4.41511         0.001713      0.000405      0.001032
 -----------------------------------------------------------------------------------
    total drift:                               -0.000333      0.002891      0.000435
```

Strain 2 is ε₂ = 1%.

```
point 1
DAV:  34    -0.534328687214E+03   -0.22935E-06   -0.70841E-06  3144   0.186E-02
   1 F= -.53432869E+03 E0= -.53432869E+03  d E =-.486107E-13
  in kB      -5.23791   -24.42332    -8.11285     3.94921     0.84068     0.79177
  largest force 398.1 meV/Å
point 2
DAV:  15    -0.534355649774E+03    0.17978E-05   -0.88783E-06  4104   0.322E-02
   1 F= -.53435565E+03 E0= -.53435565E+03  d E =-.705239E-42
  in kB      -5.39819   -12.06145    -8.56631     1.22631    -2.01215    -0.55063
  largest force 33.1 meV/Å
point 3
DAV:  14    -0.534356054277E+03   -0.98118E-06   -0.46674E-06  3520   0.278E-02
   1 F= -.53435605E+03 E0= -.53435605E+03  d E =-.153808E-30
  in kB      -5.24819   -12.07219    -8.57285     1.23429    -2.02717    -0.46480
  largest force 18.9 meV/Å
point 4
DAV:  11    -0.534356215125E+03    0.19008E-05   -0.11799E-05  4160   0.425E-02
   1 F= -.53435622E+03 E0= -.53435622E+03  d E =-.653185E-28
  in kB      -5.14357   -12.06046    -8.44695     1.35715    -2.10765    -0.57039
  largest force 10.2 meV/Å
point 5
DAV:  14    -0.534356182407E+03    0.47803E-08   -0.59467E-07  2320   0.135E-02
   1 F= -.53435618E+03 E0= -.53435618E+03  d E =-.440129E-26
  in kB      -5.39408   -12.34253    -8.63602     1.35063    -2.04784    -0.49343
  largest force 7.2 meV/Å
point 6
DAV:  14    -0.534356197993E+03   -0.63694E-07   -0.57219E-07  2272   0.127E-02
   1 F= -.53435620E+03 E0= -.53435620E+03  d E =-.374926E-24
  in kB      -5.27776   -12.22489    -8.62496     1.31882    -2.05532    -0.51794
  largest force 4.0 meV/Å
point 7
DAV:  14    -0.534356199831E+03   -0.49535E-07   -0.49854E-07  2080   0.119E-02
   1 F= -.53435620E+03 E0= -.53435620E+03  d E =-.281646E-22
  in kB      -5.31659   -12.27580    -8.63287     1.30719    -2.05548    -0.49969
  largest force 6.2 meV/Å
point 8
DAV:  14    -0.534356202452E+03   -0.55530E-07   -0.52417E-07  2080   0.113E-02
   1 F= -.53435620E+03 E0= -.53435620E+03  d E =-.106200E-20
  in kB      -5.29246   -12.26885    -8.63200     1.30625    -2.04243    -0.50565
  largest force 3.8 meV/Å
point 9
DAV:  14    -0.534356197053E+03   -0.10904E-06   -0.58347E-07  2080   0.128E-02
   1 F= -.53435620E+03 E0= -.53435620E+03  d E =-.157634E-19
  in kB      -5.30786   -12.21397    -8.62126     1.33868    -2.06819    -0.52784
  largest force 5.5 meV/Å
point 10
DAV:  14    -0.534356197446E+03   -0.25058E-07   -0.14835E-07  2080   0.723E-03
   1 F= -.53435620E+03 E0= -.53435620E+03  d E =-.225805E-19
  in kB      -5.30438   -12.20811    -8.61751     1.33981    -2.06913    -0.52795
  largest force 3.0 meV/Å
```

The last point's cell, positions and forces are:

```
  volume of cell :      481.33
      direct lattice vectors                 reciprocal lattice vectors
     8.074216900 -0.002774400 -0.000460600     0.123835700 -0.039558642 -0.030285684
     2.481819000  7.770025500 -0.001118200     0.000042430  0.128681646 -0.031325067
     2.472322600  1.866556900  7.671061400     0.000007442  0.000016382  0.130353672

 POSITION                                       TOTAL-FORCE (eV/Angst)
 -----------------------------------------------------------------------------------
      4.84709      6.61915      2.20209        -0.000178      0.000401     -0.000287
      3.73293      2.92934      2.27755         0.000081      0.000019      0.000042
      9.34422      6.80349      2.28668         0.000021     -0.000045      0.000377
      8.05715      2.92218      2.25651        -0.000155      0.000275      0.000107
     10.56757      7.73533      6.04660        -0.000085      0.000184     -0.000268
      6.08045      7.57497      6.00897        -0.000455      0.000294     -0.000092
      5.05596      3.90109      5.99879        -0.000079     -0.000145      0.000133
      9.22003      3.84250      6.07651        -0.000097      0.000041     -0.000048
      6.27940      6.63156      6.92507         0.000075      0.001027      0.000270
      8.66918      3.10441      7.09763        -0.000066     -0.000174     -0.000309
      9.50608      7.81857      6.94524        -0.000652      0.000041     -0.000666
      4.09580      4.13356      6.90192        -0.000463     -0.002019      0.000207
      4.67996      7.06692      0.90081         0.000139      0.001245      0.000159
      9.88234      6.34193      1.07946         0.000336     -0.000645     -0.000140
      9.15262      2.17341      2.42324        -0.000272      0.002485     -0.001140
      9.03121      8.15557      2.31564         0.001149     -0.001100      0.000845
      3.22529      4.17678      2.45796         0.001259     -0.000627      0.000364
      3.87216      2.57990      0.91594         0.001417      0.000433     -0.000306
      6.02808      5.88843      2.38532        -0.000996      0.000611      0.000348
      8.03678      3.83387      1.17931        -0.000032      0.000761      0.000117
      3.97229      1.99553      3.23478         0.000218     -0.000862     -0.000807
      9.17057      6.02780      3.37016         0.000070     -0.001558     -0.000382
      3.98503      6.94820      3.18973        -0.001081     -0.000216     -0.000519
      6.91935      2.92677      3.06705         0.000237      0.000071     -0.000201
      6.13005      3.05718      6.18289        -0.000353     -0.001019      0.000345
      9.27147      5.23037      6.17566        -0.000888     -0.000009     -0.000576
      4.99568      4.57472      4.77149         0.000381     -0.000603      0.001282
      6.25022      7.33016      4.65490        -0.001824     -0.000091      0.000593
     11.55390      6.81683      6.14083        -0.000267      0.000178      0.000577
      9.87096      3.32408      5.01130         0.000397      0.000332     -0.000006
      5.62036      8.87571      6.22740        -0.000631      0.000307     -0.000863
     10.55453      8.62306      4.97335         0.000122     -0.000045     -0.000080
      4.46464      0.71878      0.29837        -0.001439     -0.000017     -0.000861
      6.25502      4.37032      0.22480         0.001330     -0.001038      0.000974
      0.46987      0.20288      0.34844         0.000360      0.000323     -0.000249
      6.15080      1.34931      4.05982        -0.000298      0.000547      0.000332
      6.79660      5.40299      4.16265         0.002925     -0.000591     -0.000173
      2.09147      4.10557      0.44285        -0.000100      0.002148      0.000144
      2.06500      1.23954      4.15026         0.000461     -0.000584      0.001240
      2.87851      5.28146      4.42694        -0.000565     -0.000336     -0.000482
 -----------------------------------------------------------------------------------
    total drift:                                0.002498     -0.000876      0.000374
```

Strain 2 reversed is ε₂ = −1%.

```
point 1
DAV:  22    -0.534323220636E+03   -0.14684E-05   -0.16002E-05  3936   0.299E-02
   1 F= -.53432322E+03 E0= -.53432322E+03  d E =-.850095E-13
  in kB       3.31977    23.95200     6.52531    -4.00249    -0.64213    -0.91425
  largest force 428.6 meV/Å
point 2
DAV:  16    -0.534351639925E+03    0.10840E-05   -0.18165E-05  4072   0.787E-02
   1 F= -.53435164E+03 E0= -.53435164E+03  d E =-.251774E-35
  in kB       1.20075     9.40584     4.91908    -1.04272     2.45256     0.67153
  largest force 36.4 meV/Å
point 3
DAV:  16    -0.534351122399E+03   -0.85431E-06   -0.65098E-06  3888   0.277E-02
   1 F= -.53435112E+03 E0= -.53435112E+03  d E =-.256199E-30
  in kB       1.28218     8.64715     4.41574    -0.92364     2.43137     0.36528
  largest force 31.8 meV/Å
point 4
DAV:  14    -0.534352435940E+03   -0.16303E-05   -0.19529E-05  4520   0.390E-02
   1 F= -.53435244E+03 E0= -.53435244E+03  d E =-.521210E-26
  in kB       0.88858     8.70723     4.65520    -1.13319     2.55824     0.61845
  largest force 6.7 meV/Å
point 5
DAV:  14    -0.534352469934E+03   -0.11004E-06   -0.75503E-07  2320   0.163E-02
   1 F= -.53435247E+03 E0= -.53435247E+03  d E =-.169007E-23
  in kB       0.69548     8.47313     4.58908    -1.14313     2.51660     0.60396
  largest force 5.2 meV/Å
point 6
DAV:  14    -0.534352489142E+03    0.12851E-06   -0.58570E-07  2320   0.128E-02
   1 F= -.53435249E+03 E0= -.53435249E+03  d E =-.249478E-22
  in kB       0.75461     8.54001     4.63491    -1.14888     2.56141     0.63292
  largest force 5.3 meV/Å
point 7
DAV:  14    -0.534352482800E+03    0.20674E-06   -0.71869E-07  2200   0.162E-02
   1 F= -.53435248E+03 E0= -.53435248E+03  d E =-.245009E-21
  in kB       0.77859     8.56133     4.57894    -1.17075     2.55396     0.61385
  largest force 8.4 meV/Å
point 8
DAV:  14    -0.534352464256E+03   -0.30959E-07   -0.42552E-07  2320   0.125E-02
   1 F= -.53435246E+03 E0= -.53435246E+03  d E =-.895151E-21
  in kB       0.77807     8.58226     4.73709    -1.14843     2.51726     0.63290
  largest force 4.2 meV/Å
point 9
DAV:  14    -0.534352488824E+03   -0.20043E-06   -0.57136E-07  2104   0.206E-02
   1 F= -.53435249E+03 E0= -.53435249E+03  d E =-.280827E-20
  in kB       0.73958     8.51166     4.59762    -1.16461     2.56678     0.62120
  largest force 6.3 meV/Å
point 10
DAV:  14    -0.534352476471E+03   -0.29140E-07   -0.40407E-07  2080   0.102E-02
   1 F= -.53435248E+03 E0= -.53435248E+03  d E =-.532619E-20
  in kB       0.72880     8.49667     4.60150    -1.16571     2.54303     0.62625
  largest force 3.9 meV/Å
point 11
DAV:  14    -0.534352476526E+03   -0.76834E-08   -0.97239E-08  2080   0.528E-03
   1 F= -.53435248E+03 E0= -.53435248E+03  d E =-.101374E-19
  in kB       0.74746     8.51436     4.61771    -1.16550     2.54285     0.62615
  largest force 2.4 meV/Å
```

The last point's cell, positions and forces are:

```
  volume of cell :      471.80
      direct lattice vectors                 reciprocal lattice vectors
     8.074216900 -0.002719400 -0.000460600     0.123835700 -0.040357806 -0.030285685
     2.481819000  7.616163700 -0.001118200     0.000042429  0.131281274 -0.031325065
     2.472322600  1.829595300  7.671061400     0.000007442  0.000016713  0.130353672

 POSITION                                       TOTAL-FORCE (eV/Angst)
 -----------------------------------------------------------------------------------
      4.85571      6.48523      2.19773         0.000068      0.000198      0.000056
      3.75687      2.87627      2.27184         0.000166      0.000154     -0.000082
      9.32363      6.65982      2.26584         0.000224      0.000003      0.000106
      8.05672      2.88762      2.25510         0.000329      0.000014     -0.000006
     10.57888      7.59285      6.04540        -0.000155     -0.000015     -0.000006
      6.07058      7.43761      6.01902         0.000064     -0.000199      0.000416
      5.05322      3.77577      6.01410         0.000079     -0.000125     -0.000106
      9.20992      3.77240      6.06602         0.000296     -0.000001     -0.000256
      6.27094      6.49125      6.93012         0.001106      0.000728      0.000124
      8.68016      3.01761      7.08224         0.000101     -0.002043     -0.001349
      9.52115      7.70138      6.94678        -0.001110     -0.000011     -0.001259
      4.08923      3.98054      6.92627        -0.000367      0.000501     -0.000769
      4.70148      6.93278      0.89426         0.000634      0.001234      0.000591
      9.86341      6.20542      1.06589         0.000370     -0.000411      0.000698
      9.17612      2.17291      2.41836        -0.000418      0.000723     -0.000404
      9.01696      8.01275      2.30429        -0.000301     -0.000228      0.000075
      3.25517      4.12304      2.45296         0.000875     -0.000333      0.000290
      3.87663      2.51812      0.91622        -0.000529     -0.000661      0.000062
      6.03439      5.76157      2.40107         0.000443      0.000706      0.000174
      8.01241      3.75983      1.15292         0.000321      0.000648      0.000228
      3.99598      1.94901      3.23509         0.000326     -0.000401     -0.000018
      9.14186      5.88558      3.35172         0.001168      0.000002      0.000800
      3.98062      6.82055      3.17124        -0.000343     -0.000272      0.000486
      6.93046      2.89741      3.08365         0.000179      0.000105     -0.000266
      6.14494      2.96092      6.19930        -0.001255     -0.000910      0.000149
      9.25021      5.15725      6.16858        -0.000525     -0.001115      0.001040
      4.97684      4.45043      4.79289         0.000378     -0.000242      0.000212
      6.22467      7.18992      4.66437        -0.000315      0.000211      0.000505
     11.56729      6.67902      6.15036        -0.000113      0.000675      0.001464
      9.86328      3.27220      4.99449         0.000628      0.000600     -0.000654
      5.63052      8.74221      6.23607         0.000187      0.000607      0.000499
     10.55534      8.44170      4.94583        -0.000241     -0.000328     -0.000557
      4.48612      0.65181      0.31507        -0.001380     -0.000290      0.000195
      6.22917      4.30132      0.22598        -0.000988     -0.000821     -0.000360
      0.48403      0.24876      0.36075         0.000201      0.000250     -0.000218
      6.13609      1.31390      4.06475        -0.000201     -0.000092     -0.000104
      6.79463      5.26488      4.18405         0.000327      0.000431     -0.001168
      2.08523      4.01057      0.46053        -0.000548      0.000145      0.000175
      2.07486      1.21932      4.15144        -0.000013      0.000075     -0.000689
      2.87486      5.19816      4.41233         0.000331      0.000487     -0.000070
 -----------------------------------------------------------------------------------
    total drift:                               -0.000946     -0.000419      0.002045
```

Strain 3 is ε₃ = 1%.

```
point 1
DAV:  22    -0.534321971992E+03   -0.60818E-06   -0.29902E-06  3080   0.329E-02
   1 F= -.53432197E+03 E0= -.53432197E+03  d E =-.212893E-11
  in kB     -13.91159   -15.43236   -36.32900     1.63338     2.71893     3.51407
  largest force 404.8 meV/Å
point 2
DAV:  16    -0.534352042877E+03    0.30041E-06   -0.64052E-06  3656   0.314E-02
   1 F= -.53435204E+03 E0= -.53435204E+03  d E =-.113647E-11
  in kB      -7.27412    -8.52123   -14.63802     0.29854    -0.06258     0.14095
  largest force 31.6 meV/Å
point 3
DAV:  11    -0.534352393586E+03   -0.51154E-06   -0.74785E-06  3648   0.487E-02
   1 F= -.53435239E+03 E0= -.53435239E+03  d E =-.884921E-37
  in kB      -7.89762    -9.01659   -15.52092     0.28180    -0.03399     0.02721
  largest force 12.5 meV/Å
point 4
DAV:  10    -0.534352443115E+03   -0.84781E-06   -0.11646E-05  4016   0.337E-02
   1 F= -.53435244E+03 E0= -.53435244E+03  d E =-.493906E-28
  in kB      -7.59498    -8.75851   -15.18694     0.31903     0.01473     0.12043
  largest force 7.1 meV/Å
point 5
DAV:  14    -0.534352370734E+03    0.50808E-07   -0.70477E-07  2320   0.146E-02
   1 F= -.53435237E+03 E0= -.53435237E+03  d E =-.135476E-20
  in kB      -7.50520    -8.67661   -15.15903     0.30955    -0.04725     0.06170
  largest force 8.4 meV/Å
point 6
DAV:  14    -0.534352415480E+03   -0.34976E-07   -0.59730E-07  2272   0.145E-02
   1 F= -.53435242E+03 E0= -.53435242E+03  d E =-.431963E-16
  in kB      -7.57725    -8.75838   -15.20512     0.30011    -0.02137     0.07895
  largest force 8.1 meV/Å
point 7
DAV:  14    -0.534352415092E+03    0.90949E-09   -0.44406E-07  2080   0.107E-02
   1 F= -.53435242E+03 E0= -.53435242E+03  d E =-.148291E-13
  in kB      -7.56801    -8.71337   -15.14330     0.31326    -0.05564     0.05727
  largest force 5.1 meV/Å
point 8
DAV:  14    -0.534352413677E+03   -0.60114E-07   -0.32527E-07  2080   0.931E-03
   1 F= -.53435241E+03 E0= -.53435241E+03  d E =-.139029E-12
  in kB      -7.53887    -8.71855   -15.17005     0.32627    -0.04289     0.05780
  largest force 3.6 meV/Å
point 9
DAV:  14    -0.534352419186E+03    0.88112E-08   -0.39835E-07  2080   0.118E-02
   1 F= -.53435242E+03 E0= -.53435242E+03  d E =-.225357E-12
  in kB      -7.58292    -8.74065   -15.19156     0.34522    -0.03907     0.04867
  largest force 4.8 meV/Å
point 10
DAV:  14    -0.534352419411E+03   -0.97061E-08   -0.93910E-08  2080   0.485E-03
   1 F= -.53435242E+03 E0= -.53435242E+03  d E =-.289145E-12
  in kB      -7.55769    -8.71537   -15.16649     0.34466    -0.03922     0.04916
  largest force 3.6 meV/Å
```

The last point's cell, positions and forces are:

```
  volume of cell :      481.33
      direct lattice vectors                 reciprocal lattice vectors
     8.074216900 -0.002746900 -0.000465200     0.123835700 -0.039954228 -0.029985826
     2.481819000  7.693094600 -0.001129400     0.000042429  0.129968462 -0.031014917
     2.472322600  1.848076100  7.747772000     0.000007442  0.000016547  0.129063042

 POSITION                                       TOTAL-FORCE (eV/Angst)
 -----------------------------------------------------------------------------------
      4.84826      6.54869      2.23025        -0.000040      0.000048      0.000033
      3.74358      2.89912      2.29663         0.000100     -0.000091      0.000022
      9.33237      6.73075      2.29969         0.000085     -0.000300      0.000120
      8.05563      2.90374      2.27387        -0.000170      0.000139     -0.000060
     10.57472      7.66280      6.09546        -0.000129      0.000180     -0.000068
      6.06386      7.50389      6.07933         0.000037     -0.000147      0.000045
      5.05994      3.84587      6.07542         0.000172      0.000030      0.000077
      9.22248      3.80964      6.13383        -0.000026     -0.000132      0.000142
      6.26731      6.55833      6.99228        -0.000355     -0.000338     -0.000368
      8.69004      3.05894      7.15683         0.000343     -0.000579      0.000151
      9.52323      7.76720      7.00624        -0.000048      0.000164      0.000013
      4.11023      4.05903      6.99632        -0.000502      0.000616     -0.000656
      4.68380      6.97688      0.92121         0.000160     -0.000434      0.000114
      9.86941      6.27349      1.09185        -0.000095     -0.000197     -0.000243
      9.15880      2.17143      2.45996         0.000386      0.001224     -0.000599
      9.02055      8.08381      2.33444         0.000886     -0.000389      0.000539
      3.23435      4.14465      2.48091         0.000573     -0.000081     -0.000492
      3.88843      2.55596      0.93457         0.000035     -0.000217      0.000136
      6.02885      5.82615      2.43393        -0.000070      0.000021      0.000318
      8.02803      3.78064      1.16870        -0.000166     -0.000222      0.000190
      3.97730      1.96444      3.25568        -0.000255      0.000300      0.000249
      9.15691      5.95501      3.38428         0.000289     -0.000766     -0.000226
      3.98233      6.88692      3.21294         0.000266      0.000406     -0.000327
      6.92025      2.92021      3.09245         0.000116     -0.000162     -0.000029
      6.15424      3.02789      6.25466        -0.000522      0.000498      0.000419
      9.25746      5.19669      6.23391        -0.000555     -0.000000      0.000277
      4.97664      4.50814      4.84230         0.000416     -0.000406      0.000008
      6.22387      7.26283      4.72242        -0.000312      0.000050      0.000427
     11.55913      6.74391      6.19803        -0.000561      0.000361     -0.001219
      9.87023      3.30364      5.05968         0.000273      0.000230      0.000275
      5.61781      8.80786      6.30452         0.000066     -0.000094      0.000284
     10.55149      8.52361      5.00094        -0.000496      0.000501     -0.000084
      4.48285      0.69696      0.29328        -0.000363      0.000082     -0.001072
      6.25518      4.34354      0.21283         0.002166     -0.002911     -0.000280
      0.48075      0.21155      0.36151         0.000227      0.001088      0.000997
      6.14460      1.33945      4.08233        -0.002675      0.000570     -0.000459
      6.78068      5.33798      4.21671        -0.000540      0.000699     -0.000584
      2.09526      4.05721      0.45682         0.000306      0.000054      0.000696
      2.06766      1.23410      4.19576         0.000607     -0.000097      0.000470
      2.87209      5.24404      4.45005         0.000373      0.000301      0.000766
 -----------------------------------------------------------------------------------
    total drift:                               -0.001172      0.003441     -0.000822
```

Strain 3 reversed is ε₃ = −1%.

```
point 1
DAV:  26    -0.534316671750E+03    0.19289E-05   -0.12693E-06  2680   0.193E-02
   1 F= -.53431667E+03 E0= -.53431667E+03  d E =-.494398E-25
  in kB      -3.08697    -1.38647    20.94116    -1.56432    -2.77407    -3.68938
  largest force 445.3 meV/Å
point 2
DAV:  17    -0.534347657357E+03    0.11414E-05   -0.53131E-06  3568   0.317E-02
   1 F= -.53434766E+03 E0= -.53434766E+03  d E =-.673886E-48
  in kB       2.23924     3.86941    10.23516     0.04373     0.54518    -0.19293
  largest force 42.6 meV/Å
point 3
DAV:  14    -0.534348045782E+03   -0.12269E-05   -0.19056E-05  4296   0.506E-02
   1 F= -.53434805E+03 E0= -.53434805E+03  d E =-.653800E-33
  in kB       3.03467     4.39169    10.76331    -0.23198     0.24944     0.11061
  largest force 28.0 meV/Å
point 4
DAV:  14    -0.534348565707E+03    0.19693E-05   -0.35475E-06  2920   0.377E-02
   1 F= -.53434857E+03 E0= -.53434857E+03  d E =-.189520E-28
  in kB       2.03745     3.41398     9.83774    -0.14357     0.15137    -0.05135
  largest force 6.4 meV/Å
point 5
DAV:  14    -0.534348598722E+03    0.17857E-06   -0.98450E-07  2368   0.206E-02
   1 F= -.53434860E+03 E0= -.53434860E+03  d E =-.750604E-25
  in kB       3.15389     4.61279    10.91713    -0.12842     0.25523    -0.14561
  largest force 9.9 meV/Å
point 6
DAV:  14    -0.534348638798E+03    0.10688E-05   -0.98504E-07  2296   0.199E-02
   1 F= -.53434864E+03 E0= -.53434864E+03  d E =-.756697E-23
  in kB       2.81570     4.26231    10.60006    -0.16021     0.20538    -0.08224
  largest force 4.8 meV/Å
point 7
DAV:  14    -0.534348630099E+03    0.31416E-06   -0.55205E-07  2152   0.121E-02
   1 F= -.53434863E+03 E0= -.53434863E+03  d E =-.347093E-22
  in kB       3.19508     4.62011    10.91753    -0.17210     0.20614    -0.09730
  largest force 5.0 meV/Å
point 8
DAV:  14    -0.534348636004E+03   -0.59561E-07   -0.46345E-07  2320   0.113E-02
   1 F= -.53434864E+03 E0= -.53434864E+03  d E =-.482747E-22
  in kB       3.14411     4.54967    10.93018    -0.15473     0.24571    -0.07352
  largest force 4.5 meV/Å
point 9
DAV:  14    -0.534348623993E+03   -0.89734E-07   -0.19710E-06  2480   0.186E-02
   1 F= -.53434862E+03 E0= -.53434862E+03  d E =-.578687E-22
  in kB       3.21660     4.66231    10.97522    -0.15009     0.18907    -0.11429
  largest force 10.9 meV/Å
point 10
DAV:  14    -0.534348641808E+03    0.61737E-07   -0.81460E-07  2152   0.205E-02
   1 F= -.53434864E+03 E0= -.53434864E+03  d E =-.984539E-22
  in kB       3.15972     4.57474    10.93358    -0.16095     0.22354    -0.07363
  largest force 10.6 meV/Å
point 11
DAV:  14    -0.534348626978E+03   -0.17045E-06   -0.50133E-07  2104   0.130E-02
   1 F= -.53434863E+03 E0= -.53434863E+03  d E =-.101665E-21
  in kB       3.16197     4.57519    10.93888    -0.15208     0.21395    -0.08884
  largest force 6.4 meV/Å
point 12
DAV:  14    -0.534348642038E+03   -0.31832E-07   -0.59023E-07  2104   0.121E-02
   1 F= -.53434864E+03 E0= -.53434864E+03  d E =-.121633E-21
  in kB       3.14241     4.61992    10.91332    -0.16072     0.21072    -0.08911
  largest force 4.7 meV/Å
point 13
DAV:  14    -0.534348642291E+03   -0.12689E-07   -0.14052E-07  2080   0.606E-03
   1 F= -.53434864E+03 E0= -.53434864E+03  d E =-.135320E-21
  in kB       3.14298     4.62368    10.91563    -0.16184     0.21225    -0.08943
  largest force 3.2 meV/Å
```

The last point's cell, positions and forces are:

```
  volume of cell :      471.80
      direct lattice vectors                 reciprocal lattice vectors
     8.074216900 -0.002746900 -0.000456000     0.123835700 -0.039954228 -0.030591600
     2.481819000  7.693094600 -0.001107000     0.000042429  0.129968462 -0.031641481
     2.472322600  1.848076100  7.594350800     0.000007442  0.000016546  0.131670376

 POSITION                                       TOTAL-FORCE (eV/Angst)
 -----------------------------------------------------------------------------------
      4.85282      6.55856      2.17090        -0.000067     -0.000689      0.000287
      3.74365      2.90328      2.25196        -0.000092      0.000161     -0.000062
      9.33970      6.73314      2.25263         0.000053      0.000220     -0.000282
      8.05900      2.90574      2.23910        -0.000077      0.000105      0.000368
     10.56999      7.66591      5.99683         0.000038     -0.000106      0.000284
      6.09122      7.51118      5.95003         0.000038      0.000187     -0.000110
      5.04862      3.83042      5.93641        -0.000209     -0.000150      0.000014
      9.20571      3.80336      6.00697        -0.000036      0.000150     -0.000156
      6.28936      6.56890      6.86629         0.000168      0.000330     -0.000641
      8.65481      3.06253      7.02038        -0.000385     -0.000832     -0.001901
      9.50137      7.75050      6.88558         0.001948      0.000865      0.001370
      4.07286      4.05695      6.82843        -0.000906     -0.000248      0.001670
      4.69759      7.03523      0.87873        -0.000384     -0.002562     -0.000771
      9.88272      6.27509      1.05367        -0.000026     -0.000408     -0.000198
      9.16688      2.16894      2.38236         0.000664     -0.000611      0.000562
      9.03007      8.08467      2.28395         0.000680      0.000706     -0.001079
      3.24488      4.15242      2.42979        -0.000468      0.000384     -0.000191
      3.85546      2.53847      0.89661         0.001058      0.001167     -0.000458
      6.03177      5.82548      2.35069        -0.000742     -0.001196      0.000110
      8.02532      3.81650      1.16739         0.000459      0.000930      0.001125
      3.98977      1.97755      3.21348        -0.000539     -0.000418     -0.001370
      9.15901      5.95937      3.33734        -0.000210      0.001737      0.000140
      3.98105      6.87814      3.15081        -0.000498      0.001434     -0.001159
      6.92889      2.90495      3.05779         0.000408      0.000355      0.001230
      6.11706      2.98598      6.12706        -0.000789     -0.001365      0.000148
      9.26590      5.18882      6.11079         0.001189      0.000390      0.000342
      4.99865      4.51780      4.72165        -0.000327     -0.001179      0.001314
      6.24966      7.25622      4.59800        -0.000485      0.001024     -0.001283
     11.56220      6.75428      6.09231         0.000397      0.000084     -0.000599
      9.86220      3.29037      4.94434        -0.000892     -0.000696     -0.000898
      5.63791      8.81270      6.15927        -0.000164      0.000112      0.000383
     10.55702      8.54428      4.92051        -0.000749      0.000149     -0.000058
      4.46508      0.67044      0.31967        -0.000426      0.000247      0.000714
      6.23075      4.32423      0.23881         0.002845      0.001355      0.000243
      0.47115      0.24533      0.34657         0.000395      0.000111      0.001340
      6.14259      1.32388      4.04110         0.000267     -0.000367     -0.000973
      6.81100      5.33055      4.12722        -0.001010     -0.001865      0.001256
      2.08392      4.06135      0.44482         0.000379      0.000336     -0.000061
      2.07055      1.22144      4.10690         0.000270      0.000149     -0.000494
      2.88247      5.23203      4.38982        -0.001776      0.000005     -0.000157
 -----------------------------------------------------------------------------------
    total drift:                                0.000822     -0.000952     -0.005332
```

Strain 4 is ε₄ = 1.5%.

```
point 1
DAV:  22    -0.534325248216E+03   -0.12003E-05   -0.79366E-06  3680   0.247E-02
   1 F= -.53432525E+03 E0= -.53432525E+03  d E =-.201665E-15
  in kB       7.52062     5.41444     8.41537     2.16519   -20.14581     3.33533
  largest force 422.8 meV/Å
point 2
DAV:  16    -0.534346207142E+03   -0.33164E-07   -0.38268E-06  3384   0.343E-02
   1 F= -.53434621E+03 E0= -.53434621E+03  d E =-.556913E-13
  in kB       0.23094    -5.39761    -2.50851     0.99300    -9.94417     2.39443
  largest force 40.7 meV/Å
point 3
DAV:  16    -0.534346556917E+03    0.17029E-05   -0.97286E-06  4120   0.776E-02
   1 F= -.53434656E+03 E0= -.53434656E+03  d E =-.722864E-47
  in kB       0.40235    -5.63882    -2.41084     0.89743   -10.09096     2.09372
  largest force 21.0 meV/Å
point 4
DAV:  12    -0.534346687055E+03   -0.55377E-07   -0.87658E-06  3712   0.252E-02
   1 F= -.53434669E+03 E0= -.53434669E+03  d E =-.946160E-44
  in kB       0.46203    -5.46104    -2.18436     0.87976   -10.54426     2.11365
  largest force 13.2 meV/Å
point 5
DAV:  14    -0.534346409500E+03   -0.81358E-06   -0.19507E-05  4232   0.289E-02
   1 F= -.53434641E+03 E0= -.53434641E+03  d E =-.293448E-39
  in kB      -0.09568    -5.85162    -2.52046     0.91220   -10.93938     2.42588
  largest force 27.5 meV/Å
point 6
DAV:  14    -0.534347023884E+03    0.57329E-06   -0.55210E-06  3336   0.310E-02
   1 F= -.53434702E+03 E0= -.53434702E+03  d E =-.123335E-34
  in kB      -0.05554    -5.90416    -2.70355     0.92250   -10.52167     2.22709
  largest force 7.6 meV/Å
point 7
DAV:  14    -0.534347136487E+03   -0.13396E-06   -0.15682E-06  2568   0.171E-02
   1 F= -.53434714E+03 E0= -.53434714E+03  d E =-.225626E-29
  in kB       0.14463    -5.66214    -2.37524     0.95159   -10.37868     2.31567
  largest force 6.8 meV/Å
point 8
DAV:  14    -0.534347141360E+03   -0.20495E-06   -0.60634E-07  2320   0.148E-02
   1 F= -.53434714E+03 E0= -.53434714E+03  d E =-.848719E-26
  in kB       0.32865    -5.52602    -2.31487     0.93444   -10.38567     2.25167
  largest force 6.1 meV/Å
point 9
DAV:  14    -0.534347154825E+03    0.37540E-06   -0.45219E-07  2224   0.149E-02
   1 F= -.53434715E+03 E0= -.53434715E+03  d E =-.138719E-22
  in kB       0.33353    -5.55016    -2.28292     0.91794   -10.34394     2.28555
  largest force 5.2 meV/Å
point 10
DAV:  14    -0.534347154556E+03   -0.13883E-07   -0.13145E-07  2080   0.619E-03
   1 F= -.53434715E+03 E0= -.53434715E+03  d E =-.122464E-19
  in kB       0.35331    -5.52963    -2.26374     0.91769   -10.34515     2.28483
  largest force 3.7 meV/Å
```

The last point's cell, positions and forces are:

```
  volume of cell :      476.54
      direct lattice vectors                 reciprocal lattice vectors
     8.074216900 -0.002750400 -0.000481200     0.123835700 -0.039729320 -0.029987714
     2.481819000  7.693086200  0.056580000     0.000042430  0.130210724 -0.032301647
     2.472322600  1.905609100  7.684922000     0.000007442 -0.000961160  0.130360880

 POSITION                                       TOTAL-FORCE (eV/Angst)
 -----------------------------------------------------------------------------------
      4.85056      6.57098      2.24743         0.000056      0.000414     -0.000331
      3.76172      2.92543      2.29939         0.000078      0.000158     -0.000101
      9.32621      6.74958      2.32245         0.000209     -0.000065      0.000255
      8.05846      2.93041      2.27446         0.000290     -0.000379      0.000256
     10.57736      7.70780      6.09833        -0.000080      0.000179     -0.000193
      6.07725      7.55126      6.07145         0.000375     -0.000451      0.000202
      5.05101      3.88030      6.04496        -0.000151     -0.000302     -0.000139
      9.20793      3.85028      6.09968        -0.000100     -0.000127     -0.000247
      6.27889      6.61006      6.98683         0.001878      0.000947     -0.000133
      8.66150      3.09621      7.10823        -0.000691     -0.000025     -0.000671
      9.51505      7.81193      6.99441        -0.000654     -0.000303      0.000318
      4.09323      4.10880      6.95495        -0.000258      0.000772     -0.000816
      4.68551      6.99971      0.93929        -0.000392      0.000957      0.001225
      9.86006      6.28403      1.11902         0.000619      0.000459     -0.000182
      9.17773      2.21327      2.42946         0.000034     -0.000771      0.000251
      9.02231      8.10448      2.36637         0.000646     -0.000090     -0.000356
      3.25908      4.17338      2.48047         0.000270     -0.000394      0.000178
      3.87555      2.54860      0.94472        -0.000889     -0.000051     -0.000436
      6.03336      5.85162      2.44332         0.000076     -0.000206     -0.000459
      8.01876      3.81795      1.18363         0.000055      0.000384      0.000096
      4.00462      2.00332      3.26742        -0.000930     -0.000578      0.000145
      9.14912      5.97256      3.40597         0.000418      0.000010     -0.000221
      3.98484      6.91811      3.22655         0.000022     -0.000733      0.000400
      6.92988      2.93361      3.09598         0.000375      0.000462      0.000404
      6.12735      3.04478      6.22711        -0.000862     -0.001304      0.000048
      9.25840      5.23662      6.21419         0.000244      0.000191     -0.000132
      4.98351      4.55071      4.81931         0.001204     -0.000794     -0.000880
      6.23255      7.29642      4.71714        -0.000013     -0.000271     -0.000057
     11.56299      6.78969      6.19699         0.000861      0.000743      0.001029
      9.86534      3.34149      5.03225        -0.000067     -0.000673     -0.000008
      5.62853      8.85515      6.29102         0.000611      0.000052      0.000090
     10.56190      8.57152      5.00955        -0.000616      0.000008      0.000857
      4.46830      0.67703      0.32670         0.001533     -0.000352     -0.000917
      6.23584      4.33273      0.25023        -0.002690      0.002453     -0.000504
      0.47302      0.22409      0.34024         0.000229     -0.000226     -0.000025
      6.14207      1.35183      4.06772        -0.000508      0.000339      0.000401
      6.79485      5.36973      4.22191        -0.000550      0.000235      0.000732
      2.08422      4.05327      0.48977        -0.000990     -0.000505      0.000740
      2.07161      1.26628      4.15910         0.000962     -0.000027     -0.000216
      2.88013      5.27544      4.45734        -0.000608     -0.000136     -0.000604
 -----------------------------------------------------------------------------------
    total drift:                               -0.007538      0.000502      0.000461
```

Strain 4 reversed is ε₄ = −1.5%.

```
point 1
DAV:  22    -0.534324660910E+03   -0.72121E-06   -0.79438E-06  3424   0.706E-02
   1 F= -.53432466E+03 E0= -.53432466E+03  d E =-.867664E-28
  in kB      -1.42105     1.27183    -1.73106    -2.16646    20.27412    -3.45874
  largest force 401.3 meV/Å
point 2
DAV:  16    -0.534344340867E+03   -0.36864E-06   -0.91536E-06  3912   0.480E-02
   1 F= -.53434434E+03 E0= -.53434434E+03  d E =-.695599E-14
  in kB      -4.37980     1.88883    -1.27515    -0.78158    10.25093    -2.41226
  largest force 36.6 meV/Å
point 3
DAV:  15    -0.534344785757E+03   -0.17586E-05   -0.81935E-06  3912   0.423E-02
   1 F= -.53434479E+03 E0= -.53434479E+03  d E =-.140793E-42
  in kB      -4.47369     1.78214    -1.22782    -0.85255    10.39187    -2.01301
  largest force 26.7 meV/Å
point 4
DAV:  12    -0.534345367037E+03   -0.93089E-06   -0.11381E-05  3928   0.396E-02
   1 F= -.53434537E+03 E0= -.53434537E+03  d E =-.221023E-41
  in kB      -5.08387     1.13382    -2.15051    -0.79694    10.77753    -2.19531
  largest force 5.8 meV/Å
point 5
DAV:  14    -0.534345308224E+03   -0.10969E-06   -0.78017E-07  2320   0.140E-02
   1 F= -.53434531E+03 E0= -.53434531E+03  d E =-.140672E-38
  in kB      -4.86091     1.31401    -1.80931    -0.76932    10.74951    -2.15193
  largest force 6.8 meV/Å
point 6
DAV:  14    -0.534345354181E+03   -0.37916E-06   -0.63374E-07  2320   0.145E-02
   1 F= -.53434535E+03 E0= -.53434535E+03  d E =-.250561E-36
  in kB      -4.74401     1.45557    -1.76811    -0.77198    10.69232    -2.21098
  largest force 3.2 meV/Å
point 7
DAV:  14    -0.534345361899E+03   -0.29734E-06   -0.18509E-06  2248   0.225E-02
   1 F= -.53434536E+03 E0= -.53434536E+03  d E =-.160895E-34
  in kB      -4.80251     1.41725    -1.82862    -0.77241    10.71112    -2.20474
  largest force 11.2 meV/Å
point 8
DAV:  14    -0.534345363061E+03   -0.12633E-06   -0.58185E-07  2128   0.117E-02
   1 F= -.53434536E+03 E0= -.53434536E+03  d E =-.301108E-32
  in kB      -4.84148     1.35302    -1.88649    -0.79569    10.71582    -2.19678
  largest force 6.0 meV/Å
point 9
DAV:  14    -0.534345367443E+03   -0.12547E-06   -0.53249E-07  2080   0.939E-03
   1 F= -.53434537E+03 E0= -.53434537E+03  d E =-.177336E-30
  in kB      -4.80802     1.37946    -1.88679    -0.79109    10.70436    -2.20923
  largest force 6.8 meV/Å
point 10
DAV:  14    -0.534345374425E+03   -0.66124E-07   -0.69609E-07  2080   0.150E-02
   1 F= -.53434537E+03 E0= -.53434537E+03  d E =-.104521E-28
  in kB      -4.82721     1.40645    -1.92493    -0.80682    10.72072    -2.19312
  largest force 12.1 meV/Å
point 11
DAV:  14    -0.534345369943E+03   -0.49455E-07   -0.41577E-07  2104   0.106E-02
   1 F= -.53434537E+03 E0= -.53434537E+03  d E =-.599675E-27
  in kB      -4.81256     1.42179    -1.96182    -0.78199    10.71482    -2.22520
  largest force 4.0 meV/Å
point 12
DAV:  14    -0.534345370201E+03   -0.12617E-07   -0.11967E-07  2080   0.643E-03
   1 F= -.53434537E+03 E0= -.53434537E+03  d E =-.186497E-25
  in kB      -4.81101     1.42316    -1.96013    -0.78144    10.71406    -2.22512
  largest force 2.5 meV/Å
```

The last point's cell, positions and forces are:

```
  volume of cell :      476.54
      direct lattice vectors                 reciprocal lattice vectors
     8.074216900 -0.002743400 -0.000440000     0.123835700 -0.040183631 -0.030587062
     2.481819000  7.693103000 -0.058816400     0.000042428  0.129740822 -0.030352009
     2.472322600  1.790543100  7.657200800     0.000007442  0.000994255  0.130361130

 POSITION                                       TOTAL-FORCE (eV/Angst)
 -----------------------------------------------------------------------------------
      4.85087      6.53339      2.15282         0.000192      0.000130     -0.000344
      3.72799      2.87906      2.24953        -0.000117      0.000184      0.000274
      9.34244      6.71414      2.22993        -0.000063      0.000269     -0.000327
      8.05517      2.88044      2.23839         0.000352     -0.000386     -0.000324
     10.56870      7.62134      5.99389        -0.000349      0.000370      0.000141
      6.07461      7.46216      5.95675        -0.000033      0.000070     -0.000465
      5.05797      3.79616      5.96776         0.000038      0.000420     -0.000447
      9.22248      3.76373      6.04197         0.000089      0.000333     -0.000029
      6.27306      6.51389      6.86876        -0.000597     -0.001702      0.000135
      8.68659      3.02577      7.07016         0.001169     -0.001307     -0.000140
      9.51085      7.70775      6.89701         0.000973      0.001003      0.001026
      4.09230      4.00355      6.87366         0.000590      0.000938     -0.001317
      4.69528      7.00202      0.85734        -0.000178      0.000167     -0.000176
      9.88919      6.26325      1.02742        -0.000552      0.000476     -0.000523
      9.14956      2.13217      2.41314         0.000560     -0.002084      0.001321
      9.02432      8.06379      2.25107         0.000172     -0.000297      0.000702
      3.22009      4.12481      2.42972        -0.001270      0.000348     -0.000028
      3.87337      2.54794      0.88737         0.001274     -0.000033      0.000379
      6.02805      5.79849      2.34301         0.001559      0.000217     -0.000110
      8.03218      3.77944      1.15132        -0.000969     -0.001848     -0.001159
      3.96446      1.94086      3.20234        -0.001173      0.000049      0.000970
      9.16397      5.94280      3.31669        -0.000244     -0.000824     -0.000471
      3.97916      6.84895      3.13508         0.000972     -0.000170      0.000497
      6.91856      2.89096      3.05419         0.000292      0.000836      0.000339
      6.14778      2.97240      6.15300         0.000421      0.001432      0.000741
      9.26568      5.14995      6.12982        -0.001655     -0.000138      0.000674
      4.98903      4.47575      4.74563        -0.001151     -0.000824     -0.001512
      6.24086      7.22335      4.60213         0.000876      0.002265     -0.000549
     11.55849      6.70766      6.09457        -0.000010     -0.000313     -0.001134
      9.86945      3.25357      4.97275         0.000165      0.001792      0.001259
      5.62386      8.76390      6.17224        -0.000018     -0.000275      0.001244
     10.54821      8.49575      4.91069        -0.000854     -0.000198      0.000258
      4.48212      0.69242      0.28510        -0.000167     -0.001790      0.000120
      6.24952      4.33798      0.20035        -0.000001     -0.000811     -0.001424
      0.47998      0.22806      0.36945         0.000391      0.002023      0.001016
      6.14444      1.31113      4.05615         0.000479      0.000097      0.000604
      6.79580      5.29820      4.12449        -0.001474     -0.000892     -0.000350
      2.09318      4.06244      0.41303        -0.000132      0.000340      0.000142
      2.06831      1.19100      4.14312         0.000633      0.000367     -0.000999
      2.87268      5.20313      4.38259        -0.000189     -0.000234     -0.000014
 -----------------------------------------------------------------------------------
    total drift:                                0.002852     -0.009321      0.004766
```

Strain 5 is ε₅ = 1.5%.

```
point 1
DAV:  43    -0.534332122303E+03   -0.45574E-06   -0.33468E-06  2864   0.440E-02
   1 F= -.53433212E+03 E0= -.53433212E+03  d E =-.167642E-22
  in kB      15.62050    13.43296    17.69794     4.01730     3.39355   -17.06363
  largest force 448.1 meV/Å
point 2
DAV:  17    -0.534352506248E+03   -0.17549E-05   -0.65953E-06  3776   0.390E-02
   1 F= -.53435251E+03 E0= -.53435251E+03  d E =-.781284E-23
  in kB      -3.23458    -3.36729    -2.21716     2.48487     2.45420    -6.83932
  largest force 40.6 meV/Å
point 3
DAV:  13    -0.534353178690E+03   -0.11735E-05   -0.19273E-05  4488   0.370E-02
   1 F= -.53435318E+03 E0= -.53435318E+03  d E =-.461082E-22
  in kB      -3.00088    -2.88764    -2.21133     2.50959     2.13397    -7.26880
  largest force 17.1 meV/Å
point 4
DAV:  11    -0.534353368105E+03   -0.16373E-05   -0.17401E-05  4000   0.438E-02
   1 F= -.53435337E+03 E0= -.53435337E+03  d E =-.384359E-21
  in kB      -3.34764    -3.30043    -2.39969     2.51225     2.29992    -7.48383
  largest force 8.2 meV/Å
point 5
DAV:  15    -0.534353316858E+03    0.24271E-06   -0.75113E-07  2320   0.171E-02
   1 F= -.53435332E+03 E0= -.53435332E+03  d E =-.110272E-20
  in kB      -2.90092    -2.90289    -1.99112     2.48445     2.23010    -7.53276
  largest force 4.7 meV/Å
point 6
DAV:  14    -0.534353336212E+03    0.23864E-06   -0.56041E-07  2104   0.181E-02
   1 F= -.53435334E+03 E0= -.53435334E+03  d E =-.298128E-20
  in kB      -2.95515    -2.99265    -2.08273     2.48228     2.23757    -7.48270
  largest force 7.3 meV/Å
point 7
DAV:  14    -0.534353335793E+03   -0.54322E-07   -0.49171E-07  2080   0.124E-02
   1 F= -.53435334E+03 E0= -.53435334E+03  d E =-.393762E-20
  in kB      -3.02712    -3.05450    -2.14065     2.50999     2.23705    -7.48856
  largest force 5.5 meV/Å
point 8
DAV:  14    -0.534353332493E+03   -0.38920E-06   -0.59603E-07  2080   0.104E-02
   1 F= -.53435333E+03 E0= -.53435333E+03  d E =-.843518E-20
  in kB      -3.00607    -2.98922    -2.10134     2.49595     2.23109    -7.52991
  largest force 4.5 meV/Å
point 9
DAV:  14    -0.534353355831E+03   -0.21573E-07   -0.46512E-07  2152   0.119E-02
   1 F= -.53435336E+03 E0= -.53435336E+03  d E =-.116786E-19
  in kB      -3.10587    -3.07303    -2.16660     2.50978     2.24795    -7.49036
  largest force 4.8 meV/Å
point 10
DAV:  14    -0.534353356013E+03   -0.16793E-07   -0.11241E-07  2080   0.578E-03
   1 F= -.53435336E+03 E0= -.53435336E+03  d E =-.164191E-19
  in kB      -3.08174    -3.04804    -2.14256     2.50965     2.24785    -7.48963
  largest force 3.3 meV/Å
```

The last point's cell, positions and forces are:

```
  volume of cell :      476.54
      direct lattice vectors                 reciprocal lattice vectors
     8.074213400 -0.002746900  0.060096000     0.124069822 -0.039954228 -0.031216209
     2.481810600  7.693094600  0.017495400     0.000277383  0.129968462 -0.031327147
     2.529855600  1.848076100  7.689603800    -0.000970265  0.000016547  0.130360949

 POSITION                                       TOTAL-FORCE (eV/Angst)
 -----------------------------------------------------------------------------------
      4.86898      6.54946      2.22565         0.000202      0.000196     -0.000142
      3.77316      2.91004      2.29754        -0.000069      0.000076     -0.000196
      9.34533      6.72561      2.35436        -0.000040      0.000064      0.000262
      8.07203      2.90850      2.31697         0.000169      0.000008     -0.000315
     10.61649      7.66388      6.12457         0.000031      0.000124     -0.000091
      6.11026      7.50727      6.04875        -0.000057      0.000090      0.000052
      5.10305      3.83509      6.05309         0.000248     -0.000099      0.000293
      9.26948      3.80695      6.14387         0.000145      0.000264      0.000221
      6.31943      6.55989      6.95778        -0.000809     -0.000102      0.000326
      8.74099      3.05116      7.16164        -0.000211     -0.001221     -0.000284
      9.56241      7.76036      7.02986        -0.000839     -0.000205     -0.000718
      4.15007      4.04236      6.97241        -0.000396      0.000334     -0.000494
      4.69781      6.97818      0.91838        -0.000005     -0.000347      0.000213
      9.87784      6.26475      1.15009         0.000196     -0.000124     -0.000441
      9.19556      2.20101      2.48684         0.000061     -0.000052     -0.000289
      9.03216      8.07663      2.38861         0.000078      0.000589      0.000020
      3.27968      4.16180      2.47549        -0.000068      0.000518      0.000644
      3.88212      2.55065      0.93851         0.000293     -0.000286     -0.000222
      6.05097      5.82587      2.42886         0.000672      0.000301      0.000049
      8.02167      3.79704      1.22431        -0.000224     -0.000130     -0.000092
      4.01659      1.97884      3.25685        -0.000231     -0.000596     -0.000539
      9.17989      5.95130      3.44102        -0.000405      0.000766     -0.000022
      4.00530      6.89489      3.20536        -0.000010     -0.000626      0.000350
      6.94221      2.90491      3.13643        -0.000403     -0.000239      0.000710
      6.20069      3.02045      6.23319        -0.000219      0.000197      0.000526
      9.30765      5.19262      6.24641        -0.000191     -0.000440      0.000599
      5.01365      4.50518      4.82806         0.000496     -0.000396      0.000032
      6.25611      7.26161      4.69142         0.000906     -0.000209      0.000445
     11.60825      6.75261      6.22405         0.000968      0.000761      0.000933
      9.91886      3.30196      5.07256         0.000393      0.000783     -0.000280
      5.67345      8.81440      6.26924        -0.000332      0.000084      0.000401
     10.58245      8.53055      5.03537         0.000167     -0.000317     -0.000276
      4.47218      0.68420      0.33538        -0.000105      0.001349      0.000274
      6.23684      4.33560      0.28478         0.001284     -0.001392     -0.001252
      0.48433      0.21880      0.36178         0.000733      0.000840      0.000544
      6.16181      1.32865      4.12042         0.001080     -0.001349     -0.000722
      6.81923      5.33621      4.21531        -0.003105      0.000001     -0.001106
      2.09323      4.05049      0.48189         0.000271      0.000403     -0.000112
      2.09953      1.23639      4.16306        -0.000646      0.000344      0.000358
      2.91237      5.25081      4.43595        -0.000025      0.000039      0.000341
 -----------------------------------------------------------------------------------
    total drift:                                0.000692      0.000106     -0.003098
```

Strain 5 reversed is ε₅ = −1.5%.

```
point 1
DAV:  24    -0.534332512284E+03   -0.11064E-05   -0.16425E-05  4064   0.299E-02
   1 F= -.53433251E+03 E0= -.53433251E+03  d E =-.277729E-11
  in kB      -3.40435    -1.46637    -5.44913    -3.88767    -3.37054    17.00617
  largest force 409.3 meV/Å
point 2
DAV:  16    -0.534352313378E+03    0.23479E-06   -0.10848E-05  4056   0.117E-01
   1 F= -.53435231E+03 E0= -.53435231E+03  d E =-.200972E-47
  in kB      -0.98628    -1.14728    -2.31151    -2.08537    -2.28975     6.96388
  largest force 45.5 meV/Å
point 3
DAV:  11    -0.534352881127E+03   -0.29379E-06   -0.11760E-05  3680   0.326E-02
   1 F= -.53435288E+03 E0= -.53435288E+03  d E =-.841962E-36
  in kB      -0.89680    -1.14612    -2.26646    -2.43926    -2.17852     7.14183
  largest force 14.6 meV/Å
point 4
DAV:  10    -0.534352995580E+03   -0.16638E-05   -0.17406E-05  4416   0.528E-02
   1 F= -.53435300E+03 E0= -.53435300E+03  d E =-.130469E-28
  in kB      -0.92510    -1.19109    -2.18665    -2.50231    -2.25503     7.54503
  largest force 13.1 meV/Å
point 5
DAV:  14    -0.534352935769E+03   -0.48654E-07   -0.75536E-07  2368   0.153E-02
   1 F= -.53435294E+03 E0= -.53435294E+03  d E =-.424517E-27
  in kB      -0.99347    -1.18032    -2.38262    -2.45309    -2.29827     7.59277
  largest force 7.8 meV/Å
point 6
DAV:  14    -0.534353001249E+03   -0.86467E-07   -0.49781E-07  2320   0.123E-02
   1 F= -.53435300E+03 E0= -.53435300E+03  d E =-.822097E-25
  in kB      -1.03872    -1.27535    -2.34917    -2.44357    -2.21406     7.50212
  largest force 2.9 meV/Å
point 7
DAV:  14    -0.534352997572E+03    0.27132E-07   -0.65035E-07  2152   0.153E-02
   1 F= -.53435300E+03 E0= -.53435300E+03  d E =-.380988E-22
  in kB      -1.03206    -1.24627    -2.32076    -2.42786    -2.25980     7.50054
  largest force 3.7 meV/Å
point 8
DAV:  14    -0.534352997753E+03   -0.55938E-07   -0.53414E-07  2080   0.121E-02
   1 F= -.53435300E+03 E0= -.53435300E+03  d E =-.166422E-18
  in kB      -1.02123    -1.25054    -2.33930    -2.43618    -2.25062     7.51954
  largest force 5.9 meV/Å
point 9
DAV:  14    -0.534352999331E+03    0.54701E-07   -0.65424E-07  2080   0.184E-02
   1 F= -.53435300E+03 E0= -.53435300E+03  d E =-.363184E-17
  in kB      -1.03855    -1.27403    -2.35540    -2.41087    -2.24812     7.50725
  largest force 8.9 meV/Å
point 10
DAV:  14    -0.534352995913E+03    0.40083E-07   -0.57920E-07  2128   0.137E-02
   1 F= -.53435300E+03 E0= -.53435300E+03  d E =-.410179E-17
  in kB      -1.03175    -1.27890    -2.31979    -2.42563    -2.25899     7.49682
  largest force 5.1 meV/Å
point 11
DAV:  14    -0.534352996408E+03   -0.14996E-07   -0.15316E-07  2080   0.640E-03
   1 F= -.53435300E+03 E0= -.53435300E+03  d E =-.432740E-17
  in kB      -1.02893    -1.27638    -2.31684    -2.42551    -2.25902     7.49689
  largest force 3.8 meV/Å
```

The last point's cell, positions and forces are:

```
  volume of cell :      476.54
      direct lattice vectors                 reciprocal lattice vectors
     8.074220400 -0.002746900 -0.061017200     0.123615510 -0.039954228 -0.029358567
     2.481827400  7.693094600 -0.019731800    -0.000192520  0.129968462 -0.031326510
     2.414789600  1.848076100  7.652519000     0.000985149  0.000016546  0.130361061

 POSITION                                       TOTAL-FORCE (eV/Angst)
 -----------------------------------------------------------------------------------
      4.83234      6.55764      2.17504         0.000079      0.000103     -0.000083
      3.71229      2.89202      2.25156         0.000161      0.000108      0.000096
      9.32762      6.73823      2.19911        -0.000050     -0.000211      0.000016
      8.04292      2.90072      2.19570         0.000084     -0.000032     -0.000070
     10.52839      7.66690      5.96658         0.000022      0.000064     -0.000026
      6.04421      7.50696      5.98022        -0.000301     -0.000115     -0.000138
      5.00507      3.84003      5.95824         0.000012     -0.000046     -0.000033
      9.15906      3.80674      5.99787        -0.000101      0.000180      0.000117
      6.23550      6.56553      6.89930        -0.001646     -0.000505      0.000324
      8.60245      3.07226      7.01652        -0.000034      0.000775      0.001004
      9.46476      7.75919      6.86337        -0.000973      0.000761      0.000064
      4.03249      4.07488      6.85079        -0.000473     -0.000801     -0.000111
      4.68294      7.03158      0.88046        -0.000543     -0.000165     -0.000317
      9.87437      6.28351      0.99608        -0.000540     -0.000545     -0.000586
      9.12960      2.13895      2.35504         0.000646      0.003096     -0.000717
      9.01853      8.09169      2.23022         0.000554     -0.000928      0.000467
      3.19810      4.13497      2.43591         0.002048      0.000495      0.000418
      3.86167      2.54445      0.89289        -0.000882     -0.000283      0.000289
      6.00962      5.82493      2.35528         0.000252      0.001619     -0.000442
      8.03285      3.79957      1.11103        -0.000496      0.000379     -0.000377
      3.94757      1.96185      3.21172         0.001146      0.000936      0.000553
      9.13779      5.96382      3.28220         0.000649     -0.001091      0.000395
      3.95930      6.87162      3.15795         0.000184      0.000867      0.000988
      6.90743      2.92088      3.01337         0.000246     -0.000584     -0.000525
      6.06823      2.99060      6.14942         0.001047     -0.000677     -0.000509
      9.21904      5.19370      6.09906        -0.001347      0.000473     -0.000606
      4.96195      4.51827      4.73449         0.000767      0.000181      0.000164
      6.21847      7.25768      4.62873         0.000691     -0.000565      0.000252
     11.51386      6.74836      6.06304        -0.000134     -0.000607      0.000847
      9.81260      3.29186      4.93219         0.000107     -0.000417      0.000317
      5.58204      8.80552      6.19462        -0.001849     -0.000559     -0.000643
     10.52414      8.53946      4.88489         0.000332     -0.000053      0.000450
      4.47494      0.68327      0.27822         0.000091      0.000149     -0.000278
      6.25156      4.33356      0.16739        -0.000489      0.000386     -0.000600
      0.46743      0.23689      0.34678         0.001643     -0.003399      0.000080
      6.12560      1.33550      4.00296        -0.001450      0.000434     -0.000070
      6.77181      5.33183      4.12861         0.000565      0.000853     -0.000659
      2.08687      4.06697      0.42030        -0.000472     -0.000313     -0.000495
      2.03899      1.21908      4.14073         0.000527     -0.000130      0.000566
      2.84274      5.22553      4.40581        -0.000074      0.000168     -0.000124
 -----------------------------------------------------------------------------------
    total drift:                               -0.002195     -0.000924      0.001504
```

Strain 6 is ε₆ = 1.5%.

```
point 1
DAV:  31    -0.534338649125E+03   -0.19354E-07   -0.55738E-06  3224   0.212E-02
   1 F= -.53433865E+03 E0= -.53433865E+03  d E =-.910001E-17
  in kB       2.88656     3.99862     0.31271   -14.11408     2.12876     3.99186
  largest force 420.0 meV/Å
point 2
DAV:  16    -0.534356170142E+03    0.57808E-06   -0.26430E-06  3016   0.360E-02
   1 F= -.53435617E+03 E0= -.53435617E+03  d E =-.438514E-11
  in kB      -2.58325    -0.22570    -1.65096    -5.83971     0.98140     2.18141
  largest force 27.9 meV/Å
point 3
DAV:  11    -0.534356493552E+03   -0.78439E-06   -0.14653E-05  4016   0.375E-02
   1 F= -.53435649E+03 E0= -.53435649E+03  d E =-.145401E-36
  in kB      -2.90540    -0.45558    -1.72610    -5.91112     0.87138     2.49435
  largest force 13.0 meV/Å
point 4
DAV:  10    -0.534356530657E+03   -0.10382E-05   -0.12754E-05  4048   0.333E-02
   1 F= -.53435653E+03 E0= -.53435653E+03  d E =-.620663E-31
  in kB      -2.82920    -0.28377    -1.74372    -6.00555     0.82016     2.46209
  largest force 7.9 meV/Å
point 5
DAV:  14    -0.534356540822E+03    0.16254E-07   -0.60495E-07  2320   0.145E-02
   1 F= -.53435654E+03 E0= -.53435654E+03  d E =-.251678E-28
  in kB      -2.84254    -0.35931    -1.75645    -6.04279     0.90594     2.49130
  largest force 5.8 meV/Å
point 6
DAV:  14    -0.534356542589E+03   -0.22209E-06   -0.66042E-07  2320   0.143E-02
   1 F= -.53435654E+03 E0= -.53435654E+03  d E =-.245506E-26
  in kB      -2.79425    -0.31038    -1.73335    -6.05050     0.89435     2.44890
  largest force 2.6 meV/Å
point 7
DAV:  14    -0.534356542829E+03   -0.15316E-07   -0.16591E-07  2080   0.701E-03
   1 F= -.53435654E+03 E0= -.53435654E+03  d E =-.247236E-24
  in kB      -2.80706    -0.32390    -1.74533    -6.05064     0.89431     2.44774
  largest force 2.5 meV/Å
```

The last point's cell, positions and forces are:

```
  volume of cell :      476.54
      direct lattice vectors                 reciprocal lattice vectors
     8.074196300  0.057809700 -0.000460600     0.124142339 -0.040885296 -0.030285685
     2.539517200  7.711708200 -0.001118200    -0.000932386  0.129975455 -0.031325066
     2.486183200  1.866618500  7.671061400     0.000007318  0.000016491  0.130353672

 POSITION                                       TOTAL-FORCE (eV/Angst)
 -----------------------------------------------------------------------------------
      4.90139      6.57910      2.20532        -0.000354     -0.000309     -0.000199
      3.75667      2.92583      2.27698         0.000415     -0.000548      0.000056
      9.38695      6.81474      2.27774        -0.000132     -0.000302     -0.000073
      8.07687      2.96575      2.25445        -0.000541      0.000307      0.000289
     10.62452      7.74794      6.04578        -0.000755      0.000354     -0.000192
      6.13280      7.54032      6.01311        -0.000020     -0.000555     -0.000210
      5.09049      3.88140      6.00147        -0.000973      0.000560     -0.000138
      9.24499      3.88165      6.07216         0.000030     -0.000097      0.000610
      6.32353      6.59114      6.92368         0.001642      0.000078     -0.001780
      8.70094      3.13547      7.09142         0.000108      0.000047      0.000442
      9.55596      7.83440      6.93659         0.000236     -0.000003      0.000331
      4.12055      4.09857      6.89911        -0.000407     -0.001434     -0.000166
      4.74138      7.01195      0.89827         0.000132     -0.000850     -0.000429
      9.92023      6.35685      1.07047        -0.000215     -0.000340      0.000425
      9.18003      2.22954      2.42125         0.000205     -0.000800     -0.000901
      9.08872      8.16951      2.30702        -0.000920      0.000334     -0.000592
      3.25683      4.17351      2.45682        -0.000743      0.000879      0.000386
      3.88938      2.57319      0.91806        -0.000434     -0.000036      0.000019
      6.08701      5.86209      2.39801         0.000716     -0.001609     -0.000187
      8.05502      3.86758      1.17260        -0.000974      0.000930     -0.000316
      3.99246      1.99522      3.23743         0.001451      0.001462     -0.000128
      9.20288      6.04479      3.36460         0.000526      0.000097      0.001196
      4.03141      6.90892      3.18472         0.000247      0.000347      0.000098
      6.93895      2.97003      3.06802         0.000868      0.000058      0.000911
      6.17265      3.05318      6.19159         0.000565      0.000207     -0.000310
      9.30730      5.26670      6.17916         0.001014     -0.000411      0.000507
      5.03430      4.55100      4.77332        -0.000988      0.000413      0.000162
      6.29817      7.29849      4.65877         0.000185      0.001167     -0.001197
     11.61077      6.83218      6.14862         0.001497     -0.000173      0.001984
      9.88749      3.37277      4.99823        -0.000632     -0.001604     -0.000124
      5.68504      8.84247      6.23465        -0.000567      0.000227      0.000179
     10.61917      8.62549      4.96734         0.000185     -0.000625     -0.000297
      4.49458      0.71719      0.30522         0.001954      0.000348     -0.000209
      6.27051      4.39575      0.22767        -0.000308      0.001295     -0.000604
      0.47535      0.22262      0.35648        -0.000725     -0.000258     -0.000226
      6.14990      1.39218      4.06201         0.000582     -0.000512      0.000294
      6.84968      5.36955      4.17459        -0.000801      0.000007      0.000388
      2.11331      4.07725      0.44269        -0.001496     -0.001072      0.001082
      2.07612      1.23807      4.15272        -0.001288      0.000638     -0.000529
      2.91678      5.25383      4.42676         0.000712      0.001786     -0.000551
 -----------------------------------------------------------------------------------
    total drift:                                0.002594     -0.004527     -0.001391
```

Strain 6 reversed is ε₆ = −1.5%.

```
point 1
DAV:  23    -0.534337980401E+03   -0.51854E-06   -0.60106E-06  3496   0.226E-02
   1 F= -.53433798E+03 E0= -.53433798E+03  d E =-.688177E-54
  in kB      -8.64832    -9.70910    -6.23427    14.19159    -2.16239    -4.03594
  largest force 394.3 meV/Å
point 2
DAV:  17    -0.534355545643E+03   -0.34594E-06   -0.23519E-06  2880   0.239E-02
   1 F= -.53435555E+03 E0= -.53435555E+03  d E =-.284731E-46
  in kB      -1.24741    -3.81543    -2.41979     5.99823    -0.88625    -2.21466
  largest force 22.5 meV/Å
point 3
DAV:  12    -0.534355706534E+03   -0.12076E-05   -0.18886E-05  3728   0.348E-02
   1 F= -.53435571E+03 E0= -.53435571E+03  d E =-.349133E-35
  in kB      -1.41168    -4.08333    -2.69708     6.10395    -0.85512    -2.54742
  largest force 10.5 meV/Å
point 4
DAV:  11    -0.534355749695E+03   -0.27128E-06   -0.18020E-05  4280   0.399E-02
   1 F= -.53435575E+03 E0= -.53435575E+03  d E =-.320543E-26
  in kB      -1.16671    -3.85938    -2.14001     6.22546    -0.74130    -2.50063
  largest force 10.4 meV/Å
point 5
DAV:  14    -0.534355755852E+03   -0.36258E-06   -0.99987E-07  2344   0.170E-02
   1 F= -.53435576E+03 E0= -.53435576E+03  d E =-.169687E-19
  in kB      -1.41826    -4.06553    -2.54954     6.16942    -0.83272    -2.44948
  largest force 4.0 meV/Å
point 6
DAV:  14    -0.534355770918E+03   -0.16127E-06   -0.60338E-07  2320   0.146E-02
   1 F= -.53435577E+03 E0= -.53435577E+03  d E =-.100567E-14
  in kB      -1.45001    -4.10452    -2.49913     6.16916    -0.81841    -2.42642
  largest force 7.5 meV/Å
point 7
DAV:  14    -0.534355781919E+03   -0.13664E-06   -0.99330E-07  2128   0.164E-02
   1 F= -.53435578E+03 E0= -.53435578E+03  d E =-.679297E-14
  in kB      -1.45681    -4.11041    -2.51599     6.18462    -0.81533    -2.46585
  largest force 9.8 meV/Å
point 8
DAV:  14    -0.534355781131E+03    0.99208E-07   -0.45972E-07  2104   0.103E-02
   1 F= -.53435578E+03 E0= -.53435578E+03  d E =-.552277E-14
  in kB      -1.44454    -4.10231    -2.49117     6.21132    -0.85165    -2.47198
  largest force 7.6 meV/Å
point 9
DAV:  14    -0.534355786724E+03   -0.95024E-08   -0.47963E-07  2080   0.124E-02
   1 F= -.53435579E+03 E0= -.53435579E+03  d E =-.744960E-14
  in kB      -1.49490    -4.13860    -2.54905     6.18691    -0.81242    -2.45292
  largest force 6.4 meV/Å
point 10
DAV:  14    -0.534355790057E+03   -0.20162E-07   -0.38397E-07  2080   0.111E-02
   1 F= -.53435579E+03 E0= -.53435579E+03  d E =-.809004E-14
  in kB      -1.48819    -4.13290    -2.53511     6.20242    -0.82768    -2.46663
  largest force 3.6 meV/Å
point 11
DAV:  14    -0.534355790071E+03   -0.11569E-07   -0.83490E-08  2080   0.532E-03
   1 F= -.53435579E+03 E0= -.53435579E+03  d E =-.866467E-14
  in kB      -1.48135    -4.12540    -2.52709     6.20276    -0.82804    -2.46648
  largest force 2.1 meV/Å
```

The last point's cell, positions and forces are:

```
  volume of cell :      476.54
      direct lattice vectors                 reciprocal lattice vectors
     8.074237500 -0.063303500 -0.000460600     0.123542993 -0.039027656 -0.030285684
     2.424120800  7.674481000 -0.001118200     0.001017249  0.129976090 -0.031325066
     2.458462000  1.829533700  7.671061400     0.000007566  0.000016603  0.130353672

 POSITION                                       TOTAL-FORCE (eV/Angst)
 -----------------------------------------------------------------------------------
      4.79956      6.52745      2.19525        -0.000228      0.000120     -0.000050
      3.73109      2.87760      2.27189         0.000012     -0.000267      0.000086
      9.28384      6.64814      2.27531        -0.000145      0.000004     -0.000030
      8.03841      2.84398      2.25723        -0.000086     -0.000049      0.000094
     10.52040      7.58124      6.04562        -0.000058     -0.000205      0.000094
      6.01977      7.47433      6.01618        -0.000071     -0.000078      0.000045
      5.01911      3.79450      6.01122        -0.000350     -0.000066      0.000059
      9.18385      3.73145      6.06962        -0.000058     -0.000159     -0.000206
      6.22984      6.53448      6.93331         0.000631      0.000077     -0.000128
      8.64662      2.98469      7.08721        -0.000410     -0.000072     -0.000645
      9.46966      7.68496      6.95477        -0.000036      0.000014     -0.000131
      4.06410      4.01554      6.92751        -0.000106     -0.001172      0.000986
      4.63842      6.99372      0.89896         0.000078      0.000507     -0.000464
      9.82927      6.19097      1.07509         0.000251     -0.000127     -0.000301
      9.14773      2.11317      2.42052         0.000958      0.000701     -0.000120
      8.96152      7.99828      2.31305        -0.000334      0.000000     -0.000406
      3.22285      4.12465      2.45380         0.000839      0.000515     -0.001058
      3.85779      2.52270      0.91334        -0.000317     -0.000540      0.000510
      5.97441      5.79087      2.38728        -0.000298      0.000001      0.000205
      7.99746      3.72757      1.16019        -0.000410     -0.000377      0.000058
      3.97368      1.94717      3.23157         0.001499      0.001054      0.000621
      9.11200      5.86816      3.35739        -0.000342      0.000484      0.000002
      3.93209      6.85815      3.17784        -0.000479      0.000008     -0.000179
      6.91160      2.85581      3.08196         0.000226     -0.000388      0.000150
      6.10165      2.96249      6.19074        -0.000121     -0.001109     -0.000166
      9.21459      5.11896      6.16523        -0.000346      0.000257     -0.000573
      4.93989      4.47389      4.79087        -0.000601      0.000781      0.000609
      6.17467      7.22155      4.66170        -0.000209      0.000055     -0.000144
     11.50993      6.66565      6.14085        -0.000283     -0.001187      0.000127
      9.84590      3.22186      5.00679         0.000310     -0.000633     -0.000252
      5.56761      8.77770      6.22949        -0.000066     -0.000086      0.000415
     10.48935      8.44224      4.95259         0.000349     -0.000184      0.000158
      4.45477      0.65098      0.30863         0.001310      0.001003     -0.000169
      6.21577      4.27417      0.22349        -0.000808      0.001862      0.000539
      0.47614      0.23268      0.35302        -0.001035     -0.000644     -0.001350
      6.13859      1.27258      4.06223         0.000597      0.000051      0.000209
      6.74067      5.29955      4.17008         0.000257     -0.000522      0.000891
      2.06551      4.04057      0.45901         0.000078     -0.000043      0.000454
      2.06329      1.21883      4.15061        -0.000034      0.000178      0.000024
      2.83674      5.22247      4.41347        -0.000164      0.000235      0.000036
 -----------------------------------------------------------------------------------
    total drift:                                0.002055      0.002955      0.000495
```

### From the stresses to their changes

With a finite basis, VASP's normal stresses carry an offset, which its energies don't, and which falls as one over the volume. It can be read from any strain that changes the volume, provided that both its cells settled and stayed in the same state. Between the two signs, Simpson's rule gives the work per volume as (σ₊ + 4σ₀ + σ₋)·ε/3, and the excess of that over the rise in energy per volume, divided by the change in relative volume, is the offset.

| strain | work (MPa) | rise in energy (MPa) | change in relative volume | offset (GPa) |
| --- | --- | --- | --- | --- |
| 1 | 4.20 | -1.38 | 0.020 | 0.279 |
| 2 | 4.36 | -1.25 | 0.020 | 0.281 |
| 3 | 4.57 | -1.27 | 0.020 | 0.292 |

Their median, 0.281 GPa, times the unstrained volume over the cell's own, is taken off every normal stress from here on. The values span 0.013 GPa. That leaves the unstrained cell with a stress of -0.038 -0.046 -0.044 -0.005 0.001 -0.008 GPa.

Strain 1. Less the offset, the relaxed stress is 0.823 0.231 0.450 -0.164 0.054 0.041 GPa, and the opposite strain's -1.093 -0.378 -0.625 0.183 -0.074 -0.049. Half their difference is 0.958 0.304 0.538 -0.173 0.064 0.045 GPa. From the first points, with the atoms clamped, it is 2.529 0.783 0.925 -0.233 -0.223 -0.324 GPa. The atoms relaxed away from where the strain put them. Taking half the difference between the two signs, the root mean square and the largest shift of each element are, in mÅ: B 14.5 and 27.9; O 17.5 and 37.0; Sb 22.4 and 29.9; Lu 9.3 and 12.7.

Strain 2. Less the offset, the relaxed stress is 0.253 0.943 0.584 0.207 0.053 -0.134 GPa, and the opposite strain's -0.358 -1.135 -0.745 -0.254 -0.063 0.117. Half their difference is 0.305 1.039 0.665 0.231 0.058 -0.125 GPa. From the first points, with the atoms clamped, it is 0.431 2.422 0.735 -0.074 -0.085 -0.398 GPa. The atoms relaxed away from where the strain put them. Taking half the difference between the two signs, the root mean square and the largest shift of each element are, in mÅ: B 13.3 and 25.5; O 17.8 and 38.1; Sb 21.5 and 29.9; Lu 10.6 and 13.1.

Strain 3. Less the offset, the relaxed stress is 0.478 0.594 1.239 0.004 -0.005 -0.034 GPa, and the opposite strain's -0.598 -0.746 -1.375 -0.021 0.009 0.016. Half their difference is 0.538 0.670 1.307 0.013 -0.007 -0.025 GPa. From the first points, with the atoms clamped, it is 0.544 0.705 2.866 -0.275 -0.360 -0.160 GPa. The atoms relaxed away from where the strain put them. Taking half the difference between the two signs, the root mean square and the largest shift of each element are, in mÅ: B 9.8 and 14.9; O 16.8 and 32.4; Sb 20.2 and 22.8; Lu 10.8 and 16.2.

Strain 4. Less the offset, the relaxed stress is -0.316 0.272 -0.054 1.035 -0.228 -0.092 GPa, and the opposite strain's 0.201 -0.423 -0.085 -1.071 0.223 0.078. Half their difference is -0.258 0.348 0.015 1.053 -0.225 -0.085 GPa. From the first points, with the atoms clamped, it is -0.447 -0.207 -0.507 2.021 -0.340 -0.217 GPa. The atoms relaxed away from where the strain put them. Taking half the difference between the two signs, the root mean square and the largest shift of each element are, in mÅ: B 9.6 and 18.2; O 14.6 and 27.7; Sb 14.4 and 19.8; Lu 8.5 and 12.1.

Strain 5. Less the offset, the relaxed stress is 0.028 0.024 -0.066 -0.225 0.749 -0.251 GPa, and the opposite strain's -0.178 -0.153 -0.049 0.226 -0.750 0.243. Half their difference is 0.103 0.089 -0.009 -0.225 0.749 -0.247 GPa. From the first points, with the atoms clamped, it is -0.951 -0.745 -1.157 -0.338 1.703 -0.395 GPa. The atoms relaxed away from where the strain put them. Taking half the difference between the two signs, the root mean square and the largest shift of each element are, in mÅ: B 11.8 and 16.9; O 18.8 and 34.9; Sb 12.9 and 18.0; Lu 14.1 and 17.2.

Strain 6. Less the offset, the relaxed stress is 0.000 -0.248 -0.106 -0.089 -0.245 0.605 GPa, and the opposite strain's -0.132 0.132 -0.028 0.083 0.247 -0.620. Half their difference is 0.066 -0.190 -0.039 -0.086 -0.246 0.613 GPa. From the first points, with the atoms clamped, it is -0.577 -0.685 -0.327 -0.215 -0.401 1.415 GPa. The atoms relaxed away from where the strain put them. Taking half the difference between the two signs, the root mean square and the largest shift of each element are, in mÅ: B 9.9 and 13.4; O 14.1 and 26.1; Sb 15.5 and 21.7; Lu 8.9 and 10.8.

### Checks

The energies give a second estimate of each strain's stiffness, ε·Cε/|ε|², which owes nothing to the stresses. It can be much noisier, since the number of plane waves changes in steps with the cell, and so is only a check against gross errors. The sag is the work done on a cell, by the trapezoid rule, less its rise in energy, as a mean over the two signs. It is near zero if the response is linear, and large if the atoms or electrons fell into another state.

| strain | stiffness from the stresses (GPa) | from the energies (GPa) | mean sag (meV/atom) | largest shift of an atom (mÅ) | largest stress that the fit misses (GPa) |
| --- | --- | --- | --- | --- | --- |
| 1 | 95.8 | 96.1 | -0.001 | 38.3 | 0.003 |
| 2 | 103.9 | 103.7 | 0.001 | 38.3 | 0.003 |
| 3 | 130.7 | 129.3 | 0.005 | 32.8 | 0.003 |
| 4 | 70.2 | 70.2 | 0.000 | 31.6 | 0.001 |
| 5 | 50.0 | 49.5 | 0.003 | 37.3 | 0.002 |
| 6 | 40.8 | 40.6 | 0.002 | 28.7 | 0.001 |

To test the k-mesh, strain 1's relaxed cells were calculated again on a 3×3×3 mesh, without relaxing further. Less the offset, the stress came out, in GPa, as:

```
strain 1          0.8250 0.2330 0.4516 -0.1638 0.0544 0.0408
strain 1 reversed -1.0926 -0.3773 -0.6268 0.1827 -0.0737 -0.0491
```

Divided by the strain's smallest component, 1%, the change in half their difference moves a constant by at most 0.16 GPa.

To test the strain's size, strain 6 was repeated at half of it.

For ε₆ = 0.75%, the points were:

```
point 1
DAV:  26    -0.534362703261E+03   -0.99176E-06   -0.19456E-05  4784   0.536E-02
   1 F= -.53436270E+03 E0= -.53436270E+03  d E =-.591015E-13
  in kB      -0.45823     0.08363    -1.66626    -6.94561     1.09827     1.99188
  largest force 211.9 meV/Å
point 2
DAV:  16    -0.534366401186E+03   -0.87611E-06   -0.86588E-06  3344   0.246E-02
   1 F= -.53436640E+03 E0= -.53436640E+03  d E =-.120205E-51
  in kB      -2.22632    -0.98370    -1.63299    -2.86238     0.49678     1.05605
  largest force 14.7 meV/Å
point 3
DAV:  11    -0.534366598251E+03   -0.10260E-05   -0.13771E-05  4040   0.491E-02
   1 F= -.53436660E+03 E0= -.53436660E+03  d E =-.139399E-13
  in kB      -3.03039    -1.71555    -2.28410    -2.77870     0.49725     1.23621
  largest force 11.3 meV/Å
point 4
DAV:  10    -0.534366623266E+03   -0.11801E-05   -0.18474E-05  4224   0.325E-02
   1 F= -.53436662E+03 E0= -.53436662E+03  d E =-.790162E-12
  in kB      -2.84655    -1.46814    -2.23573    -2.93418     0.42244     1.21646
  largest force 5.9 meV/Å
point 5
DAV:  14    -0.534366632068E+03   -0.61838E-07   -0.62420E-07  2320   0.127E-02
   1 F= -.53436663E+03 E0= -.53436663E+03  d E =-.931073E-46
  in kB      -2.72529    -1.41059    -2.08328    -2.97291     0.48120     1.25231
  largest force 4.4 meV/Å
point 6
DAV:  14    -0.534366634716E+03   -0.85420E-07   -0.70033E-07  2200   0.133E-02
   1 F= -.53436663E+03 E0= -.53436663E+03  d E =-.112644E-39
  in kB      -2.66070    -1.34386    -2.06948    -2.96532     0.49137     1.21648
  largest force 4.1 meV/Å
point 7
DAV:  14    -0.534366626610E+03   -0.78711E-07   -0.76888E-07  2080   0.138E-02
   1 F= -.53436663E+03 E0= -.53436663E+03  d E =-.382141E-34
  in kB      -2.70126    -1.40370    -2.09736    -2.97197     0.46523     1.24862
  largest force 7.2 meV/Å
point 8
DAV:  14    -0.534366642457E+03   -0.11229E-06   -0.63673E-07  2104   0.135E-02
   1 F= -.53436664E+03 E0= -.53436664E+03  d E =-.629213E-29
  in kB      -2.71741    -1.40905    -2.11908    -2.97469     0.50005     1.25764
  largest force 6.7 meV/Å
point 9
DAV:  14    -0.534366634660E+03    0.94682E-07   -0.55078E-07  2080   0.140E-02
   1 F= -.53436663E+03 E0= -.53436663E+03  d E =-.452050E-27
  in kB      -2.69903    -1.37168    -2.06162    -2.96802     0.48297     1.22563
  largest force 8.7 meV/Å
point 10
DAV:  14    -0.534366627065E+03   -0.12046E-06   -0.55428E-07  2080   0.126E-02
   1 F= -.53436663E+03 E0= -.53436663E+03  d E =-.332045E-25
  in kB      -2.66395    -1.37348    -2.10529    -2.99446     0.48250     1.24541
  largest force 5.8 meV/Å
point 11
DAV:  14    -0.534366627623E+03   -0.29417E-07   -0.14549E-07  2080   0.681E-03
   1 F= -.53436663E+03 E0= -.53436663E+03  d E =-.219540E-23
  in kB      -2.65161    -1.36413    -2.09647    -2.99406     0.48298     1.24524
  largest force 3.8 meV/Å
```

For ε₆ = −0.75%, the points were:

```
point 1
DAV:  20    -0.534361771097E+03   -0.49411E-06   -0.16369E-05  4080   0.495E-02
   1 F= -.53436177E+03 E0= -.53436177E+03  d E =-.408884E-12
  in kB      -4.35054    -4.84402    -3.08062     7.16054    -1.04851    -2.02528
  largest force 199.8 meV/Å
point 2
DAV:  13    -0.534366210022E+03   -0.10522E-05   -0.13994E-05  4600   0.303E-02
   1 F= -.53436621E+03 E0= -.53436621E+03  d E =-.621924E-27
  in kB      -1.96650    -3.20387    -2.47552     3.04934    -0.37300    -1.10804
  largest force 10.6 meV/Å
point 3
DAV:  12    -0.534366211249E+03   -0.96668E-06   -0.13893E-05  3920   0.373E-02
   1 F= -.53436621E+03 E0= -.53436621E+03  d E =-.164972E-20
  in kB      -2.34430    -3.63582    -2.99262     3.07003    -0.40347    -1.27235
  largest force 6.6 meV/Å
point 4
DAV:  10    -0.534366278711E+03   -0.37911E-06   -0.53634E-06  3160   0.309E-02
   1 F= -.53436628E+03 E0= -.53436628E+03  d E =-.366762E-18
  in kB      -2.03661    -3.34392    -2.53422     3.13463    -0.33864    -1.23471
  largest force 4.2 meV/Å
point 5
DAV:  14    -0.534366265028E+03   -0.53893E-07   -0.53643E-07  2320   0.120E-02
   1 F= -.53436627E+03 E0= -.53436627E+03  d E =-.110047E-16
  in kB      -1.97195    -3.24827    -2.51778     3.13377    -0.37359    -1.24263
  largest force 3.8 meV/Å
point 6
DAV:  14    -0.534366277665E+03   -0.49282E-06   -0.48602E-07  2304   0.151E-02
   1 F= -.53436628E+03 E0= -.53436628E+03  d E =-.429145E-16
  in kB      -2.02534    -3.30022    -2.51215     3.14443    -0.38100    -1.22605
  largest force 4.1 meV/Å
point 7
DAV:  14    -0.534366281523E+03    0.33266E-07   -0.62519E-07  2080   0.149E-02
   1 F= -.53436628E+03 E0= -.53436628E+03  d E =-.129771E-15
  in kB      -1.99500    -3.26055    -2.50265     3.14444    -0.36859    -1.24569
  largest force 9.2 meV/Å
point 8
DAV:  14    -0.534366274396E+03   -0.10333E-06   -0.43042E-07  2080   0.115E-02
   1 F= -.53436627E+03 E0= -.53436627E+03  d E =-.144186E-15
  in kB      -2.00933    -3.27350    -2.49714     3.15413    -0.39062    -1.24921
  largest force 6.2 meV/Å
point 9
DAV:  14    -0.534366270005E+03   -0.47097E-07   -0.57124E-07  2080   0.130E-02
   1 F= -.53436627E+03 E0= -.53436627E+03  d E =-.250931E-15
  in kB      -2.01258    -3.26830    -2.47162     3.18139    -0.38824    -1.25454
  largest force 3.0 meV/Å
point 10
DAV:  14    -0.534366270233E+03   -0.13963E-07   -0.13093E-07  2080   0.656E-03
   1 F= -.53436627E+03 E0= -.53436627E+03  d E =-.302932E-15
  in kB      -2.01308    -3.26607    -2.47116     3.18115    -0.38805    -1.25374
  largest force 4.3 meV/Å
```

Less the offset, the relaxed stress is -0.015 -0.144 -0.071 -0.048 -0.125 0.299 GPa, and the opposite strain's -0.079 0.046 -0.033 0.039 0.125 -0.318. Half their difference is 0.032 -0.095 -0.019 -0.044 -0.125 0.309 GPa. Doubled, that is 0.064 -0.190 -0.037 -0.087 -0.250 0.618 GPa, against the whole strain's 0.066 -0.190 -0.039 -0.086 -0.246 0.613. The difference has a part of 0.0003 GPa that is common to the three normal stresses, and at most 0.0049 GPa besides. The first is read as noise in the pressure, which any strain would have, and over a normal strain of 1% it is 0.03 GPa in a constant. The second holds noise as well as any curvature, and over the whole strain's smallest component, 1.5%, it is 0.32 GPa.

### The tensor

A least-squares fit of a tensor with the crystal's symmetry to all these stresses has 15 to spare. It leaves at most 0.29 GPa unexplained in a constant, and a standard deviation of 0.15 GPa. With the atoms relaxed it is, in GPa:

```
    95.8     30.5     53.8    -17.2      6.7      4.4
    30.5    103.9     66.7     23.1      5.9    -12.6
    53.8     66.7    130.7      1.1     -0.6     -2.6
   -17.2     23.1      1.1     70.2    -15.0     -5.7
     6.7      5.9     -0.6    -15.0     50.0    -16.4
     4.4    -12.6     -2.6     -5.7    -16.4     40.8
```

With the atoms clamped it is:

```
   252.9     60.7     73.4    -27.8    -50.8    -36.6
    60.7    242.2     72.0    -11.8    -37.0    -43.9
    73.4     72.0    286.6    -31.9    -64.5    -20.0
   -27.8    -11.8    -31.9    134.7    -22.6    -14.4
   -50.8    -37.0    -64.5    -22.6    113.6    -26.6
   -36.6    -43.9    -20.0    -14.4    -26.6     94.4
```

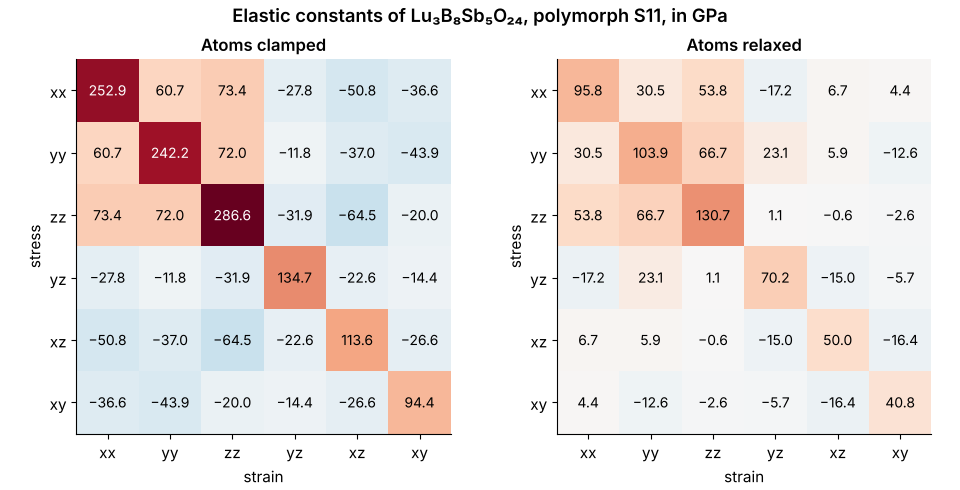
The elastic constants of polymorph S11 in GPa, with the atoms carried along by the strain (left) and after they relax (right). The atoms' own relaxation lowers the six diagonal constants by 48 to 62%.

The error bar of a constant is taken as the root of the summed squares of the fit's scatter, the change with the mesh and the change with the size of the strain, which is √(0.15² + 0.16² + 0.32²) = 0.39 GPa. A constant with an index of 1, 2 or 3 also has the noise in the pressure, which makes √(0.39² + 0.03²) = 0.39 GPa. It covers those alone, as far as the runs here test them. It leaves out the cutoff, the Fourier grids, the limit on forces, the stress left in the unstrained cell, the functional's error and the effect of temperature.

A crystal is mechanically stable if every strain costs energy, which needs all six eigenvalues to be positive in Kelvin's form, where each shear's row and column is multiplied by √2. They are 38.9, 47.1, 54.2, 124.0, 169.5 and 218.6 GPa. It is mechanically stable, since the tensor's least eigenvalue is 38.9 GPa, for a strain in the proportions ε₁ = 0.13, ε₂ = 1, ε₃ = −0.8, ε₄ = −0.6, ε₅ = −0.62, ε₆ = −0.17. This tests uniform strains only. The atoms relax within each strained cell's own size and symmetry, so an unstable vibration need not show.

### A polycrystal's moduli

The compliance is the tensor's inverse. In 1/TPa it is:

```
   14.96    -2.23    -5.11     3.95    -1.51    -2.70
   -2.23    17.24    -7.78    -6.45    -2.75     3.08
   -5.11    -7.78    13.73     1.61     2.31     0.17
    3.95    -6.45     1.61    19.08     7.03     3.16
   -1.51    -2.75     2.31     7.03    26.31    11.01
   -2.70     3.08     0.17     3.16    11.01    30.61
```

Voigt's bound gives every grain the same strain. With A = C₁₁ + C₂₂ + C₃₃ = 330.4, B = C₁₂ + C₁₃ + C₂₃ = 151.0 and D = C₄₄ + C₅₅ + C₆₆ = 161.0 GPa, the bulk modulus is (A + 2B)/9 = 70.3 GPa and the shear modulus (A − B + 3D)/15 = 44.2 GPa. Reuss's bound gives every grain the same stress. The same sums of the compliance are A′ = 45.93, B′ = -15.12 and D′ = 75.99 per TPa, so the bulk modulus is 1/(A′ + 2B′) = 63.8 GPa and the shear modulus 15/(4A′ − 4B′ + 3D′) = 31.8 GPa.

Hill's means of the two bounds are K = 67.0 GPa and G = 38.0 GPa. Young's modulus is then 9KG/(3K + G) = 95.8 GPa, and Poisson's ratio (3K − 2G)/(6K + 2G) = 0.262. The universal index of anisotropy comes from the ratios of the bounds, as 5 × 44.159/31.766 + 70.254/63.750 − 6 = 2.05, where an isotropic solid has 0. The bounds are so far apart that the means are only a rough guide.

Pugh's ratio K/G is 1.76. The larger it is, the more easily the crystal shears for its resistance to compression.

### How it depends on direction

Written with four indices, C_ijkl is the entry of Voigt's matrix, and S_ijkl is that of the compliance above, halved for each of its two pairs of indices that is a shear. Along a unit vector n, Young's modulus is 1/(S_ijkl n_i n_j n_k n_l), and the linear compressibility, by which a pressure shortens that direction, is S_ijkk n_i n_j. The shear modulus and Poisson's ratio also depend on a second direction at right angles, so the table has their ranges. The squares of the three sound speeds are the eigenvalues of C_ijkl n_j n_l over the density. The directions are those of the conventional cell.

| direction | Young's modulus (GPa) | linear compressibility (1/TPa) | shear modulus (GPa) | Poisson's ratio | sound speeds (km/s) |
| --- | --- | --- | --- | --- | --- |
| [1 0 0] | 66.8 | 7.62 | 25.2 to 58.0 | 0.08 to 0.41 | 2.22, 3.34, 4.16 |
| [0 1 0] | 55.6 | 7.43 | 27.1 to 70.4 | 0.16 to 0.43 | 2.40, 3.45, 4.23 |
| [0 0 1] | 68.1 | 1.07 | 28.0 to 80.3 | 0.29 to 0.63 | 2.32, 3.83, 4.85 |
| [1 1 0] | 72.9 | 7.75 | 24.6 to 34.1 | 0.00 to 0.43 | 2.23, 2.74, 4.32 |
| [1 −1 0] | 71.1 | 7.11 | 23.7 to 81.8 | -0.15 to 0.64 | 2.08, 3.86, 4.63 |
| [1 0 1] | 75.6 | 4.39 | 25.7 to 38.8 | 0.16 to 0.50 | 2.36, 2.87, 4.79 |
| [1 0 −1] | 91.3 | 4.04 | 23.4 to 70.3 | -0.02 to 0.65 | 2.09, 3.58, 4.99 |
| [0 1 1] | 86.4 | 4.47 | 20.5 to 40.8 | 0.16 to 0.45 | 2.01, 2.78, 5.20 |
| [0 1 −1] | 100.5 | 3.62 | 20.0 to 62.7 | 0.02 to 0.62 | 1.92, 3.34, 5.13 |
| [1 1 1] | 65.9 | 5.66 | 26.1 to 40.1 | 0.28 to 0.35 | 2.53, 3.17, 4.24 |
| [1 1 −1] | 119.8 | 6.20 | 23.5 to 28.3 | -0.21 to 0.47 | 2.16, 2.40, 5.00 |
| [1 −1 1] | 161.4 | 4.34 | 21.0 to 27.0 | -0.04 to 0.34 | 2.02, 2.25, 5.60 |
| [1 −1 −1] | 176.5 | 4.68 | 22.0 to 24.6 | 0.01 to 0.16 | 2.04, 2.26, 5.84 |

Over all directions, given as Cartesian unit vectors, Young's modulus runs from 52.7 GPa along (0.16, 0.97, -0.17) to 188.5 GPa along (-0.16, 0.74, 0.66), and the linear compressibility runs from 0.67 per TPa along (0.14, 0.06, 0.99) to 7.93 per TPa along (0.88, 0.44, -0.15). The shear modulus runs from 19.7 to 82.8 GPa, and Poisson's ratio from -0.25 to 0.70. For some directions of pull it widens sideways, with a negative Poisson's ratio.

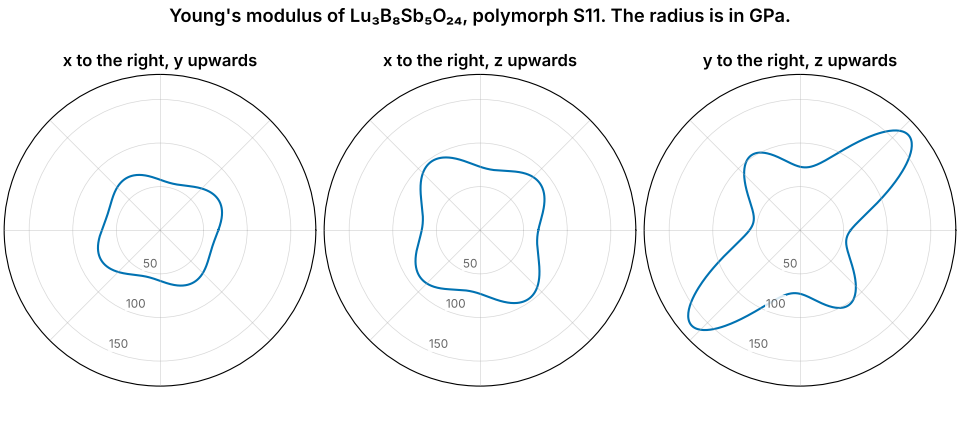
Young's modulus of polymorph S11 along each direction in the three Cartesian planes. An isotropic solid would give three equal circles. Over all directions, in these planes or not, it runs from 52.7 to 188.5 GPa.

### Sound and the Debye temperature

With the standard atomic masses, the cell's 1604.16 u in 476.57 Å³ make a density ρ of 5.589 g/cm³. In a polycrystal the longitudinal speed is √((K + 4G/3)/ρ) = 4.587 km/s and the transverse √(G/ρ) = 2.606 km/s. With these as v_l and v_t, Debye's mean speed is v = [(2/v_t³ + 1/v_l³)/3]^(−1/3) = 2.897 km/s. Averaging the single crystal's own 1/v³ over directions gives 2.792 km/s instead. With 40 atoms in the cell, Debye's wave number is k_D = (6π² N/V)^(1/3) = 1.7066 per Å, and the Debye temperature is ħ k_D v/k_B = 378 K. It governs the lattice's heat capacity at low temperatures, and ignores the optical branches.

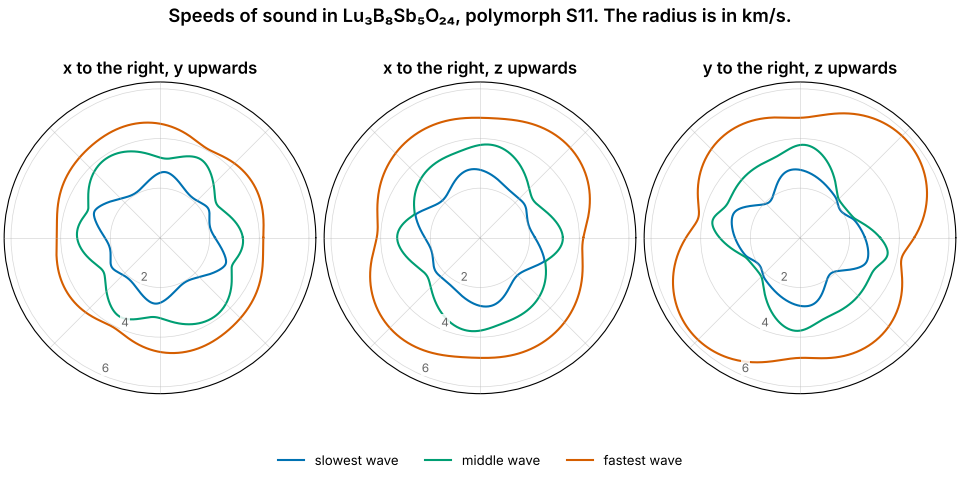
The phase speeds of the three sound waves of polymorph S11 along each direction in the three Cartesian planes. In these planes the slowest falls to 1.90 km/s, and the fastest reaches 5.81 km/s.

For error bars, the working above was repeated on 1,000 tensors. In each, every independent constant was shifted by a Gaussian draw with a standard deviation of 0.39 GPa. The noise in the pressure, 0.03 GPa, was drawn once for all the constants whose indices are both at most 3, and separately for each that has one such index. Half the range that holds the middle 68% of the results gives K = 67.0 ± 0.2 GPa, G = 38.0 ± 0.2 GPa, a Young's modulus of 95.8 ± 0.4 GPa, a Poisson's ratio of 0.262 ± 0.001, a longitudinal speed of 4.59 ± 0.01 km/s, a transverse speed of 2.61 ± 0.01 km/s and a Debye temperature of 378 ± 1 K. These leave out the uncertainty of Hill's mean itself, which the bounds put within ±3.3 GPa for K and ±6.2 GPa for G.

### Films

A film that is held to a substrate has an equal strain e in its plane and no stress on its faces. Its energy per volume is M e², where M is the plane's biaxial modulus, and its strain along the normal is proportional to e. The tensor gives these for the low-index planes:

| plane | biaxial modulus (GPa) | normal strain over e | energy at a misfit of 2% (meV/atom) |
| --- | --- | --- | --- |
| (1 0 0) | 115.2 | -1.13 | 3.4 |
| (0 1 0) | 101.8 | -1.16 | 3.0 |
| (0 0 1) | 72.4 | -0.92 | 2.2 |
| (1 1 0) | 186.4 | -0.46 | 5.5 |
| (1 0 1) | 146.3 | -0.44 | 4.4 |
| (1 0 −1) | 137.6 | -0.57 | 4.1 |
| (1 −1 0) | 141.7 | -0.71 | 4.2 |
| (0 1 1) | 165.9 | -0.27 | 4.9 |
| (0 1 −1) | 138.2 | -0.53 | 4.1 |
| (1 1 1) | 107.0 | -1.00 | 3.2 |
| (1 1 −1) | 133.0 | -0.51 | 4.0 |
| (1 −1 1) | 160.0 | -0.46 | 4.8 |
| (1 −1 −1) | 156.4 | -0.56 | 4.7 |

### How far to trust it

These are the constants of a perfect crystal at 0 K without vibrations. Warming usually softens a crystal, and pores soften a polycrystal much more. No error bar here covers the functional's own error. The cell has no centre of inversion, so a strain may polarise it. These constants are at zero electric field, and the sound speeds leave out the stiffening that such a polarisation would bring.

## Compression and biaxial strain of Lu3B8Sb5O24, polymorph S11

The elastic constants hold for small strains. These calculations go further, to see how the crystal stiffens under pressure, which of its bonds give way, and what it would cost to hold it to a substrate. They also follow its gap.

### The set-up

The settings and the unstrained structure are those of the elastic constants: VASP with plane waves up to 600 eV and r²SCAN+rVV10, in a cell of 40 atoms with a 3×3×2 k-mesh. There is no spin polarisation or spin–orbit coupling. Normal stresses first have the finite basis's offset taken off, which the strained cells put at 0.281 GPa, with tension positive, times the unstrained volume over the cell's own. The unstrained cell keeps a stress of -0.038 -0.046 -0.044 -0.005 0.001 -0.008 GPa, with tension positive and in the order xx, yy, zz, yz, xz, xy. All pressures, stresses and energies here are counted from the unstrained cell's. A gap is the least over the k-mesh and the two k-points at which an earlier k-mesh had its band edges, so an edge that moved elsewhere, or to another k-point that was equivalent before the strain, would be missed. The k-points are in the calculated cell's reciprocal vectors. A relaxation starts from a guess in the open learned potential PET-OMat, as far as that stays near the start, and DFT takes it to forces under 10 meV/Å, or 20 after eight points. One that doesn't get there may end by repeating its best geometry. For each point the listings have VASP's last cycle, its energy in eV and its stress, and then the largest force. The stress is in kbar, in the order xx, yy, zz, xy, yz, zx, and is positive in compression, so a tenth of the mean of the first three is a pressure in GPa. The unstrained cell's last point was:

```
DAV:  14    -0.534369756211E+03   -0.18263E-08   -0.76438E-08  2310   0.455E-03
   1 F= -.53436976E+03 E0= -.53436976E+03  d E =-.513463E-38
  in kB      -2.42338    -2.34680    -2.36755     0.08273     0.04722    -0.01007
```

The levels, in eV, are:

```
on the mesh  k = 0.0000 0.3333 0.0000  highest filled 3.0190  lowest empty 7.2666
on the mesh  k = 0.3333 0.0000 0.0000  highest filled 2.9342  lowest empty 7.1235
at an edge   k = 0.0000 0.3333 0.0000  highest filled 3.0191  lowest empty 7.2666
at an edge   k = 0.3333 0.0000 0.0000  highest filled 2.9343  lowest empty 7.1235
```

The gap is 7.1235 − 3.0191 = 4.1044 eV.

### Under pressure

At each pressure the cell and the atoms relax to the least enthalpy, E + PV. The cell keeps its atoms and whatever symmetry it has, so a transition that needs a larger or less symmetric one would not show. Space groups are those found within 0.01 Å.

At a target of 2.00 GPa the points were:

```
point 1
DAV:  29    -0.534286414562E+03   -0.12779E-05   -0.13753E-05  3976   0.229E-02
   1 F= -.53428641E+03 E0= -.53428641E+03  d E =-.130863E-36
  in kB      18.27463    18.17295    17.33682     0.84947     0.23218     0.00265
  largest force 61.9 meV/Å
point 2
DAV:  19    -0.534292436309E+03   -0.10764E-05   -0.37769E-06  2992   0.213E-02
   1 F= -.53429244E+03 E0= -.53429244E+03  d E =-.152058E-20
  in kB      17.16305    16.97374    16.96268    -0.04073     0.16930    -0.07036
  largest force 42.9 meV/Å
point 3
DAV:  15    -0.534291385013E+03    0.11386E-06   -0.57904E-06  3392   0.417E-02
   1 F= -.53429139E+03 E0= -.53429139E+03  d E =-.329382E-19
  in kB      17.43408    17.51477    17.57558     0.01628     0.00428     0.01271
  largest force 10.3 meV/Å
point 4
DAV:  10    -0.534289199967E+03    0.19832E-05   -0.13993E-05  3808   0.457E-02
   1 F= -.53428920E+03 E0= -.53428920E+03  d E =-.193368E-18
  in kB      17.32692    17.36264    17.35779     0.10083     0.04077    -0.02426
  largest force 6.3 meV/Å
```

The last point's cell, positions and forces are:

```
  volume of cell :      463.61
      direct lattice vectors                 reciprocal lattice vectors
     7.974800457 -0.006695024  0.013722003     0.125413605 -0.040393530 -0.030528628
     2.447456792  7.590927946  0.010482021     0.000164809  0.131726576 -0.031512140
     2.454478854  1.829862837  7.662002331    -0.000224831 -0.000107867  0.130611971

 POSITION                                       TOTAL-FORCE (eV/Angst)
 -----------------------------------------------------------------------------------
      4.81163      6.45858      2.20859         0.000061      0.000430      0.000180
      3.73144      2.88225      2.26568         0.000141      0.000333     -0.000229
      9.17416      6.63427      2.27605         0.000729     -0.000192     -0.000817
      7.96088      2.87929      2.26603        -0.000074      0.000684     -0.000031
     10.45578      7.56869      6.06629         0.000058      0.000335     -0.000466
      6.02041      7.43089      6.01931        -0.000416     -0.000448      0.000215
      4.98963      3.75174      6.01861         0.000418      0.000870     -0.000487
      9.10486      3.76197      6.06965         0.000361      0.000343     -0.000207
      6.23109      6.48293      6.92830        -0.001278     -0.000320      0.001171
      8.61219      2.98779      7.08843        -0.000370     -0.000654      0.000998
      9.39844      7.68316      6.96421        -0.000376      0.000096      0.000205
      4.02970      3.95406      6.93806        -0.000556      0.000923      0.001210
      4.65743      6.88891      0.90009         0.000567      0.000403     -0.001015
      9.70486      6.17635      1.07938        -0.001733     -0.000325      0.001065
      9.08570      2.17030      2.42240         0.001424     -0.000423      0.000691
      8.88745      7.98881      2.33063        -0.000602      0.000076      0.000368
      3.24130      4.13170      2.44451         0.000612      0.000269     -0.001556
      3.83338      2.50554      0.91627        -0.000154     -0.000173      0.000523
      5.99047      5.74383      2.42150         0.000274      0.000079      0.000691
      7.90590      3.74118      1.16270        -0.000908      0.000466     -0.000873
      3.97705      1.95910      3.23336        -0.000084     -0.000240      0.000969
      8.98486      5.85363      3.36043         0.000571     -0.000400      0.001459
      3.93143      6.80841      3.17227         0.000396      0.001119     -0.000294
      6.84521      2.89422      3.10440        -0.001652      0.000358      0.000026
      6.08351      2.94222      6.20719         0.000271     -0.000603      0.000093
      9.12182      5.14555      6.17953         0.000891      0.001106     -0.000091
      4.90761      4.42246      4.80166        -0.000385     -0.000475      0.001784
      6.16756      7.17569      4.66645         0.001011     -0.000935      0.000908
     11.44114      6.65046      6.16972        -0.000105      0.000465     -0.000876
      9.74418      3.27478      4.98458        -0.000759      0.000017     -0.000049
      5.58121      8.73332      6.24005         0.000227     -0.000386     -0.001388
     10.43372      8.41128      4.96697        -0.000087     -0.000951      0.000668
      4.43397      0.62346      0.33395        -0.005303     -0.000656      0.000171
      6.11261      4.28710      0.25239         0.004588     -0.004253      0.000468
      0.47850      0.26113      0.37000        -0.001993      0.001683     -0.001518
      6.03573      1.31624      4.08126         0.000381     -0.000226     -0.000613
      6.74915      5.23839      4.20514         0.002192     -0.000606     -0.004076
      2.05615      3.99616      0.46286         0.002590     -0.002337     -0.000332
      2.06093      1.22135      4.14706         0.000560      0.001784      0.000942
      2.84016      5.20125      4.40744        -0.001491      0.002767      0.000116
 -----------------------------------------------------------------------------------
    total drift:                               -0.000528     -0.001057      0.004537
```

The levels, in eV, are:

```
on the mesh  k = 0.0000 0.3333 0.0000  highest filled 3.4157  lowest empty 7.5922
on the mesh  k = 0.3333 0.0000 0.0000  highest filled 3.3174  lowest empty 7.4442
at an edge   k = 0.0000 0.3333 0.0000  highest filled 3.4157  lowest empty 7.5921
at an edge   k = 0.3333 0.0000 0.0000  highest filled 3.3174  lowest empty 7.4443
```

The gap is 7.4442 − 3.4157 = 4.0285 eV.

At a target of 5.00 GPa the points were:

```
point 1
DAV:  24    -0.533957837447E+03    0.10423E-05   -0.14588E-06  2728   0.264E-02
   1 F= -.53395784E+03 E0= -.53395784E+03  d E =-.968864E-53
  in kB      48.26739    47.73079    46.41974     1.79583     0.37645     0.03888
  largest force 108.1 meV/Å
point 2
DAV:  20    -0.533972719021E+03   -0.19746E-05   -0.18545E-05  4360   0.287E-02
   1 F= -.53397272E+03 E0= -.53397272E+03  d E =-.135210E-39
  in kB      47.46210    47.06879    46.71133     0.21703     0.36244    -0.13150
  largest force 107.0 meV/Å
point 3
DAV:  17    -0.533973921112E+03   -0.11343E-05   -0.66864E-06  3752   0.286E-02
   1 F= -.53397392E+03 E0= -.53397392E+03  d E =-.981970E-35
  in kB      48.15486    48.31889    48.45538    -0.14316    -0.11808     0.02698
  largest force 38.2 meV/Å
point 4
DAV:  13    -0.533976316988E+03   -0.87996E-06   -0.18280E-06  2608   0.231E-02
   1 F= -.53397632E+03 E0= -.53397632E+03  d E =-.150095E-31
  in kB      46.87152    46.88101    46.96971     0.06126     0.03482    -0.02904
  largest force 10.4 meV/Å
point 5
DAV:  11    -0.533969567899E+03    0.10933E-05   -0.34660E-06  2776   0.306E-02
   1 F= -.53396957E+03 E0= -.53396957E+03  d E =-.143523E-29
  in kB      47.43188    47.47788    47.48352     0.14031     0.05836    -0.01838
  largest force 9.1 meV/Å
```

The last point's cell, positions and forces are:

```
  volume of cell :      448.89
      direct lattice vectors                 reciprocal lattice vectors
     7.871882464 -0.010648943  0.028517888     0.127090760 -0.040919980 -0.030832443
     2.411962172  7.472931248  0.024192248     0.000296222  0.133823623 -0.031795614
     2.436228284  1.809846945  7.640108350    -0.000475324 -0.000271010  0.131103963

 POSITION                                       TOTAL-FORCE (eV/Angst)
 -----------------------------------------------------------------------------------
      4.77111      6.34908      2.21213        -0.000078      0.000537      0.001196
      3.71178      2.85849      2.25268        -0.000161      0.000822      0.000475
      9.01552      6.52372      2.28155         0.000162      0.000273     -0.000412
      7.86415      2.85031      2.27227         0.000507      0.000462      0.000004
     10.33427      7.45937      6.07888         0.000071      0.000035     -0.000067
      5.95595      7.33787      6.01352        -0.000042      0.000197      0.000898
      4.92312      3.66126      6.01824         0.000611      0.001019     -0.000235
      8.99187      3.71061      6.06250         0.000481      0.001158     -0.000116
      6.17697      6.38575      6.91579         0.000334      0.002574      0.002186
      8.54934      2.91074      7.08123         0.000994      0.001012     -0.000361
      9.28056      7.59277      6.97301         0.000603      0.001746      0.000713
      3.95784      3.86118      6.93747         0.000394     -0.000727      0.001909
      4.62400      6.75575      0.89491         0.001959      0.001763      0.001531
      9.52040      6.06736      1.08416        -0.002471      0.001077      0.001565
      9.01265      2.17530      2.41458        -0.001891      0.001433      0.000951
      8.76439      7.87983      2.36483        -0.001695     -0.001404      0.000168
      3.24556      4.11383      2.42732         0.002105      0.000251     -0.001145
      3.78246      2.45722      0.91347         0.000887     -0.001372      0.001039
      5.94900      5.65048      2.44697         0.000714      0.000702     -0.000851
      7.77604      3.67166      1.15198        -0.000404     -0.002033      0.001390
      3.95765      1.94127      3.22376         0.000711      0.000151     -0.000235
      8.82079      5.73227      3.36155        -0.001258     -0.001228      0.001323
      3.87884      6.72491      3.15339         0.002639      0.000609     -0.002259
      6.77312      2.87351      3.13774        -0.000047      0.001403     -0.003132
      6.02648      2.87486      6.22358        -0.001424     -0.000911      0.000934
      8.98711      5.09012      6.18248        -0.000415     -0.001369      0.000849
      4.83006      4.31222      4.80094        -0.000168     -0.002540      0.002144
      6.09332      7.07639      4.66375         0.000999     -0.000509      0.001009
     11.32227      6.54648      6.18354         0.000462      0.002832     -0.000374
      9.60937      3.24499      4.95810        -0.001724      0.001599      0.001596
      5.52704      8.63840      6.23953         0.001872      0.000285     -0.000134
     10.30275      8.27054      4.96207        -0.000621     -0.002274      0.000692
      4.38994      0.55922      0.37143        -0.004450     -0.004203      0.000848
      5.97372      4.22833      0.28220         0.003329     -0.005745      0.000683
      0.47516      0.29140      0.38702        -0.004548      0.003391     -0.002154
      5.93564      1.29975      4.10752        -0.001406     -0.000639     -0.000482
      6.70404      5.12927      4.23271         0.003233     -0.001552     -0.008339
      2.01796      3.92435      0.47907         0.001040     -0.000901     -0.001321
      2.05277      1.21336      4.13230         0.000523      0.001052     -0.001732
      2.81048      5.15201      4.39563        -0.001826      0.001022     -0.000751
 -----------------------------------------------------------------------------------
    total drift:                               -0.001479     -0.003691      0.001598
```

The levels, in eV, are:

```
on the mesh  k = 0.0000 0.3333 0.0000  highest filled 3.8674  lowest empty 7.9742
on the mesh  k = 0.3333 0.0000 0.0000  highest filled 3.7637  lowest empty 7.8257
at an edge   k = 0.0000 0.3333 0.0000  highest filled 3.8675  lowest empty 7.9742
at an edge   k = 0.3333 0.0000 0.0000  highest filled 3.7638  lowest empty 7.8257
```

The gap is 7.8257 − 3.8675 = 3.9582 eV.

At a target of 10.00 GPa the points were:

```
point 1
DAV:  40    -0.533057487108E+03    0.14165E-05   -0.84252E-06  3696   0.103E-01
   1 F= -.53305749E+03 E0= -.53305749E+03  d E =-.300892E-44
  in kB     103.67290   102.92618   101.02704     2.84907     0.38571    -0.34516
  largest force 157.0 meV/Å
point 2
DAV:  20    -0.533218677352E+03    0.81269E-06   -0.71487E-06  3648   0.329E-02
   1 F= -.53321868E+03 E0= -.53321868E+03  d E =-.307952E-29
  in kB      92.01066    91.92575    91.17692     0.22878     0.42398     0.13204
  largest force 79.8 meV/Å
point 3
DAV:  17    -0.533140367827E+03    0.54250E-06   -0.21439E-06  2792   0.233E-02
   1 F= -.53314037E+03 E0= -.53314037E+03  d E =-.335768E-24
  in kB      95.62975    95.88306    95.75999    -0.07255    -0.00303     0.00031
  largest force 28.4 meV/Å
point 4
DAV:  16    -0.533080494299E+03   -0.21602E-06   -0.15156E-06  2640   0.217E-02
   1 F= -.53308049E+03 E0= -.53308049E+03  d E =-.136675E-18
  in kB      98.20624    98.07783    98.42348     0.13851     0.01586    -0.08131
  largest force 11.5 meV/Å
point 5
DAV:  13    -0.533097193199E+03   -0.44631E-07   -0.76511E-06  3232   0.168E-02
   1 F= -.53309719E+03 E0= -.53309719E+03  d E =-.192640E-18
  in kB      97.35304    97.45511    97.40739     0.09248     0.04974    -0.01254
  largest force 2.5 meV/Å
```

The last point's cell, positions and forces are:

```
  volume of cell :      430.09
      direct lattice vectors                 reciprocal lattice vectors
     7.748040892 -0.017250673  0.043052984     0.129145799 -0.041581396 -0.031222968
     2.367399997  7.322436200  0.040439689     0.000483238  0.136588372 -0.032237098
     2.410712199  1.784090831  7.595317994    -0.000734618 -0.000491538  0.132008680

 POSITION                                       TOTAL-FORCE (eV/Angst)
 -----------------------------------------------------------------------------------
      4.71228      6.20595      2.20953        -0.000152      0.000009      0.000393
      3.67342      2.82116      2.23061         0.000081     -0.000336      0.000111
      8.83832      6.38706      2.28796         0.000027     -0.000062      0.000183
      7.74999      2.80611      2.27493        -0.000030     -0.000190      0.000423
     10.18343      7.32244      6.07895        -0.000097      0.000034      0.000157
      5.87581      7.21371      5.98693         0.000073     -0.000001      0.000174
      4.83939      3.55934      5.99526        -0.000161      0.000079      0.000056
      8.85270      3.64282      6.04035         0.000343      0.000093     -0.000176
      6.11117      6.25792      6.88040         0.000516      0.000805     -0.001761
      8.46344      2.82157      7.05949         0.001169      0.000278     -0.000683
      9.13827      7.46859      6.97184        -0.000066      0.000621     -0.000138
      3.86019      3.78500      6.89396        -0.000934      0.000152     -0.000370
      4.57672      6.59058      0.88369        -0.000347     -0.000453      0.000689
      9.30222      5.94184      1.07967        -0.001090      0.000828      0.000786
      8.92083      2.16869      2.40025        -0.000035     -0.001513     -0.000048
      8.63287      7.74102      2.40934         0.000076      0.000109      0.000456
      3.24091      4.08469      2.40045        -0.000274      0.000204     -0.000039
      3.70478      2.39320      0.90402        -0.000432      0.000138     -0.000309
      5.88903      5.52720      2.46632        -0.000210     -0.000518     -0.000040
      7.62529      3.57705      1.13664        -0.000255      0.000212      0.000104
      3.92024      1.90840      3.19899         0.000619     -0.000001     -0.001070
      8.64676      5.57372      3.35229        -0.000402     -0.001607     -0.000645
      3.80695      6.61497      3.12041         0.000993      0.000521     -0.001044
      6.68852      2.84383      3.16981         0.001072      0.000043     -0.000244
      5.94642      2.79623      6.23352         0.000165     -0.000212      0.000275
      8.84177      5.01668      6.17294         0.000388     -0.000142     -0.000137
      4.74344      4.16588      4.76459         0.000262     -0.000549      0.000461
      5.99743      6.94214      4.64234         0.000195      0.000384      0.000315
     11.18618      6.42972      6.17767        -0.000105      0.000102      0.000099
      9.43345      3.19704      4.91314        -0.000780     -0.000672     -0.000024
      5.45899      8.51047      6.22056         0.000090     -0.000266      0.000318
     10.13004      8.09221      4.94102        -0.000766     -0.000037      0.000227
      4.32691      0.48265      0.42312        -0.001688     -0.000607      0.001167
      5.81349      4.13989      0.32074         0.000155      0.000318     -0.000537
      0.45911      0.32347      0.40482         0.000701      0.001170     -0.000532
      5.81602      1.27837      4.13638        -0.000645      0.001537      0.000508
      6.64339      4.98617      4.25163         0.002089      0.000002     -0.001321
      1.97413      3.84140      0.49283         0.001116      0.000314      0.000140
      2.03544      1.19599      4.10668        -0.001219     -0.000570      0.000826
      2.77749      5.08065      4.38282        -0.000437     -0.000218      0.001250
 -----------------------------------------------------------------------------------
    total drift:                                0.001787     -0.004445      0.012136
```

The levels, in eV, are:

```
on the mesh  k = 0.0000 0.3333 0.0000  highest filled 4.4570  lowest empty 8.4854
on the mesh  k = 0.3333 0.0000 0.0000  highest filled 4.3493  lowest empty 8.3486
at an edge   k = 0.0000 0.3333 0.0000  highest filled 4.4570  lowest empty 8.4855
at an edge   k = 0.3333 0.0000 0.0000  highest filled 4.3493  lowest empty 8.3486
```

The gap is 8.3486 − 4.4570 = 3.8916 eV.

Together, the points are:

| pressure (GPa) | volume (Å³/atom) | energy (meV/atom) | a, b, c (Å) | space group | gap (eV) | B–O (Å) | Lu–O (Å) | Sb–O (Å) |
| --- | --- | --- | --- | --- | --- | --- | --- | --- |
| 0.000 | 11.914 | 0.00 | 8.0742, 8.0835, 8.2688 | P1 | 4.104 | 1.3756 | 2.3038 | 2.0765 |
| 1.981 | 11.590 | 2.01 | 7.9748, 7.9757, 8.2510 | P1 | 4.029 | 1.3735 | 2.2912 | 2.0789 |
| 5.002 | 11.222 | 10.00 | 7.8719, 7.8526, 8.2208 | P1 | 3.958 | 1.3705 | 2.2757 | 2.0809 |
| 10.009 | 10.752 | 31.81 | 7.7482, 7.6957, 8.1660 | P1 | 3.892 | 1.3661 | 2.2538 | 2.0800 |

By 10.01 GPa the crystal's lengths have changed by -3.36% on average, and its mean bond lengths by -0.69% for B–O, -2.17% for Lu–O and +0.17% for Sb–O. The columns of bonds follow the same pairs of atoms at every pressure, those that at rest are within 1.2 times an atom's nearest distance and under 1 Å longer than the sum of the covalent radii, or else under 1.1 times that sum, counting only a cation's distances to anions. No kind of bond shortens nearly as much as the cell, so the volume is lost largely by bending or from the spaces between the polyhedra.

The Birch–Murnaghan equation of third order is P = (3K/2)(x⁷ − x⁵)[1 + (3/4)(K′ − 4)(x² − 1)], with x = (V₀/V)^(1/3). With V₀ held at 11.914 Å³/atom, a fit to 4 points gives K = 65.9 ± 1.6 GPa and K′ = 7.89 ± 0.59, where the error bars are the standard errors of the fit. It returns the pressures 0.000 2.024 4.969 10.016 GPa, and misses none by more than 0.043. A single crystal under pressure has the same stress everywhere, so K should equal Reuss's bound from the elastic tensor, which is 63.8 GPa.

The parabola through the three points nearest to zero pressure gives the gap a slope of -44.3 ± 6.5 meV/GPa. Against the logarithm of the volume the slope, which is the gap's deformation potential, is +3.02 ± 0.04 eV. The error bar is the largest change as further points join the fit.

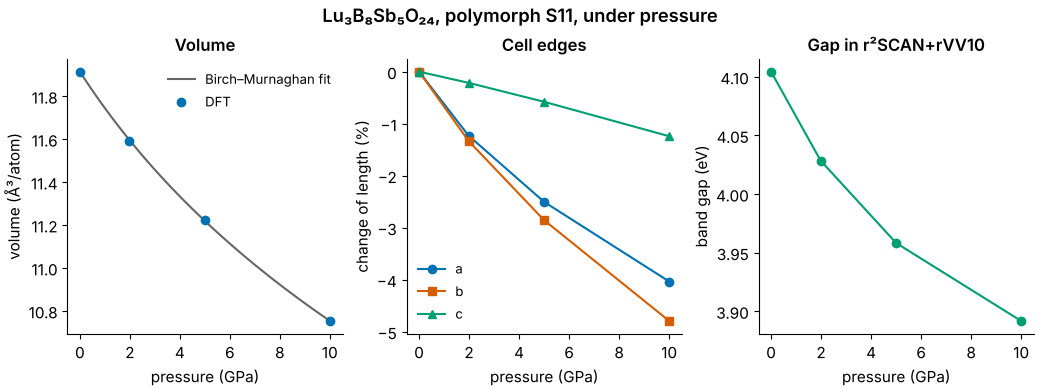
The volume of polymorph S11 against pressure (left), and the change in its cell's edges (middle) and its gap in DFT (right). That is the conventional P1 cell of these runs, whose a, b and c at rest are 8.07, 8.08 and 8.27 Å. At 10.01 GPa the volume is 9.8% smaller than at rest.

### As a strained film

The (0 0 1) planes are the lattice's most widely spaced, with the normal (0.00, 0.00, 1.00), and are the one orientation tried for a film. That plane is stretched or squeezed equally in all directions, as a substrate would hold it, with a positive misfit for a stretch, while the atoms, the thickness and the tilt of the cell's third axis relax. The cell is bulk crystal, with no surface or interface.

At a misfit of -2.0% the points were:

```
point 1
DAV:  33    -0.534265710491E+03   -0.10408E-06   -0.12066E-06  2488   0.239E-02
   1 F= -.53426571E+03 E0= -.53426571E+03  d E =-.158488E-35
  in kB      13.55726     9.95511    -7.08300    -0.00860    -0.31904    -0.71674
  largest force 78.0 meV/Å
point 2
DAV:  20    -0.534265370701E+03   -0.11353E-05   -0.13317E-05  4336   0.221E-02
   1 F= -.53426537E+03 E0= -.53426537E+03  d E =-.960230E-19
  in kB      17.18746    15.78393     0.46819     0.22177     0.49939     0.14545
  largest force 118.6 meV/Å
point 3
DAV:  19    -0.534272196327E+03   -0.47598E-06   -0.37698E-06  2992   0.227E-02
   1 F= -.53427220E+03 E0= -.53427220E+03  d E =-.321710E-13
  in kB      17.06339    14.44291    -0.30301    -0.43378    -0.02179     0.06241
  largest force 33.9 meV/Å
point 4
DAV:  16    -0.534272942903E+03    0.14869E-05   -0.94168E-07  2560   0.275E-02
   1 F= -.53427294E+03 E0= -.53427294E+03  d E =-.714490E-58
  in kB      15.58905    13.02340    -2.61231    -0.15966    -0.04426    -0.10185
  largest force 12.5 meV/Å
point 5
DAV:  10    -0.534273010176E+03    0.15337E-06   -0.15286E-05  4080   0.490E-02
   1 F= -.53427301E+03 E0= -.53427301E+03  d E =-.109370E-55
  in kB      15.72604    13.04695    -2.53074    -0.19877     0.04051    -0.03113
  largest force 9.2 meV/Å
```

The last point's cell, positions and forces are:

```
  volume of cell :      466.47
      direct lattice vectors                 reciprocal lattice vectors
     7.912706431 -0.002702734  0.020551483     0.126443020 -0.040738701 -0.030002702
     2.432164290  7.539225103  0.013064054     0.000125484  0.132652634 -0.030868532
     2.443121363  1.818922827  7.826464685    -0.000332236 -0.000114450  0.127901921

 POSITION                                       TOTAL-FORCE (eV/Angst)
 -----------------------------------------------------------------------------------
      4.78970      6.41022      2.27622        -0.000225      0.000043      0.000554
      3.70926      2.86558      2.30653        -0.000659      0.000244     -0.000182
      9.08625      6.58982      2.32985         0.000292     -0.000070      0.000172
      7.89861      2.86643      2.30826        -0.000789     -0.000482      0.000081
     10.38398      7.51666      6.18763         0.000257     -0.000490      0.000097
      5.97326      7.38550      6.16190         0.000375     -0.000117      0.000207
      4.96510      3.72469      6.16886         0.000556      0.000162     -0.000576
      9.05167      3.74754      6.20798         0.000123      0.000224     -0.000014
      6.19493      6.43551      7.06987         0.000992      0.000485     -0.000931
      8.60252      2.95125      7.23551         0.001066      0.002731     -0.000352
      9.34158      7.65898      7.10221         0.001465     -0.000538      0.002847
      4.02410      3.91521      7.11277         0.000992      0.001869     -0.000596
      4.62845      6.79448      0.95214        -0.001510     -0.001945      0.001707
      9.60208      6.13550      1.12435         0.000290      0.000876     -0.000035
      9.02029      2.16517      2.50728        -0.001324     -0.004913      0.001923
      8.80729      7.94575      2.39701         0.000665      0.001226     -0.000193
      3.22394      4.11401      2.49554        -0.003699     -0.000409      0.000717
      3.82731      2.50003      0.95381        -0.001227      0.000270     -0.000237
      5.97094      5.71439      2.51640         0.000624     -0.001048      0.001039
      7.84243      3.67798      1.16739        -0.000144     -0.002258     -0.000007
      3.94647      1.93441      3.27375        -0.002002     -0.001689     -0.001690
      8.89819      5.80441      3.41518        -0.000016      0.001216     -0.000345
      3.91156      6.77584      3.23894         0.000329     -0.000420      0.000184
      6.78421      2.90833      3.15483         0.000667      0.000741      0.000106
      6.08247      2.94714      6.35993         0.000978      0.003909      0.000411
      9.02856      5.12938      6.32178         0.000280     -0.001177      0.002115
      4.85267      4.36128      4.93397        -0.000562     -0.001699     -0.000306
      6.11534      7.13906      4.80519        -0.001581     -0.000438     -0.000283
     11.36461      6.59518      6.30764         0.001457      0.001095      0.000647
      9.67131      3.27852      5.10135        -0.002705      0.001819      0.000910
      5.54339      8.68802      6.40082         0.001839      0.000044      0.002012
     10.35274      8.32315      5.06216        -0.000626     -0.002347     -0.000281
      4.42123      0.61749      0.32018        -0.001051      0.007166     -0.000607
      6.05823      4.28082      0.23933         0.006903     -0.003063      0.005219
      0.48467      0.25323      0.38649         0.003137      0.000211      0.002146
      5.96868      1.33318      4.13521        -0.001775      0.003372     -0.002686
      6.70424      5.19765      4.30270         0.002235     -0.001205     -0.000179
      2.04991      3.96823      0.47238         0.002579      0.002417     -0.004844
      2.04583      1.22620      4.24439        -0.005561     -0.004623     -0.002755
      2.82051      5.18833      4.47566        -0.002643     -0.001190     -0.005995
 -----------------------------------------------------------------------------------
    total drift:                                0.003779      0.005358      0.002828
```

The levels, in eV, are:

```
on the mesh  k = 0.0000 0.3333 0.0000  highest filled 3.3610  lowest empty 7.4677
on the mesh  k = 0.3333 0.0000 0.0000  highest filled 3.2676  lowest empty 7.3405
at an edge   k = 0.0000 0.3333 0.0000  highest filled 3.3610  lowest empty 7.4677
at an edge   k = 0.3333 0.0000 0.0000  highest filled 3.2677  lowest empty 7.3406
```

The gap is 7.3405 − 3.3610 = 3.9795 eV.

At a misfit of +2.0% the points were:

```
point 1
DAV:  29    -0.534222676789E+03    0.11930E-05   -0.14663E-06  2640   0.187E-02
   1 F= -.53422268E+03 E0= -.53422268E+03  d E =-.221951E-40
  in kB     -18.25846   -15.94991    -5.36632    -0.75396    -0.23339     0.96137
  largest force 183.3 meV/Å
point 2
DAV:  31    -0.534268447984E+03    0.72618E-06   -0.11853E-05  3776   0.171E-01
   1 F= -.53426845E+03 E0= -.53426845E+03  d E =-.454619E-19
  in kB      -9.03044    -6.47734     5.84768    -1.39665     0.33706     1.10684
  largest force 213.9 meV/Å
point 3
DAV:  87    -0.534271274307E+03    0.32634E-05   -0.10931E-05  2368   0.151E-01
   1 F= -.53427127E+03 E0= -.53427127E+03  d E =-.210247E-40
  in kB     -16.72261   -15.28074    -5.70476    -0.90788     1.02141     2.53135
  largest force 539.2 meV/Å
point 4
DAV:  16    -0.534289541710E+03    0.26471E-06   -0.72083E-06  3848   0.323E-02
   1 F= -.53428954E+03 E0= -.53428954E+03  d E =-.596557E-11
  in kB     -13.47169   -12.81729    -1.85424     0.00721     0.39627     0.22392
  largest force 109.6 meV/Å
point 5
DAV:  25    -0.534289688670E+03   -0.15314E-05   -0.88658E-06  3584   0.154E-02
   1 F= -.53428969E+03 E0= -.53428969E+03  d E =-.671428E-18
  in kB     -21.81440   -21.21751   -10.29280     0.05660     0.38278     0.25731
  largest force 103.5 meV/Å
point 6
DAV:  18    -0.534281290004E+03   -0.57426E-06   -0.90006E-06  4064   0.265E-02
   1 F= -.53428129E+03 E0= -.53428129E+03  d E =-.398057E-54
  in kB     -12.17241    -9.38151     6.69668    -0.35831     0.06315     0.33526
  largest force 35.9 meV/Å
point 7
DAV:  19    -0.534291363444E+03    0.17470E-05   -0.90573E-07  2560   0.214E-02
   1 F= -.53429136E+03 E0= -.53429136E+03  d E =-.278238E-11
  in kB     -13.74072   -12.19272     2.37753    -0.25830     0.02721    -0.15807
  largest force 18.8 meV/Å
point 8
DAV:  19    -0.534294544055E+03    0.65413E-06   -0.82761E-06  3504   0.183E-02
   1 F= -.53429454E+03 E0= -.53429454E+03  d E =-.581189E-46
  in kB     -15.44939   -14.81507    -3.26506    -0.04784     0.07645     0.05323
  largest force 17.9 meV/Å
point 9
DAV:  14    -0.534294536197E+03   -0.11952E-05   -0.11096E-05  4176   0.242E-02
   1 F= -.53429454E+03 E0= -.53429454E+03  d E =-.219247E-46
  in kB     -13.48819   -12.66900    -0.96372    -0.11167     0.03714     0.01588
  largest force 27.4 meV/Å
point 10
DAV:  20    -0.534294780716E+03    0.10297E-05   -0.13415E-05  3712   0.561E-02
   1 F= -.53429478E+03 E0= -.53429478E+03  d E =-.148601E-43
  in kB     -10.71931   -10.03130     1.83650    -0.06611     0.03578    -0.01404
  largest force 7.0 meV/Å
point 11
DAV:  25    -0.534295352615E+03    0.14862E-05   -0.66234E-06  3448   0.239E-02
   1 F= -.53429535E+03 E0= -.53429535E+03  d E =-.116029E-31
  in kB     -14.15584   -13.29918    -1.51964    -0.22115     0.05971    -0.02354
  largest force 11.7 meV/Å
```

The last point's cell, positions and forces are:

```
  volume of cell :      487.29
      direct lattice vectors                 reciprocal lattice vectors
     8.235369800 -0.002825000 -0.025067500     0.121321180 -0.039214688 -0.030495083
     2.531262700  7.846935900 -0.020310400    -0.000052736  0.127373293 -0.031679628
     2.498114500  1.873631500  7.529093300     0.000403787  0.000213039  0.132631128

 POSITION                                       TOTAL-FORCE (eV/Angst)
 -----------------------------------------------------------------------------------
      4.91868      6.70877      2.12180         0.001283     -0.000469     -0.000551
      3.74578      2.93669      2.23804         0.003121     -0.003669     -0.000153
      9.60992      6.86933      2.23896         0.000677      0.002581     -0.002143
      8.22165      2.94387      2.19842        -0.002340      0.000921     -0.000334
     10.74794      7.79738      5.91481        -0.001586      0.002247     -0.000159
      6.18315      7.62386      5.87199         0.001571      0.002105     -0.001037
      5.14203      3.95000      5.83496         0.002141     -0.001698     -0.000626
      9.36827      3.85919      5.94790        -0.001480     -0.000258      0.003279
      6.35991      6.68624      6.79554         0.004734      0.005593     -0.005285
      8.73240      3.16812      6.94954        -0.001398      0.006207     -0.001235
      9.66573      7.84825      6.78867         0.004027     -0.002688     -0.001291
      4.13854      4.22061      6.67865         0.001688     -0.004416     -0.004893
      4.75461      7.23368      0.84762         0.000183      0.001496      0.001354
     10.14756      6.40919      1.02611        -0.000268      0.006183      0.001524
      9.30857      2.17634      2.32665        -0.004592     -0.001878      0.005046
      9.28322      8.21945      2.24057         0.000754     -0.001782      0.000332
      3.24418      4.18905      2.41832         0.002591     -0.000741      0.007337
      3.88845      2.59903      0.87097         0.001169     -0.002315     -0.000280
      6.09785      5.95501      2.25770        -0.002109      0.001802      0.001674
      8.20531      3.90594      1.16102        -0.005324     -0.003215      0.002634
      3.97409      1.99783      3.18226        -0.003195     -0.000306     -0.002740
      9.44592      6.10595      3.32516         0.002843      0.000842     -0.003375
      4.06524      6.99577      3.12541         0.004223      0.002063     -0.001966
      7.08089      2.92370      3.00228         0.002298      0.000252     -0.002886
      6.17619      3.06556      6.04501        -0.000310      0.002108     -0.001725
      9.49049      5.24454      6.04531        -0.000187      0.000945      0.000802
      5.13545      4.64004      4.61294         0.000522     -0.000300      0.001937
      6.37384      7.37989      4.52190        -0.001916     -0.000235      0.000931
     11.74948      6.89843      6.00400        -0.004278      0.004177     -0.006275
     10.04137      3.30851      4.91505        -0.002888     -0.005535      0.002974
      5.70323      8.92061      6.07265         0.001922     -0.005367      0.003045
     10.74576      8.71901      4.86302        -0.000412     -0.002098      0.002358
      4.51690      0.75366      0.29536         0.000296      0.003708     -0.001226
      6.41354      4.38262      0.20806         0.002562      0.002895     -0.002376
      0.45942      0.20475      0.31660         0.001483     -0.000821      0.001525
      6.33581      1.33696      3.99331         0.002066     -0.001055     -0.001955
      6.90373      5.47314      4.02095        -0.003528      0.002675      0.000102
      2.12137      4.15851      0.41936        -0.008830      0.001094     -0.002232
      2.08312      1.23107      4.06304        -0.002427     -0.002869      0.001046
      2.95515      5.27733      4.38669         0.004918     -0.008177      0.006843
 -----------------------------------------------------------------------------------
    total drift:                               -0.015277     -0.012319      0.005067
```

The levels, in eV, are:

```
on the mesh  k = 0.0000 0.3333 0.0000  highest filled 2.6417  lowest empty 6.9604
on the mesh  k = 0.0000 0.0000 0.0000  highest filled 2.6179  lowest empty 6.8012
at an edge   k = 0.0000 0.3333 0.0000  highest filled 2.6416  lowest empty 6.9603
at an edge   k = 0.3333 0.0000 0.0000  highest filled 2.5946  lowest empty 6.8186
```

The gap is 6.8012 − 2.6417 = 4.1595 eV.

The stress that the unstrained cell keeps does work on any strain, which would favour one sign. So the strain energy is the energy less V₀ σ₀:ε, where ε is the whole strain of the relaxed cell. Together, the points are:

| misfit (%) | energy (meV/atom) | strain energy (meV/atom) | from the elastic tensor (meV/atom) | mean tension in the plane (GPa) | strain along the normal (%) | space group | gap (eV) |
| --- | --- | --- | --- | --- | --- | --- | --- |
| -2.0 | 2.42 | 2.36 | 2.15 | -1.683 | 1.92 | P1 | 3.979 |
| 0.0 | 0.00 | 0.00 | 0.00 | 0.000 | 0.00 | P1 | 4.104 |
| 2.0 | 1.86 | 1.93 | 2.15 | 1.140 | -1.72 | P1 | 4.160 |

The elastic tensor gives this plane a biaxial modulus M of 72.4 GPa, an energy of M e² per volume, and a strain along the normal of -0.92 e. The strain energies depart from that as the response stops being linear.

A strain can split a band edge or change which band it is, so the gap's slope is given for each side, from the unstrained point and the nearest other. For each 1% by which the misfit rises it is +62 meV when squeezed and +28 meV when stretched.

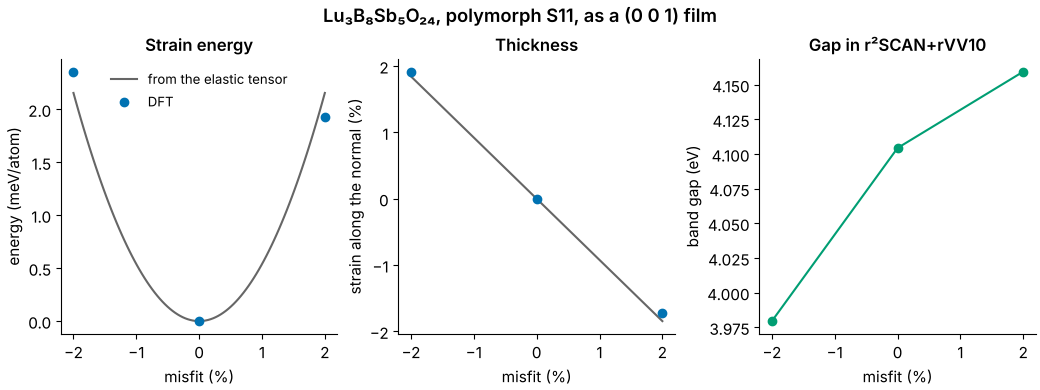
The strain energy of polymorph S11 when its (0 0 1) plane is stretched or squeezed equally in all directions (left), and its strain along the normal (middle) and its gap in DFT (right). The grey lines are what the elastic tensor predicts.

### How far to trust it

The error bars are those of the fits, and leave out the functional's error and the effect of temperature. These runs follow this polymorph alone, in its own cell and symmetry, so they would miss most transitions. These gaps are those of r²SCAN+rVV10, which are usually too small, so their changes mean more than their sizes.

## Ideal strength of Lu3B8Sb5O24, polymorph S11

The ideal strength is the highest stress that a perfect crystal bears before it gives way. A real one fails at its flaws far sooner, but the ideal strength sets the limit, and shows which bonds go first and whether shear or tension is the easier way to fail.

The settings and the unstrained structure are those of the elastic constants: VASP with plane waves up to 600 eV and r²SCAN+rVV10, in a cell of 40 atoms with a 3×3×2 k-mesh. There is no spin polarisation or spin–orbit coupling. A load is applied in steps, each to the last one's relaxed cell. One strain is imposed, and the other five and the atoms relax until those stresses match the unstrained cell's, to forces under 10 meV/Å, or 20 after eight points. A relaxation starts from a guess in the open learned potential PET-OMat, where that stays near the start. That guess could break a bond too soon, so where the stress falls by over 3% straight after its highest, the step is done again without it. A load ends once its stress has fallen by about 2% from its highest, or after twelve steps, or at a step that doesn't settle. So only the first peak is found, which may be a slip or a change of structure rather than a fracture. The first pull is across the most widely spaced planes. The shear slides the most widely spaced planes along their shortest repeat, in one sense only. The cell keeps whatever symmetry the load leaves it, so a weaker way of failing that breaks that symmetry, or needs a larger cell, would be missed. The numbers of k-points and of points in the Fourier grids stay as they were, so along a stretch the k-mesh gets finer and the grids coarser.

For each point the listings have VASP's last cycle, its energy in eV and its stress, and then the largest force. The stress is in kbar, in the order xx, yy, zz, xy, yz, zx, and is positive in compression. In the tables it is multiplied by −0.1 and resolved on the load. It is the true stress, and the strain is the engineering one. Normal stresses first have the finite basis's offset taken off, which is 0.281 GPa, with tension positive, times the unstrained volume over the cell's own. The unstrained cell keeps a stress of -0.038 -0.046 -0.044 -0.005 0.001 -0.008 GPa, with tension positive and in the order xx, yy, zz, yz, xz, xy. Indices are the conventional cell's, and Cartesian directions refer to the frame that has x along a and y in the plane of a and b. The unstrained cell's last point was:

```
DAV:  14    -0.534369756211E+03   -0.18263E-08   -0.76438E-08  2310   0.455E-03
   1 F= -.53436976E+03 E0= -.53436976E+03  d E =-.513463E-38
  in kB      -2.42338    -2.34680    -2.36755     0.08273     0.04722    -0.01007
```

Gaps are followed on the k-mesh alone, whose points are in the calculated cell's reciprocal vectors, so the true one may be smaller.

The levels, in eV, are:

```
on the mesh  k = 0.0000 0.3333 0.0000  highest filled 3.0190  lowest empty 7.2666
on the mesh  k = 0.3333 0.0000 0.0000  highest filled 2.9342  lowest empty 7.1235
```

The gap is 7.1235 − 3.0190 = 4.1045 eV.

### The pull across (0 0 1)

In Cartesian axes the pull is along (0.00, 0.00, 1.00). Each step adds a strain of 4% to the last cell.

Step 1:

```
point 1
DAV:  19    -0.534165189136E+03    0.82477E-06   -0.15735E-05  4432   0.449E-02
   1 F= -.53416519E+03 E0= -.53416519E+03  d E =-.110596E-14
  in kB       4.14119     5.04733   -25.55251     0.72241    -0.83895    -1.50501
  largest force 92.4 meV/Å
point 2
DAV:  26    -0.534169856441E+03   -0.10551E-05   -0.14856E-06  2600   0.192E-02
   1 F= -.53416986E+03 E0= -.53416986E+03  d E =-.437323E-11
  in kB      -9.49812    -9.12472   -40.12173     0.18630     0.53104     1.01851
  largest force 232.2 meV/Å
point 3
DAV:  21    -0.534185290261E+03    0.39125E-06   -0.17310E-05  3880   0.276E-02
   1 F= -.53418529E+03 E0= -.53418529E+03  d E =-.582487E-40
  in kB      -6.05247    -5.36446   -35.60361     0.01029     0.29602    -0.02396
  largest force 82.8 meV/Å
point 4
DAV:  21    -0.534189469577E+03   -0.51359E-06   -0.65940E-06  3560   0.212E-02
   1 F= -.53418947E+03 E0= -.53418947E+03  d E =-.115321E-37
  in kB      -0.88033    -0.47451   -31.56720     0.17306    -0.35146     0.44830
  largest force 103.4 meV/Å
point 5
DAV:  18    -0.534192891064E+03   -0.94522E-06   -0.52899E-06  3496   0.214E-02
   1 F= -.53419289E+03 E0= -.53419289E+03  d E =-.556280E-40
  in kB      -0.62283    -0.83565   -32.10585     0.21415     0.05898    -0.34805
  largest force 56.9 meV/Å
point 6
DAV:  18    -0.534194352723E+03   -0.70081E-06   -0.76597E-07  2560   0.161E-02
   1 F= -.53419435E+03 E0= -.53419435E+03  d E =-.231077E-39
  in kB      -3.41935    -3.02696   -33.88873     0.17664     0.16663     0.18352
  largest force 50.5 meV/Å
point 7
DAV:  13    -0.534194791160E+03   -0.38372E-06   -0.10145E-05  3904   0.372E-02
   1 F= -.53419479E+03 E0= -.53419479E+03  d E =-.813928E-39
  in kB      -2.21204    -1.99815   -32.85988     0.04044     0.07214     0.12457
  largest force 12.8 meV/Å
point 8
DAV:  12    -0.534194813274E+03   -0.52805E-06   -0.59017E-06  3128   0.210E-02
   1 F= -.53419481E+03 E0= -.53419481E+03  d E =-.564128E-39
  in kB      -2.48798    -2.37471   -33.15347     0.08184     0.07437     0.03412
  largest force 6.3 meV/Å
```

The last point's cell, positions and forces are:

```
  volume of cell :      478.47
      direct lattice vectors                 reciprocal lattice vectors
     7.955815673 -0.004724068  0.015496845     0.125727130 -0.040702493 -0.029306062
     2.443409039  7.536802455  0.014882702     0.000137831  0.132697427 -0.030308362
     2.450928119  1.821304016  7.985260599    -0.000244253 -0.000168327  0.125344090

 POSITION                                       TOTAL-FORCE (eV/Angst)
 -----------------------------------------------------------------------------------
      4.80240      6.40949      2.33664        -0.000058      0.000320     -0.000079
      3.72547      2.85342      2.35666        -0.000128      0.000291      0.000618
      9.14577      6.58286      2.37637         0.000088      0.000258      0.000441
      7.93176      2.86602      2.34316         0.000909      0.000273      0.000301
     10.43828      7.50936      6.28797         0.000270     -0.000262      0.000539
      5.97108      7.37285      6.30186        -0.000302      0.000369     -0.000346
      5.00491      3.74794      6.30443        -0.000052     -0.000178      0.000291
      9.10611      3.74931      6.33674         0.000093      0.000319     -0.000161
      6.19769      6.42232      7.20965         0.000727     -0.000587      0.000139
      8.65953      2.94953      7.36900        -0.000539      0.000552      0.000116
      9.40801      7.66844      7.22187        -0.000925     -0.000830     -0.000386
      4.08113      3.92770      7.26565        -0.000072     -0.000154      0.000098
      4.63233      6.76433      1.00410        -0.000425      0.001539     -0.000302
      9.66502      6.13187      1.16270         0.001204      0.000196     -0.000524
      9.04713      2.16899      2.58553        -0.003602     -0.004162     -0.002982
      8.84480      7.93786      2.43378        -0.001133     -0.000520      0.000510
      3.22814      4.09572      2.55867         0.000351     -0.000439      0.000178
      3.86446      2.50839      0.99680        -0.000320     -0.000470      0.000529
      5.98665      5.72315      2.59294         0.000241      0.000378      0.000441
      7.89024      3.65049      1.17575         0.002574      0.000924      0.001089
      3.95664      1.91431      3.32423         0.000925      0.000653     -0.000147
      8.96968      5.80131      3.46412        -0.000806      0.003607      0.001367
      3.93146      6.78060      3.30745        -0.001045     -0.001194      0.000889
      6.80328      2.91803      3.17887        -0.000874     -0.001390     -0.001364
      6.14121      2.99173      6.48600         0.000348      0.000079     -0.000931
      9.06277      5.13106      6.45035        -0.000520     -0.002374      0.000735
      4.86946      4.36406      5.05274         0.000209      0.000481     -0.000820
      6.11008      7.14096      4.93823         0.000726     -0.000888     -0.000942
     11.41103      6.58128      6.41970         0.000844      0.000243      0.000728
      9.72815      3.28476      5.22600        -0.000295      0.000265      0.000255
      5.55127      8.67778      6.55595        -0.001053      0.000682     -0.000251
     10.40197      8.30005      5.14866        -0.000366      0.001351      0.000126
      4.45643      0.64133      0.28413         0.000883     -0.000574      0.000043
      6.12541      4.28935      0.20965        -0.003721      0.001072      0.000416
      0.49397      0.22278      0.39169        -0.000478     -0.000157     -0.001522
      5.99815      1.34021      4.16036        -0.000622     -0.000494      0.000418
      6.69862      5.21177      4.38311         0.002672     -0.001985      0.001000
      2.07269      3.95994      0.48964        -0.000892      0.001283     -0.001217
      2.04096      1.23858      4.33241         0.004759      0.000109      0.003515
      2.83063      5.19224      4.54736         0.000408      0.001413     -0.002806
 -----------------------------------------------------------------------------------
    total drift:                                0.000843      0.005272     -0.002163
```

The levels, in eV, are:

```
on the mesh  k = 0.0000 0.3333 0.0000  highest filled 3.0327  lowest empty 7.1179
on the mesh  k = 0.3333 0.0000 0.0000  highest filled 2.9469  lowest empty 6.9906
```

The gap is 6.9906 − 3.0327 = 3.9579 eV.

Step 2:

```
point 1
DAV:  22    -0.533074030379E+03   -0.15774E-05   -0.19855E-05  4304   0.326E-02
   1 F= -.53307403E+03 E0= -.53307403E+03  d E =-.218501E-40
  in kB     -42.57987   -48.24887  -156.38804     7.12122    10.15719    12.60319
  largest force 1348.9 meV/Å
point 2
DAV:  37    -0.533614768901E+03   -0.17165E-05   -0.35111E-06  2832   0.284E-02
   1 F= -.53361477E+03 E0= -.53361477E+03  d E =-.427452E-22
  in kB      -6.22375    -6.84662   -71.12701    -0.55096    -0.44762     0.25091
  largest force 147.2 meV/Å
point 3
DAV:  23    -0.533632132299E+03   -0.19412E-05   -0.25088E-06  2896   0.290E-02
   1 F= -.53363213E+03 E0= -.53363213E+03  d E =-.160556E-33
  in kB       3.00246     0.45677   -59.08831    -0.09153    -1.10606     2.88776
  largest force 527.1 meV/Å
point 4
DAV:  22    -0.533639062712E+03   -0.78362E-07   -0.45837E-06  3224   0.366E-02
   1 F= -.53363906E+03 E0= -.53363906E+03  d E =-.610988E-16
  in kB      -4.08050    -4.02547   -70.06702    -0.38760    -0.08784    -0.58398
  largest force 123.4 meV/Å
point 5
DAV:  19    -0.533658418858E+03    0.87653E-06   -0.70355E-06  3680   0.208E-02
   1 F= -.53365842E+03 E0= -.53365842E+03  d E =-.186474E-22
  in kB      -2.92440    -2.52880   -64.02341     0.29359     0.17623    -0.04100
  largest force 88.1 meV/Å
point 6
DAV:  18    -0.533660368464E+03    0.64997E-06   -0.16697E-05  4520   0.255E-02
   1 F= -.53366037E+03 E0= -.53366037E+03  d E =-.262236E-30
  in kB      -1.57723    -2.51568   -57.25062     0.13937    -0.57401     1.61859
  largest force 360.2 meV/Å
point 7
DAV:  28    -0.533663759981E+03   -0.15232E-05   -0.11102E-05  3560   0.196E-02
   1 F= -.53366376E+03 E0= -.53366376E+03  d E =-.724668E-18
  in kB       8.55818     8.59782   -50.44289    -0.00048    -0.12926    -0.11531
  largest force 56.5 meV/Å
point 8
DAV:  18    -0.533661847203E+03   -0.12121E-06   -0.53203E-06  3296   0.242E-02
   1 F= -.53366185E+03 E0= -.53366185E+03  d E =-.374730E-16
  in kB      -4.90859    -5.27937   -59.25859    -0.51036    -0.73360     0.13458
  largest force 219.8 meV/Å
point 9
DAV:  19    -0.533667830487E+03   -0.10583E-05   -0.11544E-05  3640   0.238E-02
   1 F= -.53366783E+03 E0= -.53366783E+03  d E =-.201586E-26
  in kB      -5.48897    -5.06880   -60.02214    -0.08052     0.00671     0.72982
  largest force 125.0 meV/Å
point 10
DAV:  19    -0.533667829718E+03   -0.13292E-06   -0.40623E-06  3240   0.238E-02
   1 F= -.53366783E+03 E0= -.53366783E+03  d E =-.126567E-10
  in kB      -5.67030    -5.26337   -60.20885    -0.07935    -0.00028     0.72878
  largest force 125.3 meV/Å
point 11
DAV:  19    -0.533671489437E+03   -0.10677E-05   -0.13795E-06  2688   0.219E-02
   1 F= -.53367149E+03 E0= -.53367149E+03  d E =-.118569E-48
  in kB      -2.06096    -1.78423   -56.24547     0.28641     0.10014     0.06630
  largest force 44.3 meV/Å
point 12
DAV:  17    -0.533671865782E+03    0.30460E-06   -0.11736E-06  2576   0.190E-02
   1 F= -.53367187E+03 E0= -.53367187E+03  d E =-.170791E-33
  in kB      -2.07780    -1.96304   -56.06085     0.02334     0.01398    -0.18877
  largest force 19.0 meV/Å
```

The last point's cell, positions and forces are:

```
  volume of cell :      480.42
      direct lattice vectors                 reciprocal lattice vectors
     7.829991128 -0.023165157  0.022576744     0.127673802 -0.041222484 -0.028332644
     2.387235630  7.387832812  0.008563625     0.000483665  0.135235002 -0.028983555
     2.414759214  1.771186126  8.304512513    -0.000347594 -0.000027387  0.120523373

 POSITION                                       TOTAL-FORCE (eV/Angst)
 -----------------------------------------------------------------------------------
      4.75503      6.29570      2.43323         0.001075     -0.000995      0.000921
      3.65110      2.80483      2.43509        -0.000779     -0.000619     -0.000308
      8.93892      6.42402      2.43027        -0.000227      0.000227     -0.002078
      7.76381      2.80321      2.42511        -0.000086      0.000160      0.001734
     10.30893      7.24803      6.60469         0.001313      0.003221      0.001576
      5.88483      7.22778      6.57759         0.000600     -0.000227      0.001089
      4.93950      3.64401      6.55485         0.000427     -0.000273     -0.002167
      8.97402      3.67779      6.58770         0.000518     -0.001800     -0.000216
      6.17438      6.27855      7.48333        -0.000270      0.001425      0.000180
      8.61224      2.83752      7.63054         0.001432     -0.008864     -0.011223
      9.27967      7.52565      7.52812        -0.004905     -0.000657      0.003776
      4.05092      3.76981      7.56758        -0.001859     -0.000412      0.002435
      4.57469      6.58427      1.08326         0.001808     -0.002480     -0.000363
      9.46679      5.98365      1.22294        -0.000955     -0.004902      0.002885
      8.83466      2.09874      2.80217         0.000484      0.000500     -0.000924
      8.59796      7.77308      2.47572        -0.002732      0.001530     -0.003285
      3.17613      4.03295      2.69603        -0.003279     -0.001478     -0.012144
      3.77927      2.46864      1.07905         0.001928     -0.000859      0.000954
      5.94561      5.65528      2.74239        -0.001803      0.001002     -0.005186
      7.77228      3.48217      1.20535        -0.006532     -0.000415     -0.001015
      3.89027      1.83870      3.41042        -0.001493     -0.000911      0.004172
      8.77774      5.65652      3.53849         0.003982     -0.001149      0.003323
      3.88158      6.67526      3.39890        -0.000666     -0.001910     -0.001338
      6.59589      2.91856      3.22205         0.000477      0.001322      0.000823
      6.12269      2.95777      6.73176         0.000029      0.000911     -0.001380
      8.84189      5.04703      6.72322        -0.005931     -0.005503      0.004768
      4.74361      4.22918      5.29492        -0.004515     -0.000730      0.001693
      5.96949      7.01130      5.20103         0.002385     -0.000729     -0.001975
     11.27029      6.33601      6.85293         0.010576     -0.011278      0.010964
      9.55842      3.25367      5.43858         0.000118      0.006975      0.002858
      5.47139      8.52038      6.87575         0.000862      0.000441     -0.000553
     10.27616      7.84487      5.36874        -0.009378      0.001757     -0.006463
      4.41663      0.59817      0.21507         0.003205     -0.000610      0.004332
      5.97504      4.21319      0.19053         0.003677      0.011906      0.006834
      0.51755      0.24641      0.40895         0.000725      0.000479     -0.000025
      5.78560      1.32940      4.18004         0.003246     -0.001963      0.004261
      6.59861      5.08796      4.53724         0.004218     -0.001023      0.000576
      2.03997      3.88558      0.47346        -0.002320      0.010789     -0.011419
      1.95986      1.23425      4.52478         0.004455      0.005372     -0.003810
      2.77212      5.18116      4.66825         0.000187      0.001771      0.005720
 -----------------------------------------------------------------------------------
    total drift:                               -0.001360      0.008057     -0.002364
```

The levels, in eV, are:

```
on the mesh  k = 0.0000 0.3333 0.0000  highest filled 3.0129  lowest empty 6.9946
on the mesh  k = 0.3333 0.0000 0.0000  highest filled 2.9315  lowest empty 6.8760
```

The gap is 6.8760 − 3.0129 = 3.8631 eV.

Step 3:

```
point 1
DAV:  18    -0.532260935164E+03   -0.43341E-06   -0.19245E-05  4272   0.273E-02
   1 F= -.53226094E+03 E0= -.53226094E+03  d E =-.105333E-12
  in kB     -40.41576   -46.15668  -179.70187     8.83935    10.62205    10.98747
  largest force 1325.9 meV/Å
point 2
DAV:  22    -0.532870427777E+03   -0.17930E-05   -0.86025E-06  3864   0.393E-02
   1 F= -.53287043E+03 E0= -.53287043E+03  d E =-.476454E-27
  in kB      -3.52662    -3.71137   -75.15697    -1.02579    -0.13531     3.85369
  largest force 602.7 meV/Å
point 3
DAV:  23    -0.532880305416E+03   -0.54784E-06   -0.55036E-06  3208   0.158E-02
   1 F= -.53288031E+03 E0= -.53288031E+03  d E =-.158046E-34
  in kB      -0.29576     0.97018   -72.52062    -1.54150    -1.46156    -3.93072
  largest force 556.9 meV/Å
point 4
DAV:  19    -0.532965253891E+03   -0.15934E-05   -0.11036E-05  4096   0.380E-02
   1 F= -.53296525E+03 E0= -.53296525E+03  d E =-.763771E-52
  in kB      -3.14097    -3.04187   -78.25709     2.53697     1.71493     0.02855
  largest force 644.4 meV/Å
point 5
DAV:  25    -0.532929433521E+03   -0.10888E-05   -0.18473E-05  4384   0.270E-02
   1 F= -.53292943E+03 E0= -.53292943E+03  d E =-.835533E-34
  in kB      -6.42137    -6.30000   -68.38016     1.38881     1.82880     2.41228
  largest force 704.2 meV/Å
point 6
DAV:  21    -0.533001779447E+03   -0.87973E-06   -0.12405E-05  3544   0.265E-02
   1 F= -.53300178E+03 E0= -.53300178E+03  d E =-.561244E-13
  in kB      -1.71371    -1.53391   -65.03896     0.14350    -0.53417     1.00801
  largest force 144.3 meV/Å
point 7
DAV:  20    -0.533023756531E+03   -0.83602E-06   -0.74435E-06  3472   0.198E-02
   1 F= -.53302376E+03 E0= -.53302376E+03  d E =-.216342E-57
  in kB      -1.62829    -1.23241   -59.39626     0.54806    -0.04455    -0.08483
  largest force 246.5 meV/Å
point 8
DAV:  23    -0.533046318140E+03   -0.81179E-06   -0.99567E-06  3944   0.232E-02
   1 F= -.53304632E+03 E0= -.53304632E+03  d E =-.596201E-20
  in kB      -4.61964    -4.94492   -58.87560     1.49933     0.93862     0.70196
  largest force 348.7 meV/Å
point 9
DAV:  23    -0.533045500120E+03   -0.16560E-07   -0.79577E-06  3688   0.501E-02
   1 F= -.53304550E+03 E0= -.53304550E+03  d E =-.277859E-27
  in kB      -6.69748    -5.01393   -54.13049     2.88232     0.70297    -0.89473
  largest force 1073.5 meV/Å
point 10
DAV:  20    -0.533057804298E+03   -0.38392E-06   -0.47275E-06  3336   0.444E-02
   1 F= -.53305780E+03 E0= -.53305780E+03  d E =-.138221E-16
  in kB      -2.44622    -2.50035   -55.79125     0.33403     0.15156    -0.09631
  largest force 427.0 meV/Å
point 11
DAV:  20    -0.533073444066E+03   -0.67995E-06   -0.36802E-06  3008   0.233E-02
   1 F= -.53307344E+03 E0= -.53307344E+03  d E =-.265982E-18
  in kB      -0.81950    -0.42374   -47.64238     0.42950    -0.41586     0.34340
  largest force 114.5 meV/Å
point 12
DAV:  27    -0.533076375192E+03   -0.17134E-05   -0.17515E-05  4128   0.291E-02
   1 F= -.53307638E+03 E0= -.53307638E+03  d E =-.386756E-28
  in kB      -2.99740    -0.36679   -44.34103     1.82148     1.19653    -0.66153
  largest force 498.0 meV/Å
point 13
DAV:  18    -0.533070579633E+03   -0.17564E-05   -0.32241E-06  3336   0.251E-02
   1 F= -.53307058E+03 E0= -.53307058E+03  d E =-.910613E-33
  in kB      -4.90053    -7.47446   -45.00827     1.47642     0.32003     0.32111
  largest force 477.6 meV/Å
point 14
DAV:  23    -0.533083442721E+03    0.41410E-06   -0.32788E-06  2880   0.682E-02
   1 F= -.53308344E+03 E0= -.53308344E+03  d E =-.307069E-27
  in kB     -11.93153   -11.41145   -54.89224    -0.54312    -1.06939     0.65493
  largest force 251.2 meV/Å
point 15
DAV:  16    -0.533084131570E+03    0.16585E-05   -0.53391E-06  3256   0.207E-02
   1 F= -.53308413E+03 E0= -.53308413E+03  d E =-.193442E-28
  in kB       0.32847    -0.07876   -44.26037    -0.80403    -0.70791     0.27372
  largest force 322.4 meV/Å
point 16
DAV:  29    -0.533084586019E+03   -0.13813E-05   -0.34902E-06  2960   0.460E-02
   1 F= -.53308459E+03 E0= -.53308459E+03  d E =-.561296E-35
  in kB      -4.47297    -3.22878   -45.15385     0.97996     0.96067    -0.79786
  largest force 393.6 meV/Å
point 17
DAV:  14    -0.533087527066E+03    0.19154E-05   -0.61657E-06  3760   0.366E-02
   1 F= -.53308753E+03 E0= -.53308753E+03  d E =-.100649E-29
  in kB      -2.63797    -1.79016   -45.61063    -0.00320    -0.00587    -0.19271
  largest force 48.2 meV/Å
point 18
DAV:  14    -0.533088912545E+03   -0.13527E-05   -0.11675E-05  3744   0.282E-02
   1 F= -.53308891E+03 E0= -.53308891E+03  d E =-.157959E-31
  in kB      -1.28719    -1.05701   -44.08231     0.13555     0.12612    -0.01508
  largest force 98.3 meV/Å
```

The last point's cell, positions and forces are:

```
  volume of cell :      489.55
      direct lattice vectors                 reciprocal lattice vectors
     7.719197034 -0.011250085  0.085299148     0.129800394 -0.041780977 -0.028427683
     2.364677218  7.346869072 -0.000820712     0.000500329  0.135948311 -0.027347398
     2.451317284  1.730790864  8.648887082    -0.001280101  0.000424963  0.115899584

 POSITION                                       TOTAL-FORCE (eV/Angst)
 -----------------------------------------------------------------------------------
      4.76953      6.21093      2.52663         0.001870     -0.001346     -0.001062
      3.58202      2.72705      2.53415        -0.003259      0.001378     -0.000016
      8.81450      6.46047      2.52889        -0.001904      0.007256      0.000993
      7.58041      2.78425      2.66881         0.017902     -0.008128     -0.004851
     10.24620      7.12337      7.00260        -0.031136      0.015188      0.010587
      5.96164      7.18641      6.88995         0.007218     -0.006937     -0.001479
      4.94221      3.73501      6.82823         0.002640      0.000862      0.000728
      8.99858      3.61416      6.87361        -0.000186     -0.000745      0.002706
      6.33361      6.19364      7.77164        -0.001266     -0.007746      0.007859
      8.65082      2.79430      7.95266         0.003078      0.001775     -0.001396
      9.03444      7.51494      7.65753         0.004611     -0.003185     -0.011641
      4.09384      3.84455      7.86459         0.002106     -0.000593     -0.000025
      4.56709      6.38384      1.15586        -0.001367      0.001452     -0.004603
      9.44899      6.02608      1.37797         0.003551      0.001791     -0.006053
      8.39979      1.92808      3.30909        -0.076828      0.052703     -0.031413
      8.37132      7.77538      2.48662        -0.000520     -0.007473     -0.002601
      3.05474      3.93083      2.80535         0.000633      0.004178      0.013310
      3.75527      2.43091      1.17844         0.003872     -0.001162     -0.002520
      5.98313      5.68555      2.90079         0.004613      0.001563      0.003099
      7.84551      3.40079      1.50379        -0.005306     -0.045705      0.069579
      3.78984      1.76439      3.53945        -0.011646      0.002170     -0.009551
      8.66332      5.72209      3.65626        -0.003210      0.004018     -0.003281
      3.87216      6.57903      3.46674        -0.000739      0.008847      0.007693
      6.29508      3.02078      3.29217         0.037839     -0.012613     -0.017619
      6.16638      3.08910      6.98194         0.002005      0.002358      0.002783
      8.86487      4.98699      6.96320         0.007601     -0.000855     -0.004571
      4.68916      4.29834      5.55443         0.001961      0.003777     -0.000777
      5.91228      6.96378      5.51795         0.000310     -0.001914     -0.013142
     11.25013      6.57214      7.65940         0.005065     -0.015037      0.020368
      9.52114      3.15020      5.71312         0.005249      0.000658     -0.005422
      5.65527      8.46530      7.28255        -0.013855      0.013426      0.019511
     10.30764      7.32037      5.65004         0.001321      0.003018     -0.027614
      4.37300      0.63340      0.09658        -0.002939      0.004398     -0.004025
      8.22423      5.98247      8.67189        -0.003632      0.008986     -0.005025
      0.59537      0.21741      0.46613         0.000656     -0.008990     -0.008450
      5.68440      1.34776      4.21813         0.018171     -0.000437      0.002109
      6.53999      5.04482      4.69362        -0.013916      0.004882      0.002976
      2.01918      3.89451      0.57600         0.020203     -0.006582      0.004341
      1.90110      1.11277      4.72224         0.008825     -0.005857      0.002401
      2.69481      5.12005      4.71528         0.010411     -0.009376     -0.003907
 -----------------------------------------------------------------------------------
    total drift:                                0.001437     -0.008026      0.012249
```

The levels, in eV, are:

```
on the mesh  k = 0.0000 0.3333 0.0000  highest filled 2.6855  lowest empty 6.5181
on the mesh  k = 0.0000 0.0000 0.0000  highest filled 2.5961  lowest empty 6.4872
```

The gap is 6.4872 − 2.6855 = 3.8017 eV.

The table follows the longest of each kind of bond that the unstrained crystal has, which are the contacts within 1.2 times an atom's nearest distance and under 1 Å longer than the sum of the covalent radii, or else under 1.1 times that sum, counting only a cation's distances to anions. Together, the steps are:

| strain (%) | stress (GPa) | energy (meV/atom) | volume (Å³/atom) | space group | gap on the mesh (eV) | longest B–O (Å) | longest Lu–O (Å) | longest Sb–O (Å) |
| --- | --- | --- | --- | --- | --- | --- | --- | --- |
| 0.00 | -0.044 | 0.00 | 11.914 | P1 | 4.104 | 1.410 | 2.434 | 2.401 |
| 4.00 | 3.036 | 4.37 | 11.962 | P1 | 3.958 | 1.410 | 2.557 | 2.280 |
| 8.16 | 5.328 | 17.45 | 12.011 | P1 | 3.863 | 1.419 | 2.691 | 2.565 |
| 12.49 | 4.135 | 32.02 | 12.239 | P1 | 3.802 | 1.448 | 3.319 | 3.007 |

At step 3 the atoms were still moving when the relaxation stopped, with a force of 98 meV/Å, so that row is no relaxed state. In the relaxed steps the other five stresses stay within 0.036 GPa of the unstrained cell's. The first step's rise in stress over its strain is 77.0 GPa, where the elastic tensor, calculated separately, gives 72.8 for a very small one. The work of a step is the mean of stress times volume at its two ends, times its logarithmic strain, summed over the components. Up to step 2 that comes to 16.9 meV per atom, against a rise in energy of 17.4.

The stress was at its highest in the last relaxed step, and the next step did not settle, so that stress, 5.33 GPa at a strain of 8.2%, is only a lower bound on this path's strength.

### The shear on (0 0 1) along [1 0 0]

In Cartesian axes the plane's normal is (0.00, 0.00, 1.00), and the side that it faces slides along (1.00, 0.00, 0.00). Each step adds a strain of 5.3% to the last cell. Step 5, where the stress falls, started without a guess.

Step 1:

```
point 1
DAV:  18    -0.534181531788E+03   -0.15466E-05   -0.15929E-05  4256   0.382E-02
   1 F= -.53418153E+03 E0= -.53418153E+03  d E =-.111822E-19
  in kB      -3.42183    -2.03294    -5.10030     0.43674    -0.81031   -18.57456
  largest force 124.6 meV/Å
point 2
DAV:  25    -0.534191633787E+03    0.16385E-05   -0.15239E-05  4136   0.449E-02
   1 F= -.53419163E+03 E0= -.53419163E+03  d E =-.249955E-33
  in kB      -2.93108    -2.48391    -1.99952     1.36065    -0.33701   -22.44964
  largest force 235.8 meV/Å
point 3
DAV:  44    -0.534198642408E+03   -0.15640E-05   -0.12864E-05  3696   0.282E-02
   1 F= -.53419864E+03 E0= -.53419864E+03  d E =-.476713E-22
  in kB       0.34046     0.18089     0.09226     0.40592     0.44233   -21.45618
  largest force 90.9 meV/Å
point 4
DAV:  18    -0.534201637193E+03   -0.11560E-05   -0.14179E-05  3776   0.228E-02
   1 F= -.53420164E+03 E0= -.53420164E+03  d E =-.541218E-21
  in kB      -3.17212    -2.89544    -3.24893    -0.33751    -0.02244   -20.86907
  largest force 64.9 meV/Å
point 5
DAV:  16    -0.534203067158E+03    0.10474E-05   -0.10061E-05  3816   0.261E-02
   1 F= -.53420307E+03 E0= -.53420307E+03  d E =-.493147E-18
  in kB      -2.87263    -2.71030    -2.78902     0.06187    -0.08860   -21.39837
  largest force 11.4 meV/Å
point 6
DAV:  12    -0.534203188893E+03    0.52029E-06   -0.86467E-06  3592   0.281E-02
   1 F= -.53420319E+03 E0= -.53420319E+03  d E =-.114598E-16
  in kB      -2.54570    -2.49172    -2.45992     0.14881     0.02020   -21.60029
  largest force 8.2 meV/Å
```

The last point's cell, positions and forces are:

```
  volume of cell :      476.41
      direct lattice vectors                 reciprocal lattice vectors
     8.067649824  0.082677725 -0.000556500     0.124371172 -0.041164413 -0.036506091
     2.560375130  7.695424613  0.045450453    -0.001340423  0.130582335 -0.032002577
     2.898702930  1.919535412  7.711001799     0.000016877 -0.000772654  0.129870832

 POSITION                                       TOTAL-FORCE (eV/Angst)
 -----------------------------------------------------------------------------------
      5.03635      6.57418      2.22115        -0.000600     -0.000341     -0.000422
      3.93551      2.97329      2.29098         0.000039      0.000368     -0.000974
      9.49071      6.82227      2.35377        -0.000498      0.000708     -0.000824
      8.19217      3.01505      2.27364         0.002053     -0.000321     -0.000917
     10.95411      7.79981      6.09706        -0.000559      0.000797     -0.001141
      6.43593      7.57058      6.04661         0.000264      0.000154      0.000178
      5.43521      3.91719      6.08923         0.000844      0.000799     -0.000608
      9.59969      3.93552      6.13128        -0.000708     -0.000132      0.000205
      6.68237      6.61394      6.93498         0.001840      0.001024     -0.000566
      9.12439      3.14917      7.15505         0.000371      0.000898     -0.000623
      9.93051      7.89529      7.03452         0.000286     -0.000532     -0.000086
      4.52899      4.10538      7.05506         0.000764     -0.000948      0.000349
      4.79571      6.90689      0.89742         0.000325     -0.000837      0.002685
      9.95624      6.34833      1.12756        -0.000458     -0.000856      0.001274
      9.36270      2.38166      2.43390        -0.006214      0.004792     -0.002357
      9.18951      8.17363      2.39829        -0.000225     -0.000822      0.000381
      3.48068      4.23540      2.47628        -0.000461     -0.000678     -0.000277
      3.95714      2.58970      0.93316        -0.001234     -0.001299      0.000392
      6.23835      5.88234      2.42139        -0.000573      0.001237     -0.000863
      8.07998      3.88715      1.17432         0.002710     -0.003546      0.003259
      4.20809      2.04457      3.24657        -0.000628     -0.000305      0.001085
      9.38121      6.05670      3.45230         0.001140      0.001451     -0.000413
      4.21619      6.96873      3.21757         0.001914      0.002015     -0.003126
      7.08331      2.98382      3.11457         0.001093      0.000064     -0.001599
      6.57111      3.14629      6.23585        -0.002084      0.003111     -0.000367
      9.64933      5.31722      6.25640         0.000647     -0.000019      0.000440
      5.26677      4.55186      4.85324        -0.000839     -0.002596      0.002137
      6.50815      7.33027      4.67936        -0.002419      0.000048     -0.000421
     11.95945      6.90477      6.17468        -0.002010      0.001012     -0.002988
     10.19575      3.44516      5.02443        -0.000047     -0.001548     -0.000810
      6.04480      8.88711      6.29646         0.000061     -0.000955     -0.000915
     10.86365      8.65915      5.00427         0.002260     -0.001029      0.001618
      4.49073      0.72109      0.30253         0.000103      0.001519     -0.001147
      6.26480      4.40604      0.28731        -0.003494     -0.001442      0.001777
      0.50795      0.19028      0.35777        -0.000660      0.000496     -0.000192
      6.31147      1.42326      4.11230         0.000525     -0.000935      0.001076
      7.05610      5.40112      4.19726         0.001361      0.000933      0.000113
      2.15657      4.04315      0.52932         0.000568     -0.003862      0.001954
      2.29093      1.29396      4.16648         0.005081      0.000925      0.000831
      3.17467      5.31778      4.45516        -0.000538      0.000653      0.001881
 -----------------------------------------------------------------------------------
    total drift:                                0.001014     -0.002156     -0.001671
```

The levels, in eV, are:

```
on the mesh  k = 0.0000 0.3333 0.0000  highest filled 2.9777  lowest empty 7.1993
on the mesh  k = 0.3333 0.0000 0.0000  highest filled 2.9077  lowest empty 7.1045
```

The gap is 7.1045 − 2.9777 = 4.1268 eV.

Step 2:

```
point 1
DAV: 106    -0.533658005151E+03    0.84693E-05   -0.81375E-06  2320   0.531E-02
   1 F= -.53365801E+03 E0= -.53365801E+03  d E =-.205492E-12
  in kB     -41.04802   -38.77917   -41.52599    -0.48010    -1.70461   -22.50621
  largest force 266.2 meV/Å
point 2
DAV:  36    -0.533606451682E+03    0.18075E-05   -0.31426E-06  2552   0.214E-02
   1 F= -.53360645E+03 E0= -.53360645E+03  d E =-.222598E-22
  in kB      18.02527    21.93140    19.92408     1.01099    -0.48021   -29.29933
  largest force 149.4 meV/Å
point 3
DAV:  41    -0.533709449642E+03   -0.18393E-05   -0.67189E-06  3304   0.272E-02
   1 F= -.53370945E+03 E0= -.53370945E+03  d E =-.287664E-54
  in kB       2.73233     4.39227     3.11414     2.60030     0.19486   -30.45127
  largest force 247.3 meV/Å
point 4
DAV:  21    -0.533737606309E+03   -0.34303E-06   -0.18072E-06  2872   0.302E-02
   1 F= -.53373761E+03 E0= -.53373761E+03  d E =-.552670E-37
  in kB      -0.58902    -4.13450    -2.13118     0.34434     1.18144   -31.88320
  largest force 318.3 meV/Å
point 5
DAV:  33    -0.533741741561E+03   -0.13268E-05   -0.26517E-06  2728   0.375E-02
   1 F= -.53374174E+03 E0= -.53374174E+03  d E =-.197408E-47
  in kB       1.64920     4.28224     2.13489    -0.60535    -0.16420   -32.26823
  largest force 277.4 meV/Å
point 6
DAV:  19    -0.533741297921E+03    0.70410E-06   -0.18744E-06  3136   0.382E-02
   1 F= -.53374130E+03 E0= -.53374130E+03  d E =-.270665E-56
  in kB      -4.94237    -2.33561    -4.53351    -0.59912    -0.19523   -32.23589
  largest force 276.3 meV/Å
point 7
DAV:  28    -0.533744163911E+03    0.19290E-05   -0.18075E-06  2480   0.591E-02
   1 F= -.53374416E+03 E0= -.53374416E+03  d E =-.239310E-27
  in kB      -1.52956    -2.89807    -2.00575     0.42390     0.36616   -31.46394
  largest force 166.0 meV/Å
point 8
DAV:  31    -0.533751195103E+03    0.13245E-05   -0.13482E-06  2344   0.196E-02
   1 F= -.53375120E+03 E0= -.53375120E+03  d E =-.221427E-56
  in kB      21.15473    21.81510    21.51728     0.14944     0.22484   -29.95528
  largest force 88.2 meV/Å
point 9
DAV:  48    -0.533709107100E+03   -0.81844E-06   -0.27383E-06  2752   0.278E-02
   1 F= -.53370911E+03 E0= -.53370911E+03  d E =-.399509E-48
  in kB       1.25764     0.56925    -0.19324    -0.82438    -0.53038   -26.72085
  largest force 186.0 meV/Å
point 10
DAV:  21    -0.533732701384E+03   -0.71696E-06   -0.11823E-05  4080   0.248E-02
   1 F= -.53373270E+03 E0= -.53373270E+03  d E =-.561275E-38
  in kB      -1.67414     0.43721    -1.72416    -1.24711    -0.34882   -30.89230
  largest force 408.6 meV/Å
point 11
DAV:  30    -0.533738576025E+03   -0.53328E-06   -0.26224E-06  2552   0.245E-02
   1 F= -.53373858E+03 E0= -.53373858E+03  d E =-.269535E-33
  in kB      -3.95986    -3.93306    -3.59013     0.48004     0.32479   -28.85431
  largest force 104.4 meV/Å
point 12
DAV:  21    -0.533742359116E+03    0.89869E-06   -0.59952E-06  3368   0.122E-01
   1 F= -.53374236E+03 E0= -.53374236E+03  d E =-.816925E-46
  in kB      -7.80958    -7.40472    -7.01529     0.00931     0.07741   -27.58213
  largest force 77.5 meV/Å
point 13
DAV:  23    -0.533745700037E+03    0.44418E-06   -0.18927E-06  2680   0.539E-02
   1 F= -.53374570E+03 E0= -.53374570E+03  d E =-.567218E-38
  in kB      -6.84498    -7.10579    -7.27949     0.15111     0.02084   -30.38013
  largest force 66.3 meV/Å
point 14
DAV:  17    -0.533750130905E+03   -0.18421E-05   -0.88056E-06  3920   0.230E-02
   1 F= -.53375013E+03 E0= -.53375013E+03  d E =-.132365E-36
  in kB      -5.54245    -5.99342    -5.72111     0.19742     0.06600   -29.91702
  largest force 51.8 meV/Å
point 15
DAV:  15    -0.533751135526E+03    0.16094E-05   -0.26348E-06  2792   0.319E-02
   1 F= -.53375114E+03 E0= -.53375114E+03  d E =-.380016E-39
  in kB      -4.45822    -4.56611    -4.25310     0.24215     0.06518   -29.67811
  largest force 53.4 meV/Å
point 16
DAV:  15    -0.533752253147E+03   -0.13419E-05   -0.21787E-06  2688   0.276E-02
   1 F= -.53375225E+03 E0= -.53375225E+03  d E =-.205704E-40
  in kB      -3.58427    -3.63684    -3.46555     0.12497     0.09790   -30.12278
  largest force 22.0 meV/Å
point 17
DAV:  16    -0.533752521641E+03    0.11078E-05   -0.60799E-06  3632   0.232E-02
   1 F= -.53375252E+03 E0= -.53375252E+03  d E =-.235271E-41
  in kB      -1.73992    -1.78565    -1.79847     0.07032     0.10913   -30.96233
  largest force 11.2 meV/Å
```

The last point's cell, positions and forces are:

```
  volume of cell :      486.03
      direct lattice vectors                 reciprocal lattice vectors
     8.178975273  0.063143079 -0.000244652     0.122579055 -0.040882816 -0.042546442
     2.579267637  7.656998825  0.073437762    -0.001014221  0.131248627 -0.032062984
     3.351178187  1.931196815  7.799277009     0.000013395 -0.001237116  0.128517582

 POSITION                                       TOTAL-FORCE (eV/Angst)
 -----------------------------------------------------------------------------------
      5.17665      6.53528      2.19027         0.000393      0.000190     -0.000311
      4.17383      2.91686      2.37464        -0.001298     -0.000777      0.000335
      9.78318      6.76309      2.50632        -0.001462      0.001598      0.000296
      8.38300      3.03007      2.29666        -0.002482      0.000588     -0.000062
     11.29876      7.87606      6.01232         0.000665      0.000563     -0.001425
      6.75396      7.46849      6.13360        -0.000154      0.000091     -0.001255
      5.89949      3.99115      6.24984         0.000688     -0.000883     -0.001330
     10.13461      3.86240      6.24156        -0.001765     -0.001787      0.003460
      7.01274      6.50691      7.00590        -0.000141      0.000790      0.002444
      9.65743      3.06148      7.25621         0.004336      0.009784     -0.003435
     10.39461      7.87373      7.06054        -0.001788      0.000707      0.002260
      5.05702      4.17953      7.26304        -0.000763     -0.001087     -0.000089
      4.85698      6.76606      0.86257         0.000277      0.001248      0.003788
     10.19487      6.25460      1.26067        -0.002389      0.000746      0.000213
      9.59530      2.48881      2.50455         0.000205     -0.000601     -0.000350
      9.35938      8.07686      2.50163         0.001525     -0.006996      0.001784
      3.77569      4.19772      2.57595        -0.000884      0.002509      0.000943
      4.14069      2.56104      1.00971        -0.000136     -0.001338      0.001309
      6.38838      5.85646      2.39988         0.000155     -0.000236     -0.000663
      8.26756      3.91585      1.19245        -0.001554     -0.004363      0.000271
      4.39808      1.96270      3.30545        -0.001146      0.001810     -0.000540
      9.81789      6.04020      3.62791        -0.002663      0.005677     -0.005479
      4.41539      6.99479      3.19772         0.001910     -0.002612      0.000094
      7.22869      2.95384      3.06728         0.002294      0.001441     -0.003042
      7.07249      3.26476      6.33537         0.000215      0.001683      0.000706
     10.25419      5.23761      6.40250        -0.002400     -0.005076     -0.000213
      5.60408      4.53600      4.97944        -0.000613     -0.002994     -0.000460
      6.76612      7.25201      4.75153         0.000911     -0.000767      0.000371
     12.37700      7.08347      5.92803         0.001081     -0.001718     -0.000425
     10.67079      3.38226      5.10680        -0.003138      0.001552      0.002211
      6.42943      8.80122      6.40947         0.000851      0.000438     -0.000860
     11.09072      8.78704      4.97898        -0.000481     -0.002801      0.001630
      4.54215      0.70678      0.27054         0.001836     -0.001297     -0.001384
      6.43465      4.36068      0.30690         0.000623     -0.000693      0.000119
      0.54270      0.09882      0.35145         0.000123      0.002514     -0.003759
      6.51582      1.42959      4.15672        -0.001379      0.000817     -0.002458
      7.28413      5.37140      4.15091         0.001413      0.001809      0.000374
      2.31172      3.95461      0.78438         0.003129      0.001226      0.000225
      2.48080      1.23159      4.26088         0.000267     -0.002864      0.003821
      3.49853      5.30376      4.53198         0.003740      0.001109      0.000886
 -----------------------------------------------------------------------------------
    total drift:                               -0.004305     -0.008410      0.009794
```

The levels, in eV, are:

```
on the mesh  k = 0.0000 0.3333 0.0000  highest filled 2.6296  lowest empty 6.8697
on the mesh  k = 0.3333 0.0000 0.0000  highest filled 2.5974  lowest empty 6.7940
```

The gap is 6.7940 − 2.6296 = 4.1644 eV.

Step 3:

```
point 1
DAV:  20    -0.532804516025E+03    0.12576E-05   -0.94889E-07  2824   0.392E-02
   1 F= -.53280452E+03 E0= -.53280452E+03  d E =-.100904E-32
  in kB       7.12145     3.77494    21.25014    14.07227     9.66832   -86.03767
  largest force 1595.0 meV/Å
point 2
DAV:  25    -0.533137493263E+03    0.20385E-06   -0.12262E-06  2656   0.271E-02
   1 F= -.53313749E+03 E0= -.53313749E+03  d E =-.314405E-18
  in kB       3.00571    -1.95350    -1.47981    -0.21555     0.36262   -42.84899
  largest force 330.6 meV/Å
point 3
DAV:  24    -0.533108676519E+03   -0.45681E-06   -0.12586E-05  4024   0.286E-02
   1 F= -.53310868E+03 E0= -.53310868E+03  d E =-.586073E-49
  in kB      -7.28798    -5.43490    -7.56081    -3.15255     0.02792   -35.64504
  largest force 547.2 meV/Å
point 4
DAV:  20    -0.533165050912E+03   -0.60669E-06   -0.17673E-05  4216   0.342E-02
   1 F= -.53316505E+03 E0= -.53316505E+03  d E =-.105579E-13
  in kB      -1.65221    -1.54149    -2.55116     0.43635     0.05895   -42.91368
  largest force 207.1 meV/Å
point 5
DAV:  21    -0.533178528136E+03    0.25597E-07   -0.22551E-06  2712   0.206E-02
   1 F= -.53317853E+03 E0= -.53317853E+03  d E =-.741176E-51
  in kB      -2.56924    -2.50761    -3.29926     0.06808     0.70697   -40.20557
  largest force 76.1 meV/Å
point 6
DAV:  19    -0.533173927543E+03   -0.15294E-05   -0.84296E-06  3776   0.334E-02
   1 F= -.53317393E+03 E0= -.53317393E+03  d E =-.329426E-53
  in kB      -2.58509    -3.72564    -3.05760    -0.60527     0.09633   -36.65274
  largest force 186.4 meV/Å
point 7
DAV:  17    -0.533181107516E+03   -0.36742E-06   -0.17819E-05  4240   0.261E-02
   1 F= -.53318111E+03 E0= -.53318111E+03  d E =-.381038E-52
  in kB      -1.96836    -1.79530    -2.36889    -0.00909    -0.06510   -38.10121
  largest force 65.4 meV/Å
point 8
DAV:  16    -0.533181139136E+03    0.10019E-05   -0.10844E-05  4072   0.319E-02
   1 F= -.53318114E+03 E0= -.53318114E+03  d E =-.199176E-53
  in kB      -2.31279    -2.30377    -1.72568    -0.39777    -0.10318   -37.18169
  largest force 52.9 meV/Å
point 9
DAV:  15    -0.533181799647E+03   -0.13776E-05   -0.79154E-06  3680   0.271E-02
   1 F= -.53318180E+03 E0= -.53318180E+03  d E =-.884025E-54
  in kB      -2.14979    -2.54192    -2.23304    -0.00223     0.15665   -37.13726
  largest force 34.8 meV/Å
point 10
DAV:  14    -0.533181016148E+03   -0.46331E-06   -0.81263E-06  4032   0.243E-02
   1 F= -.53318102E+03 E0= -.53318102E+03  d E =-.977911E-51
  in kB      -3.69478    -3.15514    -3.71755     0.25287     0.02955   -37.51632
  largest force 53.9 meV/Å
point 11
DAV:  15    -0.533182067657E+03    0.14709E-06   -0.14195E-06  2632   0.208E-02
   1 F= -.53318207E+03 E0= -.53318207E+03  d E =-.598719E-53
  in kB      -2.45612    -2.29698    -2.30050     0.07757     0.05619   -37.37114
  largest force 25.6 meV/Å
point 12
DAV:  13    -0.533182045471E+03   -0.92718E-07   -0.12337E-05  3784   0.269E-02
   1 F= -.53318205E+03 E0= -.53318205E+03  d E =-.138699E-52
  in kB      -2.48518    -2.28177    -2.40083    -0.04166    -0.03493   -37.60219
  largest force 21.2 meV/Å
point 13
DAV:  11    -0.533182055158E+03   -0.17560E-05   -0.86755E-06  3744   0.280E-02
   1 F= -.53318206E+03 E0= -.53318206E+03  d E =-.151559E-52
  in kB      -2.00874    -1.96007    -1.90196     0.02929     0.00106   -37.59451
  largest force 9.7 meV/Å
```

The last point's cell, positions and forces are:

```
  volume of cell :      496.13
      direct lattice vectors                 reciprocal lattice vectors
     8.298666262  0.072828632 -0.000061590     0.120857471 -0.040627325 -0.048972410
     2.629722390  7.707580563  0.095629662    -0.001145810  0.130535187 -0.032388602
     3.824447261  1.969911767  7.804001803     0.000014994 -0.001599889  0.128535887

 POSITION                                       TOTAL-FORCE (eV/Angst)
 -----------------------------------------------------------------------------------
      5.31057      6.59209      2.11815        -0.001009     -0.000356     -0.002380
      4.38692      2.93460      2.38815        -0.000429     -0.000377     -0.000680
     10.13264      6.81618      2.66321        -0.000964      0.002793     -0.002426
      8.64083      3.07755      2.32550        -0.000883     -0.000151      0.000296
     11.72887      7.96425      5.99328         0.000575     -0.000524     -0.001505
      7.12120      7.50638      6.10909        -0.000749      0.000172     -0.000757
      6.40159      4.13072      6.26806        -0.000891      0.003866     -0.001252
     10.68685      3.86690      6.28503        -0.000721      0.000579      0.003160
      7.43072      6.53842      6.95252         0.001188      0.000266      0.000018
     10.17206      3.06789      7.28681         0.007547      0.003055     -0.003090
     10.90596      7.89690      7.09506         0.003165      0.000379      0.003183
      5.64005      4.24649      7.34785        -0.005891     -0.005982      0.002403
      4.89385      6.73684      0.81024         0.001190      0.001169      0.001106
     10.46019      6.27375      1.39913         0.000722     -0.002089      0.000533
      9.86332      2.56371      2.53887         0.000625      0.001702     -0.000607
      9.65792      8.10999      2.62243         0.001045     -0.000629      0.001734
      4.01822      4.22464      2.60516         0.000487      0.000559      0.001288
      4.28034      2.60443      1.01325        -0.003931      0.003568     -0.001270
      6.53651      5.91925      2.30373        -0.001678     -0.000028     -0.001841
      8.50882      3.99055      1.23962        -0.000221     -0.000883      0.000857
      4.63199      1.96693      3.29110         0.001209     -0.000515      0.001072
     10.26104      6.14295      3.80420        -0.001075      0.001177      0.001909
      4.63911      7.10023      3.16017         0.001820      0.003394      0.004614
      7.47701      2.96784      3.07083         0.001689     -0.001152      0.000406
      7.61929      3.46543      6.25883         0.005796     -0.001136     -0.003604
     10.95219      5.21388      6.50882        -0.005239     -0.003923      0.003185
      5.98118      4.64414      5.01082         0.000412      0.000332     -0.000104
      7.06975      7.32020      4.71710        -0.002647      0.002501     -0.000992
     12.84274      7.23595      5.82786        -0.006109     -0.007222     -0.002253
     11.11753      3.40213      5.10512        -0.000856      0.001614     -0.001154
      6.80440      8.82915      6.43214        -0.001168      0.000129     -0.001060
     11.44175      8.90008      5.00062        -0.000247     -0.000661     -0.001463
      4.53143      0.77828      0.18750        -0.002289      0.000312      0.003869
      6.64190      4.33366      0.37948         0.000196      0.002102     -0.001591
      3.16519      7.73316      0.43048        -0.000119      0.001930     -0.000867
      6.81241      1.47232      4.20893        -0.001729      0.000317     -0.000979
      7.54680      5.48202      4.01370         0.001182     -0.001651      0.001060
      2.45544      3.97120      0.87126         0.003421     -0.004442      0.000613
      2.69972      1.24178      4.24813         0.002068     -0.001887     -0.002639
      3.84036      5.34622      4.54808         0.004507      0.001691      0.001206
 -----------------------------------------------------------------------------------
    total drift:                               -0.008999     -0.004492     -0.003210
```

The levels, in eV, are:

```
on the mesh  k = 0.0000 0.3333 0.0000  highest filled 2.3103  lowest empty 6.5619
on the mesh  k = 0.3333 0.0000 0.0000  highest filled 2.2904  lowest empty 6.5011
```

The gap is 6.5011 − 2.3103 = 4.1908 eV.

Step 4:

```
point 1
DAV:  31    -0.532132476328E+03   -0.15233E-05   -0.33144E-06  2848   0.373E-02
   1 F= -.53213248E+03 E0= -.53213248E+03  d E =-.247089E-55
  in kB       3.13884     1.06287    17.03952    13.60288     8.37472   -89.21969
  largest force 1571.3 meV/Å
point 2
DAV:  24    -0.532484735011E+03    0.18662E-06   -0.71645E-06  3488   0.246E-02
   1 F= -.53248474E+03 E0= -.53248474E+03  d E =-.396097E-26
  in kB       4.17986     1.27685     0.13532    -0.59753    -0.48424   -46.73438
  largest force 250.5 meV/Å
point 3
DAV:  29    -0.532498910152E+03    0.17627E-06   -0.17379E-06  2568   0.195E-02
   1 F= -.53249891E+03 E0= -.53249891E+03  d E =-.121227E-12
  in kB     -18.43579   -19.70436   -21.03831    -0.80620     1.35083   -37.91605
  largest force 455.6 meV/Å
point 4
DAV:  21    -0.532507025964E+03    0.21435E-06   -0.16205E-05  3984   0.289E-02
   1 F= -.53250703E+03 E0= -.53250703E+03  d E =-.163881E-13
  in kB      -0.93673    -0.29218    -0.96604     0.00957    -0.15291   -46.34218
  largest force 109.9 meV/Å
point 5
DAV:  19    -0.532519804071E+03   -0.65866E-06   -0.53509E-06  3376   0.321E-02
   1 F= -.53251980E+03 E0= -.53251980E+03  d E =-.105747E-12
  in kB      -1.86054    -1.22890    -2.09019     0.07122    -0.00897   -43.77701
  largest force 98.0 meV/Å
point 6
DAV:  22    -0.532520229135E+03   -0.17986E-05   -0.35623E-06  3040   0.191E-02
   1 F= -.53252023E+03 E0= -.53252023E+03  d E =-.823280E-18
  in kB       0.12261    -2.63136    -1.32693    -1.04981     0.27388   -38.77276
  largest force 150.8 meV/Å
point 7
DAV:  19    -0.532524380428E+03    0.19239E-06   -0.61452E-06  3632   0.243E-02
   1 F= -.53252438E+03 E0= -.53252438E+03  d E =-.883198E-12
  in kB      -1.53908    -1.61796    -2.16861    -0.23089    -0.14321   -42.07369
  largest force 51.7 meV/Å
point 8
DAV:  18    -0.532527661971E+03   -0.64947E-06   -0.49096E-06  3200   0.231E-02
   1 F= -.53252766E+03 E0= -.53252766E+03  d E =-.639827E-12
  in kB      -2.53479    -3.19908    -2.95927    -0.37246    -0.03910   -40.29031
  largest force 34.7 meV/Å
point 9
DAV:  17    -0.532527677017E+03   -0.13250E-05   -0.74975E-06  3696   0.230E-02
   1 F= -.53252768E+03 E0= -.53252768E+03  d E =-.922304E-13
  in kB      -1.41111    -2.05811    -1.68429    -0.08888     0.45931   -39.31381
  largest force 40.3 meV/Å
point 10
DAV:  16    -0.532528194011E+03   -0.19889E-05   -0.13917E-06  2616   0.196E-02
   1 F= -.53252819E+03 E0= -.53252819E+03  d E =-.605637E-14
  in kB      -2.15894    -2.01187    -1.85510    -0.11881     0.29526   -39.46060
  largest force 30.1 meV/Å
point 11
DAV:  16    -0.532528039391E+03   -0.10839E-05   -0.27035E-06  3032   0.230E-02
   1 F= -.53252804E+03 E0= -.53252804E+03  d E =-.237432E-14
  in kB      -1.96054    -2.12192    -2.23679     0.11207    -0.18318   -39.65222
  largest force 39.7 meV/Å
point 12
DAV:  12    -0.532528723111E+03    0.86694E-06   -0.15799E-05  4400   0.439E-02
   1 F= -.53252872E+03 E0= -.53252872E+03  d E =-.141544E-13
  in kB      -1.89080    -2.01469    -1.75786     0.03041     0.18330   -39.41266
  largest force 9.5 meV/Å
```

The last point's cell, positions and forces are:

```
  volume of cell :      506.10
      direct lattice vectors                 reciprocal lattice vectors
     8.437846656  0.043235140 -0.000129628     0.118717790 -0.040007143 -0.055601070
     2.651262519  7.743740582  0.088974737    -0.000665255  0.129735495 -0.032304107
     4.304796701  1.959648967  7.781432941     0.000009584 -0.001484093  0.128879481

 POSITION                                       TOTAL-FORCE (eV/Angst)
 -----------------------------------------------------------------------------------
      5.42126      6.61242      2.02178         0.001848      0.001346      0.003412
      4.56694      2.91618      2.33372        -0.000785     -0.000708     -0.001597
     10.49544      6.79000      2.82041         0.001607      0.001586      0.001064
      8.94512      3.06554      2.35071         0.000205     -0.001881     -0.000957
     12.16744      7.92604      5.98983         0.001930     -0.000725     -0.000314
      7.44574      7.53529      6.05399         0.000785      0.000489      0.000426
      6.90639      4.23556      6.18732         0.002604     -0.000394     -0.002775
     11.24668      3.77531      6.29759        -0.001784      0.000395      0.000224
      7.80491      6.54346      6.84595         0.002672      0.000518      0.001690
     10.65644      3.00750      7.27977         0.005256      0.005183     -0.000556
     11.41903      7.76870      7.12233         0.000024     -0.000519      0.004346
      6.26474      4.20052      7.35124        -0.005884     -0.000951      0.004473
      4.90200      6.68395      0.74790         0.000950      0.000630     -0.001879
     10.71938      6.23335      1.53544        -0.000375     -0.000257     -0.002582
     10.16965      2.55409      2.54798        -0.001097     -0.000674     -0.000817
     10.04397      8.09356      2.77182         0.003136     -0.000843     -0.001478
      4.23358      4.21712      2.58123         0.000439     -0.001660      0.001995
      4.40411      2.64448      0.93986         0.000654      0.003459     -0.000518
      6.66781      5.96025      2.19021         0.000417      0.000547     -0.000479
      8.78294      3.97450      1.26232        -0.000192     -0.001148     -0.001114
      4.81303      1.92151      3.18857        -0.006927     -0.001949     -0.004131
     10.67418      6.13158      3.96162         0.004155     -0.003254     -0.000406
      4.82329      7.15930      3.09027         0.003136     -0.000649      0.001986
      7.79983      2.95288      3.11268         0.001682      0.003788      0.004278
      8.17401      3.67068      6.04764         0.000473     -0.003567      0.000003
     11.68644      5.06959      6.58145        -0.000417     -0.000005     -0.002006
      6.33892      4.73786      4.98309        -0.000409     -0.001403      0.002028
      7.33875      7.39410      4.65659        -0.001237      0.000983     -0.000616
     13.29434      7.25896      5.71970         0.002285     -0.003231     -0.000883
     11.56384      3.34449      5.07278        -0.002215     -0.000860     -0.000628
      7.14729      8.83636      6.45056         0.000214      0.001706     -0.000493
     11.80385      8.92360      5.06863         0.005406     -0.000785      0.000549
      8.75791      2.83165      7.78742        -0.001836      0.000431      0.002273
      6.87843      4.20927      0.45658        -0.001957      0.000040      0.001571
      3.18673      7.70970      0.45983        -0.000629      0.002069      0.000772
      7.20697      1.48735      4.30049        -0.003508      0.001495      0.001655
      7.79371      5.60813      3.85420         0.001720      0.000076      0.000393
      2.59279      3.98747      0.90550        -0.002305     -0.000867     -0.004272
      2.92752      1.23746      4.19187        -0.002537     -0.001824      0.000140
      4.15365      5.33298      4.51825        -0.007503      0.003411     -0.004777
 -----------------------------------------------------------------------------------
    total drift:                                0.001264     -0.002100     -0.007465
```

The levels, in eV, are:

```
on the mesh  k = 0.0000 0.0000 0.0000  highest filled 2.0560  lowest empty 6.2701
```

The gap is 6.2701 − 2.0560 = 4.2141 eV.

Step 5:

```
point 1
DAV:  33    -0.531453378260E+03    0.12209E-05   -0.98492E-06  3472   0.318E-02
   1 F= -.53145338E+03 E0= -.53145338E+03  d E =-.514638E-33
  in kB       6.50012     4.34164    19.15256    12.36499     5.97876   -87.77329
  largest force 1438.2 meV/Å
point 2
DAV:  45    -0.531787790547E+03    0.27867E-07   -0.58071E-06  3056   0.158E-02
   1 F= -.53178779E+03 E0= -.53178779E+03  d E =-.520134E-13
  in kB      12.53837     7.20521     7.88160    -0.62175    -0.06533   -47.13058
  largest force 278.0 meV/Å
point 3
DAV:  37    -0.531781905996E+03    0.10543E-05   -0.82300E-07  2368   0.614E-02
   1 F= -.53178191E+03 E0= -.53178191E+03  d E =-.539011E-58
  in kB      -7.35846   -11.84229   -12.70837    -2.84338    -0.72445   -40.79575
  largest force 202.8 meV/Å
point 4
DAV:  21    -0.531819385277E+03    0.90321E-06   -0.71647E-06  3672   0.401E-02
   1 F= -.53181939E+03 E0= -.53181939E+03  d E =-.946208E-16
  in kB      -6.35744   -12.98089   -10.12768    -1.85967     1.85248   -38.72987
  largest force 361.8 meV/Å
point 5
DAV:  20    -0.531822416436E+03    0.62289E-06   -0.82843E-06  3816   0.298E-02
   1 F= -.53182242E+03 E0= -.53182242E+03  d E =-.480396E-34
  in kB      -2.03233     0.58111     2.52222     1.80597     1.77949   -42.74547
  largest force 375.9 meV/Å
point 6
DAV:  21    -0.531836687317E+03   -0.89270E-06   -0.85806E-06  3520   0.244E-02
   1 F= -.53183669E+03 E0= -.53183669E+03  d E =-.148359E-35
  in kB       2.01396     2.19687     2.13044     1.04747     1.21827   -41.68769
  largest force 204.9 meV/Å
point 7
DAV:  26    -0.531825692604E+03    0.29997E-06   -0.61068E-06  3328   0.227E-02
   1 F= -.53182569E+03 E0= -.53182569E+03  d E =-.448661E-40
  in kB      -2.26295    -5.99044    -5.44561    -1.85170    -0.14257   -37.05665
  largest force 401.7 meV/Å
point 8
DAV:  19    -0.531849371802E+03    0.14850E-07   -0.19400E-05  3984   0.571E-02
   1 F= -.53184937E+03 E0= -.53184937E+03  d E =-.152748E-25
  in kB      -2.92854    -3.16338    -3.23097     0.11901     0.20807   -38.76315
  largest force 90.4 meV/Å
point 9
DAV:  19    -0.531850064456E+03   -0.91337E-06   -0.63138E-06  3512   0.234E-02
   1 F= -.53185006E+03 E0= -.53185006E+03  d E =-.731016E-41
  in kB      -0.48855    -2.53765    -1.93662     0.33710     0.80033   -38.24453
  largest force 105.8 meV/Å
point 10
DAV:  15    -0.531852138263E+03   -0.16341E-05   -0.15598E-05  4072   0.289E-02
   1 F= -.53185214E+03 E0= -.53185214E+03  d E =-.182537E-35
  in kB      -2.30151    -1.94097    -1.92786    -0.01407     0.34644   -38.28387
  largest force 84.7 meV/Å
point 11
DAV:  17    -0.531852047343E+03   -0.16682E-05   -0.47248E-06  3000   0.203E-02
   1 F= -.53185205E+03 E0= -.53185205E+03  d E =-.292497E-30
  in kB      -1.30558    -1.79934    -1.96472     0.20112     0.31888   -37.64729
  largest force 64.5 meV/Å
point 12
DAV:  15    -0.531852741378E+03    0.17558E-05   -0.25530E-06  2832   0.425E-02
   1 F= -.53185274E+03 E0= -.53185274E+03  d E =-.275800E-33
  in kB      -2.23858    -2.74817    -2.72892     0.17453     0.40213   -37.47037
  largest force 33.9 meV/Å
point 13
DAV:  14    -0.531852087243E+03   -0.15237E-06   -0.41973E-06  3336   0.362E-02
   1 F= -.53185209E+03 E0= -.53185209E+03  d E =-.581963E-38
  in kB      -1.71978    -1.49618    -1.39440    -0.01402     0.34294   -37.50966
  largest force 79.5 meV/Å
point 14
DAV:  14    -0.531852983108E+03   -0.73298E-06   -0.66853E-06  3664   0.254E-02
   1 F= -.53185298E+03 E0= -.53185298E+03  d E =-.290843E-34
  in kB      -2.13238    -2.20518    -2.19104     0.19035     0.31548   -37.67980
  largest force 20.7 meV/Å
point 15
DAV:  14    -0.531852702344E+03   -0.69266E-06   -0.26922E-06  2872   0.219E-02
   1 F= -.53185270E+03 E0= -.53185270E+03  d E =-.139011E-34
  in kB      -2.01228    -1.96077    -2.01063     0.01835     0.25491   -37.39116
  largest force 21.3 meV/Å
point 16
DAV:  13    -0.531852651875E+03   -0.10052E-05   -0.31600E-06  2928   0.218E-02
   1 F= -.53185265E+03 E0= -.53185265E+03  d E =-.262046E-34
  in kB      -2.01288    -1.98152    -1.97655     0.09178     0.36611   -37.18894
  largest force 19.6 meV/Å
```

The last point's cell, positions and forces are:

```
  volume of cell :      518.99
      direct lattice vectors                 reciprocal lattice vectors
     8.751471195 -0.077216378 -0.000247500     0.113920445 -0.039022419 -0.061961768
     2.644921450  7.610864836  0.069660285     0.001157421  0.131280873 -0.031901510
     4.867738005  1.848908039  7.785220323    -0.000006735 -0.001175910  0.128731994

 POSITION                                       TOTAL-FORCE (eV/Angst)
 -----------------------------------------------------------------------------------
      5.60673      6.41881      1.97066         0.000116      0.001358     -0.000872
      4.72679      2.79465      2.12569         0.000067      0.007226     -0.006531
     11.04230      6.46644      2.98662        -0.000562      0.002723     -0.002816
      9.41683      2.91394      2.37379        -0.002165      0.000914      0.003975
     12.82460      7.59343      6.04798        -0.000553     -0.002463     -0.000944
      7.85578      7.45594      6.05338         0.001733      0.000767      0.000689
      7.45160      4.12198      6.11868        -0.002113      0.000525      0.001665
     12.01209      3.44926      6.30806        -0.008615     -0.002139      0.006892
      8.22772      6.38327      6.73063        -0.000287      0.000960     -0.000213
     11.28184      2.76473      7.23930         0.012029      0.007671     -0.013362
     12.15662      7.34711      7.20802         0.003166      0.003575     -0.002998
      6.90792      4.00871      7.33408         0.002579     -0.001625     -0.000155
      5.03445      6.49569      0.71922        -0.001023     -0.000574      0.000642
     11.19677      5.96669      1.66264         0.000890     -0.001315      0.001315
     10.64574      2.39399      2.53246         0.004985     -0.001768      0.003636
     10.59248      7.77609      2.98794         0.003641     -0.004579     -0.001609
      4.46567      4.07360      2.52037         0.000990      0.001379      0.003452
      4.58225      2.69756      0.69581         0.005888      0.004853     -0.002481
      6.86964      5.80494      2.16919         0.001774     -0.001013      0.001364
      9.21388      3.79246      1.26845        -0.001227      0.000720     -0.000017
      4.85342      1.68260      2.83371         0.001005     -0.011988      0.008072
     11.29326      5.77254      4.08825        -0.004939      0.001572     -0.000754
      5.00820      6.96735      3.04575        -0.001594     -0.005018      0.000574
      8.31478      2.79580      3.18081         0.002244     -0.001270     -0.006700
      8.71968      3.57304      5.88222         0.004582     -0.000778      0.001808
     12.62097      4.66749      6.64473        -0.002774     -0.005907      0.005349
      6.77760      4.62920      4.96481        -0.003104      0.001375     -0.002088
      7.61676      7.37902      4.66302        -0.000495      0.002078     -0.001461
     13.94491      6.99280      5.65353        -0.004478     -0.001199      0.002373
     12.26686      3.04946      5.05480        -0.001777     -0.000841      0.001526
      7.71811      8.72550      6.58315        -0.001070     -0.001075     -0.001283
     12.37349      8.64402      5.19992         0.009919     -0.002608      0.003801
      9.34863      2.73408      7.63638         0.002198     -0.002090      0.004765
      7.27366      3.88190      0.53671        -0.002250      0.002956     -0.002397
      3.33299      7.58550      0.58607        -0.003645      0.000184     -0.003341
      7.84511      1.38474      4.47162        -0.015826      0.001566     -0.000537
      8.09853      5.63672      3.78807         0.000761     -0.000833      0.000089
      2.71756      3.93441      0.88218        -0.001104      0.002565     -0.001877
      3.13663      1.17596      4.07246        -0.002467      0.001475      0.001748
      4.51003      5.13653      4.48569         0.003499      0.002643     -0.001299
 -----------------------------------------------------------------------------------
    total drift:                               -0.001970      0.004309      0.006122
```

The levels, in eV, are:

```
on the mesh  k = 0.0000 0.3333 0.0000  highest filled 1.7305  lowest empty 6.1337
on the mesh  k = 0.0000 0.0000 0.0000  highest filled 1.7219  lowest empty 6.0903
```

The gap is 6.0903 − 1.7305 = 4.3598 eV.

The table follows the longest of each kind of bond that the unstrained crystal has, which are the contacts within 1.2 times an atom's nearest distance and under 1 Å longer than the sum of the covalent radii, or else under 1.1 times that sum, counting only a cation's distances to anions. Together, the steps are:

| strain (%) | stress (GPa) | energy (meV/atom) | volume (Å³/atom) | space group | gap on the mesh (eV) | longest B–O (Å) | longest Lu–O (Å) | longest Sb–O (Å) |
| --- | --- | --- | --- | --- | --- | --- | --- | --- |
| 0.00 | 0.001 | 0.00 | 11.914 | P1 | 4.104 | 1.410 | 2.434 | 2.401 |
| 5.33 | 2.160 | 4.16 | 11.910 | P1 | 4.127 | 1.411 | 2.521 | 2.358 |
| 10.83 | 3.096 | 15.43 | 12.151 | P1 | 4.164 | 1.420 | 3.238 | 2.344 |
| 16.48 | 3.759 | 29.69 | 12.403 | P1 | 4.191 | 1.425 | 3.552 | 2.417 |
| 22.25 | 3.941 | 46.03 | 12.652 | P1 | 4.214 | 1.429 | 3.818 | 2.675 |
| 28.66 | 3.719 | 62.93 | 12.975 | P1 | 4.360 | 1.440 | 4.057 | 3.424 |

In the relaxed steps the other five stresses stay within 0.063 GPa of the unstrained cell's. The first step's rise in stress over its strain is 40.5 GPa, where the elastic tensor, calculated separately, gives 38.0 for a very small one. The work of a step is the mean of stress times volume at its two ends, times its logarithmic strain, summed over the components. Up to step 4 that comes to 44.8 meV per atom, against a rise in energy of 46.0.

The highest stress is 3.94 GPa, at step 4, so the peak lies at a strain between 16.5 and 28.7%. If the curve bends downwards, no step rises by more than the one before it, so the peak is at most 2 × 3.759 − 3.096 = 4.42 GPa. The strength is then 3.94 to 4.42 GPa. At step 5 the bond that has stretched most in proportion, which need not be the longest, is Lu–O, from 2.40 Å at rest to 4.06. By the last relaxed step a new bond has formed, Lu–O, from 3.13 Å at rest to 2.36, so the structure is rearranging and not only stretching. A contact that was no bond at rest counts as a new one once it comes from beyond 1.25 to within 1.15 times its atom's nearest distance at rest, or from beyond 1.5 to within 1.2, if it is then under 1 Å longer than the sum of the covalent radii.

### All the loads

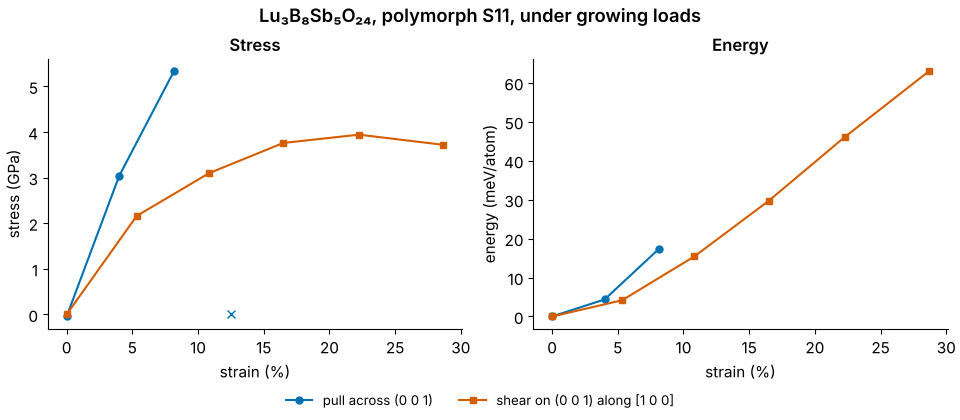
The stress (left) and the energy (right) of polymorph S11 along each load, with the other strains and the atoms relaxed at every step. A curve's peak, which lies near its highest point, is its ideal strength. A curve that ends without a peak gives only a lower bound on its strength. A cross at zero stress marks the strain of a further step, which isn't drawn since its atoms didn't settle.

In the pull across (0 0 1), the atoms were still moving when the last step stopped, with a force of 98 meV/Å. By then one Sb–O contact had come from 2.65 Å at rest to a bond's 2.10, so the structure may have been changing into another. These strengths are for a perfect crystal at 0 K, with its symmetry kept, and along these loads alone. The weakest direction may be another, and vibrations and flaws would lower them all. Their ranges come from the steps' size alone, and leave out the k-mesh and the functional's error.

## Vibrations at the zone centre, in DFT: polymorph S11 of Lu3B8Sb5O24

### The relaxed cell

Frequencies are curvatures of the energy at its minimum, and a low one moves a lot with a small error in the structure. So the cell and the atoms were relaxed again with the settings that give the forces: r²SCAN+rVV10 in our DFT code, with projector-augmented waves up to 500 eV and a mesh of 3×3×3 k-points through Γ. All the runs here are without spin polarisation or spin–orbit coupling. Our DFT code's steps follow, between which the energy can also shift slightly as the basis follows the cell. The aim was forces under 0.004 eV/Å and stresses under 0.01 GPa.

| Step | Energy above the lowest (meV/atom) | Largest force component (eV/Å) | Pressure (GPa) |
| --- | --- | --- | --- |
| 1 | 0.193 | 0.1231 | -0.487 |
| 2 | 0.117 | 0.0984 | 0.125 |
| 3 | 0.006 | 0.0227 | 0.021 |
| 4 | 0.001 | 0.0125 | -0.012 |
| 5 | 0.000 | 0.0035 | -0.001 |

The volume went from 11.926 to 11.877 Å³ per atom. The total energy at rest is -2290.8638 eV per atom, which compares only with runs of the same build and settings. The space group is P1 and the point group 1. The gap on this mesh is 4.12 eV. The primitive cell that it returned, averaged over that symmetry, has these vectors, as rows in Å. They fix the Cartesian axes x, y and z of every tensor below:

```
 8.0651  -0.0047  -0.0033
 2.4772   7.6857  -0.0027
 2.4664   1.8452   7.6614
```

| Atom | Fractional coordinates in the primitive cell |
| --- | --- |
| B1 | 0.27200 0.78299 0.28695 |
| B2 | 0.27854 0.30605 0.29660 |
| B3 | 0.81843 0.80379 0.29686 |
| B4 | 0.81362 0.30715 0.29440 |
| B5 | 0.82045 0.80741 0.78806 |
| B6 | 0.26977 0.78768 0.78413 |
| B7 | 0.29019 0.31104 0.78318 |
| B8 | 0.80552 0.30509 0.79112 |
| O1 | 0.30452 0.63601 0.90372 |
| O2 | 0.73663 0.17619 0.92361 |
| O3 | 0.65813 0.79125 0.90576 |
| O4 | 0.13486 0.31129 0.90220 |
| O5 | 0.27335 0.88249 0.11713 |
| O6 | 0.93991 0.78206 0.13971 |
| O7 | 0.97493 0.20589 0.31645 |
| O8 | 0.72447 0.97854 0.30142 |
| O9 | 0.16041 0.46272 0.32011 |
| O10 | 0.35021 0.30260 0.11944 |
| O11 | 0.44143 0.68220 0.31220 |
| O12 | 0.80755 0.45749 0.15231 |
| O13 | 0.31618 0.15489 0.42222 |
| O14 | 0.79484 0.66890 0.43871 |
| O15 | 0.12132 0.79518 0.41515 |
| O16 | 0.64800 0.28235 0.40099 |
| O17 | 0.45183 0.19681 0.80722 |
| O18 | 0.75320 0.48214 0.80466 |
| O19 | 0.29181 0.43718 0.62343 |
| O20 | 0.34087 0.79769 0.60748 |
| O21 | 0.97646 0.68480 0.80086 |
| O22 | 0.93945 0.27234 0.65175 |
| O23 | 0.15552 0.95035 0.81245 |
| O24 | 0.81623 0.95482 0.64664 |
| Sb1 | 0.51739 0.07975 0.03985 |
| Sb2 | 0.59418 0.55656 0.02926 |
| Sb3 | 0.03901 0.01837 0.04611 |
| Sb4 | 0.58493 0.04604 0.52951 |
| Sb5 | 0.50130 0.56293 0.54422 |
| Lu1 | 0.08350 0.51353 0.05868 |
| Lu2 | 0.08157 0.02998 0.54091 |
| Lu3 | 0.01297 0.54261 0.57593 |

### Displaced cells and force constants

Each atom that symmetry doesn't relate to an earlier one was moved by 0.015 Å, in as many directions as its site's symmetry needs, and in both senses unless symmetry turns one into the other. That takes 240 cells, where there would be 240 without symmetry. Our DFT code returned these energies in eV (at zero smearing) and forces along x, y and z in eV/Å, with the shifts in Å:

```
at rest; energy -91634.553894
B1 0.00065 0.00001 -0.00329
B2 0.00080 0.00142 0.00171
B3 -0.00098 -0.00131 0.00270
B4 0.00093 -0.00150 0.00086
B5 -0.00151 -0.00161 0.00178
B6 0.00131 -0.00316 0.00336
B7 0.00038 -0.00075 -0.00015
B8 0.00031 -0.00119 -0.00349
O1 -0.00108 0.00084 -0.00148
O2 -0.00066 0.00037 0.00094
O3 0.00085 0.00021 -0.00025
O4 -0.00078 0.00025 -0.00002
O5 0.00027 -0.00049 -0.00081
O6 0.00119 -0.00089 -0.00237
O7 0.00102 -0.00031 0.00041
O8 -0.00074 0.00199 0.00070
O9 0.00018 -0.00038 -0.00049
O10 0.00038 -0.00115 -0.00111
O11 0.00126 -0.00157 0.00125
O12 0.00042 0.00198 -0.00113
O13 -0.00020 -0.00130 -0.00047
O14 -0.00079 0.00106 -0.00080
O15 -0.00034 0.00108 0.00235
O16 -0.00223 -0.00046 0.00055
O17 0.00087 -0.00088 0.00008
O18 -0.00056 0.00225 0.00167
O19 0.00019 0.00029 -0.00082
O20 0.00083 0.00050 -0.00151
O21 0.00084 0.00077 -0.00059
O22 0.00024 -0.00182 0.00105
O23 -0.00073 0.00240 0.00055
O24 -0.00163 -0.00026 -0.00005
Sb1 -0.00058 -0.00083 0.00007
Sb2 -0.00112 0.00133 -0.00069
Sb3 0.00067 0.00014 0.00138
Sb4 0.00139 0.00033 -0.00130
Sb5 0.00012 0.00159 0.00011
Lu1 -0.00042 0.00056 0.00067
Lu2 0.00008 -0.00013 -0.00078
Lu3 -0.00082 0.00061 -0.00059

B1 moved by 0.01500 -0.00001 -0.00001; energy -91634.549460
B1 -0.59431 0.20264 0.09617
B2 -0.00571 0.00862 0.00449
B3 0.01467 -0.00169 -0.00209
B4 0.01131 -0.00840 0.00201
B5 0.00621 -0.00286 -0.00365
B6 -0.00145 0.00238 0.00915
B7 -0.00196 -0.00260 0.00613
B8 0.00375 -0.00955 -0.00627
O1 0.00397 -0.00331 -0.00574
O2 -0.00204 0.00299 0.00100
O3 -0.00383 -0.00151 0.00412
O4 0.00259 0.00215 -0.00454
O5 0.07937 -0.00540 0.01753
O6 -0.00622 -0.00031 -0.00350
O7 -0.00655 0.00837 -0.00280
O8 -0.00456 0.00447 0.00232
O9 0.00206 -0.01292 -0.00229
O10 0.00376 -0.00449 -0.00541
O11 0.24384 -0.10766 0.02504
O12 -0.00521 0.00588 -0.00214
O13 0.00406 -0.00497 -0.00089
O14 -0.01436 -0.00078 0.00132
O15 0.22352 -0.04723 -0.15824
O16 -0.00554 0.00715 0.00032
O17 0.00377 0.00057 -0.00034
O18 -0.01056 0.00922 0.01050
O19 0.00986 0.00298 -0.00783
O20 0.01212 -0.01006 -0.01113
O21 -0.00182 0.00143 0.00609
O22 -0.00515 0.00282 0.00675
O23 0.00283 -0.00411 -0.00113
O24 -0.00767 0.00151 0.00369
Sb1 -0.00373 0.00322 -0.00448
Sb2 0.00411 -0.01174 -0.02992
Sb3 0.01823 -0.01796 0.03258
Sb4 0.00477 -0.00332 0.00021
Sb5 0.01934 -0.01061 0.05518
Lu1 0.00193 0.00536 0.00534
Lu2 -0.01275 -0.02281 -0.01330
Lu3 0.01735 0.02254 -0.02423

B1 moved by -0.01500 0.00001 0.00001; energy -91634.549514
B1 0.58080 -0.19080 -0.12546
B2 0.00738 -0.00590 -0.00112
B3 -0.01676 -0.00089 0.00748
B4 -0.00945 0.00541 -0.00030
B5 -0.00920 -0.00036 0.00718
B6 0.00405 -0.00864 -0.00231
B7 0.00271 0.00107 -0.00635
B8 -0.00314 0.00715 -0.00071
O1 -0.00615 0.00495 0.00275
O2 0.00071 -0.00224 0.00088
O3 0.00553 0.00196 -0.00462
O4 -0.00415 -0.00163 0.00447
O5 -0.07801 0.00373 -0.01682
O6 0.00858 -0.00155 -0.00116
O7 0.00858 -0.00898 0.00363
O8 0.00307 -0.00054 -0.00092
O9 -0.00172 0.01234 0.00132
O10 -0.00299 0.00220 0.00322
O11 -0.21863 0.08814 -0.01811
O12 0.00610 -0.00195 -0.00014
O13 -0.00445 0.00241 -0.00007
O14 0.01287 0.00293 -0.00293
O15 -0.23324 0.05506 0.17893
O16 0.00107 -0.00810 0.00081
O17 -0.00201 -0.00233 0.00049
O18 0.00945 -0.00471 -0.00718
O19 -0.00952 -0.00235 0.00610
O20 -0.01053 0.01106 0.00789
O21 0.00349 0.00010 -0.00721
O22 0.00563 -0.00644 -0.00465
O23 -0.00434 0.00886 0.00211
O24 0.00434 -0.00198 -0.00376
Sb1 0.00237 -0.00484 0.00456
Sb2 -0.00646 0.01436 0.02857
Sb3 -0.01651 0.01852 -0.03017
Sb4 -0.00196 0.00403 -0.00274
Sb5 -0.01863 0.01326 -0.05451
Lu1 -0.00279 -0.00431 -0.00409
Lu2 0.01293 0.02244 0.01165
Lu3 -0.01900 -0.02143 0.02328

B1 moved by 0.00460 0.01428 0.00000; energy -91634.551836
B1 0.00579 -0.29051 0.07336
B2 -0.00389 0.01847 0.00243
B3 -0.00248 -0.00415 0.00518
B4 -0.00134 0.00113 0.00000
B5 -0.00198 -0.00156 0.00177
B6 0.00172 -0.00852 0.00225
B7 0.00026 0.00213 -0.00470
B8 0.00038 0.00314 -0.00577
O1 -0.00099 0.00548 -0.00245
O2 -0.00053 -0.00320 0.00442
O3 0.00100 0.00241 -0.00061
O4 -0.00262 -0.00195 0.00202
O5 0.01813 0.08318 -0.06922
O6 0.00371 0.00206 -0.00500
O7 0.00280 -0.00465 0.00050
O8 -0.00087 0.00294 -0.00084
O9 -0.00514 -0.01364 0.00035
O10 0.00139 -0.00640 -0.00395
O11 -0.02423 0.08959 -0.00383
O12 0.00188 0.00002 -0.00036
O13 -0.00134 -0.00977 0.00077
O14 0.00274 0.00315 -0.00105
O15 0.02289 0.08600 0.00191
O16 -0.00150 -0.00158 0.00060
O17 0.00200 -0.00337 0.00234
O18 0.00145 -0.00034 0.00018
O19 -0.00165 -0.00220 0.00417
O20 -0.00006 0.00502 0.00229
O21 0.00087 0.00180 -0.00117
O22 0.00052 -0.00214 0.00216
O23 0.00127 0.00565 0.00682
O24 -0.00162 0.00053 0.00038
Sb1 0.01027 0.00899 -0.00918
Sb2 -0.00724 0.00574 0.01293
Sb3 -0.02115 0.00887 -0.00809
Sb4 0.00268 0.00134 -0.00135
Sb5 -0.00638 0.00508 -0.01777
Lu1 0.00349 0.00239 0.00638
Lu2 -0.00532 0.01305 0.01352
Lu3 0.00510 -0.00415 -0.01142

B1 moved by -0.00460 -0.01428 0.00000; energy -91634.551832
B1 -0.00738 0.29093 -0.07616
B2 0.00570 -0.01612 0.00080
B3 0.00055 0.00152 0.00027
B4 0.00314 -0.00410 0.00169
B5 -0.00100 -0.00168 0.00176
B6 0.00087 0.00231 0.00443
B7 0.00047 -0.00362 0.00439
B8 0.00022 -0.00551 -0.00121
O1 -0.00118 -0.00384 -0.00041
O2 -0.00087 0.00394 -0.00253
O3 0.00068 -0.00197 0.00014
O4 0.00111 0.00249 -0.00204
O5 -0.01832 -0.08503 0.06653
O6 -0.00136 -0.00391 0.00024
O7 -0.00065 0.00409 0.00033
O8 -0.00067 0.00107 0.00227
O9 0.00579 0.01344 -0.00135
O10 -0.00070 0.00425 0.00191
O11 0.02750 -0.09175 0.00650
O12 -0.00103 0.00391 -0.00191
O13 0.00077 0.00726 -0.00184
O14 -0.00428 -0.00106 -0.00053
O15 -0.02107 -0.08485 -0.00012
O16 -0.00296 0.00064 0.00049
O17 -0.00025 0.00160 -0.00215
O18 -0.00254 0.00484 0.00317
O19 0.00192 0.00269 -0.00580
O20 0.00178 -0.00396 -0.00528
O21 0.00079 -0.00028 0.00006
O22 -0.00002 -0.00149 -0.00009
O23 -0.00280 -0.00089 -0.00587
O24 -0.00171 -0.00099 -0.00046
Sb1 -0.01132 -0.01073 0.00912
Sb2 0.00511 -0.00300 -0.01432
Sb3 0.02268 -0.00878 0.01085
Sb4 0.00028 -0.00074 -0.00119
Sb5 0.00679 -0.00177 0.01780
Lu1 -0.00452 -0.00126 -0.00532
Lu2 0.00529 -0.01334 -0.01470
Lu3 -0.00680 0.00568 0.01052

B1 moved by 0.00448 0.00335 0.01392; energy -91634.549495
B1 -0.02202 0.00914 -0.62062
B2 -0.00053 0.00369 -0.00597
B3 -0.00285 -0.00094 -0.01404
B4 0.00197 -0.00239 -0.00224
B5 -0.00494 -0.00152 0.00813
B6 0.00003 0.00499 0.02290
B7 0.00022 -0.00602 0.01223
B8 -0.00382 -0.00784 0.00755
O1 -0.00067 -0.00287 -0.01083
O2 -0.00064 0.00943 -0.01136
O3 0.00431 -0.00217 -0.00368
O4 0.00182 0.00555 -0.00658
O5 0.03734 -0.03507 0.26422
O6 -0.00727 -0.00439 0.00844
O7 0.00138 -0.00292 0.00584
O8 0.00120 0.00156 0.00856
O9 0.00017 0.00030 0.00750
O10 -0.00112 0.00233 0.00274
O11 0.06086 -0.00944 0.07974
O12 0.00143 0.00365 0.00277
O13 -0.00254 -0.00583 0.00344
O14 0.00387 0.00043 0.00484
O15 -0.10427 0.06396 0.21787
O16 -0.00331 0.00206 0.00177
O17 -0.00043 0.00207 -0.00519
O18 0.00001 0.00528 -0.00027
O19 -0.00014 0.00827 -0.01228
O20 -0.00305 -0.00371 -0.01678
O21 0.00170 -0.00034 -0.00628
O22 0.00426 -0.00125 -0.00554
O23 -0.00236 -0.00524 -0.01405
O24 0.00166 -0.00144 -0.00532
Sb1 -0.02068 -0.01530 0.00662
Sb2 -0.01305 0.00729 -0.00922
Sb3 0.05331 -0.02098 0.01882
Sb4 0.00102 0.00117 -0.00046
Sb5 0.02982 -0.01961 0.03100
Lu1 0.00534 0.00363 0.00150
Lu2 0.00047 0.03540 0.01951
Lu3 -0.01847 -0.02094 0.01471

B1 moved by -0.00448 -0.00335 -0.01392; energy -91634.549479
B1 0.03590 -0.02296 0.63529
B2 0.00213 -0.00084 0.00937
B3 0.00088 -0.00169 0.01959
B4 -0.00014 -0.00061 0.00398
B5 0.00191 -0.00166 -0.00462
B6 0.00251 -0.01123 -0.01614
B7 0.00055 0.00450 -0.01253
B8 0.00444 0.00549 -0.01458
O1 -0.00147 0.00466 0.00789
O2 -0.00062 -0.00873 0.01328
O3 -0.00263 0.00260 0.00318
O4 -0.00342 -0.00502 0.00656
O5 -0.03911 0.04589 -0.29259
O6 0.00971 0.00254 -0.01328
O7 0.00069 0.00231 -0.00502
O8 -0.00271 0.00244 -0.00720
O9 0.00018 -0.00104 -0.00855
O10 0.00191 -0.00461 -0.00496
O11 -0.05806 0.00572 -0.07782
O12 -0.00060 0.00027 -0.00509
O13 0.00210 0.00320 -0.00435
O14 -0.00545 0.00169 -0.00645
O15 0.09336 -0.05965 -0.20671
O16 -0.00114 -0.00303 -0.00063
O17 0.00219 -0.00380 0.00530
O18 -0.00112 -0.00079 0.00363
O19 0.00049 -0.00768 0.01068
O20 0.00465 0.00481 0.01374
O21 0.00002 0.00189 0.00511
O22 -0.00380 -0.00244 0.00766
O23 0.00088 0.00996 0.01509
O24 -0.00493 0.00095 0.00527
Sb1 0.01934 0.01361 -0.00640
Sb2 0.01099 -0.00472 0.00801
Sb3 -0.05234 0.02192 -0.01640
Sb4 0.00182 -0.00048 -0.00215
Sb5 -0.02916 0.02222 -0.03103
Lu1 -0.00627 -0.00261 -0.00014
Lu2 -0.00047 -0.03527 -0.02103
Lu3 0.01678 0.02220 -0.01597

B2 moved by 0.01500 -0.00001 -0.00001; energy -91634.551534
B1 -0.00594 -0.00293 -0.00190
B2 -0.31526 0.19330 -0.01637
B3 0.00078 -0.00565 0.00234
B4 0.01765 -0.00932 -0.00082
B5 0.00157 -0.00386 0.00108
B6 0.00109 -0.00350 0.00513
B7 -0.00207 0.00096 0.00042
B8 0.00206 -0.00225 -0.00585
O1 0.00157 0.00031 -0.00348
O2 -0.00251 -0.00127 0.00271
O3 -0.00146 0.00070 0.00153
O4 0.00309 -0.00129 -0.00038
O5 0.00172 0.00024 -0.00192
O6 -0.00054 0.00189 -0.00218
O7 -0.01237 -0.00004 0.00155
O8 -0.00365 0.00557 0.00110
O9 0.12472 -0.11984 -0.01553
O10 0.07562 -0.01314 -0.01788
O11 0.00399 -0.00194 0.00130
O12 -0.00490 0.00407 -0.00323
O13 0.09679 -0.03885 0.03619
O14 -0.00309 0.00296 -0.00117
O15 0.00277 0.00645 0.00325
O16 -0.01400 0.00117 0.00182
O17 0.00159 -0.00112 0.00278
O18 -0.00299 0.00352 0.00454
O19 0.00220 -0.00204 -0.00003
O20 0.00158 0.00225 -0.00344
O21 -0.00033 0.00333 -0.00050
O22 -0.00105 -0.00274 0.00498
O23 0.00042 0.00158 -0.00155
O24 0.00100 0.00075 -0.00022
Sb1 0.00351 -0.00999 -0.01118
Sb2 0.00635 0.00449 -0.00566
Sb3 0.00104 0.00116 0.00470
Sb4 0.01205 -0.01123 0.00912
Sb5 0.00257 0.00370 0.00036
Lu1 0.01295 -0.01078 0.03769
Lu2 -0.00932 0.01077 -0.01295
Lu3 0.00077 -0.00740 -0.01637

B2 moved by -0.01500 0.00001 0.00001; energy -91634.551508
B1 0.00716 0.00294 -0.00467
B2 0.31735 -0.19684 0.01943
B3 -0.00272 0.00301 0.00303
B4 -0.01612 0.00677 0.00228
B5 -0.00458 0.00061 0.00249
B6 0.00154 -0.00283 0.00156
B7 0.00292 -0.00253 -0.00069
B8 -0.00148 -0.00019 -0.00107
O1 -0.00368 0.00138 0.00053
O2 0.00133 0.00207 -0.00090
O3 0.00310 -0.00037 -0.00203
O4 -0.00471 0.00180 0.00037
O5 -0.00118 -0.00122 0.00029
O6 0.00289 -0.00362 -0.00258
O7 0.01499 -0.00058 -0.00068
O8 0.00224 -0.00153 0.00032
O9 -0.12330 0.12388 0.01523
O10 -0.07532 0.01091 0.01711
O11 -0.00143 -0.00124 0.00120
O12 0.00582 -0.00027 0.00116
O13 -0.09880 0.03733 -0.03838
O14 0.00148 -0.00084 -0.00044
O15 -0.00342 -0.00416 0.00148
O16 0.00965 -0.00212 -0.00090
O17 0.00007 -0.00069 -0.00283
O18 0.00182 0.00101 -0.00115
O19 -0.00178 0.00267 -0.00162
O20 0.00009 -0.00134 0.00047
O21 0.00200 -0.00176 -0.00067
O22 0.00148 -0.00091 -0.00291
O23 -0.00191 0.00325 0.00269
O24 -0.00426 -0.00123 0.00009
Sb1 -0.00499 0.00859 0.01146
Sb2 -0.00868 -0.00175 0.00414
Sb3 0.00030 -0.00103 -0.00204
Sb4 -0.00952 0.01162 -0.01142
Sb5 -0.00237 -0.00038 -0.00006
Lu1 -0.01358 0.01230 -0.03697
Lu2 0.00991 -0.01128 0.01167
Lu3 -0.00227 0.00857 0.01502

B2 moved by 0.00460 0.01428 0.00000; energy -91634.549425
B1 0.00557 0.01421 -0.00643
B2 0.09371 -0.66012 0.06964
B3 -0.00408 0.01142 0.00174
B4 0.00199 -0.00912 0.00639
B5 -0.00512 0.00713 -0.00404
B6 0.00115 0.00355 -0.00128
B7 0.00409 -0.00784 0.00411
B8 -0.00190 -0.00539 -0.00025
O1 -0.00278 -0.00059 0.00388
O2 0.00456 0.00297 -0.00300
O3 0.00083 -0.00395 0.00191
O4 -0.00255 0.00491 -0.00100
O5 -0.00128 -0.00582 0.00231
O6 0.00361 -0.00930 -0.00090
O7 -0.00490 0.01100 -0.00350
O8 0.00314 -0.00675 -0.00401
O9 -0.07498 0.32562 0.04440
O10 0.01001 0.08126 0.03678
O11 -0.00292 -0.00575 0.00132
O12 0.00145 0.00559 -0.00476
O13 -0.00165 0.20604 -0.13664
O14 0.00628 -0.00841 -0.00098
O15 -0.00351 -0.01111 0.00109
O16 -0.00114 0.00559 -0.00231
O17 -0.00325 0.00447 -0.00173
O18 0.00016 0.00464 0.00129
O19 -0.00516 0.00438 -0.00855
O20 0.00042 -0.00489 0.00037
O21 0.00402 -0.00878 0.00034
O22 0.00205 0.00547 -0.00271
O23 -0.00094 0.00002 0.00499
O24 0.00814 -0.00528 0.00793
Sb1 -0.00746 0.01843 0.02375
Sb2 0.00495 0.00271 -0.00774
Sb3 0.00212 0.00452 -0.00047
Sb4 -0.03851 0.00464 -0.00814
Sb5 0.00397 0.00504 0.00425
Lu1 -0.01867 -0.01510 -0.03318
Lu2 0.02672 0.01254 -0.02066
Lu3 -0.00810 0.02201 0.03576

B2 moved by -0.00460 -0.01428 0.00000; energy -91634.549441
B1 -0.00425 -0.01412 -0.00022
B2 -0.08345 0.64688 -0.08351
B3 0.00211 -0.01403 0.00369
B4 -0.00026 0.00627 -0.00472
B5 0.00211 -0.01032 0.00757
B6 0.00147 -0.00984 0.00801
B7 -0.00327 0.00624 -0.00428
B8 0.00247 0.00294 -0.00665
O1 0.00065 0.00228 -0.00683
O2 -0.00577 -0.00226 0.00482
O3 0.00086 0.00435 -0.00239
O4 0.00093 -0.00441 0.00092
O5 0.00183 0.00479 -0.00387
O6 -0.00120 0.00755 -0.00388
O7 0.00718 -0.01174 0.00438
O8 -0.00460 0.01072 0.00537
O9 0.06158 -0.30234 -0.04110
O10 -0.00894 -0.08318 -0.03860
O11 0.00539 0.00259 0.00119
O12 -0.00063 -0.00167 0.00252
O13 0.00604 -0.21686 0.14811
O14 -0.00791 0.01057 -0.00057
O15 0.00286 0.01325 0.00360
O16 -0.00322 -0.00647 0.00337
O17 0.00492 -0.00627 0.00171
O18 -0.00131 -0.00012 0.00207
O19 0.00552 -0.00375 0.00681
O20 0.00121 0.00589 -0.00344
O21 -0.00232 0.01030 -0.00151
O22 -0.00152 -0.00912 0.00475
O23 -0.00052 0.00478 -0.00390
O24 -0.01122 0.00474 -0.00799
Sb1 0.00646 -0.01974 -0.02386
Sb2 -0.00718 -0.00012 0.00630
Sb3 -0.00086 -0.00422 0.00317
Sb4 0.04108 -0.00401 0.00563
Sb5 -0.00361 -0.00187 -0.00395
Lu1 0.01796 0.01589 0.03465
Lu2 -0.02681 -0.01284 0.01951
Lu3 0.00625 -0.02071 -0.03682

B2 moved by 0.00448 0.00335 0.01392; energy -91634.549578
B1 0.00288 0.00259 -0.01219
B2 -0.06961 -0.01767 -0.59097
B3 -0.00152 -0.00111 -0.00168
B4 0.00638 -0.00159 -0.00587
B5 -0.00827 -0.00458 0.01268
B6 0.00176 -0.00608 0.01250
B7 0.00584 -0.00608 0.01693
B8 -0.00633 -0.00283 0.01092
O1 -0.00166 0.00812 -0.00943
O2 0.01354 0.00303 -0.01141
O3 0.00636 -0.00430 -0.01168
O4 -0.00644 0.00042 -0.00917
O5 -0.00318 -0.00418 0.00393
O6 0.00230 -0.00222 0.00279
O7 -0.00043 0.00005 0.00927
O8 -0.00185 0.00484 0.00650
O9 0.00065 0.08753 0.09399
O10 0.01227 0.03752 0.23806
O11 -0.00050 -0.00189 0.00655
O12 0.00157 -0.00097 0.00403
O13 0.05144 -0.11495 0.20974
O14 0.00081 -0.00058 0.00025
O15 -0.00106 0.00170 0.00580
O16 -0.01091 -0.00188 0.00504
O17 -0.00543 -0.00265 -0.01506
O18 0.00098 0.00083 -0.00296
O19 -0.00442 -0.00057 -0.01113
O20 0.00098 0.00571 -0.00862
O21 0.00222 0.00175 -0.00519
O22 0.00773 -0.00599 -0.01010
O23 -0.00135 0.00334 -0.00466
O24 -0.00466 0.00388 -0.00921
Sb1 -0.02044 0.05739 0.02799
Sb2 -0.01317 -0.00400 -0.00131
Sb3 0.00313 0.00579 0.00157
Sb4 0.04122 -0.01035 0.01479
Sb5 0.00426 0.00242 0.00155
Lu1 0.03143 -0.03882 0.01050
Lu2 -0.02797 -0.01153 0.00789
Lu3 -0.00854 0.01790 0.01738

B2 moved by -0.00448 -0.00335 -0.01392; energy -91634.549372
B1 -0.00165 -0.00264 0.00564
B2 0.06571 0.04122 0.62166
B3 -0.00043 -0.00154 0.00711
B4 -0.00451 -0.00140 0.00757
B5 0.00528 0.00138 -0.00918
B6 0.00086 -0.00024 -0.00584
B7 -0.00497 0.00451 -0.01715
B8 0.00694 0.00045 -0.01789
O1 -0.00052 -0.00648 0.00651
O2 -0.01482 -0.00236 0.01329
O3 -0.00467 0.00482 0.01123
O4 0.00495 0.00010 0.00919
O5 0.00376 0.00321 -0.00559
O6 0.00007 0.00048 -0.00759
O7 0.00248 -0.00071 -0.00851
O8 0.00038 -0.00087 -0.00511
O9 -0.00044 -0.08968 -0.09660
O10 -0.00679 -0.04829 -0.27164
O11 0.00306 -0.00125 -0.00405
O12 -0.00074 0.00494 -0.00632
O13 -0.05059 0.10153 -0.20412
O14 -0.00245 0.00276 -0.00181
O15 0.00041 0.00052 -0.00107
O16 0.00647 0.00100 -0.00392
O17 0.00706 0.00080 0.01501
O18 -0.00209 0.00367 0.00628
O19 0.00472 0.00108 0.00946
O20 0.00068 -0.00480 0.00566
O21 -0.00054 -0.00021 0.00404
O22 -0.00720 0.00233 0.01221
O23 -0.00010 0.00148 0.00575
O24 0.00143 -0.00442 0.00916
Sb1 0.01954 -0.05940 -0.02830
Sb2 0.01085 0.00655 0.00005
Sb3 -0.00184 -0.00557 0.00124
Sb4 -0.03842 0.01086 -0.01739
Sb5 -0.00389 0.00084 -0.00138
Lu1 -0.03275 0.04062 -0.00924
Lu2 0.02810 0.01123 -0.00960
Lu3 0.00672 -0.01655 -0.01875

B3 moved by 0.01500 -0.00001 -0.00001; energy -91634.551594
B1 0.01650 -0.00668 -0.00900
B2 0.00256 -0.00242 0.00149
B3 -0.30599 0.06244 0.15795
B4 -0.00491 -0.00075 0.00338
B5 -0.00613 0.00074 -0.00044
B6 0.00296 -0.00550 -0.00026
B7 0.00515 -0.00309 -0.00310
B8 0.00005 -0.00020 -0.00426
O1 -0.00337 0.00179 0.00006
O2 0.00199 -0.00058 0.00051
O3 0.00256 -0.00051 -0.00055
O4 -0.00432 -0.00069 0.00419
O5 -0.00528 -0.00100 0.00153
O6 0.10705 -0.03613 -0.08718
O7 0.00424 -0.00256 -0.00077
O8 0.08280 -0.05604 0.00141
O9 -0.00124 0.00419 -0.00257
O10 -0.00189 0.00251 -0.00046
O11 -0.00922 0.00081 0.00213
O12 0.00234 0.00167 -0.00368
O13 -0.00302 0.00052 -0.00178
O14 0.08889 0.02604 -0.03587
O15 -0.01265 0.00219 0.00027
O16 0.00028 0.00693 0.00052
O17 -0.00116 0.00250 0.00031
O18 -0.00019 0.00139 0.00284
O19 0.00244 0.00094 -0.00002
O20 -0.00295 0.00191 0.00092
O21 0.00422 0.00162 0.00331
O22 0.00144 -0.00338 0.00142
O23 -0.00290 0.00403 0.00379
O24 0.00204 -0.00180 0.00224
Sb1 0.00622 -0.00584 0.00798
Sb2 0.00164 0.00175 0.00128
Sb3 0.02259 0.02976 -0.02757
Sb4 0.00513 -0.01493 -0.01795
Sb5 0.00965 0.00540 -0.01087
Lu1 0.00019 -0.01485 -0.00282
Lu2 0.00138 0.00558 0.00047
Lu3 -0.00906 -0.00779 0.01117

B3 moved by -0.01500 0.00001 0.00001; energy -91634.551633
B1 -0.01493 0.00663 0.00192
B2 -0.00094 0.00522 0.00195
B3 0.30211 -0.06540 -0.14526
B4 0.00668 -0.00225 -0.00159
B5 0.00314 -0.00397 0.00397
B6 -0.00037 -0.00079 0.00705
B7 -0.00441 0.00159 0.00285
B8 0.00056 -0.00218 -0.00273
O1 0.00125 -0.00011 -0.00305
O2 -0.00336 0.00129 0.00140
O3 -0.00088 0.00095 0.00010
O4 0.00278 0.00119 -0.00427
O5 0.00585 -0.00010 -0.00292
O6 -0.10479 0.03257 0.07802
O7 -0.00214 0.00188 0.00160
O8 -0.08322 0.06005 0.00025
O9 0.00167 -0.00491 0.00158
O10 0.00268 -0.00486 -0.00176
O11 0.01166 -0.00377 0.00040
O12 -0.00152 0.00230 0.00138
O13 0.00254 -0.00313 0.00082
O14 -0.08906 -0.02204 0.03168
O15 0.01146 -0.00006 0.00436
O16 -0.00465 -0.00761 0.00060
O17 0.00293 -0.00423 -0.00010
O18 -0.00095 0.00309 0.00059
O19 -0.00203 -0.00033 -0.00165
O20 0.00452 -0.00090 -0.00404
O21 -0.00255 -0.00010 -0.00456
O22 -0.00093 -0.00030 0.00070
O23 0.00151 0.00077 -0.00279
O24 -0.00523 0.00129 -0.00233
Sb1 -0.00731 0.00428 -0.00795
Sb2 -0.00385 0.00081 -0.00276
Sb3 -0.02152 -0.02926 0.02989
Sb4 -0.00216 0.01548 0.01516
Sb5 -0.00924 -0.00246 0.01137
Lu1 -0.00112 0.01611 0.00415
Lu2 -0.00119 -0.00558 -0.00189
Lu3 0.00704 0.00884 -0.01213

B3 moved by 0.00460 0.01428 0.00000; energy -91634.549232
B1 0.00507 -0.00473 -0.00385
B2 -0.00277 0.01428 -0.00020
B3 -0.02845 -0.64605 0.15023
B4 0.00822 0.01157 -0.00689
B5 -0.00061 -0.01081 0.00708
B6 0.00084 -0.00630 0.00493
B7 -0.00759 0.00793 -0.00535
B8 0.00343 0.00635 -0.00862
O1 -0.00087 0.00192 -0.00215
O2 -0.00414 -0.00390 0.00672
O3 0.00025 0.00525 -0.00258
O4 0.00229 -0.00194 0.00115
O5 0.00380 0.00420 -0.00340
O6 0.01241 0.10642 0.03868
O7 -0.00193 -0.00516 0.00339
O8 -0.03069 0.30182 -0.00798
O9 0.00678 -0.01145 -0.00311
O10 0.00157 -0.00623 -0.00298
O11 -0.00524 0.00137 -0.00016
O12 -0.00358 -0.00602 0.00017
O13 0.00805 -0.00802 0.00120
O14 0.04713 0.20649 -0.17211
O15 -0.00235 0.00874 0.00095
O16 -0.00781 -0.01484 0.00218
O17 0.00472 -0.01297 0.00070
O18 -0.00126 -0.00160 0.00826
O19 -0.00229 -0.00699 0.00407
O20 0.00016 0.00526 -0.00113
O21 -0.00082 0.00628 -0.00108
O22 -0.00134 -0.00692 0.00350
O23 0.00132 0.00845 -0.00001
O24 -0.00787 0.00674 -0.00891
Sb1 -0.01148 0.00082 -0.01345
Sb2 0.00247 0.00090 -0.00027
Sb3 0.01643 -0.01688 -0.02829
Sb4 -0.00563 0.03230 0.05030
Sb5 0.03416 0.01111 -0.00951
Lu1 -0.00647 0.01471 0.01174
Lu2 0.00267 0.00091 0.00290
Lu3 -0.02854 0.00697 -0.01611

B3 moved by -0.00460 -0.01428 0.00000; energy -91634.549383
B1 -0.00380 0.00477 -0.00282
B2 0.00439 -0.01149 0.00361
B3 0.03676 0.61806 -0.16153
B4 -0.00641 -0.01459 0.00867
B5 -0.00237 0.00753 -0.00346
B6 0.00177 -0.00001 0.00183
B7 0.00834 -0.00940 0.00501
B8 -0.00282 -0.00871 0.00165
O1 -0.00125 -0.00029 -0.00084
O2 0.00283 0.00465 -0.00486
O3 0.00142 -0.00482 0.00208
O4 -0.00387 0.00239 -0.00116
O5 -0.00318 -0.00513 0.00178
O6 -0.01010 -0.10700 -0.04262
O7 0.00393 0.00453 -0.00259
O8 0.01963 -0.26810 0.01031
O9 -0.00647 0.01070 0.00215
O10 -0.00083 0.00394 0.00075
O11 0.00774 -0.00452 0.00266
O12 0.00449 0.01003 -0.00236
O13 -0.00851 0.00544 -0.00209
O14 -0.04933 -0.21033 0.18525
O15 0.00165 -0.00651 0.00379
O16 0.00349 0.01406 -0.00108
O17 -0.00299 0.01118 -0.00062
O18 0.00014 0.00607 -0.00484
O19 0.00268 0.00754 -0.00567
O20 0.00148 -0.00425 -0.00189
O21 0.00246 -0.00475 -0.00014
O22 0.00182 0.00327 -0.00142
O23 -0.00272 -0.00357 0.00102
O24 0.00463 -0.00720 0.00875
Sb1 0.01040 -0.00256 0.01377
Sb2 -0.00482 0.00177 -0.00120
Sb3 -0.01494 0.01668 0.03075
Sb4 0.00800 -0.03122 -0.05254
Sb5 -0.03392 -0.00788 0.00984
Lu1 0.00582 -0.01346 -0.01057
Lu2 -0.00242 -0.00119 -0.00440
Lu3 0.02695 -0.00566 0.01502

B3 moved by 0.00448 0.00335 0.01392; energy -91634.549862
B1 0.00085 0.00118 -0.02104
B2 0.00005 0.00270 -0.00286
B3 0.05952 -0.01874 -0.59427
B4 0.00430 -0.00078 -0.00711
B5 0.00089 -0.00387 0.01448
B6 -0.00167 0.00218 0.01409
B7 -0.00561 -0.00121 0.01244
B8 -0.00082 -0.00425 0.00431
O1 0.00411 -0.00210 -0.00879
O2 -0.00164 0.00419 -0.00283
O3 -0.00084 -0.00021 -0.00489
O4 0.00758 0.00459 -0.01276
O5 0.01100 -0.00209 0.00800
O6 -0.03158 0.09356 0.20812
O7 0.00022 0.00047 0.00617
O8 0.00875 0.05643 0.07732
O9 0.00017 -0.00109 0.00800
O10 0.00135 0.00003 0.00171
O11 0.00266 -0.00273 0.00752
O12 -0.00306 -0.00222 0.00411
O13 0.00328 -0.00342 0.00245
O14 -0.00166 -0.11728 0.25121
O15 -0.00999 0.00031 0.01167
O16 -0.00587 0.00045 0.00500
O17 0.00234 -0.00095 -0.00379
O18 -0.00006 0.00292 -0.00385
O19 0.00889 0.00630 -0.00823
O20 0.00357 -0.00552 -0.00798
O21 -0.00291 -0.00126 -0.01009
O22 0.00042 0.00214 -0.00422
O23 0.00185 -0.00081 -0.00909
O24 -0.00398 -0.00092 -0.00702
Sb1 0.00185 -0.00871 0.00086
Sb2 0.00127 0.00564 0.00191
Sb3 -0.03930 -0.04871 0.02123
Sb4 -0.00839 0.03068 0.01347
Sb5 -0.03292 -0.00240 0.00338
Lu1 -0.00503 0.03038 0.00833
Lu2 0.00378 0.00225 0.00248
Lu3 0.02662 -0.01712 0.02053

B3 moved by -0.00448 -0.00335 -0.01392; energy -91634.549750
B1 0.00053 -0.00122 0.01429
B2 0.00157 0.00007 0.00633
B3 -0.06867 0.03631 0.60878
B4 -0.00251 -0.00228 0.00894
B5 -0.00389 0.00066 -0.01095
B6 0.00428 -0.00848 -0.00739
B7 0.00640 -0.00029 -0.01281
B8 0.00144 0.00185 -0.01134
O1 -0.00625 0.00374 0.00583
O2 0.00031 -0.00346 0.00471
O3 0.00260 0.00064 0.00441
O4 -0.00920 -0.00411 0.01277
O5 -0.01040 0.00111 -0.00955
O6 0.04494 -0.10275 -0.23148
O7 0.00186 -0.00110 -0.00539
O8 -0.01018 -0.05406 -0.07659
O9 0.00016 0.00040 -0.00899
O10 -0.00060 -0.00236 -0.00395
O11 -0.00025 -0.00036 -0.00505
O12 0.00392 0.00626 -0.00643
O13 -0.00375 0.00085 -0.00337
O14 -0.00394 0.10803 -0.24258
O15 0.00910 0.00186 -0.00685
O16 0.00149 -0.00120 -0.00388
O17 -0.00062 -0.00080 0.00397
O18 -0.00105 0.00162 0.00718
O19 -0.00868 -0.00577 0.00664
O20 -0.00196 0.00657 0.00495
O21 0.00456 0.00282 0.00894
O22 0.00008 -0.00579 0.00635
O23 -0.00326 0.00564 0.01005
O24 0.00079 0.00034 0.00695
Sb1 -0.00303 0.00714 -0.00063
Sb2 -0.00361 -0.00304 -0.00327
Sb3 0.04084 0.04913 -0.01841
Sb4 0.01081 -0.02973 -0.01635
Sb5 0.03344 0.00556 -0.00317
Lu1 0.00436 -0.02937 -0.00705
Lu2 -0.00352 -0.00243 -0.00402
Lu3 -0.02810 0.01801 -0.02160

B4 moved by 0.01500 -0.00001 -0.00001; energy -91634.548563
B1 0.01103 -0.00568 -0.00414
B2 0.01772 -0.00287 0.00316
B3 -0.00676 0.00819 0.00592
B4 -0.71306 0.20699 0.06639
B5 -0.00307 0.00067 0.00029
B6 0.00479 -0.00934 -0.00363
B7 0.00816 -0.00242 -0.00727
B8 -0.00583 0.00308 0.00190
O1 -0.00366 0.00221 0.00240
O2 0.00454 -0.00103 -0.00155
O3 0.00431 0.00005 0.00058
O4 -0.00553 0.00073 0.00709
O5 -0.00239 0.00180 -0.00119
O6 0.00687 -0.00046 -0.00891
O7 0.36447 -0.19146 0.04681
O8 0.00461 -0.01346 -0.00623
O9 -0.01015 -0.00282 -0.00152
O10 -0.00578 0.00187 0.00133
O11 -0.00562 0.00350 -0.00116
O12 0.08733 0.00092 0.00356
O13 -0.01722 0.00050 -0.00306
O14 0.00475 -0.00537 -0.00237
O15 -0.00322 0.01024 0.00187
O16 0.21024 -0.00394 -0.09380
O17 -0.00113 0.00097 0.00616
O18 0.00287 -0.00206 0.00043
O19 -0.00574 0.00104 0.00324
O20 -0.01272 0.01272 0.00365
O21 0.00338 -0.00099 -0.00055
O22 0.00217 -0.00801 -0.00899
O23 -0.00647 0.01173 0.00443
O24 0.00783 -0.00253 0.00122
Sb1 0.00283 -0.00270 -0.00153
Sb2 0.00135 -0.00963 0.01665
Sb3 -0.00808 -0.01921 -0.01088
Sb4 0.02347 0.04359 -0.02607
Sb5 0.00656 -0.02984 -0.00912
Lu1 0.01091 0.02063 -0.02559
Lu2 0.02550 -0.02329 0.03633
Lu3 0.00073 0.00568 0.00416

B4 moved by -0.01500 0.00001 0.00001; energy -91634.548575
B1 -0.00973 0.00573 -0.00247
B2 -0.01605 0.00564 0.00023
B3 0.00482 -0.01090 -0.00055
B4 0.70700 -0.18509 -0.08897
B5 0.00002 -0.00394 0.00336
B6 -0.00219 0.00305 0.01036
B7 -0.00740 0.00093 0.00696
B8 0.00642 -0.00538 -0.00883
O1 0.00150 -0.00055 -0.00535
O2 -0.00587 0.00175 0.00344
O3 -0.00266 0.00048 -0.00116
O4 0.00401 -0.00024 -0.00713
O5 0.00297 -0.00284 -0.00043
O6 -0.00447 -0.00127 0.00419
O7 -0.33463 0.16738 -0.04082
O8 -0.00611 0.01759 0.00760
O9 0.01042 0.00200 0.00054
O10 0.00650 -0.00413 -0.00350
O11 0.00811 -0.00663 0.00368
O12 -0.08661 0.00139 -0.00371
O13 0.01678 -0.00308 0.00212
O14 -0.00629 0.00752 0.00079
O15 0.00253 -0.00811 0.00287
O16 -0.23443 0.00320 0.11168
O17 0.00287 -0.00275 -0.00598
O18 -0.00405 0.00650 0.00282
O19 0.00606 -0.00041 -0.00484
O20 0.01436 -0.01169 -0.00669
O21 -0.00169 0.00256 -0.00068
O22 -0.00167 0.00432 0.01098
O23 0.00506 -0.00696 -0.00339
O24 -0.01103 0.00211 -0.00143
Sb1 -0.00401 0.00094 0.00162
Sb2 -0.00315 0.01238 -0.01818
Sb3 0.00940 0.01968 0.01382
Sb4 -0.02111 -0.04324 0.02409
Sb5 -0.00622 0.03295 0.00933
Lu1 -0.01189 -0.01924 0.02652
Lu2 -0.02518 0.02271 -0.03767
Lu3 -0.00237 -0.00437 -0.00525

B4 moved by 0.00460 0.01428 0.00000; energy -91634.551041
B1 -0.00273 0.00299 -0.00347
B2 -0.00169 -0.00518 0.00581
B3 -0.00198 0.01443 0.00108
B4 -0.03057 -0.39014 0.18236
B5 0.00127 0.00412 -0.00716
B6 0.00019 0.00391 -0.00337
B7 0.00216 -0.00142 -0.00205
B8 -0.00020 -0.01137 -0.00387
O1 0.00369 -0.00393 0.00592
O2 -0.00072 0.00346 -0.00104
O3 -0.00253 -0.00657 0.00576
O4 -0.00267 0.00480 0.00160
O5 0.00242 -0.00419 -0.00004
O6 -0.00106 -0.00880 -0.00280
O7 -0.06453 0.12971 -0.01638
O8 -0.00305 -0.00964 0.00037
O9 0.00012 0.00551 -0.00231
O10 0.00250 0.00148 -0.00385
O11 0.00437 -0.00391 -0.00142
O12 0.03494 0.15223 -0.10163
O13 0.00216 -0.00001 -0.00104
O14 -0.00158 -0.00815 -0.00068
O15 0.00108 -0.00205 0.00192
O16 0.06228 0.07627 -0.03317
O17 -0.00016 0.00043 0.00179
O18 0.00108 0.00923 0.01015
O19 0.00000 0.00296 0.00075
O20 0.00011 0.00036 0.00088
O21 0.00037 -0.00254 0.00470
O22 -0.00051 0.00442 0.00480
O23 0.00074 -0.00257 -0.00036
O24 -0.00193 -0.00672 0.00871
Sb1 0.00016 0.00203 0.00251
Sb2 -0.03894 0.01291 -0.02142
Sb3 -0.00189 0.01466 0.01435
Sb4 0.02398 0.01899 -0.02610
Sb5 -0.00801 -0.00584 0.00658
Lu1 0.02699 -0.00057 -0.01000
Lu2 -0.01035 0.00848 -0.01561
Lu3 0.00452 0.00022 -0.00228

B4 moved by -0.00460 -0.01428 0.00000; energy -91634.551121
B1 0.00404 -0.00297 -0.00309
B2 0.00326 0.00788 -0.00234
B3 0.00013 -0.01713 0.00421
B4 0.03258 0.37743 -0.17044
B5 -0.00431 -0.00734 0.01073
B6 0.00243 -0.01025 0.01006
B7 -0.00138 -0.00009 0.00173
B8 0.00083 0.00901 -0.00316
O1 -0.00586 0.00560 -0.00886
O2 -0.00059 -0.00276 0.00296
O3 0.00419 0.00711 -0.00631
O4 0.00106 -0.00436 -0.00160
O5 -0.00192 0.00325 -0.00161
O6 0.00338 0.00703 -0.00186
O7 0.06793 -0.12833 0.01751
O8 0.00167 0.01368 0.00095
O9 0.00022 -0.00617 0.00132
O10 -0.00172 -0.00378 0.00159
O11 -0.00186 0.00082 0.00391
O12 -0.03548 -0.14184 0.08868
O13 -0.00250 -0.00260 0.00012
O14 -0.00006 0.01024 -0.00104
O15 -0.00179 0.00421 0.00274
O16 -0.06676 -0.07616 0.03462
O17 0.00188 -0.00221 -0.00160
O18 -0.00224 -0.00477 -0.00690
O19 0.00039 -0.00231 -0.00234
O20 0.00154 0.00063 -0.00389
O21 0.00134 0.00408 -0.00589
O22 0.00102 -0.00802 -0.00266
O23 -0.00217 0.00743 0.00153
O24 -0.00132 0.00616 -0.00880
Sb1 -0.00139 -0.00366 -0.00242
Sb2 0.03680 -0.01029 0.01996
Sb3 0.00337 -0.01434 -0.01179
Sb4 -0.02152 -0.01792 0.02402
Sb5 0.00809 0.00885 -0.00628
Lu1 -0.02769 0.00153 0.01110
Lu2 0.01050 -0.00858 0.01393
Lu3 -0.00606 0.00096 0.00120

B4 moved by 0.00448 0.00335 0.01392; energy -91634.551190
B1 0.00326 -0.00174 -0.00667
B2 0.00259 0.00475 -0.00466
B3 -0.00024 -0.00374 -0.00371
B4 -0.09391 0.09694 -0.38096
B5 -0.00461 -0.00672 0.01246
B6 0.00134 -0.00778 0.01105
B7 -0.00202 -0.00061 0.00464
B8 -0.00208 0.00716 0.00772
O1 -0.00440 0.00502 -0.00918
O2 -0.00051 -0.00230 -0.00273
O3 0.00431 0.00687 -0.00919
O4 0.00250 -0.00260 -0.00462
O5 0.00186 -0.00041 0.00164
O6 0.00284 0.00345 -0.00007
O7 0.10086 -0.03822 0.08285
O8 -0.00064 0.00757 0.00567
O9 -0.00081 -0.00300 0.00295
O10 -0.00190 -0.00230 0.00320
O11 -0.00049 -0.00049 0.00589
O12 0.02059 -0.05505 0.14875
O13 0.00145 -0.00117 0.00074
O14 -0.00118 -0.00076 0.00272
O15 -0.00181 0.00457 0.00392
O16 -0.03885 0.01473 0.10069
O17 0.00178 -0.00142 -0.00185
O18 0.00022 -0.00361 -0.00644
O19 0.00217 0.00033 -0.00389
O20 0.00328 -0.00058 -0.00497
O21 0.00084 0.00332 -0.00665
O22 -0.00113 -0.00632 -0.00780
O23 -0.00181 0.00492 -0.00129
O24 -0.00230 0.00624 -0.00916
Sb1 0.00238 -0.00316 -0.00085
Sb2 0.03846 -0.01747 0.03010
Sb3 -0.00456 0.00494 0.00250
Sb4 -0.00824 -0.01977 0.01273
Sb5 -0.00729 0.01808 0.00342
Lu1 -0.02676 0.00041 0.00145
Lu2 0.01394 -0.01452 0.01510
Lu3 0.00091 0.00440 0.00449

B4 moved by -0.00448 -0.00335 -0.01392; energy -91634.551123
B1 -0.00199 0.00178 0.00015
B2 -0.00103 -0.00200 0.00812
B3 -0.00172 0.00118 0.00907
B4 0.09879 -0.10878 0.39336
B5 0.00155 0.00351 -0.00887
B6 0.00129 0.00143 -0.00435
B7 0.00281 -0.00090 -0.00497
B8 0.00265 -0.00948 -0.01462
O1 0.00224 -0.00334 0.00623
O2 -0.00074 0.00308 0.00458
O3 -0.00266 -0.00635 0.00860
O4 -0.00411 0.00306 0.00458
O5 -0.00138 -0.00053 -0.00331
O6 -0.00041 -0.00515 -0.00468
O7 -0.09999 0.03747 -0.08403
O8 -0.00087 -0.00365 -0.00431
O9 0.00119 0.00229 -0.00392
O10 0.00270 -0.00001 -0.00546
O11 0.00301 -0.00263 -0.00338
O12 -0.01945 0.06796 -0.15905
O13 -0.00186 -0.00144 -0.00166
O14 -0.00041 0.00281 -0.00431
O15 0.00114 -0.00247 0.00078
O16 0.03276 -0.01615 -0.09998
O17 -0.00004 -0.00032 0.00202
O18 -0.00131 0.00801 0.00974
O19 -0.00177 0.00029 0.00230
O20 -0.00165 0.00155 0.00195
O21 0.00086 -0.00180 0.00544
O22 0.00154 0.00270 0.00984
O23 0.00037 -0.00008 0.00241
O24 -0.00088 -0.00672 0.00909
Sb1 -0.00364 0.00148 0.00105
Sb2 -0.04085 0.02060 -0.03159
Sb3 0.00597 -0.00471 0.00037
Sb4 0.01082 0.02048 -0.01538
Sb5 0.00740 -0.01484 -0.00325
Lu1 0.02585 0.00071 0.00004
Lu2 -0.01373 0.01408 -0.01688
Lu3 -0.00244 -0.00309 -0.00570

B5 moved by 0.01500 -0.00001 -0.00001; energy -91634.549252
B1 0.00836 -0.00299 -0.00875
B2 0.00387 -0.00337 -0.00543
B3 -0.00563 0.00115 0.00621
B4 -0.00062 0.00189 -0.00275
B5 -0.61734 0.21347 0.10283
B6 0.01872 -0.00583 0.00368
B7 0.00926 -0.00652 -0.00034
B8 -0.00209 0.00524 0.00100
O1 -0.01411 0.00383 -0.00414
O2 0.00317 -0.00223 -0.00243
O3 0.20391 -0.01740 -0.10730
O4 -0.00485 0.00918 -0.00118
O5 -0.00574 0.00045 0.00173
O6 0.00302 -0.00497 -0.00962
O7 0.00430 -0.00298 0.00133
O8 0.00306 -0.00126 0.00007
O9 -0.00478 0.00488 0.00305
O10 -0.00980 0.00923 0.00319
O11 -0.00180 0.00023 0.00698
O12 0.00944 -0.00226 0.00199
O13 -0.00045 -0.00039 0.00252
O14 0.00298 -0.00084 -0.00252
O15 -0.00508 0.00107 0.01168
O16 0.00066 -0.00084 0.00228
O17 -0.00489 0.00405 -0.00257
O18 0.00963 -0.00789 -0.00561
O19 -0.00562 0.00405 0.00008
O20 -0.00452 0.00303 0.00152
O21 0.28609 -0.19209 0.02948
O22 0.00520 -0.00347 -0.00346
O23 -0.00889 -0.00179 -0.00176
O24 0.08938 -0.00380 0.00808
Sb1 0.00062 -0.02758 -0.00481
Sb2 0.01853 0.04412 -0.02640
Sb3 0.00438 0.00557 0.00861
Sb4 0.00111 -0.00790 0.01188
Sb5 0.00519 0.00002 -0.00432
Lu1 0.01644 -0.01421 0.02780
Lu2 0.00694 0.01754 -0.02162
Lu3 -0.01804 -0.01842 -0.02098

B5 moved by -0.01500 0.00001 0.00001; energy -91634.549297
B1 -0.00705 0.00301 0.00216
B2 -0.00227 0.00621 0.00884
B3 0.00363 -0.00370 -0.00074
B4 0.00246 -0.00495 0.00454
B5 0.61445 -0.19625 -0.12062
B6 -0.01595 -0.00052 0.00298
B7 -0.00852 0.00503 0.00005
B8 0.00269 -0.00776 -0.00800
O1 0.01189 -0.00210 0.00115
O2 -0.00445 0.00303 0.00431
O3 -0.21829 0.01964 0.12353
O4 0.00330 -0.00876 0.00118
O5 0.00623 -0.00142 -0.00334
O6 -0.00061 0.00316 0.00480
O7 -0.00223 0.00238 -0.00058
O8 -0.00459 0.00521 0.00129
O9 0.00515 -0.00565 -0.00404
O10 0.01052 -0.01149 -0.00541
O11 0.00432 -0.00338 -0.00445
O12 -0.00857 0.00629 -0.00432
O13 0.00007 -0.00223 -0.00342
O14 -0.00459 0.00294 0.00089
O15 0.00445 0.00107 -0.00696
O16 -0.00518 0.00001 -0.00123
O17 0.00659 -0.00580 0.00272
O18 -0.01068 0.01254 0.00889
O19 0.00605 -0.00348 -0.00173
O20 0.00614 -0.00199 -0.00449
O21 -0.26824 0.17304 -0.02865
O22 -0.00468 -0.00013 0.00559
O23 0.00737 0.00653 0.00284
O24 -0.09275 0.00145 -0.00581
Sb1 -0.00168 0.02581 0.00494
Sb2 -0.02108 -0.04168 0.02563
Sb3 -0.00302 -0.00516 -0.00573
Sb4 0.00202 0.00867 -0.01468
Sb5 -0.00495 0.00306 0.00449
Lu1 -0.01724 0.01514 -0.02632
Lu2 -0.00699 -0.01760 0.01980
Lu3 0.01632 0.01982 0.01991

B5 moved by 0.00460 0.01428 0.00000; energy -91634.550594
B1 0.00182 -0.00047 -0.00462
B2 -0.00039 0.00937 -0.00513
B3 -0.00017 -0.01042 0.00307
B4 0.00264 0.00457 -0.00742
B5 0.00105 -0.46168 0.17794
B6 -0.00508 -0.01255 0.00738
B7 -0.00394 0.00401 -0.00035
B8 0.00250 0.01663 -0.00346
O1 0.00522 0.00238 -0.00181
O2 -0.00165 -0.00927 -0.00020
O3 0.04932 0.07472 -0.02588
O4 0.00107 -0.00395 -0.00039
O5 -0.00113 0.00155 -0.00060
O6 0.00072 0.00401 0.00009
O7 0.00108 -0.00475 0.00603
O8 0.00039 0.00849 0.00754
O9 0.00247 -0.00468 0.00033
O10 0.00104 -0.00031 0.00127
O11 -0.00016 -0.00036 0.00267
O12 -0.00045 -0.00404 0.00744
O13 0.00644 -0.00803 0.00844
O14 -0.00242 0.00558 -0.00442
O15 -0.00254 0.00657 0.00272
O16 -0.00477 -0.00648 0.00551
O17 0.00400 -0.00465 -0.00194
O18 -0.00487 -0.01002 0.00287
O19 0.00276 -0.00323 -0.00086
O20 0.00471 0.00396 -0.00463
O21 -0.08284 0.17504 -0.01105
O22 -0.00191 -0.01150 -0.00040
O23 -0.00094 0.00888 -0.00062
O24 0.03300 0.16948 -0.11917
Sb1 -0.00977 -0.00512 0.00873
Sb2 0.02342 0.01597 -0.02833
Sb3 0.00632 0.00008 0.00185
Sb4 -0.03757 0.01063 -0.02347
Sb5 -0.00022 0.00421 0.00207
Lu1 -0.01142 0.00890 -0.01681
Lu2 0.02564 0.00057 -0.01227
Lu3 -0.00337 0.02591 0.02788

B5 moved by -0.00460 -0.01428 0.00000; energy -91634.550688
B1 -0.00052 0.00049 -0.00197
B2 0.00198 -0.00652 0.00853
B3 -0.00180 0.00788 0.00227
B4 -0.00080 -0.00758 0.00915
B5 -0.01032 0.45335 -0.16254
B6 0.00765 0.00608 -0.00063
B7 0.00470 -0.00547 0.00003
B8 -0.00177 -0.01917 -0.00367
O1 -0.00727 -0.00068 -0.00113
O2 0.00041 0.01001 0.00191
O3 -0.04658 -0.07376 0.02478
O4 -0.00266 0.00444 0.00033
O5 0.00162 -0.00247 -0.00100
O6 0.00168 -0.00576 -0.00482
O7 0.00101 0.00413 -0.00524
O8 -0.00192 -0.00456 -0.00620
O9 -0.00208 0.00393 -0.00127
O10 -0.00030 -0.00201 -0.00350
O11 0.00267 -0.00280 -0.00015
O12 0.00131 0.00796 -0.00969
O13 -0.00687 0.00542 -0.00935
O14 0.00089 -0.00350 0.00290
O15 0.00185 -0.00441 0.00200
O16 0.00028 0.00567 -0.00444
O17 -0.00223 0.00290 0.00210
O18 0.00380 0.01460 0.00037
O19 -0.00238 0.00378 -0.00078
O20 -0.00303 -0.00294 0.00157
O21 0.09106 -0.17542 0.01077
O22 0.00231 0.00785 0.00260
O23 -0.00054 -0.00398 0.00171
O24 -0.03780 -0.16345 0.10742
Sb1 0.00835 0.00332 -0.00838
Sb2 -0.02595 -0.01282 0.02748
Sb3 -0.00488 0.00016 0.00101
Sb4 0.04049 -0.01005 0.02082
Sb5 0.00039 -0.00102 -0.00188
Lu1 0.01059 -0.00770 0.01802
Lu2 -0.02533 -0.00095 0.01044
Lu3 0.00202 -0.02495 -0.02956

B5 moved by 0.00448 0.00335 0.01392; energy -91634.550955
B1 -0.00233 0.00083 0.00275
B2 0.00057 -0.00325 0.01093
B3 -0.00390 0.00295 0.01559
B4 -0.00045 -0.00756 0.01122
B5 -0.03310 0.06405 -0.42666
B6 0.00276 -0.00161 -0.00224
B7 0.00181 -0.00234 -0.00141
B8 0.00247 -0.00496 -0.01009
O1 0.00071 0.00078 0.00047
O2 -0.00159 -0.00074 0.00542
O3 -0.04935 0.02552 0.12182
O4 -0.00203 0.00189 0.00107
O5 0.00200 -0.00078 -0.00440
O6 -0.00111 -0.00470 -0.01113
O7 0.00004 0.00360 -0.00634
O8 -0.00062 -0.00177 -0.00658
O9 -0.00002 0.00168 -0.00225
O10 0.00387 -0.00359 -0.00532
O11 0.00245 -0.00276 -0.00156
O12 -0.00352 0.00830 -0.01012
O13 -0.00425 0.00458 -0.00924
O14 -0.00294 -0.00239 -0.00799
O15 0.00414 -0.00351 -0.00328
O16 -0.00025 0.00524 -0.00721
O17 0.00011 0.00040 0.00395
O18 0.00017 0.00959 0.00754
O19 -0.00104 0.00185 0.00103
O20 -0.00102 -0.00146 0.00191
O21 0.06348 -0.01521 0.08830
O22 0.00183 0.00493 0.00515
O23 -0.00082 0.00100 0.00356
O24 0.01993 -0.07359 0.17211
Sb1 -0.00606 0.01803 0.00448
Sb2 -0.01208 -0.02292 0.01565
Sb3 0.00443 0.00517 0.00346
Sb4 0.04168 -0.01734 0.02740
Sb5 0.00375 0.00082 -0.00013
Lu1 0.00753 -0.00825 0.00655
Lu2 -0.02637 -0.00450 0.00462
Lu3 -0.01083 0.02201 0.00101

B5 moved by -0.00448 -0.00335 -0.01392; energy -91634.550891
B1 0.00367 -0.00083 -0.00937
B2 0.00104 0.00608 -0.00753
B3 0.00189 -0.00544 -0.01014
B4 0.00229 0.00455 -0.00947
B5 0.03647 -0.07868 0.43920
B6 -0.00020 -0.00478 0.00896
B7 -0.00108 0.00086 0.00113
B8 -0.00182 0.00260 0.00303
O1 -0.00286 0.00091 -0.00341
O2 0.00029 0.00140 -0.00353
O3 0.04694 -0.02548 -0.12105
O4 0.00048 -0.00149 -0.00107
O5 -0.00150 -0.00016 0.00282
O6 0.00335 0.00284 0.00630
O7 0.00204 -0.00424 0.00711
O8 -0.00081 0.00564 0.00797
O9 0.00038 -0.00242 0.00125
O10 -0.00316 0.00124 0.00310
O11 0.00006 -0.00035 0.00408
O12 0.00447 -0.00428 0.00790
O13 0.00386 -0.00720 0.00831
O14 0.00147 0.00458 0.00645
O15 -0.00487 0.00568 0.00799
O16 -0.00425 -0.00608 0.00825
O17 0.00164 -0.00216 -0.00378
O18 -0.00133 -0.00510 -0.00426
O19 0.00147 -0.00128 -0.00269
O20 0.00271 0.00246 -0.00496
O21 -0.06442 0.01865 -0.09076
O22 -0.00134 -0.00857 -0.00303
O23 -0.00062 0.00387 -0.00242
O24 -0.02248 0.08303 -0.18102
Sb1 0.00474 -0.01958 -0.00435
Sb2 0.00955 0.02556 -0.01705
Sb3 -0.00290 -0.00473 -0.00077
Sb4 -0.03910 0.01841 -0.03007
Sb5 -0.00361 0.00231 0.00039
Lu1 -0.00830 0.00915 -0.00531
Lu2 0.02646 0.00426 -0.00605
Lu3 0.00940 -0.02124 -0.00212

B6 moved by 0.01500 -0.00001 -0.00001; energy -91634.551910
B1 -0.00205 0.00133 -0.00409
B2 0.00058 0.00133 0.00227
B3 0.00069 -0.00235 -0.00081
B4 0.00445 -0.00383 0.00032
B5 0.01557 -0.01357 0.00067
B6 -0.26572 0.15395 0.00350
B7 -0.00372 -0.00206 0.00161
B8 0.00124 -0.00375 -0.00433
O1 0.08818 -0.03941 0.03192
O2 -0.00217 0.00089 0.00155
O3 -0.00899 0.00242 0.00242
O4 0.00251 0.00308 0.00032
O5 0.00378 -0.00367 0.00104
O6 -0.00047 -0.00215 0.00221
O7 -0.00047 0.00312 0.00031
O8 -0.00345 0.00376 0.00415
O9 0.00111 -0.00077 -0.00192
O10 0.00038 0.00005 -0.00197
O11 0.00288 -0.00174 0.00504
O12 0.00195 0.00231 -0.00075
O13 0.00197 -0.00209 -0.00119
O14 -0.00305 0.00046 0.00101
O15 0.00454 0.00054 0.00197
O16 -0.00463 0.00016 0.00256
O17 0.00168 -0.00111 -0.00068
O18 -0.00371 0.00360 0.00254
O19 0.00322 0.00154 -0.00222
O20 0.07504 -0.01081 -0.03010
O21 -0.01506 0.00007 -0.00033
O22 -0.00147 0.00014 0.00134
O23 0.09279 -0.07305 -0.00372
O24 -0.00809 0.00355 -0.00425
Sb1 0.00169 -0.00082 -0.00019
Sb2 0.01029 -0.00539 0.00583
Sb3 0.00100 -0.00829 -0.02044
Sb4 0.01045 0.00309 -0.00591
Sb5 0.00129 -0.01321 -0.01194
Lu1 -0.01054 0.00978 -0.00970
Lu2 0.00533 -0.01164 0.02687
Lu3 0.00100 0.00453 0.00509

B6 moved by -0.01500 0.00001 0.00001; energy -91634.551866
B1 0.00346 -0.00135 -0.00252
B2 0.00103 0.00152 0.00112
B3 -0.00264 -0.00030 0.00620
B4 -0.00254 0.00078 0.00141
B5 -0.01909 0.01099 0.00273
B6 0.26908 -0.16589 0.00344
B7 0.00446 0.00061 -0.00191
B8 -0.00061 0.00127 -0.00269
O1 -0.09215 0.04334 -0.03713
O2 0.00084 -0.00013 0.00031
O3 0.01087 -0.00210 -0.00312
O4 -0.00408 -0.00252 -0.00036
O5 -0.00317 0.00271 -0.00265
O6 0.00274 0.00032 -0.00694
O7 0.00250 -0.00369 0.00054
O8 0.00190 0.00027 -0.00264
O9 -0.00077 0.00001 0.00098
O10 0.00040 -0.00245 -0.00019
O11 -0.00044 -0.00148 -0.00273
O12 -0.00115 0.00169 -0.00154
O13 -0.00227 -0.00052 0.00029
O14 0.00154 0.00170 -0.00258
O15 -0.00530 0.00162 0.00282
O16 0.00011 -0.00116 -0.00144
O17 0.00007 -0.00072 0.00083
O18 0.00269 0.00102 0.00078
O19 -0.00292 -0.00100 0.00059
O20 -0.07415 0.01195 0.02885
O21 0.01763 0.00153 -0.00077
O22 0.00191 -0.00372 0.00076
O23 -0.09327 0.08058 0.00543
O24 0.00493 -0.00427 0.00437
Sb1 -0.00290 -0.00071 0.00039
Sb2 -0.01270 0.00783 -0.00688
Sb3 0.00047 0.00860 0.02290
Sb4 -0.00781 -0.00234 0.00315
Sb5 -0.00128 0.01672 0.01230
Lu1 0.01014 -0.00882 0.01125
Lu2 -0.00486 0.01167 -0.02879
Lu3 -0.00268 -0.00357 -0.00654

B6 moved by 0.00460 0.01428 0.00000; energy -91634.549359
B1 0.00508 -0.00671 0.00486
B2 0.00041 0.00820 -0.00265
B3 -0.00271 -0.00405 0.00842
B4 -0.00389 0.00678 -0.00431
B5 0.00122 -0.01378 0.00595
B6 0.07380 -0.65825 0.11790
B7 0.00370 0.01170 -0.00498
B8 -0.00198 0.00979 -0.00157
O1 -0.01445 0.26349 -0.18302
O2 0.00300 -0.00406 0.00056
O3 -0.00071 0.00561 -0.00161
O4 -0.00582 -0.01124 0.00047
O5 -0.00779 0.00855 -0.01255
O6 0.00484 0.00631 -0.00855
O7 0.00463 -0.01138 0.00169
O8 0.00159 0.00376 -0.00102
O9 0.00025 -0.00298 0.00391
O10 0.00119 -0.00685 0.00073
O11 -0.00522 0.00503 0.00047
O12 0.00783 -0.00287 0.00635
O13 -0.00102 -0.00339 0.00473
O14 0.00229 0.00432 -0.00516
O15 -0.00134 0.00482 -0.00186
O16 -0.00233 -0.00517 0.00231
O17 0.00010 -0.00561 0.00097
O18 0.00117 -0.00475 -0.00208
O19 -0.00194 -0.00564 -0.00001
O20 0.01170 0.08105 0.02636
O21 -0.01036 0.00991 -0.00343
O22 0.00369 -0.01117 0.00203
O23 -0.04325 0.25604 0.02456
O24 -0.00095 0.00494 -0.00403
Sb1 -0.00048 0.00320 0.00230
Sb2 -0.02889 -0.00047 -0.00664
Sb3 -0.00447 0.02926 0.05928
Sb4 0.00677 0.00289 -0.00617
Sb5 -0.00892 0.02148 0.03089
Lu1 0.02604 0.01314 -0.02560
Lu2 -0.01651 -0.00647 -0.03168
Lu3 0.00374 0.00454 0.00219

B6 moved by -0.00460 -0.01428 0.00000; energy -91634.549491
B1 -0.00372 0.00668 -0.01134
B2 0.00118 -0.00534 0.00606
B3 0.00074 0.00142 -0.00298
B4 0.00575 -0.00977 0.00601
B5 -0.00435 0.01076 -0.00240
B6 -0.06647 0.63917 -0.13434
B7 -0.00294 -0.01325 0.00465
B8 0.00262 -0.01217 -0.00542
O1 0.01808 -0.27288 0.19636
O2 -0.00434 0.00479 0.00134
O3 0.00253 -0.00517 0.00105
O4 0.00430 0.01179 -0.00052
O5 0.00837 -0.00957 0.01081
O6 -0.00246 -0.00815 0.00374
O7 -0.00255 0.01075 -0.00085
O8 -0.00311 0.00024 0.00247
O9 0.00010 0.00221 -0.00490
O10 -0.00046 0.00450 -0.00296
O11 0.00768 -0.00823 0.00190
O12 -0.00685 0.00681 -0.00856
O13 0.00064 0.00079 -0.00563
O14 -0.00384 -0.00220 0.00356
O15 0.00058 -0.00269 0.00653
O16 -0.00214 0.00423 -0.00121
O17 0.00158 0.00385 -0.00081
O18 -0.00225 0.00923 0.00538
O19 0.00224 0.00620 -0.00155
O20 -0.00999 -0.07911 -0.02727
O21 0.01235 -0.00850 0.00231
O22 -0.00320 0.00757 0.00004
O23 0.03138 -0.22843 -0.01890
O24 -0.00233 -0.00551 0.00395
Sb1 -0.00063 -0.00486 -0.00210
Sb2 0.02638 0.00314 0.00527
Sb3 0.00545 -0.02851 -0.05618
Sb4 -0.00399 -0.00227 0.00352
Sb5 0.00952 -0.01804 -0.03103
Lu1 -0.02705 -0.01204 0.02732
Lu2 0.01669 0.00591 0.03016
Lu3 -0.00547 -0.00335 -0.00347

B6 moved by 0.00448 0.00335 0.01392; energy -91634.549124
B1 0.00644 -0.00408 0.01692
B2 0.00231 -0.00208 0.01064
B3 -0.00440 0.00042 0.01445
B4 -0.00588 -0.00453 0.01036
B5 0.00340 -0.00345 -0.00410
B6 -0.04597 0.01208 -0.67118
B7 0.00160 -0.00019 -0.01461
B8 -0.00089 -0.00029 -0.00672
O1 0.05126 -0.14424 0.23464
O2 0.00041 -0.00043 0.00207
O3 -0.00508 -0.00025 0.00366
O4 -0.00184 0.00179 0.00606
O5 -0.00443 -0.00212 -0.01572
O6 0.00665 -0.00509 -0.01290
O7 0.00194 0.00165 -0.00504
O8 0.00026 -0.00090 -0.00319
O9 -0.00180 0.00099 -0.00637
O10 -0.00047 0.00267 -0.00731
O11 -0.00396 -0.00442 -0.01372
O12 -0.00182 0.00578 -0.00846
O13 -0.00066 0.00594 -0.00682
O14 0.00423 0.00177 -0.00606
O15 -0.00594 0.00007 -0.00885
O16 0.00261 -0.00443 -0.00984
O17 0.00041 -0.00069 0.00637
O18 -0.00151 0.00320 0.00504
O19 -0.00723 -0.00778 0.00938
O20 0.00543 0.03828 0.29477
O21 -0.00167 0.00105 0.00864
O22 0.00275 -0.00395 0.00627
O23 0.00615 0.07146 0.08735
O24 0.00038 -0.00231 0.00449
Sb1 0.00126 -0.00154 0.00090
Sb2 0.02700 -0.00292 0.01194
Sb3 -0.00946 0.03274 0.03007
Sb4 -0.01101 -0.00467 -0.00075
Sb5 -0.01159 0.06594 0.01788
Lu1 -0.02716 -0.01394 0.01672
Lu2 0.02376 -0.03745 0.00497
Lu3 0.00456 0.00593 -0.00194

B6 moved by -0.00448 -0.00335 -0.01392; energy -91634.548887
B1 -0.00502 0.00400 -0.02349
B2 -0.00072 0.00489 -0.00728
B3 0.00243 -0.00303 -0.00906
B4 0.00778 0.00153 -0.00869
B5 -0.00641 0.00028 0.00764
B6 0.04248 -0.00117 0.70887
B7 -0.00087 -0.00132 0.01444
B8 0.00152 -0.00212 -0.00026
O1 -0.05295 0.13455 -0.23219
O2 -0.00175 0.00118 -0.00015
O3 0.00679 0.00068 -0.00415
O4 0.00030 -0.00125 -0.00612
O5 0.00500 0.00101 0.01406
O6 -0.00427 0.00328 0.00819
O7 0.00012 -0.00226 0.00592
O8 -0.00173 0.00489 0.00460
O9 0.00219 -0.00172 0.00538
O10 0.00124 -0.00504 0.00518
O11 0.00635 0.00122 0.01609
O12 0.00264 -0.00184 0.00623
O13 0.00023 -0.00857 0.00592
O14 -0.00579 0.00032 0.00448
O15 0.00538 0.00213 0.01363
O16 -0.00708 0.00362 0.01097
O17 0.00133 -0.00108 -0.00625
O18 0.00040 0.00129 -0.00170
O19 0.00760 0.00841 -0.01110
O20 0.00271 -0.04335 -0.33282
O21 0.00342 0.00046 -0.00991
O22 -0.00229 0.00034 -0.00423
O23 -0.00823 -0.06632 -0.08696
O24 -0.00365 0.00179 -0.00462
Sb1 -0.00236 -0.00007 -0.00077
Sb2 -0.02923 0.00547 -0.01336
Sb3 0.01040 -0.03202 -0.02757
Sb4 0.01370 0.00520 -0.00176
Sb5 0.01230 -0.06333 -0.01800
Lu1 0.02624 0.01494 -0.01545
Lu2 -0.02390 0.03780 -0.00653
Lu3 -0.00630 -0.00478 0.00080

B7 moved by 0.01500 -0.00001 -0.00001; energy -91634.548939
B1 -0.00168 0.00064 -0.00284
B2 -0.00170 0.00611 0.00726
B3 0.00379 -0.01122 -0.00292
B4 0.00871 -0.00216 -0.00410
B5 0.00736 -0.00900 0.00226
B6 -0.00277 0.00161 0.00482
B7 -0.66174 0.21431 0.14851
B8 0.01475 0.00268 -0.01282
O1 0.00425 -0.00250 -0.00346
O2 -0.01758 -0.00223 0.00524
O3 -0.00206 0.00647 -0.00025
O4 0.27229 -0.04864 -0.18074
O5 0.00593 -0.00115 -0.00106
O6 -0.00724 -0.00328 0.00497
O7 -0.00131 0.00052 0.00530
O8 -0.01238 0.00935 0.00816
O9 0.00506 -0.00491 0.00003
O10 0.01172 -0.01075 -0.00921
O11 0.00581 -0.00033 0.00007
O12 -0.00562 0.00308 0.00182
O13 0.00392 -0.00502 -0.00362
O14 -0.00303 0.00446 0.00019
O15 0.00107 0.00063 0.00188
O16 -0.00666 -0.00200 0.00488
O17 0.26086 -0.14672 0.02496
O18 -0.00532 0.00288 0.00399
O19 0.09067 -0.00399 0.01166
O20 0.00484 -0.00081 -0.00408
O21 -0.00550 0.01107 -0.00313
O22 -0.01003 -0.00304 0.00234
O23 0.00084 -0.00431 -0.00107
O24 -0.00718 0.00355 -0.00178
Sb1 0.02641 -0.01001 0.04674
Sb2 0.00333 -0.00120 0.00092
Sb3 0.02040 0.03427 -0.01744
Sb4 0.00292 -0.01113 -0.02503
Sb5 -0.00159 0.01665 -0.01943
Lu1 -0.01541 -0.02240 -0.01599
Lu2 0.00107 0.00332 0.00129
Lu3 0.01279 -0.01479 0.02170

B7 moved by -0.01500 0.00001 0.00001; energy -91634.548951
B1 0.00300 -0.00064 -0.00367
B2 0.00329 -0.00324 -0.00374
B3 -0.00575 0.00861 0.00832
B4 -0.00685 -0.00086 0.00581
B5 -0.01041 0.00581 0.00129
B6 0.00541 -0.00799 0.00182
B7 0.65784 -0.20101 -0.17551
B8 -0.01418 -0.00504 0.00589
O1 -0.00636 0.00419 0.00053
O2 0.01630 0.00304 -0.00341
O3 0.00375 -0.00610 -0.00021
O4 -0.28912 0.05451 0.20120
O5 -0.00541 0.00017 -0.00057
O6 0.00961 0.00151 -0.00971
O7 0.00335 -0.00115 -0.00446
O8 0.01091 -0.00537 -0.00680
O9 -0.00474 0.00412 -0.00106
O10 -0.01100 0.00846 0.00685
O11 -0.00323 -0.00276 0.00232
O12 0.00641 0.00092 -0.00406
O13 -0.00435 0.00239 0.00265
O14 0.00145 -0.00235 -0.00177
O15 -0.00178 0.00158 0.00279
O16 0.00224 0.00108 -0.00380
O17 -0.23968 0.12628 -0.02076
O18 0.00424 0.00155 -0.00069
O19 -0.08981 0.00330 -0.01107
O20 -0.00312 0.00187 0.00108
O21 0.00718 -0.00958 0.00199
O22 0.01060 -0.00060 -0.00019
O23 -0.00232 0.00914 0.00217
O24 0.00397 -0.00410 0.00167
Sb1 -0.02735 0.00782 -0.04622
Sb2 -0.00556 0.00394 -0.00220
Sb3 -0.01907 -0.03410 0.02037
Sb4 -0.00025 0.01188 0.02257
Sb5 0.00137 -0.01331 0.01949
Lu1 0.01465 0.02344 0.01726
Lu2 -0.00090 -0.00368 -0.00292
Lu3 -0.01430 0.01627 -0.02324

B7 moved by 0.00460 0.01428 0.00000; energy -91634.551373
B1 -0.00180 0.00362 -0.00880
B2 0.00168 -0.00468 -0.00078
B3 -0.00175 0.00503 -0.00103
B4 0.00173 -0.00185 0.00003
B5 -0.00429 0.00264 0.00049
B6 -0.00122 0.01123 0.00155
B7 -0.00749 -0.35063 0.14588
B8 -0.00156 -0.00736 0.00077
O1 -0.00322 -0.00885 -0.00316
O2 0.01009 0.00234 0.00122
O3 0.00171 -0.00203 -0.00032
O4 0.04278 0.07851 -0.01586
O5 -0.00031 -0.00454 0.00424
O6 0.00226 0.00064 -0.00171
O7 0.00026 0.00045 0.00077
O8 0.00310 -0.00165 -0.00114
O9 0.00237 0.00382 0.00480
O10 0.00034 0.00429 0.00443
O11 0.00346 -0.00570 0.00654
O12 -0.00069 0.00328 -0.00035
O13 -0.00078 0.00133 -0.00178
O14 -0.00305 -0.00369 0.00395
O15 -0.00020 -0.00188 0.00466
O16 -0.00325 0.00337 0.00092
O17 -0.05548 0.12181 -0.01007
O18 -0.00139 0.00528 0.00004
O19 0.01544 0.11431 -0.09874
O20 0.00086 -0.00568 -0.00148
O21 0.00434 -0.00290 -0.00224
O22 0.00055 0.00087 -0.00135
O23 -0.00241 -0.00650 0.00141
O24 0.00083 -0.00284 0.00080
Sb1 -0.01388 0.00562 -0.02408
Sb2 0.00302 0.00081 -0.00160
Sb3 0.00758 0.00236 -0.00960
Sb4 -0.00423 0.00799 0.01497
Sb5 0.03475 0.02200 -0.02697
Lu1 -0.01003 0.00320 0.01506
Lu2 0.00131 0.00417 0.00156
Lu3 -0.02140 0.00180 -0.00300

B7 moved by -0.00460 -0.01428 0.00000; energy -91634.551404
B1 0.00313 -0.00365 0.00227
B2 -0.00010 0.00760 0.00414
B3 -0.00023 -0.00765 0.00646
B4 0.00014 -0.00116 0.00168
B5 0.00124 -0.00583 0.00307
B6 0.00382 -0.01749 0.00486
B7 0.00284 0.34798 -0.13718
B8 0.00218 0.00494 -0.00766
O1 0.00096 0.01031 0.00018
O2 -0.01122 -0.00155 0.00067
O3 -0.00002 0.00243 -0.00019
O4 -0.04115 -0.07824 0.01286
O5 0.00081 0.00351 -0.00591
O6 0.00013 -0.00240 -0.00307
O7 0.00179 -0.00109 0.00008
O8 -0.00455 0.00566 0.00258
O9 -0.00203 -0.00461 -0.00581
O10 0.00046 -0.00654 -0.00660
O11 -0.00092 0.00263 -0.00414
O12 0.00146 0.00072 -0.00189
O13 0.00039 -0.00397 0.00093
O14 0.00148 0.00584 -0.00557
O15 -0.00046 0.00410 0.00003
O16 -0.00122 -0.00430 0.00020
O17 0.06023 -0.12357 0.01093
O18 0.00023 -0.00074 0.00330
O19 -0.01616 -0.11219 0.09064
O20 0.00076 0.00673 -0.00139
O21 -0.00260 0.00449 0.00108
O22 -0.00006 -0.00457 0.00341
O23 0.00110 0.01129 -0.00034
O24 -0.00410 0.00230 -0.00092
Sb1 0.01276 -0.00721 0.02407
Sb2 -0.00511 0.00180 0.00028
Sb3 -0.00638 -0.00187 0.01263
Sb4 0.00715 -0.00729 -0.01766
Sb5 -0.03435 -0.01899 0.02673
Lu1 0.00895 -0.00225 -0.01340
Lu2 -0.00126 -0.00441 -0.00324
Lu3 0.01993 -0.00076 0.00187

B7 moved by 0.00448 0.00335 0.01392; energy -91634.550243
B1 0.00535 -0.00529 0.00753
B2 0.00093 0.00501 0.01833
B3 -0.00283 -0.00621 0.01502
B4 -0.00372 -0.00144 0.00638
B5 -0.00034 -0.00241 0.00042
B6 0.00140 -0.00388 -0.01053
B7 0.00399 0.04762 -0.53494
B8 0.00040 0.00017 -0.01091
O1 -0.00408 -0.00443 0.00637
O2 -0.00208 -0.00120 0.00386
O3 -0.00018 0.00205 0.00096
O4 -0.10848 0.05464 0.19484
O5 -0.00365 0.00458 -0.00805
O6 0.00652 0.00462 -0.00930
O7 0.00239 -0.00112 -0.00348
O8 -0.00019 0.00417 -0.00151
O9 -0.00292 -0.00391 -0.01088
O10 -0.00324 -0.00329 -0.01345
O11 -0.00167 0.00277 -0.00906
O12 0.00324 0.00173 -0.00533
O13 -0.00083 -0.00379 -0.00867
O14 0.00592 0.00813 -0.01119
O15 -0.00158 0.00628 -0.00314
O16 0.00187 -0.00408 -0.00308
O17 0.06771 -0.02268 0.08474
O18 0.00226 0.00087 0.00595
O19 0.04963 -0.05387 0.20562
O20 0.00117 0.01041 0.00577
O21 -0.00023 0.00032 0.00483
O22 -0.00159 -0.00218 0.00729
O23 -0.00115 0.00519 0.00674
O24 -0.00082 0.00049 0.00262
Sb1 0.02484 -0.02066 0.02142
Sb2 -0.00060 0.00347 0.00258
Sb3 -0.01143 -0.02448 0.00963
Sb4 -0.00831 0.00853 -0.00722
Sb5 -0.04892 -0.02335 0.01707
Lu1 -0.00356 0.03029 0.02335
Lu2 0.00531 -0.00189 -0.00072
Lu3 0.02949 -0.01118 0.00016

B7 moved by -0.00448 -0.00335 -0.01392; energy -91634.550183
B1 -0.00402 0.00530 -0.01413
B2 0.00059 -0.00209 -0.01487
B3 0.00088 0.00362 -0.00971
B4 0.00558 -0.00155 -0.00471
B5 -0.00271 -0.00079 0.00316
B6 0.00118 -0.00235 0.01715
B7 0.00526 -0.06140 0.54896
B8 0.00019 -0.00257 0.00405
O1 0.00188 0.00599 -0.00924
O2 0.00087 0.00197 -0.00197
O3 0.00188 -0.00167 -0.00142
O4 0.09883 -0.05371 -0.19181
O5 0.00423 -0.00561 0.00646
O6 -0.00422 -0.00654 0.00461
O7 -0.00030 0.00051 0.00429
O8 -0.00130 -0.00019 0.00295
O9 0.00335 0.00309 0.00994
O10 0.00395 0.00108 0.01122
O11 0.00425 -0.00585 0.01142
O12 -0.00242 0.00225 0.00311
O13 0.00044 0.00130 0.00774
O14 -0.00752 -0.00607 0.00967
O15 0.00088 -0.00408 0.00785
O16 -0.00635 0.00318 0.00418
O17 -0.06677 0.02089 -0.08573
O18 -0.00340 0.00365 -0.00265
O19 -0.04891 0.06593 -0.22350
O20 0.00052 -0.00935 -0.00877
O21 0.00194 0.00120 -0.00601
O22 0.00214 -0.00148 -0.00526
O23 -0.00031 -0.00046 -0.00568
O24 -0.00245 -0.00102 -0.00277
Sb1 -0.02573 0.01842 -0.02151
Sb2 -0.00156 -0.00078 -0.00395
Sb3 0.01285 0.02503 -0.00699
Sb4 0.01127 -0.00795 0.00478
Sb5 0.04916 0.02665 -0.01687
Lu1 0.00242 -0.02877 -0.02186
Lu2 -0.00523 0.00156 -0.00081
Lu3 -0.03129 0.01267 -0.00134

B8 moved by 0.01500 -0.00001 -0.00001; energy -91634.550996
B1 0.00408 -0.00101 -0.00860
B2 0.00256 -0.00145 -0.00534
B3 -0.00125 0.00208 0.00075
B4 -0.00519 -0.00004 -0.00010
B5 -0.00396 0.00140 0.00418
B6 0.00224 -0.00589 0.00244
B7 0.01491 -0.00737 -0.00319
B8 -0.38678 -0.00682 0.26536
O1 -0.00227 0.00265 -0.00196
O2 0.11414 0.05887 -0.08056
O3 0.00094 -0.00185 -0.00200
O4 -0.01063 0.00260 -0.00129
O5 0.00079 -0.00395 0.00200
O6 0.00318 -0.00076 -0.00213
O7 0.00467 0.00128 0.00698
O8 0.00147 -0.00027 0.00359
O9 -0.00244 0.00189 0.00435
O10 -0.00451 0.00438 0.00458
O11 -0.00144 -0.00125 0.00022
O12 0.00202 0.00068 -0.00015
O13 -0.00372 -0.00070 0.00245
O14 0.00343 -0.00246 0.00133
O15 -0.00226 0.00195 0.00706
O16 -0.00030 -0.00075 -0.00051
O17 -0.01177 0.00153 -0.00233
O18 0.07214 0.00657 -0.00879
O19 -0.00595 0.00083 -0.00105
O20 -0.00240 0.00432 -0.00100
O21 0.00386 -0.00073 -0.00224
O22 0.16169 -0.07138 -0.14503
O23 -0.00324 0.00621 -0.00246
O24 0.00128 -0.00043 -0.00307
Sb1 0.03299 0.01086 -0.02248
Sb2 -0.00247 -0.00565 -0.00127
Sb3 -0.00791 -0.00673 0.01280
Sb4 0.00362 0.00117 0.00084
Sb5 0.00601 -0.00297 0.00541
Lu1 0.00255 0.00292 0.00101
Lu2 0.00193 -0.02217 -0.00804
Lu3 0.01801 0.03248 -0.02176

B8 moved by -0.01500 0.00001 0.00001; energy -91634.550993
B1 -0.00282 0.00105 0.00203
B2 -0.00097 0.00429 0.00872
B3 -0.00074 -0.00465 0.00464
B4 0.00707 -0.00293 0.00177
B5 0.00082 -0.00461 -0.00054
B6 0.00039 -0.00045 0.00432
B7 -0.01402 0.00588 0.00270
B8 0.38622 0.01448 -0.26784
O1 0.00006 -0.00097 -0.00105
O2 -0.11563 -0.06134 0.08706
O3 0.00083 0.00246 0.00152
O4 0.00888 -0.00217 0.00123
O5 -0.00033 0.00295 -0.00361
O6 -0.00073 -0.00096 -0.00261
O7 -0.00266 -0.00197 -0.00624
O8 -0.00293 0.00423 -0.00213
O9 0.00282 -0.00263 -0.00535
O10 0.00519 -0.00660 -0.00682
O11 0.00403 -0.00189 0.00239
O12 -0.00111 0.00327 -0.00203
O13 0.00334 -0.00190 -0.00335
O14 -0.00510 0.00456 -0.00292
O15 0.00159 0.00019 -0.00237
O16 -0.00418 -0.00012 0.00166
O17 0.01342 -0.00313 0.00237
O18 -0.07351 -0.00475 0.01213
O19 0.00634 -0.00029 -0.00051
O20 0.00413 -0.00340 -0.00205
O21 -0.00211 0.00223 0.00106
O22 -0.15964 0.06354 0.13836
O23 0.00183 -0.00141 0.00355
O24 -0.00455 -0.00007 0.00292
Sb1 -0.03386 -0.01288 0.02309
Sb2 0.00043 0.00808 -0.00041
Sb3 0.00899 0.00689 -0.00997
Sb4 -0.00081 -0.00056 -0.00349
Sb5 -0.00570 0.00618 -0.00526
Lu1 -0.00337 -0.00171 0.00043
Lu2 -0.00185 0.02200 0.00644
Lu3 -0.01977 -0.03088 0.02015

B8 moved by 0.00460 0.01428 0.00000; energy -91634.548875
B1 -0.00627 0.00660 -0.01089
B2 0.00036 -0.00332 -0.00087
B3 -0.00011 0.00697 -0.00308
B4 0.00310 -0.01258 0.01062
B5 0.00390 0.01519 -0.00717
B6 -0.00078 0.00777 0.00193
B7 0.00848 -0.01012 0.00093
B8 -0.12550 -0.66727 0.06109
O1 0.00476 -0.00347 -0.00025
O2 0.08988 0.16296 -0.12505
O3 -0.00551 -0.01813 0.00098
O4 -0.00678 0.00794 0.00001
O5 0.00402 -0.01264 0.00577
O6 -0.00066 -0.00507 0.00025
O7 -0.00301 0.00553 -0.00273
O8 0.00089 -0.00193 0.00586
O9 0.00081 0.00545 -0.00007
O10 -0.00418 0.00689 0.00410
O11 0.00647 -0.01252 -0.00257
O12 -0.00842 0.00730 -0.01420
O13 0.00112 -0.00108 -0.00054
O14 -0.00096 -0.00384 0.00766
O15 0.00138 -0.00150 0.00430
O16 -0.00172 0.00492 -0.00285
O17 -0.01368 0.00441 -0.00658
O18 0.03958 0.33450 0.00477
O19 0.00171 0.00585 -0.00551
O20 0.00145 -0.00334 -0.00273
O21 -0.00498 -0.00816 0.00166
O22 -0.01072 0.11364 0.06569
O23 0.00209 -0.00566 -0.00034
O24 -0.00495 -0.01055 0.00213
Sb1 0.04500 0.01981 -0.02020
Sb2 -0.01539 0.04155 0.05985
Sb3 -0.02188 0.00978 -0.00891
Sb4 0.00307 0.00195 0.00038
Sb5 -0.01177 -0.00110 -0.00229
Lu1 0.00695 -0.00064 0.00520
Lu2 -0.00576 0.01776 0.01123
Lu3 0.02804 -0.00385 -0.03758

B8 moved by -0.00460 -0.01428 0.00000; energy -91634.549063
B1 0.00751 -0.00654 0.00425
B2 0.00124 0.00613 0.00433
B3 -0.00185 -0.00955 0.00847
B4 -0.00119 0.00950 -0.00882
B5 -0.00702 -0.01845 0.01079
B6 0.00342 -0.01407 0.00476
B7 -0.00774 0.00861 -0.00124
B8 0.13288 0.62982 -0.08712
O1 -0.00692 0.00515 -0.00268
O2 -0.09758 -0.16878 0.14079
O3 0.00731 0.01882 -0.00141
O4 0.00522 -0.00739 -0.00002
O5 -0.00353 0.01156 -0.00736
O6 0.00302 0.00326 -0.00500
O7 0.00500 -0.00616 0.00347
O8 -0.00236 0.00591 -0.00440
O9 -0.00043 -0.00616 -0.00094
O10 0.00494 -0.00912 -0.00633
O11 -0.00396 0.00931 0.00495
O12 0.00925 -0.00328 0.01186
O13 -0.00146 -0.00155 -0.00041
O14 -0.00058 0.00596 -0.00920
O15 -0.00205 0.00363 0.00042
O16 -0.00275 -0.00582 0.00394
O17 0.01544 -0.00616 0.00667
O18 -0.04086 -0.29104 0.00201
O19 -0.00132 -0.00523 0.00387
O20 0.00019 0.00436 -0.00029
O21 0.00659 0.00963 -0.00283
O22 0.01103 -0.11517 -0.06232
O23 -0.00355 0.01041 0.00145
O24 0.00176 0.01009 -0.00215
Sb1 -0.04646 -0.02170 0.02086
Sb2 0.01289 -0.03826 -0.06074
Sb3 0.02322 -0.00933 0.01164
Sb4 -0.00042 -0.00127 -0.00305
Sb5 0.01210 0.00419 0.00264
Lu1 -0.00771 0.00173 -0.00381
Lu2 0.00610 -0.01783 -0.01289
Lu3 -0.02936 0.00481 0.03585

B8 moved by 0.00448 0.00335 0.01392; energy -91634.550153
B1 -0.00278 -0.00005 0.00593
B2 -0.00110 0.00347 0.01367
B3 -0.00154 -0.00337 0.01009
B4 0.00501 -0.00570 0.01294
B5 0.00336 0.00174 -0.00734
B6 0.00027 0.00089 -0.00065
B7 -0.00309 0.00244 -0.00693
B8 0.12504 -0.15806 -0.53404
O1 0.00154 -0.00217 0.00199
O2 -0.03579 -0.05353 0.15040
O3 -0.00354 -0.00105 0.00350
O4 -0.00055 0.00118 0.00674
O5 0.00077 0.00530 -0.00590
O6 0.00168 0.00142 -0.00566
O7 -0.00275 -0.00051 -0.00965
O8 -0.00148 0.00290 -0.00333
O9 0.00303 -0.00174 -0.00821
O10 0.00416 -0.00888 -0.00810
O11 0.00041 -0.00167 -0.00485
O12 -0.00336 0.00334 -0.00835
O13 0.00518 -0.00271 -0.00779
O14 -0.00147 0.00612 -0.00464
O15 0.00268 -0.00096 -0.00548
O16 -0.00404 -0.00048 -0.00341
O17 0.00831 -0.00332 0.00788
O18 0.01486 0.09443 0.07938
O19 0.00209 -0.00144 0.00267
O20 0.00056 0.00127 0.00049
O21 -0.00184 -0.00062 0.00373
O22 -0.08444 0.11280 0.25420
O23 0.00274 -0.00275 0.00782
O24 -0.00681 -0.00668 0.00569
Sb1 -0.02878 -0.00153 0.01329
Sb2 -0.00549 0.03119 0.02122
Sb3 0.01755 -0.01441 0.00290
Sb4 0.00327 0.00362 -0.00042
Sb5 0.00641 -0.00400 0.00388
Lu1 0.00153 0.00157 0.00326
Lu2 -0.00477 0.03575 0.01583
Lu3 -0.01680 -0.03382 -0.00272

B8 moved by -0.00448 -0.00335 -0.01392; energy -91634.550199
B1 0.00405 0.00009 -0.01256
B2 0.00272 -0.00069 -0.01030
B3 -0.00042 0.00077 -0.00472
B4 -0.00318 0.00273 -0.01127
B5 -0.00646 -0.00504 0.01101
B6 0.00236 -0.00724 0.00743
B7 0.00390 -0.00397 0.00659
B8 -0.13367 0.16670 0.53964
O1 -0.00373 0.00386 -0.00496
O2 0.03039 0.04998 -0.14566
O3 0.00531 0.00164 -0.00397
O4 -0.00105 -0.00070 -0.00673
O5 -0.00037 -0.00633 0.00430
O6 0.00071 -0.00315 0.00092
O7 0.00479 -0.00008 0.01054
O8 0.00003 0.00109 0.00473
O9 -0.00271 0.00101 0.00721
O10 -0.00344 0.00670 0.00592
O11 0.00215 -0.00147 0.00742
O12 0.00427 0.00054 0.00614
O13 -0.00553 0.00007 0.00685
O14 -0.00016 -0.00402 0.00304
O15 -0.00337 0.00312 0.01020
O16 -0.00037 -0.00042 0.00453
O17 -0.00660 0.00158 -0.00780
O18 -0.01655 -0.08836 -0.07695
O19 -0.00162 0.00206 -0.00430
O20 0.00115 -0.00033 -0.00353
O21 0.00358 0.00219 -0.00491
O22 0.09875 -0.12483 -0.26694
O23 -0.00420 0.00759 -0.00672
O24 0.00357 0.00625 -0.00585
Sb1 0.02759 -0.00032 -0.01296
Sb2 0.00296 -0.02816 -0.02284
Sb3 -0.01610 0.01451 -0.00020
Sb4 -0.00059 -0.00300 -0.00215
Sb5 -0.00619 0.00721 -0.00361
Lu1 -0.00228 -0.00044 -0.00194
Lu2 0.00517 -0.03615 -0.01743
Lu3 0.01512 0.03501 0.00182

O1 moved by 0.01500 -0.00001 -0.00001; energy -91634.552891
B1 0.00572 -0.00154 -0.00411
B2 0.00341 -0.00119 0.00086
B3 -0.00329 -0.00037 0.00879
B4 -0.00162 0.00442 -0.00340
B5 -0.01452 0.00910 0.00535
B6 0.09262 -0.05030 0.04260
B7 0.00564 -0.00467 -0.00408
B8 -0.00085 0.00540 -0.00181
O1 -0.13255 0.04896 -0.02534
O2 -0.00097 -0.00250 0.00073
O3 0.00933 0.00227 -0.00665
O4 0.00058 0.00741 0.00339
O5 -0.00226 0.00533 0.00098
O6 0.00523 -0.00696 -0.00947
O7 0.00500 -0.00356 0.00035
O8 0.00061 -0.00031 -0.00114
O9 -0.00423 0.00097 -0.00424
O10 -0.00670 0.00136 -0.00119
O11 -0.00219 0.00424 0.00453
O12 0.03972 -0.00287 0.00705
O13 -0.00064 0.00002 -0.00045
O14 0.00192 0.00212 -0.00313
O15 -0.00372 0.00096 0.00418
O16 -0.00169 -0.00369 0.00245
O17 -0.00196 0.00004 -0.00019
O18 0.00341 -0.00144 -0.00426
O19 -0.00240 0.00126 0.00365
O20 -0.02637 0.00402 -0.00443
O21 0.02627 -0.00662 0.00891
O22 0.00290 -0.00430 -0.00062
O23 -0.01436 -0.02373 0.00887
O24 0.00130 -0.00355 0.00166
Sb1 0.00100 -0.00228 -0.00021
Sb2 -0.03185 -0.00160 -0.00390
Sb3 0.00349 0.00441 0.00789
Sb4 0.00167 0.00176 -0.00203
Sb5 0.00679 0.00357 0.00173
Lu1 0.04158 0.01506 -0.02550
Lu2 -0.00046 -0.00022 -0.00523
Lu3 -0.00551 -0.00095 -0.00258

O1 moved by -0.01500 0.00001 0.00001; energy -91634.552918
B1 -0.00441 0.00152 -0.00246
B2 -0.00184 0.00411 0.00250
B3 0.00133 -0.00226 -0.00342
B4 0.00354 -0.00728 0.00492
B5 0.01145 -0.01240 -0.00169
B6 -0.08772 0.04192 -0.03385
B7 -0.00497 0.00314 0.00388
B8 0.00148 -0.00763 -0.00510
O1 0.13139 -0.04242 0.01604
O2 -0.00036 0.00317 0.00115
O3 -0.00755 -0.00175 0.00613
O4 -0.00213 -0.00706 -0.00353
O5 0.00271 -0.00632 -0.00262
O6 -0.00283 0.00529 0.00476
O7 -0.00291 0.00275 0.00059
O8 -0.00210 0.00431 0.00255
O9 0.00469 -0.00173 0.00331
O10 0.00747 -0.00367 -0.00108
O11 0.00469 -0.00726 -0.00192
O12 -0.03848 0.00672 -0.00908
O13 0.00022 -0.00269 -0.00042
O14 -0.00353 0.00001 0.00155
O15 0.00310 0.00123 0.00054
O16 -0.00282 0.00278 -0.00120
O17 0.00369 -0.00178 0.00031
O18 -0.00447 0.00580 0.00751
O19 0.00285 -0.00063 -0.00530
O20 0.02792 -0.00332 0.00243
O21 -0.02502 0.00823 -0.01033
O22 -0.00237 0.00055 0.00269
O23 0.01345 0.02791 -0.00761
O24 -0.00456 0.00311 -0.00184
Sb1 -0.00210 0.00061 0.00035
Sb2 0.02941 0.00421 0.00244
Sb3 -0.00224 -0.00386 -0.00483
Sb4 0.00126 -0.00106 -0.00057
Sb5 -0.00638 -0.00077 -0.00178
Lu1 -0.04603 -0.01578 0.03006
Lu2 0.00037 0.00010 0.00349
Lu3 0.00380 0.00219 0.00146

O1 moved by 0.00460 0.01428 0.00000; energy -91634.551280
B1 -0.00173 0.00549 -0.00759
B2 0.00111 -0.00069 0.00940
B3 -0.00078 -0.00020 0.00110
B4 0.00146 -0.00492 0.00471
B5 -0.00269 0.00235 0.00173
B6 -0.01318 0.26905 -0.19123
B7 -0.00118 -0.01044 -0.00359
B8 0.00168 -0.00409 -0.00547
O1 0.00614 -0.37008 0.29828
O2 -0.00305 0.00114 0.00136
O3 0.00244 -0.00108 0.00144
O4 0.00520 0.01114 0.00222
O5 0.00561 0.00631 0.00942
O6 -0.00213 -0.00422 0.00058
O7 0.00010 0.00465 -0.00229
O8 -0.00145 0.00154 0.00144
O9 -0.00155 -0.00038 -0.00587
O10 -0.00409 0.01478 -0.01500
O11 0.00523 -0.00613 0.00154
O12 0.01441 0.00466 -0.00386
O13 0.00041 0.00300 -0.00696
O14 -0.00211 -0.00080 0.00056
O15 -0.00314 -0.00188 0.00352
O16 -0.00076 0.00112 -0.00197
O17 0.00017 0.00331 0.00109
O18 -0.00063 0.00388 0.00163
O19 0.00022 0.00238 0.00448
O20 -0.00676 -0.01327 -0.03926
O21 0.00765 -0.00612 0.00426
O22 -0.00119 0.00277 0.00076
O23 -0.03816 0.07294 -0.02572
O24 -0.00238 -0.00227 0.00135
Sb1 0.00108 -0.00926 -0.00076
Sb2 -0.00214 0.00782 -0.00415
Sb3 0.00571 -0.01725 -0.01765
Sb4 -0.00127 -0.00319 0.00028
Sb5 0.00251 0.01585 -0.00750
Lu1 0.02491 0.02414 -0.02099
Lu2 0.00799 -0.00423 0.01036
Lu3 -0.00363 0.00219 -0.00167

O1 moved by -0.00460 -0.01428 0.00000; energy -91634.551307
B1 0.00302 -0.00541 0.00096
B2 0.00050 0.00347 -0.00601
B3 -0.00118 -0.00240 0.00432
B4 0.00041 0.00187 -0.00297
B5 -0.00036 -0.00549 0.00182
B6 0.01033 -0.26443 0.18156
B7 0.00195 0.00905 0.00337
B8 -0.00105 0.00164 -0.00153
O1 0.00005 0.36038 -0.28610
O2 0.00173 -0.00037 0.00052
O3 -0.00069 0.00148 -0.00194
O4 -0.00688 -0.01076 -0.00223
O5 -0.00498 -0.00720 -0.01084
O6 0.00455 0.00238 -0.00537
O7 0.00193 -0.00523 0.00309
O8 -0.00004 0.00243 -0.00003
O9 0.00194 -0.00034 0.00486
O10 0.00491 -0.01740 0.01310
O11 -0.00270 0.00298 0.00095
O12 -0.01381 -0.00072 0.00155
O13 -0.00082 -0.00562 0.00605
O14 0.00055 0.00294 -0.00216
O15 0.00247 0.00403 0.00121
O16 -0.00370 -0.00202 0.00307
O17 0.00157 -0.00512 -0.00095
O18 -0.00050 0.00065 0.00175
O19 0.00012 -0.00185 -0.00625
O20 0.00827 0.01373 0.03663
O21 -0.00585 0.00767 -0.00540
O22 0.00164 -0.00637 0.00133
O23 0.03557 -0.06661 0.02601
O24 -0.00088 0.00174 -0.00145
Sb1 -0.00229 0.00762 0.00089
Sb2 0.00003 -0.00516 0.00274
Sb3 -0.00433 0.01761 0.02023
Sb4 0.00405 0.00386 -0.00284
Sb5 -0.00228 -0.01286 0.00772
Lu1 -0.02746 -0.02319 0.02368
Lu2 -0.00782 0.00404 -0.01184
Lu3 0.00201 -0.00101 0.00050

O1 moved by 0.00448 0.00335 0.01392; energy -91634.551755
B1 -0.00270 0.00123 -0.01264
B2 -0.00040 0.00616 -0.00543
B3 -0.00003 -0.00194 -0.00378
B4 0.00405 0.00510 -0.00951
B5 -0.00721 0.00223 0.00518
B6 0.05081 -0.14019 0.23553
B7 -0.00064 -0.00498 0.00672
B8 -0.00006 0.00093 -0.00029
O1 -0.04953 0.21001 -0.33963
O2 -0.00020 -0.00046 -0.00107
O3 0.00459 0.00205 -0.00626
O4 0.00105 -0.00067 -0.00537
O5 0.00335 0.00937 0.00748
O6 -0.00267 0.00466 0.00250
O7 0.00236 -0.00549 0.00497
O8 -0.00100 0.00338 0.00289
O9 0.00016 -0.00317 0.00735
O10 0.00032 -0.01217 0.00494
O11 0.00557 0.00037 0.01126
O12 0.01170 -0.00285 0.00970
O13 0.00045 -0.00680 0.00557
O14 -0.00450 -0.00005 0.00257
O15 0.00126 0.00199 0.00767
O16 -0.00510 0.00071 0.00821
O17 -0.00032 -0.00014 -0.00336
O18 0.00021 0.00047 -0.00571
O19 0.00402 0.00603 -0.00080
O20 -0.00354 -0.03574 0.08599
O21 0.01286 -0.00177 -0.00147
O22 0.00104 -0.00377 -0.00052
O23 -0.00154 -0.01558 -0.01768
O24 -0.00083 -0.00030 -0.00110
Sb1 -0.00110 0.00132 0.00345
Sb2 -0.01728 -0.00433 0.00637
Sb3 0.00269 -0.00390 0.00922
Sb4 0.00665 0.00310 -0.00378
Sb5 0.00677 -0.01970 -0.01923
Lu1 -0.00728 -0.00248 0.01954
Lu2 -0.00916 0.00943 -0.00606
Lu3 -0.00482 -0.00208 -0.00345

O1 moved by -0.00448 -0.00335 -0.01392; energy -91634.551780
B1 0.00401 -0.00119 0.00606
B2 0.00199 -0.00330 0.00888
B3 -0.00196 -0.00068 0.00923
B4 -0.00222 -0.00805 0.01120
B5 0.00413 -0.00540 -0.00163
B6 -0.04865 0.14565 -0.23456
B7 0.00139 0.00343 -0.00713
B8 0.00067 -0.00331 -0.00668
O1 0.04733 -0.22089 0.34414
O2 -0.00110 0.00119 0.00293
O3 -0.00290 -0.00160 0.00573
O4 -0.00256 0.00122 0.00534
O5 -0.00276 -0.01007 -0.00900
O6 0.00502 -0.00642 -0.00728
O7 -0.00028 0.00482 -0.00416
O8 -0.00047 0.00060 -0.00150
O9 0.00015 0.00236 -0.00827
O10 0.00040 0.00971 -0.00715
O11 -0.00310 -0.00351 -0.00884
O12 -0.01054 0.00676 -0.01183
O13 -0.00084 0.00422 -0.00651
O14 0.00296 0.00219 -0.00418
O15 -0.00197 0.00017 -0.00296
O16 0.00065 -0.00163 -0.00710
O17 0.00204 -0.00159 0.00352
O18 -0.00134 0.00402 0.00895
O19 -0.00369 -0.00553 -0.00085
O20 0.00554 0.03820 -0.09136
O21 -0.01116 0.00330 0.00036
O22 -0.00052 0.00010 0.00265
O23 0.00030 0.01975 0.01920
O24 -0.00240 -0.00025 0.00103
Sb1 -0.00007 -0.00301 -0.00325
Sb2 0.01495 0.00692 -0.00758
Sb3 -0.00134 0.00426 -0.00623
Sb4 -0.00394 -0.00245 0.00116
Sb5 -0.00656 0.02294 0.01944
Lu1 0.00633 0.00351 -0.01833
Lu2 0.00936 -0.00976 0.00436
Lu3 0.00318 0.00329 0.00221

O2 moved by 0.01500 -0.00001 -0.00001; energy -91634.551899
B1 -0.00073 0.00066 -0.00305
B2 -0.00112 0.00745 0.01608
B3 0.00170 -0.00580 0.00186
B4 0.00615 -0.00327 -0.00026
B5 0.00231 -0.00392 0.00009
B6 -0.00019 0.00121 0.00396
B7 -0.01648 0.01580 -0.00030
B8 0.11556 0.06158 -0.09303
O1 -0.00137 -0.00157 -0.00031
O2 -0.26358 -0.13808 0.20276
O3 -0.00038 0.00693 0.00360
O4 0.00780 0.00022 -0.00543
O5 0.03630 -0.00627 0.00181
O6 -0.00312 -0.00410 -0.00120
O7 0.00082 0.00361 0.00196
O8 -0.00697 0.00392 0.00133
O9 0.00438 -0.00619 -0.00678
O10 0.00604 -0.01861 -0.01210
O11 0.00437 -0.00015 0.00238
O12 0.00012 0.00415 -0.00090
O13 0.00205 -0.00253 -0.00734
O14 -0.00252 0.00327 -0.00214
O15 0.00109 -0.00080 0.00029
O16 -0.00537 -0.00138 0.00219
O17 0.03930 -0.00803 0.01728
O18 -0.01447 0.04004 -0.01182
O19 0.00278 -0.00533 0.00275
O20 0.00227 -0.00080 -0.00267
O21 -0.00005 0.00234 0.00026
O22 0.01845 0.00952 -0.05723
O23 0.00098 -0.00104 -0.00130
O24 -0.00524 0.00032 0.00104
Sb1 0.09016 0.03018 -0.05025
Sb2 0.00511 -0.00805 -0.00811
Sb3 -0.01382 0.01491 0.00109
Sb4 0.00503 -0.00186 -0.00584
Sb5 0.00529 0.00323 -0.00047
Lu1 -0.00756 0.00462 0.00030
Lu2 -0.00397 0.01054 0.00475
Lu3 -0.01110 -0.00673 0.00477

O2 moved by -0.01500 0.00001 0.00001; energy -91634.551864
B1 0.00203 -0.00059 -0.00362
B2 0.00270 -0.00464 -0.01281
B3 -0.00365 0.00324 0.00351
B4 -0.00426 0.00022 0.00200
B5 -0.00532 0.00069 0.00347
B6 0.00282 -0.00748 0.00276
B7 0.01738 -0.01750 -0.00002
B8 -0.11424 -0.06106 0.08185
O1 -0.00076 0.00325 -0.00264
O2 0.27324 0.13973 -0.20207
O3 0.00205 -0.00659 -0.00408
O4 -0.00950 0.00031 0.00540
O5 -0.03537 0.00501 -0.00335
O6 0.00541 0.00230 -0.00357
O7 0.00120 -0.00416 -0.00110
O8 0.00551 0.00004 0.00009
O9 -0.00404 0.00550 0.00588
O10 -0.00547 0.01641 0.01011
O11 -0.00181 -0.00306 0.00013
O12 0.00069 -0.00016 -0.00139
O13 -0.00246 -0.00008 0.00647
O14 0.00098 -0.00118 0.00060
O15 -0.00178 0.00294 0.00448
O16 0.00091 0.00048 -0.00109
O17 -0.03886 0.00629 -0.01762
O18 0.01260 -0.03615 0.01536
O19 -0.00242 0.00604 -0.00447
O20 -0.00062 0.00180 -0.00036
O21 0.00167 -0.00082 -0.00145
O22 -0.01855 -0.01309 0.05878
O23 -0.00244 0.00583 0.00238
O24 0.00205 -0.00077 -0.00105
Sb1 -0.10054 -0.03541 0.05630
Sb2 -0.00740 0.01097 0.00700
Sb3 0.01512 -0.01432 0.00163
Sb4 -0.00236 0.00257 0.00327
Sb5 -0.00514 -0.00007 0.00070
Lu1 0.00679 -0.00358 0.00106
Lu2 0.00422 -0.01091 -0.00642
Lu3 0.00963 0.00800 -0.00611

O2 moved by 0.00460 0.01428 0.00000; energy -91634.551505
B1 0.00273 -0.00419 0.00642
B2 -0.00136 0.00640 0.00869
B3 -0.00105 -0.00670 0.00762
B4 0.00119 0.00153 -0.00270
B5 -0.00287 -0.01114 0.00312
B6 0.00133 -0.00643 0.00366
B7 -0.00734 0.00716 -0.00169
B8 0.09637 0.16822 -0.14463
O1 -0.00388 0.00173 -0.00149
O2 -0.21727 -0.26631 0.26609
O3 0.00469 0.01077 -0.00034
O4 0.00265 -0.00341 0.00100
O5 0.01646 0.00925 -0.00606
O6 -0.00028 -0.00068 -0.00469
O7 0.00190 -0.00314 -0.00104
O8 -0.00413 0.00371 -0.00348
O9 0.00275 -0.00415 -0.00518
O10 -0.00113 -0.02041 -0.00313
O11 -0.00053 0.00518 0.00138
O12 0.00338 0.00173 0.00256
O13 0.00147 -0.00362 -0.00460
O14 -0.00125 0.00544 -0.00673
O15 0.00080 0.00136 -0.00260
O16 -0.00401 -0.00282 0.00226
O17 0.01420 -0.01072 0.01098
O18 0.02566 0.09518 -0.04335
O19 0.00153 -0.00346 0.00254
O20 0.00087 0.00179 -0.00148
O21 0.00332 0.00552 -0.00010
O22 0.01483 -0.01616 -0.03291
O23 -0.00040 0.00341 0.00181
O24 -0.00103 0.00524 0.00330
Sb1 0.05911 0.03991 -0.04467
Sb2 0.00336 -0.02463 -0.02188
Sb3 0.00025 0.00648 -0.00146
Sb4 0.00213 0.00126 -0.00290
Sb5 0.00692 0.00116 0.00270
Lu1 -0.00569 0.00161 -0.00059
Lu2 -0.00103 0.00865 0.00208
Lu3 -0.01462 -0.00474 0.01147

O2 moved by -0.00460 -0.01428 0.00000; energy -91634.551544
B1 -0.00140 0.00417 -0.01289
B2 0.00298 -0.00356 -0.00522
B3 -0.00091 0.00405 -0.00222
B4 0.00064 -0.00447 0.00437
B5 -0.00020 0.00793 0.00049
B6 0.00129 0.00006 0.00305
B7 0.00806 -0.00856 0.00137
B8 -0.08879 -0.16431 0.12342
O1 0.00170 -0.00004 -0.00147
O2 0.21204 0.25920 -0.25040
O3 -0.00305 -0.01030 -0.00008
O4 -0.00418 0.00383 -0.00104
O5 -0.01608 -0.01014 0.00436
O6 0.00277 -0.00110 -0.00001
O7 0.00017 0.00246 0.00183
O8 0.00265 0.00032 0.00492
O9 -0.00240 0.00335 0.00418
O10 0.00206 0.01823 0.00080
O11 0.00301 -0.00827 0.00111
O12 -0.00251 0.00221 -0.00477
O13 -0.00190 0.00105 0.00367
O14 -0.00034 -0.00331 0.00510
O15 -0.00146 0.00081 0.00726
O16 -0.00044 0.00190 -0.00116
O17 -0.01236 0.00907 -0.01080
O18 -0.02602 -0.08803 0.04494
O19 -0.00116 0.00404 -0.00416
O20 0.00079 -0.00078 -0.00155
O21 -0.00157 -0.00396 -0.00108
O22 -0.01482 0.01202 0.03529
O23 -0.00102 0.00143 -0.00068
O24 -0.00225 -0.00581 -0.00356
Sb1 -0.06370 -0.04244 0.04690
Sb2 -0.00555 0.02721 0.02033
Sb3 0.00099 -0.00627 0.00412
Sb4 0.00069 -0.00065 0.00034
Sb5 -0.00662 0.00203 -0.00246
Lu1 0.00481 -0.00046 0.00190
Lu2 0.00119 -0.00900 -0.00366
Lu3 0.01290 0.00608 -0.01255

O2 moved by 0.00448 0.00335 0.01392; energy -91634.552730
B1 0.00087 0.00254 -0.01411
B2 0.00152 -0.00040 -0.00520
B3 -0.00081 0.00221 -0.00134
B4 -0.00016 -0.00240 -0.00286
B5 -0.00408 -0.00438 0.00715
B6 0.00154 -0.00351 0.00463
B7 -0.00127 0.00386 0.00133
B8 -0.02768 -0.05034 0.14233
O1 -0.00201 0.00097 -0.00327
O2 0.07326 0.09612 -0.21490
O3 0.00506 -0.00195 -0.00588
O4 0.00096 0.00201 -0.00597
O5 0.00320 -0.01181 0.00664
O6 -0.00077 -0.00329 -0.00081
O7 0.00192 0.00223 0.00549
O8 -0.00080 -0.00055 0.00832
O9 -0.00133 0.00097 0.00382
O10 -0.00233 0.00275 0.00321
O11 0.00396 -0.00438 0.00542
O12 0.00074 0.00267 -0.00096
O13 -0.00148 -0.00097 0.00345
O14 -0.00018 -0.00263 0.00373
O15 -0.00263 0.00123 0.00875
O16 -0.00206 0.00026 0.00277
O17 0.02052 0.00080 -0.00270
O18 -0.00752 -0.01724 -0.01518
O19 -0.00093 -0.00044 -0.00119
O20 0.00115 0.00028 -0.00216
O21 -0.00050 -0.00005 -0.00289
O22 -0.04778 -0.01689 0.04957
O23 -0.00361 0.00184 -0.00503
O24 0.00264 0.00688 0.00390
Sb1 -0.01322 -0.00980 0.02788
Sb2 -0.00439 0.00064 0.00932
Sb3 0.00218 0.00254 0.01280
Sb4 -0.00225 -0.00188 -0.00879
Sb5 -0.00223 0.00398 -0.00405
Lu1 0.00074 0.00047 0.00226
Lu2 0.00409 -0.01293 -0.00922
Lu3 0.00568 0.01060 -0.00628

O2 moved by -0.00448 -0.00335 -0.01392; energy -91634.552708
B1 0.00042 -0.00252 0.00753
B2 0.00007 0.00324 0.00866
B3 -0.00116 -0.00477 0.00678
B4 0.00198 -0.00061 0.00456
B5 0.00107 0.00118 -0.00367
B6 0.00107 -0.00282 0.00208
B7 0.00198 -0.00533 -0.00161
B8 0.03231 0.05247 -0.15159
O1 -0.00017 0.00071 0.00031
O2 -0.07983 -0.09953 0.21936
O3 -0.00332 0.00242 0.00536
O4 -0.00250 -0.00149 0.00593
O5 -0.00259 0.01077 -0.00821
O6 0.00317 0.00151 -0.00396
O7 0.00012 -0.00287 -0.00470
O8 -0.00067 0.00443 -0.00668
O9 0.00170 -0.00174 -0.00483
O10 0.00304 -0.00514 -0.00543
O11 -0.00143 0.00124 -0.00292
O12 0.00011 0.00133 -0.00130
O13 0.00108 -0.00164 -0.00442
O14 -0.00138 0.00473 -0.00531
O15 0.00196 0.00092 -0.00406
O16 -0.00239 -0.00116 -0.00166
O17 -0.01900 -0.00255 0.00284
O18 0.00623 0.02122 0.01896
O19 0.00133 0.00103 -0.00044
O20 0.00051 0.00073 -0.00086
O21 0.00217 0.00158 0.00173
O22 0.04927 0.01350 -0.04812
O23 0.00214 0.00294 0.00610
O24 -0.00593 -0.00753 -0.00407
Sb1 0.01257 0.00838 -0.02807
Sb2 0.00212 0.00199 -0.01051
Sb3 -0.00077 -0.00225 -0.01003
Sb4 0.00508 0.00254 0.00617
Sb5 0.00248 -0.00083 0.00427
Lu1 -0.00158 0.00064 -0.00093
Lu2 -0.00393 0.01271 0.00767
Lu3 -0.00730 -0.00942 0.00506

O3 moved by 0.01500 -0.00001 -0.00001; energy -91634.551308
B1 -0.00405 0.00171 0.00154
B2 -0.00149 0.00216 0.00829
B3 0.00076 -0.00249 0.00057
B4 0.00441 -0.00616 0.00463
B5 0.21721 -0.01996 -0.12232
B6 -0.00863 -0.00168 -0.00019
B7 -0.00255 0.00111 -0.00077
B8 0.00038 -0.00798 -0.00665
O1 0.00734 -0.00029 0.00015
O2 -0.00188 0.00486 0.00478
O3 -0.34824 -0.00775 0.24971
O4 0.00050 -0.00251 0.00098
O5 0.00543 -0.00432 -0.00542
O6 0.00471 0.00131 0.00094
O7 -0.00028 0.00309 -0.00224
O8 -0.00314 0.00392 0.00001
O9 0.00288 -0.00230 -0.00266
O10 0.00971 0.00338 -0.00411
O11 0.00247 -0.00480 -0.00266
O12 -0.01647 -0.00380 -0.00015
O13 0.00021 0.00038 -0.00409
O14 -0.00337 0.00047 -0.00077
O15 0.00405 -0.00036 -0.00465
O16 -0.00467 0.00141 -0.00288
O17 0.00232 -0.00202 0.00065
O18 -0.00758 0.01051 0.00959
O19 0.00302 -0.00174 -0.00165
O20 0.00368 -0.00114 -0.00166
O21 0.06881 -0.04807 -0.04341
O22 -0.00121 0.00177 0.00454
O23 0.00297 0.00314 0.00224
O24 0.00263 0.02132 -0.05459
Sb1 0.00389 -0.00599 -0.00440
Sb2 0.06002 0.05448 -0.03533
Sb3 -0.00405 -0.00239 0.00017
Sb4 0.01711 -0.00562 0.00593
Sb5 -0.00129 0.00210 0.00252
Lu1 -0.01026 0.00861 -0.01141
Lu2 -0.01116 -0.00660 0.00636
Lu3 0.00583 0.01224 0.00842

O3 moved by -0.01500 0.00001 0.00001; energy -91634.551363
B1 0.00530 -0.00165 -0.00815
B2 0.00306 0.00072 -0.00473
B3 -0.00269 -0.00015 0.00481
B4 -0.00255 0.00313 -0.00287
B5 -0.20500 0.01543 0.10936
B6 0.01124 -0.00467 0.00693
B7 0.00327 -0.00258 0.00047
B8 0.00027 0.00551 -0.00033
O1 -0.00954 0.00187 -0.00302
O2 0.00056 -0.00405 -0.00290
O3 0.33398 0.01239 -0.23325
O4 -0.00204 0.00297 -0.00100
O5 -0.00501 0.00345 0.00393
O6 -0.00230 -0.00307 -0.00563
O7 0.00231 -0.00369 0.00303
O8 0.00162 0.00009 0.00138
O9 -0.00247 0.00148 0.00163
O10 -0.00882 -0.00578 0.00182
O11 0.00006 0.00162 0.00516
O12 0.01740 0.00783 -0.00213
O13 -0.00063 -0.00298 0.00310
O14 0.00178 0.00166 -0.00083
O15 -0.00472 0.00252 0.00934
O16 0.00021 -0.00231 0.00396
O17 -0.00056 0.00027 -0.00046
O18 0.00651 -0.00575 -0.00619
O19 -0.00260 0.00229 0.00001
O20 -0.00199 0.00214 -0.00139
O21 -0.06569 0.04821 0.04102
O22 0.00166 -0.00540 -0.00240
O23 -0.00442 0.00169 -0.00115
O24 -0.00631 -0.02175 0.05403
Sb1 -0.00500 0.00422 0.00439
Sb2 -0.06278 -0.05360 0.03507
Sb3 0.00539 0.00263 0.00257
Sb4 -0.01429 0.00626 -0.00852
Sb5 0.00151 0.00111 -0.00226
Lu1 0.00938 -0.00740 0.01261
Lu2 0.01131 0.00627 -0.00786
Lu3 -0.00739 -0.01094 -0.00953

O3 moved by 0.00460 0.01428 0.00000; energy -91634.552133
B1 -0.00239 0.00322 -0.00440
B2 0.00063 -0.00267 -0.00015
B3 -0.00115 0.00359 0.00057
B4 0.00182 -0.00966 0.01044
B5 0.04527 0.07300 -0.02087
B6 0.00046 0.00198 -0.00001
B7 0.00551 -0.00436 0.00065
B8 -0.00174 -0.02098 -0.00088
O1 0.00336 -0.00138 0.00070
O2 0.00541 0.01017 -0.00423
O3 -0.11003 -0.20981 0.12005
O4 -0.00301 0.00180 0.00065
O5 -0.00093 -0.00423 -0.00055
O6 0.00363 -0.00195 -0.00152
O7 -0.00199 0.00529 -0.00349
O8 0.00284 -0.00004 0.00134
O9 -0.00050 0.00301 0.00139
O10 0.00052 0.02626 -0.00004
O11 0.00181 -0.00786 -0.00040
O12 -0.01139 0.00639 -0.01105
O13 -0.00207 0.00175 -0.00048
O14 -0.00184 -0.00188 0.00127
O15 0.00187 -0.00057 0.00150
O16 -0.00091 0.00438 -0.00554
O17 -0.00242 0.00418 -0.00177
O18 0.00203 0.03981 0.00924
O19 0.00025 0.00217 -0.00254
O20 0.00067 -0.00129 -0.00006
O21 -0.01685 -0.01890 0.00265
O22 -0.00145 0.00608 0.00461
O23 -0.00044 0.00006 0.00060
O24 0.02020 0.00499 -0.05770
Sb1 0.00008 -0.02560 0.00345
Sb2 0.05384 0.11883 -0.05054
Sb3 -0.00059 -0.00209 0.00280
Sb4 0.01021 -0.00534 0.00712
Sb5 -0.00198 0.00119 0.00047
Lu1 0.00368 0.00064 0.00138
Lu2 -0.00619 -0.00284 0.00067
Lu3 0.00379 0.00266 -0.00532

O3 moved by -0.00460 -0.01428 0.00000; energy -91634.552062
B1 0.00378 -0.00324 -0.00224
B2 0.00101 0.00552 0.00345
B3 -0.00082 -0.00621 0.00483
B4 0.00010 0.00674 -0.00883
B5 -0.04908 -0.07601 0.02494
B6 0.00225 -0.00833 0.00677
B7 -0.00468 0.00283 -0.00093
B8 0.00235 0.01878 -0.00609
O1 -0.00565 0.00308 -0.00370
O2 -0.00672 -0.00948 0.00612
O3 0.11880 0.21999 -0.12765
O4 0.00144 -0.00126 -0.00070
O5 0.00142 0.00325 -0.00107
O6 -0.00126 0.00014 -0.00323
O7 0.00406 -0.00599 0.00437
O8 -0.00430 0.00402 0.00013
O9 0.00082 -0.00374 -0.00232
O10 0.00012 -0.02819 -0.00212
O11 0.00066 0.00475 0.00301
O12 0.01240 -0.00255 0.00900
O13 0.00172 -0.00439 -0.00034
O14 0.00030 0.00403 -0.00286
O15 -0.00260 0.00276 0.00330
O16 -0.00360 -0.00536 0.00674
O17 0.00403 -0.00581 0.00187
O18 -0.00329 -0.03658 -0.00627
O19 0.00008 -0.00154 0.00090
O20 0.00096 0.00233 -0.00295
O21 0.01761 0.02106 -0.00334
O22 0.00201 -0.00989 -0.00262
O23 -0.00105 0.00471 0.00046
O24 -0.02353 -0.00609 0.05728
Sb1 -0.00103 0.02385 -0.00328
Sb2 -0.06140 -0.12507 0.05583
Sb3 0.00192 0.00244 -0.00002
Sb4 -0.00764 0.00615 -0.00996
Sb5 0.00225 0.00195 -0.00029
Lu1 -0.00438 0.00034 0.00016
Lu2 0.00652 0.00271 -0.00236
Lu3 -0.00557 -0.00168 0.00402

O3 moved by 0.00448 0.00335 0.01392; energy -91634.552838
B1 0.00294 -0.00053 -0.00678
B2 0.00189 0.00216 -0.00961
B3 -0.00094 -0.00260 -0.00232
B4 0.00272 0.00114 -0.00653
B5 -0.04741 0.02188 0.12319
B6 0.00144 -0.00373 0.00533
B7 0.00090 -0.00124 0.00111
B8 -0.00179 -0.00572 0.00026
O1 -0.00404 0.00362 -0.00554
O2 0.00406 0.00240 -0.00588
O3 0.11836 -0.00492 -0.18895
O4 -0.00124 0.00103 -0.00167
O5 -0.00367 -0.00059 0.00080
O6 0.00434 0.00088 0.00013
O7 0.00193 -0.00302 0.00462
O8 0.00071 0.00384 0.00646
O9 -0.00133 0.00143 0.00344
O10 -0.00738 0.01237 0.00415
O11 0.00017 -0.00334 0.00373
O12 -0.00073 -0.00600 0.00684
O13 0.00276 -0.00437 0.00742
O14 -0.00022 0.00131 0.00240
O15 -0.00237 0.00297 0.00621
O16 -0.00531 -0.00369 0.00589
O17 -0.00002 -0.00243 -0.00505
O18 0.00511 0.02127 -0.00397
O19 0.00003 0.00094 -0.00106
O20 0.00076 0.00163 -0.00166
O21 -0.02410 0.00628 -0.01416
O22 -0.00042 -0.00225 0.00044
O23 -0.00180 0.00147 -0.00149
O24 -0.03713 -0.02920 0.04321
Sb1 -0.00151 -0.00545 0.01499
Sb2 -0.00667 -0.01044 0.03424
Sb3 0.00107 -0.00080 0.00436
Sb4 -0.01048 0.00638 -0.01512
Sb5 -0.00209 0.00083 -0.00368
Lu1 0.00143 -0.00118 0.00665
Lu2 0.00918 0.00201 -0.00622
Lu3 0.00088 -0.00432 -0.00617

O3 moved by -0.00448 -0.00335 -0.01392; energy -91634.552839
B1 -0.00159 0.00053 0.00019
B2 -0.00029 0.00064 0.01302
B3 -0.00103 -0.00003 0.00769
B4 -0.00087 -0.00415 0.00825
B5 0.04846 -0.02466 -0.12064
B6 0.00122 -0.00257 0.00136
B7 -0.00014 -0.00027 -0.00140
B8 0.00241 0.00329 -0.00723
O1 0.00187 -0.00196 0.00260
O2 -0.00536 -0.00169 0.00774
O3 -0.12095 0.00363 0.18953
O4 -0.00031 -0.00050 0.00162
O5 0.00416 -0.00036 -0.00242
O6 -0.00186 -0.00263 -0.00486
O7 0.00013 0.00238 -0.00380
O8 -0.00219 0.00013 -0.00509
O9 0.00168 -0.00217 -0.00441
O10 0.00809 -0.01448 -0.00635
O11 0.00229 0.00017 -0.00112
O12 0.00155 0.00982 -0.00906
O13 -0.00320 0.00178 -0.00836
O14 -0.00134 0.00081 -0.00398
O15 0.00167 -0.00080 -0.00146
O16 0.00088 0.00282 -0.00482
O17 0.00174 0.00066 0.00516
O18 -0.00618 -0.01701 0.00729
O19 0.00033 -0.00033 -0.00056
O20 0.00088 -0.00062 -0.00134
O21 0.02535 -0.00439 0.01355
O22 0.00092 -0.00137 0.00167
O23 0.00033 0.00332 0.00257
O24 0.03462 0.02926 -0.04367
Sb1 0.00034 0.00389 -0.01471
Sb2 0.00442 0.01362 -0.03605
Sb3 0.00025 0.00108 -0.00156
Sb4 0.01319 -0.00572 0.01249
Sb5 0.00236 0.00235 0.00386
Lu1 -0.00223 0.00228 -0.00521
Lu2 -0.00898 -0.00222 0.00461
Lu3 -0.00260 0.00549 0.00489

O4 moved by 0.01500 -0.00001 -0.00001; energy -91634.551006
B1 0.00402 -0.00303 -0.00082
B2 0.00472 -0.00169 -0.00493
B3 -0.00454 0.00309 0.01184
B4 -0.00385 -0.00192 0.00607
B5 -0.00563 0.00169 0.00094
B6 0.00461 -0.00954 0.00266
B7 0.28860 -0.04982 -0.20160
B8 -0.00941 -0.00435 0.00068
O1 0.00025 0.00675 -0.00137
O2 0.00805 0.00115 -0.00014
O3 0.00213 -0.00254 -0.00049
O4 -0.38673 0.07751 0.28043
O5 -0.00990 0.00205 -0.00056
O6 0.01343 0.01926 -0.01061
O7 0.00058 -0.00223 -0.00272
O8 0.00751 -0.00170 -0.00732
O9 -0.00332 0.00315 0.00028
O10 0.01026 0.00330 0.01330
O11 -0.00074 0.00022 -0.00195
O12 0.00552 -0.00168 -0.00706
O13 -0.00258 -0.00208 0.00257
O14 0.00249 0.00157 -0.00560
O15 -0.00223 0.00272 0.00114
O16 0.00169 -0.00073 -0.00309
O17 0.07220 -0.05319 -0.03028
O18 0.00736 -0.00048 0.00135
O19 0.00211 0.01332 -0.04789
O20 -0.00090 0.00368 -0.00028
O21 0.00131 -0.00670 0.00126
O22 0.00957 0.00106 0.00601
O23 -0.00399 0.00743 0.00459
O24 0.00165 -0.00214 0.00096
Sb1 -0.01721 0.00945 -0.01786
Sb2 -0.00811 0.00468 0.00093
Sb3 0.00156 -0.02299 0.00213
Sb4 -0.00212 0.00797 0.01081
Sb5 -0.01406 -0.00675 0.00779
Lu1 0.01738 0.00213 0.00441
Lu2 0.00279 -0.00336 -0.00223
Lu3 0.00558 0.00475 -0.01335

O4 moved by -0.01500 0.00001 0.00001; energy -91634.551108
B1 -0.00272 0.00306 -0.00576
B2 -0.00308 0.00449 0.00835
B3 0.00255 -0.00568 -0.00642
B4 0.00569 -0.00106 -0.00433
B5 0.00252 -0.00486 0.00261
B6 -0.00198 0.00321 0.00403
B7 -0.27284 0.04322 0.18080
B8 0.01009 0.00198 -0.00766
O1 -0.00245 -0.00505 -0.00156
O2 -0.00925 -0.00045 0.00208
O3 -0.00041 0.00296 0.00000
O4 0.36960 -0.07034 -0.25904
O5 0.01054 -0.00305 -0.00109
O6 -0.01111 -0.02125 0.00584
O7 0.00149 0.00162 0.00349
O8 -0.00895 0.00566 0.00865
O9 0.00364 -0.00389 -0.00131
O10 -0.00938 -0.00551 -0.01528
O11 0.00325 -0.00335 0.00446
O12 -0.00470 0.00573 0.00489
O13 0.00216 -0.00051 -0.00350
O14 -0.00407 0.00055 0.00400
O15 0.00157 -0.00057 0.00357
O16 -0.00614 -0.00018 0.00418
O17 -0.06884 0.04989 0.02929
O18 -0.00866 0.00506 0.00195
O19 -0.00239 -0.01279 0.04630
O20 0.00255 -0.00267 -0.00273
O21 0.00048 0.00812 -0.00239
O22 -0.00922 -0.00476 -0.00407
O23 0.00253 -0.00261 -0.00348
O24 -0.00487 0.00157 -0.00104
Sb1 0.01607 -0.01113 0.01786
Sb2 0.00588 -0.00205 -0.00234
Sb3 -0.00046 0.02327 0.00072
Sb4 0.00491 -0.00723 -0.01323
Sb5 0.01442 0.00995 -0.00757
Lu1 -0.01842 -0.00094 -0.00301
Lu2 -0.00263 0.00314 0.00067
Lu3 -0.00735 -0.00353 0.01208

O4 moved by 0.00460 0.01428 0.00000; energy -91634.552946
B1 0.00344 -0.00370 0.00293
B2 0.00049 0.00566 -0.00091
B3 -0.00292 -0.00186 0.01060
B4 -0.00004 0.00280 -0.00170
B5 0.00581 -0.00757 0.00218
B6 0.00495 -0.01748 0.00692
B7 0.03607 0.07916 -0.00877
B8 -0.00041 0.00476 -0.00365
O1 0.00633 0.01143 -0.00680
O2 0.00191 -0.00299 0.00325
O3 -0.00139 0.00176 0.00073
O4 -0.04483 -0.11872 0.00819
O5 -0.00759 0.00390 -0.00363
O6 0.01316 0.03471 -0.00844
O7 -0.00024 -0.00589 0.00116
O8 0.00464 0.00222 -0.00578
O9 0.00333 -0.00226 0.00529
O10 0.00935 -0.00687 0.00330
O11 -0.00031 0.00143 -0.00104
O12 -0.00432 0.00116 0.00337
O13 -0.00049 -0.00433 0.00226
O14 -0.00111 0.00365 -0.00613
O15 -0.00075 0.00307 -0.00122
O16 -0.00205 -0.00237 0.00132
O17 -0.02795 -0.01324 0.00624
O18 -0.00131 -0.00175 0.00106
O19 0.01385 -0.01294 -0.04170
O20 0.00023 0.00356 -0.00263
O21 -0.00833 0.02089 -0.00629
O22 0.00499 -0.00298 0.00537
O23 -0.00163 0.01321 0.00431
O24 -0.00421 0.00391 -0.00357
Sb1 -0.00015 0.00302 0.00644
Sb2 -0.00149 0.00119 -0.00023
Sb3 -0.00921 -0.02510 0.00721
Sb4 0.00156 0.00245 0.00008
Sb5 -0.00930 -0.00253 0.00386
Lu1 0.01128 0.02910 0.01343
Lu2 -0.00066 -0.00296 -0.00242
Lu3 0.00930 0.00248 0.00539

O4 moved by -0.00460 -0.01428 0.00000; energy -91634.552957
B1 -0.00223 0.00377 -0.00962
B2 0.00104 -0.00272 0.00437
B3 0.00104 -0.00079 -0.00542
B4 0.00197 -0.00580 0.00334
B5 -0.00875 0.00432 0.00138
B6 -0.00240 0.01119 -0.00003
B7 -0.03825 -0.08069 0.01112
B8 0.00103 -0.00717 -0.00332
O1 -0.00829 -0.00966 0.00373
O2 -0.00332 0.00374 -0.00142
O3 0.00305 -0.00130 -0.00123
O4 0.04686 0.11589 -0.01426
O5 0.00822 -0.00494 0.00211
O6 -0.01100 -0.03660 0.00385
O7 0.00229 0.00529 -0.00029
O8 -0.00626 0.00183 0.00733
O9 -0.00281 0.00141 -0.00609
O10 -0.00856 0.00441 -0.00560
O11 0.00288 -0.00462 0.00362
O12 0.00505 0.00278 -0.00560
O13 0.00012 0.00170 -0.00318
O14 -0.00052 -0.00158 0.00468
O15 0.00009 -0.00096 0.00598
O16 -0.00245 0.00147 -0.00016
O17 0.02904 0.01220 -0.00588
O18 0.00024 0.00622 0.00224
O19 -0.01409 0.01286 0.04060
O20 0.00149 -0.00263 -0.00052
O21 0.00979 -0.01900 0.00494
O22 -0.00452 -0.00061 -0.00330
O23 0.00009 -0.00864 -0.00327
O24 0.00090 -0.00437 0.00343
Sb1 -0.00082 -0.00478 -0.00598
Sb2 -0.00078 0.00150 -0.00110
Sb3 0.01053 0.02521 -0.00439
Sb4 0.00124 -0.00191 -0.00284
Sb5 0.00985 0.00595 -0.00376
Lu1 -0.01141 -0.02457 -0.00950
Lu2 0.00083 0.00267 0.00088
Lu3 -0.01115 -0.00107 -0.00686

O4 moved by 0.00448 0.00335 0.01392; energy -91634.552088
B1 -0.00210 0.00176 -0.00727
B2 0.00128 0.00089 -0.00933
B3 0.00168 -0.00060 -0.00734
B4 0.00624 -0.00116 -0.00515
B5 -0.00183 -0.00226 0.00311
B6 0.00324 -0.00761 0.00992
B7 -0.10016 0.05027 0.19267
B8 -0.00324 -0.00012 0.00438
O1 0.00417 0.00579 -0.00940
O2 -0.00312 0.00236 -0.00371
O3 0.00155 0.00032 -0.00211
O4 0.14791 -0.08198 -0.28770
O5 0.00080 -0.00124 0.00196
O6 -0.00263 0.00882 0.00475
O7 -0.00219 -0.00236 0.00835
O8 -0.00253 0.00304 0.00372
O9 0.00370 0.00117 0.00969
O10 0.02084 -0.00205 0.01255
O11 0.00286 -0.00379 0.00642
O12 -0.00859 0.00454 0.00470
O13 0.00040 -0.00339 0.00541
O14 -0.00397 -0.00236 0.00605
O15 -0.00023 -0.00087 0.00472
O16 -0.00612 0.00081 0.00471
O17 -0.02459 0.00306 -0.02082
O18 0.00141 -0.00021 -0.00246
O19 -0.05651 -0.03084 0.06626
O20 0.00153 -0.00284 -0.00531
O21 -0.00048 -0.00149 -0.00678
O22 0.01052 0.00098 0.00396
O23 0.00124 0.00572 -0.00319
O24 -0.00159 0.00070 -0.00046
Sb1 -0.00389 0.00595 0.01121
Sb2 0.00005 0.00034 0.00324
Sb3 -0.00045 0.00258 0.01122
Sb4 0.00256 -0.00178 -0.00500
Sb5 0.01749 0.01305 -0.00681
Lu1 0.01027 0.02360 0.02637
Lu2 -0.00188 -0.00133 -0.00590
Lu3 -0.01361 0.01249 -0.01664

O4 moved by -0.00448 -0.00335 -0.01392; energy -91634.552106
B1 0.00340 -0.00176 0.00071
B2 0.00034 0.00197 0.01267
B3 -0.00362 -0.00206 0.01274
B4 -0.00431 -0.00185 0.00685
B5 -0.00123 -0.00096 0.00046
B6 -0.00061 0.00125 -0.00319
B7 0.10900 -0.05235 -0.19598
B8 0.00385 -0.00227 -0.01146
O1 -0.00629 -0.00411 0.00636
O2 0.00179 -0.00165 0.00561
O3 0.00017 0.00012 0.00159
O4 -0.15905 0.07904 0.28889
O5 -0.00028 0.00026 -0.00359
O6 0.00501 -0.01027 -0.00945
O7 0.00416 0.00170 -0.00738
O8 0.00103 0.00100 -0.00230
O9 -0.00332 -0.00194 -0.01061
O10 -0.01954 -0.00026 -0.01453
O11 -0.00033 0.00068 -0.00394
O12 0.00929 -0.00052 -0.00689
O13 -0.00077 0.00074 -0.00630
O14 0.00239 0.00451 -0.00766
O15 -0.00044 0.00304 -0.00002
O16 0.00161 -0.00173 -0.00357
O17 0.02557 -0.00433 0.02150
O18 -0.00250 0.00469 0.00581
O19 0.05813 0.03209 -0.06872
O20 0.00015 0.00386 0.00227
O21 0.00220 0.00288 0.00561
O22 -0.01023 -0.00467 -0.00188
O23 -0.00272 -0.00096 0.00428
O24 -0.00166 -0.00122 0.00039
Sb1 0.00283 -0.00759 -0.01076
Sb2 -0.00231 0.00230 -0.00455
Sb3 0.00172 -0.00238 -0.00843
Sb4 0.00019 0.00241 0.00228
Sb5 -0.01723 -0.00983 0.00699
Lu1 -0.01040 -0.01957 -0.02347
Lu2 0.00206 0.00111 0.00429
Lu3 0.01196 -0.01137 0.01538

O5 moved by 0.01500 -0.00001 -0.00001; energy -91634.552167
B1 0.07917 -0.00594 0.01313
B2 0.00226 -0.00071 -0.00202
B3 -0.00654 0.00410 0.01455
B4 -0.00176 0.00164 0.00269
B5 -0.00749 -0.00112 0.00549
B6 0.00472 -0.01264 -0.00051
B7 0.00601 -0.00317 -0.00558
B8 0.00089 0.00255 -0.00394
O1 -0.00352 0.00718 0.00109
O2 0.03530 0.00599 -0.00891
O3 0.00611 -0.00272 -0.00548
O4 -0.01097 -0.00470 0.00502
O5 -0.22926 0.09335 -0.06852
O6 0.01529 0.00152 -0.01106
O7 0.00074 -0.00207 -0.00118
O8 0.00840 -0.00134 -0.00109
O9 -0.00183 0.00246 -0.00012
O10 -0.00633 0.00493 0.00053
O11 0.03617 -0.04574 0.05834
O12 0.00420 0.00010 -0.00073
O13 -0.00085 -0.00056 0.00173
O14 0.00150 0.00202 -0.00532
O15 -0.01443 0.00307 -0.03150
O16 -0.00102 -0.00198 0.00066
O17 -0.00245 0.00049 -0.00068
O18 0.00202 -0.00029 -0.00122
O19 -0.00273 -0.00059 0.00342
O20 -0.00265 0.00575 0.00357
O21 0.00433 0.00010 -0.00142
O22 0.00224 -0.00370 -0.00071
O23 -0.00104 0.01100 0.01317
O24 0.00017 -0.00008 -0.00118
Sb1 -0.00912 -0.01984 0.01919
Sb2 -0.00577 0.01168 0.00537
Sb3 0.10076 -0.04869 0.02039
Sb4 0.00101 0.00159 -0.00127
Sb5 -0.00275 0.00025 -0.01228
Lu1 0.00087 -0.00396 0.00154
Lu2 0.00049 0.00146 -0.00562
Lu3 -0.00211 -0.00139 0.00046

O5 moved by -0.01500 0.00001 0.00001; energy -91634.552121
B1 -0.07821 0.00650 -0.02137
B2 -0.00064 0.00349 0.00538
B3 0.00457 -0.00683 -0.00945
B4 0.00360 -0.00466 -0.00100
B5 0.00448 -0.00209 -0.00190
B6 -0.00222 0.00657 0.00725
B7 -0.00533 0.00166 0.00539
B8 -0.00023 -0.00503 -0.00297
O1 0.00145 -0.00553 -0.00401
O2 -0.03637 -0.00510 0.01058
O3 -0.00434 0.00312 0.00491
O4 0.00948 0.00532 -0.00513
O5 0.23752 -0.09954 0.07220
O6 -0.01352 -0.00336 0.00648
O7 0.00133 0.00142 0.00201
O8 -0.00983 0.00537 0.00257
O9 0.00223 -0.00314 -0.00083
O10 0.00700 -0.00715 -0.00269
O11 -0.03381 0.04202 -0.05526
O12 -0.00339 0.00388 -0.00152
O13 0.00041 -0.00205 -0.00266
O14 -0.00304 0.00008 0.00384
O15 0.01442 -0.00085 0.03547
O16 -0.00344 0.00107 0.00045
O17 0.00416 -0.00228 0.00082
O18 -0.00316 0.00485 0.00457
O19 0.00312 0.00122 -0.00512
O20 0.00430 -0.00482 -0.00671
O21 -0.00265 0.00143 0.00018
O22 -0.00173 0.00010 0.00273
O23 -0.00060 -0.00638 -0.01258
O24 -0.00340 -0.00046 0.00104
Sb1 0.00824 0.01823 -0.01889
Sb2 0.00364 -0.00913 -0.00686
Sb3 -0.10725 0.05414 -0.02091
Sb4 0.00176 -0.00093 -0.00133
Sb5 0.00312 0.00280 0.01277
Lu1 -0.00176 0.00510 -0.00022
Lu2 -0.00023 -0.00149 0.00427
Lu3 0.00032 0.00243 -0.00149

O5 moved by 0.00460 0.01428 0.00000; energy -91634.553196
B1 0.02089 0.08408 -0.05826
B2 0.00193 -0.00477 -0.00213
B3 -0.00313 0.00517 0.00369
B4 0.00234 -0.00497 0.00185
B5 -0.00247 0.00027 0.00191
B6 -0.00067 0.00389 -0.00086
B7 0.00149 -0.00533 0.00455
B8 -0.00280 -0.01106 0.00606
O1 0.00367 0.00768 0.00617
O2 0.00515 0.01354 -0.01473
O3 -0.00125 -0.00325 -0.00016
O4 -0.00154 0.00236 -0.00091
O5 0.01979 -0.10406 0.11034
O6 0.01067 -0.01094 -0.00093
O7 -0.00067 0.00186 0.00080
O8 0.00174 -0.00108 0.00652
O9 0.00109 0.00517 -0.00078
O10 -0.00239 0.00520 0.00150
O11 -0.03241 0.00656 -0.02790
O12 -0.00290 0.00411 -0.00256
O13 -0.00084 0.00020 0.00082
O14 -0.00060 -0.00029 -0.00053
O15 -0.00036 -0.02360 -0.02235
O16 -0.00270 0.00148 0.00049
O17 -0.00158 0.00166 -0.00283
O18 -0.00219 0.00784 0.00321
O19 0.00167 0.00364 -0.00411
O20 -0.00017 -0.00258 -0.00259
O21 0.00216 0.00038 -0.00137
O22 0.00239 -0.00080 -0.00332
O23 0.00440 -0.00646 -0.00037
O24 -0.00063 -0.00172 -0.00045
Sb1 -0.00137 -0.00787 0.00885
Sb2 0.00937 -0.00659 -0.00847
Sb3 -0.02295 0.04674 -0.00890
Sb4 0.00120 -0.00040 -0.00261
Sb5 0.00184 -0.00345 0.00729
Lu1 -0.00473 -0.00581 0.00098
Lu2 0.00025 0.00657 -0.00186
Lu3 -0.00367 -0.00339 0.00395

O5 moved by -0.00460 -0.01428 0.00000; energy -91634.553214
B1 -0.01873 -0.08314 0.05229
B2 -0.00034 0.00758 0.00550
B3 0.00113 -0.00779 0.00166
B4 -0.00044 0.00196 -0.00012
B5 -0.00058 -0.00347 0.00167
B6 0.00327 -0.01029 0.00761
B7 -0.00073 0.00380 -0.00478
B8 0.00343 0.00869 -0.01302
O1 -0.00591 -0.00615 -0.00938
O2 -0.00610 -0.01271 0.01646
O3 0.00293 0.00365 -0.00035
O4 -0.00013 -0.00184 0.00083
O5 -0.02056 0.10206 -0.11158
O6 -0.00848 0.00914 -0.00377
O7 0.00263 -0.00243 0.00004
O8 -0.00316 0.00506 -0.00509
O9 -0.00075 -0.00595 -0.00015
O10 0.00317 -0.00751 -0.00371
O11 0.03495 -0.00928 0.03034
O12 0.00377 -0.00015 0.00031
O13 0.00045 -0.00281 -0.00171
O14 -0.00093 0.00242 -0.00105
O15 -0.00001 0.02613 0.02630
O16 -0.00178 -0.00238 0.00063
O17 0.00335 -0.00338 0.00295
O18 0.00107 -0.00336 0.00006
O19 -0.00128 -0.00301 0.00243
O20 0.00180 0.00359 -0.00049
O21 -0.00047 0.00117 0.00015
O22 -0.00188 -0.00284 0.00539
O23 -0.00587 0.01127 0.00141
O24 -0.00260 0.00119 0.00034
Sb1 0.00000 0.00617 -0.00849
Sb2 -0.01172 0.00922 0.00711
Sb3 0.02463 -0.04698 0.01158
Sb4 0.00155 0.00109 0.00000
Sb5 -0.00153 0.00658 -0.00694
Lu1 0.00397 0.00691 0.00037
Lu2 -0.00005 -0.00669 0.00026
Lu3 0.00194 0.00447 -0.00508

O5 moved by 0.00448 0.00335 0.01392; energy -91634.550699
B1 0.04043 -0.05905 0.29113
B2 0.00037 0.00283 0.00430
B3 -0.00067 -0.00177 0.01460
B4 0.00029 -0.00072 0.00390
B5 -0.00071 -0.00163 -0.00161
B6 0.00330 -0.01558 -0.01110
B7 0.00169 0.00266 -0.00872
B8 0.00235 0.00297 -0.00873
O1 0.00112 0.01312 0.00635
O2 0.01127 -0.00122 0.00323
O3 -0.00280 0.00040 0.00124
O4 -0.00308 -0.00328 0.00434
O5 -0.11327 0.13279 -0.45790
O6 0.00965 0.00338 -0.01125
O7 -0.00132 -0.00006 -0.00349
O8 0.00272 0.00196 -0.00479
O9 -0.00148 -0.00289 -0.00363
O10 0.00003 -0.00159 -0.00320
O11 0.05252 -0.05271 0.04549
O12 0.00027 0.00137 -0.00313
O13 0.00173 -0.00068 -0.00039
O14 -0.00263 0.00251 -0.00533
O15 -0.03968 -0.01287 0.08728
O16 -0.00184 -0.00239 0.00036
O17 -0.00179 -0.00335 0.00214
O18 0.00007 0.00058 0.00317
O19 -0.00076 -0.00403 0.00668
O20 0.00092 0.00591 0.00866
O21 0.00148 0.00216 0.00449
O22 -0.00131 -0.00417 0.00415
O23 0.01503 0.00414 0.02445
O24 -0.00327 0.00088 0.00241
Sb1 0.00513 -0.00089 0.00763
Sb2 0.00247 0.00244 0.00793
Sb3 0.02513 -0.01252 0.03151
Sb4 0.00231 0.00131 -0.00233
Sb5 -0.00649 0.00390 -0.01897
Lu1 -0.00260 -0.00237 0.00393
Lu2 -0.00483 -0.01415 -0.01508
Lu3 0.00827 0.01257 -0.00972

O5 moved by -0.00448 -0.00335 -0.01392; energy -91634.550834
B1 -0.03663 0.04743 -0.27164
B2 0.00123 0.00000 -0.00080
B3 -0.00128 -0.00091 -0.00908
B4 0.00156 -0.00228 -0.00214
B5 -0.00225 -0.00160 0.00511
B6 -0.00075 0.00933 0.01778
B7 -0.00094 -0.00414 0.00836
B8 -0.00165 -0.00523 0.00155
O1 -0.00336 -0.01168 -0.00936
O2 -0.01241 0.00180 -0.00116
O3 0.00449 0.00004 -0.00167
O4 0.00141 0.00376 -0.00432
O5 0.11374 -0.12115 0.42924
O6 -0.00727 -0.00511 0.00646
O7 0.00334 -0.00052 0.00426
O8 -0.00423 0.00203 0.00609
O9 0.00185 0.00212 0.00259
O10 0.00077 -0.00077 0.00094
O11 -0.04921 0.04836 -0.04252
O12 0.00054 0.00258 0.00084
O13 -0.00210 -0.00189 -0.00058
O14 0.00104 -0.00036 0.00369
O15 0.03785 0.01442 -0.08091
O16 -0.00261 0.00144 0.00073
O17 0.00360 0.00163 -0.00199
O18 -0.00121 0.00385 0.00021
O19 0.00112 0.00457 -0.00826
O20 0.00076 -0.00491 -0.01168
O21 0.00016 -0.00061 -0.00561
O22 0.00173 0.00052 -0.00196
O23 -0.01711 0.00077 -0.02408
O24 -0.00001 -0.00138 -0.00248
Sb1 -0.00643 -0.00073 -0.00757
Sb2 -0.00469 0.00022 -0.00926
Sb3 -0.02519 0.01379 -0.02896
Sb4 0.00045 -0.00063 -0.00022
Sb5 0.00670 -0.00072 0.01911
Lu1 0.00178 0.00349 -0.00264
Lu2 0.00503 0.01370 0.01347
Lu3 -0.00982 -0.01123 0.00846

O6 moved by 0.01500 -0.00001 -0.00001; energy -91634.552737
B1 -0.00676 0.00509 -0.01133
B2 -0.00091 0.00449 0.00271
B3 0.10501 -0.02309 -0.06538
B4 0.00659 -0.00565 0.00176
B5 0.00029 -0.00270 -0.00092
B6 -0.00029 0.00122 0.00873
B7 -0.00799 0.00306 0.00740
B8 0.00225 -0.00376 -0.00296
O1 0.00297 -0.00402 -0.00581
O2 -0.00492 0.00017 0.00021
O3 0.00433 0.00164 0.00158
O4 0.01145 0.00896 -0.01014
O5 0.01493 0.00508 0.00234
O6 -0.15576 0.03681 0.14801
O7 -0.00190 0.00364 0.00319
O8 0.00009 -0.04076 -0.03291
O9 0.00182 -0.00808 0.00331
O10 0.00141 -0.00323 -0.00147
O11 0.00638 -0.00455 0.00246
O12 0.00352 0.01015 -0.00093
O13 0.00320 -0.00333 0.00046
O14 -0.00905 0.00728 -0.04569
O15 0.00314 0.00180 0.00987
O16 -0.00411 -0.00417 0.00021
O17 0.00404 -0.00467 -0.00112
O18 -0.00078 0.00430 0.00034
O19 0.00292 0.00143 -0.00517
O20 0.00346 -0.00192 -0.00454
O21 -0.00187 0.00356 0.00176
O22 -0.00119 -0.00002 0.00045
O23 0.00116 -0.00037 -0.00755
O24 -0.00410 -0.00105 -0.00076
Sb1 -0.00965 0.00342 -0.00292
Sb2 -0.00923 -0.00028 -0.00092
Sb3 0.02661 0.01337 -0.00294
Sb4 -0.00361 0.00867 0.00837
Sb5 -0.01029 0.00221 0.00353
Lu1 0.01417 -0.00966 -0.00333
Lu2 0.00273 -0.00180 -0.00026
Lu3 0.00998 -0.00325 0.00037

O6 moved by -0.01500 0.00001 0.00001; energy -91634.552714
B1 0.00803 -0.00499 0.00463
B2 0.00251 -0.00168 0.00069
B3 -0.10687 0.02181 0.07445
B4 -0.00475 0.00267 -0.00009
B5 -0.00335 -0.00051 0.00453
B6 0.00291 -0.00749 -0.00198
B7 0.00885 -0.00461 -0.00776
B8 -0.00165 0.00136 -0.00398
O1 -0.00510 0.00560 0.00277
O2 0.00361 0.00062 0.00161
O3 -0.00269 -0.00124 -0.00215
O4 -0.01307 -0.00847 0.01021
O5 -0.01388 -0.00576 -0.00401
O6 0.15571 -0.04202 -0.15550
O7 0.00395 -0.00429 -0.00241
O8 -0.00111 0.04484 0.03437
O9 -0.00150 0.00725 -0.00424
O10 -0.00070 0.00098 -0.00074
O11 -0.00384 0.00137 0.00009
O12 -0.00271 -0.00632 -0.00131
O13 -0.00358 0.00073 -0.00139
O14 0.00804 -0.00512 0.04398
O15 -0.00374 0.00038 -0.00501
O16 -0.00036 0.00327 0.00092
O17 -0.00236 0.00294 0.00123
O18 -0.00033 0.00020 0.00296
O19 -0.00253 -0.00085 0.00358
O20 -0.00178 0.00290 0.00150
O21 0.00358 -0.00203 -0.00291
O22 0.00169 -0.00361 0.00164
O23 -0.00254 0.00524 0.00844
O24 0.00083 0.00054 0.00064
Sb1 0.00849 -0.00524 0.00314
Sb2 0.00700 0.00301 -0.00043
Sb3 -0.02431 -0.01154 0.00492
Sb4 0.00641 -0.00793 -0.01088
Sb5 0.01045 0.00099 -0.00334
Lu1 -0.01518 0.01103 0.00466
Lu2 -0.00254 0.00150 -0.00129
Lu3 -0.01156 0.00447 -0.00153

O6 moved by 0.00460 0.01428 0.00000; energy -91634.552015
B1 -0.00101 0.00436 -0.01022
B2 0.00289 -0.00689 0.00199
B3 -0.00115 0.10851 0.06394
B4 0.00306 -0.01078 0.00728
B5 -0.00479 0.00413 -0.00314
B6 -0.00036 0.00576 -0.00069
B7 -0.00453 0.00269 0.00818
B8 0.00103 -0.00617 0.00000
O1 -0.00560 -0.00204 0.00503
O2 -0.00501 0.00148 -0.00103
O3 0.00401 -0.00104 0.00186
O4 0.02231 0.03240 -0.00678
O5 0.00707 -0.00964 0.00641
O6 -0.01136 -0.25965 -0.05879
O7 0.00126 0.00798 0.00447
O8 -0.03389 0.04023 0.04727
O9 -0.00815 0.00987 -0.00641
O10 -0.00375 0.00512 -0.00006
O11 0.00487 -0.00422 0.00252
O12 0.00977 0.01572 -0.00452
O13 -0.00173 0.00286 -0.00261
O14 0.00452 -0.01322 -0.04242
O15 0.00044 -0.00110 0.00709
O16 -0.00067 0.00279 -0.00195
O17 0.00266 -0.00026 0.00086
O18 -0.00026 0.00607 0.00063
O19 0.00219 0.00238 -0.00787
O20 0.00209 -0.00206 -0.00105
O21 0.00425 0.00244 0.00960
O22 0.00005 0.00037 -0.00087
O23 -0.00332 -0.01037 -0.00178
O24 0.00004 -0.00441 0.00302
Sb1 -0.00086 -0.00075 -0.00159
Sb2 -0.00623 -0.00012 -0.00207
Sb3 0.02306 0.07674 -0.00481
Sb4 -0.00131 -0.00259 -0.00971
Sb5 -0.00774 -0.00077 0.00155
Lu1 -0.00081 0.00640 -0.00741
Lu2 0.00056 0.00038 -0.00140
Lu3 0.00644 -0.00257 0.00547

O6 moved by -0.00460 -0.01428 0.00000; energy -91634.552043
B1 0.00235 -0.00433 0.00352
B2 -0.00130 0.00976 0.00137
B3 -0.00102 -0.11223 -0.05878
B4 -0.00119 0.00785 -0.00574
B5 0.00183 -0.00745 0.00673
B6 0.00297 -0.01214 0.00753
B7 0.00519 -0.00417 -0.00830
B8 -0.00035 0.00378 -0.00696
O1 0.00359 0.00375 -0.00814
O2 0.00370 -0.00077 0.00294
O3 -0.00231 0.00151 -0.00237
O4 -0.02382 -0.03183 0.00650
O5 -0.00642 0.00861 -0.00795
O6 0.00968 0.25627 0.05799
O7 0.00077 -0.00870 -0.00362
O8 0.03155 -0.03605 -0.04524
O9 0.00865 -0.01066 0.00559
O10 0.00463 -0.00755 -0.00212
O11 -0.00232 0.00110 0.00003
O12 -0.00920 -0.01201 0.00235
O13 0.00134 -0.00550 0.00172
O14 -0.00565 0.01576 0.04006
O15 -0.00119 0.00322 -0.00237
O16 -0.00383 -0.00376 0.00311
O17 -0.00087 -0.00155 -0.00072
O18 -0.00088 -0.00158 0.00264
O19 -0.00172 -0.00174 0.00615
O20 -0.00041 0.00303 -0.00205
O21 -0.00268 -0.00088 -0.01098
O22 0.00042 -0.00399 0.00294
O23 0.00180 0.01511 0.00283
O24 -0.00333 0.00392 -0.00318
Sb1 -0.00048 -0.00079 0.00169
Sb2 0.00401 0.00275 0.00075
Sb3 -0.01752 -0.07094 0.00494
Sb4 0.00396 0.00343 0.00734
Sb5 0.00772 0.00392 -0.00127
Lu1 0.00056 -0.00818 0.00769
Lu2 -0.00036 -0.00062 -0.00014
Lu3 -0.00786 0.00367 -0.00648

O6 moved by 0.00448 0.00335 0.01392; energy -91634.551349
B1 -0.00250 -0.00003 0.00511
B2 0.00109 0.00154 0.00681
B3 -0.05916 0.08774 0.23915
B4 -0.00340 -0.00312 0.00651
B5 -0.00853 0.00403 -0.00764
B6 0.00479 -0.00743 -0.00654
B7 0.00420 -0.00063 -0.00535
B8 0.00113 -0.00044 -0.00653
O1 -0.00782 0.00408 0.00490
O2 -0.00154 -0.00204 0.00218
O3 0.00539 0.00008 0.00222
O4 -0.00031 0.00617 0.00662
O5 -0.00308 0.00262 -0.00564
O6 0.11053 -0.15823 -0.36372
O7 0.00222 -0.00110 -0.00300
O8 -0.03258 0.05471 0.02938
O9 0.00179 -0.00588 -0.00400
O10 -0.00240 0.00053 -0.00361
O11 0.00104 -0.00206 -0.00152
O12 0.00425 0.00669 -0.00576
O13 -0.00248 -0.00078 -0.00151
O14 -0.03307 -0.01476 0.06450
O15 0.00842 0.00341 0.00517
O16 0.00133 0.00287 -0.00236
O17 -0.00013 0.00081 0.00300
O18 -0.00022 0.00233 0.00508
O19 -0.00431 -0.00183 0.00236
O20 -0.00065 0.00407 0.00423
O21 0.00779 0.00616 0.01509
O22 0.00009 -0.00316 0.00299
O23 -0.00811 -0.00439 0.01056
O24 0.00219 -0.00311 0.00561
Sb1 -0.00117 0.00113 0.00248
Sb2 -0.00270 -0.00138 0.00044
Sb3 0.01248 0.02359 0.01844
Sb4 0.00060 -0.01009 -0.01638
Sb5 0.01414 0.00215 -0.00325
Lu1 0.00208 0.00333 0.01120
Lu2 -0.00083 -0.00141 -0.00582
Lu3 -0.01054 0.00381 -0.01141

O6 moved by -0.00448 -0.00335 -0.01392; energy -91634.551484
B1 0.00381 0.00004 -0.01152
B2 0.00052 0.00125 -0.00338
B3 0.04622 -0.08291 -0.21593
B4 0.00519 0.00013 -0.00476
B5 0.00559 -0.00729 0.01122
B6 -0.00218 0.00112 0.01324
B7 -0.00332 -0.00091 0.00490
B8 -0.00053 -0.00192 -0.00048
O1 0.00571 -0.00244 -0.00785
O2 0.00023 0.00281 -0.00028
O3 -0.00379 0.00033 -0.00271
O4 -0.00144 -0.00580 -0.00647
O5 0.00350 -0.00356 0.00394
O6 -0.09555 0.15006 0.34052
O7 -0.00018 0.00042 0.00373
O8 0.03033 -0.05010 -0.02803
O9 -0.00143 0.00513 0.00297
O10 0.00318 -0.00285 0.00138
O11 0.00145 -0.00107 0.00397
O12 -0.00337 -0.00273 0.00351
O13 0.00204 -0.00179 0.00057
O14 0.03047 0.01643 -0.06487
O15 -0.00890 -0.00122 -0.00041
O16 -0.00576 -0.00377 0.00344
O17 0.00181 -0.00255 -0.00284
O18 -0.00091 0.00215 -0.00172
O19 0.00461 0.00236 -0.00389
O20 0.00230 -0.00305 -0.00725
O21 -0.00620 -0.00480 -0.01654
O22 0.00040 -0.00050 -0.00087
O23 0.00687 0.00929 -0.00971
O24 -0.00545 0.00263 -0.00572
Sb1 0.00006 -0.00281 -0.00231
Sb2 0.00046 0.00406 -0.00186
Sb3 -0.01126 -0.02369 -0.01581
Sb4 0.00217 0.01069 0.01373
Sb5 -0.01370 0.00108 0.00347
Lu1 -0.00279 -0.00284 -0.00990
Lu2 0.00100 0.00110 0.00429
Lu3 0.00884 -0.00250 0.01022

O7 moved by 0.01500 -0.00001 -0.00001; energy -91634.550350
B1 -0.00690 0.00426 -0.00152
B2 -0.01295 -0.00061 0.00503
B3 0.00219 -0.00538 0.00179
B4 0.33662 -0.17246 0.03789
B5 0.00176 -0.00263 -0.00010
B6 -0.00017 0.00106 0.00378
B7 -0.00192 -0.00080 0.00203
B8 0.00393 -0.00656 -0.00740
O1 0.00287 -0.00139 -0.00078
O2 -0.00080 0.00134 0.00172
O3 -0.00045 -0.00254 0.00179
O4 -0.00127 -0.00095 -0.00299
O5 -0.00004 -0.00215 -0.00286
O6 -0.00171 0.00034 -0.00046
O7 -0.46890 0.26079 -0.09333
O8 0.00177 0.00879 0.00295
O9 0.01299 0.01121 -0.00046
O10 0.00947 -0.00291 -0.00685
O11 0.00631 -0.00520 0.00140
O12 0.01952 -0.04802 0.04203
O13 0.02308 -0.00137 0.00368
O14 -0.00412 0.00289 -0.00168
O15 -0.00016 -0.00589 0.00207
O16 0.08216 -0.02943 -0.03558
O17 0.00127 -0.00140 -0.00225
O18 -0.00226 0.00684 0.00551
O19 0.00381 0.00026 -0.00209
O20 0.00813 -0.00703 -0.00188
O21 -0.00140 0.00132 0.00108
O22 -0.00359 0.00584 0.01061
O23 0.00380 0.00297 0.00961
O24 -0.00583 0.00202 -0.00277
Sb1 -0.00536 0.00450 0.00422
Sb2 -0.01907 0.00650 -0.01286
Sb3 0.00987 0.00249 0.00322
Sb4 -0.01853 -0.01740 0.01157
Sb5 -0.00473 0.01655 0.00517
Lu1 0.00970 -0.00997 0.01137
Lu2 0.01919 -0.01213 0.01366
Lu3 0.00170 -0.00373 -0.00637

O7 moved by -0.01500 0.00001 0.00001; energy -91634.550177
B1 0.00823 -0.00425 -0.00508
B2 0.01439 0.00327 -0.00156
B3 -0.00419 0.00283 0.00365
B4 -0.36249 0.19272 -0.04171
B5 -0.00477 -0.00059 0.00366
B6 0.00280 -0.00745 0.00290
B7 0.00274 -0.00070 -0.00240
B8 -0.00338 0.00422 0.00048
O1 -0.00504 0.00308 -0.00216
O2 -0.00042 -0.00061 0.00014
O3 0.00215 0.00298 -0.00231
O4 -0.00036 0.00141 0.00300
O5 0.00055 0.00113 0.00119
O6 0.00415 -0.00205 -0.00436
O7 0.49938 -0.28592 0.09803
O8 -0.00326 -0.00492 -0.00158
O9 -0.01249 -0.01163 -0.00051
O10 -0.00854 0.00062 0.00450
O11 -0.00382 0.00210 0.00109
O12 -0.01810 0.05238 -0.04444
O13 -0.02306 -0.00130 -0.00442
O14 0.00258 -0.00079 0.00006
O15 -0.00057 0.00811 0.00264
O16 -0.08872 0.02975 0.03767
O17 0.00045 -0.00034 0.00242
O18 0.00115 -0.00239 -0.00220
O19 -0.00346 0.00035 0.00052
O20 -0.00656 0.00816 -0.00110
O21 0.00308 0.00021 -0.00224
O22 0.00401 -0.00954 -0.00864
O23 -0.00526 0.00200 -0.00838
O24 0.00267 -0.00251 0.00265
Sb1 0.00414 -0.00612 -0.00401
Sb2 0.01678 -0.00384 0.01151
Sb3 -0.00846 -0.00237 -0.00051
Sb4 0.02114 0.01829 -0.01430
Sb5 0.00496 -0.01358 -0.00501
Lu1 -0.01037 0.01120 -0.01016
Lu2 -0.01872 0.01111 -0.01416
Lu3 -0.00329 0.00497 0.00515

O7 moved by 0.00460 0.01428 0.00000; energy -91634.552936
B1 0.00653 -0.00570 -0.00638
B2 -0.00311 0.01217 0.00030
B3 -0.00211 -0.00673 0.00490
B4 -0.06292 0.12562 -0.01541
B5 -0.00305 -0.00554 0.00692
B6 0.00408 -0.01393 0.00739
B7 0.00045 -0.00025 -0.00067
B8 0.00298 0.00249 -0.00668
O1 -0.00285 0.00605 -0.00703
O2 0.00295 -0.00331 0.00356
O3 0.00367 0.00396 -0.00453
O4 -0.00274 -0.00509 -0.00121
O5 -0.00148 0.00167 -0.00131
O6 0.00406 0.00661 -0.00547
O7 0.11274 -0.17014 0.05539
O8 0.00446 0.00525 0.00007
O9 0.01601 0.00632 0.00160
O10 0.00245 -0.00557 -0.00226
O11 -0.00221 0.00176 0.00256
O12 -0.05232 0.03407 -0.04684
O13 -0.00193 -0.00663 0.00252
O14 -0.00024 0.00497 -0.00244
O15 -0.00336 0.01489 0.00116
O16 -0.01219 -0.02252 0.00510
O17 0.00119 -0.00160 0.00000
O18 -0.00105 -0.00010 -0.00071
O19 0.00067 0.00053 -0.00017
O20 -0.00209 0.00540 -0.00111
O21 0.00076 0.00319 -0.00349
O22 0.00204 -0.00317 0.00959
O23 -0.00589 0.01352 0.00342
O24 0.00235 0.00404 -0.00845
Sb1 -0.00120 0.00145 0.00043
Sb2 0.01202 -0.00454 0.00837
Sb3 0.00096 -0.00702 -0.00400
Sb4 -0.00445 0.00582 -0.00051
Sb5 0.00271 -0.00159 -0.00092
Lu1 -0.01154 -0.00907 0.01944
Lu2 -0.00184 0.01888 -0.01062
Lu3 -0.00450 -0.00619 -0.00252

O7 moved by -0.00460 -0.01428 0.00000; energy -91634.552924
B1 -0.00533 0.00574 -0.00017
B2 0.00475 -0.00921 0.00311
B3 0.00016 0.00412 0.00050
B4 0.06350 -0.13049 0.01687
B5 0.00005 0.00232 -0.00335
B6 -0.00148 0.00768 -0.00064
B7 0.00030 -0.00125 0.00040
B8 -0.00237 -0.00489 -0.00025
O1 0.00073 -0.00439 0.00405
O2 -0.00433 0.00407 -0.00170
O3 -0.00199 -0.00354 0.00405
O4 0.00121 0.00562 0.00120
O5 0.00202 -0.00268 -0.00032
O6 -0.00169 -0.00838 0.00076
O7 -0.10991 0.17166 -0.05409
O8 -0.00612 -0.00130 0.00136
O9 -0.01526 -0.00693 -0.00255
O10 -0.00170 0.00324 0.00004
O11 0.00479 -0.00493 -0.00005
O12 0.05251 -0.03027 0.04417
O13 0.00152 0.00402 -0.00344
O14 -0.00135 -0.00284 0.00087
O15 0.00278 -0.01295 0.00361
O16 0.00853 0.02136 -0.00425
O17 0.00054 -0.00015 0.00013
O18 -0.00009 0.00460 0.00403
O19 -0.00026 0.00004 -0.00147
O20 0.00377 -0.00442 -0.00196
O21 0.00089 -0.00163 0.00232
O22 -0.00157 -0.00052 -0.00746
O23 0.00450 -0.00889 -0.00250
O24 -0.00566 -0.00454 0.00842
Sb1 0.00005 -0.00313 -0.00028
Sb2 -0.01438 0.00723 -0.00984
Sb3 0.00035 0.00744 0.00690
Sb4 0.00717 -0.00542 -0.00200
Sb5 -0.00248 0.00489 0.00116
Lu1 0.01075 0.01029 -0.01805
Lu2 0.00224 -0.01899 0.00917
Lu3 0.00287 0.00743 0.00126

O7 moved by 0.00448 0.00335 0.01392; energy -91634.552549
B1 -0.00268 0.00070 0.00254
B2 -0.00218 -0.00075 0.01174
B3 -0.00160 -0.00027 0.00834
B4 0.10610 -0.04205 0.08448
B5 -0.00023 0.00245 -0.00573
B6 0.00149 -0.00339 -0.00139
B7 0.00436 -0.00177 -0.00483
B8 0.00795 -0.00660 -0.01605
O1 -0.00070 -0.00106 0.00264
O2 0.00153 -0.00212 0.00686
O3 -0.00125 -0.00258 0.00496
O4 -0.00419 0.00036 0.00738
O5 -0.00167 0.00050 -0.00498
O6 0.00376 0.00420 -0.00756
O7 -0.17295 0.10403 -0.16437
O8 0.00125 0.00159 -0.00165
O9 0.00519 0.00508 -0.00546
O10 -0.00128 -0.00142 -0.00546
O11 0.00299 -0.00242 -0.00050
O12 0.03755 -0.05317 0.02227
O13 0.01234 0.00058 -0.00288
O14 -0.00187 0.00221 -0.00418
O15 -0.00001 -0.00395 -0.00230
O16 -0.01124 -0.00458 -0.01844
O17 -0.00037 0.00015 0.00099
O18 -0.00302 0.00767 0.00683
O19 -0.00013 -0.00056 0.00233
O20 0.00605 -0.00497 0.00249
O21 0.00179 -0.00152 0.00371
O22 0.00185 0.01193 0.02444
O23 0.00029 0.01328 0.02053
O24 -0.00699 -0.00659 0.00833
Sb1 -0.00065 -0.00050 0.00103
Sb2 -0.01387 0.00358 -0.01099
Sb3 0.00383 -0.01311 -0.00236
Sb4 0.00023 0.00151 0.00048
Sb5 0.00023 0.00421 0.00171
Lu1 0.01297 0.00946 -0.00281
Lu2 0.01786 -0.01638 0.04141
Lu3 -0.00272 -0.00375 -0.00355

O7 moved by -0.00448 -0.00335 -0.01392; energy -91634.552558
B1 0.00392 -0.00063 -0.00909
B2 0.00380 0.00346 -0.00822
B3 -0.00033 -0.00240 -0.00297
B4 -0.10363 0.03950 -0.08097
B5 -0.00275 -0.00566 0.00924
B6 0.00107 -0.00278 0.00803
B7 -0.00366 0.00027 0.00456
B8 -0.00722 0.00410 0.00898
O1 -0.00143 0.00266 -0.00552
O2 -0.00294 0.00288 -0.00491
O3 0.00290 0.00299 -0.00541
O4 0.00269 0.00014 -0.00750
O5 0.00225 -0.00147 0.00338
O6 -0.00146 -0.00607 0.00292
O7 0.17148 -0.10324 0.16009
O8 -0.00275 0.00245 0.00310
O9 -0.00490 -0.00584 0.00438
O10 0.00197 -0.00084 0.00324
O11 -0.00045 -0.00076 0.00300
O12 -0.03664 0.05776 -0.02404
O13 -0.01246 -0.00313 0.00190
O14 0.00028 -0.00008 0.00259
O15 -0.00068 0.00601 0.00695
O16 0.00776 0.00343 0.01916
O17 0.00211 -0.00191 -0.00085
O18 0.00186 -0.00306 -0.00343
O19 0.00055 0.00114 -0.00400
O20 -0.00418 0.00573 -0.00553
O21 -0.00014 0.00304 -0.00484
O22 -0.00128 -0.01525 -0.02181
O23 -0.00164 -0.00864 -0.01954
O24 0.00360 0.00602 -0.00839
Sb1 -0.00049 -0.00119 -0.00092
Sb2 0.01145 -0.00082 0.00946
Sb3 -0.00257 0.01345 0.00494
Sb4 0.00237 -0.00112 -0.00287
Sb5 -0.00003 -0.00081 -0.00140
Lu1 -0.01369 -0.00821 0.00385
Lu2 -0.01581 0.01391 -0.03997
Lu3 0.00107 0.00495 0.00242

O8 moved by 0.01500 -0.00001 -0.00001; energy -91634.553208
B1 -0.00317 0.00114 -0.00021
B2 -0.00214 0.00641 0.00027
B3 0.08148 -0.05429 -0.00130
B4 0.00635 -0.00571 0.00027
B5 0.00232 -0.00162 0.00066
B6 -0.00138 0.00019 0.00448
B7 -0.01128 0.00702 0.00234
B8 0.00252 -0.00021 -0.00524
O1 0.00028 -0.00034 -0.00192
O2 -0.00689 -0.00117 0.00327
O3 -0.00153 0.00471 0.00098
O4 0.00749 0.00336 -0.00535
O5 0.00936 -0.00088 0.00011
O6 0.00157 -0.03563 -0.02823
O7 0.00357 0.00450 0.00060
O8 -0.09048 0.11167 0.04913
O9 0.00283 -0.00405 0.00005
O10 0.00117 -0.00564 -0.00340
O11 0.00410 -0.00173 0.00083
O12 -0.00234 0.00180 -0.00147
O13 0.00467 -0.00447 -0.00256
O14 -0.02690 -0.00752 0.00362
O15 0.00473 -0.00141 0.00208
O16 -0.00945 0.00192 0.00648
O17 0.00720 -0.01300 0.00298
O18 -0.00090 0.00231 0.00243
O19 0.00105 -0.00313 -0.00018
O20 0.00224 -0.00038 -0.00359
O21 -0.00111 0.00128 -0.00189
O22 -0.00057 -0.00177 0.00190
O23 0.00180 -0.00529 -0.00703
O24 -0.00974 0.00313 0.00586
Sb1 0.00176 0.00355 -0.00455
Sb2 -0.00063 -0.00018 0.00024
Sb3 -0.01004 0.00021 0.01134
Sb4 0.03967 -0.01381 -0.03170
Sb5 0.00312 0.00122 0.00049
Lu1 -0.00344 0.00635 0.00179
Lu2 -0.00487 -0.00213 -0.00116
Lu3 -0.00241 0.00361 -0.00241

O8 moved by -0.01500 0.00001 0.00001; energy -91634.553224
B1 0.00446 -0.00111 -0.00633
B2 0.00375 -0.00363 0.00320
B3 -0.08457 0.05200 0.00629
B4 -0.00440 0.00270 0.00147
B5 -0.00534 -0.00157 0.00290
B6 0.00397 -0.00647 0.00221
B7 0.01202 -0.00852 -0.00260
B8 -0.00188 -0.00221 -0.00172
O1 -0.00244 0.00201 -0.00103
O2 0.00559 0.00193 -0.00136
O3 0.00322 -0.00433 -0.00149
O4 -0.00898 -0.00279 0.00527
O5 -0.00888 -0.00015 -0.00168
O6 0.00035 0.03361 0.02338
O7 -0.00146 -0.00500 0.00019
O8 0.09020 -0.10891 -0.04647
O9 -0.00250 0.00335 -0.00103
O10 -0.00040 0.00334 0.00120
O11 -0.00158 -0.00145 0.00167
O12 0.00318 0.00218 -0.00079
O13 -0.00518 0.00201 0.00176
O14 0.02504 0.01053 -0.00566
O15 -0.00532 0.00350 0.00266
O16 0.00500 -0.00276 -0.00541
O17 -0.00557 0.01126 -0.00313
O18 -0.00022 0.00220 0.00087
O19 -0.00066 0.00376 -0.00149
O20 -0.00055 0.00136 0.00059
O21 0.00279 0.00024 0.00071
O22 0.00105 -0.00183 0.00019
O23 -0.00323 0.00996 0.00801
O24 0.00653 -0.00364 -0.00581
Sb1 -0.00298 -0.00530 0.00483
Sb2 -0.00163 0.00287 -0.00159
Sb3 0.01147 0.00027 -0.00855
Sb4 -0.03642 0.01451 0.02869
Sb5 -0.00304 0.00200 -0.00028
Lu1 0.00262 -0.00532 -0.00050
Lu2 0.00504 0.00185 -0.00045
Lu3 0.00097 -0.00241 0.00130

O8 moved by 0.00460 0.01428 0.00000; energy -91634.550703
B1 0.00187 0.00050 -0.00360
B2 0.00326 -0.00682 0.00546
B3 -0.02618 0.27076 0.00259
B4 -0.01220 -0.00967 0.01288
B5 -0.00339 0.00585 -0.00316
B6 0.00215 -0.00096 -0.00009
B7 0.00372 -0.00420 0.00198
B8 -0.00114 -0.00409 -0.00166
O1 -0.00286 0.00075 0.00045
O2 -0.00075 0.00096 -0.00175
O3 0.00194 -0.00098 0.00207
O4 -0.00173 0.00247 0.00020
O5 -0.00011 -0.00261 0.00092
O6 -0.03883 0.03952 0.04380
O7 0.00840 0.00234 -0.00235
O8 0.07108 -0.46758 -0.04438
O9 -0.00310 0.00681 -0.00034
O10 -0.00072 -0.00141 -0.00224
O11 0.00226 -0.00042 0.00158
O12 0.00270 0.00686 -0.00580
O13 -0.00636 0.00280 -0.00197
O14 -0.01918 0.08554 -0.05689
O15 -0.00236 -0.00236 0.00185
O16 0.00515 0.04085 0.01334
O17 0.00150 0.00417 0.00631
O18 0.00021 0.00302 -0.00128
O19 0.00061 0.00365 -0.00223
O20 -0.00220 -0.00154 -0.00135
O21 0.00288 -0.00288 0.00108
O22 0.00134 0.00186 -0.00025
O23 -0.00149 -0.00105 0.00075
O24 0.00392 -0.00533 0.00752
Sb1 0.00275 0.00446 0.00133
Sb2 -0.00044 -0.00016 0.00156
Sb3 0.01087 0.02077 -0.00441
Sb4 -0.00148 0.03240 0.02329
Sb5 -0.01390 -0.00957 0.00324
Lu1 -0.00045 -0.01257 -0.00327
Lu2 -0.00195 0.00191 -0.00322
Lu3 0.01424 -0.00406 0.00802

O8 moved by -0.00460 -0.01428 0.00000; energy -91634.550529
B1 -0.00055 -0.00052 -0.00296
B2 -0.00169 0.00975 -0.00206
B3 0.03344 -0.30218 0.00170
B4 0.01406 0.00670 -0.01110
B5 0.00042 -0.00916 0.00677
B6 0.00047 -0.00544 0.00681
B7 -0.00313 0.00285 -0.00236
B8 0.00179 0.00176 -0.00538
O1 0.00070 0.00095 -0.00342
O2 -0.00062 -0.00029 0.00366
O3 -0.00025 0.00149 -0.00258
O4 0.00021 -0.00206 -0.00024
O5 0.00069 0.00170 -0.00260
O6 0.04218 -0.04178 -0.04939
O7 -0.00619 -0.00292 0.00317
O8 -0.08325 0.50107 0.04424
O9 0.00351 -0.00762 -0.00066
O10 0.00146 -0.00095 -0.00003
O11 0.00020 -0.00269 0.00091
O12 -0.00189 -0.00291 0.00350
O13 0.00601 -0.00545 0.00115
O14 0.01840 -0.08531 0.05679
O15 0.00166 0.00457 0.00284
O16 -0.00952 -0.04045 -0.01167
O17 0.00025 -0.00618 -0.00631
O18 -0.00134 0.00146 0.00465
O19 -0.00024 -0.00316 0.00068
O20 0.00384 0.00266 -0.00165
O21 -0.00122 0.00447 -0.00227
O22 -0.00086 -0.00555 0.00240
O23 0.00006 0.00595 0.00039
O24 -0.00728 0.00488 -0.00763
Sb1 -0.00380 -0.00609 -0.00108
Sb2 -0.00179 0.00277 -0.00287
Sb3 -0.00956 -0.02068 0.00720
Sb4 0.00377 -0.03123 -0.02447
Sb5 0.01443 0.01267 -0.00314
Lu1 -0.00041 0.01377 0.00467
Lu2 0.00209 -0.00214 0.00162
Lu3 -0.01606 0.00531 -0.00926

O8 moved by 0.00448 0.00335 0.01392; energy -91634.552166
B1 0.00159 -0.00161 0.00517
B2 0.00109 -0.00414 0.00911
B3 0.01140 0.04527 0.08111
B4 -0.00742 -0.00256 0.01026
B5 -0.00163 0.00712 -0.00846
B6 0.00406 -0.00460 -0.00145
B7 0.00552 -0.00392 -0.00258
B8 0.00308 0.00247 -0.00932
O1 -0.00291 0.00182 0.00132
O2 -0.00150 -0.00406 0.00909
O3 -0.00007 0.00173 0.00640
O4 -0.00659 -0.00255 0.00520
O5 0.00052 0.00510 -0.00656
O6 -0.03900 0.05560 0.02825
O7 0.00543 0.00007 -0.00296
O8 0.04228 -0.14773 -0.22887
O9 -0.00041 0.00278 -0.00351
O10 -0.00043 -0.00514 -0.00564
O11 0.00004 0.00073 -0.00151
O12 0.00222 0.00476 -0.00627
O13 -0.00863 0.00117 -0.01016
O14 -0.00600 -0.02881 -0.01453
O15 0.00131 -0.00109 -0.00215
O16 0.00474 0.01771 -0.00355
O17 0.00713 0.00513 0.02625
O18 -0.00083 0.00061 0.00252
O19 -0.00058 0.00001 0.00185
O20 -0.00264 0.00060 0.00023
O21 0.00343 -0.00261 0.00326
O22 -0.00039 -0.00120 0.00432
O23 -0.00290 0.00728 0.00883
O24 0.00575 -0.00627 0.01153
Sb1 -0.00905 0.00946 -0.01425
Sb2 0.00046 0.00081 -0.00013
Sb3 0.01593 0.00934 -0.00839
Sb4 -0.01952 0.04770 0.11943
Sb5 0.00146 -0.00417 0.00119
Lu1 -0.00164 -0.00895 -0.00155
Lu2 -0.00310 0.00041 -0.00230
Lu3 -0.00219 0.00175 -0.00118

O8 moved by -0.00448 -0.00335 -0.01392; energy -91634.552182
B1 -0.00026 0.00164 -0.01182
B2 0.00053 0.00686 -0.00563
B3 -0.01346 -0.04685 -0.07532
B4 0.00914 -0.00038 -0.00836
B5 -0.00135 -0.01015 0.01188
B6 -0.00141 -0.00173 0.00816
B7 -0.00468 0.00233 0.00226
B8 -0.00253 -0.00490 0.00236
O1 0.00073 -0.00014 -0.00427
O2 0.00021 0.00490 -0.00739
O3 0.00176 -0.00134 -0.00683
O4 0.00496 0.00300 -0.00521
O5 -0.00004 -0.00613 0.00499
O6 0.04211 -0.05813 -0.03287
O7 -0.00334 -0.00071 0.00372
O8 -0.04148 0.14479 0.22213
O9 0.00072 -0.00344 0.00254
O10 0.00121 0.00291 0.00345
O11 0.00247 -0.00384 0.00403
O12 -0.00134 -0.00077 0.00395
O13 0.00803 -0.00370 0.00918
O14 0.00424 0.03169 0.01217
O15 -0.00204 0.00324 0.00685
O16 -0.00898 -0.01798 0.00460
O17 -0.00546 -0.00676 -0.02624
O18 -0.00028 0.00390 0.00077
O19 0.00097 0.00066 -0.00349
O20 0.00428 0.00040 -0.00325
O21 -0.00170 0.00406 -0.00440
O22 0.00090 -0.00239 -0.00224
O23 0.00142 -0.00242 -0.00769
O24 -0.00889 0.00573 -0.01117
Sb1 0.00784 -0.01126 0.01443
Sb2 -0.00271 0.00187 -0.00122
Sb3 -0.01441 -0.00896 0.01095
Sb4 0.01945 -0.04187 -0.11377
Sb5 -0.00144 0.00717 -0.00095
Lu1 0.00083 0.00995 0.00285
Lu2 0.00324 -0.00065 0.00075
Lu3 0.00076 -0.00060 0.00013

O9 moved by 0.01500 -0.00001 -0.00001; energy -91634.552733
B1 0.00257 -0.00636 -0.00239
B2 0.12432 -0.11237 -0.01120
B3 -0.00244 0.00611 0.00139
B4 -0.00933 0.00176 0.00229
B5 -0.00648 0.00238 0.00220
B6 0.00225 -0.00339 0.00097
B7 0.00526 -0.00001 -0.00526
B8 -0.00231 0.00031 0.00009
O1 -0.00552 0.00045 0.00005
O2 0.00354 0.00171 -0.00237
O3 0.00353 -0.00132 -0.00236
O4 -0.00426 0.00457 0.00383
O5 -0.00175 0.00113 -0.00234
O6 0.00285 -0.01021 0.00106
O7 0.01368 0.01185 -0.00120
O8 0.00191 -0.00233 0.00028
O9 -0.15447 0.18258 0.02089
O10 -0.01081 -0.03488 -0.03172
O11 0.00567 0.00171 0.00198
O12 0.00707 0.00147 0.00053
O13 -0.01122 -0.04067 0.01451
O14 0.00793 -0.00924 -0.00534
O15 -0.00332 0.00451 0.00432
O16 0.00312 -0.00157 -0.00187
O17 -0.00046 -0.00164 -0.00145
O18 0.00150 0.00088 -0.00089
O19 0.00457 0.00202 0.00929
O20 0.00059 -0.00021 0.00107
O21 0.00466 -0.00549 0.00110
O22 0.00253 -0.00063 -0.00648
O23 -0.00186 0.00343 0.00215
O24 0.00037 -0.00204 0.00121
Sb1 -0.00684 0.00615 0.00553
Sb2 -0.00949 0.00194 0.00282
Sb3 0.00477 0.00010 -0.00045
Sb4 -0.00880 0.00452 -0.00204
Sb5 -0.00945 0.00025 -0.00191
Lu1 0.01917 -0.00311 0.00674
Lu2 0.00997 -0.00421 -0.00117
Lu3 0.01701 -0.00017 -0.00385

O9 moved by -0.01500 0.00001 0.00001; energy -91634.552716
B1 -0.00123 0.00633 -0.00420
B2 -0.12374 0.11103 0.01392
B3 0.00047 -0.00877 0.00403
B4 0.01123 -0.00476 -0.00060
B5 0.00345 -0.00560 0.00137
B6 0.00037 -0.00295 0.00576
B7 -0.00453 -0.00145 0.00498
B8 0.00295 -0.00268 -0.00708
O1 0.00339 0.00125 -0.00302
O2 -0.00490 -0.00099 0.00427
O3 -0.00182 0.00180 0.00187
O4 0.00270 -0.00412 -0.00388
O5 0.00231 -0.00210 0.00071
O6 -0.00047 0.00852 -0.00586
O7 -0.01180 -0.01277 0.00205
O8 -0.00342 0.00634 0.00113
O9 0.15726 -0.17932 -0.02034
O10 0.01103 0.03281 0.02968
O11 -0.00306 -0.00475 0.00053
O12 -0.00628 0.00248 -0.00281
O13 0.01024 0.03819 -0.01551
O14 -0.00960 0.01155 0.00384
O15 0.00262 -0.00237 0.00040
O16 -0.00760 0.00064 0.00301
O17 0.00222 -0.00015 0.00162
O18 -0.00258 0.00360 0.00417
O19 -0.00415 -0.00143 -0.01077
O20 0.00107 0.00124 -0.00410
O21 -0.00304 0.00703 -0.00233
O22 -0.00202 -0.00303 0.00865
O23 0.00041 0.00137 -0.00107
O24 -0.00367 0.00153 -0.00132
Sb1 0.00570 -0.00796 -0.00547
Sb2 0.00725 0.00070 -0.00410
Sb3 -0.00343 0.00020 0.00322
Sb4 0.01173 -0.00384 -0.00055
Sb5 0.00969 0.00291 0.00208
Lu1 -0.02034 0.00423 -0.00641
Lu2 -0.00989 0.00394 -0.00040
Lu3 -0.01848 0.00133 0.00251

O9 moved by 0.00460 0.01428 0.00000; energy -91634.550897
B1 -0.01088 -0.01167 0.00389
B2 -0.07034 0.30674 0.03940
B3 0.00290 -0.01147 0.00315
B4 -0.00454 0.00605 -0.00224
B5 0.00195 -0.00627 0.00380
B6 0.00123 -0.00568 0.00470
B7 -0.00239 0.00506 -0.00527
B8 0.00164 0.00438 -0.00570
O1 -0.00119 0.00026 -0.00412
O2 -0.00490 -0.00117 0.00355
O3 -0.00012 0.00369 0.00058
O4 0.00150 -0.00129 0.00240
O5 0.00232 0.00474 -0.00587
O6 -0.00564 0.00886 -0.00769
O7 0.01569 0.00656 0.00125
O8 -0.00342 0.00899 0.00287
O9 0.11702 -0.45424 -0.09396
O10 -0.03159 0.04649 0.05449
O11 0.00908 0.00084 0.00095
O12 0.00174 -0.00074 0.00128
O13 -0.03529 0.05759 -0.02877
O14 -0.01017 0.00807 -0.00011
O15 0.00730 0.02456 0.00643
O16 -0.00100 -0.00382 -0.00005
O17 0.00427 -0.00339 0.00450
O18 -0.00353 0.00016 0.00499
O19 0.00530 -0.00427 0.00806
O20 0.00200 0.00415 -0.00196
O21 0.00164 0.00645 0.00406
O22 0.00026 -0.00686 -0.00128
O23 -0.00076 0.00371 -0.00110
O24 -0.00663 0.00263 -0.00291
Sb1 0.00316 -0.01909 -0.00884
Sb2 -0.00327 0.00308 0.00071
Sb3 0.00078 -0.00746 0.00446
Sb4 0.01863 -0.00372 0.00233
Sb5 -0.00242 0.00249 -0.00391
Lu1 0.00449 0.02263 0.01091
Lu2 -0.00871 -0.01188 0.00500
Lu3 0.00391 0.01486 0.00002

O9 moved by -0.00460 -0.01428 0.00000; energy -91634.550815
B1 0.01202 0.01154 -0.01044
B2 0.08555 -0.32746 -0.04028
B3 -0.00487 0.00890 0.00227
B4 0.00636 -0.00912 0.00400
B5 -0.00502 0.00312 -0.00029
B6 0.00139 -0.00059 0.00195
B7 0.00320 -0.00659 0.00498
B8 -0.00105 -0.00676 -0.00124
O1 -0.00102 0.00137 0.00123
O2 0.00363 0.00191 -0.00171
O3 0.00183 -0.00326 -0.00106
O4 -0.00306 0.00187 -0.00240
O5 -0.00176 -0.00566 0.00419
O6 0.00793 -0.01063 0.00286
O7 -0.01387 -0.00724 -0.00046
O8 0.00197 -0.00505 -0.00149
O9 -0.13162 0.47740 0.09685
O10 0.03306 -0.04891 -0.05752
O11 -0.00640 -0.00395 0.00157
O12 -0.00084 0.00472 -0.00356
O13 0.03599 -0.06117 0.02842
O14 0.00854 -0.00597 -0.00146
O15 -0.00786 -0.02185 -0.00153
O16 -0.00344 0.00295 0.00113
O17 -0.00258 0.00165 -0.00437
O18 0.00237 0.00434 -0.00162
O19 -0.00497 0.00482 -0.00970
O20 -0.00033 -0.00316 -0.00102
O21 0.00007 -0.00499 -0.00521
O22 0.00025 0.00325 0.00335
O23 -0.00069 0.00108 0.00220
O24 0.00344 -0.00318 0.00287
Sb1 -0.00431 0.01745 0.00900
Sb2 0.00101 -0.00041 -0.00207
Sb3 0.00059 0.00773 -0.00166
Sb4 -0.01604 0.00437 -0.00496
Sb5 0.00267 0.00073 0.00407
Lu1 -0.00535 -0.02141 -0.00977
Lu2 0.00891 0.01154 -0.00662
Lu3 -0.00569 -0.01339 -0.00048

O9 moved by 0.00448 0.00335 0.01392; energy -91634.552057
B1 -0.00330 -0.00274 0.00688
B2 -0.00339 0.09690 0.09761
B3 -0.00232 -0.00402 0.01213
B4 -0.00366 -0.00039 0.00450
B5 0.00154 -0.00219 -0.00038
B6 0.00014 0.00089 -0.00341
B7 0.00131 0.00586 -0.01431
B8 0.00454 -0.00055 -0.01213
O1 -0.00556 -0.00346 0.00814
O2 -0.00659 -0.00238 0.00769
O3 -0.00080 0.00313 0.00345
O4 -0.00028 0.00611 0.01006
O5 0.00062 0.00067 -0.00546
O6 0.00350 -0.00768 -0.00575
O7 0.00747 0.00611 -0.00512
O8 -0.00029 0.00270 -0.00205
O9 0.01413 -0.16893 -0.22727
O10 -0.04004 0.07833 0.04691
O11 0.00446 -0.00004 -0.00147
O12 0.00524 0.00288 -0.00323
O13 0.00339 -0.03536 -0.01179
O14 -0.00757 0.00627 -0.00700
O15 0.00490 0.01409 -0.00031
O16 0.00123 -0.00123 -0.00242
O17 0.00348 -0.00279 0.00690
O18 -0.00555 0.00343 0.00933
O19 0.01388 -0.00103 0.01778
O20 0.00121 0.00056 0.00359
O21 0.00866 0.00388 0.01545
O22 -0.00750 -0.00516 0.01114
O23 0.00010 0.00130 0.00274
O24 -0.00179 -0.00160 0.00196
Sb1 0.00436 -0.01632 -0.00774
Sb2 0.00183 0.00152 -0.00287
Sb3 0.00157 -0.00044 0.00103
Sb4 -0.00354 0.00058 -0.00287
Sb5 -0.00506 -0.00108 -0.00103
Lu1 0.00615 0.01055 0.02559
Lu2 0.00463 0.00092 -0.00096
Lu3 -0.00105 0.01070 0.02470

O9 moved by -0.00448 -0.00335 -0.01392; energy -91634.552069
B1 0.00456 0.00285 -0.01337
B2 0.00530 -0.09376 -0.09290
B3 0.00037 0.00128 -0.00665
B4 0.00547 -0.00251 -0.00288
B5 -0.00442 -0.00123 0.00396
B6 0.00245 -0.00727 0.01019
B7 -0.00061 -0.00722 0.01397
B8 -0.00390 -0.00179 0.00512
O1 0.00351 0.00518 -0.01116
O2 0.00525 0.00307 -0.00576
O3 0.00242 -0.00270 -0.00392
O4 -0.00126 -0.00574 -0.01008
O5 -0.00007 -0.00168 0.00383
O6 -0.00107 0.00594 0.00103
O7 -0.00530 -0.00674 0.00603
O8 -0.00123 0.00138 0.00348
O9 -0.01146 0.16611 0.22659
O10 0.04179 -0.08171 -0.04946
O11 -0.00197 -0.00311 0.00393
O12 -0.00448 0.00103 0.00105
O13 -0.00427 0.03371 0.01027
O14 0.00581 -0.00402 0.00531
O15 -0.00544 -0.01168 0.00495
O16 -0.00573 0.00027 0.00353
O17 -0.00168 0.00095 -0.00672
O18 0.00430 0.00106 -0.00585
O19 -0.01311 0.00162 -0.01906
O20 0.00047 0.00051 -0.00667
O21 -0.00706 -0.00207 -0.01669
O22 0.00789 0.00139 -0.00899
O23 -0.00155 0.00353 -0.00167
O24 -0.00159 0.00119 -0.00217
Sb1 -0.00539 0.01442 0.00773
Sb2 -0.00394 0.00113 0.00136
Sb3 -0.00024 0.00075 0.00169
Sb4 0.00673 -0.00001 0.00041
Sb5 0.00529 0.00422 0.00134
Lu1 -0.00965 -0.00965 -0.02858
Lu2 -0.00471 -0.00133 -0.00042
Lu3 -0.00145 -0.00739 -0.02278

O10 moved by 0.01500 -0.00001 -0.00001; energy -91634.553191
B1 0.00403 0.00003 -0.00605
B2 0.07647 -0.01309 -0.00985
B3 -0.00325 0.00070 0.00399
B4 -0.00519 0.00267 -0.00066
B5 -0.01165 0.00236 0.00789
B6 0.00129 -0.00229 0.00224
B7 0.01169 -0.00449 -0.00675
B8 -0.00455 -0.00446 0.00297
O1 -0.00816 -0.00165 0.00138
O2 0.00513 -0.00327 -0.00302
O3 0.01018 -0.00243 -0.01094
O4 0.00895 0.00646 0.01689
O5 -0.00640 -0.00129 0.00114
O6 0.00224 -0.00560 -0.00455
O7 0.00994 -0.00104 -0.00398
O8 0.00003 0.00057 -0.00008
O9 -0.01044 -0.03095 -0.03388
O10 -0.09384 0.07554 0.03553
O11 -0.00003 -0.00093 0.00589
O12 0.00985 -0.00074 0.00129
O13 -0.02595 -0.00121 0.00643
O14 0.00042 0.00008 -0.00125
O15 -0.00213 0.00001 0.00355
O16 0.00151 -0.00096 0.00023
O17 -0.00638 0.00602 -0.00307
O18 0.00148 0.00015 -0.00148
O19 -0.00396 -0.00028 0.00023
O20 0.00070 0.00066 -0.00023
O21 0.00630 -0.00324 0.00196
O22 0.00364 -0.00154 -0.00279
O23 -0.00078 0.00261 0.00108
O24 -0.00110 -0.00029 -0.00351
Sb1 0.03038 -0.02967 -0.00010
Sb2 -0.00591 0.00655 -0.00141
Sb3 -0.00275 -0.00391 0.00093
Sb4 0.00284 0.00041 -0.00135
Sb5 0.00093 0.00227 -0.00188
Lu1 0.00761 0.00355 -0.00387
Lu2 0.00132 -0.00106 0.00293
Lu3 -0.00448 0.00372 0.00414

O10 moved by -0.01500 0.00001 0.00001; energy -91634.553174
B1 -0.00273 0.00000 -0.00059
B2 -0.07449 0.01578 0.01124
B3 0.00132 -0.00331 0.00138
B4 0.00709 -0.00572 0.00237
B5 0.00867 -0.00559 -0.00432
B6 0.00131 -0.00404 0.00450
B7 -0.01104 0.00298 0.00650
B8 0.00515 0.00200 -0.00992
O1 0.00602 0.00323 -0.00428
O2 -0.00640 0.00377 0.00479
O3 -0.00833 0.00315 0.01038
O4 -0.01070 -0.00604 -0.01729
O5 0.00694 0.00026 -0.00273
O6 0.00014 0.00389 -0.00013
O7 -0.00807 0.00040 0.00497
O8 -0.00155 0.00337 0.00150
O9 0.01140 0.03005 0.03273
O10 0.09588 -0.07871 -0.03373
O11 0.00256 -0.00217 -0.00335
O12 -0.00905 0.00467 -0.00352
O13 0.02542 -0.00121 -0.00825
O14 -0.00197 0.00203 -0.00033
O15 0.00145 0.00214 0.00117
O16 -0.00601 0.00005 0.00094
O17 0.00813 -0.00782 0.00309
O18 -0.00262 0.00432 0.00483
O19 0.00435 0.00088 -0.00192
O20 0.00096 0.00038 -0.00282
O21 -0.00468 0.00480 -0.00323
O22 -0.00312 -0.00211 0.00485
O23 -0.00066 0.00218 -0.00002
O24 -0.00219 -0.00020 0.00335
Sb1 -0.03185 0.02791 -0.00008
Sb2 0.00361 -0.00393 0.00016
Sb3 0.00412 0.00427 0.00185
Sb4 0.00015 0.00027 -0.00126
Sb5 -0.00068 0.00087 0.00209
Lu1 -0.00999 -0.00114 0.00476
Lu2 -0.00134 0.00076 -0.00449
Lu3 0.00283 -0.00243 -0.00519

O10 moved by 0.00460 0.01428 0.00000; energy -91634.552218
B1 -0.00148 -0.00427 0.00144
B2 0.01247 0.08268 0.02537
B3 0.00181 -0.00689 0.00468
B4 0.00188 0.00153 -0.00214
B5 0.00519 -0.00270 -0.00140
B6 0.00248 -0.00894 0.00802
B7 -0.00518 0.00638 -0.00348
B8 0.00401 0.00408 -0.01261
O1 -0.00090 0.01551 -0.01643
O2 -0.01534 -0.01455 0.01238
O3 0.00810 0.02515 0.00254
O4 0.00640 -0.00476 0.00465
O5 0.00398 0.00375 -0.00355
O6 -0.00047 0.00460 -0.00235
O7 0.00215 -0.00439 0.00021
O8 -0.00476 0.00271 -0.00254
O9 -0.03569 0.04838 0.06817
O10 0.04359 -0.24709 -0.08736
O11 0.00266 0.00229 0.00190
O12 0.00161 -0.00159 0.00228
O13 -0.00676 -0.01808 -0.02328
O14 -0.00324 0.00463 -0.00115
O15 0.00074 0.00359 0.00077
O16 -0.00274 -0.00204 0.00243
O17 0.00700 -0.00435 0.01024
O18 -0.00098 -0.00255 0.00183
O19 0.00210 -0.00333 0.00349
O20 0.00127 0.00120 -0.00415
O21 -0.00358 0.00438 -0.00182
O22 -0.00243 -0.00329 0.00616
O23 -0.00142 0.00625 0.00055
O24 -0.00327 0.00059 -0.00046
Sb1 -0.01872 0.10663 0.00571
Sb2 -0.01329 -0.00190 0.00664
Sb3 0.00059 -0.00345 0.00118
Sb4 0.00129 0.00148 -0.00477
Sb5 0.00008 0.00324 0.00022
Lu1 0.01052 0.01065 0.01128
Lu2 0.00030 -0.00039 -0.00144
Lu3 0.00004 -0.00513 -0.01325

O10 moved by -0.00460 -0.01428 0.00000; energy -91634.552224
B1 0.00281 0.00432 -0.00813
B2 -0.01108 -0.08027 -0.02175
B3 -0.00380 0.00430 0.00069
B4 -0.00007 -0.00447 0.00381
B5 -0.00830 -0.00049 0.00505
B6 0.00012 0.00264 -0.00134
B7 0.00613 -0.00805 0.00320
B8 -0.00346 -0.00657 0.00582
O1 -0.00133 -0.01363 0.01321
O2 0.01447 0.01551 -0.01078
O3 -0.00634 -0.02478 -0.00320
O4 -0.00800 0.00539 -0.00466
O5 -0.00342 -0.00479 0.00198
O6 0.00288 -0.00645 -0.00239
O7 -0.00001 0.00378 0.00061
O8 0.00331 0.00128 0.00400
O9 0.03531 -0.04908 -0.06829
O10 -0.04472 0.25037 0.08844
O11 -0.00017 -0.00544 0.00064
O12 -0.00070 0.00549 -0.00446
O13 0.00637 0.01600 0.02153
O14 0.00169 -0.00252 -0.00044
O15 -0.00143 -0.00143 0.00396
O16 -0.00172 0.00111 -0.00133
O17 -0.00546 0.00250 -0.01058
O18 -0.00013 0.00705 0.00144
O19 -0.00178 0.00396 -0.00519
O20 0.00039 -0.00015 0.00110
O21 0.00532 -0.00285 0.00065
O22 0.00299 -0.00038 -0.00419
O23 -0.00003 -0.00146 0.00051
O24 -0.00001 -0.00109 0.00026
Sb1 0.02039 -0.11469 -0.00807
Sb2 0.01111 0.00466 -0.00805
Sb3 0.00071 0.00376 0.00158
Sb4 0.00175 -0.00084 0.00233
Sb5 0.00018 -0.00010 0.00000
Lu1 -0.01189 -0.00909 -0.01018
Lu2 -0.00032 0.00007 -0.00002
Lu3 -0.00174 0.00643 0.01223

O10 moved by 0.00448 0.00335 0.01392; energy -91634.550435
B1 -0.00312 -0.00257 0.00277
B2 0.00210 0.06353 0.27005
B3 -0.00023 -0.00418 0.00662
B4 0.00199 -0.00322 0.00427
B5 0.00185 0.00009 -0.00343
B6 0.00076 -0.00224 -0.00230
B7 -0.00582 0.00782 -0.01427
B8 0.00541 0.00270 -0.01379
O1 -0.00268 -0.00993 0.00508
O2 -0.01320 -0.00261 0.01014
O3 0.00185 0.00746 0.00380
O4 0.01619 0.00053 0.01410
O5 0.00117 0.00239 -0.00408
O6 0.00069 0.00044 -0.00555
O7 -0.00192 -0.00086 -0.00349
O8 -0.00364 0.00143 -0.00406
O9 -0.03962 0.06866 0.05032
O10 0.02430 -0.14183 -0.47501
O11 0.00361 -0.00086 -0.00004
O12 0.00058 0.00321 -0.00375
O13 -0.00248 -0.03566 0.09396
O14 -0.00379 0.00357 -0.00149
O15 0.00121 0.00247 0.00034
O16 -0.00045 0.00081 0.00041
O17 0.00677 0.01390 0.02438
O18 -0.00130 0.00010 0.00308
O19 0.00207 -0.00304 0.00737
O20 0.00158 -0.00224 0.00141
O21 0.00071 0.00085 0.00255
O22 -0.00379 -0.00058 0.00921
O23 0.00025 0.00136 0.00462
O24 -0.00012 -0.00183 0.00463
Sb1 0.00327 0.02029 0.02105
Sb2 0.00012 0.00277 0.00345
Sb3 -0.00043 -0.00561 0.00374
Sb4 -0.01810 0.00351 -0.01178
Sb5 0.00068 0.00344 -0.00315
Lu1 0.00913 0.00778 0.02481
Lu2 0.01431 0.00500 -0.00782
Lu3 0.00011 -0.00683 -0.01812

O10 moved by -0.00448 -0.00335 -0.01392; energy -91634.550618
B1 0.00436 0.00256 -0.00928
B2 -0.00517 -0.05254 -0.23618
B3 -0.00172 0.00157 -0.00115
B4 -0.00018 0.00021 -0.00249
B5 -0.00470 -0.00326 0.00680
B6 0.00186 -0.00404 0.00896
B7 0.00659 -0.00943 0.01392
B8 -0.00473 -0.00510 0.00668
O1 0.00054 0.01167 -0.00795
O2 0.01180 0.00323 -0.00813
O3 -0.00024 -0.00681 -0.00407
O4 -0.01819 -0.00006 -0.01435
O5 -0.00054 -0.00337 0.00243
O6 0.00168 -0.00224 0.00075
O7 0.00403 0.00024 0.00422
O8 0.00216 0.00250 0.00536
O9 0.03889 -0.06799 -0.05061
O10 -0.01754 0.13255 0.44063
O11 -0.00107 -0.00228 0.00246
O12 0.00022 0.00080 0.00142
O13 0.00175 0.03207 -0.09275
O14 0.00220 -0.00142 -0.00011
O15 -0.00186 -0.00029 0.00434
O16 -0.00394 -0.00171 0.00066
O17 -0.00507 -0.01626 -0.02509
O18 0.00016 0.00444 0.00032
O19 -0.00167 0.00367 -0.00899
O20 0.00007 0.00321 -0.00439
O21 0.00093 0.00073 -0.00363
O22 0.00422 -0.00305 -0.00704
O23 -0.00171 0.00342 -0.00349
O24 -0.00311 0.00126 -0.00461
Sb1 -0.00383 -0.02314 -0.02118
Sb2 -0.00239 -0.00025 -0.00476
Sb3 0.00178 0.00592 -0.00102
Sb4 0.02058 -0.00272 0.00920
Sb5 -0.00045 -0.00030 0.00341
Lu1 -0.01001 -0.00656 -0.02331
Lu2 -0.01398 -0.00524 0.00623
Lu3 -0.00172 0.00796 0.01679

O11 moved by 0.01500 -0.00001 -0.00001; energy -91634.551123
B1 0.22105 -0.09389 0.00873
B2 0.00348 -0.00380 0.00019
B3 -0.01142 -0.00478 0.00849
B4 -0.00591 0.00399 -0.00016
B5 -0.00455 -0.00211 0.00415
B6 0.00293 -0.01044 -0.00093
B7 0.00489 0.00008 -0.00496
B8 -0.00242 0.00510 -0.00508
O1 -0.00448 0.00610 0.00302
O2 0.00243 -0.00247 0.00353
O3 0.00202 0.00042 -0.00182
O4 -0.00276 -0.00078 0.00256
O5 0.03521 -0.04673 0.05357
O6 0.00629 0.00124 -0.00476
O7 0.00608 -0.00560 0.00191
O8 0.00209 0.00218 -0.00155
O9 0.00453 0.00630 -0.00006
O10 -0.00090 0.00075 0.00135
O11 -0.36698 0.19179 -0.09681
O12 0.00276 -0.00470 -0.00435
O13 -0.00307 -0.00001 -0.00122
O14 0.01026 0.00235 -0.00071
O15 0.06402 -0.04489 -0.03183
O16 -0.00095 -0.00578 -0.00020
O17 -0.00192 -0.00334 0.00227
O18 0.00535 0.00037 0.00593
O19 -0.01410 0.00088 -0.00720
O20 -0.00804 0.00917 0.00372
O21 0.00160 0.00097 -0.00300
O22 0.00317 -0.00406 -0.00045
O23 -0.00154 0.00799 0.00534
O24 0.00175 -0.00154 -0.00252
Sb1 0.00523 0.00179 -0.00366
Sb2 0.00636 0.00149 0.00417
Sb3 -0.01785 0.00660 -0.00820
Sb4 0.00072 0.00208 -0.00212
Sb5 0.06339 -0.01941 0.05794
Lu1 -0.00234 -0.00031 -0.00233
Lu2 0.00559 0.01203 0.00701
Lu3 -0.01197 -0.00901 0.01004

O11 moved by -0.01500 0.00001 0.00001; energy -91634.550972
B1 -0.24143 0.10999 -0.01983
B2 -0.00193 0.00667 0.00325
B3 0.00946 0.00212 -0.00303
B4 0.00782 -0.00699 0.00184
B5 0.00158 -0.00110 -0.00065
B6 -0.00037 0.00418 0.00770
B7 -0.00414 -0.00160 0.00474
B8 0.00304 -0.00763 -0.00191
O1 0.00240 -0.00445 -0.00599
O2 -0.00375 0.00326 -0.00167
O3 -0.00039 -0.00002 0.00134
O4 0.00123 0.00129 -0.00266
O5 -0.03476 0.04655 -0.05604
O6 -0.00392 -0.00302 -0.00001
O7 -0.00405 0.00502 -0.00110
O8 -0.00359 0.00186 0.00297
O9 -0.00421 -0.00716 -0.00093
O10 0.00170 -0.00306 -0.00361
O11 0.39217 -0.21227 0.10207
O12 -0.00187 0.00850 0.00197
O13 0.00269 -0.00260 0.00028
O14 -0.01168 -0.00027 -0.00073
O15 -0.06598 0.04843 0.03745
O16 -0.00355 0.00488 0.00135
O17 0.00368 0.00160 -0.00213
O18 -0.00662 0.00424 -0.00249
O19 0.01444 -0.00030 0.00548
O20 0.00967 -0.00828 -0.00703
O21 0.00006 0.00057 0.00185
O22 -0.00273 0.00048 0.00261
O23 0.00011 -0.00326 -0.00431
O24 -0.00504 0.00105 0.00247
Sb1 -0.00646 -0.00349 0.00385
Sb2 -0.00848 0.00125 -0.00551
Sb3 0.01929 -0.00636 0.01105
Sb4 0.00209 -0.00148 -0.00051
Sb5 -0.06280 0.02197 -0.05584
Lu1 0.00147 0.00145 0.00372
Lu2 -0.00551 -0.01239 -0.00865
Lu3 0.01038 0.01036 -0.01138

O11 moved by 0.00460 0.01428 0.00000; energy -91634.553148
B1 -0.02149 0.08885 -0.00605
B2 0.00130 -0.00424 0.00201
B3 -0.00203 -0.00012 0.00202
B4 0.00361 -0.00374 0.00106
B5 -0.00074 -0.00110 0.00057
B6 0.00169 0.00125 -0.00241
B7 0.00292 -0.00503 0.00351
B8 -0.00023 -0.01025 -0.00151
O1 0.00332 -0.00386 0.00166
O2 0.00171 0.00577 -0.00312
O3 -0.00182 -0.00502 -0.00028
O4 0.00030 0.00240 -0.00265
O5 -0.03080 0.00638 -0.02751
O6 -0.00005 -0.00198 -0.00228
O7 -0.00088 0.00250 0.00006
O8 0.00002 0.00321 0.00210
O9 0.00454 0.00308 -0.00012
O10 0.00058 0.00312 -0.00070
O11 0.07692 -0.12794 0.02990
O12 -0.00210 0.00298 -0.00224
O13 0.00019 0.00214 -0.00119
O14 -0.00225 -0.00177 0.00275
O15 -0.02629 -0.01005 0.01158
O16 -0.00373 0.00422 -0.00258
O17 -0.00119 0.00258 -0.00347
O18 -0.00796 0.00977 0.01135
O19 -0.00186 0.00514 -0.01147
O20 0.00462 0.00088 0.01983
O21 0.00034 -0.00024 0.00025
O22 -0.00085 0.00178 0.00213
O23 -0.00218 0.00222 0.00012
O24 -0.00178 -0.00004 0.00098
Sb1 -0.00458 -0.00774 0.00525
Sb2 0.00506 0.01164 -0.00450
Sb3 0.00781 -0.00612 0.00440
Sb4 -0.00169 -0.00472 -0.00157
Sb5 -0.00289 0.03254 -0.02123
Lu1 -0.00027 0.00195 -0.00001
Lu2 0.00257 -0.00701 -0.00267
Lu3 0.00015 0.00657 -0.00397

O11 moved by -0.00460 -0.01428 0.00000; energy -91634.553172
B1 0.02254 -0.09002 -0.00086
B2 0.00031 0.00709 0.00143
B3 0.00001 -0.00248 0.00340
B4 -0.00182 0.00074 0.00069
B5 -0.00230 -0.00212 0.00300
B6 0.00092 -0.00761 0.00915
B7 -0.00217 0.00354 -0.00381
B8 0.00085 0.00787 -0.00545
O1 -0.00550 0.00555 -0.00461
O2 -0.00297 -0.00503 0.00498
O3 0.00355 0.00549 -0.00024
O4 -0.00187 -0.00192 0.00263
O5 0.03130 -0.00777 0.02596
O6 0.00245 0.00021 -0.00247
O7 0.00296 -0.00317 0.00076
O8 -0.00147 0.00076 -0.00071
O9 -0.00429 -0.00386 -0.00087
O10 0.00018 -0.00539 -0.00152
O11 -0.07431 0.12658 -0.02640
O12 0.00294 0.00095 -0.00005
O13 -0.00061 -0.00473 0.00027
O14 0.00072 0.00389 -0.00432
O15 0.02593 0.01168 -0.00702
O16 -0.00064 -0.00531 0.00375
O17 0.00291 -0.00432 0.00357
O18 0.00688 -0.00534 -0.00815
O19 0.00222 -0.00456 0.01002
O20 -0.00302 0.00023 -0.02256
O21 0.00135 0.00178 -0.00144
O22 0.00135 -0.00544 -0.00005
O23 0.00073 0.00260 0.00098
O24 -0.00145 -0.00049 -0.00110
Sb1 0.00346 0.00610 -0.00508
Sb2 -0.00731 -0.00903 0.00309
Sb3 -0.00660 0.00647 -0.00171
Sb4 0.00444 0.00542 -0.00107
Sb5 0.00305 -0.02892 0.02053
Lu1 -0.00056 -0.00086 0.00136
Lu2 -0.00233 0.00685 0.00111
Lu3 -0.00183 -0.00545 0.00282

O11 moved by 0.00448 0.00335 0.01392; energy -91634.551685
B1 0.06733 -0.01305 0.07447
B2 0.00159 -0.00108 0.00669
B3 -0.00282 -0.00347 0.01032
B4 -0.00229 -0.00264 0.00652
B5 0.00327 -0.00195 -0.00240
B6 0.00538 -0.00562 -0.01473
B7 0.00093 0.00401 -0.01169
B8 -0.00147 -0.00515 -0.00842
O1 0.00217 0.00027 0.00963
O2 0.00161 0.00073 0.00450
O3 -0.00313 -0.00146 0.00310
O4 -0.00396 -0.00080 0.00645
O5 0.05333 -0.05427 0.04323
O6 0.00317 0.00020 -0.00620
O7 0.00189 0.00035 -0.00142
O8 -0.00031 0.00276 -0.00225
O9 0.00289 0.00147 -0.00309
O10 0.00440 -0.00051 -0.00288
O11 -0.16169 0.07280 -0.28645
O12 -0.00274 0.00127 -0.00671
O13 -0.00137 0.00085 -0.00352
O14 0.00496 0.00287 -0.00410
O15 -0.01813 0.00158 -0.01438
O16 -0.00117 -0.00274 -0.00483
O17 0.00156 -0.00569 0.00690
O18 -0.00634 0.01099 0.02637
O19 -0.00962 -0.00844 0.00898
O20 -0.00028 0.01692 0.03460
O21 -0.00136 0.00164 0.00092
O22 -0.00057 0.00145 0.00477
O23 -0.00321 0.00998 0.00942
O24 -0.00130 -0.00121 0.00266
Sb1 0.00114 0.00284 -0.00456
Sb2 0.01128 0.00010 -0.01642
Sb3 -0.01258 0.00212 -0.00412
Sb4 -0.00127 0.00047 -0.00113
Sb5 0.06067 -0.02513 0.14290
Lu1 -0.00002 0.00071 -0.00259
Lu2 0.00468 -0.00484 0.00117
Lu3 0.00340 0.00166 -0.00172

O11 moved by -0.00448 -0.00335 -0.01392; energy -91634.551706
B1 -0.06695 0.01391 -0.08100
B2 0.00003 0.00386 -0.00330
B3 0.00079 0.00079 -0.00481
B4 0.00404 -0.00033 -0.00474
B5 -0.00632 -0.00129 0.00597
B6 -0.00275 -0.00066 0.02118
B7 -0.00022 -0.00544 0.01126
B8 0.00203 0.00290 0.00140
O1 -0.00433 0.00144 -0.01239
O2 -0.00298 -0.00010 -0.00254
O3 0.00484 0.00189 -0.00360
O4 0.00238 0.00128 -0.00640
O5 -0.05333 0.05429 -0.04500
O6 -0.00075 -0.00197 0.00145
O7 0.00021 -0.00103 0.00224
O8 -0.00117 0.00121 0.00362
O9 -0.00250 -0.00217 0.00212
O10 -0.00367 -0.00183 0.00069
O11 0.15939 -0.07316 0.27745
O12 0.00358 0.00279 0.00449
O13 0.00092 -0.00345 0.00256
O14 -0.00631 -0.00069 0.00248
O15 0.01849 -0.00003 0.01854
O16 -0.00325 0.00170 0.00591
O17 0.00021 0.00384 -0.00666
O18 0.00541 -0.00663 -0.02335
O19 0.00975 0.00882 -0.01043
O20 0.00195 -0.01516 -0.03646
O21 0.00303 -0.00008 -0.00212
O22 0.00111 -0.00516 -0.00270
O23 0.00170 -0.00503 -0.00817
O24 -0.00190 0.00067 -0.00281
Sb1 -0.00221 -0.00433 0.00455
Sb2 -0.01375 0.00213 0.01471
Sb3 0.01367 -0.00165 0.00665
Sb4 0.00402 0.00023 -0.00144
Sb5 -0.05476 0.02393 -0.13143
Lu1 -0.00080 0.00037 0.00386
Lu2 -0.00438 0.00479 -0.00253
Lu3 -0.00521 -0.00066 0.00075

O12 moved by 0.01500 -0.00001 -0.00001; energy -91634.551806
B1 -0.00500 0.00335 -0.00121
B2 -0.00457 0.00429 0.00396
B3 0.00098 -0.00619 -0.00055
B4 0.08816 0.00792 -0.00829
B5 0.00745 -0.00546 -0.00442
B6 0.00289 0.00398 -0.00120
B7 -0.00565 0.00007 0.00467
B8 0.00186 -0.01092 -0.00575
O1 0.03812 0.00314 -0.00278
O2 -0.00094 0.00354 0.00061
O3 -0.01598 -0.00667 0.00557
O4 0.00432 -0.00639 -0.00976
O5 0.00405 -0.00519 -0.00102
O6 0.00432 0.00816 -0.00140
O7 0.01949 -0.06163 0.04918
O8 -0.00350 0.00534 0.00274
O9 0.00688 -0.00121 0.00284
O10 0.00987 -0.00301 -0.00350
O11 0.00355 -0.00494 -0.00206
O12 -0.27872 0.03740 -0.00200
O13 0.00316 -0.00296 0.00036
O14 -0.00111 0.00444 0.00382
O15 0.00262 -0.00166 0.00136
O16 0.00618 0.02406 -0.04483
O17 0.00395 -0.00227 -0.00067
O18 -0.00904 0.01200 0.01102
O19 0.00256 0.00145 -0.00308
O20 0.00195 -0.00160 -0.00162
O21 -0.00265 0.00487 -0.00423
O22 -0.00197 0.00281 0.00595
O23 0.00097 -0.00236 0.00041
O24 -0.00466 -0.00022 0.00348
Sb1 -0.00258 0.00220 0.00183
Sb2 0.09239 -0.00963 0.01328
Sb3 -0.00099 0.00545 0.00587
Sb4 -0.00147 -0.00525 -0.00403
Sb5 0.00122 0.00216 0.00157
Lu1 0.03725 -0.00313 0.00039
Lu2 -0.00607 0.00434 -0.01154
Lu3 0.00073 -0.00029 -0.00500

O12 moved by -0.01500 0.00001 0.00001; energy -91634.551790
B1 0.00630 -0.00335 -0.00541
B2 0.00615 -0.00135 -0.00062
B3 -0.00288 0.00353 0.00586
B4 -0.08577 -0.00997 0.00886
B5 -0.01056 0.00220 0.00815
B6 -0.00021 -0.01044 0.00808
B7 0.00638 -0.00155 -0.00491
B8 -0.00126 0.00866 -0.00123
O1 -0.04009 -0.00129 -0.00049
O2 -0.00037 -0.00283 0.00128
O3 0.01789 0.00740 -0.00627
O4 -0.00589 0.00676 0.00964
O5 -0.00354 0.00427 -0.00058
O6 -0.00191 -0.00975 -0.00330
O7 -0.01813 0.06061 -0.04816
O8 0.00201 -0.00126 -0.00128
O9 -0.00647 0.00038 -0.00373
O10 -0.00904 0.00066 0.00132
O11 -0.00108 0.00185 0.00460
O12 0.28027 -0.03733 0.00706
O13 -0.00357 0.00033 -0.00127
O14 -0.00053 -0.00231 -0.00543
O15 -0.00330 0.00386 0.00335
O16 -0.01000 -0.02487 0.04591
O17 -0.00220 0.00050 0.00081
O18 0.00796 -0.00770 -0.00786
O19 -0.00214 -0.00087 0.00142
O20 -0.00026 0.00260 -0.00150
O21 0.00433 -0.00330 0.00295
O22 0.00246 -0.00654 -0.00393
O23 -0.00246 0.00726 0.00068
O24 0.00139 -0.00022 -0.00373
Sb1 0.00140 -0.00393 -0.00171
Sb2 -0.10118 0.01463 -0.01882
Sb3 0.00233 -0.00535 -0.00322
Sb4 0.00418 0.00565 0.00166
Sb5 -0.00107 0.00122 -0.00120
Lu1 -0.03311 0.00503 -0.00104
Lu2 0.00634 -0.00472 0.01018
Lu3 -0.00237 0.00152 0.00387

O12 moved by 0.00460 0.01428 0.00000; energy -91634.552311
B1 0.00264 -0.00210 -0.00136
B2 0.00121 0.00525 -0.00199
B3 -0.00069 -0.01075 -0.00065
B4 0.02803 0.14544 -0.09503
B5 -0.00282 -0.00748 0.00875
B6 0.00207 -0.00582 0.00688
B7 -0.00044 0.00045 0.00050
B8 -0.00045 0.00144 -0.00370
O1 0.00642 0.00563 -0.00621
O2 0.00129 0.00044 0.00106
O3 -0.00994 0.00438 -0.00638
O4 -0.00273 -0.00143 0.00065
O5 -0.00034 0.00074 -0.00157
O6 0.01009 0.01331 -0.00252
O7 -0.04068 0.02856 -0.03740
O8 -0.00177 0.00796 0.00303
O9 0.00177 -0.00320 0.00224
O10 0.00074 -0.00441 0.00086
O11 -0.00434 0.00043 0.00077
O12 -0.05136 -0.20654 0.19142
O13 -0.00092 -0.00265 0.00091
O14 0.00072 0.00593 0.00404
O15 -0.00066 0.00419 0.00237
O16 0.02413 0.01013 -0.05315
O17 0.00106 -0.00097 -0.00117
O18 0.00089 -0.00138 -0.00013
O19 0.00042 -0.00084 -0.00112
O20 0.00161 0.00142 -0.00311
O21 0.00176 0.00362 -0.00860
O22 -0.00034 -0.00456 -0.00091
O23 -0.00160 0.00451 -0.00042
O24 -0.00174 0.00454 -0.00502
Sb1 -0.00142 -0.00321 0.00093
Sb2 0.02723 0.01578 0.00339
Sb3 -0.00280 -0.01112 -0.00051
Sb4 -0.00341 -0.01278 0.00372
Sb5 0.00229 0.00702 -0.00333
Lu1 0.01176 0.01072 -0.00409
Lu2 0.00460 -0.00581 0.00760
Lu3 -0.00222 0.00316 -0.00076

O12 moved by -0.00460 -0.01428 0.00000; energy -91634.552231
B1 -0.00135 0.00213 -0.00523
B2 0.00037 -0.00242 0.00543
B3 -0.00126 0.00809 0.00600
B4 -0.02493 -0.15427 0.10727
B5 -0.00021 0.00426 -0.00518
B6 0.00052 -0.00037 -0.00028
B7 0.00120 -0.00195 -0.00080
B8 0.00106 -0.00394 -0.00325
O1 -0.00843 -0.00405 0.00342
O2 -0.00264 0.00030 0.00078
O3 0.01152 -0.00381 0.00568
O4 0.00118 0.00196 -0.00070
O5 0.00093 -0.00177 -0.00005
O6 -0.00751 -0.01487 -0.00225
O7 0.04336 -0.02908 0.03871
O8 0.00028 -0.00395 -0.00161
O9 -0.00137 0.00244 -0.00323
O10 0.00009 0.00213 -0.00309
O11 0.00680 -0.00356 0.00178
O12 0.04900 0.21567 -0.20534
O13 0.00051 0.00005 -0.00184
O14 -0.00226 -0.00377 -0.00555
O15 0.00000 -0.00203 0.00234
O16 -0.02868 -0.01062 0.05492
O17 0.00066 -0.00078 0.00133
O18 -0.00206 0.00596 0.00356
O19 -0.00003 0.00143 -0.00051
O20 0.00005 -0.00041 0.00014
O21 -0.00005 -0.00208 0.00737
O22 0.00082 0.00095 0.00303
O23 0.00016 0.00024 0.00150
O24 -0.00151 -0.00504 0.00490
Sb1 0.00029 0.00151 -0.00079
Sb2 -0.02871 -0.01312 -0.00459
Sb3 0.00406 0.01141 0.00335
Sb4 0.00619 0.01343 -0.00631
Sb5 -0.00202 -0.00388 0.00350
Lu1 -0.01219 -0.00984 0.00520
Lu2 -0.00443 0.00555 -0.00916
Lu3 0.00058 -0.00192 -0.00046

O12 moved by 0.00448 0.00335 0.01392; energy -91634.552106
B1 -0.00108 0.00132 0.00162
B2 -0.00235 0.00007 0.00790
B3 -0.00283 -0.00264 0.00678
B4 0.03007 -0.06233 0.15437
B5 0.00311 0.00355 -0.00973
B6 0.00220 0.00503 -0.00610
B7 0.00156 -0.00042 -0.00399
B8 0.00133 -0.01568 -0.00846
O1 0.01701 -0.00264 0.00680
O2 -0.00005 0.00458 0.00016
O3 -0.00463 -0.01038 0.00969
O4 -0.00559 0.00451 0.00404
O5 0.00134 -0.00279 -0.00278
O6 0.00413 0.00102 -0.00609
O7 0.03553 -0.06506 0.02633
O8 -0.00193 -0.00030 -0.00224
O9 0.00362 0.00062 -0.00221
O10 0.00482 0.00026 -0.00513
O11 -0.00248 -0.00196 -0.00424
O12 -0.07651 0.15970 -0.27063
O13 0.00071 -0.00105 -0.00161
O14 0.00292 0.00494 0.00397
O15 0.00086 -0.00180 0.00202
O16 -0.04333 -0.03350 0.04087
O17 0.00022 -0.00008 0.00228
O18 0.00521 0.01127 0.01567
O19 -0.00137 0.00039 0.00128
O20 -0.00171 -0.00031 0.00236
O21 -0.00231 -0.00284 0.00741
O22 -0.00164 0.00405 0.00774
O23 0.00051 -0.00174 0.00193
O24 -0.00068 -0.00501 0.00902
Sb1 -0.00218 0.00150 0.00285
Sb2 0.03613 0.00035 0.02641
Sb3 -0.00065 0.00174 0.00858
Sb4 0.00495 0.01068 -0.01073
Sb5 0.00594 -0.00719 -0.00785
Lu1 -0.00327 -0.00306 0.01674
Lu2 -0.00664 0.00526 -0.01500
Lu3 -0.00096 -0.00010 -0.01004

O12 moved by -0.00448 -0.00335 -0.01392; energy -91634.552128
B1 0.00239 -0.00131 -0.00819
B2 0.00395 0.00277 -0.00444
B3 0.00085 0.00000 -0.00129
B4 -0.02853 0.05081 -0.14510
B5 -0.00621 -0.00677 0.01332
B6 0.00040 -0.01124 0.01269
B7 -0.00078 -0.00109 0.00367
B8 -0.00075 0.01346 0.00147
O1 -0.01917 0.00418 -0.00956
O2 -0.00130 -0.00390 0.00174
O3 0.00625 0.01102 -0.01032
O4 0.00409 -0.00403 -0.00406
O5 -0.00081 0.00180 0.00115
O6 -0.00176 -0.00285 0.00130
O7 -0.03345 0.06366 -0.02594
O8 0.00045 0.00428 0.00363
O9 -0.00325 -0.00141 0.00118
O10 -0.00408 -0.00249 0.00287
O11 0.00496 -0.00112 0.00677
O12 0.08212 -0.14738 0.26319
O13 -0.00114 -0.00155 0.00066
O14 -0.00444 -0.00270 -0.00553
O15 -0.00152 0.00396 0.00268
O16 0.03839 0.03214 -0.03984
O17 0.00150 -0.00167 -0.00212
O18 -0.00674 -0.00686 -0.01278
O19 0.00174 0.00019 -0.00289
O20 0.00336 0.00133 -0.00532
O21 0.00410 0.00444 -0.00865
O22 0.00218 -0.00777 -0.00567
O23 -0.00195 0.00649 -0.00084
O24 -0.00256 0.00452 -0.00918
Sb1 0.00106 -0.00323 -0.00275
Sb2 -0.04152 0.00355 -0.02919
Sb3 0.00196 -0.00144 -0.00581
Sb4 -0.00222 -0.01010 0.00815
Sb5 -0.00559 0.01030 0.00800
Lu1 0.00197 0.00421 -0.01534
Lu2 0.00682 -0.00553 0.01348
Lu3 -0.00077 0.00133 0.00888

O13 moved by 0.01500 -0.00001 -0.00001; energy -91634.552887
B1 0.00488 -0.00243 -0.00653
B2 0.09949 -0.03465 0.03429
B3 -0.00376 0.00837 0.00509
B4 -0.01607 0.00638 0.00629
B5 -0.00175 0.00552 -0.00429
B6 0.00341 -0.00468 0.00253
B7 0.00451 -0.00269 -0.00168
B8 -0.00320 0.00130 0.00278
O1 -0.00152 0.00158 -0.00079
O2 0.00154 0.00140 -0.00137
O3 0.00125 -0.00190 0.00341
O4 -0.00312 0.00071 0.00128
O5 -0.00035 -0.00097 0.00156
O6 0.00460 -0.00364 -0.00527
O7 0.02393 -0.00950 0.00845
O8 0.00424 -0.00621 -0.00794
O9 -0.01020 -0.03461 0.01545
O10 -0.02531 0.00013 0.00508
O11 -0.00162 -0.00023 0.00061
O12 0.00378 0.00018 -0.00083
O13 -0.13409 0.05770 -0.03805
O14 0.00153 -0.00412 -0.00105
O15 0.00068 0.00544 0.00381
O16 0.01379 0.00425 -0.00616
O17 -0.00035 0.00462 0.00307
O18 0.00051 -0.00100 -0.00007
O19 -0.00083 0.00423 -0.00003
O20 -0.00635 0.00510 -0.00325
O21 0.00362 -0.00478 0.00056
O22 0.00678 -0.00986 -0.00723
O23 -0.00333 0.00373 -0.00350
O24 0.04842 -0.00313 0.00841
Sb1 0.00273 -0.00365 -0.00098
Sb2 0.00079 0.00331 -0.00167
Sb3 -0.00360 -0.00012 0.00248
Sb4 -0.03239 -0.00141 -0.00552
Sb5 0.00154 -0.00242 0.00038
Lu1 -0.00418 0.00155 -0.00689
Lu2 0.02178 0.00876 -0.00796
Lu3 -0.00176 0.00773 0.00556

O13 moved by -0.01500 0.00001 0.00001; energy -91634.552893
B1 -0.00363 0.00252 0.00002
B2 -0.09611 0.03642 -0.02977
B3 0.00179 -0.01083 0.00034
B4 0.01791 -0.00947 -0.00441
B5 -0.00123 -0.00863 0.00769
B6 -0.00082 -0.00156 0.00410
B7 -0.00376 0.00121 0.00139
B8 0.00385 -0.00369 -0.00984
O1 -0.00066 0.00001 -0.00208
O2 -0.00297 -0.00069 0.00334
O3 0.00041 0.00235 -0.00377
O4 0.00162 -0.00018 -0.00129
O5 0.00092 -0.00002 -0.00321
O6 -0.00218 0.00177 0.00049
O7 -0.02221 0.00899 -0.00788
O8 -0.00559 0.00998 0.00927
O9 0.01125 0.03338 -0.01613
O10 0.02607 -0.00267 -0.00620
O11 0.00415 -0.00292 0.00187
O12 -0.00295 0.00386 -0.00155
O13 0.13371 -0.05634 0.03223
O14 -0.00306 0.00616 -0.00055
O15 -0.00135 -0.00344 0.00080
O16 -0.01789 -0.00502 0.00723
O17 0.00209 -0.00634 -0.00285
O18 -0.00165 0.00551 0.00342
O19 0.00112 -0.00370 -0.00160
O20 0.00802 -0.00416 0.00023
O21 -0.00192 0.00621 -0.00166
O22 -0.00630 0.00636 0.00943
O23 0.00195 0.00107 0.00464
O24 -0.05155 0.00256 -0.00832
Sb1 -0.00372 0.00164 0.00086
Sb2 -0.00290 -0.00062 0.00029
Sb3 0.00490 0.00042 0.00031
Sb4 0.03607 0.00178 0.00325
Sb5 -0.00120 0.00558 -0.00018
Lu1 0.00307 -0.00037 0.00806
Lu2 -0.02522 -0.01084 0.00856
Lu3 0.00002 -0.00629 -0.00655

O13 moved by 0.00460 0.01428 0.00000; energy -91634.551731
B1 -0.00156 -0.00810 -0.00599
B2 -0.00778 0.21754 -0.14797
B3 -0.00009 -0.00569 0.00243
B4 -0.00257 0.00169 0.00191
B5 -0.00071 -0.00647 0.00740
B6 0.00122 -0.00551 0.01122
B7 -0.00188 0.00247 -0.00302
B8 -0.00020 -0.00037 -0.00316
O1 0.00008 0.00496 -0.00827
O2 -0.00113 -0.00126 0.00140
O3 0.00257 0.00212 -0.00344
O4 -0.00225 -0.00240 -0.00084
O5 0.00078 0.00064 -0.00001
O6 0.00029 0.00310 -0.00328
O7 0.00808 -0.00845 0.00611
O8 -0.00231 0.00465 0.00036
O9 -0.04120 0.06125 -0.03663
O10 -0.00757 -0.01800 -0.02976
O11 0.00162 0.00187 0.00213
O12 -0.00012 0.00057 -0.00006
O13 0.01680 -0.30791 0.24083
O14 -0.00282 0.00413 -0.00069
O15 0.00290 0.00995 0.00429
O16 0.00468 -0.00182 0.00222
O17 0.00307 -0.00543 -0.00068
O18 -0.00079 0.00153 0.00179
O19 0.00625 0.00689 0.00401
O20 -0.00196 0.01728 -0.01324
O21 -0.00055 0.00545 -0.00258
O22 -0.00246 -0.00672 0.00196
O23 -0.00128 0.00248 -0.00561
O24 0.00879 0.00519 -0.00645
Sb1 -0.00154 0.01068 -0.00174
Sb2 -0.00380 -0.00171 0.00171
Sb3 -0.00104 0.00139 0.00298
Sb4 0.00312 0.01245 -0.00734
Sb5 -0.00230 -0.00841 -0.00061
Lu1 0.00783 0.00036 0.01252
Lu2 0.01647 0.02089 -0.01103
Lu3 0.00339 -0.01131 -0.01288

O13 moved by -0.00460 -0.01428 0.00000; energy -91634.551795
B1 0.00287 0.00817 -0.00054
B2 0.00478 -0.20694 0.13877
B3 -0.00185 0.00301 0.00296
B4 0.00444 -0.00467 -0.00020
B5 -0.00230 0.00320 -0.00382
B6 0.00141 -0.00086 -0.00455
B7 0.00263 -0.00390 0.00270
B8 0.00082 -0.00200 -0.00380
O1 -0.00224 -0.00331 0.00536
O2 -0.00018 0.00201 0.00046
O3 -0.00089 -0.00169 0.00294
O4 0.00070 0.00287 0.00080
O5 -0.00025 -0.00162 -0.00165
O6 0.00207 -0.00484 -0.00147
O7 -0.00601 0.00785 -0.00530
O8 0.00083 -0.00063 0.00113
O9 0.04042 -0.06083 0.03483
O10 0.00824 0.01521 0.02808
O11 0.00092 -0.00503 0.00036
O12 0.00095 0.00339 -0.00221
O13 -0.00966 0.29755 -0.23009
O14 0.00123 -0.00196 -0.00089
O15 -0.00362 -0.00782 0.00044
O16 -0.00905 0.00089 -0.00113
O17 -0.00134 0.00366 0.00083
O18 -0.00033 0.00295 0.00154
O19 -0.00582 -0.00624 -0.00553
O20 0.00366 -0.01666 0.01050
O21 0.00221 -0.00386 0.00140
O22 0.00301 0.00304 0.00010
O23 -0.00015 0.00236 0.00670
O24 -0.01235 -0.00575 0.00631
Sb1 0.00037 -0.01250 0.00186
Sb2 0.00156 0.00437 -0.00303
Sb3 0.00241 -0.00113 -0.00019
Sb4 -0.00018 -0.01177 0.00469
Sb5 0.00249 0.01161 0.00082
Lu1 -0.00867 0.00082 -0.01112
Lu2 -0.01812 -0.02151 0.01034
Lu3 -0.00499 0.01253 0.01160

O13 moved by 0.00448 0.00335 0.01392; energy -91634.551922
B1 0.00073 -0.00107 -0.00103
B2 0.05544 -0.10107 0.20377
B3 -0.00262 0.00184 0.00600
B4 -0.00616 0.00126 0.00423
B5 0.00136 0.00666 -0.00979
B6 0.00108 0.00122 -0.00238
B7 -0.00212 -0.00084 -0.00836
B8 0.00206 -0.00137 -0.00992
O1 -0.00092 -0.00433 0.00463
O2 -0.00664 -0.00174 0.00697
O3 -0.00197 0.00118 0.00853
O4 0.00114 0.00148 0.00461
O5 0.00229 0.00023 -0.00076
O6 0.00262 -0.00297 -0.00397
O7 0.01165 -0.00263 -0.00038
O8 -0.00204 -0.00008 -0.01022
O9 0.00224 -0.02636 -0.01272
O10 -0.00036 -0.02816 0.08907
O11 -0.00002 -0.00093 -0.00138
O12 0.00182 0.00232 -0.00242
O13 -0.05988 0.17456 -0.30433
O14 0.00095 -0.00158 -0.00297
O15 0.00095 -0.00061 -0.00125
O16 0.00305 0.00243 -0.00584
O17 0.00360 0.00122 0.00838
O18 -0.00119 0.00273 0.00387
O19 0.00327 0.00567 0.00316
O20 -0.00166 -0.00675 0.00153
O21 0.00228 -0.00501 0.00302
O22 -0.00474 0.00207 0.00519
O23 -0.00215 0.00031 0.00701
O24 0.02269 -0.00556 0.01334
Sb1 0.00863 -0.02094 -0.01893
Sb2 0.00459 0.00445 -0.00357
Sb3 -0.00199 -0.00233 -0.00284
Sb4 -0.02059 -0.00574 0.01214
Sb5 -0.00059 0.00216 0.00310
Lu1 -0.01167 0.00877 -0.00613
Lu2 -0.00460 -0.00149 0.01526
Lu3 -0.00053 0.00100 0.00536

O13 moved by -0.00448 -0.00335 -0.01392; energy -91634.551917
B1 0.00060 0.00108 -0.00562
B2 -0.05521 0.11510 -0.20727
B3 0.00063 -0.00445 -0.00059
B4 0.00799 -0.00424 -0.00254
B5 -0.00440 -0.00984 0.01336
B6 0.00154 -0.00752 0.00911
B7 0.00289 -0.00068 0.00803
B8 -0.00148 -0.00101 0.00300
O1 -0.00124 0.00604 -0.00760
O2 0.00537 0.00249 -0.00512
O3 0.00369 -0.00076 -0.00904
O4 -0.00273 -0.00098 -0.00464
O5 -0.00174 -0.00123 -0.00082
O6 -0.00021 0.00117 -0.00076
O7 -0.00962 0.00200 0.00125
O8 0.00049 0.00410 0.01149
O9 -0.00154 0.02510 0.01234
O10 0.00131 0.02707 -0.09382
O11 0.00251 -0.00218 0.00388
O12 -0.00096 0.00162 0.00019
O13 0.05988 -0.18900 0.31218
O14 -0.00248 0.00367 0.00135
O15 -0.00163 0.00280 0.00596
O16 -0.00753 -0.00334 0.00692
O17 -0.00189 -0.00301 -0.00831
O18 0.00007 0.00176 -0.00055
O19 -0.00282 -0.00490 -0.00476
O20 0.00327 0.00769 -0.00461
O21 -0.00058 0.00652 -0.00419
O22 0.00521 -0.00575 -0.00315
O23 0.00064 0.00446 -0.00585
O24 -0.02553 0.00504 -0.01333
Sb1 -0.00984 0.01933 0.01903
Sb2 -0.00689 -0.00181 0.00217
Sb3 0.00333 0.00263 0.00555
Sb4 0.02351 0.00625 -0.01437
Sb5 0.00081 0.00099 -0.00282
Lu1 0.01085 -0.00774 0.00731
Lu2 0.00486 0.00129 -0.01697
Lu3 -0.00111 0.00027 -0.00641

O14 moved by 0.01500 -0.00001 -0.00001; energy -91634.552910
B1 -0.01293 0.00804 0.00425
B2 -0.00148 0.00965 0.00223
B3 0.08713 0.01985 -0.02893
B4 0.00645 -0.00407 -0.00071
B5 0.00231 -0.00462 -0.00109
B6 -0.00098 0.00074 0.00849
B7 -0.00188 -0.00235 0.00811
B8 0.00458 -0.00274 -0.00525
O1 0.00162 -0.00141 -0.00579
O2 -0.00241 0.00043 0.00217
O3 -0.00173 -0.00006 0.00126
O4 0.00248 -0.00116 -0.00408
O5 0.00252 -0.00101 -0.00345
O6 -0.00769 0.00708 -0.03552
O7 -0.00234 0.00135 -0.00009
O8 -0.02655 -0.00993 0.00654
O9 0.00896 -0.01313 -0.00755
O10 0.00157 -0.00415 -0.00402
O11 0.01212 -0.00666 0.00498
O12 0.00015 0.00364 0.00254
O13 0.00213 -0.00420 0.00134
O14 -0.13072 0.00401 0.02954
O15 0.01978 0.00714 -0.00553
O16 -0.00438 0.00275 0.00450
O17 0.00187 0.00116 -0.00363
O18 -0.00672 0.00225 0.00560
O19 0.04451 0.00769 -0.00719
O20 0.00480 -0.00816 -0.00291
O21 0.00131 0.00433 0.00305
O22 -0.00441 -0.00512 0.00410
O23 0.00177 0.00012 -0.00150
O24 -0.00338 0.00485 0.00043
Sb1 0.00050 -0.00103 0.00185
Sb2 -0.00132 0.00117 -0.00433
Sb3 -0.00311 -0.00642 0.00440
Sb4 0.00593 0.00043 0.00165
Sb5 -0.03637 -0.00087 -0.00211
Lu1 0.00002 0.00557 0.00479
Lu2 -0.00415 -0.00192 -0.00173
Lu3 0.04006 -0.01322 0.02358

O14 moved by -0.01500 0.00001 0.00001; energy -91634.552941
B1 0.01428 -0.00810 -0.01066
B2 0.00307 -0.00675 0.00119
B3 -0.09082 -0.02403 0.03639
B4 -0.00459 0.00107 0.00244
B5 -0.00526 0.00130 0.00466
B6 0.00361 -0.00717 -0.00189
B7 0.00259 0.00097 -0.00862
B8 -0.00394 0.00041 -0.00184
O1 -0.00382 0.00314 0.00292
O2 0.00109 0.00026 -0.00021
O3 0.00342 0.00053 -0.00175
O4 -0.00408 0.00157 0.00423
O5 -0.00203 0.00011 0.00170
O6 0.00939 -0.00913 0.03139
O7 0.00436 -0.00197 0.00087
O8 0.02539 0.01285 -0.00468
O9 -0.00856 0.01219 0.00641
O10 -0.00081 0.00181 0.00178
O11 -0.00981 0.00353 -0.00256
O12 0.00074 0.00032 -0.00477
O13 -0.00247 0.00155 -0.00226
O14 0.12759 0.00276 -0.03721
O15 -0.02016 -0.00478 0.01012
O16 -0.00009 -0.00378 -0.00345
O17 -0.00011 -0.00306 0.00384
O18 0.00559 0.00227 -0.00219
O19 -0.04443 -0.00730 0.00568
O20 -0.00319 0.00929 -0.00001
O21 0.00036 -0.00265 -0.00412
O22 0.00481 0.00141 -0.00197
O23 -0.00326 0.00477 0.00270
O24 0.00006 -0.00532 -0.00058
Sb1 -0.00179 -0.00059 -0.00182
Sb2 -0.00098 0.00149 0.00295
Sb3 0.00479 0.00695 -0.00184
Sb4 -0.00326 0.00058 -0.00391
Sb5 0.03668 0.00410 0.00240
Lu1 -0.00076 -0.00465 -0.00361
Lu2 0.00435 0.00159 0.00017
Lu3 -0.03792 0.01247 -0.02189

O14 moved by 0.00460 0.01428 0.00000; energy -91634.551724
B1 -0.00527 0.00516 -0.00174
B2 0.00192 -0.00617 0.00200
B3 0.04959 0.20946 -0.18629
B4 -0.00351 -0.00948 0.00227
B5 -0.00215 0.00264 -0.00333
B6 0.00003 0.00150 0.00505
B7 0.00295 -0.00708 0.01004
B8 -0.00172 -0.00552 0.00318
O1 0.00074 -0.00204 -0.00375
O2 0.00093 0.00409 -0.00406
O3 -0.00050 -0.00265 0.00131
O4 0.00070 0.00229 -0.00555
O5 0.00188 -0.00232 -0.00002
O6 0.00430 -0.01504 -0.02632
O7 0.00176 0.00352 0.00006
O8 -0.01761 0.08772 -0.04798
O9 -0.00700 0.00599 0.00338
O10 -0.00019 0.00182 -0.00007
O11 0.00587 -0.00635 0.00461
O12 0.00351 0.00627 0.00190
O13 -0.00440 0.00245 -0.00215
O14 -0.03967 -0.29320 0.28233
O15 0.00959 0.00009 0.00056
O16 0.00125 0.00849 0.00069
O17 -0.00086 0.00683 -0.00264
O18 -0.00160 0.00269 -0.00492
O19 0.01797 0.01073 -0.00778
O20 0.00278 -0.00909 -0.00140
O21 0.00212 -0.00363 -0.00106
O22 -0.00060 0.00394 -0.00446
O23 0.00026 -0.00083 -0.00259
O24 0.00193 0.00185 0.00493
Sb1 0.00521 -0.00398 0.00756
Sb2 -0.00215 0.00465 -0.00070
Sb3 -0.00863 -0.00524 0.01082
Sb4 0.00791 -0.02128 -0.01826
Sb5 -0.02281 0.00803 -0.00697
Lu1 0.00047 0.00423 -0.00237
Lu2 -0.00311 -0.00444 -0.00188
Lu3 -0.00187 0.01391 -0.00441

O14 moved by -0.00460 -0.01428 0.00000; energy -91634.551737
B1 0.00660 -0.00515 -0.00487
B2 -0.00030 0.00895 0.00141
B3 -0.05087 -0.20610 0.17669
B4 0.00538 0.00653 -0.00053
B5 -0.00088 -0.00579 0.00690
B6 0.00261 -0.00784 0.00165
B7 -0.00216 0.00556 -0.01037
B8 0.00234 0.00309 -0.01017
O1 -0.00294 0.00375 0.00081
O2 -0.00224 -0.00334 0.00591
O3 0.00222 0.00307 -0.00183
O4 -0.00229 -0.00179 0.00554
O5 -0.00136 0.00132 -0.00158
O6 -0.00225 0.01276 0.02213
O7 0.00031 -0.00418 0.00074
O8 0.01545 -0.08168 0.04765
O9 0.00740 -0.00667 -0.00433
O10 0.00093 -0.00411 -0.00214
O11 -0.00335 0.00324 -0.00211
O12 -0.00274 -0.00237 -0.00428
O13 0.00397 -0.00503 0.00121
O14 0.03852 0.28756 -0.26777
O15 -0.01025 0.00203 0.00417
O16 -0.00571 -0.00934 0.00046
O17 0.00256 -0.00857 0.00277
O18 0.00051 0.00187 0.00826
O19 -0.01791 -0.01025 0.00619
O20 -0.00113 0.01022 -0.00165
O21 -0.00045 0.00515 -0.00014
O22 0.00114 -0.00762 0.00663
O23 -0.00173 0.00563 0.00370
O24 -0.00516 -0.00236 -0.00499
Sb1 -0.00630 0.00233 -0.00733
Sb2 -0.00007 -0.00203 -0.00063
Sb3 0.01003 0.00571 -0.00807
Sb4 -0.00510 0.02200 0.01558
Sb5 0.02319 -0.00502 0.00726
Lu1 -0.00131 -0.00320 0.00371
Lu2 0.00327 0.00422 0.00031
Lu3 0.00005 -0.01254 0.00310

O14 moved by 0.00448 0.00335 0.01392; energy -91634.551705
B1 -0.00185 0.00216 0.00397
B2 0.00020 0.00139 0.00305
B3 0.00146 -0.10576 0.24418
B4 -0.00032 -0.00332 0.00462
B5 -0.00239 -0.00438 -0.00608
B6 0.00214 -0.00594 0.00030
B7 0.00136 0.00174 -0.00762
B8 0.00278 0.00505 -0.00860
O1 -0.00219 0.00166 0.00057
O2 -0.00197 -0.00411 0.00628
O3 -0.00003 0.00149 0.00317
O4 -0.00413 -0.00341 0.00694
O5 -0.00306 0.00058 -0.00474
O6 -0.04105 -0.02876 0.06827
O7 -0.00037 -0.00037 -0.00257
O8 -0.00613 -0.03773 -0.00998
O9 -0.00384 0.00031 -0.00643
O10 0.00009 -0.00133 -0.00202
O11 0.00480 -0.00040 -0.00122
O12 0.00537 0.00662 0.00299
O13 -0.00090 -0.00089 -0.00259
O14 -0.01191 0.18580 -0.35393
O15 0.00761 0.00455 -0.00595
O16 0.00008 -0.00305 -0.00357
O17 0.00176 -0.00299 0.00277
O18 -0.00411 -0.00332 0.01805
O19 0.01451 -0.00375 0.00376
O20 0.00101 0.00128 0.00075
O21 0.00361 0.00461 0.00622
O22 -0.00147 -0.00829 0.00447
O23 -0.00181 0.00426 0.00598
O24 -0.00075 0.00595 0.00170
Sb1 -0.00190 0.00113 -0.00480
Sb2 -0.00303 -0.00161 -0.01016
Sb3 0.01616 0.01667 -0.00785
Sb4 0.00475 -0.00234 0.01335
Sb5 -0.00271 -0.00201 0.01003
Lu1 0.00320 -0.01027 -0.00722
Lu2 -0.00313 -0.00038 0.00080
Lu3 0.02818 -0.01084 0.03312

O14 moved by -0.00448 -0.00335 -0.01392; energy -91634.551707
B1 0.00316 -0.00214 -0.01060
B2 0.00139 0.00140 0.00036
B3 0.00032 0.11467 -0.24881
B4 0.00219 0.00032 -0.00298
B5 -0.00064 0.00110 0.00957
B6 0.00046 -0.00035 0.00646
B7 -0.00064 -0.00322 0.00734
B8 -0.00214 -0.00737 0.00164
O1 0.00005 0.00000 -0.00356
O2 0.00062 0.00481 -0.00436
O3 0.00172 -0.00104 -0.00364
O4 0.00259 0.00391 -0.00700
O5 0.00364 -0.00155 0.00313
O6 0.04447 0.02767 -0.07426
O7 0.00242 -0.00023 0.00340
O8 0.00487 0.04121 0.01204
O9 0.00410 -0.00099 0.00547
O10 0.00066 -0.00096 -0.00019
O11 -0.00235 -0.00272 0.00373
O12 -0.00457 -0.00275 -0.00526
O13 0.00049 -0.00170 0.00164
O14 0.00292 -0.19409 0.36155
O15 -0.00833 -0.00239 0.01063
O16 -0.00455 0.00214 0.00468
O17 -0.00001 0.00121 -0.00261
O18 0.00294 0.00768 -0.01440
O19 -0.01378 0.00434 -0.00537
O20 0.00067 -0.00033 -0.00379
O21 -0.00190 -0.00306 -0.00736
O22 0.00193 0.00461 -0.00238
O23 0.00039 0.00055 -0.00494
O24 -0.00247 -0.00631 -0.00179
Sb1 0.00072 -0.00282 0.00490
Sb2 0.00083 0.00425 0.00875
Sb3 -0.01483 -0.01649 0.01056
Sb4 -0.00193 0.00306 -0.01572
Sb5 0.00279 0.00520 -0.00984
Lu1 -0.00408 0.01141 0.00852
Lu2 0.00325 0.00012 -0.00232
Lu3 -0.02738 0.01084 -0.03320

O15 moved by 0.01500 -0.00001 -0.00001; energy -91634.551391
B1 0.23352 -0.05342 -0.17934
B2 0.00390 -0.00293 0.00096
B3 -0.01295 0.00047 -0.00409
B4 -0.00199 0.00096 -0.00040
B5 -0.00630 -0.00236 0.00836
B6 0.00626 -0.00577 -0.00370
B7 0.00180 -0.00107 -0.00184
B8 -0.00162 0.00125 -0.00018
O1 -0.00451 -0.00100 0.00181
O2 0.00078 0.00108 -0.00217
O3 0.00524 0.00115 -0.00407
O4 -0.00267 0.00042 0.00066
O5 -0.01443 0.00397 -0.03886
O6 0.00458 -0.00116 0.00581
O7 0.00128 -0.00366 0.00153
O8 0.00422 -0.00170 0.00178
O9 -0.00276 0.00855 0.00389
O10 -0.00141 0.00057 0.00071
O11 0.06701 -0.05069 -0.02827
O12 0.00339 0.00065 -0.00048
O13 0.00080 0.00179 -0.00014
O14 0.01899 0.00497 0.00044
O15 -0.33487 0.07557 0.24893
O16 -0.00142 -0.00340 0.00067
O17 0.00068 -0.00126 -0.00003
O18 0.00479 0.00003 -0.00454
O19 -0.00338 -0.00233 0.00255
O20 0.01625 0.00511 0.01665
O21 0.00025 -0.00020 -0.00732
O22 0.00545 0.00746 -0.00129
O23 -0.00392 0.00631 0.00179
O24 0.00449 -0.00733 -0.00900
Sb1 -0.00600 -0.00393 0.00260
Sb2 -0.00634 0.00770 0.01171
Sb3 0.01473 -0.00010 -0.00747
Sb4 -0.00626 0.00504 -0.00072
Sb5 -0.01529 0.01200 -0.01694
Lu1 0.00188 -0.00225 -0.00162
Lu2 0.01869 0.00417 0.00163
Lu3 0.00715 -0.00464 0.00001

O15 moved by -0.01500 0.00001 0.00001; energy -91634.551447
B1 -0.22326 0.04796 0.15671
B2 -0.00227 0.00573 0.00245
B3 0.01116 -0.00308 0.00960
B4 0.00377 -0.00391 0.00210
B5 0.00324 -0.00082 -0.00481
B6 -0.00358 -0.00058 0.01040
B7 -0.00105 -0.00042 0.00157
B8 0.00222 -0.00360 -0.00678
O1 0.00232 0.00269 -0.00475
O2 -0.00210 -0.00037 0.00406
O3 -0.00353 -0.00072 0.00356
O4 0.00113 0.00007 -0.00070
O5 0.01442 -0.00499 0.03761
O6 -0.00230 -0.00066 -0.01076
O7 0.00086 0.00294 -0.00066
O8 -0.00583 0.00576 -0.00040
O9 0.00316 -0.00927 -0.00486
O10 0.00216 -0.00287 -0.00292
O11 -0.06298 0.04611 0.02974
O12 -0.00252 0.00326 -0.00177
O13 -0.00124 -0.00438 -0.00078
O14 -0.02096 -0.00300 -0.00197
O15 0.32500 -0.06600 -0.22845
O16 -0.00302 0.00248 0.00043
O17 0.00103 -0.00049 0.00018
O18 -0.00587 0.00442 0.00782
O19 0.00369 0.00297 -0.00423
O20 -0.01431 -0.00396 -0.01929
O21 0.00149 0.00173 0.00608
O22 -0.00497 -0.01122 0.00334
O23 0.00244 -0.00149 -0.00073
O24 -0.00777 0.00694 0.00902
Sb1 0.00489 0.00228 -0.00245
Sb2 0.00410 -0.00499 -0.01292
Sb3 -0.01358 0.00040 0.01022
Sb4 0.00906 -0.00443 -0.00192
Sb5 0.01572 -0.00883 0.01699
Lu1 -0.00273 0.00340 0.00296
Lu2 -0.01873 -0.00419 -0.00308
Lu3 -0.00923 0.00512 -0.00061

O15 moved by 0.00460 0.01428 0.00000; energy -91634.552868
B1 0.02102 0.08622 0.00130
B2 0.00676 -0.01372 0.00384
B3 -0.00365 0.00648 -0.00225
B4 0.00886 -0.00674 0.00274
B5 -0.00296 0.00366 -0.00227
B6 0.00229 -0.00002 -0.00064
B7 0.00035 -0.00368 0.00546
B8 0.00060 -0.00329 -0.00424
O1 -0.00225 -0.00264 0.00121
O2 -0.00202 0.00140 0.00057
O3 0.00081 -0.00072 0.00127
O4 0.00021 0.00179 -0.00267
O5 -0.00249 -0.02478 -0.02059
O6 0.00294 -0.00332 0.00289
O7 -0.00567 0.01489 -0.00617
O8 -0.00152 -0.00187 0.00020
O9 0.00251 0.02429 0.00758
O10 -0.00115 0.00218 0.00045
O11 -0.02351 -0.01267 0.00677
O12 -0.00133 0.00557 -0.00402
O13 0.00442 0.00718 -0.00531
O14 0.01092 -0.00048 0.00195
O15 -0.03239 -0.13453 -0.00655
O16 -0.00479 0.00073 0.00130
O17 -0.00071 0.00155 -0.00130
O18 0.00191 0.00372 -0.00155
O19 -0.00451 0.00726 -0.00850
O20 0.01296 -0.00529 0.00622
O21 0.00077 -0.00517 -0.00192
O22 0.00174 0.02069 0.00487
O23 0.00056 0.00102 0.00430
O24 -0.00892 -0.00105 0.00717
Sb1 -0.00152 -0.00192 0.00086
Sb2 -0.00109 0.00198 -0.00095
Sb3 0.00797 0.00222 0.00413
Sb4 0.00243 0.00077 -0.00022
Sb5 0.00351 0.00577 0.00563
Lu1 -0.00302 -0.00198 -0.00273
Lu2 0.01181 0.01392 0.00124
Lu3 -0.00182 0.01056 -0.00007

O15 moved by -0.00460 -0.01428 0.00000; energy -91634.552847
B1 -0.02207 -0.08491 -0.00497
B2 -0.00523 0.01655 -0.00031
B3 0.00159 -0.00916 0.00774
B4 -0.00684 0.00365 -0.00096
B5 -0.00004 -0.00686 0.00576
B6 0.00029 -0.00627 0.00737
B7 0.00038 0.00220 -0.00578
B8 0.00012 0.00090 -0.00292
O1 0.00011 0.00432 -0.00416
O2 0.00066 -0.00073 0.00143
O3 0.00086 0.00116 -0.00172
O4 -0.00176 -0.00133 0.00266
O5 0.00265 0.02339 0.01982
O6 -0.00052 0.00159 -0.00765
O7 0.00753 -0.01522 0.00683
O8 0.00007 0.00584 0.00116
O9 -0.00225 -0.02548 -0.00876
O10 0.00197 -0.00455 -0.00278
O11 0.02540 0.01013 -0.00401
O12 0.00210 -0.00154 0.00171
O13 -0.00466 -0.00976 0.00434
O14 -0.01268 0.00266 -0.00362
O15 0.03578 0.13403 0.00392
O16 0.00028 -0.00162 -0.00019
O17 0.00246 -0.00334 0.00147
O18 -0.00318 0.00087 0.00507
O19 0.00502 -0.00672 0.00695
O20 -0.01125 0.00613 -0.00925
O21 0.00094 0.00674 0.00074
O22 -0.00139 -0.02414 -0.00260
O23 -0.00193 0.00376 -0.00304
O24 0.00555 0.00049 -0.00722
Sb1 0.00045 0.00042 -0.00075
Sb2 -0.00109 0.00052 -0.00059
Sb3 -0.00689 -0.00173 -0.00162
Sb4 0.00030 -0.00007 -0.00237
Sb5 -0.00309 -0.00271 -0.00514
Lu1 0.00219 0.00303 0.00414
Lu2 -0.01067 -0.01103 -0.00118
Lu3 -0.00117 -0.01122 0.00047

O15 moved by 0.00448 0.00335 0.01392; energy -91634.551762
B1 -0.09352 0.05889 0.20631
B2 0.00375 -0.00465 0.00556
B3 -0.00626 0.00016 0.00997
B4 0.00164 -0.00242 0.00279
B5 0.00574 -0.00300 -0.00551
B6 0.00228 -0.00697 -0.00936
B7 0.00027 0.00086 -0.00512
B8 0.00430 -0.00068 -0.01226
O1 -0.00044 0.00016 0.00454
O2 -0.00258 -0.00338 0.00816
O3 -0.00467 0.00142 0.00489
O4 -0.00210 -0.00249 0.00299
O5 -0.03399 -0.01857 0.08225
O6 0.00920 0.00084 0.00069
O7 -0.00074 0.00132 -0.00515
O8 -0.00004 -0.00016 -0.00347
O9 0.00188 0.01078 -0.00157
O10 0.00070 -0.00187 -0.00221
O11 -0.02219 0.00441 -0.01461
O12 -0.00024 0.00283 -0.00175
O13 0.00251 0.00282 -0.00595
O14 -0.00070 0.00219 -0.00596
O15 0.13213 -0.09104 -0.32905
O16 -0.00202 0.00009 -0.00116
O17 0.00180 -0.00218 0.00320
O18 -0.00325 0.00368 0.00539
O19 0.00325 -0.00531 0.00336
O20 0.02471 0.00075 0.01454
O21 -0.00351 0.00075 0.01433
O22 -0.00559 0.00426 0.00973
O23 0.00106 0.00701 0.01047
O24 -0.01264 0.00555 0.00810
Sb1 0.00787 0.00610 -0.00504
Sb2 0.00275 -0.00220 -0.00558
Sb3 -0.01725 0.01220 -0.01610
Sb4 0.00423 -0.00034 0.00368
Sb5 -0.00457 0.00738 0.01020
Lu1 -0.00383 -0.00145 -0.00493
Lu2 0.00694 0.00657 0.01181
Lu3 0.00313 0.00566 0.01182

O15 moved by -0.00448 -0.00335 -0.01392; energy -91634.551678
B1 0.10535 -0.06120 -0.21954
B2 -0.00212 0.00741 -0.00214
B3 0.00423 -0.00278 -0.00470
B4 0.00019 -0.00058 -0.00107
B5 -0.00870 -0.00024 0.00906
B6 0.00037 0.00067 0.01603
B7 0.00048 -0.00239 0.00488
B8 -0.00368 -0.00176 0.00528
O1 -0.00172 0.00147 -0.00747
O2 0.00129 0.00415 -0.00630
O3 0.00633 -0.00100 -0.00536
O4 0.00055 0.00299 -0.00305
O5 0.03588 0.01807 -0.08573
O6 -0.00699 -0.00266 -0.00552
O7 0.00280 -0.00204 0.00595
O8 -0.00140 0.00413 0.00490
O9 -0.00154 -0.01153 0.00063
O10 0.00004 -0.00041 0.00000
O11 0.02410 -0.00714 0.01759
O12 0.00107 0.00113 -0.00047
O13 -0.00288 -0.00541 0.00497
O14 -0.00077 -0.00005 0.00437
O15 -0.14480 0.09302 0.34061
O16 -0.00243 -0.00098 0.00224
O17 -0.00006 0.00045 -0.00306
O18 0.00211 0.00085 -0.00205
O19 -0.00284 0.00588 -0.00504
O20 -0.02242 0.00025 -0.01734
O21 0.00508 0.00076 -0.01525
O22 0.00604 -0.00777 -0.00754
O23 -0.00252 -0.00220 -0.00937
O24 0.00923 -0.00597 -0.00813
Sb1 -0.00915 -0.00785 0.00520
Sb2 -0.00501 0.00485 0.00408
Sb3 0.01863 -0.01198 0.01880
Sb4 -0.00147 0.00100 -0.00621
Sb5 0.00490 -0.00421 -0.00974
Lu1 0.00300 0.00259 0.00621
Lu2 -0.00626 -0.00502 -0.01277
Lu3 -0.00490 -0.00452 -0.01295

O16 moved by 0.01500 -0.00001 -0.00001; energy -91634.551048
B1 -0.00269 0.00186 -0.00385
B2 -0.01104 0.00628 -0.00500
B3 0.00152 -0.00808 -0.00046
B4 0.23270 -0.00520 -0.11702
B5 0.00141 -0.00522 0.00389
B6 -0.00107 -0.00247 0.00927
B7 -0.00410 -0.00036 0.00562
B8 0.00227 -0.00130 -0.00608
O1 -0.00051 0.00221 -0.00513
O2 -0.00382 -0.00049 0.00233
O3 -0.00160 0.00243 -0.00335
O4 0.00314 -0.00082 -0.00521
O5 0.00149 -0.00138 -0.00057
O6 -0.00070 0.00138 0.00153
O7 0.08755 -0.03936 -0.02857
O8 -0.00795 0.01214 0.00806
O9 0.00555 -0.00080 0.00164
O10 0.00416 -0.00291 -0.00004
O11 0.00259 -0.00360 0.00247
O12 0.00833 0.02721 -0.05414
O13 0.01549 0.00070 -0.00031
O14 -0.00296 0.00544 0.00135
O15 0.00047 -0.00186 0.00303
O16 -0.38060 -0.03552 0.22986
O17 0.00122 -0.00297 -0.00326
O18 -0.00216 0.00340 0.00064
O19 0.00269 -0.00510 -0.00707
O20 0.00860 0.00411 -0.00493
O21 0.00043 0.00263 -0.00248
O22 0.00190 -0.00063 0.00395
O23 0.00209 -0.00076 -0.00181
O24 -0.01374 -0.00553 0.00185
Sb1 -0.00059 -0.00044 -0.00052
Sb2 0.01508 -0.00468 0.00608
Sb3 0.00337 0.00925 0.00693
Sb4 0.05485 0.04064 -0.03145
Sb5 0.00750 0.00620 0.00044
Lu1 -0.01311 -0.00561 0.00856
Lu2 -0.01464 0.01021 -0.01611
Lu3 -0.00312 -0.00099 -0.00015

O16 moved by -0.01500 0.00001 0.00001; energy -91634.551215
B1 0.00393 -0.00181 -0.00275
B2 0.01260 -0.00352 0.00848
B3 -0.00338 0.00535 0.00582
B4 -0.21198 0.00251 0.10197
B5 -0.00443 0.00197 -0.00028
B6 0.00366 -0.00381 -0.00239
B7 0.00480 -0.00109 -0.00593
B8 -0.00161 -0.00112 -0.00092
O1 -0.00164 -0.00052 0.00209
O2 0.00247 0.00123 -0.00045
O3 0.00329 -0.00198 0.00282
O4 -0.00468 0.00129 0.00514
O5 -0.00093 0.00037 -0.00105
O6 0.00304 -0.00315 -0.00622
O7 -0.08333 0.03750 0.02839
O8 0.00649 -0.00786 -0.00654
O9 -0.00517 0.00009 -0.00263
O10 -0.00337 0.00059 -0.00223
O11 -0.00001 0.00048 0.00007
O12 -0.00784 -0.02306 0.05125
O13 -0.01619 -0.00351 -0.00050
O14 0.00132 -0.00325 -0.00294
O15 -0.00113 0.00398 0.00169
O16 0.35617 0.03667 -0.21148
O17 0.00053 0.00116 0.00338
O18 0.00099 0.00112 0.00267
O19 -0.00236 0.00586 0.00558
O20 -0.00673 -0.00323 0.00182
O21 0.00123 -0.00105 0.00129
O22 -0.00142 -0.00299 -0.00180
O23 -0.00349 0.00548 0.00284
O24 0.01051 0.00506 -0.00198
Sb1 -0.00060 -0.00116 0.00072
Sb2 -0.01726 0.00731 -0.00743
Sb3 -0.00196 -0.00881 -0.00408
Sb4 -0.05256 -0.04150 0.02982
Sb5 -0.00740 -0.00309 -0.00034
Lu1 0.01221 0.00662 -0.00713
Lu2 0.01475 -0.01030 0.01428
Lu3 0.00151 0.00215 -0.00106

O16 moved by 0.00460 0.01428 0.00000; energy -91634.552078
B1 0.00693 -0.00289 -0.00235
B2 -0.00125 0.00840 -0.00363
B3 0.00665 -0.01996 0.00434
B4 0.06586 0.07447 -0.03455
B5 -0.00099 -0.00863 0.00974
B6 0.00123 -0.00786 0.00195
B7 -0.00241 0.00365 -0.00269
B8 0.00059 0.00425 -0.00553
O1 -0.00398 0.00382 -0.00096
O2 -0.00249 -0.00196 0.00288
O3 0.00184 0.00516 -0.00610
O4 0.00014 -0.00190 0.00025
O5 -0.00082 0.00164 -0.00282
O6 -0.00288 0.00417 0.00225
O7 -0.00150 -0.02481 -0.00012
O8 -0.00081 0.04429 0.01073
O9 0.00075 -0.00357 0.00045
O10 0.00104 -0.00309 0.00101
O11 -0.00347 0.00428 -0.00058
O12 0.02623 0.01230 -0.05946
O13 0.00893 -0.00343 0.00174
O14 0.00167 0.01024 -0.00570
O15 -0.00290 0.00228 0.00351
O16 -0.14694 -0.20395 0.13407
O17 0.00130 -0.00680 0.00051
O18 0.00245 0.00023 0.00114
O19 -0.00319 -0.00423 0.00046
O20 -0.00298 0.02508 -0.00072
O21 -0.00126 0.00577 -0.00370
O22 0.00152 -0.00399 0.00103
O23 -0.00074 0.00586 0.00220
O24 -0.00971 0.00370 -0.00831
Sb1 -0.00273 -0.00032 -0.00317
Sb2 0.00811 -0.00497 0.00948
Sb3 0.00566 0.00259 -0.00151
Sb4 0.04531 0.10197 -0.04851
Sb5 0.01186 -0.01856 0.00093
Lu1 -0.00772 -0.00138 0.00134
Lu2 0.00082 -0.00018 -0.00097
Lu3 -0.00014 -0.00168 0.00138

O16 moved by -0.00460 -0.01428 0.00000; energy -91634.552057
B1 -0.00555 0.00290 -0.00423
B2 0.00288 -0.00567 0.00714
B3 -0.00868 0.01753 0.00099
B4 -0.06373 -0.07780 0.03589
B5 -0.00197 0.00547 -0.00628
B6 0.00143 0.00153 0.00467
B7 0.00325 -0.00519 0.00235
B8 0.00000 -0.00663 -0.00144
O1 0.00183 -0.00215 -0.00189
O2 0.00121 0.00271 -0.00100
O3 -0.00020 -0.00479 0.00569
O4 -0.00173 0.00242 -0.00023
O5 0.00134 -0.00262 0.00119
O6 0.00535 -0.00605 -0.00710
O7 0.00240 0.02450 0.00122
O8 -0.00089 -0.04171 -0.00969
O9 -0.00043 0.00280 -0.00146
O10 -0.00031 0.00082 -0.00323
O11 0.00588 -0.00728 0.00306
O12 -0.02531 -0.00886 0.05661
O13 -0.00963 0.00084 -0.00274
O14 -0.00323 -0.00825 0.00413
O15 0.00221 -0.00008 0.00119
O16 0.14802 0.21275 -0.13830
O17 0.00041 0.00507 -0.00027
O18 -0.00355 0.00427 0.00224
O19 0.00356 0.00477 -0.00215
O20 0.00447 -0.02373 -0.00226
O21 0.00295 -0.00427 0.00258
O22 -0.00104 0.00033 0.00106
O23 -0.00075 -0.00099 -0.00106
O24 0.00657 -0.00431 0.00838
Sb1 0.00157 -0.00138 0.00332
Sb2 -0.01052 0.00777 -0.01109
Sb3 -0.00438 -0.00246 0.00421
Sb4 -0.04717 -0.10936 0.05213
Sb5 -0.01128 0.02180 -0.00059
Lu1 0.00705 0.00261 -0.00014
Lu2 -0.00047 -0.00024 -0.00035
Lu3 -0.00153 0.00295 -0.00257

O16 moved by 0.00448 0.00335 0.01392; energy -91634.553011
B1 0.00114 -0.00013 -0.00196
B2 -0.00108 0.00101 0.00374
B3 0.00135 -0.00566 0.00646
B4 -0.02768 0.01345 0.09955
B5 0.00090 0.00025 -0.00517
B6 0.00260 -0.00301 -0.00692
B7 0.00276 -0.00059 -0.00413
B8 -0.00020 -0.00294 -0.00749
O1 0.00005 -0.00114 0.00565
O2 -0.00028 0.00080 0.00315
O3 -0.00263 -0.00306 0.00524
O4 -0.00305 0.00132 0.00367
O5 0.00039 -0.00028 -0.00141
O6 -0.00053 -0.00153 -0.00262
O7 -0.01438 0.00082 -0.01763
O8 0.00315 0.02464 -0.00361
O9 -0.00075 -0.00108 -0.00207
O10 0.00104 -0.00006 -0.00084
O11 -0.00028 -0.00353 -0.00337
O12 -0.03349 -0.02868 0.03653
O13 -0.00067 0.00230 -0.00517
O14 0.00301 0.00314 -0.00654
O15 -0.00065 0.00140 0.00087
O16 0.08343 0.00838 -0.15575
O17 0.00002 -0.00239 0.00442
O18 0.00014 0.00440 0.00681
O19 -0.00368 0.00020 0.00184
O20 -0.00957 0.01177 0.00346
O21 0.00109 -0.00107 0.00307
O22 0.00183 -0.00078 0.00243
O23 -0.00189 0.00500 0.00408
O24 -0.00183 -0.00659 0.00681
Sb1 -0.00377 -0.00207 -0.00518
Sb2 -0.01093 0.00851 -0.01486
Sb3 0.00267 -0.00214 -0.00342
Sb4 -0.00405 -0.01627 0.03702
Sb5 0.00662 -0.00379 0.01229
Lu1 0.00802 0.00157 -0.00456
Lu2 0.00118 -0.00306 0.00523
Lu3 0.00000 0.00090 0.00039

O16 moved by -0.00448 -0.00335 -0.01392; energy -91634.553025
B1 0.00017 0.00014 -0.00464
B2 0.00273 0.00183 -0.00036
B3 -0.00330 0.00299 -0.00103
B4 0.03126 -0.01581 -0.09746
B5 -0.00391 -0.00346 0.00872
B6 0.00002 -0.00334 0.01362
B7 -0.00195 -0.00093 0.00383
B8 0.00080 0.00052 0.00049
O1 -0.00224 0.00283 -0.00860
O2 -0.00103 -0.00007 -0.00127
O3 0.00435 0.00352 -0.00575
O4 0.00147 -0.00081 -0.00367
O5 0.00015 -0.00069 -0.00019
O6 0.00292 -0.00023 -0.00213
O7 0.01576 -0.00118 0.01879
O8 -0.00463 -0.02091 0.00501
O9 0.00108 0.00030 0.00108
O10 -0.00033 -0.00222 -0.00136
O11 0.00277 0.00038 0.00585
O12 0.03494 0.03314 -0.03898
O13 0.00022 -0.00492 0.00425
O14 -0.00454 -0.00102 0.00491
O15 -0.00002 0.00079 0.00382
O16 -0.08935 -0.01087 0.15643
O17 0.00165 0.00062 -0.00411
O18 -0.00125 0.00009 -0.00349
O19 0.00403 0.00045 -0.00345
O20 0.01115 -0.01059 -0.00645
O21 0.00060 0.00260 -0.00423
O22 -0.00128 -0.00286 -0.00032
O23 0.00043 -0.00016 -0.00297
O24 -0.00140 0.00594 -0.00687
Sb1 0.00262 0.00042 0.00528
Sb2 0.00858 -0.00586 0.01345
Sb3 -0.00137 0.00238 0.00613
Sb4 0.00668 0.01731 -0.04005
Sb5 -0.00633 0.00703 -0.01194
Lu1 -0.00881 -0.00041 0.00582
Lu2 -0.00096 0.00275 -0.00662
Lu3 -0.00165 0.00032 -0.00155

O17 moved by 0.01500 -0.00001 -0.00001; energy -91634.550922
B1 0.00352 0.00026 -0.00570
B2 0.00153 -0.00310 -0.00412
B3 -0.00300 0.00332 0.00381
B4 -0.00105 -0.00193 0.00257
B5 -0.00723 0.00351 0.00155
B6 0.00210 -0.00418 0.00286
B7 0.24132 -0.13341 0.02374
B8 -0.01224 -0.01245 0.01135
O1 -0.00390 0.00101 -0.00188
O2 0.03897 0.00170 0.00961
O3 0.00227 -0.00364 -0.00070
O4 0.06897 -0.05161 -0.03654
O5 -0.00301 -0.00204 -0.00227
O6 0.00436 -0.00006 -0.00462
O7 0.00143 -0.00010 -0.00111
O8 0.00555 0.00063 0.00575
O9 -0.00113 0.00362 0.00174
O10 -0.00685 0.00768 0.00534
O11 -0.00153 -0.00281 0.00317
O12 0.00348 0.00120 -0.00261
O13 -0.00139 0.00139 0.00220
O14 0.00021 -0.00102 0.00033
O15 -0.00051 -0.00053 0.00379
O16 -0.00190 -0.00011 -0.00052
O17 -0.39412 0.23976 -0.09664
O18 0.00232 0.00577 -0.00056
O19 0.00924 -0.04424 0.03832
O20 -0.00092 0.00042 -0.00012
O21 0.00553 -0.00547 0.00029
O22 0.00662 -0.00039 -0.00323
O23 0.00131 0.00400 0.00052
O24 -0.00101 -0.00565 -0.00256
Sb1 0.04106 -0.01655 0.04087
Sb2 -0.00220 0.00074 -0.00260
Sb3 -0.01433 -0.01003 0.00979
Sb4 0.00801 0.00120 0.00110
Sb5 0.01786 0.00598 -0.00570
Lu1 0.00634 0.01118 0.01091
Lu2 -0.00191 0.00136 -0.00145
Lu3 -0.01377 0.00458 -0.00672

O17 moved by -0.01500 0.00001 0.00001; energy -91634.550803
B1 -0.00226 -0.00023 -0.00090
B2 0.00002 0.00599 0.00762
B3 0.00109 -0.00611 0.00157
B4 0.00296 -0.00107 -0.00089
B5 0.00425 -0.00674 0.00197
B6 0.00049 -0.00211 0.00388
B7 -0.25924 0.15003 -0.02844
B8 0.01294 0.01003 -0.01824
O1 0.00176 0.00066 -0.00108
O2 -0.03920 -0.00103 -0.00717
O3 -0.00060 0.00406 0.00026
O4 -0.07206 0.05376 0.03754
O5 0.00361 0.00101 0.00068
O6 -0.00205 -0.00170 -0.00007
O7 0.00061 -0.00052 0.00194
O8 -0.00723 0.00344 -0.00435
O9 0.00153 -0.00443 -0.00273
O10 0.00764 -0.01009 -0.00777
O11 0.00407 -0.00030 -0.00069
O12 -0.00267 0.00277 0.00038
O13 0.00104 -0.00403 -0.00318
O14 -0.00178 0.00322 -0.00195
O15 -0.00016 0.00270 0.00089
O16 -0.00260 -0.00083 0.00163
O17 0.41430 -0.26119 0.09829
O18 -0.00349 -0.00124 0.00389
O19 -0.00851 0.04544 -0.04037
O20 0.00262 0.00060 -0.00293
O21 -0.00386 0.00706 -0.00146
O22 -0.00615 -0.00326 0.00530
O23 -0.00279 0.00076 0.00058
O24 -0.00223 0.00504 0.00237
Sb1 -0.04180 0.01428 -0.03885
Sb2 -0.00001 0.00187 0.00120
Sb3 0.01570 0.01053 -0.00719
Sb4 -0.00519 -0.00037 -0.00357
Sb5 -0.01769 -0.00282 0.00596
Lu1 -0.00728 -0.01016 -0.00967
Lu2 0.00205 -0.00160 -0.00007
Lu3 0.01219 -0.00340 0.00562

O17 moved by 0.00460 0.01428 0.00000; energy -91634.553000
B1 0.00291 -0.00284 -0.00078
B2 0.00082 0.00545 -0.00308
B3 0.00159 -0.01297 0.00511
B4 0.00208 -0.00088 0.00009
B5 0.00139 -0.00532 0.00280
B6 0.00137 -0.00813 0.00460
B7 -0.05391 0.12023 -0.01281
B8 -0.00134 -0.00006 -0.00328
O1 -0.00109 0.00485 -0.00208
O2 0.00454 -0.00694 0.00929
O3 0.00024 0.00430 -0.00288
O4 -0.02796 -0.01317 0.00735
O5 0.00055 0.00111 -0.00469
O6 -0.00144 0.00117 -0.00064
O7 0.00064 -0.00081 0.00129
O8 -0.01031 0.01042 0.00981
O9 -0.00094 -0.00143 -0.00095
O10 0.00473 -0.00394 0.01569
O11 -0.00197 0.00227 -0.00333
O12 0.00006 0.00207 -0.00043
O13 0.00462 -0.00669 0.00234
O14 0.00156 0.00747 -0.00496
O15 -0.00076 0.00315 0.00096
O16 -0.00408 -0.00563 0.00059
O17 0.11644 -0.16192 0.03863
O18 -0.00068 0.00292 0.00270
O19 -0.03185 0.02124 -0.03459
O20 0.00162 0.00642 -0.00141
O21 -0.00155 0.00454 -0.00041
O22 -0.00091 -0.00342 0.00078
O23 0.00093 0.00535 0.00074
O24 -0.00578 0.00138 -0.00194
Sb1 -0.00291 0.03241 -0.02343
Sb2 -0.00439 -0.00325 -0.00021
Sb3 0.00038 0.00596 -0.00002
Sb4 0.00503 0.01170 -0.00878
Sb5 -0.00854 -0.00920 0.00966
Lu1 0.00166 -0.00462 -0.00212
Lu2 0.00044 0.00059 -0.00115
Lu3 0.00682 -0.00379 0.00156

O17 moved by -0.00460 -0.01428 0.00000; energy -91634.553008
B1 -0.00163 0.00286 -0.00585
B2 0.00077 -0.00263 0.00654
B3 -0.00355 0.01035 0.00032
B4 -0.00023 -0.00212 0.00165
B5 -0.00446 0.00211 0.00078
B6 0.00126 0.00184 0.00215
B7 0.05185 -0.12197 0.01179
B8 0.00194 -0.00230 -0.00370
O1 -0.00109 -0.00313 -0.00086
O2 -0.00579 0.00762 -0.00739
O3 0.00153 -0.00402 0.00246
O4 0.02686 0.01298 -0.00762
O5 -0.00005 -0.00214 0.00317
O6 0.00384 -0.00296 -0.00414
O7 0.00140 0.00019 -0.00049
O8 0.00884 -0.00651 -0.00862
O9 0.00130 0.00068 -0.00005
O10 -0.00400 0.00171 -0.01770
O11 0.00445 -0.00537 0.00578
O12 0.00081 0.00188 -0.00184
O13 -0.00505 0.00410 -0.00329
O14 -0.00307 -0.00534 0.00334
O15 0.00007 -0.00099 0.00377
O16 -0.00036 0.00475 0.00052
O17 -0.11183 0.16103 -0.03641
O18 -0.00042 0.00154 0.00063
O19 0.03171 -0.02079 0.03259
O20 0.00002 -0.00539 -0.00161
O21 0.00325 -0.00305 -0.00076
O22 0.00141 -0.00022 0.00134
O23 -0.00245 -0.00056 0.00035
O24 0.00254 -0.00192 0.00181
Sb1 0.00163 -0.03369 0.02267
Sb2 0.00211 0.00594 -0.00119
Sb3 0.00097 -0.00581 0.00278
Sb4 -0.00229 -0.01114 0.00621
Sb5 0.00892 0.01242 -0.00943
Lu1 -0.00241 0.00585 0.00350
Lu2 -0.00027 -0.00087 -0.00040
Lu3 -0.00851 0.00506 -0.00280

O17 moved by 0.00448 0.00335 0.01392; energy -91634.551940
B1 0.00144 0.00172 -0.00893
B2 0.00359 -0.00117 -0.01614
B3 -0.00068 -0.00234 -0.00057
B4 0.00635 -0.00163 -0.00263
B5 -0.00462 -0.00247 0.00693
B6 0.00081 -0.00346 0.00978
B7 0.06598 -0.02133 0.08567
B8 -0.00511 -0.00929 0.00995
O1 -0.00197 0.00288 -0.00534
O2 0.02596 0.00443 -0.00454
O3 0.00155 -0.00168 -0.00579
O4 -0.01837 -0.00026 -0.02275
O5 -0.00112 -0.00307 0.00087
O6 0.00025 0.00091 0.00050
O7 -0.00114 0.00026 0.00172
O8 0.00138 0.00885 0.02792
O9 -0.00183 0.00514 0.00608
O10 -0.00307 0.01151 0.02779
O11 0.00194 -0.00507 0.00776
O12 0.00037 0.00083 0.00134
O13 0.00342 -0.00357 0.00873
O14 -0.00350 0.00053 0.00268
O15 -0.00057 -0.00012 0.00584
O16 -0.00563 -0.00023 0.00520
O17 -0.15778 0.08506 -0.25284
O18 0.00017 0.00619 -0.00102
O19 0.03123 -0.05840 0.03149
O20 0.00506 -0.00077 -0.00419
O21 0.00250 0.00069 -0.00263
O22 0.00316 -0.00150 -0.00448
O23 0.00093 0.00194 -0.00176
O24 -0.00594 -0.00068 -0.00499
Sb1 0.04548 -0.02441 0.12923
Sb2 -0.00321 -0.00056 -0.00210
Sb3 -0.00210 0.00182 0.00279
Sb4 0.00854 -0.00083 -0.02194
Sb5 0.01251 0.01040 -0.00852
Lu1 0.00446 -0.00350 0.00335
Lu2 -0.00011 0.00285 -0.00269
Lu3 -0.01029 0.00036 -0.00177

O17 moved by -0.00448 -0.00335 -0.01392; energy -91634.551994
B1 -0.00016 -0.00167 0.00231
B2 -0.00196 0.00402 0.01931
B3 -0.00134 -0.00016 0.00596
B4 -0.00455 -0.00139 0.00437
B5 0.00150 -0.00069 -0.00333
B6 0.00182 -0.00285 -0.00311
B7 -0.06486 0.01993 -0.08542
B8 0.00573 0.00677 -0.01671
O1 -0.00022 -0.00122 0.00238
O2 -0.02656 -0.00357 0.00631
O3 0.00018 0.00199 0.00529
O4 0.01780 0.00014 0.02219
O5 0.00163 0.00204 -0.00245
O6 0.00221 -0.00268 -0.00529
O7 0.00319 -0.00089 -0.00093
O8 -0.00272 -0.00498 -0.02684
O9 0.00214 -0.00577 -0.00695
O10 0.00385 -0.01334 -0.02901
O11 0.00063 0.00188 -0.00519
O12 0.00052 0.00313 -0.00363
O13 -0.00380 0.00097 -0.00952
O14 0.00189 0.00152 -0.00424
O15 -0.00010 0.00227 -0.00112
O16 0.00124 -0.00069 -0.00419
O17 0.15272 -0.08385 0.24196
O18 -0.00127 -0.00166 0.00432
O19 -0.03113 0.05994 -0.03303
O20 -0.00342 0.00172 0.00119
O21 -0.00076 0.00076 0.00146
O22 -0.00261 -0.00212 0.00653
O23 -0.00237 0.00286 0.00287
O24 0.00272 0.00022 0.00493
Sb1 -0.04160 0.01895 -0.11895
Sb2 0.00096 0.00323 0.00071
Sb3 0.00321 -0.00173 0.00009
Sb4 -0.00602 0.00136 0.01940
Sb5 -0.01210 -0.00702 0.00855
Lu1 -0.00515 0.00477 -0.00180
Lu2 0.00030 -0.00310 0.00110
Lu3 0.00849 0.00092 0.00047

O18 moved by 0.01500 -0.00001 -0.00001; energy -91634.553086
B1 -0.00937 0.00533 -0.00073
B2 -0.00162 0.00298 0.00377
B3 -0.00059 -0.00218 0.00333
B4 0.00439 -0.00087 0.00042
B5 0.00870 -0.00944 0.00120
B6 -0.00190 -0.00035 0.00270
B7 -0.00442 -0.00004 0.00430
B8 0.07339 0.01888 -0.01463
O1 0.00284 -0.00047 -0.00155
O2 -0.01389 0.03199 -0.00975
O3 -0.00621 0.00534 0.00689
O4 0.00732 -0.00320 0.00035
O5 0.00287 -0.00303 -0.00036
O6 0.00096 -0.00049 -0.00202
O7 -0.00068 -0.00027 -0.00168
O8 -0.00109 0.00292 0.00029
O9 0.00223 -0.00418 -0.00559
O10 0.00246 -0.00227 -0.00230
O11 0.00718 -0.01129 -0.00477
O12 -0.00806 0.00626 0.00707
O13 0.00087 -0.00190 -0.00135
O14 -0.00694 0.00194 -0.00282
O15 0.00502 0.00206 -0.00250
O16 -0.00380 0.00318 0.00091
O17 0.00380 -0.00198 0.00019
O18 -0.10766 -0.00921 0.07135
O19 0.00880 0.00164 -0.00338
O20 0.00254 -0.00287 -0.00367
O21 0.01367 0.01933 0.00100
O22 -0.01145 -0.04146 -0.02191
O23 0.00146 0.00081 0.00131
O24 -0.00542 0.00107 -0.00118
Sb1 -0.00550 -0.00178 0.00110
Sb2 0.04118 -0.01287 -0.03796
Sb3 0.00203 0.00285 -0.00073
Sb4 0.00224 -0.00100 0.00033
Sb5 -0.00142 0.00140 0.00604
Lu1 -0.00598 -0.00084 -0.00298
Lu2 -0.00258 0.00513 0.00205
Lu3 0.00466 -0.00116 0.00725

O18 moved by -0.01500 0.00001 0.00001; energy -91634.553115
B1 0.01064 -0.00532 -0.00583
B2 0.00319 -0.00011 -0.00034
B3 -0.00136 -0.00046 0.00209
B4 -0.00254 -0.00211 0.00129
B5 -0.01162 0.00620 0.00237
B6 0.00450 -0.00602 0.00406
B7 0.00514 -0.00142 -0.00455
B8 -0.07230 -0.01839 0.00755
O1 -0.00504 0.00222 -0.00134
O2 0.01318 -0.03094 0.01147
O3 0.00789 -0.00474 -0.00738
O4 -0.00869 0.00359 -0.00034
O5 -0.00231 0.00207 -0.00129
O6 0.00141 -0.00128 -0.00272
O7 0.00275 -0.00036 0.00252
O8 -0.00041 0.00107 0.00110
O9 -0.00185 0.00333 0.00454
O10 -0.00165 -0.00006 0.00007
O11 -0.00477 0.00817 0.00709
O12 0.00895 -0.00233 -0.00919
O13 -0.00129 -0.00072 0.00042
O14 0.00537 0.00018 0.00125
O15 -0.00565 0.00016 0.00717
O16 -0.00066 -0.00413 0.00017
O17 -0.00200 0.00017 -0.00001
O18 0.10410 0.00960 -0.06706
O19 -0.00840 -0.00107 0.00176
O20 -0.00087 0.00388 0.00064
O21 -0.01170 -0.01737 -0.00218
O22 0.01145 0.03805 0.02416
O23 -0.00292 0.00405 -0.00023
O24 0.00216 -0.00154 0.00105
Sb1 0.00412 0.00011 -0.00091
Sb2 -0.04293 0.01579 0.03665
Sb3 -0.00064 -0.00257 0.00349
Sb4 0.00055 0.00166 -0.00291
Sb5 0.00170 0.00172 -0.00580
Lu1 0.00512 0.00195 0.00425
Lu2 0.00275 -0.00554 -0.00365
Lu3 -0.00538 0.00250 -0.00945

O18 moved by 0.00460 0.01428 0.00000; energy -91634.550072
B1 0.00412 -0.00302 -0.00043
B2 0.00126 0.00384 0.00001
B3 -0.00167 -0.00511 0.00465
B4 -0.00205 0.00693 -0.00587
B5 -0.00812 -0.01312 0.01449
B6 0.00153 -0.00963 0.00550
B7 -0.00042 0.00223 -0.00108
B8 0.02825 0.29646 0.00861
O1 -0.00327 0.00313 -0.00285
O2 0.03122 0.08873 -0.05220
O3 0.00647 0.03806 0.01075
O4 -0.00100 -0.00389 -0.00083
O5 -0.00135 0.00504 -0.00305
O6 0.00308 0.00241 -0.00355
O7 0.00486 -0.00403 0.00473
O8 -0.00079 0.00303 -0.00129
O9 -0.00048 -0.00316 -0.00001
O10 -0.00099 -0.00556 -0.00204
O11 0.00129 0.00348 0.00699
O12 0.00712 -0.00338 0.00923
O13 -0.00296 -0.00119 0.00068
O14 -0.00270 0.00170 -0.00714
O15 -0.00077 0.00343 0.00248
O16 -0.00163 -0.00166 0.00308
O17 0.00504 -0.00156 0.00312
O18 -0.04275 -0.51732 -0.05680
O19 0.00053 -0.00184 0.00076
O20 0.00103 0.00091 -0.00242
O21 0.01991 0.01466 -0.00301
O22 -0.03489 0.06529 0.05673
O23 -0.00200 0.00864 -0.00014
O24 -0.00004 0.00662 -0.00545
Sb1 -0.02555 -0.01179 0.01064
Sb2 0.00124 0.02639 0.00627
Sb3 0.00989 -0.00702 0.00649
Sb4 0.00357 -0.00195 0.00089
Sb5 0.00233 0.00468 -0.00023
Lu1 -0.00544 0.00361 -0.00325
Lu2 -0.00049 -0.01810 -0.00617
Lu3 0.00665 0.02404 0.00173

O18 moved by -0.00460 -0.01428 0.00000; energy -91634.549824
B1 -0.00300 0.00317 -0.00623
B2 0.00034 -0.00109 0.00339
B3 -0.00028 0.00256 0.00069
B4 0.00398 -0.01007 0.00769
B5 0.00509 0.01002 -0.01090
B6 0.00105 0.00340 0.00120
B7 0.00124 -0.00381 0.00081
B8 -0.02750 -0.33708 -0.01914
O1 0.00120 -0.00149 -0.00005
O2 -0.03307 -0.09040 0.05565
O3 -0.00473 -0.03643 -0.01072
O4 -0.00064 0.00446 0.00078
O5 0.00195 -0.00617 0.00152
O6 -0.00069 -0.00421 -0.00115
O7 -0.00287 0.00346 -0.00397
O8 -0.00068 0.00093 0.00273
O9 0.00086 0.00248 -0.00096
O10 0.00172 0.00343 -0.00014
O11 0.00129 -0.00685 -0.00470
O12 -0.00640 0.00737 -0.01154
O13 0.00257 -0.00140 -0.00163
O14 0.00110 0.00033 0.00560
O15 0.00014 -0.00136 0.00221
O16 -0.00283 0.00084 -0.00201
O17 -0.00341 -0.00013 -0.00303
O18 0.04073 0.56183 0.06199
O19 -0.00010 0.00250 -0.00246
O20 0.00064 0.00003 -0.00066
O21 -0.01769 -0.01294 0.00185
O22 0.03645 -0.07008 -0.05589
O23 0.00060 -0.00390 0.00125
O24 -0.00323 -0.00718 0.00533
Sb1 0.02474 0.00999 -0.01067
Sb2 -0.00391 -0.02318 -0.00647
Sb3 -0.00876 0.00737 -0.00382
Sb4 -0.00078 0.00258 -0.00342
Sb5 -0.00208 -0.00152 0.00061
Lu1 0.00465 -0.00248 0.00457
Lu2 0.00064 0.01802 0.00470
Lu3 -0.00829 -0.02302 -0.00298

O18 moved by 0.00448 0.00335 0.01392; energy -91634.552155
B1 0.00744 -0.00364 -0.00564
B2 0.00301 0.00112 -0.00339
B3 -0.00001 0.00363 -0.00401
B4 -0.00009 0.00942 -0.01075
B5 -0.00757 -0.00267 0.01197
B6 0.00147 -0.00797 0.00777
B7 0.00128 -0.00216 0.00476
B8 0.01388 0.08086 0.07803
O1 -0.00621 0.00279 -0.00783
O2 -0.00865 -0.00998 -0.01806
O3 0.00798 0.01561 -0.00537
O4 0.00069 -0.00199 -0.00407
O5 -0.00223 0.00270 0.00052
O6 0.00038 -0.00059 0.00135
O7 0.00516 -0.00470 0.00580
O8 -0.00011 -0.00067 0.00153
O9 -0.00186 0.00209 0.00589
O10 -0.00240 -0.00134 0.00044
O11 0.00651 0.00574 0.02289
O12 0.00893 -0.00292 0.01600
O13 -0.00223 -0.00077 0.00218
O14 0.00100 -0.00610 0.01403
O15 -0.00498 0.00048 0.00719
O16 -0.00340 -0.00018 0.00678
O17 0.00047 0.00038 -0.00157
O18 0.03013 -0.20650 -0.21310
O19 0.00161 0.00242 -0.00436
O20 0.00166 -0.00065 -0.00331
O21 0.00869 0.00473 -0.00679
O22 -0.03248 0.07846 0.03157
O23 -0.00224 0.00623 -0.00173
O24 0.00037 0.00289 -0.00528
Sb1 -0.00300 -0.00754 0.00156
Sb2 -0.02559 0.03486 0.08346
Sb3 0.00394 -0.00047 0.00441
Sb4 0.00263 0.00156 -0.00020
Sb5 -0.01071 0.00585 -0.00613
Lu1 -0.00486 0.00022 -0.00074
Lu2 -0.00095 -0.01360 -0.00686
Lu3 0.01239 0.01238 0.00109

O18 moved by -0.00448 -0.00335 -0.01392; energy -91634.552131
B1 -0.00610 0.00361 -0.00095
B2 -0.00139 0.00172 0.00682
B3 -0.00195 -0.00626 0.00939
B4 0.00197 -0.01219 0.01229
B5 0.00438 -0.00047 -0.00823
B6 0.00117 0.00159 -0.00103
B7 -0.00051 0.00069 -0.00510
B8 -0.01290 -0.08496 -0.08388
O1 0.00398 -0.00109 0.00484
O2 0.00765 0.01159 0.01933
O3 -0.00610 -0.01458 0.00483
O4 -0.00228 0.00247 0.00401
O5 0.00274 -0.00359 -0.00216
O6 0.00202 -0.00116 -0.00611
O7 -0.00303 0.00397 -0.00492
O8 -0.00137 0.00466 -0.00014
O9 0.00222 -0.00284 -0.00682
O10 0.00316 -0.00099 -0.00268
O11 -0.00405 -0.00877 -0.02040
O12 -0.00792 0.00690 -0.01760
O13 0.00182 -0.00183 -0.00311
O14 -0.00255 0.00835 -0.01584
O15 0.00427 0.00168 -0.00247
O16 -0.00110 -0.00078 -0.00560
O17 0.00130 -0.00214 0.00176
O18 -0.03051 0.20820 0.20999
O19 -0.00128 -0.00189 0.00280
O20 0.00000 0.00170 0.00030
O21 -0.00700 -0.00327 0.00549
O22 0.03377 -0.08305 -0.02924
O23 0.00077 -0.00139 0.00282
O24 -0.00359 -0.00338 0.00513
Sb1 0.00156 0.00573 -0.00131
Sb2 0.02064 -0.02832 -0.07893
Sb3 -0.00249 0.00068 -0.00158
Sb4 0.00016 -0.00087 -0.00240
Sb5 0.01098 -0.00271 0.00627
Lu1 0.00396 0.00090 0.00212
Lu2 0.00114 0.01321 0.00522
Lu3 -0.01350 -0.01113 -0.00291

O19 moved by 0.01500 -0.00001 -0.00001; energy -91634.551786
B1 0.01036 -0.00502 -0.00550
B2 0.00275 -0.00477 -0.00232
B3 0.00123 -0.00470 0.01234
B4 -0.00496 0.00020 0.00448
B5 -0.00733 0.00295 0.00119
B6 0.00437 -0.00633 -0.00492
B7 0.09021 -0.01278 0.02605
B8 -0.00580 0.00239 -0.00045
O1 -0.00374 0.00171 0.00332
O2 0.00189 0.00093 -0.00122
O3 0.00365 -0.00060 -0.00111
O4 0.00186 0.01429 -0.06590
O5 -0.00268 0.00203 -0.00152
O6 0.00394 0.00032 -0.00839
O7 0.00465 -0.00100 -0.00098
O8 0.00010 0.00221 -0.00046
O9 0.00452 0.00355 0.01154
O10 -0.00378 0.00219 0.00138
O11 -0.01309 0.00091 -0.00529
O12 0.00278 0.00145 -0.00346
O13 -0.00114 0.00535 0.00153
O14 0.04362 0.00565 -0.00111
O15 -0.00385 -0.00274 0.00768
O16 0.00032 -0.00484 -0.00338
O17 0.00946 -0.03725 0.03958
O18 0.00801 -0.00020 0.00108
O19 -0.28166 0.01983 0.00686
O20 -0.00919 0.01177 0.00549
O21 0.00468 -0.00896 -0.00451
O22 0.00895 0.00054 -0.00205
O23 -0.00269 0.00710 0.00302
O24 0.00068 -0.00209 0.00167
Sb1 -0.00305 -0.00582 -0.00474
Sb2 -0.00240 0.00266 0.00130
Sb3 -0.00423 -0.01039 0.00473
Sb4 0.00395 0.00039 -0.00162
Sb5 0.10486 0.02068 -0.00921
Lu1 0.00192 0.00896 0.00408
Lu2 0.00090 -0.00423 -0.00003
Lu3 0.02993 -0.00632 -0.00916

O19 moved by -0.01500 0.00001 0.00001; energy -91634.551788
B1 -0.00902 0.00498 -0.00099
B2 -0.00122 0.00774 0.00578
B3 -0.00325 0.00195 -0.00675
B4 0.00683 -0.00318 -0.00275
B5 0.00434 -0.00621 0.00234
B6 -0.00175 0.00003 0.01151
B7 -0.09026 0.01219 -0.02799
B8 0.00649 -0.00475 -0.00669
O1 0.00152 -0.00008 -0.00624
O2 -0.00331 -0.00023 0.00317
O3 -0.00197 0.00104 0.00063
O4 -0.00263 -0.01362 0.06582
O5 0.00317 -0.00296 -0.00018
O6 -0.00150 -0.00202 0.00354
O7 -0.00261 0.00036 0.00177
O8 -0.00161 0.00187 0.00185
O9 -0.00420 -0.00444 -0.01280
O10 0.00453 -0.00456 -0.00370
O11 0.01545 -0.00401 0.00759
O12 -0.00193 0.00249 0.00116
O13 0.00081 -0.00794 -0.00246
O14 -0.04533 -0.00337 -0.00079
O15 0.00322 0.00500 -0.00304
O16 -0.00474 0.00389 0.00445
O17 -0.00830 0.03523 -0.03941
O18 -0.00919 0.00469 0.00234
O19 0.28039 -0.02615 -0.00275
O20 0.01076 -0.01060 -0.00839
O21 -0.00296 0.01056 0.00345
O22 -0.00859 -0.00427 0.00427
O23 0.00125 -0.00225 -0.00187
O24 -0.00397 0.00160 -0.00177
Sb1 0.00201 0.00404 0.00517
Sb2 0.00017 0.00001 -0.00265
Sb3 0.00549 0.01046 -0.00189
Sb4 -0.00108 0.00007 -0.00111
Sb5 -0.09706 -0.01344 0.00647
Lu1 -0.00273 -0.00765 -0.00256
Lu2 -0.00075 0.00395 -0.00153
Lu3 -0.03646 0.00959 0.00698

O19 moved by 0.00460 0.01428 0.00000; energy -91634.552452
B1 0.00620 -0.00480 0.00419
B2 -0.00082 0.00424 -0.00078
B3 0.00031 -0.00973 0.01337
B4 -0.00020 0.00142 0.00120
B5 0.00028 -0.00485 0.00317
B6 0.00348 -0.01047 -0.00641
B7 0.02500 0.10912 -0.07679
B8 -0.00104 0.00524 -0.00581
O1 -0.00097 0.00297 0.00525
O2 -0.00526 -0.00146 0.00175
O3 -0.00021 0.00243 0.00016
O4 0.01248 -0.01203 -0.05254
O5 -0.00151 0.00389 -0.00603
O6 0.00311 0.00120 -0.00710
O7 0.00209 -0.00026 -0.00094
O8 -0.00375 0.00647 -0.00002
O9 0.00316 -0.00420 0.00259
O10 -0.00146 -0.00358 -0.00277
O11 -0.00252 0.00390 -0.01102
O12 0.00225 0.00033 -0.00174
O13 0.00325 0.00603 0.00298
O14 0.02001 0.01058 -0.00918
O15 -0.00400 0.00774 -0.00285
O16 -0.00665 -0.00463 0.00155
O17 -0.03890 0.02291 -0.04300
O18 0.00337 -0.00108 0.00387
O19 -0.06721 -0.18113 0.17975
O20 0.00527 0.01375 0.00364
O21 -0.00416 0.00490 0.00253
O22 0.00454 -0.00331 0.00159
O23 -0.00228 0.00865 0.00321
O24 -0.00350 0.00161 -0.00060
Sb1 0.00649 -0.00650 0.01112
Sb2 -0.00306 0.00358 0.00095
Sb3 -0.00243 -0.01124 0.00544
Sb4 0.00800 -0.01074 -0.00757
Sb5 0.04955 0.03156 -0.00706
Lu1 0.00120 0.01200 0.00067
Lu2 -0.00100 -0.00925 0.00059
Lu3 -0.00909 0.01473 -0.00736

O19 moved by -0.00460 -0.01428 0.00000; energy -91634.552457
B1 -0.00483 0.00480 -0.01073
B2 0.00244 -0.00150 0.00426
B3 -0.00227 0.00723 -0.00807
B4 0.00204 -0.00443 0.00054
B5 -0.00331 0.00166 0.00037
B6 -0.00080 0.00410 0.01299
B7 -0.02345 -0.11198 0.08224
B8 0.00166 -0.00767 -0.00120
O1 -0.00116 -0.00123 -0.00809
O2 0.00397 0.00220 0.00015
O3 0.00190 -0.00200 -0.00065
O4 -0.01372 0.01321 0.05230
O5 0.00202 -0.00484 0.00438
O6 -0.00073 -0.00294 0.00238
O7 -0.00005 -0.00036 0.00173
O8 0.00228 -0.00255 0.00140
O9 -0.00279 0.00350 -0.00354
O10 0.00219 0.00128 0.00053
O11 0.00511 -0.00694 0.01326
O12 -0.00140 0.00364 -0.00053
O13 -0.00372 -0.00874 -0.00407
O14 -0.02154 -0.00858 0.00776
O15 0.00321 -0.00549 0.00747
O16 0.00222 0.00369 -0.00050
O17 0.04105 -0.02439 0.04346
O18 -0.00449 0.00559 -0.00059
O19 0.06143 0.18057 -0.18560
O20 -0.00325 -0.01238 -0.00667
O21 0.00577 -0.00335 -0.00367
O22 -0.00410 -0.00029 0.00053
O23 0.00078 -0.00379 -0.00205
O24 0.00027 -0.00214 0.00052
Sb1 -0.00759 0.00484 -0.01090
Sb2 0.00078 -0.00088 -0.00226
Sb3 0.00373 0.01140 -0.00269
Sb4 -0.00536 0.01150 0.00504
Sb5 -0.04554 -0.02710 0.00583
Lu1 -0.00197 -0.01082 0.00068
Lu2 0.00125 0.00896 -0.00215
Lu3 0.00796 -0.01375 0.00614

O19 moved by 0.00448 0.00335 0.01392; energy -91634.551552
B1 -0.00233 0.00469 -0.01314
B2 0.00158 -0.00702 -0.00847
B3 0.00060 0.00050 -0.00146
B4 0.00310 -0.00015 -0.00263
B5 -0.00158 -0.00164 0.00364
B6 0.00121 -0.00442 0.00968
B7 0.03706 -0.07915 0.22928
B8 -0.00165 -0.00337 0.00134
O1 0.00254 0.00551 -0.00107
O2 0.00221 0.00226 -0.00135
O3 0.00048 -0.00089 -0.00001
O4 -0.04142 -0.02595 0.06104
O5 0.00316 -0.00337 0.00509
O6 -0.00183 -0.00569 0.00096
O7 0.00088 0.00057 0.00309
O8 -0.00065 0.00145 0.00315
O9 0.01104 0.00525 0.01688
O10 0.00002 0.00295 0.00599
O11 -0.00870 -0.00822 0.01051
O12 -0.00071 0.00185 0.00088
O13 0.00111 0.00630 0.00347
O14 0.00815 -0.00062 0.00494
O15 0.00114 -0.00676 0.00761
O16 -0.00854 0.00072 0.00368
O17 0.03010 -0.04851 0.03010
O18 -0.00010 0.00325 -0.00134
O19 -0.07315 0.14630 -0.34966
O20 0.00143 -0.00264 -0.00501
O21 -0.00200 0.00276 -0.00293
O22 0.00331 -0.00010 -0.00300
O23 -0.00153 0.00166 -0.00227
O24 -0.00181 -0.00021 -0.00168
Sb1 -0.00804 -0.00050 -0.01386
Sb2 -0.00097 0.00100 -0.00417
Sb3 0.00553 0.01321 -0.00432
Sb4 0.00561 -0.00401 0.00432
Sb5 0.03469 0.01110 0.01068
Lu1 -0.00352 -0.00694 -0.01027
Lu2 -0.00204 0.00026 0.00223
Lu3 0.00564 -0.00142 0.00810

O19 moved by -0.00448 -0.00335 -0.01392; energy -91634.551627
B1 0.00362 -0.00467 0.00652
B2 -0.00001 0.00991 0.01188
B3 -0.00253 -0.00301 0.00670
B4 -0.00120 -0.00288 0.00432
B5 -0.00146 -0.00156 -0.00008
B6 0.00141 -0.00191 -0.00279
B7 -0.03638 0.06615 -0.21408
B8 0.00228 0.00095 -0.00828
O1 -0.00462 -0.00367 -0.00187
O2 -0.00350 -0.00151 0.00322
O3 0.00123 0.00129 -0.00049
O4 0.03878 0.02569 -0.06013
O5 -0.00261 0.00237 -0.00669
O6 0.00415 0.00386 -0.00563
O7 0.00115 -0.00119 -0.00227
O8 -0.00083 0.00248 -0.00173
O9 -0.01097 -0.00607 -0.01819
O10 0.00075 -0.00527 -0.00822
O11 0.01133 0.00526 -0.00820
O12 0.00154 0.00212 -0.00313
O13 -0.00155 -0.00901 -0.00441
O14 -0.00982 0.00260 -0.00634
O15 -0.00184 0.00897 -0.00289
O16 0.00413 -0.00167 -0.00257
O17 -0.02815 0.04581 -0.02996
O18 -0.00108 0.00126 0.00464
O19 0.07558 -0.13255 0.33208
O20 0.00027 0.00351 0.00191
O21 0.00367 -0.00121 0.00173
O22 -0.00283 -0.00353 0.00509
O23 0.00007 0.00312 0.00332
O24 -0.00145 -0.00031 0.00157
Sb1 0.00683 -0.00116 0.01396
Sb2 -0.00130 0.00167 0.00283
Sb3 -0.00411 -0.01277 0.00703
Sb4 -0.00285 0.00471 -0.00688
Sb5 -0.03507 -0.00813 -0.01064
Lu1 0.00273 0.00801 0.01160
Lu2 0.00220 -0.00049 -0.00382
Lu3 -0.00752 0.00284 -0.00911

O20 moved by 0.01500 -0.00001 -0.00001; energy -91634.553144
B1 0.01192 -0.00461 -0.00995
B2 0.00153 0.00075 0.00180
B3 -0.00472 -0.00080 0.00680
B4 -0.01261 0.00210 0.00703
B5 -0.00682 0.00416 0.00007
B6 0.07631 -0.01590 -0.01734
B7 0.00436 -0.00199 -0.00081
B8 -0.00295 0.00052 -0.00319
O1 -0.02824 0.00183 0.00169
O2 0.00078 -0.00006 0.00093
O3 0.00366 -0.00085 -0.00094
O4 -0.00250 0.00015 0.00132
O5 -0.00321 -0.00040 0.00033
O6 0.00383 -0.00043 -0.00495
O7 0.00835 -0.00575 0.00481
O8 0.00065 -0.00164 -0.00260
O9 -0.00005 0.00092 -0.00035
O10 0.00025 -0.00063 -0.00039
O11 -0.00760 0.00530 0.00119
O12 0.00152 0.00245 -0.00436
O13 -0.00740 -0.00198 -0.00063
O14 0.00321 0.00179 -0.00211
O15 0.01476 0.00881 0.02070
O16 0.00549 -0.00676 -0.01161
O17 -0.00090 0.00055 0.00491
O18 0.00112 0.00190 0.00210
O19 -0.00983 0.00792 0.00120
O20 -0.10073 0.06573 0.04109
O21 0.00998 0.00037 -0.00438
O22 0.00256 -0.00642 -0.00118
O23 -0.00898 -0.02788 -0.03321
O24 0.00844 -0.00378 0.00305
Sb1 -0.00088 0.00025 -0.00180
Sb2 0.00021 0.00036 -0.00018
Sb3 -0.00281 0.00365 0.00809
Sb4 -0.00079 0.00674 -0.00043
Sb5 0.04336 -0.03742 -0.00235
Lu1 0.00012 -0.00106 0.00364
Lu2 0.00500 0.00612 -0.00726
Lu3 -0.00638 -0.00400 -0.00074

O20 moved by -0.01500 0.00001 0.00001; energy -91634.553115
B1 -0.01074 0.00464 0.00340
B2 0.00005 0.00206 0.00164
B3 0.00275 -0.00183 -0.00134
B4 0.01447 -0.00513 -0.00527
B5 0.00384 -0.00741 0.00346
B6 -0.07291 0.00954 0.02161
B7 -0.00360 0.00046 0.00048
B8 0.00358 -0.00292 -0.00382
O1 0.02605 0.00008 -0.00555
O2 -0.00211 0.00079 0.00097
O3 -0.00200 0.00128 0.00050
O4 0.00095 0.00036 -0.00134
O5 0.00375 -0.00058 -0.00202
O6 -0.00142 -0.00136 0.00015
O7 -0.00635 0.00515 -0.00412
O8 -0.00213 0.00560 0.00401
O9 0.00043 -0.00168 -0.00067
O10 0.00050 -0.00164 -0.00185
O11 0.01012 -0.00842 0.00124
O12 -0.00070 0.00154 0.00204
O13 0.00697 -0.00069 -0.00027
O14 -0.00479 0.00024 0.00048
O15 -0.01580 -0.00679 -0.01649
O16 -0.00982 0.00604 0.01259
O17 0.00263 -0.00226 -0.00470
O18 -0.00229 0.00259 0.00125
O19 0.01013 -0.00743 -0.00278
O20 0.10309 -0.06533 -0.03984
O21 -0.00847 0.00112 0.00337
O22 -0.00207 0.00283 0.00334
O23 0.00801 0.03251 0.03411
O24 -0.01168 0.00323 -0.00312
Sb1 -0.00028 -0.00194 0.00193
Sb2 -0.00231 0.00232 -0.00121
Sb3 0.00415 -0.00327 -0.00516
Sb4 0.00355 -0.00607 -0.00206
Sb5 -0.04335 0.04032 0.00230
Lu1 -0.00115 0.00212 -0.00223
Lu2 -0.00579 -0.00535 0.00542
Lu3 0.00475 0.00528 -0.00045

O20 moved by 0.00460 0.01428 0.00000; energy -91634.552256
B1 -0.00583 0.00625 -0.00833
B2 0.00274 -0.00471 0.00801
B3 -0.00080 0.00315 -0.00368
B4 0.00836 -0.00427 -0.00112
B5 -0.00078 0.00288 -0.00219
B6 0.01346 0.07606 0.02159
B7 0.00030 -0.00689 0.01146
B8 0.00296 -0.00570 -0.00255
O1 -0.00586 -0.01322 -0.03616
O2 -0.00145 0.00192 0.00070
O3 0.00015 -0.00143 0.00150
O4 0.00169 0.00235 -0.00448
O5 0.00421 -0.00516 0.00458
O6 -0.00029 -0.00257 0.00164
O7 -0.00392 0.00525 -0.00314
O8 -0.00115 -0.00096 0.00048
O9 -0.00059 0.00390 -0.00116
O10 0.00047 -0.00035 -0.00389
O11 0.00677 -0.00189 0.01534
O12 -0.00124 0.00369 -0.00272
O13 0.00202 0.01419 -0.01323
O14 -0.00782 -0.00566 0.00397
O15 0.00864 -0.00356 0.00863
O16 0.00366 0.02086 0.00151
O17 0.00026 0.00547 -0.00109
O18 -0.00324 0.00362 0.00127
O19 0.00770 0.01201 -0.00902
O20 0.03088 -0.23926 -0.07066
O21 0.00312 -0.00344 -0.00113
O22 -0.00184 0.00413 0.00208
O23 -0.03243 0.05142 0.07159
O24 0.00184 -0.00441 0.00411
Sb1 -0.00023 -0.00044 0.00151
Sb2 0.00118 0.00141 -0.00447
Sb3 -0.00179 -0.00539 -0.01401
Sb4 -0.01070 -0.00331 0.00516
Sb5 -0.02230 0.08925 0.00647
Lu1 -0.00308 -0.00008 0.00310
Lu2 0.00899 0.00540 0.00882
Lu3 -0.00404 -0.00053 -0.00050

O20 moved by -0.00460 -0.01428 0.00000; energy -91634.552205
B1 0.00731 -0.00638 0.00175
B2 -0.00113 0.00756 -0.00458
B3 -0.00119 -0.00580 0.00916
B4 -0.00656 0.00128 0.00290
B5 -0.00228 -0.00603 0.00570
B6 -0.01078 -0.08329 -0.01656
B7 0.00040 0.00544 -0.01203
B8 -0.00238 0.00331 -0.00445
O1 0.00385 0.01549 0.03267
O2 0.00014 -0.00118 0.00119
O3 0.00155 0.00184 -0.00200
O4 -0.00329 -0.00183 0.00454
O5 -0.00372 0.00419 -0.00626
O6 0.00269 0.00076 -0.00644
O7 0.00602 -0.00588 0.00394
O8 -0.00034 0.00493 0.00089
O9 0.00093 -0.00465 0.00012
O10 0.00028 -0.00192 0.00164
O11 -0.00441 -0.00139 -0.01333
O12 0.00208 0.00028 0.00040
O13 -0.00240 -0.01652 0.01203
O14 0.00635 0.00781 -0.00560
O15 -0.00936 0.00586 -0.00392
O16 -0.00805 -0.02176 -0.00054
O17 0.00151 -0.00726 0.00132
O18 0.00213 0.00089 0.00206
O19 -0.00747 -0.01197 0.00755
O20 -0.03105 0.24694 0.07194
O21 -0.00135 0.00500 -0.00002
O22 0.00234 -0.00783 0.00003
O23 0.03033 -0.04657 -0.06980
O24 -0.00501 0.00383 -0.00413
Sb1 -0.00094 -0.00124 -0.00138
Sb2 -0.00327 0.00127 0.00324
Sb3 0.00306 0.00582 0.01700
Sb4 0.01347 0.00407 -0.00774
Sb5 0.02541 -0.09278 -0.00840
Lu1 0.00208 0.00110 -0.00164
Lu2 -0.00937 -0.00512 -0.01057
Lu3 0.00243 0.00170 -0.00070

O20 moved by 0.00448 0.00335 0.01392; energy -91634.550065
B1 -0.00716 0.00693 -0.02005
B2 -0.00040 0.00229 -0.00398
B3 0.00054 -0.00052 -0.00505
B4 0.00448 -0.00053 -0.00349
B5 0.00023 -0.00317 0.00398
B6 -0.00948 0.05087 0.33474
B7 -0.00115 -0.00175 0.01040
B8 0.00069 -0.00321 -0.00099
O1 -0.01179 -0.03884 0.09061
O2 -0.00160 0.00102 0.00047
O3 0.00122 0.00104 -0.00049
O4 0.00056 -0.00069 -0.00463
O5 0.00520 -0.00413 0.01000
O6 -0.00139 0.00022 0.00434
O7 0.00116 0.00029 0.00465
O8 -0.00246 0.00129 0.00211
O9 0.00235 -0.00033 0.00407
O10 0.00158 -0.00381 0.00164
O11 0.00554 0.01864 0.03345
O12 0.00023 0.00089 0.00207
O13 -0.00292 -0.00891 0.00285
O14 -0.00292 0.00018 0.00263
O15 0.02164 0.00389 0.01801
O16 -0.00228 0.00495 0.00368
O17 0.00163 0.00061 -0.00220
O18 -0.00280 0.00226 0.00051
O19 0.00619 0.00780 -0.00858
O20 0.02657 -0.12600 -0.53335
O21 -0.00237 0.00004 -0.00450
O22 -0.00065 -0.00104 -0.00172
O23 -0.03607 0.07142 0.05803
O24 -0.00103 0.00049 -0.00229
Sb1 -0.00019 0.00090 -0.00145
Sb2 -0.01237 0.00020 -0.01105
Sb3 -0.00070 -0.00866 -0.02040
Sb4 0.00555 0.00255 0.00168
Sb5 0.00059 0.01122 0.02262
Lu1 0.01362 0.00661 -0.00880
Lu2 0.00498 0.00742 0.01693
Lu3 -0.00482 -0.00246 0.00354

O20 moved by -0.00448 -0.00335 -0.01392; energy -91634.550256
B1 0.00845 -0.00700 0.01332
B2 0.00198 0.00059 0.00732
B3 -0.00246 -0.00211 0.01036
B4 -0.00248 -0.00244 0.00505
B5 -0.00329 -0.00004 -0.00036
B6 0.00575 -0.05106 -0.29377
B7 0.00185 0.00025 -0.01056
B8 -0.00006 0.00082 -0.00593
O1 0.00913 0.03941 -0.09159
O2 0.00026 -0.00028 0.00139
O3 0.00052 -0.00061 -0.00005
O4 -0.00209 0.00118 0.00453
O5 -0.00463 0.00315 -0.01158
O6 0.00372 -0.00199 -0.00902
O7 0.00088 -0.00091 -0.00370
O8 0.00097 0.00276 -0.00065
O9 -0.00198 -0.00046 -0.00501
O10 -0.00081 0.00148 -0.00383
O11 -0.00308 -0.02249 -0.03194
O12 0.00062 0.00301 -0.00422
O13 0.00254 0.00627 -0.00365
O14 0.00128 0.00187 -0.00416
O15 -0.02287 -0.00178 -0.01347
O16 -0.00223 -0.00568 -0.00240
O17 0.00011 -0.00237 0.00226
O18 0.00169 0.00220 0.00273
O19 -0.00572 -0.00721 0.00690
O20 -0.01673 0.12206 0.49437
O21 0.00411 0.00152 0.00324
O22 0.00112 -0.00261 0.00377
O23 0.03356 -0.06517 -0.05601
O24 -0.00226 -0.00096 0.00213
Sb1 -0.00098 -0.00258 0.00163
Sb2 0.00987 0.00254 0.00971
Sb3 0.00203 0.00888 0.02303
Sb4 -0.00278 -0.00202 -0.00428
Sb5 0.00005 -0.00890 -0.02246
Lu1 -0.01429 -0.00546 0.01007
Lu2 -0.00487 -0.00757 -0.01843
Lu3 0.00316 0.00368 -0.00476

O21 moved by 0.01500 -0.00001 -0.00001; energy -91634.550996
B1 -0.00197 0.00090 -0.00178
B2 -0.00035 0.00511 0.00266
B3 0.00239 -0.00411 -0.00172
B4 0.00347 -0.00284 0.00036
B5 0.26765 -0.17238 0.02394
B6 -0.01518 -0.00989 0.00748
B7 -0.00594 0.00494 -0.00066
B8 0.00326 -0.00822 -0.00566
O1 0.02488 -0.00038 0.00362
O2 -0.00151 0.00320 -0.00091
O3 0.06734 -0.03886 -0.03842
O4 -0.00041 -0.00938 0.00073
O5 0.00375 -0.00023 -0.00125
O6 -0.00155 0.00361 0.00493
O7 -0.00122 0.00034 0.00202
O8 -0.00269 0.00477 0.00344
O9 0.00403 -0.00077 0.00687
O10 0.00584 -0.00755 -0.00143
O11 0.00202 -0.00234 -0.00117
O12 -0.00303 0.00407 -0.00399
O13 0.00258 -0.00364 0.00076
O14 -0.00028 0.00225 0.00173
O15 -0.00100 0.00119 -0.00204
O16 -0.00262 -0.00254 0.00144
O17 0.00555 -0.00490 0.00130
O18 0.01203 0.01775 0.00225
O19 0.00401 -0.00620 -0.00357
O20 0.01017 -0.00011 -0.00790
O21 -0.38454 0.25466 -0.03360
O22 -0.00298 0.00000 0.00323
O23 0.00849 0.01497 0.00304
O24 0.00512 -0.04584 0.03166
Sb1 -0.00416 0.01120 0.00305
Sb2 -0.01789 -0.01201 0.01364
Sb3 0.00231 -0.00439 -0.00561
Sb4 -0.01433 0.00434 -0.01067
Sb5 -0.00658 0.00638 0.00547
Lu1 0.00571 0.00368 -0.01078
Lu2 0.00968 -0.01047 0.00633
Lu3 0.01799 0.00370 0.00125

O21 moved by -0.01500 0.00001 0.00001; energy -91634.550890
B1 0.00334 -0.00090 -0.00487
B2 0.00197 -0.00232 0.00072
B3 -0.00437 0.00152 0.00714
B4 -0.00160 -0.00018 0.00137
B5 -0.28670 0.18959 -0.02261
B6 0.01750 0.00344 -0.00076
B7 0.00674 -0.00644 0.00034
B8 -0.00270 0.00584 -0.00129
O1 -0.02641 0.00196 -0.00633
O2 0.00021 -0.00248 0.00278
O3 -0.06717 0.04074 0.03902
O4 -0.00123 0.00993 -0.00077
O5 -0.00323 -0.00074 -0.00030
O6 0.00389 -0.00543 -0.00970
O7 0.00326 -0.00097 -0.00119
O8 0.00121 -0.00080 -0.00202
O9 -0.00368 0.00007 -0.00778
O10 -0.00514 0.00534 -0.00076
O11 0.00048 -0.00078 0.00369
O12 0.00396 -0.00008 0.00168
O13 -0.00296 0.00104 -0.00167
O14 -0.00124 -0.00014 -0.00332
O15 0.00024 0.00096 0.00687
O16 -0.00182 0.00163 -0.00036
O17 -0.00384 0.00317 -0.00115
O18 -0.01333 -0.01356 0.00104
O19 -0.00364 0.00671 0.00189
O20 -0.00828 0.00114 0.00472
O21 0.40228 -0.27463 0.03315
O22 0.00351 -0.00362 -0.00117
O23 -0.00978 -0.00984 -0.00189
O24 -0.00769 0.04548 -0.03176
Sb1 0.00298 -0.01302 -0.00292
Sb2 0.01544 0.01482 -0.01510
Sb3 -0.00093 0.00466 0.00830
Sb4 0.01700 -0.00367 0.00804
Sb5 0.00682 -0.00314 -0.00521
Lu1 -0.00612 -0.00288 0.01272
Lu2 -0.00941 0.01027 -0.00791
Lu3 -0.01955 -0.00269 -0.00265

O21 moved by 0.00460 0.01428 0.00000; energy -91634.552367
B1 0.00048 0.00111 -0.00437
B2 0.00285 -0.00775 0.00473
B3 0.00087 0.00307 -0.00226
B4 0.00002 -0.00469 0.00456
B5 -0.09318 0.17510 -0.00874
B6 -0.00436 0.00428 0.00287
B7 0.00823 -0.00586 -0.00225
B8 -0.00019 -0.01176 -0.00313
O1 -0.00031 -0.00414 0.00084
O2 0.00057 0.00547 -0.00194
O3 -0.02401 -0.01748 0.00922
O4 -0.00761 0.01934 -0.00504
O5 0.00072 -0.00061 0.00073
O6 0.00302 0.00128 0.00446
O7 0.00086 0.00214 -0.00216
O8 -0.00086 -0.00098 -0.00112
O9 -0.00456 0.00708 0.00480
O10 -0.00176 0.00170 -0.00110
O11 0.00168 -0.00287 0.00158
O12 0.00322 0.00423 -0.00737
O13 -0.00459 0.00432 -0.00586
O14 0.00265 -0.00400 0.00414
O15 -0.00145 -0.00453 0.00268
O16 -0.00060 0.00336 -0.00270
O17 -0.00364 0.00358 0.00096
O18 0.02052 0.01511 -0.00160
O19 -0.00787 0.00540 0.00164
O20 0.00329 -0.00380 -0.00310
O21 0.13536 -0.25815 0.03207
O22 0.00246 0.00595 0.00106
O23 0.01094 0.01030 0.00403
O24 -0.05416 0.04104 -0.04832
Sb1 0.00104 -0.00500 0.00017
Sb2 -0.00644 0.01240 0.00278
Sb3 -0.00363 -0.00979 -0.00194
Sb4 0.01776 -0.00541 0.01009
Sb5 0.00237 0.00573 -0.00136
Lu1 0.00524 0.01343 0.00369
Lu2 -0.00864 -0.01043 0.01271
Lu3 0.00372 0.01182 -0.00546

O21 moved by -0.00460 -0.01428 0.00000; energy -91634.552327
B1 0.00084 -0.00111 -0.00222
B2 -0.00127 0.01062 -0.00128
B3 -0.00284 -0.00570 0.00770
B4 0.00185 0.00166 -0.00281
B5 0.08374 -0.17634 0.01153
B6 0.00705 -0.01048 0.00384
B7 -0.00753 0.00437 0.00198
B8 0.00080 0.00943 -0.00388
O1 -0.00190 0.00581 -0.00379
O2 -0.00192 -0.00478 0.00388
O3 0.02634 0.01735 -0.00999
O4 0.00622 -0.01917 0.00515
O5 -0.00016 -0.00039 -0.00232
O6 -0.00064 -0.00309 -0.00917
O7 0.00117 -0.00274 0.00295
O8 -0.00065 0.00498 0.00252
O9 0.00497 -0.00795 -0.00594
O10 0.00253 -0.00404 -0.00115
O11 0.00083 -0.00025 0.00091
O12 -0.00241 -0.00023 0.00511
O13 0.00418 -0.00693 0.00491
O14 -0.00428 0.00617 -0.00576
O15 0.00076 0.00672 0.00212
O16 -0.00386 -0.00426 0.00379
O17 0.00541 -0.00537 -0.00081
O18 -0.02221 -0.01083 0.00500
O19 0.00835 -0.00487 -0.00331
O20 -0.00164 0.00479 0.00008
O21 -0.12639 0.25963 -0.03055
O22 -0.00198 -0.00962 0.00106
O23 -0.01209 -0.00532 -0.00288
O24 0.04991 -0.04137 0.04752
Sb1 -0.00219 0.00346 -0.00004
Sb2 0.00409 -0.00998 -0.00410
Sb3 0.00496 0.01011 0.00461
Sb4 -0.01498 0.00608 -0.01272
Sb5 -0.00210 -0.00260 0.00159
Lu1 -0.00591 -0.01231 -0.00227
Lu2 0.00884 0.01020 -0.01418
Lu3 -0.00589 -0.01164 0.00294

O21 moved by 0.00448 0.00335 0.01392; energy -91634.552818
B1 0.00613 -0.00210 -0.01024
B2 0.00107 0.00106 -0.00223
B3 0.00391 -0.00261 -0.00978
B4 0.00137 0.00259 -0.00571
B5 0.06862 -0.02141 0.09078
B6 -0.00350 -0.00583 0.01413
B7 -0.00161 -0.00148 0.00563
B8 -0.00063 -0.00262 0.00023
O1 0.01399 0.00125 -0.00407
O2 0.00022 0.00243 -0.00277
O3 -0.02865 0.00245 -0.01202
O4 -0.00062 -0.00345 -0.00635
O5 0.00045 -0.00096 0.00482
O6 0.00322 0.01011 0.01390
O7 0.00201 -0.00293 0.00478
O8 -0.00243 0.00400 0.00465
O9 0.00159 0.00524 0.01695
O10 0.00360 -0.00400 0.00160
O11 -0.00070 -0.00050 0.00265
O12 -0.00310 -0.00376 0.00752
O13 0.00046 -0.00283 0.00241
O14 0.00341 -0.00135 0.00701
O15 -0.00688 0.00054 0.01789
O16 -0.00370 -0.00255 0.00483
O17 0.00169 -0.00086 -0.00172
O18 0.00878 0.00604 -0.00483
O19 -0.00449 0.00424 -0.00300
O20 -0.00013 -0.00001 -0.00618
O21 -0.09035 0.04255 -0.13595
O22 0.00219 0.00109 -0.00256
O23 0.00447 0.00841 -0.00194
O24 0.02272 -0.05360 0.00970
Sb1 -0.00133 -0.00157 0.00139
Sb2 0.00155 0.00756 0.00034
Sb3 -0.00360 -0.00634 -0.00179
Sb4 -0.00983 0.00223 -0.00853
Sb5 0.00092 0.00284 0.00102
Lu1 -0.00657 0.00760 0.00234
Lu2 0.00980 0.00626 -0.00223
Lu3 0.00599 0.00228 0.00734

O21 moved by -0.00448 -0.00335 -0.01392; energy -91634.552826
B1 -0.00492 0.00214 0.00369
B2 0.00047 0.00194 0.00561
B3 -0.00580 -0.00012 0.01517
B4 0.00053 -0.00559 0.00739
B5 -0.06931 0.01649 -0.08603
B6 0.00618 -0.00056 -0.00730
B7 0.00231 0.00004 -0.00593
B8 0.00130 0.00018 -0.00728
O1 -0.01587 0.00045 0.00105
O2 -0.00157 -0.00170 0.00468
O3 0.03101 -0.00240 0.01100
O4 -0.00094 0.00391 0.00628
O5 0.00014 -0.00002 -0.00650
O6 -0.00076 -0.01164 -0.01836
O7 0.00002 0.00228 -0.00392
O8 0.00090 0.00010 -0.00320
O9 -0.00111 -0.00612 -0.01807
O10 -0.00269 0.00153 -0.00384
O11 0.00325 -0.00264 -0.00016
O12 0.00382 0.00767 -0.00971
O13 -0.00079 0.00013 -0.00325
O14 -0.00509 0.00354 -0.00863
O15 0.00635 0.00170 -0.01346
O16 -0.00079 0.00160 -0.00368
O17 0.00006 -0.00095 0.00188
O18 -0.00994 -0.00146 0.00830
O19 0.00497 -0.00367 0.00139
O20 0.00173 0.00105 0.00315
O21 0.08840 -0.03653 0.13382
O22 -0.00180 -0.00483 0.00477
O23 -0.00595 -0.00361 0.00294
O24 -0.02559 0.05342 -0.00914
Sb1 0.00015 0.00009 -0.00119
Sb2 -0.00396 -0.00516 -0.00153
Sb3 0.00489 0.00658 0.00462
Sb4 0.01236 -0.00149 0.00574
Sb5 -0.00065 0.00029 -0.00081
Lu1 0.00661 -0.00719 0.00062
Lu2 -0.00951 -0.00638 0.00045
Lu3 -0.00839 -0.00308 -0.01056

O22 moved by 0.01500 -0.00001 -0.00001; energy -91634.552375
B1 -0.00474 0.00203 0.00229
B2 -0.00046 0.00370 0.00964
B3 0.00021 -0.00335 0.00300
B4 0.00283 -0.00293 -0.00083
B5 0.00345 -0.00542 0.00279
B6 -0.00039 0.00100 0.00561
B7 -0.00996 0.00291 0.00027
B8 0.16025 -0.06253 -0.13447
O1 0.00157 -0.00149 -0.00092
O2 0.01803 0.00998 -0.05933
O3 -0.00060 -0.00115 -0.00017
O4 0.00868 0.00224 0.00775
O5 0.00226 0.00111 -0.00347
O6 -0.00025 -0.00062 -0.00215
O7 -0.00276 0.00280 0.00257
O8 -0.00155 0.00340 -0.00007
O9 0.00246 -0.00110 -0.00939
O10 0.00376 -0.00509 -0.00558
O11 0.00420 -0.00368 -0.00013
O12 -0.00181 0.00209 -0.00251
O13 0.00636 -0.00633 -0.00678
O14 -0.00541 0.00163 -0.00128
O15 0.00490 0.00107 -0.00559
O16 -0.00058 0.00035 0.00147
O17 0.00726 -0.00417 0.00193
O18 -0.01172 -0.03180 -0.02238
O19 0.00902 0.00203 -0.00074
O20 0.00312 -0.00241 -0.00251
O21 -0.00241 0.00416 0.00181
O22 -0.20260 0.08028 0.21136
O23 0.00249 -0.00814 0.00544
O24 0.00167 0.00782 0.00073
Sb1 -0.01866 -0.00271 0.00703
Sb2 -0.00540 0.00814 0.00769
Sb3 0.00738 -0.00041 -0.00466
Sb4 -0.00738 -0.00027 -0.00329
Sb5 -0.00804 0.00367 -0.00009
Lu1 0.00127 -0.00113 0.00026
Lu2 0.01682 -0.00318 -0.00119
Lu3 0.01673 0.00749 -0.00409

O22 moved by -0.01500 0.00001 0.00001; energy -91634.552366
B1 0.00605 -0.00202 -0.00889
B2 0.00206 -0.00086 -0.00618
B3 -0.00217 0.00073 0.00242
B4 -0.00102 -0.00008 0.00258
B5 -0.00644 0.00219 0.00074
B6 0.00300 -0.00735 0.00110
B7 0.01065 -0.00439 -0.00059
B8 -0.16110 0.06430 0.13599
O1 -0.00370 0.00318 -0.00204
O2 -0.01896 -0.00927 0.06183
O3 0.00227 0.00156 -0.00031
O4 -0.01011 -0.00169 -0.00761
O5 -0.00170 -0.00210 0.00186
O6 0.00263 -0.00116 -0.00260
O7 0.00485 -0.00344 -0.00171
O8 0.00007 0.00058 0.00148
O9 -0.00208 0.00035 0.00832
O10 -0.00299 0.00278 0.00334
O11 -0.00170 0.00054 0.00258
O12 0.00263 0.00188 0.00024
O13 -0.00672 0.00363 0.00576
O14 0.00381 0.00049 -0.00033
O15 -0.00551 0.00116 0.01029
O16 -0.00390 -0.00127 -0.00041
O17 -0.00550 0.00239 -0.00176
O18 0.01118 0.03590 0.02546
O19 -0.00852 -0.00139 -0.00090
O20 -0.00150 0.00347 -0.00052
O21 0.00408 -0.00259 -0.00295
O22 0.20339 -0.08869 -0.21815
O23 -0.00398 0.01285 -0.00429
O24 -0.00494 -0.00843 -0.00082
Sb1 0.01742 0.00105 -0.00686
Sb2 0.00316 -0.00539 -0.00891
Sb3 -0.00601 0.00072 0.00743
Sb4 0.01015 0.00097 0.00070
Sb5 0.00828 -0.00057 0.00036
Lu1 -0.00209 0.00222 0.00106
Lu2 -0.01684 0.00316 -0.00031
Lu3 -0.01816 -0.00542 0.00261

O22 moved by 0.00460 0.01428 0.00000; energy -91634.551915
B1 0.00333 -0.00108 -0.00184
B2 -0.00046 0.00967 -0.00159
B3 -0.00207 -0.00657 0.00847
B4 -0.00431 0.00613 -0.00435
B5 -0.00156 -0.01192 0.01165
B6 0.00262 -0.01183 0.00363
B7 -0.00395 0.00350 -0.00079
B8 -0.01460 0.11365 0.06477
O1 -0.00257 0.00542 -0.00381
O2 0.01613 -0.01400 -0.03295
O3 0.00380 0.00668 -0.00340
O4 0.00486 -0.00126 0.00485
O5 -0.00092 0.00165 -0.00389
O6 0.00246 0.00084 -0.00462
O7 0.00711 -0.00300 0.01342
O8 -0.00097 0.00613 0.00015
O9 0.00201 -0.00604 -0.00566
O10 0.00170 -0.00394 -0.00098
O11 0.00004 0.00208 0.00388
O12 0.00418 -0.00217 0.00406
O13 -0.00582 -0.00520 0.00462
O14 -0.00537 0.00803 -0.00823
O15 0.01023 0.02063 -0.00163
O16 -0.00060 -0.00272 0.00216
O17 0.00423 -0.00393 0.00105
O18 -0.04232 0.07208 0.07062
O19 0.00521 -0.00146 0.00080
O20 -0.00280 0.00694 -0.00136
O21 0.00157 0.00903 0.00093
O22 0.01676 -0.28114 -0.10459
O23 -0.00995 0.01447 -0.00630
O24 0.00984 0.01466 -0.00463
Sb1 -0.00792 -0.00404 0.00102
Sb2 -0.00030 -0.00810 -0.01723
Sb3 0.00394 0.00113 0.00775
Sb4 -0.00177 -0.00072 -0.00378
Sb5 0.00275 -0.00028 -0.00022
Lu1 -0.00155 0.00040 -0.00071
Lu2 -0.00239 0.02681 0.00611
Lu3 0.00943 0.03950 0.00263

O22 moved by -0.00460 -0.01428 0.00000; energy -91634.551969
B1 -0.00217 0.00117 -0.00451
B2 0.00205 -0.00688 0.00518
B3 0.00013 0.00393 -0.00301
B4 0.00624 -0.00922 0.00607
B5 -0.00140 0.00873 -0.00827
B6 0.00000 0.00553 0.00303
B7 0.00470 -0.00493 0.00041
B8 0.01486 -0.11765 -0.07193
O1 0.00042 -0.00378 0.00089
O2 -0.01673 0.01521 0.03388
O3 -0.00216 -0.00625 0.00298
O4 -0.00645 0.00168 -0.00487
O5 0.00148 -0.00255 0.00216
O6 -0.00008 -0.00259 -0.00015
O7 -0.00520 0.00245 -0.01283
O8 -0.00053 -0.00213 0.00121
O9 -0.00166 0.00525 0.00461
O10 -0.00091 0.00156 -0.00135
O11 0.00255 -0.00524 -0.00138
O12 -0.00336 0.00614 -0.00637
O13 0.00560 0.00264 -0.00569
O14 0.00368 -0.00589 0.00658
O15 -0.01077 -0.01843 0.00605
O16 -0.00386 0.00183 -0.00105
O17 -0.00242 0.00217 -0.00082
O18 0.04024 -0.06692 -0.06624
O19 -0.00474 0.00199 -0.00237
O20 0.00458 -0.00606 -0.00163
O21 0.00010 -0.00750 -0.00200
O22 -0.01886 0.27737 0.10977
O23 0.00869 -0.00975 0.00756
O24 -0.01342 -0.01546 0.00459
Sb1 0.00633 0.00227 -0.00068
Sb2 -0.00207 0.01095 0.01610
Sb3 -0.00242 -0.00103 -0.00487
Sb4 0.00456 0.00134 0.00121
Sb5 -0.00263 0.00356 0.00039
Lu1 0.00072 0.00075 0.00206
Lu2 0.00338 -0.03039 -0.00946
Lu3 -0.00844 -0.03389 -0.00523

O22 moved by 0.00448 0.00335 0.01392; energy -91634.551231
B1 0.00537 -0.00041 -0.00989
B2 0.00388 -0.00096 -0.00847
B3 -0.00063 -0.00070 -0.00186
B4 -0.00910 0.00656 -0.00819
B5 -0.00462 -0.00500 0.00983
B6 0.00151 -0.00338 0.00888
B7 -0.00179 -0.00163 0.00639
B8 -0.10499 0.12064 0.26687
O1 -0.00238 0.00161 -0.00304
O2 -0.04685 -0.01689 0.04954
O3 0.00446 0.00392 -0.00323
O4 0.00743 0.00308 0.00363
O5 -0.00116 -0.00338 0.00236
O6 0.00060 -0.00211 -0.00033
O7 0.01048 0.00508 0.02267
O8 -0.00018 0.00173 0.00380
O9 -0.00586 -0.00183 0.00860
O10 -0.00209 0.00351 0.00570
O11 0.00021 0.00034 0.00539
O12 0.00538 -0.00235 0.00582
O13 -0.00776 0.00004 0.00516
O14 -0.00006 -0.00349 0.00142
O15 0.00112 0.00996 0.00797
O16 0.00118 -0.00168 0.00187
O17 -0.00088 -0.00134 -0.00378
O18 -0.03458 0.07313 0.03463
O19 0.00039 0.00174 -0.00389
O20 -0.00158 0.00301 -0.00417
O21 0.00232 0.00280 -0.00389
O22 0.16507 -0.22072 -0.38527
O23 0.00046 -0.00238 -0.00255
O24 0.00393 0.00678 -0.00634
Sb1 0.01501 0.00224 -0.00730
Sb2 -0.00156 -0.00905 -0.01919
Sb3 -0.00523 0.00551 -0.00704
Sb4 0.00032 -0.00166 0.00037
Sb5 -0.00195 0.00226 0.00117
Lu1 -0.00082 -0.00083 -0.00580
Lu2 0.00092 0.01081 0.01596
Lu3 0.00407 0.01502 0.01619

O22 moved by -0.00448 -0.00335 -0.01392; energy -91634.551262
B1 -0.00405 0.00042 0.00325
B2 -0.00227 0.00376 0.01188
B3 -0.00132 -0.00189 0.00721
B4 0.01103 -0.00965 0.00991
B5 0.00157 0.00179 -0.00626
B6 0.00112 -0.00296 -0.00219
B7 0.00257 0.00013 -0.00662
B8 0.09201 -0.11481 -0.25926
O1 0.00020 0.00008 0.00008
O2 0.04467 0.01738 -0.04731
O3 -0.00273 -0.00348 0.00273
O4 -0.00885 -0.00256 -0.00365
O5 0.00170 0.00237 -0.00395
O6 0.00177 0.00031 -0.00440
O7 -0.00857 -0.00592 -0.02235
O8 -0.00130 0.00223 -0.00239
O9 0.00628 0.00114 -0.00961
O10 0.00284 -0.00579 -0.00791
O11 0.00230 -0.00347 -0.00289
O12 -0.00455 0.00635 -0.00810
O13 0.00741 -0.00266 -0.00610
O14 -0.00147 0.00561 -0.00296
O15 -0.00188 -0.00787 -0.00319
O16 -0.00568 0.00077 -0.00077
O17 0.00258 -0.00042 0.00389
O18 0.03268 -0.06774 -0.03147
O19 -0.00006 -0.00114 0.00224
O20 0.00329 -0.00205 0.00116
O21 -0.00064 -0.00129 0.00268
O22 -0.14962 0.20992 0.37345
O23 -0.00193 0.00719 0.00360
O24 -0.00717 -0.00731 0.00627
Sb1 -0.01617 -0.00389 0.00747
Sb2 -0.00072 0.01173 0.01784
Sb3 0.00653 -0.00511 0.00983
Sb4 0.00245 0.00235 -0.00298
Sb5 0.00220 0.00092 -0.00095
Lu1 -0.00001 0.00191 0.00715
Lu2 -0.00043 -0.01247 -0.01778
Lu3 -0.00573 -0.01389 -0.01758

O23 moved by 0.01500 -0.00001 -0.00001; energy -91634.552996
B1 0.00422 0.00099 -0.00641
B2 0.00196 0.00082 0.00081
B3 -0.00318 0.00150 0.00549
B4 -0.00487 0.00191 0.00073
B5 -0.00961 0.00081 0.00369
B6 0.09377 -0.07324 -0.00255
B7 0.00197 -0.00313 -0.00054
B8 -0.00223 0.00256 0.00016
O1 -0.01522 -0.03334 0.01027
O2 0.00103 0.00018 -0.00262
O3 0.00454 -0.00066 -0.00236
O4 -0.00405 0.00040 0.00315
O5 0.00010 0.00498 0.01538
O6 0.00304 -0.00418 -0.01017
O7 0.00553 -0.00726 0.00161
O8 0.00181 0.00037 -0.00210
O9 -0.00096 -0.00005 0.00067
O10 0.00031 -0.00185 0.00013
O11 0.00044 -0.00283 -0.00082
O12 0.00213 0.00050 0.00000
O13 -0.00284 -0.00104 -0.00119
O14 0.00172 0.00130 -0.00285
O15 -0.00351 0.00341 0.00474
O16 0.00058 -0.00133 -0.00139
O17 0.00293 0.00026 0.00092
O18 0.00161 0.00018 -0.00016
O19 -0.00177 -0.00067 -0.00081
O20 -0.00788 -0.02970 -0.02901
O21 0.00990 0.00981 -0.00012
O22 0.00347 -0.01259 0.00387
O23 -0.11860 0.14299 0.01612
O24 0.00578 -0.00010 0.00237
Sb1 -0.00644 -0.00104 -0.00065
Sb2 -0.00831 0.00375 -0.00046
Sb3 0.02868 -0.01107 -0.01287
Sb4 -0.00674 0.00054 0.00144
Sb5 -0.00484 0.00977 0.00427
Lu1 0.00860 -0.00100 -0.00226
Lu2 0.01506 -0.00193 0.00662
Lu3 0.00186 -0.00002 -0.00308

O23 moved by -0.01500 0.00001 0.00001; energy -91634.553008
B1 -0.00295 -0.00096 -0.00016
B2 -0.00036 0.00200 0.00262
B3 0.00123 -0.00415 -0.00009
B4 0.00668 -0.00488 0.00100
B5 0.00664 -0.00400 -0.00016
B6 -0.09232 0.06506 0.00872
B7 -0.00120 0.00157 0.00027
B8 0.00284 -0.00501 -0.00713
O1 0.01260 0.03520 -0.01324
O2 -0.00239 0.00064 0.00456
O3 -0.00286 0.00107 0.00190
O4 0.00248 0.00012 -0.00316
O5 0.00054 -0.00598 -0.01673
O6 -0.00066 0.00238 0.00558
O7 -0.00351 0.00659 -0.00087
O8 -0.00323 0.00362 0.00342
O9 0.00132 -0.00071 -0.00167
O10 0.00044 -0.00043 -0.00237
O11 0.00210 -0.00031 0.00334
O12 -0.00130 0.00345 -0.00226
O13 0.00243 -0.00155 0.00024
O14 -0.00332 0.00083 0.00126
O15 0.00285 -0.00126 -0.00003
O16 -0.00501 0.00046 0.00248
O17 -0.00117 -0.00197 -0.00078
O18 -0.00276 0.00433 0.00350
O19 0.00217 0.00128 -0.00083
O20 0.00910 0.03090 0.02609
O21 -0.00836 -0.00849 -0.00106
O22 -0.00299 0.00908 -0.00185
O23 0.11921 -0.13628 -0.01333
O24 -0.00914 -0.00044 -0.00252
Sb1 0.00529 -0.00065 0.00074
Sb2 0.00613 -0.00106 -0.00094
Sb3 -0.02713 0.01106 0.01476
Sb4 0.00954 0.00011 -0.00392
Sb5 0.00510 -0.00673 -0.00411
Lu1 -0.00951 0.00211 0.00361
Lu2 -0.01499 0.00173 -0.00880
Lu3 -0.00351 0.00125 0.00192

O23 moved by 0.00460 0.01428 0.00000; energy -91634.551207
B1 -0.00440 0.00552 -0.01131
B2 0.00036 -0.00086 0.00313
B3 -0.00010 0.00505 -0.00157
B4 0.00799 -0.00828 0.00239
B5 -0.00797 0.00678 0.00033
B6 -0.03815 0.23057 0.02962
B7 -0.00557 -0.00829 0.00637
B8 0.00314 -0.00921 -0.00664
O1 -0.02937 0.06742 -0.02651
O2 -0.00338 0.00233 -0.00016
O3 0.00267 -0.00258 -0.00146
O4 0.00303 0.00980 0.00064
O5 0.00844 -0.01033 0.00593
O6 -0.00095 -0.01381 -0.00809
O7 0.00292 0.00854 0.00921
O8 -0.00721 0.00035 0.00743
O9 0.00081 0.00071 -0.00182
O10 0.00057 0.00241 -0.00274
O11 0.00634 -0.00386 0.00703
O12 -0.00360 0.00511 -0.00436
O13 0.00024 -0.00159 -0.00312
O14 -0.00222 -0.00137 0.00177
O15 0.00240 -0.00074 0.00724
O16 -0.00432 0.00364 0.00250
O17 0.00307 0.00191 -0.00122
O18 -0.00142 0.00837 0.00387
O19 0.00403 0.00477 -0.00416
O20 -0.03009 0.04935 0.05483
O21 0.01533 0.00753 0.00095
O22 -0.00883 0.01022 -0.00352
O23 0.08992 -0.40460 -0.10406
O24 0.00019 -0.00317 0.00276
Sb1 -0.00060 -0.00179 -0.00105
Sb2 0.01119 -0.00020 0.00283
Sb3 0.00090 0.05214 0.03766
Sb4 0.00130 0.00049 -0.00432
Sb5 0.00189 -0.01770 -0.00927
Lu1 -0.01228 -0.00797 0.01161
Lu2 -0.00292 0.01846 -0.00015
Lu3 -0.00333 -0.00511 -0.00257

O23 moved by -0.00460 -0.01428 0.00000; energy -91634.551055
B1 0.00575 -0.00559 0.00476
B2 0.00124 0.00374 0.00024
B3 -0.00185 -0.00769 0.00699
B4 -0.00625 0.00538 -0.00073
B5 0.00493 -0.01011 0.00326
B6 0.05104 -0.25862 -0.02751
B7 0.00626 0.00681 -0.00658
B8 -0.00255 0.00687 -0.00036
O1 0.02828 -0.06695 0.02415
O2 0.00211 -0.00161 0.00206
O3 -0.00097 0.00304 0.00096
O4 -0.00454 -0.00905 -0.00055
O5 -0.00795 0.00937 -0.00760
O6 0.00327 0.01197 0.00333
O7 -0.00080 -0.00933 -0.00840
O8 0.00575 0.00366 -0.00606
O9 -0.00045 -0.00150 0.00086
O10 0.00019 -0.00473 0.00056
O11 -0.00386 0.00074 -0.00456
O12 0.00451 -0.00121 0.00218
O13 -0.00068 -0.00106 0.00223
O14 0.00066 0.00352 -0.00341
O15 -0.00307 0.00296 -0.00252
O16 -0.00010 -0.00457 -0.00140
O17 -0.00128 -0.00368 0.00138
O18 0.00032 -0.00390 -0.00055
O19 -0.00366 -0.00420 0.00250
O20 0.03249 -0.04857 -0.05878
O21 -0.01390 -0.00609 -0.00214
O22 0.00916 -0.01379 0.00549
O23 -0.10274 0.43185 0.10820
O24 -0.00339 0.00269 -0.00288
Sb1 -0.00061 0.00015 0.00116
Sb2 -0.01361 0.00285 -0.00426
Sb3 0.00010 -0.05121 -0.03300
Sb4 0.00146 0.00018 0.00177
Sb5 -0.00164 0.02095 0.00955
Lu1 0.01152 0.00908 -0.01040
Lu2 0.00315 -0.01870 -0.00134
Lu3 0.00171 0.00633 0.00144

O23 moved by 0.00448 0.00335 0.01392; energy -91634.551572
B1 -0.00124 0.00826 -0.02167
B2 -0.00101 0.00569 -0.00390
B3 0.00180 -0.00071 -0.00793
B4 0.00495 -0.00448 -0.00133
B5 -0.00703 0.00052 0.00563
B6 0.00802 0.06058 0.09200
B7 -0.00219 -0.00171 0.00769
B8 -0.00238 -0.00224 0.00479
O1 -0.00355 -0.01823 -0.01923
O2 -0.00265 0.00258 -0.00559
O3 0.00368 -0.00110 -0.00345
O4 0.00317 0.00507 -0.00471
O5 0.01436 -0.00628 0.02644
O6 -0.00643 -0.00458 0.00712
O7 0.01076 0.00053 0.01995
O8 -0.00870 0.00369 0.01163
O9 0.00157 -0.00214 0.00167
O10 0.00092 -0.00058 0.00268
O11 0.00681 -0.00431 0.00998
O12 -0.00032 0.00153 -0.00003
O13 -0.00442 -0.00607 0.00752
O14 -0.00251 -0.00190 0.00606
O15 0.00077 0.00434 0.01287
O16 -0.00427 0.00259 0.00425
O17 0.00181 0.00023 -0.00241
O18 0.00044 0.00234 -0.00051
O19 0.00293 0.00297 -0.00557
O20 -0.03909 0.08351 0.05334
O21 0.00868 0.00708 -0.00388
O22 0.00340 -0.00968 -0.00189
O23 0.00945 -0.17425 -0.29665
O24 0.00373 0.00080 -0.00055
Sb1 -0.00255 -0.00349 0.00086
Sb2 -0.00166 0.00168 0.00062
Sb3 -0.00127 0.04894 0.10357
Sb4 0.00608 -0.00130 -0.00712
Sb5 0.00148 -0.01683 -0.00591
Lu1 0.00025 0.00197 0.00244
Lu2 -0.00199 0.01458 0.01428
Lu3 -0.00178 0.00041 -0.00308

O23 moved by -0.00448 -0.00335 -0.01392; energy -91634.551574
B1 0.00253 -0.00813 0.01490
B2 0.00259 -0.00289 0.00736
B3 -0.00371 -0.00201 0.01320
B4 -0.00303 0.00137 0.00303
B5 0.00395 -0.00365 -0.00213
B6 -0.00490 -0.06785 -0.08505
B7 0.00287 0.00023 -0.00790
B8 0.00300 -0.00023 -0.01171
O1 0.00104 0.02109 0.01580
O2 0.00128 -0.00177 0.00744
O3 -0.00200 0.00149 0.00295
O4 -0.00462 -0.00439 0.00466
O5 -0.01331 0.00530 -0.02713
O6 0.00856 0.00266 -0.01160
O7 -0.00887 -0.00092 -0.01936
O8 0.00715 0.00036 -0.01014
O9 -0.00120 0.00137 -0.00268
O10 -0.00016 -0.00165 -0.00495
O11 -0.00417 0.00105 -0.00740
O12 0.00106 0.00250 -0.00229
O13 0.00411 0.00350 -0.00850
O14 0.00091 0.00402 -0.00757
O15 -0.00143 -0.00225 -0.00805
O16 -0.00023 -0.00351 -0.00313
O17 -0.00009 -0.00199 0.00253
O18 -0.00158 0.00221 0.00386
O19 -0.00252 -0.00236 0.00393
O20 0.04181 -0.08375 -0.05694
O21 -0.00690 -0.00553 0.00280
O22 -0.00285 0.00601 0.00403
O23 -0.00883 0.17465 0.29249
O24 -0.00707 -0.00135 0.00050
Sb1 0.00136 0.00177 -0.00066
Sb2 -0.00033 0.00097 -0.00188
Sb3 0.00099 -0.04312 -0.09198
Sb4 -0.00321 0.00197 0.00443
Sb5 -0.00113 0.01977 0.00592
Lu1 -0.00136 -0.00095 -0.00088
Lu2 0.00013 -0.01481 -0.01971
Lu3 0.00014 0.00082 0.00183

O24 moved by 0.01500 -0.00001 -0.00001; energy -91634.552116
B1 -0.00537 0.00201 0.00173
B2 0.00344 0.01065 -0.00455
B3 0.00264 -0.00898 0.00082
B4 0.01037 -0.00492 -0.00206
B5 0.08968 0.00688 -0.00733
B6 -0.00519 -0.00026 0.00690
B7 -0.00519 0.00363 0.00145
B8 0.00327 -0.00570 -0.00902
O1 0.00183 -0.00092 -0.00114
O2 -0.00433 0.00216 0.00627
O3 0.00565 0.02184 -0.04554
O4 0.00248 -0.00346 -0.00014
O5 0.00207 -0.00004 -0.00326
O6 -0.00128 0.00164 0.00190
O7 -0.00326 0.00532 -0.00537
O8 -0.00885 0.01042 0.00909
O9 0.00218 -0.00627 0.00016
O10 0.00095 -0.00305 0.00072
O11 0.00466 -0.00284 0.00077
O12 -0.00263 0.00287 0.00059
O13 0.04978 -0.00620 0.01050
O14 -0.00248 0.00532 -0.00033
O15 0.00577 -0.00859 -0.00914
O16 -0.01428 -0.00501 0.00529
O17 0.00148 -0.00544 -0.00367
O18 -0.00435 0.00520 0.00435
O19 0.00250 -0.00241 -0.00108
O20 0.01091 0.00081 -0.00415
O21 0.00683 -0.05601 0.03704
O22 0.00356 0.00946 0.00334
O23 0.00678 0.00185 0.00415
O24 -0.23557 0.01943 0.03489
Sb1 0.00299 0.00019 -0.00093
Sb2 -0.00274 -0.00520 -0.00299
Sb3 0.00167 -0.00102 -0.00328
Sb4 0.04749 0.00529 -0.01747
Sb5 -0.00160 0.00307 0.00080
Lu1 -0.00636 0.00282 -0.00779
Lu2 0.03167 -0.00103 -0.00846
Lu3 0.00285 0.00649 0.00695

O24 moved by -0.01500 0.00001 0.00001; energy -91634.552166
B1 0.00664 -0.00196 -0.00829
B2 -0.00182 -0.00798 0.00819
B3 -0.00462 0.00649 0.00456
B4 -0.00850 0.00181 0.00393
B5 -0.09245 -0.00877 0.00935
B6 0.00782 -0.00591 -0.00027
B7 0.00595 -0.00514 -0.00178
B8 -0.00256 0.00323 0.00189
O1 -0.00403 0.00255 -0.00178
O2 0.00296 -0.00146 -0.00442
O3 -0.00329 -0.02124 0.04504
O4 -0.00404 0.00401 0.00009
O5 -0.00150 -0.00095 0.00163
O6 0.00364 -0.00349 -0.00669
O7 0.00524 -0.00583 0.00600
O8 0.00741 -0.00659 -0.00782
O9 -0.00185 0.00561 -0.00118
O10 -0.00015 0.00073 -0.00306
O11 -0.00214 -0.00031 0.00171
O12 0.00342 0.00117 -0.00298
O13 -0.05019 0.00380 -0.01169
O14 0.00097 -0.00323 -0.00122
O15 -0.00649 0.01058 0.01378
O16 0.00997 0.00428 -0.00430
O17 0.00025 0.00369 0.00386
O18 0.00323 -0.00059 -0.00096
O19 -0.00214 0.00305 -0.00052
O20 -0.00921 0.00011 0.00117
O21 -0.00598 0.05743 -0.03829
O22 -0.00306 -0.01283 -0.00113
O23 -0.00814 0.00288 -0.00295
O24 0.23211 -0.02360 -0.02850
Sb1 -0.00424 -0.00167 0.00125
Sb2 0.00043 0.00762 0.00184
Sb3 -0.00033 0.00131 0.00602
Sb4 -0.04927 -0.00339 0.01253
Sb5 0.00184 0.00008 -0.00060
Lu1 0.00564 -0.00182 0.00934
Lu2 -0.02699 0.00194 0.00460
Lu3 -0.00449 -0.00562 -0.00834

O24 moved by 0.00460 0.01428 0.00000; energy -91634.552091
B1 0.00047 0.00085 -0.00358
B2 0.00254 -0.00099 0.00494
B3 -0.00134 0.00371 0.00018
B4 0.00162 -0.00827 0.00869
B5 0.02459 0.16504 -0.11491
B6 0.00302 0.00173 0.00021
B7 0.00230 -0.00314 0.00086
B8 0.00105 -0.01285 -0.00931
O1 -0.00334 -0.00067 -0.00015
O2 -0.00125 0.00630 0.00857
O3 0.02275 0.00601 -0.05026
O4 -0.00154 0.00381 0.00037
O5 0.00100 -0.00186 -0.00009
O6 -0.00032 -0.00401 -0.00281
O7 0.00190 0.00500 -0.00941
O8 -0.00005 -0.00151 -0.00237
O9 -0.00088 0.00123 -0.00200
O10 0.00051 -0.00088 -0.00229
O11 0.00106 -0.00133 0.00040
O12 -0.00051 0.00704 -0.00663
O13 0.01249 0.00345 -0.00308
O14 0.00349 0.00290 0.00387
O15 -0.00523 -0.00042 0.00657
O16 -0.01103 0.00382 -0.00423
O17 -0.00406 0.00102 -0.00068
O18 -0.00048 0.00966 0.00375
O19 -0.00085 0.00190 -0.00087
O20 0.00061 -0.00242 0.00022
O21 -0.04022 0.03849 -0.04284
O22 0.00912 0.01431 0.00346
O23 0.00174 -0.00074 0.00340
O24 -0.05468 -0.23345 0.21189
Sb1 0.00402 0.00435 -0.00472
Sb2 -0.00657 -0.01138 0.00487
Sb3 -0.00081 0.00303 -0.00065
Sb4 0.02543 0.01230 0.00043
Sb5 0.00006 -0.00084 0.00065
Lu1 0.00454 -0.00481 0.01019
Lu2 0.01099 0.01049 -0.00604
Lu3 -0.00212 -0.01686 -0.00660

O24 moved by -0.00460 -0.01428 0.00000; energy -91634.552094
B1 0.00084 -0.00082 -0.00302
B2 -0.00096 0.00393 -0.00162
B3 -0.00063 -0.00644 0.00526
B4 0.00024 0.00525 -0.00695
B5 -0.02633 -0.17431 0.12998
B6 -0.00043 -0.00806 0.00655
B7 -0.00156 0.00166 -0.00114
B8 -0.00039 0.01042 0.00225
O1 0.00120 0.00235 -0.00281
O2 -0.00007 -0.00552 -0.00658
O3 -0.02098 -0.00508 0.05021
O4 -0.00001 -0.00331 -0.00041
O5 -0.00045 0.00088 -0.00153
O6 0.00270 0.00226 -0.00193
O7 0.00019 -0.00561 0.01014
O8 -0.00149 0.00556 0.00386
O9 0.00127 -0.00203 0.00103
O10 0.00026 -0.00142 0.00011
O11 0.00144 -0.00179 0.00212
O12 0.00135 -0.00306 0.00435
O13 -0.01276 -0.00616 0.00231
O14 -0.00514 -0.00082 -0.00560
O15 0.00459 0.00261 -0.00190
O16 0.00649 -0.00460 0.00515
O17 0.00574 -0.00277 0.00087
O18 -0.00065 -0.00512 -0.00039
O19 0.00124 -0.00132 -0.00076
O20 0.00112 0.00346 -0.00326
O21 0.04278 -0.03713 0.04248
O22 -0.00840 -0.01767 -0.00133
O23 -0.00316 0.00555 -0.00231
O24 0.04784 0.23818 -0.22433
Sb1 -0.00517 -0.00601 0.00484
Sb2 0.00432 0.01400 -0.00624
Sb3 0.00214 -0.00273 0.00339
Sb4 -0.02228 -0.01149 -0.00309
Sb5 0.00023 0.00398 -0.00044
Lu1 -0.00538 0.00593 -0.00887
Lu2 -0.01010 -0.01096 0.00412
Lu3 0.00037 0.01822 0.00548

O24 moved by 0.00448 0.00335 0.01392; energy -91634.552188
B1 0.00271 -0.00006 -0.00847
B2 0.00165 0.01081 -0.01005
B3 0.00184 -0.01111 -0.00374
B4 0.00442 0.00428 -0.00944
B5 0.03128 -0.07718 0.17688
B6 -0.00376 -0.00395 0.00991
B7 -0.00202 0.00103 0.00334
B8 -0.00166 -0.00196 -0.00009
O1 0.00067 0.00093 -0.00289
O2 -0.00064 0.00528 0.00691
O3 -0.04374 -0.03366 0.04703
O4 0.00071 -0.00346 0.00022
O5 -0.00018 -0.00077 0.00161
O6 -0.00035 0.00217 0.00358
O7 -0.00219 -0.00519 0.00775
O8 0.00282 0.00872 0.01002
O9 0.00157 -0.00456 0.00176
O10 -0.00265 -0.00084 0.00455
O11 -0.00033 -0.00004 0.00400
O12 0.00288 -0.00255 0.00741
O13 0.02182 -0.01011 0.01444
O14 0.00029 0.00710 0.00087
O15 -0.00840 0.00824 0.00922
O16 -0.00530 -0.00913 0.00885
O17 -0.00245 -0.00254 -0.00492
O18 -0.00243 -0.00029 -0.00094
O19 0.00206 -0.00101 -0.00278
O20 0.00591 0.00302 -0.00560
O21 0.02186 -0.05963 0.01111
O22 0.00376 -0.00030 -0.00330
O23 0.00383 0.00355 0.00026
O24 -0.03537 0.15726 -0.27156
Sb1 0.00624 -0.00916 -0.00988
Sb2 0.00301 0.01165 -0.01114
Sb3 -0.00035 -0.00061 -0.00581
Sb4 0.00548 0.00934 0.00150
Sb5 -0.00192 0.00253 0.00218
Lu1 -0.00612 0.00409 -0.01084
Lu2 -0.00669 -0.00179 0.01493
Lu3 0.00175 -0.00012 0.01315

O24 moved by -0.00448 -0.00335 -0.01392; energy -91634.552221
B1 -0.00138 0.00006 0.00186
B2 -0.00007 -0.00786 0.01333
B3 -0.00386 0.00859 0.00916
B4 -0.00264 -0.00730 0.01120
B5 -0.03484 0.06450 -0.16504
B6 0.00638 -0.00234 -0.00315
B7 0.00279 -0.00253 -0.00363
B8 0.00224 -0.00044 -0.00680
O1 -0.00285 0.00074 -0.00008
O2 -0.00066 -0.00438 -0.00497
O3 0.04475 0.03354 -0.04734
O4 -0.00226 0.00397 -0.00026
O5 0.00073 -0.00023 -0.00320
O6 0.00277 -0.00398 -0.00836
O7 0.00436 0.00462 -0.00699
O8 -0.00467 -0.00476 -0.00885
O9 -0.00118 0.00375 -0.00274
O10 0.00340 -0.00145 -0.00671
O11 0.00284 -0.00309 -0.00149
O12 -0.00201 0.00652 -0.00971
O13 -0.02229 0.00734 -0.01519
O14 -0.00189 -0.00508 -0.00248
O15 0.00783 -0.00613 -0.00451
O16 0.00076 0.00841 -0.00785
O17 0.00415 0.00083 0.00507
O18 0.00132 0.00478 0.00426
O19 -0.00169 0.00160 0.00114
O20 -0.00425 -0.00195 0.00254
O21 -0.02034 0.06070 -0.01290
O22 -0.00328 -0.00341 0.00536
O23 -0.00524 0.00123 0.00080
O24 0.03585 -0.14783 0.26455
Sb1 -0.00729 0.00743 0.00999
Sb2 -0.00533 -0.00906 0.00980
Sb3 0.00162 0.00089 0.00858
Sb4 -0.00424 -0.00817 -0.00493
Sb5 0.00221 0.00058 -0.00200
Lu1 0.00531 -0.00299 0.01223
Lu2 0.00643 0.00158 -0.01628
Lu3 -0.00345 0.00131 -0.01438

Sb1 moved by 0.01500 -0.00001 -0.00001; energy -91634.552003
B1 -0.00234 0.01219 -0.02658
B2 0.00511 -0.00735 -0.01935
B3 0.00579 -0.01506 0.00652
B4 0.00433 -0.00176 0.00308
B5 -0.00044 -0.01150 -0.00200
B6 0.00362 -0.00389 0.00471
B7 0.02751 -0.02346 0.02363
B8 0.03401 0.03608 -0.05368
O1 0.00047 0.00216 -0.00285
O2 0.09956 0.03617 -0.05498
O3 0.00529 -0.00069 -0.00247
O4 -0.01747 0.00588 0.00045
O5 -0.00864 0.00152 0.00760
O6 -0.00787 0.00188 -0.00080
O7 -0.00372 0.00053 0.00162
O8 0.00173 0.00467 -0.00986
O9 -0.00615 0.00569 0.00544
O10 0.03156 -0.03136 0.00023
O11 0.00702 -0.00761 0.00259
O12 -0.00156 0.00170 -0.00216
O13 0.00301 -0.00336 0.00906
O14 0.00037 0.00678 -0.00400
O15 -0.00575 0.00182 0.01300
O16 -0.00221 -0.00272 -0.00238
O17 0.04203 -0.01628 0.03625
O18 -0.00542 -0.02268 0.00676
O19 -0.00240 0.00860 -0.01002
O20 0.00051 0.00099 -0.00109
O21 -0.00270 0.00361 -0.00093
O22 -0.01781 -0.00349 0.02404
O23 -0.00659 0.00435 -0.00008
O24 0.00203 0.00342 0.00519
Sb1 -0.25317 0.00917 0.02051
Sb2 -0.00886 0.02185 0.01090
Sb3 0.06944 -0.01006 0.00711
Sb4 -0.01077 0.01467 0.02130
Sb5 -0.01110 -0.00116 0.00216
Lu1 0.01025 -0.01435 -0.00151
Lu2 0.00854 -0.00913 -0.01119
Lu3 0.01279 0.00216 -0.00624

Sb1 moved by -0.01500 0.00001 0.00001; energy -91634.552069
B1 0.00377 -0.01244 0.02052
B2 -0.00338 0.01007 0.02236
B3 -0.00773 0.01228 -0.00098
B4 -0.00251 -0.00119 -0.00134
B5 -0.00277 0.00829 0.00565
B6 -0.00098 -0.00256 0.00197
B7 -0.02621 0.02182 -0.02449
B8 -0.03285 -0.03842 0.04656
O1 -0.00263 -0.00038 -0.00012
O2 -0.09114 -0.03147 0.05060
O3 -0.00362 0.00099 0.00199
O4 0.01580 -0.00553 -0.00025
O5 0.00869 -0.00264 -0.00943
O6 0.01026 -0.00356 -0.00399
O7 0.00578 -0.00122 -0.00084
O8 -0.00300 -0.00067 0.01116
O9 0.00640 -0.00623 -0.00627
O10 -0.03066 0.02984 -0.00210
O11 -0.00466 0.00459 -0.00020
O12 0.00243 0.00222 -0.00008
O13 -0.00345 0.00073 -0.00979
O14 -0.00192 -0.00457 0.00230
O15 0.00513 0.00037 -0.00849
O16 -0.00221 0.00179 0.00343
O17 -0.04083 0.01520 -0.03830
O18 0.00423 0.02704 -0.00342
O19 0.00265 -0.00781 0.00832
O20 0.00111 0.00005 -0.00190
O21 0.00445 -0.00210 -0.00026
O22 0.01825 -0.00016 -0.02198
O23 0.00514 0.00056 0.00127
O24 -0.00520 -0.00391 -0.00531
Sb1 0.24244 -0.01608 -0.01197
Sb2 0.00659 -0.01911 -0.01232
Sb3 -0.06846 0.01039 -0.00452
Sb4 0.01341 -0.01377 -0.02353
Sb5 0.01129 0.00424 -0.00182
Lu1 -0.01089 0.01541 0.00292
Lu2 -0.00830 0.00893 0.00962
Lu3 -0.01440 -0.00100 0.00503

Sb1 moved by 0.00460 0.01428 0.00000; energy -91634.552056
B1 0.00351 0.01234 -0.02842
B2 -0.00677 0.02077 0.05278
B3 -0.00376 -0.00209 -0.00349
B4 0.00025 0.00176 -0.00104
B5 -0.02621 -0.00060 0.02678
B6 0.00195 0.00071 0.00201
B7 0.00026 0.00125 -0.01222
B8 0.02195 0.02704 -0.02715
O1 -0.00193 -0.00676 0.00271
O2 0.06188 0.04239 -0.04345
O3 -0.00278 -0.02307 0.00149
O4 0.00383 0.00280 0.00373
O5 -0.02025 -0.00111 0.00775
O6 0.00255 -0.00141 -0.00091
O7 0.00460 0.00065 -0.00066
O8 0.00435 0.00665 0.00593
O9 0.00493 -0.01889 -0.01162
O10 -0.01908 0.11295 0.00292
O11 0.00551 -0.01115 0.00632
O12 0.00265 -0.00134 0.00077
O13 -0.00175 0.01053 -0.02038
O14 -0.00065 -0.00034 0.00110
O15 -0.00490 0.00108 0.01370
O16 -0.00188 -0.00070 -0.00186
O17 -0.00103 0.03187 -0.01485
O18 -0.00297 -0.01578 -0.00070
O19 -0.00529 -0.00123 -0.00086
O20 0.00177 0.00070 0.00006
O21 0.01115 -0.00624 -0.00328
O22 -0.00704 -0.00486 0.01235
O23 -0.00269 0.00203 -0.00206
O24 0.00035 0.00567 -0.00829
Sb1 -0.06527 -0.23701 0.04261
Sb2 0.02199 0.05345 -0.00904
Sb3 0.03357 -0.02192 0.01280
Sb4 0.01154 -0.00712 0.00943
Sb5 -0.00273 0.00666 -0.00926
Lu1 -0.01906 0.02049 -0.00712
Lu2 -0.00443 -0.01193 -0.00020
Lu3 0.00190 0.01176 0.00164

Sb1 moved by -0.00460 -0.01428 0.00000; energy -91634.552127
B1 -0.00229 -0.01245 0.02232
B2 0.00824 -0.01776 -0.04933
B3 0.00172 -0.00019 0.00893
B4 0.00162 -0.00488 0.00289
B5 0.02387 -0.00248 -0.02390
B6 0.00064 -0.00697 0.00459
B7 0.00077 -0.00317 0.01206
B8 -0.02117 -0.03004 0.02038
O1 -0.00012 0.00844 -0.00563
O2 -0.05898 -0.04059 0.04267
O3 0.00423 0.02377 -0.00185
O4 -0.00557 -0.00218 -0.00371
O5 0.02132 -0.00003 -0.00955
O6 -0.00012 -0.00047 -0.00391
O7 -0.00260 -0.00122 0.00145
O8 -0.00554 -0.00282 -0.00428
O9 -0.00461 0.01832 0.01079
O10 0.01660 -0.10727 -0.00248
O11 -0.00309 0.00806 -0.00401
O12 -0.00196 0.00541 -0.00314
O13 0.00131 -0.01302 0.01950
O14 -0.00093 0.00236 -0.00265
O15 0.00435 0.00106 -0.00922
O16 -0.00257 -0.00015 0.00290
O17 0.00288 -0.03403 0.01545
O18 0.00180 0.02068 0.00410
O19 0.00565 0.00205 -0.00094
O20 -0.00014 0.00029 -0.00306
O21 -0.00970 0.00791 0.00223
O22 0.00761 0.00131 -0.01046
O23 0.00128 0.00270 0.00319
O24 -0.00363 -0.00637 0.00843
Sb1 0.06278 0.22681 -0.04314
Sb2 -0.02429 -0.05152 0.00783
Sb3 -0.03285 0.02263 -0.01023
Sb4 -0.00891 0.00782 -0.01216
Sb5 0.00300 -0.00363 0.00966
Lu1 0.01832 -0.01951 0.00857
Lu2 0.00468 0.01184 -0.00140
Lu3 -0.00357 -0.01071 -0.00288

Sb1 moved by 0.00448 0.00335 0.01392; energy -91634.552072
B1 -0.00358 -0.00181 -0.00505
B2 -0.01063 0.03088 0.03378
B3 0.00739 -0.02056 0.00416
B4 0.00016 0.00210 -0.00033
B5 -0.01162 0.00607 0.01045
B6 0.00171 -0.00020 0.00380
B7 0.04939 -0.04260 0.01877
B8 -0.00826 0.00067 0.00293
O1 -0.00120 -0.00136 0.00276
O2 -0.01444 -0.01101 0.02991
O3 -0.00299 -0.00107 0.01454
O4 -0.01992 0.01346 0.01446
O5 0.01101 0.00252 0.00451
O6 -0.00341 -0.00103 0.00189
O7 0.00458 -0.00078 0.00043
O8 -0.00344 0.00642 -0.01406
O9 0.00495 -0.01370 -0.00855
O10 0.00295 0.02514 0.01952
O11 0.00015 0.00094 -0.00209
O12 0.00216 0.00142 0.00133
O13 -0.00058 -0.00059 -0.02135
O14 0.00119 0.00884 -0.00813
O15 -0.00034 0.00130 0.00166
O16 -0.00279 -0.00407 -0.00497
O17 0.04410 -0.02907 0.11983
O18 -0.00126 0.00251 0.00092
O19 -0.00629 0.01404 -0.01827
O20 -0.00073 0.00264 -0.00254
O21 0.00525 -0.00100 -0.00074
O22 0.00093 -0.00420 -0.00033
O23 -0.00315 0.00189 0.00093
O24 -0.00142 -0.00229 -0.00941
Sb1 -0.05347 -0.01812 -0.23805
Sb2 0.01028 0.01587 -0.01481
Sb3 0.01441 0.00690 -0.01197
Sb4 0.01651 0.01704 0.05421
Sb5 -0.00604 -0.00956 0.01339
Lu1 -0.01484 0.00356 -0.01378
Lu2 -0.01049 -0.00303 0.01027
Lu3 0.00376 0.00183 0.00999

Sb1 moved by -0.00448 -0.00335 -0.01392; energy -91634.552026
B1 0.00483 0.00191 -0.00182
B2 0.01193 -0.02741 -0.03098
B3 -0.00915 0.01738 0.00111
B4 0.00184 -0.00507 0.00194
B5 0.00865 -0.00949 -0.00674
B6 0.00090 -0.00616 0.00301
B7 -0.04889 0.04136 -0.01961
B8 0.00875 -0.00324 -0.00941
O1 -0.00097 0.00308 -0.00579
O2 0.01271 0.01160 -0.02755
O3 0.00478 0.00111 -0.01535
O4 0.01854 -0.01310 -0.01460
O5 -0.01063 -0.00368 -0.00591
O6 0.00569 -0.00066 -0.00647
O7 -0.00259 0.00015 0.00045
O8 0.00187 -0.00216 0.01543
O9 -0.00463 0.01302 0.00783
O10 -0.00279 -0.02609 -0.02127
O11 0.00245 -0.00410 0.00468
O12 -0.00131 0.00251 -0.00351
O13 0.00040 -0.00224 0.02045
O14 -0.00280 -0.00651 0.00644
O15 -0.00038 0.00091 0.00317
O16 -0.00179 0.00304 0.00611
O17 -0.04793 0.03144 -0.13089
O18 0.00018 0.00217 0.00233
O19 0.00662 -0.01333 0.01661
O20 0.00243 -0.00160 -0.00054
O21 -0.00357 0.00261 -0.00047
O22 -0.00033 0.00051 0.00220
O23 0.00173 0.00292 0.00012
O24 -0.00195 0.00188 0.00926
Sb1 0.05920 0.01109 0.24912
Sb2 -0.01267 -0.01337 0.01340
Sb3 -0.01301 -0.00656 0.01468
Sb4 -0.01365 -0.01620 -0.05649
Sb5 0.00622 0.01271 -0.01315
Lu1 0.01418 -0.00256 0.01517
Lu2 0.01056 0.00278 -0.01178
Lu3 -0.00539 -0.00067 -0.01115

Sb2 moved by 0.01500 -0.00001 -0.00001; energy -91634.552057
B1 0.00611 -0.00826 -0.01586
B2 0.00830 0.00533 -0.01444
B3 0.00173 0.00166 0.00380
B4 0.00327 -0.04200 0.05268
B5 0.01792 0.01826 -0.02094
B6 0.01274 -0.03549 0.03740
B7 0.00485 0.00205 -0.00179
B8 -0.00118 -0.01537 -0.00407
O1 -0.03154 0.00941 -0.01091
O2 0.00555 0.00293 -0.00521
O3 0.06269 0.04203 -0.03658
O4 -0.00777 0.00218 0.00309
O5 -0.00449 0.01205 0.00144
O6 -0.00691 -0.00371 -0.00085
O7 -0.01684 0.01924 -0.01217
O8 -0.00022 0.00251 0.00210
O9 -0.00817 0.00007 0.00512
O10 -0.00440 -0.01225 0.00441
O11 0.00859 0.00263 0.01151
O12 0.10125 -0.00102 0.01215
O13 0.00161 -0.00467 0.00588
O14 -0.00096 0.00002 -0.00261
O15 -0.00560 0.00278 0.00782
O16 0.01399 0.00413 -0.01626
O17 -0.00026 -0.00389 -0.00108
O18 0.04139 -0.00888 -0.03456
O19 -0.00111 -0.00131 0.00020
O20 0.00206 0.00244 -0.01414
O21 -0.01570 0.00047 0.00791
O22 -0.00396 0.00039 0.00135
O23 -0.00788 0.01759 -0.00150
O24 -0.00313 -0.00546 0.00609
Sb1 -0.00816 0.02567 0.00837
Sb2 -0.24531 -0.02834 0.03935
Sb3 0.01279 -0.01282 -0.00470
Sb4 -0.00958 -0.00124 -0.00255
Sb5 -0.01022 0.01501 0.01083
Lu1 0.07111 0.00586 -0.01310
Lu2 0.01131 -0.00528 0.00304
Lu3 0.00614 -0.00470 -0.01122

Sb2 moved by -0.01500 0.00001 0.00001; energy -91634.552134
B1 -0.00448 0.00815 0.00950
B2 -0.00672 -0.00257 0.01818
B3 -0.00376 -0.00422 0.00174
B4 -0.00123 0.03898 -0.05085
B5 -0.02165 -0.02086 0.02453
B6 -0.01024 0.02996 -0.03156
B7 -0.00405 -0.00362 0.00140
B8 0.00173 0.01349 -0.00280
O1 0.02970 -0.00804 0.00831
O2 -0.00698 -0.00244 0.00715
O3 -0.06010 -0.03922 0.03452
O4 0.00622 -0.00159 -0.00305
O5 0.00493 -0.01315 -0.00322
O6 0.00933 0.00182 -0.00401
O7 0.01900 -0.02005 0.01304
O8 -0.00123 0.00141 -0.00073
O9 0.00857 -0.00083 -0.00628
O10 0.00514 0.01031 -0.00679
O11 -0.00626 -0.00558 -0.00873
O12 -0.09235 0.00263 -0.01016
O13 -0.00207 0.00214 -0.00695
O14 -0.00061 0.00210 0.00093
O15 0.00485 -0.00058 -0.00311
O16 -0.01834 -0.00501 0.01737
O17 0.00192 0.00222 0.00124
O18 -0.04272 0.01286 0.03714
O19 0.00146 0.00190 -0.00175
O20 -0.00045 -0.00141 0.01155
O21 0.01762 0.00081 -0.00883
O22 0.00461 -0.00427 0.00059
O23 0.00654 -0.01311 0.00268
O24 0.00003 0.00494 -0.00642
Sb1 0.00729 -0.02787 -0.00844
Sb2 0.23449 0.03144 -0.04302
Sb3 -0.01159 0.01331 0.00757
Sb4 0.01253 0.00190 0.00001
Sb5 0.01055 -0.01200 -0.01103
Lu1 -0.07233 -0.00497 0.01482
Lu2 -0.01130 0.00511 -0.00467
Lu3 -0.00803 0.00589 0.01013

Sb2 moved by 0.00460 0.01428 0.00000; energy -91634.551984
B1 -0.01015 0.00584 0.00103
B2 0.00601 0.00314 -0.00962
B3 0.00032 -0.00102 0.00751
B4 -0.00882 0.00129 -0.00323
B5 0.04554 0.00580 -0.04372
B6 -0.00141 -0.01304 0.01163
B7 -0.00076 0.00046 0.00224
B8 -0.00643 0.03663 0.01836
O1 -0.01322 0.01083 -0.01102
O2 -0.00786 -0.02177 0.00694
O3 0.07426 0.12290 -0.06914
O4 0.00032 -0.00040 -0.00083
O5 0.00875 -0.00764 0.00051
O6 -0.00289 -0.00265 -0.00397
O7 0.00052 -0.00188 -0.00092
O8 -0.00206 0.00117 0.00128
O9 -0.00176 0.00125 0.00086
O10 0.00386 -0.00960 0.00168
O11 0.00363 0.01012 0.00095
O12 0.01842 0.01959 -0.00006
O13 0.00225 -0.00598 0.00494
O14 -0.00099 0.00417 -0.00515
O15 0.00410 0.00037 -0.00126
O16 -0.00306 -0.00365 0.00578
O17 0.00004 -0.00626 -0.00093
O18 -0.00109 0.02783 0.01979
O19 0.00106 0.00160 -0.00169
O20 0.00027 0.00149 -0.00644
O21 -0.01711 0.01609 0.00897
O22 0.00536 -0.01284 -0.00877
O23 -0.00065 0.00487 0.00010
O24 -0.00821 -0.01259 0.01701
Sb1 0.01646 0.05351 0.00022
Sb2 -0.10642 -0.23630 0.04941
Sb3 -0.00887 0.01063 -0.00447
Sb4 -0.00424 0.00947 -0.01409
Sb5 0.00941 -0.00455 0.01795
Lu1 0.01385 -0.00749 0.00383
Lu2 0.00446 0.00888 -0.00133
Lu3 -0.01288 -0.01029 0.00567

Sb2 moved by -0.00460 -0.01428 0.00000; energy -91634.552013
B1 0.01142 -0.00587 -0.00748
B2 -0.00454 -0.00020 0.01335
B3 -0.00226 -0.00167 -0.00202
B4 0.01075 -0.00382 0.00455
B5 -0.04825 -0.00866 0.04686
B6 0.00412 0.00659 -0.00486
B7 0.00140 -0.00187 -0.00257
B8 0.00746 -0.03851 -0.02609
O1 0.01110 -0.00930 0.00819
O2 0.00643 0.02258 -0.00479
O3 -0.06652 -0.11276 0.06142
O4 -0.00180 0.00083 0.00078
O5 -0.00816 0.00682 -0.00216
O6 0.00523 0.00090 -0.00081
O7 0.00168 0.00102 0.00185
O8 0.00053 0.00284 0.00008
O9 0.00220 -0.00213 -0.00191
O10 -0.00319 0.00711 -0.00399
O11 -0.00115 -0.01299 0.00186
O12 -0.01790 -0.01562 -0.00227
O13 -0.00262 0.00339 -0.00598
O14 -0.00058 -0.00198 0.00349
O15 -0.00477 0.00177 0.00591
O16 -0.00156 0.00261 -0.00451
O17 0.00180 0.00446 0.00118
O18 0.00032 -0.02387 -0.01762
O19 -0.00067 -0.00106 0.00009
O20 0.00137 -0.00044 0.00341
O21 0.01864 -0.01443 -0.01006
O22 -0.00486 0.00893 0.01087
O23 -0.00081 -0.00002 0.00103
O24 0.00496 0.01205 -0.01718
Sb1 -0.01784 -0.05533 -0.00011
Sb2 0.09806 0.22904 -0.04209
Sb3 0.01027 -0.01031 0.00723
Sb4 0.00707 -0.00876 0.01148
Sb5 -0.00905 0.00769 -0.01769
Lu1 -0.01500 0.00859 -0.00245
Lu2 -0.00434 -0.00910 -0.00027
Lu3 0.01108 0.01148 -0.00672

Sb2 moved by 0.00448 0.00335 0.01392; energy -91634.552280
B1 -0.02815 0.02178 -0.01052
B2 -0.00079 -0.00268 -0.00270
B3 0.00185 -0.00068 0.00603
B4 0.01559 -0.03550 0.04337
B5 -0.01028 -0.01487 0.01503
B6 0.00907 -0.02052 0.02574
B7 0.00258 -0.00125 0.00325
B8 -0.00192 0.06314 0.00938
O1 -0.01394 0.00282 0.00244
O2 -0.00792 -0.02252 0.01745
O3 -0.00138 -0.00423 0.03216
O4 -0.00058 0.00045 0.00387
O5 0.00691 -0.00880 0.00919
O6 -0.00183 -0.00324 -0.00082
O7 -0.01448 0.01625 -0.01233
O8 -0.00008 0.00379 0.00099
O9 0.00103 0.00047 -0.00207
O10 -0.00066 0.00172 0.00342
O11 0.00817 -0.00302 -0.01224
O12 0.04325 0.00420 0.02580
O13 -0.00011 -0.00058 -0.00090
O14 -0.00431 0.00259 -0.01082
O15 0.01105 -0.00263 -0.00486
O16 0.00752 0.00794 -0.02016
O17 -0.00136 -0.00175 -0.00155
O18 -0.02436 0.02117 0.08262
O19 0.00199 0.00125 -0.00518
O20 0.00150 -0.00281 -0.01523
O21 0.00628 0.00332 0.00035
O22 0.00819 -0.02268 -0.01768
O23 -0.00209 0.00980 0.00031
O24 -0.00576 0.00185 -0.00598
Sb1 0.01249 0.00628 -0.01276
Sb2 -0.04463 -0.02511 -0.21016
Sb3 -0.00565 -0.00067 -0.01145
Sb4 -0.00186 -0.01074 0.01042
Sb5 0.01830 0.00634 0.05023
Lu1 0.03439 0.00612 -0.02171
Lu2 0.00233 0.00533 0.01199
Lu3 -0.02029 -0.00235 0.02507

Sb2 moved by -0.00448 -0.00335 -0.01392; energy -91634.552282
B1 0.02878 -0.02131 0.00361
B2 0.00242 0.00549 0.00592
B3 -0.00376 -0.00186 -0.00072
B4 -0.01315 0.03239 -0.04178
B5 0.00699 0.01171 -0.01098
B6 -0.00663 0.01433 -0.01898
B7 -0.00183 -0.00031 -0.00342
B8 0.00273 -0.06577 -0.01671
O1 0.01153 -0.00104 -0.00570
O2 0.00663 0.02331 -0.01568
O3 0.00307 0.00446 -0.03227
O4 -0.00095 0.00002 -0.00398
O5 -0.00628 0.00773 -0.01058
O6 0.00420 0.00146 -0.00386
O7 0.01652 -0.01701 0.01324
O8 -0.00140 0.00017 0.00044
O9 -0.00066 -0.00117 0.00115
O10 0.00130 -0.00403 -0.00557
O11 -0.00528 -0.00001 0.01492
O12 -0.03891 -0.00145 -0.02622
O13 -0.00027 -0.00205 0.00003
O14 0.00263 -0.00049 0.00925
O15 -0.01150 0.00465 0.00950
O16 -0.01200 -0.00866 0.02125
O17 0.00307 0.00005 0.00165
O18 0.02614 -0.02091 -0.08623
O19 -0.00149 -0.00059 0.00344
O20 0.00024 0.00370 0.01209
O21 -0.00444 -0.00188 -0.00165
O22 -0.00764 0.01884 0.01972
O23 0.00069 -0.00507 0.00076
O24 0.00253 -0.00228 0.00561
Sb1 -0.01359 -0.00803 0.01286
Sb2 0.03567 0.03354 0.21361
Sb3 0.00694 0.00103 0.01420
Sb4 0.00467 0.01130 -0.01288
Sb5 -0.01795 -0.00322 -0.04942
Lu1 -0.03534 -0.00507 0.02306
Lu2 -0.00225 -0.00548 -0.01353
Lu3 0.01858 0.00350 -0.02616

Sb3 moved by 0.01500 -0.00001 -0.00001; energy -91634.552098
B1 0.01820 -0.02873 0.05505
B2 0.00115 0.00289 0.00398
B3 0.02111 0.00771 -0.04973
B4 -0.00767 -0.00153 -0.00204
B5 0.00223 0.00303 0.00337
B6 0.00143 -0.00824 -0.00614
B7 0.01996 0.00040 -0.01981
B8 -0.00793 -0.02194 0.02207
O1 0.00184 0.00511 -0.00124
O2 -0.01518 0.00454 0.00618
O3 -0.00388 0.00045 0.00167
O4 0.00046 -0.01026 0.00089
O5 0.10876 -0.06194 0.00868
O6 0.02595 0.01129 -0.00045
O7 0.01015 -0.00283 0.00162
O8 -0.01152 0.01619 0.01698
O9 0.00431 -0.00163 -0.00055
O10 -0.00302 -0.00019 -0.00149
O11 -0.01727 0.01195 -0.01015
O12 -0.00129 -0.00105 -0.00129
O13 -0.00442 -0.00175 -0.00189
O14 -0.00473 -0.00741 0.01926
O15 0.01387 0.00429 -0.02238
O16 0.00038 0.00393 0.00083
O17 -0.01407 0.00356 0.00101
O18 0.00074 0.01152 0.00247
O19 -0.00465 -0.00140 0.00633
O20 -0.00259 -0.00102 -0.00161
O21 0.00241 -0.00425 -0.00447
O22 0.00684 -0.00062 -0.00762
O23 0.02707 -0.00623 -0.00751
O24 -0.00065 -0.00211 -0.00096
Sb1 0.06812 0.01182 -0.01030
Sb2 0.01105 -0.01262 -0.00795
Sb3 -0.24148 0.04495 -0.00082
Sb4 0.00711 -0.01211 -0.01728
Sb5 0.01369 0.00022 0.00293
Lu1 -0.00629 0.03357 0.01431
Lu2 -0.00432 0.01104 0.01055
Lu3 -0.01587 -0.00062 -0.00253

Sb3 moved by -0.01500 0.00001 0.00001; energy -91634.552118
B1 -0.01654 0.02848 -0.06141
B2 0.00041 0.00000 -0.00044
B3 -0.02296 -0.01106 0.05531
B4 0.00978 -0.00160 0.00371
B5 -0.00517 -0.00636 0.00013
B6 0.00089 0.00245 0.01293
B7 -0.01947 -0.00156 0.01950
B8 0.00898 0.01997 -0.02976
O1 -0.00389 -0.00363 -0.00164
O2 0.01376 -0.00400 -0.00424
O3 0.00555 0.00005 -0.00215
O4 -0.00157 0.01109 -0.00124
O5 -0.09924 0.05525 -0.00691
O6 -0.02498 -0.01477 -0.00331
O7 -0.00818 0.00242 -0.00066
O8 0.00996 -0.01220 -0.01580
O9 -0.00390 0.00081 -0.00044
O10 0.00384 -0.00228 -0.00082
O11 0.01987 -0.01516 0.01272
O12 0.00204 0.00506 -0.00101
O13 0.00408 -0.00086 0.00089
O14 0.00316 0.00965 -0.02078
O15 -0.01444 -0.00218 0.02696
O16 -0.00494 -0.00490 0.00031
O17 0.01595 -0.00549 -0.00075
O18 -0.00194 -0.00722 0.00092
O19 0.00506 0.00192 -0.00799
O20 0.00438 0.00181 -0.00163
O21 -0.00084 0.00581 0.00329
O22 -0.00655 -0.00297 0.00993
O23 -0.02874 0.01102 0.00882
O24 -0.00265 0.00163 0.00090
Sb1 -0.06979 -0.01353 0.01066
Sb2 -0.01332 0.01537 0.00672
Sb3 0.23495 -0.03714 -0.00117
Sb4 -0.00439 0.01291 0.01483
Sb5 -0.01347 0.00305 -0.00268
Lu1 0.00542 -0.03233 -0.01301
Lu2 0.00461 -0.01137 -0.01198
Lu3 0.01430 0.00185 0.00131

Sb3 moved by 0.00460 0.01428 0.00000; energy -91634.552360
B1 -0.01144 0.00582 -0.00549
B2 0.00198 0.00587 0.00694
B3 0.03373 -0.02418 -0.06626
B4 -0.02046 0.01910 0.00602
B5 0.00468 -0.00180 0.00609
B6 -0.00662 0.02695 0.02842
B7 0.03933 -0.00895 -0.04037
B8 -0.00885 0.00388 -0.01101
O1 0.00366 -0.01657 -0.00224
O2 0.00873 0.00369 0.00000
O3 -0.00297 -0.00124 0.00050
O4 -0.02256 -0.02094 0.01441
O5 -0.01664 0.04434 -0.01126
O6 0.01883 0.06984 0.00293
O7 0.00621 -0.00912 -0.01182
O8 -0.00413 0.02705 0.01021
O9 0.00136 -0.00832 0.00069
O10 -0.00465 -0.00314 -0.00532
O11 0.00182 -0.00579 -0.00025
O12 0.00512 -0.01195 0.00192
O13 -0.00177 -0.00006 -0.00371
O14 -0.00834 -0.00501 0.02527
O15 0.00375 0.00406 0.00690
O16 0.00727 0.00067 -0.00444
O17 -0.01368 0.00967 0.00315
O18 0.00248 -0.00286 0.00242
O19 -0.01133 -0.00840 0.02002
O20 0.00310 -0.00673 -0.01000
O21 -0.00293 -0.00938 -0.00490
O22 0.00179 -0.00017 0.00363
O23 -0.00242 0.05429 0.03412
O24 -0.00242 0.00239 -0.00151
Sb1 0.01094 -0.01619 0.01156
Sb2 -0.00988 0.01158 -0.00330
Sb3 -0.03164 -0.20389 -0.01639
Sb4 -0.00013 -0.01143 -0.00554
Sb5 0.01028 0.01452 -0.00249
Lu1 0.01460 0.07213 0.01444
Lu2 0.01251 -0.01384 0.02291
Lu3 -0.00931 0.01412 -0.01622

Sb3 moved by -0.00460 -0.01428 0.00000; energy -91634.552312
B1 0.01263 -0.00546 -0.00144
B2 -0.00033 -0.00309 -0.00346
B3 -0.03592 0.02174 0.07196
B4 0.02189 -0.02186 -0.00416
B5 -0.00780 -0.00131 -0.00258
B6 0.00924 -0.03270 -0.02217
B7 -0.03781 0.00720 0.03939
B8 0.00931 -0.00655 0.00421
O1 -0.00595 0.01814 -0.00046
O2 -0.01021 -0.00271 0.00176
O3 0.00471 0.00163 -0.00100
O4 0.02086 0.02171 -0.01420
O5 0.01731 -0.04497 0.00968
O6 -0.02068 -0.07822 -0.00502
O7 -0.00402 0.00844 0.01236
O8 0.00250 -0.02313 -0.00865
O9 -0.00105 0.00758 -0.00173
O10 0.00524 0.00092 0.00307
O11 0.00087 0.00247 0.00288
O12 -0.00412 0.01576 -0.00418
O13 0.00134 -0.00247 0.00271
O14 0.00681 0.00707 -0.02679
O15 -0.00447 -0.00202 -0.00195
O16 -0.01155 -0.00155 0.00544
O17 0.01509 -0.01119 -0.00298
O18 -0.00351 0.00745 0.00092
O19 0.01150 0.00886 -0.02132
O20 -0.00134 0.00748 0.00688
O21 0.00470 0.01083 0.00384
O22 -0.00124 -0.00339 -0.00163
O23 0.00144 -0.05056 -0.03536
O24 -0.00082 -0.00294 0.00144
Sb1 -0.01189 0.01430 -0.01132
Sb2 0.00750 -0.00880 0.00191
Sb3 0.03679 0.21078 0.01870
Sb4 0.00285 0.01192 0.00288
Sb5 -0.00994 -0.01118 0.00260
Lu1 -0.01534 -0.07076 -0.01291
Lu2 -0.01215 0.01339 -0.02418
Lu3 0.00757 -0.01277 0.01486

Sb3 moved by 0.00448 0.00335 0.01392; energy -91634.552155
B1 0.03116 -0.02392 0.02182
B2 0.00430 0.00005 0.00322
B3 -0.01442 -0.02491 0.00747
B4 -0.01772 0.01999 0.00216
B5 0.00740 -0.00236 0.00361
B6 -0.02049 0.06522 0.02705
B7 -0.00370 -0.00759 0.00137
B8 0.00675 -0.01805 0.00208
O1 0.00658 -0.02253 0.00905
O2 -0.00209 -0.00047 0.01395
O3 -0.00221 0.00164 0.00323
O4 -0.00494 -0.00165 0.01190
O5 0.03979 -0.01992 0.02661
O6 0.00795 0.01597 0.01810
O7 0.00617 -0.00891 -0.00486
O8 0.00526 0.00259 -0.00381
O9 -0.00031 0.00098 -0.00082
O10 -0.00200 -0.00143 0.00040
O11 -0.01176 0.00635 -0.00554
O12 0.00539 -0.00530 0.00627
O13 -0.00056 0.00008 -0.00633
O14 -0.00056 0.00597 -0.00216
O15 -0.00449 0.00813 -0.01832
O16 0.00577 -0.00366 -0.00594
O17 0.00199 -0.00132 0.00072
O18 -0.00149 0.00879 0.00425
O19 -0.00052 0.00088 -0.00178
O20 0.00670 -0.01863 -0.02310
O21 -0.00613 -0.00381 -0.00338
O22 -0.00346 0.00669 -0.00889
O23 -0.00678 0.04830 0.09457
O24 -0.00586 -0.00061 -0.00630
Sb1 0.02304 0.00787 -0.01695
Sb2 -0.00614 -0.00328 -0.01302
Sb3 -0.06296 -0.05300 -0.21680
Sb4 -0.00560 0.00237 0.01559
Sb5 0.00023 0.00939 0.01201
Lu1 0.00818 0.01268 -0.01378
Lu2 0.02414 0.00655 0.05486
Lu3 -0.00657 -0.00915 0.01147

Sb3 moved by -0.00448 -0.00335 -0.01392; energy -91634.552059
B1 -0.02929 0.02362 -0.02907
B2 -0.00266 0.00285 0.00012
B3 0.01254 0.02198 -0.00277
B4 0.01909 -0.02251 -0.00052
B5 -0.01051 -0.00091 0.00004
B6 0.02324 -0.07190 -0.02084
B7 0.00432 0.00611 -0.00139
B8 -0.00628 0.01584 -0.00885
O1 -0.00877 0.02438 -0.01209
O2 0.00050 0.00137 -0.01226
O3 0.00395 -0.00124 -0.00379
O4 0.00348 0.00232 -0.01191
O5 -0.03759 0.01791 -0.02792
O6 -0.00557 -0.01761 -0.02273
O7 -0.00385 0.00815 0.00588
O8 -0.00676 0.00164 0.00545
O9 0.00067 -0.00180 -0.00010
O10 0.00273 -0.00084 -0.00255
O11 0.01429 -0.00956 0.00822
O12 -0.00447 0.00908 -0.00835
O13 0.00008 -0.00272 0.00544
O14 -0.00100 -0.00387 0.00079
O15 0.00358 -0.00565 0.02303
O16 -0.01006 0.00269 0.00696
O17 -0.00020 -0.00047 -0.00063
O18 0.00040 -0.00434 -0.00097
O19 0.00090 -0.00025 0.00003
O20 -0.00502 0.01956 0.02000
O21 0.00784 0.00544 0.00215
O22 0.00401 -0.01052 0.01095
O23 0.00706 -0.04975 -0.10327
O24 0.00270 0.00014 0.00615
Sb1 -0.02436 -0.00967 0.01711
Sb2 0.00382 0.00602 0.01165
Sb3 0.06076 0.06045 0.22981
Sb4 0.00827 -0.00176 -0.01813
Sb5 0.00005 -0.00623 -0.01179
Lu1 -0.00899 -0.01136 0.01509
Lu2 -0.02377 -0.00691 -0.05635
Lu3 0.00488 0.01031 -0.01260

Sb4 moved by 0.01500 -0.00001 -0.00001; energy -91634.552512
B1 0.00404 0.00017 -0.00491
B2 0.01148 -0.04355 0.05169
B3 0.00255 -0.00949 -0.00678
B4 0.02288 0.01546 -0.02063
B5 -0.00189 -0.04253 0.05545
B6 0.01040 -0.00047 -0.01338
B7 0.00210 -0.00733 -0.00961
B8 0.00249 -0.00004 -0.00234
O1 -0.00089 -0.00198 0.00478
O2 0.00305 -0.00007 -0.00412
O3 0.01661 0.00455 -0.01912
O4 -0.00433 0.00157 0.00209
O5 -0.00011 -0.00056 0.00035
O6 -0.00374 -0.00212 -0.00140
O7 -0.01871 -0.00016 0.00567
O8 0.03712 -0.01314 -0.02905
O9 -0.01001 0.02101 -0.00784
O10 0.00171 -0.00180 -0.02204
O11 0.00054 -0.00453 -0.00064
O12 -0.00233 -0.00213 0.00454
O13 -0.03491 0.01147 -0.01635
O14 0.00386 0.00631 0.00005
O15 -0.00800 0.00471 0.00707
O16 0.05184 0.03168 -0.03069
O17 0.00744 0.00092 0.00551
O18 0.00030 0.00423 0.00223
O19 0.00266 0.00652 0.00140
O20 -0.00137 -0.01134 0.00647
O21 -0.01482 0.02298 -0.01287
O22 -0.00850 -0.00238 0.00279
O23 -0.00884 0.00491 0.00748
O24 0.04957 0.00865 -0.01156
Sb1 -0.01265 0.01374 0.01656
Sb2 -0.01212 -0.00107 -0.00004
Sb3 0.00634 -0.00326 -0.00706
Sb4 -0.18654 -0.02761 0.05952
Sb5 -0.01148 0.02783 0.00896
Lu1 0.01349 -0.00296 0.00637
Lu2 0.08295 0.01012 -0.01837
Lu3 0.00784 -0.01831 -0.01015

Sb4 moved by -0.01500 0.00001 0.00001; energy -91634.552492
B1 -0.00269 -0.00018 -0.00179
B2 -0.01008 0.04698 -0.04902
B3 -0.00476 0.00727 0.01227
B4 -0.02166 -0.01796 0.02229
B5 -0.00097 0.03914 -0.05158
B6 -0.00785 -0.00589 0.02043
B7 -0.00109 0.00568 0.00939
B8 -0.00194 -0.00227 -0.00452
O1 -0.00130 0.00374 -0.00787
O2 -0.00435 0.00080 0.00594
O3 -0.01478 -0.00407 0.01857
O4 0.00271 -0.00103 -0.00211
O5 0.00064 -0.00045 -0.00192
O6 0.00630 0.00018 -0.00353
O7 0.02094 -0.00072 -0.00465
O8 -0.03897 0.01697 0.03025
O9 0.01051 -0.02202 0.00699
O10 -0.00097 -0.00045 0.02018
O11 0.00192 0.00147 0.00317
O12 0.00332 0.00612 -0.00700
O13 0.03353 -0.01404 0.01527
O14 -0.00533 -0.00444 -0.00159
O15 0.00732 -0.00247 -0.00228
O16 -0.05557 -0.03064 0.03048
O17 -0.00577 -0.00250 -0.00513
O18 -0.00140 0.00021 0.00108
O19 -0.00238 -0.00591 -0.00311
O20 0.00298 0.01265 -0.00968
O21 0.01650 -0.02150 0.01167
O22 0.00903 -0.00139 -0.00079
O23 0.00743 -0.00017 -0.00657
O24 -0.04723 -0.01026 0.01363
Sb1 0.01153 -0.01554 -0.01661
Sb2 0.00999 0.00369 -0.00128
Sb3 -0.00517 0.00357 0.00998
Sb4 0.18483 0.02738 -0.06259
Sb5 0.01196 -0.02520 -0.00889
Lu1 -0.01445 0.00412 -0.00509
Lu2 -0.08310 -0.01049 0.01699
Lu3 -0.00961 0.01962 0.00902

Sb4 moved by 0.00460 0.01428 0.00000; energy -91634.552077
B1 -0.00187 0.00226 -0.00234
B2 -0.00673 -0.00479 0.00797
B3 -0.01420 0.03280 0.02626
B4 0.04920 0.00897 -0.04111
B5 -0.00953 -0.00106 -0.00087
B6 0.00662 -0.00053 -0.00799
B7 -0.01011 0.00841 0.00633
B8 0.00181 0.00046 -0.00030
O1 0.00035 -0.00398 0.00377
O2 -0.00162 0.00189 -0.00262
O3 -0.00005 -0.00244 0.00302
O4 0.00539 0.00050 -0.00386
O5 0.00136 -0.00166 0.00044
O6 0.00758 -0.00691 -0.01391
O7 -0.02214 0.01091 0.00616
O8 -0.00229 0.03329 0.03234
O9 0.00099 0.00096 -0.00245
O10 0.00085 -0.00020 -0.00472
O11 0.00279 -0.00811 0.00164
O12 -0.00561 -0.01073 0.01568
O13 -0.01227 0.01510 -0.01398
O14 0.00044 -0.01889 0.00204
O15 0.00185 0.00111 0.00190
O16 0.05611 0.10656 -0.06456
O17 0.00365 0.01099 -0.00219
O18 -0.00158 0.00102 0.00392
O19 0.00116 -0.00896 -0.00199
O20 0.00621 -0.00890 0.00264
O21 -0.00010 0.00052 -0.00196
O22 -0.00305 -0.00278 -0.00007
O23 -0.00298 0.00320 0.00090
O24 0.01725 0.01315 0.00121
Sb1 0.00930 -0.00818 0.02079
Sb2 -0.00598 0.01022 -0.01364
Sb3 -0.00954 -0.00873 0.00667
Sb4 -0.08468 -0.22990 0.03447
Sb5 0.01214 0.05629 0.00355
Lu1 0.00481 0.00832 -0.00010
Lu2 0.01652 -0.00944 0.00422
Lu3 -0.01202 0.00927 -0.00726

Sb4 moved by -0.00460 -0.01428 0.00000; energy -91634.552106
B1 0.00306 -0.00217 -0.00429
B2 0.00841 0.00732 -0.00439
B3 0.01243 -0.03490 -0.02163
B4 -0.04711 -0.01156 0.04244
B5 0.00653 -0.00178 0.00411
B6 -0.00415 -0.00569 0.01503
B7 0.01079 -0.00993 -0.00643
B8 -0.00119 -0.00291 -0.00660
O1 -0.00247 0.00569 -0.00686
O2 0.00032 -0.00110 0.00444
O3 0.00163 0.00276 -0.00337
O4 -0.00691 0.00000 0.00373
O5 -0.00080 0.00063 -0.00202
O6 -0.00513 0.00491 0.00917
O7 0.02399 -0.01145 -0.00530
O8 0.00124 -0.02979 -0.03241
O9 -0.00067 -0.00159 0.00148
O10 -0.00011 -0.00206 0.00243
O11 -0.00017 0.00496 0.00095
O12 0.00650 0.01467 -0.01803
O13 0.01175 -0.01792 0.01314
O14 -0.00221 0.02104 -0.00338
O15 -0.00247 0.00098 0.00280
O16 -0.05522 -0.09869 0.05884
O17 -0.00190 -0.01242 0.00265
O18 0.00043 0.00350 -0.00064
O19 -0.00067 0.00956 0.00028
O20 -0.00464 0.00977 -0.00580
O21 0.00189 0.00083 0.00084
O22 0.00351 -0.00081 0.00215
O23 0.00160 0.00147 0.00012
O24 -0.02073 -0.01377 -0.00125
Sb1 -0.01035 0.00649 -0.02045
Sb2 0.00379 -0.00752 0.01226
Sb3 0.01075 0.00904 -0.00378
Sb4 0.08196 0.22163 -0.02864
Sb5 -0.01202 -0.05319 -0.00339
Lu1 -0.00567 -0.00720 0.00143
Lu2 -0.01650 0.00922 -0.00579
Lu3 0.01050 -0.00804 0.00616

Sb4 moved by 0.00448 0.00335 0.01392; energy -91634.552196
B1 0.00220 0.00004 -0.00284
B2 0.01089 -0.02003 0.03005
B3 -0.01854 0.05966 0.01258
B4 -0.00613 -0.01222 0.01202
B5 0.00910 -0.03640 0.04419
B6 0.00045 -0.00531 -0.00062
B7 -0.02411 0.02323 -0.00538
B8 0.00323 0.00053 -0.00260
O1 -0.00138 0.00077 -0.00142
O2 -0.00437 0.00037 -0.00708
O3 0.01090 0.00684 -0.02124
O4 0.01115 -0.00164 -0.00718
O5 0.00049 -0.00204 -0.00104
O6 0.01051 -0.01380 -0.02012
O7 0.00320 -0.00079 0.00145
O8 -0.01907 0.03565 0.11468
O9 -0.00262 0.00857 -0.00499
O10 0.00079 -0.00459 -0.01647
O11 0.00071 -0.00376 0.00127
O12 -0.00427 0.00385 -0.00597
O13 -0.01518 0.00105 0.00813
O14 0.00315 -0.01970 0.01782
O15 -0.00100 0.00276 0.00784
O16 -0.00539 -0.00911 0.03658
O17 0.00533 -0.00583 -0.01877
O18 0.00089 0.00401 0.00258
O19 0.00075 -0.00661 0.00667
O20 0.00229 0.00160 0.00264
O21 -0.01164 0.01964 -0.01136
O22 -0.00438 -0.00399 0.00395
O23 -0.00063 -0.00057 -0.00340
O24 0.00075 0.01103 0.00420
Sb1 0.01991 0.00459 0.05667
Sb2 -0.00596 -0.00927 0.01144
Sb3 -0.01535 -0.00205 0.02220
Sb4 -0.00589 -0.04359 -0.22954
Sb5 0.01092 0.01063 -0.01083
Lu1 0.00399 0.00415 0.01301
Lu2 0.04085 0.00902 -0.02390
Lu3 -0.00653 -0.00671 -0.01522

Sb4 moved by -0.00448 -0.00335 -0.01392; energy -91634.552176
B1 -0.00091 -0.00004 -0.00365
B2 -0.00950 0.02289 -0.02643
B3 0.01673 -0.06259 -0.00752
B4 0.00769 0.00923 -0.00988
B5 -0.01156 0.03305 -0.04074
B6 0.00220 -0.00102 0.00711
B7 0.02423 -0.02417 0.00480
B8 -0.00250 -0.00282 -0.00451
O1 -0.00078 0.00086 -0.00146
O2 0.00287 0.00030 0.00900
O3 -0.00922 -0.00621 0.02071
O4 -0.01244 0.00200 0.00706
O5 0.00010 0.00109 -0.00063
O6 -0.00804 0.01189 0.01529
O7 -0.00098 0.00012 -0.00073
O8 0.02052 -0.03713 -0.12278
O9 0.00303 -0.00934 0.00396
O10 0.00006 0.00217 0.01407
O11 0.00181 0.00067 0.00118
O12 0.00514 0.00022 0.00344
O13 0.01411 -0.00339 -0.00965
O14 -0.00471 0.02189 -0.01958
O15 0.00034 -0.00063 -0.00318
O16 0.00099 0.00816 -0.03516
O17 -0.00328 0.00391 0.01883
O18 -0.00202 0.00045 0.00079
O19 -0.00034 0.00706 -0.00809
O20 -0.00080 -0.00066 -0.00556
O21 0.01327 -0.01820 0.01025
O22 0.00483 0.00037 -0.00176
O23 -0.00082 0.00542 0.00456
O24 -0.00224 -0.01199 -0.00308
Sb1 -0.02087 -0.00626 -0.05601
Sb2 0.00372 0.01179 -0.01265
Sb3 0.01658 0.00228 -0.01937
Sb4 0.00411 0.05033 0.23575
Sb5 -0.01055 -0.00745 0.01095
Lu1 -0.00488 -0.00294 -0.01161
Lu2 -0.04069 -0.00931 0.02229
Lu3 0.00483 0.00800 0.01398

Sb5 moved by 0.01500 -0.00001 -0.00001; energy -91634.552032
B1 0.01992 -0.01306 0.02524
B2 0.00330 0.00452 0.00452
B3 0.00851 0.03178 -0.04448
B4 0.00719 -0.01206 -0.00654
B5 0.00354 -0.00353 0.00460
B6 0.00271 -0.01341 -0.00773
B7 -0.00116 0.03592 -0.06133
B8 0.00614 -0.01575 0.00497
O1 0.00544 0.00126 0.00367
O2 0.00460 0.00585 -0.00463
O3 -0.00053 -0.00157 -0.00179
O4 -0.01503 -0.00519 0.02465
O5 -0.00276 0.00230 -0.00765
O6 -0.00927 -0.00572 0.01731
O7 -0.00378 0.00398 0.00107
O8 0.00237 -0.01410 0.00513
O9 -0.00941 0.00010 -0.00303
O10 0.00117 -0.00145 -0.00065
O11 0.06404 -0.02466 0.04744
O12 0.00162 0.00390 0.00425
O13 0.00117 -0.00421 -0.00096
O14 -0.03740 -0.01148 0.01116
O15 -0.01593 0.00944 0.00034
O16 0.00529 0.00917 0.00272
O17 0.01858 -0.01581 0.01121
O18 -0.00209 0.00510 -0.01036
O19 0.09671 0.01570 0.00153
O20 0.04422 -0.03806 -0.00565
O21 -0.00587 0.00524 0.00130
O22 -0.00793 0.00370 0.00010
O23 -0.00577 0.00600 0.00282
O24 -0.00333 0.00018 -0.00184
Sb1 -0.01184 -0.00023 -0.00309
Sb2 -0.01162 0.01450 0.01925
Sb3 0.01435 0.00642 -0.00449
Sb4 -0.01038 0.01696 0.01013
Sb5 -0.24692 0.03075 -0.03705
Lu1 0.00666 -0.00805 -0.01070
Lu2 0.00770 -0.01266 -0.00334
Lu3 0.07580 -0.01176 0.01190

Sb5 moved by -0.01500 0.00001 0.00001; energy -91634.551983
B1 -0.01802 0.01298 -0.03238
B2 -0.00164 -0.00184 -0.00114
B3 -0.01038 -0.03363 0.04888
B4 -0.00561 0.00899 0.00837
B5 -0.00660 0.00038 -0.00101
B6 0.00013 0.00685 0.01406
B7 0.00181 -0.03760 0.06112
B8 -0.00557 0.01309 -0.01179
O1 -0.00773 0.00049 -0.00631
O2 -0.00582 -0.00502 0.00641
O3 0.00228 0.00197 0.00124
O4 0.01343 0.00574 -0.02455
O5 0.00310 -0.00313 0.00597
O6 0.01147 0.00383 -0.02167
O7 0.00593 -0.00461 -0.00026
O8 -0.00378 0.01763 -0.00366
O9 0.00972 -0.00071 0.00216
O10 -0.00044 -0.00082 -0.00151
O11 -0.06214 0.02225 -0.04741
O12 -0.00068 0.00012 -0.00655
O13 -0.00156 0.00169 0.00000
O14 0.03564 0.01329 -0.01240
O15 0.01507 -0.00746 0.00466
O16 -0.00960 -0.01036 -0.00174
O17 -0.01696 0.01399 -0.01105
O18 0.00105 -0.00054 0.01337
O19 -0.10525 -0.01917 -0.00023
O20 -0.04249 0.04005 0.00290
O21 0.00754 -0.00377 -0.00253
O22 0.00838 -0.00720 0.00195
O23 0.00418 -0.00095 -0.00155
O24 0.00011 -0.00076 0.00174
Sb1 0.01054 -0.00142 0.00320
Sb2 0.00915 -0.01160 -0.02017
Sb3 -0.01282 -0.00606 0.00708
Sb4 0.01306 -0.01592 -0.01264
Sb5 0.25625 -0.02488 0.03646
Lu1 -0.00734 0.00907 0.01188
Lu2 -0.00731 0.01234 0.00184
Lu3 -0.07704 0.01271 -0.01276

Sb5 moved by 0.00460 0.01428 0.00000; energy -91634.552273
B1 -0.00472 0.00293 -0.01390
B2 0.00347 0.00526 0.00203
B3 0.00575 0.01692 -0.01892
B4 -0.02667 -0.00238 0.02426
B5 -0.00139 0.00082 0.00164
B6 -0.01260 0.01822 0.06516
B7 0.01388 0.02649 -0.05291
B8 -0.00227 -0.00676 -0.00499
O1 0.00297 0.01473 -0.02578
O2 0.00248 0.00107 0.00145
O3 0.00089 -0.00084 -0.00154
O4 -0.01306 -0.00311 0.02228
O5 -0.00190 -0.00420 0.00089
O6 -0.00144 -0.00487 0.00460
O7 0.01375 -0.00681 0.00049
O8 -0.00023 -0.01378 -0.00094
O9 -0.00401 0.00099 -0.00391
O10 0.00129 0.00019 0.00039
O11 0.00097 0.02812 -0.01164
O12 0.00120 0.00779 -0.00977
O13 -0.00353 -0.01100 0.00335
O14 -0.01418 0.00468 -0.00200
O15 0.00476 0.00479 0.00423
O16 0.00427 -0.01910 -0.00051
O17 0.01050 -0.01764 0.01393
O18 -0.00114 0.00622 0.00173
O19 0.04535 0.02891 -0.00093
O20 -0.02441 0.09537 -0.00431
O21 0.00330 0.00489 -0.00080
O22 -0.00024 -0.00276 0.00142
O23 0.00556 -0.01833 -0.01476
O24 -0.00080 -0.00294 0.00059
Sb1 -0.00657 0.00529 -0.01288
Sb2 0.00847 -0.00488 0.00861
Sb3 0.00355 0.01532 0.00482
Sb4 0.02301 0.05172 -0.00781
Sb5 -0.04690 -0.21422 0.02379
Lu1 -0.00704 -0.01138 0.00126
Lu2 -0.01816 0.02275 -0.01022
Lu3 0.03584 -0.01844 0.01159

Sb5 moved by -0.00460 -0.01428 0.00000; energy -91634.552244
B1 0.00638 -0.00326 0.00744
B2 -0.00194 -0.00234 0.00128
B3 -0.00753 -0.01973 0.02428
B4 0.02915 -0.00049 -0.02307
B5 -0.00161 -0.00413 0.00200
B6 0.01503 -0.02428 -0.05818
B7 -0.01373 -0.02786 0.05279
B8 0.00287 0.00456 -0.00204
O1 -0.00519 -0.01289 0.02282
O2 -0.00386 -0.00038 0.00046
O3 0.00081 0.00131 0.00099
O4 0.01156 0.00359 -0.02222
O5 0.00233 0.00339 -0.00269
O6 0.00376 0.00312 -0.00931
O7 -0.01194 0.00627 0.00039
O8 -0.00136 0.01795 0.00245
O9 0.00439 -0.00183 0.00293
O10 -0.00054 -0.00252 -0.00258
O11 0.00165 -0.03165 0.01468
O12 -0.00039 -0.00398 0.00770
O13 0.00325 0.00837 -0.00424
O14 0.01295 -0.00229 0.00017
O15 -0.00557 -0.00248 0.00056
O16 -0.00913 0.01811 0.00166
O17 -0.00878 0.01582 -0.01395
O18 0.00012 -0.00180 0.00163
O19 -0.04904 -0.02999 0.00086
O20 0.02296 -0.08655 0.00338
O21 -0.00165 -0.00328 -0.00037
O22 0.00073 -0.00096 0.00066
O23 -0.00705 0.02326 0.01596
O24 -0.00258 0.00251 -0.00078
Sb1 0.00545 -0.00702 0.01313
Sb2 -0.01085 0.00764 -0.00993
Sb3 -0.00212 -0.01508 -0.00211
Sb4 -0.02032 -0.05157 0.00536
Sb5 0.05454 0.21134 -0.02814
Lu1 0.00629 0.01253 -0.00002
Lu2 0.01838 -0.02309 0.00877
Lu3 -0.03741 0.01969 -0.01274

Sb5 moved by 0.00448 0.00335 0.01392; energy -91634.551977
B1 0.05435 -0.03580 0.02322
B2 0.00218 0.00693 0.00294
B3 -0.00764 0.00426 -0.00474
B4 -0.01270 0.00485 0.00870
B5 -0.00437 0.00178 0.00260
B6 -0.01303 0.03373 0.02841
B7 -0.01481 -0.00629 0.00095
B8 0.00605 -0.00996 0.00116
O1 0.00312 -0.00394 -0.02401
O2 0.00073 0.00451 -0.00485
O3 0.00271 -0.00082 -0.00527
O4 0.00019 -0.00035 0.00137
O5 -0.01254 0.00993 -0.01983
O6 0.00143 -0.00259 -0.00084
O7 0.00766 -0.00338 0.00120
O8 0.00044 -0.00232 0.00151
O9 -0.00480 -0.00324 -0.00171
O10 -0.00105 -0.00018 -0.00354
O11 0.06520 -0.03494 0.13197
O12 0.00210 0.00008 -0.00942
O13 -0.00043 -0.00500 0.00334
O14 -0.01424 -0.00717 0.01382
O15 -0.01827 0.01413 0.01478
O16 0.00138 -0.00221 0.01250
O17 0.00183 0.00281 -0.00350
O18 0.00445 0.00171 -0.00840
O19 0.02714 0.00729 0.01317
O20 0.00279 0.02140 0.01805
O21 0.00484 -0.00027 -0.00012
O22 -0.00197 -0.00099 0.00217
O23 0.00350 -0.01212 -0.00710
O24 -0.00115 -0.00048 0.00154
Sb1 -0.00271 -0.00908 0.01134
Sb2 0.00904 0.01696 0.04913
Sb3 0.00701 0.00185 0.01273
Sb4 0.01203 0.01685 -0.01399
Sb5 -0.09998 -0.00862 -0.23952
Lu1 -0.01287 -0.00382 0.01339
Lu2 -0.01082 0.00204 -0.01390
Lu3 0.01325 0.00246 -0.00924

Sb5 moved by -0.00448 -0.00335 -0.01392; energy -91634.551899
B1 -0.05341 0.03613 -0.03035
B2 -0.00060 -0.00417 0.00057
B3 0.00560 -0.00697 0.01043
B4 0.01462 -0.00799 -0.00688
B5 0.00144 -0.00498 0.00086
B6 0.01532 -0.03928 -0.02245
B7 0.01549 0.00498 -0.00185
B8 -0.00530 0.00724 -0.00817
O1 -0.00501 0.00530 0.02103
O2 -0.00204 -0.00368 0.00669
O3 -0.00110 0.00117 0.00482
O4 -0.00182 0.00087 -0.00117
O5 0.01303 -0.01088 0.01817
O6 0.00098 0.00076 -0.00400
O7 -0.00563 0.00282 -0.00042
O8 -0.00194 0.00634 -0.00015
O9 0.00522 0.00250 0.00066
O10 0.00183 -0.00208 0.00127
O11 -0.06902 0.03647 -0.14169
O12 -0.00135 0.00395 0.00711
O13 0.00002 0.00245 -0.00435
O14 0.01286 0.00932 -0.01524
O15 0.01779 -0.01207 -0.01019
O16 -0.00588 0.00086 -0.01169
O17 0.00006 -0.00467 0.00382
O18 -0.00552 0.00291 0.01184
O19 -0.02628 -0.00656 -0.01471
O20 -0.00146 -0.01944 -0.02085
O21 -0.00319 0.00183 -0.00098
O22 0.00238 -0.00258 0.00004
O23 -0.00497 0.01693 0.00843
O24 -0.00209 -0.00006 -0.00158
Sb1 0.00150 0.00738 -0.01120
Sb2 -0.01113 -0.01423 -0.05048
Sb3 -0.00569 -0.00149 -0.00999
Sb4 -0.00938 -0.01628 0.01140
Sb5 0.10643 0.00598 0.25280
Lu1 0.01185 0.00485 -0.01198
Lu2 0.01113 -0.00242 0.01239
Lu3 -0.01470 -0.00125 0.00804

Lu1 moved by 0.01500 -0.00001 -0.00001; energy -91634.552145
B1 0.00297 0.00348 0.00139
B2 0.01402 -0.02208 0.03797
B3 -0.00023 -0.00803 -0.00109
B4 0.01234 0.02323 -0.03683
B5 0.01539 -0.01858 0.00887
B6 -0.00900 0.02814 -0.02971
B7 -0.01478 -0.00581 0.00278
B8 0.00328 0.00548 -0.00404
O1 0.04482 0.01514 -0.02774
O2 -0.00784 -0.00281 0.00527
O3 -0.00898 0.00757 0.00317
O4 0.01723 0.00636 0.00384
O5 0.00160 -0.00552 -0.00238
O6 0.01596 -0.00630 -0.00315
O7 0.01088 -0.01520 0.01514
O8 -0.00382 0.00302 0.00016
O9 0.02024 -0.00166 0.00241
O10 0.01004 0.00710 0.00441
O11 -0.00062 -0.00082 0.00208
O12 0.03310 0.00294 -0.01472
O13 -0.00382 0.00850 -0.01383
O14 -0.00044 0.00186 0.00286
O15 0.00199 -0.00240 -0.00124
O16 -0.01484 -0.00407 0.01452
O17 0.00773 -0.00095 0.00309
O18 -0.00611 -0.00122 -0.00040
O19 0.00256 0.00122 -0.00519
O20 0.00145 -0.00242 0.01402
O21 0.00656 0.00479 -0.01076
O22 0.00190 -0.00353 0.00052
O23 0.00834 -0.01308 0.00222
O24 -0.00764 0.00690 -0.00598
Sb1 0.01000 -0.02393 -0.01342
Sb2 0.07030 -0.00656 0.01562
Sb3 -0.00526 0.01768 0.00831
Sb4 0.01534 0.00130 -0.00126
Sb5 0.00710 -0.00767 -0.01320
Lu1 -0.23299 -0.00604 0.01815
Lu2 -0.01441 0.00078 -0.00328
Lu3 -0.00435 0.01318 0.02143

Lu1 moved by -0.01500 0.00001 0.00001; energy -91634.552160
B1 -0.00174 -0.00341 -0.00794
B2 -0.01251 0.02487 -0.03401
B3 -0.00155 0.00534 0.00628
B4 -0.01046 -0.02686 0.03928
B5 -0.01827 0.01538 -0.00555
B6 0.01167 -0.03428 0.03622
B7 0.01525 0.00447 -0.00287
B8 -0.00265 -0.00802 -0.00298
O1 -0.04279 -0.01166 0.02164
O2 0.00651 0.00360 -0.00339
O3 0.01064 -0.00722 -0.00354
O4 -0.01858 -0.00588 -0.00390
O5 -0.00103 0.00445 0.00078
O6 -0.01340 0.00458 -0.00156
O7 -0.00919 0.01469 -0.01431
O8 0.00226 0.00108 0.00132
O9 -0.01928 0.00077 -0.00239
O10 -0.00758 -0.01072 -0.00623
O11 0.00318 -0.00235 0.00037
O12 -0.03727 0.00042 0.01420
O13 0.00342 -0.01115 0.01285
O14 -0.00121 0.00024 -0.00437
O15 -0.00262 0.00456 0.00593
O16 0.01046 0.00327 -0.01355
O17 -0.00588 -0.00084 -0.00291
O18 0.00500 0.00580 0.00384
O19 -0.00209 -0.00059 0.00346
O20 0.00017 0.00340 -0.01705
O21 -0.00527 -0.00309 0.00916
O22 -0.00146 -0.00007 0.00164
O23 -0.00976 0.01776 -0.00112
O24 0.00435 -0.00738 0.00591
Sb1 -0.01112 0.02218 0.01355
Sb2 -0.07314 0.00934 -0.01721
Sb3 0.00648 -0.01745 -0.00551
Sb4 -0.01259 -0.00070 -0.00133
Sb5 -0.00690 0.01084 0.01349
Lu1 0.23161 0.00765 -0.01720
Lu2 0.01456 -0.00103 0.00170
Lu3 0.00279 -0.01201 -0.02271

Lu1 moved by 0.00460 0.01428 0.00000; energy -91634.552438
B1 0.00601 0.00137 -0.00015
B2 -0.00622 -0.01748 -0.02166
B3 -0.01560 0.01564 0.03265
B4 0.02325 -0.00085 -0.01534
B5 -0.01028 0.00589 -0.00352
B6 0.00709 0.01604 -0.02689
B7 -0.02588 0.00735 0.03543
B8 0.00340 -0.00100 -0.00288
O1 0.02792 0.02397 -0.02205
O2 0.00108 -0.00086 0.00098
O3 0.00544 0.00019 -0.00289
O4 0.00579 0.02665 0.01520
O5 -0.00370 -0.00700 -0.00175
O6 -0.00438 0.00955 0.00173
O7 -0.00595 -0.01142 0.01869
O8 0.00388 -0.01271 -0.00738
O9 0.00287 0.02232 0.00632
O10 0.00562 0.01035 0.00493
O11 -0.00019 0.00037 0.00155
O12 0.00704 0.01383 -0.01065
O13 -0.00039 0.00110 0.00381
O14 0.00421 0.00350 -0.01299
O15 -0.00232 -0.00161 0.00040
O16 -0.01192 -0.00172 0.00780
O17 0.01304 -0.00936 -0.00445
O18 -0.00358 0.00461 0.00025
O19 0.00878 0.00941 -0.01438
O20 -0.00051 -0.00046 0.00995
O21 0.00572 0.01384 0.00000
O22 -0.00083 -0.00203 -0.00007
O23 0.00054 -0.01036 0.00503
O24 -0.00127 -0.00409 0.00248
Sb1 -0.01145 0.01673 -0.00221
Sb2 0.02604 -0.01082 0.01078
Sb3 0.03028 0.06703 -0.00906
Sb4 0.00229 0.00950 0.00133
Sb5 -0.00588 -0.01058 -0.00355
Lu1 -0.07849 -0.17914 0.00154
Lu2 -0.00673 0.01006 -0.01331
Lu3 0.00528 -0.00781 0.01434

Lu1 moved by -0.00460 -0.01428 0.00000; energy -91634.552423
B1 -0.00464 -0.00142 -0.00628
B2 0.00767 0.02084 0.02491
B3 0.01343 -0.01794 -0.02678
B4 -0.02169 -0.00189 0.01708
B5 0.00733 -0.00931 0.00709
B6 -0.00427 -0.02259 0.03336
B7 0.02692 -0.00902 -0.03623
B8 -0.00282 -0.00135 -0.00412
O1 -0.02831 -0.02213 0.01783
O2 -0.00232 0.00156 0.00091
O3 -0.00378 0.00027 0.00240
O4 -0.00817 -0.02985 -0.01783
O5 0.00412 0.00600 0.00006
O6 0.00632 -0.00807 -0.00544
O7 0.00804 0.01061 -0.01806
O8 -0.00534 0.01661 0.00872
O9 -0.00229 -0.02323 -0.00694
O10 -0.00428 -0.01341 -0.00718
O11 0.00266 -0.00345 0.00094
O12 -0.00674 -0.01001 0.00873
O13 -0.00001 -0.00388 -0.00461
O14 -0.00575 -0.00129 0.01120
O15 0.00164 0.00380 0.00422
O16 0.00750 0.00076 -0.00665
O17 -0.01143 0.00769 0.00464
O18 0.00248 -0.00018 0.00307
O19 -0.00846 -0.00887 0.01297
O20 0.00212 0.00153 -0.01300
O21 -0.00417 -0.01230 -0.00136
O22 0.00132 -0.00164 0.00221
O23 -0.00205 0.01521 -0.00382
O24 -0.00201 0.00369 -0.00265
Sb1 0.01036 -0.01825 0.00250
Sb2 -0.02827 0.01346 -0.01213
Sb3 -0.02891 -0.06642 0.01178
Sb4 0.00045 -0.00880 -0.00387
Sb5 0.00613 0.01376 0.00380
Lu1 0.07719 0.18086 0.00242
Lu2 0.00693 -0.01034 0.01176
Lu3 -0.00691 0.00900 -0.01565

Lu1 moved by 0.00448 0.00335 0.01392; energy -91634.552511
B1 0.00686 0.00545 -0.00318
B2 0.03716 -0.05314 0.01373
B3 -0.00746 0.01316 0.01458
B4 -0.01538 0.00187 -0.00264
B5 0.02520 -0.02864 0.00599
B6 -0.00936 -0.01427 0.01369
B7 -0.02451 0.01859 0.03183
B8 0.00196 0.00467 -0.00195
O1 -0.01023 -0.00417 0.01884
O2 -0.00222 -0.00173 0.00387
O3 -0.01136 0.00605 0.00834
O4 0.00806 0.01687 0.02529
O5 0.00047 -0.00313 0.00168
O6 -0.00043 -0.00579 0.01169
O7 0.01171 0.00875 -0.00198
O8 0.00069 -0.00545 -0.00280
O9 0.01262 0.01295 0.02692
O10 -0.00029 0.01535 0.02419
O11 -0.00234 -0.00071 -0.00084
O12 0.01096 0.00032 0.01031
O13 -0.00804 0.01534 -0.01028
O14 0.00442 -0.00250 -0.01092
O15 -0.00244 -0.00305 -0.00313
O16 -0.00015 -0.00322 -0.00166
O17 0.01478 -0.00866 0.00058
O18 -0.00584 -0.00072 0.00112
O19 0.00575 0.00168 -0.01664
O20 0.00339 0.00103 -0.00604
O21 -0.00806 0.01141 -0.00081
O22 0.00003 -0.00347 -0.00544
O23 -0.00113 0.00755 0.00167
O24 -0.01083 0.01230 -0.01261
Sb1 -0.00282 -0.00888 -0.01560
Sb2 0.00852 0.00390 -0.01417
Sb3 0.01892 0.02898 -0.02025
Sb4 0.01010 0.00027 0.01050
Sb5 -0.01012 0.00067 0.01132
Lu1 -0.05631 -0.04786 -0.17019
Lu2 -0.00370 -0.01017 0.01503
Lu3 0.01146 0.01840 0.04994

Lu1 moved by -0.00448 -0.00335 -0.01392; energy -91634.552501
B1 -0.00546 -0.00536 -0.00349
B2 -0.03484 0.05496 -0.01041
B3 0.00550 -0.01553 -0.00943
B4 0.01724 -0.00475 0.00405
B5 -0.02848 0.02563 -0.00257
B6 0.01210 0.00782 -0.00656
B7 0.02551 -0.02062 -0.03234
B8 -0.00140 -0.00709 -0.00495
O1 0.00820 0.00586 -0.02155
O2 0.00094 0.00249 -0.00206
O3 0.01320 -0.00567 -0.00895
O4 -0.01026 -0.01930 -0.02701
O5 0.00008 0.00211 -0.00321
O6 0.00284 0.00488 -0.01609
O7 -0.00955 -0.00941 0.00305
O8 -0.00223 0.00944 0.00430
O9 -0.00984 -0.01343 -0.02361
O10 0.00138 -0.01780 -0.02610
O11 0.00481 -0.00243 0.00338
O12 -0.00957 0.00364 -0.01254
O13 0.00755 -0.01779 0.00939
O14 -0.00588 0.00446 0.00934
O15 0.00171 0.00512 0.00788
O16 -0.00441 0.00228 0.00287
O17 -0.01315 0.00700 -0.00045
O18 0.00481 0.00521 0.00214
O19 -0.00550 -0.00103 0.01512
O20 -0.00172 -0.00004 0.00283
O21 0.00871 -0.00934 -0.00226
O22 0.00051 -0.00013 0.00747
O23 -0.00040 -0.00267 -0.00065
O24 0.00762 -0.01281 0.01255
Sb1 0.00165 0.00734 0.01588
Sb2 -0.01083 -0.00127 0.01293
Sb3 -0.01767 -0.02882 0.02300
Sb4 -0.00731 0.00042 -0.01312
Sb5 0.01047 0.00258 -0.01110
Lu1 0.05303 0.05122 0.16990
Lu2 0.00386 0.00990 -0.01660
Lu3 -0.01322 -0.01708 -0.05105

Lu2 moved by 0.01500 -0.00001 -0.00001; energy -91634.552271
B1 -0.01230 -0.00134 0.00176
B2 -0.00883 0.03279 -0.03309
B3 0.00032 0.00088 0.00566
B4 0.02637 -0.02060 0.01211
B5 0.00544 0.02264 -0.03453
B6 0.00633 -0.02223 0.03219
B7 0.00133 0.00032 0.00499
B8 0.00235 -0.00810 -0.00798
O1 -0.00150 0.00926 -0.01339
O2 -0.00483 0.00048 0.00662
O3 -0.01034 -0.00278 0.01384
O4 0.00196 -0.00140 -0.00263
O5 0.00065 -0.00045 -0.00628
O6 0.00380 -0.00125 -0.00409
O7 0.01979 -0.00826 0.01382
O8 -0.00570 0.00151 -0.00095
O9 0.01015 -0.01292 0.00436
O10 0.00171 -0.00128 0.01377
O11 0.00686 -0.00079 0.00417
O12 -0.00582 0.00875 -0.00801
O13 0.02535 0.01015 -0.01670
O14 -0.00505 -0.00088 -0.00239
O15 0.01846 0.00671 0.00197
O16 -0.01695 0.00493 0.00519
O17 -0.00110 0.00010 0.00023
O18 -0.00327 0.00261 0.00140
O19 0.00103 -0.00117 -0.00302
O20 0.00678 0.00790 0.00030
O21 0.01025 -0.01140 0.00968
O22 0.01718 -0.01025 -0.00159
O23 0.01447 -0.00572 -0.00327
O24 0.02530 0.00091 -0.01601
Sb1 0.00784 -0.00833 -0.01218
Sb2 0.01018 0.00227 -0.00210
Sb3 -0.00375 0.01455 0.02512
Sb4 0.08427 -0.00904 0.01812
Sb5 0.00765 -0.02008 -0.00894
Lu1 -0.01493 -0.00196 0.00187
Lu2 -0.21664 0.00571 -0.00523
Lu3 -0.00481 0.01779 0.00520

Lu2 moved by -0.01500 0.00001 0.00001; energy -91634.552269
B1 0.01334 0.00156 -0.00814
B2 0.01040 -0.02962 0.03617
B3 -0.00224 -0.00363 -0.00030
B4 -0.02429 0.01762 -0.01061
B5 -0.00849 -0.02641 0.03871
B6 -0.00386 0.01588 -0.02511
B7 -0.00064 -0.00175 -0.00524
B8 -0.00145 0.00561 0.00072
O1 -0.00067 -0.00761 0.01037
O2 0.00337 0.00018 -0.00462
O3 0.01212 0.00332 -0.01443
O4 -0.00346 0.00190 0.00257
O5 -0.00006 -0.00053 0.00457
O6 -0.00147 -0.00052 -0.00060
O7 -0.01813 0.00826 -0.01420
O8 0.00421 0.00256 0.00244
O9 -0.00971 0.01198 -0.00531
O10 -0.00097 -0.00108 -0.01590
O11 -0.00422 -0.00237 -0.00164
O12 0.00658 -0.00473 0.00574
O13 -0.02165 -0.01107 0.01377
O14 0.00345 0.00308 0.00080
O15 -0.01896 -0.00480 0.00259
O16 0.01243 -0.00590 -0.00396
O17 0.00286 -0.00192 -0.00011
O18 0.00207 0.00205 0.00204
O19 -0.00062 0.00172 0.00139
O20 -0.00401 -0.00787 -0.00303
O21 -0.00883 0.01310 -0.01089
O22 -0.01646 0.00667 0.00373
O23 -0.01557 0.01037 0.00488
O24 -0.03338 -0.00238 0.01785
Sb1 -0.00900 0.00667 0.01232
Sb2 -0.01243 0.00032 0.00073
Sb3 0.00517 -0.01424 -0.02239
Sb4 -0.08179 0.00977 -0.02085
Sb5 -0.00735 0.02317 0.00913
Lu1 0.01405 0.00305 -0.00051
Lu2 0.21658 -0.00571 0.00371
Lu3 0.00313 -0.01670 -0.00637

Lu2 moved by 0.00460 0.01428 0.00000; energy -91634.552497
B1 -0.02466 0.01958 0.03628
B2 0.00848 0.02019 -0.02633
B3 0.00470 -0.00124 0.00442
B4 -0.01311 0.00807 -0.00700
B5 0.01720 0.00142 -0.01820
B6 -0.00824 -0.01141 -0.02226
B7 0.00404 0.00276 -0.00216
B8 -0.02021 0.02147 0.03311
O1 -0.00136 -0.00073 0.00580
O2 0.00834 0.00599 -0.01520
O3 -0.00869 -0.00154 0.00844
O4 -0.00305 -0.00206 -0.00067
O5 0.00179 0.00568 -0.01857
O6 0.00042 -0.00001 -0.00390
O7 -0.00441 0.01959 -0.01285
O8 -0.00414 0.00442 0.00070
O9 -0.00069 -0.01465 0.00601
O10 -0.00009 -0.00111 0.00896
O11 0.01450 -0.01196 -0.00394
O12 0.00281 -0.00295 0.00256
O13 0.01729 0.02036 -0.01439
O14 -0.00371 -0.00336 -0.00006
O15 0.00895 0.01234 0.00345
O16 0.00298 -0.00189 -0.00341
O17 0.00166 -0.00028 0.00266
O18 0.00370 -0.01739 -0.00910
O19 -0.00350 -0.00798 0.00201
O20 0.00818 0.00607 0.00409
O21 -0.00604 -0.01014 0.01381
O22 0.00210 0.02708 0.00692
O23 0.00215 0.01900 0.01038
O24 0.00556 0.01133 -0.00900
Sb1 -0.00662 -0.01225 -0.00168
Sb2 -0.00259 0.01222 0.00351
Sb3 0.00995 -0.01252 0.01614
Sb4 0.03666 -0.01502 0.01393
Sb5 -0.00939 0.02173 -0.00295
Lu1 -0.00400 0.00967 -0.01192
Lu2 -0.06084 -0.17598 0.00814
Lu3 0.02394 0.05551 -0.00772

Lu2 moved by -0.00460 -0.01428 0.00000; energy -91634.552500
B1 0.02622 -0.01981 -0.04340
B2 -0.00662 -0.01757 0.02950
B3 -0.00671 -0.00131 0.00090
B4 0.01514 -0.01138 0.00879
B5 -0.02053 -0.00437 0.02179
B6 0.01086 0.00551 0.02895
B7 -0.00323 -0.00430 0.00194
B8 0.02061 -0.02348 -0.03967
O1 -0.00081 0.00227 -0.00867
O2 -0.00955 -0.00518 0.01689
O3 0.01045 0.00193 -0.00891
O4 0.00148 0.00258 0.00056
O5 -0.00123 -0.00670 0.01720
O6 0.00195 -0.00180 -0.00078
O7 0.00608 -0.02034 0.01332
O8 0.00268 -0.00053 0.00070
O9 0.00098 0.01391 -0.00681
O10 0.00082 -0.00115 -0.01118
O11 -0.01213 0.00891 0.00650
O12 -0.00202 0.00706 -0.00494
O13 -0.01578 -0.02254 0.01259
O14 0.00224 0.00544 -0.00147
O15 -0.01052 -0.01359 -0.00033
O16 -0.00752 0.00103 0.00453
O17 0.00005 -0.00144 -0.00251
O18 -0.00479 0.02183 0.01238
O19 0.00379 0.00860 -0.00369
O20 -0.00607 -0.00578 -0.00709
O21 0.00785 0.01164 -0.01526
O22 -0.00220 -0.02689 -0.00306
O23 -0.00360 -0.01436 -0.00915
O24 -0.00957 -0.01204 0.00931
Sb1 0.00540 0.01058 0.00187
Sb2 0.00034 -0.00955 -0.00480
Sb3 -0.00863 0.01275 -0.01358
Sb4 -0.03391 0.01573 -0.01654
Sb5 0.00978 -0.01851 0.00325
Lu1 0.00316 -0.00862 0.01328
Lu2 0.06129 0.17575 -0.00904
Lu3 -0.02573 -0.05429 0.00662

Lu2 moved by 0.00448 0.00335 0.01392; energy -91634.552334
B1 -0.01973 0.02159 0.02698
B2 -0.01103 -0.00305 0.00374
B3 0.00172 0.00241 0.00597
B4 0.03749 -0.02886 0.01254
B5 -0.01470 -0.00021 0.00135
B6 0.02626 -0.04838 0.01037
B7 0.00345 0.00204 -0.00051
B8 -0.01077 0.01658 0.01949
O1 -0.00532 0.01459 -0.00925
O2 0.00572 0.00281 -0.01193
O3 0.00262 -0.00154 -0.00234
O4 -0.00207 -0.00189 -0.00511
O5 -0.00389 0.00148 -0.01912
O6 0.00211 -0.00151 -0.00820
O7 0.01590 -0.01017 0.03859
O8 -0.00296 0.00019 -0.00060
O9 0.00185 -0.00074 0.00052
O10 0.00401 -0.00298 -0.00316
O11 0.01287 -0.00799 0.00118
O12 -0.01049 0.01375 -0.01554
O13 0.00121 -0.00189 0.01355
O14 -0.00332 -0.00119 0.00101
O15 0.00817 0.00502 0.01382
O16 -0.01833 0.00466 0.01005
O17 -0.00004 -0.00067 -0.00091
O18 0.00245 -0.00844 -0.00631
O19 0.00021 -0.00088 0.00191
O20 -0.00194 0.01488 0.01721
O21 0.00802 0.00640 -0.00087
O22 0.00410 0.01102 0.01701
O23 0.01146 0.00277 0.01890
O24 0.00109 -0.00011 0.01211
Sb1 -0.00973 -0.00150 0.01013
Sb2 0.00468 0.00246 0.01197
Sb3 0.01231 0.02007 0.05794
Sb4 0.01201 0.00474 -0.01352
Sb5 -0.00284 -0.00698 -0.01294
Lu1 -0.00684 -0.00933 0.01730
Lu2 -0.06764 -0.03103 -0.19431
Lu3 0.01197 0.02187 -0.01901

Lu2 moved by -0.00448 -0.00335 -0.01392; energy -91634.552360
B1 0.02115 -0.02199 -0.03354
B2 0.01264 0.00572 0.00005
B3 -0.00374 -0.00504 -0.00047
B4 -0.03600 0.02616 -0.01106
B5 0.01171 -0.00294 0.00195
B6 -0.02318 0.04117 -0.00399
B7 -0.00262 -0.00350 0.00012
B8 0.01137 -0.01872 -0.02652
O1 0.00308 -0.01278 0.00640
O2 -0.00698 -0.00214 0.01383
O3 -0.00099 0.00196 0.00193
O4 0.00046 0.00231 0.00511
O5 0.00443 -0.00234 0.01755
O6 0.00032 -0.00022 0.00337
O7 -0.01610 0.01184 -0.04133
O8 0.00155 0.00377 0.00193
O9 -0.00155 0.00006 -0.00159
O10 -0.00326 0.00066 0.00079
O11 -0.01042 0.00492 0.00127
O12 0.01134 -0.00978 0.01331
O13 -0.00190 -0.00088 -0.01420
O14 0.00177 0.00334 -0.00267
O15 -0.00926 -0.00461 -0.00987
O16 0.01405 -0.00561 -0.00905
O17 0.00175 -0.00108 0.00110
O18 -0.00362 0.01295 0.00970
O19 0.00015 0.00144 -0.00349
O20 0.00401 -0.01419 -0.01986
O21 -0.00627 -0.00488 -0.00014
O22 -0.00374 -0.01324 -0.01440
O23 -0.01106 0.00204 -0.01406
O24 -0.00368 -0.00034 -0.01248
Sb1 0.00857 -0.00014 -0.00996
Sb2 -0.00692 0.00022 -0.01336
Sb3 -0.01101 -0.01970 -0.05485
Sb4 -0.00938 -0.00409 0.01102
Sb5 0.00309 0.01034 0.01326
Lu1 0.00603 0.01046 -0.01597
Lu2 0.06781 0.02951 0.19233
Lu3 -0.01360 -0.02065 0.01781

Lu3 moved by 0.01500 -0.00001 -0.00001; energy -91634.552138
B1 0.01874 0.00050 -0.02829
B2 0.00223 -0.00651 -0.00508
B3 -0.00907 -0.02774 0.04101
B4 0.00251 0.00353 0.00092
B5 -0.01853 0.00092 -0.00433
B6 0.00313 0.00112 0.00765
B7 0.01397 -0.02704 0.03492
B8 0.01922 0.02267 -0.03246
O1 -0.00573 -0.00063 -0.00397
O2 -0.01103 -0.01075 0.01397
O3 0.00739 0.00300 -0.00114
O4 0.00582 0.00889 -0.01805
O5 -0.00093 -0.00306 0.00994
O6 0.01193 0.00315 -0.01718
O7 0.00349 -0.00498 -0.00131
O8 -0.00240 0.01843 -0.00428
O9 0.01785 -0.00112 -0.00589
O10 -0.00324 0.00091 0.00049
O11 -0.00989 0.00303 0.00843
O12 0.00197 0.00001 -0.00124
O13 -0.00105 0.00335 -0.00097
O14 0.03601 -0.01161 0.01844
O15 0.00806 -0.00162 0.00455
O16 -0.00457 0.00105 0.00185
O17 -0.01216 0.01140 -0.00888
O18 0.00391 0.00845 0.01300
O19 0.03592 -0.02032 0.00076
O20 -0.00474 -0.00116 -0.00366
O21 0.01959 -0.00010 0.00147
O22 0.01743 0.00150 0.00000
O23 0.00198 -0.00114 -0.00052
O24 0.00199 -0.00267 0.00213
Sb1 0.01302 -0.00234 0.00103
Sb2 0.00593 -0.01352 -0.02032
Sb3 -0.01442 -0.00386 0.00103
Sb4 0.01015 -0.01434 -0.00667
Sb5 0.07682 0.01552 -0.01284
Lu1 -0.00398 0.00813 0.01331
Lu2 -0.00392 0.02727 0.00770
Lu3 -0.23339 0.01165 -0.00550

Lu3 moved by -0.01500 0.00001 0.00001; energy -91634.552163
B1 -0.01758 -0.00030 0.02157
B2 -0.00082 0.00961 0.00851
B3 0.00703 0.02534 -0.03594
B4 -0.00059 -0.00658 0.00075
B5 0.01579 -0.00442 0.00773
B6 -0.00055 -0.00736 -0.00081
B7 -0.01312 0.02510 -0.03444
B8 -0.01854 -0.02548 0.02565
O1 0.00359 0.00229 0.00094
O2 0.00969 0.01149 -0.01204
O3 -0.00580 -0.00259 0.00070
O4 -0.00711 -0.00841 0.01784
O5 0.00150 0.00204 -0.01156
O6 -0.00960 -0.00492 0.01258
O7 -0.00150 0.00437 0.00212
O8 0.00097 -0.01449 0.00574
O9 -0.01763 0.00025 0.00476
O10 0.00407 -0.00334 -0.00284
O11 0.01244 -0.00624 -0.00581
O12 -0.00114 0.00395 -0.00099
O13 0.00073 -0.00605 0.00009
O14 -0.04197 0.01556 -0.02293
O15 -0.00832 0.00437 -0.00024
O16 0.00007 -0.00190 -0.00071
O17 0.01379 -0.01307 0.00889
O18 -0.00614 -0.00399 -0.00864
O19 -0.03049 0.01904 -0.00157
O20 0.00640 0.00205 0.00058
O21 -0.01795 0.00193 -0.00241
O22 -0.01745 -0.00593 0.00250
O23 -0.00339 0.00589 0.00159
O24 -0.00535 0.00228 -0.00230
Sb1 -0.01416 0.00069 -0.00080
Sb2 -0.00822 0.01621 0.01899
Sb3 0.01576 0.00416 0.00172
Sb4 -0.00731 0.01496 0.00411
Sb5 -0.07602 -0.01219 0.01291
Lu1 0.00318 -0.00699 -0.01188
Lu2 0.00401 -0.02741 -0.00924
Lu3 0.23176 -0.00990 0.00488

Lu3 moved by 0.00460 0.01428 0.00000; energy -91634.552590
B1 0.02727 -0.01153 -0.03713
B2 -0.00631 0.02287 0.01387
B3 -0.01138 -0.00076 -0.00297
B4 0.00614 -0.00182 0.00360
B5 -0.02504 0.03060 0.02072
B6 0.00576 0.00081 0.00829
B7 -0.01029 -0.00259 0.00149
B8 0.03595 -0.00763 -0.05363
O1 -0.00401 0.00250 -0.00503
O2 -0.01080 -0.00623 0.01817
O3 0.01394 -0.00031 -0.00883
O4 0.00514 0.00333 0.00539
O5 -0.00194 -0.00464 0.01610
O6 0.00085 -0.00156 -0.00211
O7 -0.00232 -0.00724 -0.00187
O8 0.00159 0.00152 0.00079
O9 0.00497 0.01354 0.00345
O10 0.00221 -0.00728 -0.00751
O11 -0.01145 0.00890 0.00545
O12 0.00004 0.00417 -0.00228
O13 0.00614 -0.01394 0.00108
O14 -0.00089 0.01393 -0.00563
O15 -0.00169 0.01366 0.00606
O16 -0.00442 -0.00186 0.00217
O17 0.00073 -0.00282 -0.00278
O18 -0.00090 0.02813 0.01193
O19 0.00249 0.01105 -0.00424
O20 -0.00535 0.00036 -0.00398
O21 0.00986 0.01180 -0.00016
O22 0.01058 0.03182 0.00576
O23 -0.00053 -0.00417 0.00150
O24 0.00534 -0.02055 0.00266
Sb1 0.00507 0.00946 -0.00144
Sb2 -0.00401 -0.01256 -0.00592
Sb3 -0.00514 0.01274 -0.01164
Sb4 -0.01405 0.01031 -0.00822
Sb5 0.01197 -0.00953 0.00552
Lu1 0.01050 -0.00939 0.02186
Lu2 0.01539 0.05782 0.00634
Lu3 -0.06137 -0.16294 0.00318

Lu3 moved by -0.00460 -0.01428 0.00000; energy -91634.552571
B1 -0.02571 0.01155 0.03028
B2 0.00791 -0.01979 -0.01071
B3 0.00940 -0.00221 0.00865
B4 -0.00438 -0.00110 -0.00197
B5 0.02184 -0.03362 -0.01658
B6 -0.00308 -0.00720 -0.00151
B7 0.01097 0.00131 -0.00193
B8 -0.03590 0.00568 0.04746
O1 0.00183 -0.00076 0.00203
O2 0.00958 0.00690 -0.01639
O3 -0.01216 0.00075 0.00823
O4 -0.00672 -0.00299 -0.00531
O5 0.00244 0.00361 -0.01769
O6 0.00159 -0.00015 -0.00276
O7 0.00444 0.00658 0.00281
O8 -0.00310 0.00265 0.00060
O9 -0.00450 -0.01474 -0.00534
O10 -0.00139 0.00486 0.00528
O11 0.01384 -0.01192 -0.00291
O12 0.00082 -0.00026 0.00007
O13 -0.00664 0.01131 -0.00183
O14 -0.00039 -0.01207 0.00434
O15 0.00253 -0.00928 -0.00285
O16 0.00000 0.00090 -0.00106
O17 0.00109 0.00097 0.00297
O18 -0.00052 -0.02387 -0.00835
O19 -0.00276 -0.01025 0.00260
O20 0.00691 0.00073 0.00093
O21 -0.00775 -0.00909 0.00032
O22 -0.01252 -0.03990 -0.00242
O23 -0.00096 0.00903 -0.00048
O24 -0.00842 0.01977 -0.00287
Sb1 -0.00629 -0.01111 0.00159
Sb2 0.00173 0.01509 0.00445
Sb3 0.00646 -0.01245 0.01444
Sb4 0.01669 -0.00964 0.00552
Sb5 -0.01161 0.01259 -0.00527
Lu1 -0.01128 0.01051 -0.02045
Lu2 -0.01507 -0.05819 -0.00801
Lu3 0.06112 0.16579 -0.00586

Lu3 moved by 0.00448 0.00335 0.01392; energy -91634.552560
B1 -0.01106 -0.00616 0.00659
B2 -0.01495 0.04439 0.01602
B3 0.00543 -0.02565 0.03216
B4 0.00684 -0.00356 0.00600
B5 -0.03001 0.04094 0.00424
B6 0.00819 -0.00021 0.00208
B7 0.02197 -0.01626 0.00415
B8 -0.00635 -0.02683 -0.01108
O1 -0.00475 0.00042 -0.00495
O2 -0.00041 0.00634 -0.00168
O3 0.01379 -0.00655 -0.00896
O4 -0.00981 0.01287 -0.01739
O5 0.00037 0.00208 -0.00484
O6 0.00443 0.00534 -0.01808
O7 -0.00453 -0.00307 -0.00179
O8 -0.00226 0.01457 -0.00269
O9 0.00269 0.00299 0.02195
O10 0.00426 -0.01588 -0.01772
O11 0.00571 -0.00459 0.00096
O12 -0.00339 0.00324 -0.00987
O13 0.00669 -0.01685 0.00708
O14 0.02779 -0.00885 0.03106
O15 0.00136 0.00283 0.01634
O16 -0.00283 0.00133 0.00160
O17 -0.00787 0.00540 -0.00281
O18 0.00803 0.00965 0.00650
O19 0.00105 -0.00593 0.01079
O20 -0.00202 0.00026 0.00163
O21 0.00936 -0.00071 0.01046
O22 0.00380 0.01234 0.01859
O23 -0.00239 -0.00117 -0.00086
O24 0.00795 -0.01379 0.01463
Sb1 -0.00134 0.00510 0.01122
Sb2 -0.01015 0.00389 0.02019
Sb3 -0.00589 -0.01238 0.01436
Sb4 -0.00913 -0.00433 -0.01497
Sb5 0.03162 0.01028 -0.01583
Lu1 0.02189 0.00793 0.05046
Lu2 0.00811 0.01099 -0.01520
Lu3 -0.07217 -0.03043 -0.16032

Lu3 moved by -0.00448 -0.00335 -0.01392; energy -91634.552572
B1 0.01233 0.00625 -0.01288
B2 0.01677 -0.04213 -0.01286
B3 -0.00766 0.02335 -0.02671
B4 -0.00506 0.00052 -0.00423
B5 0.02669 -0.04358 -0.00069
B6 -0.00551 -0.00605 0.00456
B7 -0.02086 0.01466 -0.00483
B8 0.00713 0.02442 0.00363
O1 0.00249 0.00122 0.00205
O2 -0.00103 -0.00570 0.00376
O3 -0.01198 0.00691 0.00841
O4 0.00808 -0.01208 0.01736
O5 0.00014 -0.00304 0.00310
O6 -0.00203 -0.00724 0.01338
O7 0.00662 0.00254 0.00255
O8 0.00083 -0.01059 0.00406
O9 -0.00166 -0.00579 -0.02652
O10 -0.00355 0.01365 0.01557
O11 -0.00316 0.00144 0.00151
O12 0.00433 0.00074 0.00759
O13 -0.00714 0.01444 -0.00814
O14 -0.03194 0.01211 -0.03374
O15 -0.00195 -0.00052 -0.01160
O16 -0.00159 -0.00226 -0.00054
O17 0.00954 -0.00719 0.00305
O18 -0.00967 -0.00496 -0.00228
O19 -0.00022 0.00630 -0.01217
O20 0.00365 0.00079 -0.00457
O21 -0.00692 0.00417 -0.00931
O22 -0.00332 -0.01587 -0.01620
O23 0.00093 0.00594 0.00199
O24 -0.01114 0.01315 -0.01458
Sb1 0.00027 -0.00682 -0.01112
Sb2 0.00777 -0.00135 -0.02162
Sb3 0.00724 0.01266 -0.01161
Sb4 0.01193 0.00497 0.01240
Sb5 -0.03143 -0.00714 0.01605
Lu1 -0.02262 -0.00687 -0.04913
Lu2 -0.00796 -0.01120 0.01367
Lu3 0.07167 0.03018 0.16065
```

The force constants are Φ(iα, jβ) = −ΔF(jβ)/Δu(iα), with the forces at rest taken off. In the first cell the force on B1 changes by -0.59512 eV/Å along its shift, so its spring that way is 0.59512/0.015 = 39.675 eV/Å² from this one sense. The two senses are averaged, and symmetry supplies the other atoms.

An exact Φ is symmetric, and each row sums to zero over the atoms, since moving the whole crystal costs nothing. The raw one is asymmetric by 0.0016 eV/Å² in root mean square and 0.02 at most, and its sums miss zero by up to 0.00089. Both faults were taken out. That repair, weighted by the masses and applied to a mode's eigenvector, measures the mode's noise, which is taken as no less than the root-mean-square asymmetry divided by the mode's mean mass, weighted by the squared displacements. For the lowest mode its size is 0.000296 eV/Å²/amu, which is worth 521.47 × √0.000296 = 9.0 cm⁻¹. A mode whose frequency is under its own noise can't be told from zero.

Each site's own block of Φ gives the springs that hold it when all other atoms stand still, and the frequencies at which it would rattle alone:

| Site | Atoms | Principal springs (eV/Å²) | Lone frequencies (cm⁻¹) |
| --- | --- | --- | --- |
| B1 | 1 | 15.68 43.14 53.10 | 628 1042 1156 |
| B2 | 1 | 16.07 42.00 57.53 | 636 1028 1203 |
| B3 | 1 | 15.60 43.02 55.59 | 626 1040 1183 |
| B4 | 1 | 15.41 40.46 54.60 | 623 1009 1172 |
| B5 | 1 | 17.12 43.57 52.59 | 656 1047 1150 |
| B6 | 1 | 14.33 43.62 60.44 | 600 1048 1233 |
| B7 | 1 | 16.17 44.45 56.24 | 638 1057 1189 |
| B8 | 1 | 14.93 45.22 54.96 | 613 1067 1176 |
| O1 | 1 | 6.23 9.25 49.03 | 325 396 913 |
| O2 | 1 | 4.91 7.75 43.90 | 289 363 864 |
| O3 | 1 | 4.56 14.93 37.69 | 279 504 800 |
| O4 | 1 | 7.28 8.39 44.63 | 352 378 871 |
| O5 | 1 | 4.04 15.58 37.83 | 262 515 802 |
| O6 | 1 | 5.50 15.28 35.29 | 306 510 774 |
| O7 | 1 | 5.07 9.36 46.70 | 293 399 891 |
| O8 | 1 | 3.93 15.64 38.97 | 258 516 814 |
| O9 | 1 | 5.46 13.43 43.04 | 305 478 855 |
| O10 | 1 | 4.51 17.28 35.58 | 277 542 778 |
| O11 | 1 | 4.53 15.78 37.35 | 278 518 797 |
| O12 | 1 | 4.39 18.64 33.63 | 273 563 756 |
| O13 | 1 | 6.04 9.00 41.85 | 320 391 843 |
| O14 | 1 | 5.68 9.19 44.97 | 311 395 874 |
| O15 | 1 | 8.74 9.30 42.73 | 385 397 852 |
| O16 | 1 | 5.01 13.45 37.01 | 292 478 793 |
| O17 | 1 | 4.36 14.24 41.84 | 272 492 843 |
| O18 | 1 | 4.73 16.29 38.94 | 284 526 814 |
| O19 | 1 | 5.62 18.89 35.03 | 309 567 772 |
| O20 | 1 | 5.32 17.68 38.59 | 301 548 810 |
| O21 | 1 | 7.18 9.46 43.07 | 349 401 856 |
| O22 | 1 | 4.81 14.05 44.98 | 286 489 874 |
| O23 | 1 | 4.59 16.69 38.54 | 279 533 809 |
| O24 | 1 | 4.72 16.11 35.19 | 283 523 773 |
| Sb1 | 1 | 13.99 17.15 20.38 | 177 196 213 |
| Sb2 | 1 | 13.56 13.87 20.88 | 174 176 216 |
| Sb3 | 1 | 12.63 15.77 18.63 | 168 188 204 |
| Sb4 | 1 | 9.99 15.04 20.81 | 149 183 216 |
| Sb5 | 1 | 13.70 14.73 21.37 | 175 181 218 |
| Lu1 | 1 | 11.70 12.83 15.92 | 135 141 157 |
| Lu2 | 1 | 12.14 13.91 14.78 | 137 147 152 |
| Lu3 | 1 | 11.19 11.90 15.68 | 132 136 156 |

### The modes

Dividing Φ by the square roots of the two masses gives the dynamical matrix, whose eigenvalues are the squared frequencies. Three are the crystal's rigid translations, which leaves 117 optical modes. The matrix was first split by the point group's representations, so that each mode has a label however close two frequencies lie. By symmetry the optical modes are 117A, allowed in both Raman and infrared spectra.

For the highest mode the eigenvalue is 7.5128 eV/Å²/amu, and 521.47 × √7.5128 = 1429.3 cm⁻¹. These are transverse frequencies, without the field of a long polar wave. The number of atoms that take part is the inverse of the sum of the squares of their shares of the kinetic energy.

| Mode | cm⁻¹ | THz | Symmetry | Allowed in | Atoms taking part | Kinetic energy and motion |
| --- | --- | --- | --- | --- | --- | --- |
| 1 | 47.5 | 1.42 | A | Raman and infrared | 9.8 | Lu 40%, Sb 29%, O 28% |
| 2 | 63.4 | 1.90 | A | Raman and infrared | 6.5 | Lu 39%, Sb 36%, O 22% |
| 3 | 68.5 | 2.05 | A | Raman and infrared | 7.4 | Sb 59%, O 22%, Lu 17% |
| 4 | 75.7 | 2.27 | A | Raman and infrared | 7.9 | Lu 42%, Sb 42% |
| 5 | 81.0 | 2.43 | A | Raman and infrared | 9.2 | Sb 53%, Lu 27%, O 17% |
| 6 | 85.3 | 2.56 | A | Raman and infrared | 8.3 | Sb 58%, Lu 27% |
| 7 | 88.8 | 2.66 | A | Raman and infrared | 9.7 | Lu 49%, Sb 26%, O 21% |
| 8 | 95.9 | 2.87 | A | Raman and infrared | 11.3 | Sb 47%, Lu 28%, O 21% |
| 9 | 102.0 | 3.06 | A | Raman and infrared | 13.9 | Sb 42%, Lu 28%, O 26% |
| 10 | 106.6 | 3.20 | A | Raman and infrared | 9.6 | Sb 45%, Lu 27%, O 25% |
| 11 | 109.0 | 3.27 | A | Raman and infrared | 9.4 | Sb 44%, O 28%, Lu 26% |
| 12 | 112.8 | 3.38 | A | Raman and infrared | 11.1 | Sb 43%, Lu 31%, O 23% |
| 13 | 116.7 | 3.50 | A | Raman and infrared | 11.5 | Sb 44%, Lu 28%, O 25% |
| 14 | 119.6 | 3.59 | A | Raman and infrared | 9.9 | Sb 53%, Lu 24%, O 20% |
| 15 | 126.8 | 3.80 | A | Raman and infrared | 8.3 | Lu 55%, Sb 24%, O 19% |
| 16 | 129.9 | 3.89 | A | Raman and infrared | 12.7 | Sb 42%, O 41% |
| 17 | 131.3 | 3.94 | A | Raman and infrared | 13.1 | Sb 41%, O 28%, Lu 28% |
| 18 | 136.1 | 4.08 | A | Raman and infrared | 13.5 | Sb 46%, O 32%, Lu 18% |
| 19 | 145.4 | 4.36 | A | Raman and infrared | 16.4 | O 39%, Sb 36%, Lu 21% |
| 20 | 151.4 | 4.54 | A | Raman and infrared | 11.5 | O 59%, Sb 30% |
| 21 | 155.2 | 4.65 | A | Raman and infrared | 15.7 | Sb 44%, O 34%, Lu 20% |
| 22 | 160.9 | 4.82 | A | Raman and infrared | 13.4 | O 64%, Sb 20% |
| 23 | 164.9 | 4.94 | A | Raman and infrared | 16.2 | O 45%, Sb 35% |
| 24 | 165.6 | 4.96 | A | Raman and infrared | 16.7 | O 65% |
| 25 | 170.5 | 5.11 | A | Raman and infrared | 17.5 | O 56%, Sb 32% |
| 26 | 176.2 | 5.28 | A | Raman and infrared | 14.8 | O 59%, Sb 24% |
| 27 | 179.7 | 5.39 | A | Raman and infrared | 19.8 | O 48%, Sb 35% |
| 28 | 182.8 | 5.48 | A | Raman and infrared | 19.0 | O 80% |
| 29 | 186.8 | 5.60 | A | Raman and infrared | 21.9 | O 57%, Sb 23% |
| 30 | 190.1 | 5.70 | A | Raman and infrared | 17.3 | O 65%, Sb 20% |
| 31 | 194.5 | 5.83 | A | Raman and infrared | 13.3 | O 75% |
| 32 | 198.8 | 5.96 | A | Raman and infrared | 21.2 | O 77% |
| 33 | 204.8 | 6.14 | A | Raman and infrared | 20.2 | O 82% |
| 34 | 206.5 | 6.19 | A | Raman and infrared | 15.9 | O 77% |
| 35 | 211.1 | 6.33 | A | Raman and infrared | 16.0 | O 81% |
| 36 | 213.2 | 6.39 | A | Raman and infrared | 18.3 | O 82% |
| 37 | 216.6 | 6.49 | A | Raman and infrared | 19.4 | O 75% |
| 38 | 225.6 | 6.76 | A | Raman and infrared | 13.9 | O 72% |
| 39 | 231.3 | 6.93 | A | Raman and infrared | 20.1 | O 80% |
| 40 | 232.6 | 6.97 | A | Raman and infrared | 16.6 | O 84% |
| 41 | 239.0 | 7.17 | A | Raman and infrared | 21.2 | O 81% |
| 42 | 243.2 | 7.29 | A | Raman and infrared | 15.9 | O 85% |
| 43 | 247.7 | 7.43 | A | Raman and infrared | 20.1 | O 83% |
| 44 | 253.3 | 7.59 | A | Raman and infrared | 18.9 | O 76% |
| 45 | 257.0 | 7.71 | A | Raman and infrared | 12.4 | O 82% |
| 46 | 259.4 | 7.78 | A | Raman and infrared | 16.0 | O 81% |
| 47 | 268.7 | 8.05 | A | Raman and infrared | 8.7 | O 86% |
| 48 | 273.0 | 8.19 | A | Raman and infrared | 19.0 | O 84%; turns BO₃ groups |
| 49 | 279.0 | 8.36 | A | Raman and infrared | 11.7 | O 84%; turns BO₃ groups |
| 50 | 284.1 | 8.52 | A | Raman and infrared | 14.4 | O 84%; turns BO₃ groups |
| 51 | 289.6 | 8.68 | A | Raman and infrared | 14.3 | O 85% |
| 52 | 302.3 | 9.06 | A | Raman and infrared | 15.4 | O 82% |
| 53 | 305.6 | 9.16 | A | Raman and infrared | 10.6 | O 85%; turns BO₃ groups |
| 54 | 315.6 | 9.46 | A | Raman and infrared | 4.9 | O 90%; turns BO₃ groups |
| 55 | 335.6 | 10.06 | A | Raman and infrared | 12.0 | O 81% |
| 56 | 335.9 | 10.07 | A | Raman and infrared | 6.3 | O 86%; turns BO₃ groups |
| 57 | 338.3 | 10.14 | A | Raman and infrared | 13.6 | O 83% |
| 58 | 344.0 | 10.31 | A | Raman and infrared | 18.7 | O 81% |
| 59 | 360.1 | 10.79 | A | Raman and infrared | 16.0 | O 85%; turns BO₃ groups |
| 60 | 362.8 | 10.88 | A | Raman and infrared | 9.2 | O 82% |
| 61 | 369.2 | 11.07 | A | Raman and infrared | 9.5 | O 80% |
| 62 | 390.4 | 11.70 | A | Raman and infrared | 13.1 | O 85% |
| 63 | 401.8 | 12.04 | A | Raman and infrared | 11.1 | O 78% |
| 64 | 406.0 | 12.17 | A | Raman and infrared | 12.5 | O 83% |
| 65 | 431.0 | 12.92 | A | Raman and infrared | 13.2 | O 80%; stretches Sb–O |
| 66 | 445.4 | 13.35 | A | Raman and infrared | 10.5 | O 81%; stretches Sb–O |
| 67 | 451.1 | 13.52 | A | Raman and infrared | 8.8 | O 77%, B 16% |
| 68 | 466.0 | 13.97 | A | Raman and infrared | 15.9 | O 76%, B 16% |
| 69 | 497.4 | 14.91 | A | Raman and infrared | 6.4 | O 79%; stretches Sb–O |
| 70 | 546.7 | 16.39 | A | Raman and infrared | 4.9 | O 91%; bends BO₃ groups |
| 71 | 561.4 | 16.83 | A | Raman and infrared | 5.7 | O 90%; bends BO₃ groups |
| 72 | 563.7 | 16.90 | A | Raman and infrared | 9.9 | O 92%; bends BO₃ groups |
| 73 | 568.2 | 17.03 | A | Raman and infrared | 6.3 | O 91%; bends BO₃ groups |
| 74 | 580.7 | 17.41 | A | Raman and infrared | 9.0 | O 91%; bends BO₃ groups |
| 75 | 585.5 | 17.55 | A | Raman and infrared | 11.5 | O 90%; bends BO₃ groups |
| 76 | 586.4 | 17.58 | A | Raman and infrared | 7.8 | O 89%; bends BO₃ groups |
| 77 | 594.5 | 17.82 | A | Raman and infrared | 11.5 | O 89%; bends BO₃ groups |
| 78 | 648.8 | 19.45 | A | Raman and infrared | 8.7 | O 90%; bends BO₃ groups |
| 79 | 656.2 | 19.67 | A | Raman and infrared | 13.5 | O 80%, B 19%; bends BO₃ groups |
| 80 | 660.0 | 19.79 | A | Raman and infrared | 8.6 | O 64%, B 36%; bends BO₃ groups |
| 81 | 662.3 | 19.86 | A | Raman and infrared | 10.6 | O 83%, B 16%; bends BO₃ groups |
| 82 | 669.6 | 20.08 | A | Raman and infrared | 10.2 | O 71%, B 28%; bends BO₃ groups |
| 83 | 670.2 | 20.09 | A | Raman and infrared | 16.4 | O 74%, B 25%; bends BO₃ groups |
| 84 | 679.6 | 20.37 | A | Raman and infrared | 5.0 | B 59%, O 40%; bends BO₃ groups |
| 85 | 687.9 | 20.62 | A | Raman and infrared | 8.5 | O 76%, B 22%; bends BO₃ groups |
| 86 | 695.2 | 20.84 | A | Raman and infrared | 3.2 | B 70%, O 29%; bends BO₃ groups |
| 87 | 702.7 | 21.07 | A | Raman and infrared | 2.8 | B 66%, O 34%; bends BO₃ groups |
| 88 | 706.1 | 21.17 | A | Raman and infrared | 6.1 | B 51%, O 48%; bends BO₃ groups |
| 89 | 711.7 | 21.34 | A | Raman and infrared | 14.7 | O 53%, B 46%; bends BO₃ groups |
| 90 | 714.5 | 21.42 | A | Raman and infrared | 13.8 | O 53%, B 46%; bends BO₃ groups |
| 91 | 723.6 | 21.69 | A | Raman and infrared | 5.9 | O 56%, B 44%; bends BO₃ groups |
| 92 | 725.3 | 21.74 | A | Raman and infrared | 7.8 | B 55%, O 45%; bends BO₃ groups |
| 93 | 732.6 | 21.96 | A | Raman and infrared | 3.2 | B 64%, O 35%; bends BO₃ groups |
| 94 | 925.4 | 27.74 | A | Raman and infrared | 6.2 | O 97%; stretches B–O symmetrically |
| 95 | 930.2 | 27.89 | A | Raman and infrared | 6.4 | O 98%; stretches B–O symmetrically |
| 96 | 933.7 | 27.99 | A | Raman and infrared | 4.4 | O 98%; stretches B–O symmetrically |
| 97 | 936.9 | 28.09 | A | Raman and infrared | 5.6 | O 97%; stretches B–O symmetrically |
| 98 | 937.9 | 28.12 | A | Raman and infrared | 7.0 | O 98%; stretches B–O symmetrically |
| 99 | 943.2 | 28.28 | A | Raman and infrared | 4.0 | O 98%; stretches B–O symmetrically |
| 100 | 956.4 | 28.67 | A | Raman and infrared | 3.3 | O 98%; stretches B–O symmetrically |
| 101 | 973.4 | 29.18 | A | Raman and infrared | 3.3 | O 98%; stretches B–O symmetrically |
| 102 | 1125.2 | 33.73 | A | Raman and infrared | 2.4 | B 75%, O 25%; stretches B–O out of phase |
| 103 | 1154.4 | 34.61 | A | Raman and infrared | 3.2 | B 75%, O 25%; stretches B–O out of phase |
| 104 | 1162.4 | 34.85 | A | Raman and infrared | 5.4 | B 73%, O 27%; stretches B–O out of phase |
| 105 | 1174.3 | 35.20 | A | Raman and infrared | 7.8 | B 72%, O 28%; stretches B–O out of phase |
| 106 | 1191.6 | 35.72 | A | Raman and infrared | 10.1 | B 72%, O 28%; stretches B–O out of phase |
| 107 | 1201.8 | 36.03 | A | Raman and infrared | 7.5 | B 73%, O 27%; stretches B–O out of phase |
| 108 | 1223.2 | 36.67 | A | Raman and infrared | 12.6 | B 73%, O 27%; stretches B–O out of phase |
| 109 | 1243.3 | 37.27 | A | Raman and infrared | 6.0 | B 72%, O 28%; stretches B–O out of phase |
| 110 | 1316.0 | 39.45 | A | Raman and infrared | 4.7 | B 73%, O 27%; stretches B–O out of phase |
| 111 | 1323.8 | 39.69 | A | Raman and infrared | 5.0 | B 73%, O 27%; stretches B–O out of phase |
| 112 | 1333.9 | 39.99 | A | Raman and infrared | 7.4 | B 73%, O 27%; stretches B–O out of phase |
| 113 | 1354.1 | 40.60 | A | Raman and infrared | 5.2 | B 73%, O 27%; stretches B–O out of phase |
| 114 | 1366.2 | 40.96 | A | Raman and infrared | 5.8 | B 73%, O 27%; stretches B–O out of phase |
| 115 | 1379.1 | 41.34 | A | Raman and infrared | 5.4 | B 73%, O 27%; stretches B–O out of phase |
| 116 | 1394.3 | 41.80 | A | Raman and infrared | 8.6 | B 72%, O 28%; stretches B–O out of phase |
| 117 | 1429.3 | 42.85 | A | Raman and infrared | 2.4 | B 72%, O 28%; stretches B–O out of phase |

The eigenvectors of the lowest and highest modes follow, weighted by mass and of unit length, with one partner of any degenerate set:

| Atom | 47 cm⁻¹ (A) | 63 cm⁻¹ (A) | 68 cm⁻¹ (A) | 1394 cm⁻¹ (A) | 1429 cm⁻¹ (A) |
| --- | --- | --- | --- | --- | --- |
| B1 | -0.002 0.040 0.019 | -0.001 -0.025 -0.005 | 0.045 -0.066 0.010 | -0.139 0.039 0.142 | 0.040 -0.024 -0.069 |
| B2 | -0.109 -0.036 -0.011 | -0.030 0.027 0.004 | -0.020 0.016 0.006 | -0.140 0.339 -0.077 | -0.058 0.182 -0.131 |
| B3 | 0.047 0.035 0.008 | 0.057 0.023 0.062 | -0.084 0.004 0.005 | 0.028 -0.140 0.046 | 0.013 -0.036 -0.029 |
| B4 | 0.025 -0.038 0.026 | -0.007 0.030 -0.035 | -0.020 -0.023 -0.005 | 0.278 -0.134 -0.009 | -0.052 0.081 -0.066 |
| B5 | -0.033 0.004 0.024 | -0.039 0.039 -0.029 | -0.010 0.027 -0.030 | 0.191 -0.160 0.000 | 0.007 -0.063 0.065 |
| B6 | 0.098 0.037 0.009 | -0.012 -0.040 -0.044 | 0.036 -0.017 -0.023 | -0.039 0.081 -0.032 | 0.121 -0.533 0.563 |
| B7 | -0.020 0.006 -0.028 | 0.033 0.065 -0.043 | 0.022 0.043 -0.012 | -0.410 0.171 0.223 | -0.061 0.034 0.065 |
| B8 | -0.031 -0.011 -0.011 | -0.024 -0.026 0.036 | 0.054 0.011 0.029 | 0.178 -0.008 -0.275 | -0.044 0.065 0.084 |
| O1 | 0.151 0.076 0.042 | -0.050 -0.058 -0.057 | 0.022 -0.053 -0.058 | 0.024 -0.036 0.030 | -0.053 0.308 -0.316 |
| O2 | -0.091 0.043 -0.010 | -0.021 -0.043 0.047 | 0.088 0.019 0.059 | -0.070 -0.052 0.082 | 0.009 0.000 -0.015 |
| O3 | -0.028 -0.059 0.046 | -0.071 0.033 -0.060 | 0.040 0.022 0.022 | -0.045 0.017 0.028 | 0.015 0.012 -0.020 |
| O4 | -0.054 0.104 -0.088 | -0.045 0.154 -0.168 | 0.037 0.018 0.001 | 0.187 -0.059 -0.164 | 0.029 -0.024 -0.039 |
| O5 | 0.007 0.195 0.070 | -0.060 -0.110 -0.029 | 0.007 -0.217 -0.023 | 0.016 0.009 -0.038 | -0.004 0.006 0.017 |
| O6 | 0.066 0.061 0.004 | -0.001 0.016 0.032 | -0.043 0.000 0.025 | -0.017 0.013 0.012 | -0.006 0.020 0.016 |
| O7 | -0.062 -0.168 0.049 | 0.002 0.049 -0.061 | -0.062 -0.061 0.064 | -0.147 0.087 -0.026 | 0.047 -0.045 0.024 |
| O8 | 0.049 0.038 0.008 | 0.042 0.017 0.044 | -0.199 -0.019 -0.027 | -0.027 0.065 0.009 | -0.003 0.020 0.008 |
| O9 | -0.104 -0.031 -0.005 | -0.007 0.037 0.011 | -0.060 0.004 -0.003 | 0.070 -0.156 -0.028 | 0.026 -0.069 0.009 |
| O10 | -0.136 -0.022 -0.024 | -0.058 0.023 0.000 | 0.037 0.034 0.018 | 0.027 -0.036 -0.014 | 0.004 -0.018 0.034 |
| O11 | -0.002 0.028 -0.037 | 0.046 0.027 -0.041 | 0.079 -0.028 0.037 | 0.040 -0.018 -0.003 | -0.010 0.016 0.017 |
| O12 | 0.093 -0.026 0.042 | -0.036 0.060 -0.022 | 0.055 -0.014 0.000 | -0.028 0.013 -0.006 | 0.007 -0.026 0.035 |
| O13 | -0.107 -0.045 -0.031 | -0.042 0.020 -0.010 | -0.027 0.023 0.022 | 0.045 -0.101 0.085 | 0.013 -0.075 0.080 |
| O14 | 0.038 0.036 0.004 | 0.130 0.037 0.083 | -0.049 0.013 0.020 | -0.015 0.049 -0.045 | -0.002 0.006 0.005 |
| O15 | -0.003 -0.061 0.053 | 0.034 -0.005 0.014 | 0.047 -0.025 -0.007 | 0.071 -0.019 -0.077 | -0.019 0.020 0.036 |
| O16 | 0.009 0.033 0.014 | 0.005 0.035 -0.027 | -0.089 0.003 -0.092 | -0.066 -0.002 0.035 | -0.008 -0.011 0.018 |
| O17 | -0.092 -0.059 0.025 | -0.004 0.044 0.043 | 0.080 0.112 -0.035 | 0.130 -0.091 0.013 | 0.015 -0.018 -0.008 |
| O18 | 0.050 -0.012 -0.004 | -0.019 -0.033 0.047 | 0.065 0.012 0.026 | -0.022 0.010 0.025 | 0.003 -0.031 -0.015 |
| O19 | 0.038 -0.014 -0.052 | 0.123 0.006 -0.099 | -0.004 0.030 -0.023 | 0.030 -0.008 -0.016 | 0.004 0.002 -0.016 |
| O20 | 0.030 -0.013 0.012 | 0.075 0.000 -0.046 | 0.078 0.011 -0.027 | 0.017 -0.009 -0.006 | -0.001 0.016 -0.138 |
| O21 | 0.032 0.075 0.002 | -0.041 0.061 -0.015 | 0.025 0.056 -0.051 | -0.101 0.097 -0.008 | -0.021 0.030 -0.018 |
| O22 | -0.055 -0.044 -0.007 | -0.038 -0.031 0.036 | 0.023 0.000 0.019 | -0.082 0.056 0.127 | 0.027 -0.038 -0.048 |
| O23 | 0.101 0.039 -0.001 | -0.062 -0.065 -0.038 | 0.021 -0.034 0.013 | 0.018 -0.028 -0.001 | -0.037 0.115 -0.021 |
| O24 | -0.077 0.013 0.037 | -0.024 0.062 -0.025 | -0.070 0.008 -0.040 | -0.029 0.029 -0.020 | 0.000 0.026 -0.033 |
| Sb1 | -0.192 -0.035 0.076 | -0.124 0.076 0.116 | 0.133 0.151 -0.110 | -0.002 0.004 0.003 | -0.001 0.002 0.001 |
| Sb2 | 0.142 -0.284 0.106 | -0.157 0.136 -0.036 | 0.180 0.084 0.088 | 0.002 -0.001 -0.003 | -0.011 -0.003 -0.002 |
| Sb3 | -0.014 0.302 -0.074 | -0.130 -0.266 -0.122 | 0.178 -0.307 0.146 | 0.006 0.008 -0.003 | 0.001 0.000 0.007 |
| Sb4 | -0.017 0.065 -0.001 | 0.049 0.182 0.055 | -0.486 0.179 -0.156 | 0.006 -0.005 -0.003 | 0.006 0.002 -0.002 |
| Sb5 | 0.082 -0.006 -0.149 | 0.314 0.049 -0.201 | 0.179 -0.062 0.126 | 0.002 0.007 -0.001 | 0.002 -0.008 0.002 |
| Lu1 | 0.149 0.354 -0.287 | -0.135 0.005 0.015 | 0.087 0.059 -0.184 | -0.002 -0.004 0.003 | 0.007 0.002 -0.002 |
| Lu2 | -0.114 -0.274 0.209 | -0.056 -0.031 -0.188 | -0.259 -0.140 0.164 | -0.005 0.001 0.000 | -0.007 0.004 -0.005 |
| Lu3 | 0.014 -0.180 0.057 | 0.272 -0.248 0.447 | -0.018 0.071 -0.035 | 0.000 -0.004 0.000 | 0.000 0.000 0.001 |

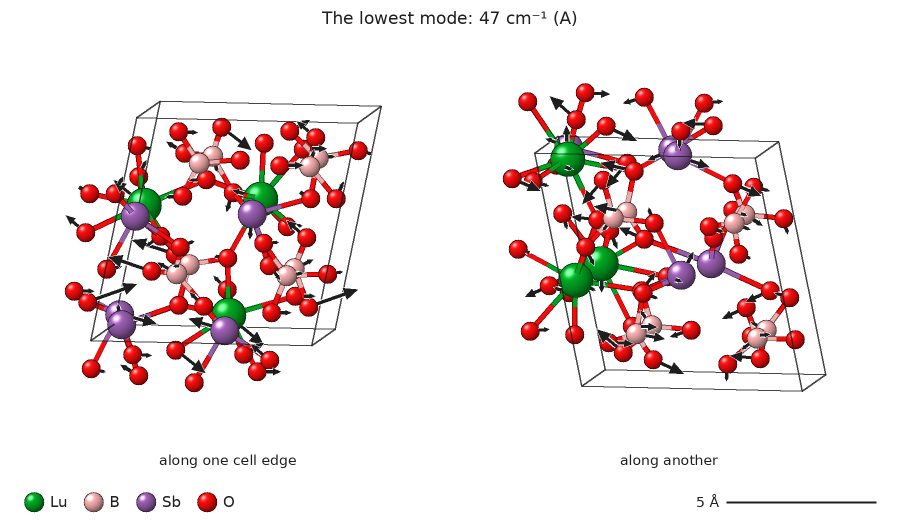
The lowest mode of polymorph S11 of Lu3B8Sb5O24, at 47 cm⁻¹ (A). Its kinetic energy and motion: Lu 40%, Sb 29%, O 28%. The arrows give the atoms' displacements, much enlarged and seen along two edges of the cell. Those under 15% of the largest are left out.

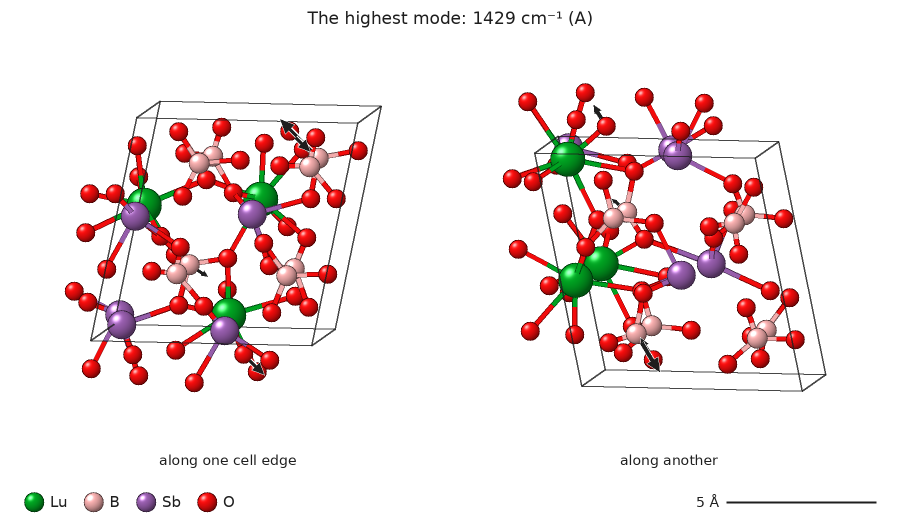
The highest mode of polymorph S11 of Lu3B8Sb5O24, at 1429 cm⁻¹ (A). Its kinetic energy and motion: B 72%, O 28%; stretches B–O out of phase. The arrows give the atoms' displacements, much enlarged and seen along two edges of the cell. Those under 15% of the largest are left out.

### Convergence and error bars

To test the settings, a mode was frozen in, by 0.03 Å for the atom that moves most, in both senses. The table has its normal coordinate Q in Å √amu, and the returned forces projected on it, in eV/(Å √amu). The frequency is 521.47 times the root of (F₋ − F₊)/2Q.

| Mode | k-mesh | Cutoff (eV) | Q | F₊ | F₋ | cm⁻¹ |
| --- | --- | --- | --- | --- | --- | --- |
| 253 cm⁻¹ (A) | 3×3×3 | 500 | 0.32862 | -0.076989 | 0.078107 | 253.32 |
| 253 cm⁻¹ (A) | 5×5×5 | 500 | 0.32862 | -0.076988 | 0.078107 | 253.32 |
| 253 cm⁻¹ (A) | 3×3×3 | 650 | 0.32862 | -0.076977 | 0.078112 | 253.31 |
| 1429 cm⁻¹ (A) | 3×3×3 | 500 | 0.12567 | -0.876238 | 1.025213 | 1434.31 |
| 1429 cm⁻¹ (A) | 5×5×5 | 500 | 0.12567 | -0.876243 | 1.025210 | 1434.31 |
| 1429 cm⁻¹ (A) | 3×3×3 | 650 | 0.12567 | -0.876181 | 1.025296 | 1434.32 |

So the mode at 253 cm⁻¹ (A) moves by 0.00 for the finer mesh, 0.00 for the higher cutoff, 0.03 for freezing the mode in place of single atoms and 0.17 for the noise in the force constants, which add in quadrature to ±0.2 cm⁻¹.

So the mode at 1429 cm⁻¹ (A) moves by 0.00 for the finer mesh, 0.01 for the higher cutoff, 4.99 for freezing the mode in place of single atoms and 0.09 for the noise in the force constants, which add in quadrature to ±5.0 cm⁻¹.

A frozen mode moves its atoms further than the force constants' step does, so in a stiff bond the change from freezing it is largely that longer step's anharmonicity, and overstates the error.

The error bars are numerical, and rounded up. They leave out the functional's own error, which is usually the larger, and all effects of temperature.

### Against the learned potential

The search for structures calculated the same modes in its learned interatomic potential, which is neither PET-MAD nor PET-OMat, and returned the frequencies in the last column.

| Place | DFT (cm⁻¹) | Potential (cm⁻¹) |
| --- | --- | --- |
| 1 | 47 | 48 |
| 2 | 63 | 62 |
| 3 | 68 | 72 |
| 4 | 76 | 79 |
| 5 | 81 | 82 |
| 6 | 85 | 87 |
| 7 | 89 | 89 |
| 8 | 96 | 97 |
| 9 | 102 | 102 |
| 10 | 107 | 108 |
| 11 | 109 | 110 |
| 12 | 113 | 114 |
| 13 | 117 | 117 |
| 14 | 120 | 120 |
| 15 | 127 | 128 |
| 16 | 130 | 131 |
| 17 | 131 | 134 |
| 18 | 136 | 138 |
| 19 | 145 | 147 |
| 20 | 151 | 154 |
| 21 | 155 | 156 |
| 22 | 161 | 161 |
| 23 | 165 | 165 |
| 24 | 166 | 168 |
| 25 | 171 | 173 |
| 26 | 176 | 180 |
| 27 | 180 | 182 |
| 28 | 183 | 185 |
| 29 | 187 | 189 |
| 30 | 190 | 194 |
| 31 | 194 | 200 |
| 32 | 199 | 203 |
| 33 | 205 | 209 |
| 34 | 206 | 211 |
| 35 | 211 | 216 |
| 36 | 213 | 217 |
| 37 | 217 | 224 |
| 38 | 226 | 229 |
| 39 | 231 | 234 |
| 40 | 233 | 238 |
| 41 | 239 | 246 |
| 42 | 243 | 249 |
| 43 | 248 | 252 |
| 44 | 253 | 262 |
| 45 | 257 | 265 |
| 46 | 259 | 265 |
| 47 | 269 | 271 |
| 48 | 273 | 279 |
| 49 | 279 | 285 |
| 50 | 284 | 294 |
| 51 | 290 | 297 |
| 52 | 302 | 309 |
| 53 | 306 | 315 |
| 54 | 316 | 320 |
| 55 | 336 | 339 |
| 56 | 336 | 347 |
| 57 | 338 | 350 |
| 58 | 344 | 355 |
| 59 | 360 | 368 |
| 60 | 363 | 373 |
| 61 | 369 | 382 |
| 62 | 390 | 406 |
| 63 | 402 | 419 |
| 64 | 406 | 421 |
| 65 | 431 | 444 |
| 66 | 445 | 464 |
| 67 | 451 | 466 |
| 68 | 466 | 478 |
| 69 | 497 | 520 |
| 70 | 547 | 553 |
| 71 | 561 | 571 |
| 72 | 564 | 573 |
| 73 | 568 | 579 |
| 74 | 581 | 593 |
| 75 | 585 | 597 |
| 76 | 586 | 598 |
| 77 | 595 | 606 |
| 78 | 649 | 661 |
| 79 | 656 | 669 |
| 80 | 660 | 675 |
| 81 | 662 | 678 |
| 82 | 670 | 684 |
| 83 | 670 | 684 |
| 84 | 680 | 695 |
| 85 | 688 | 702 |
| 86 | 695 | 709 |
| 87 | 703 | 717 |
| 88 | 706 | 721 |
| 89 | 712 | 729 |
| 90 | 714 | 731 |
| 91 | 724 | 742 |
| 92 | 725 | 743 |
| 93 | 733 | 749 |
| 94 | 925 | 930 |
| 95 | 930 | 936 |
| 96 | 934 | 939 |
| 97 | 937 | 945 |
| 98 | 938 | 946 |
| 99 | 943 | 950 |
| 100 | 956 | 968 |
| 101 | 973 | 985 |
| 102 | 1125 | 1127 |
| 103 | 1154 | 1163 |
| 104 | 1162 | 1165 |
| 105 | 1174 | 1177 |
| 106 | 1192 | 1198 |
| 107 | 1202 | 1208 |
| 108 | 1223 | 1233 |
| 109 | 1243 | 1257 |
| 110 | 1316 | 1328 |
| 111 | 1324 | 1340 |
| 112 | 1334 | 1353 |
| 113 | 1354 | 1375 |
| 114 | 1366 | 1387 |
| 115 | 1379 | 1405 |
| 116 | 1394 | 1418 |
| 117 | 1429 | 1454 |

Paired in order of frequency, the learned potential's 117 optical modes differ from DFT's by 10 cm⁻¹ in root mean square, and by 26 at most. Above 100 cm⁻¹ the potential is 1.9% higher at the median. Its lowest is 48 cm⁻¹ and its highest 1454. Each method is on its own relaxed cell.

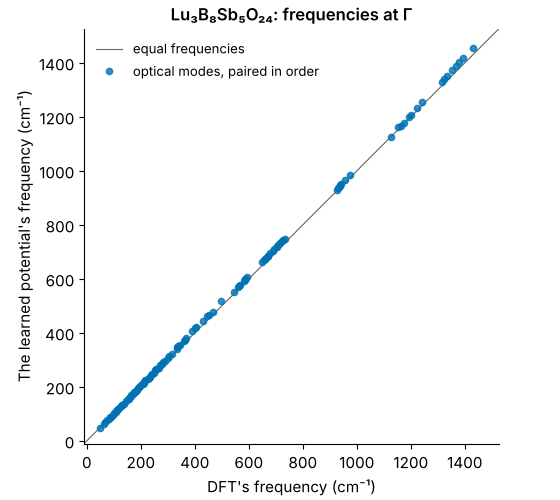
The optical frequencies at Γ of polymorph S11 of Lu3B8Sb5O24, in the learned potential against DFT, paired in order of frequency and not by symmetry. An imaginary frequency is drawn as negative.


```
Our DFT code, r²SCAN+rVV10, a relaxation of the cell and the atoms: 40 atoms (P1 at rest), 3×3×3 k-points, 500 eV, 8 s on one NVIDIA H100 GPU
Our DFT code, r²SCAN+rVV10, the forces and stress at rest: 40 atoms (P1 at rest), 3×3×3 k-points, 500 eV, 4 s on one NVIDIA H100 GPU
Our DFT code, r²SCAN+rVV10, the forces of a displaced cell: 40 atoms (P1 at rest), 3×3×3 k-points, 500 eV, 4 s (median of 240 runs) on one NVIDIA H100 GPU
Our DFT code, r²SCAN+rVV10, the forces of a frozen mode: 40 atoms (P1 at rest), 3×3×3 k-points, 500 eV, 4 s (median of 4 runs) on one NVIDIA H100 GPU
Our DFT code, r²SCAN+rVV10, the forces of a frozen mode: 40 atoms (P1 at rest), 5×5×5 k-points, 500 eV, 6 s (median of 4 runs) on one NVIDIA H100 GPU
Our DFT code, r²SCAN+rVV10, the forces of a frozen mode: 40 atoms (P1 at rest), 3×3×3 k-points, 650 eV, 4 s (median of 4 runs) on one NVIDIA H100 GPU
```

### Limits

Only Γ was calculated, so these modes say nothing of distortions that enlarge the cell. They are harmonic, at 0 K.

## Permittivity and Born charges: polymorph S11 of Lu3B8Sb5O24

### The electrons' response

A steady field polarises the electrons while the nuclei stay where they are. Density-functional perturbation theory gives that response, local fields included, here in r²SCAN in our DFT code, starting from a mesh of 3×3×3 k-points. The cell is the one that was relaxed for the vibrations, in r²SCAN+rVV10, and the axes are its Cartesian ones. The gap in this run is 4.16 eV.

It returned the following, as our script lays it out, with the sites numbered from 0 in the order B1, B2, B3, B4, B5, B6, B7, B8, O1, O2, O3, O4, O5, O6, O7, O8, O9, O10, O11, O12, O13, O14, O15, O16, O17, O18, O19, O20, O21, O22, O23, O24, Sb1, Sb2, Sb3, Sb4, Sb5, Lu1, Lu2, Lu3.

```
  ε∞ (high-frequency dielectric tensor):
        3.789572    -0.124029    -0.064158
       -0.124029     3.787306    -0.037047
       -0.064158    -0.037047     3.868432
  Born effective charges Z* (e; rows j = field, columns β = displacement):
    site 0:
          2.313711    -0.989453    -0.118433
         -1.019395     1.601549    -0.619546
         -0.018507    -0.505018     2.769206
    site 1:
          1.022799    -0.879847    -0.041106
         -0.615432     2.738914     0.042774
         -0.132359    -0.268896     3.027204
    site 2:
          1.177813    -0.493207    -1.141862
         -0.437120     2.701245    -0.633148
         -0.679453    -0.061924     2.913428
    site 3:
          2.599557    -1.045380    -0.295812
         -0.665278     1.843945    -0.934772
         -0.869216    -0.869389     2.449682
    site 4:
          2.191547    -1.133040    -0.352881
         -0.585435     1.861506    -0.915181
         -0.880175    -0.827997     2.565159
    site 5:
          1.099095    -0.628386    -0.090233
         -0.589671     2.875221    -0.006496
         -0.338646     0.207263     2.840393
    site 6:
          2.417223    -0.962447    -0.944493
         -0.840441     1.680206    -0.968988
         -0.430079    -0.614364     2.660817
    site 7:
          1.355086     0.116558    -1.041782
          0.002819     2.983453    -0.208524
         -0.785712     0.100764     2.542656
    site 8:
         -2.234461     0.165770    -0.071940
          0.175883    -1.812934     0.637538
         -0.003078     0.459253    -2.155055
    site 9:
         -2.932110    -0.700011     1.114916
         -0.242442    -1.664995     0.724895
          0.555650     0.788264    -1.947386
    site 10:
         -1.657314    -0.087180     0.819846
         -0.670757    -2.365364     0.457079
          0.997741     0.139665    -1.947786
    site 11:
         -2.122834    -0.289904     0.855007
         -0.390978    -2.100298     0.200531
          0.821837     0.220184    -2.111671
    site 12:
         -2.635548     0.631157    -0.491937
          0.410288    -1.559388     0.672407
         -0.539860     0.795605    -2.124104
    site 13:
         -1.644455    -0.476750     0.949314
         -0.261982    -2.647706    -0.063948
          0.882133    -0.120036    -2.212349
    site 14:
         -2.364043     0.775734    -0.507270
          0.655333    -1.916570     0.345491
         -0.394336     0.359883    -2.088613
    site 15:
         -1.362236     0.409136     0.282924
          0.549162    -2.334371    -0.759602
          0.358783    -0.585241    -2.488313
    site 16:
         -1.415087     0.567917    -0.067094
          0.566596    -2.482284    -0.598910
         -0.062800    -0.462244    -2.277439
    site 17:
         -1.304724     0.654257     0.222298
          0.536997    -2.561492    -0.525299
          0.317121    -0.755091    -2.205584
    site 18:
         -1.974203     0.831885    -0.466595
          0.728968    -1.587873    -0.078869
         -0.980898     0.278880    -2.632504
    site 19:
         -2.725351     0.356302    -0.397191
          0.416938    -1.523715     0.983828
         -0.457383     0.907072    -2.161186
    site 20:
         -2.684198     0.348338    -0.405285
          0.413261    -1.768247     0.745942
         -0.296816     0.760395    -2.147092
    site 21:
         -2.460260    -0.155852     0.341732
         -0.075168    -1.835895     0.863344
          0.318115     0.788095    -2.204010
    site 22:
         -1.839673     0.024439     0.599040
         -0.001635    -1.872147    -0.049201
          0.497047    -0.069817    -2.143265
    site 23:
         -1.841324    -0.107225     0.813821
         -0.596280    -2.354700     0.474075
          0.917135     0.077471    -1.878921
    site 24:
         -1.895755     0.834556    -0.615110
          0.537664    -1.679536    -0.030758
         -0.625840     0.267684    -2.504451
    site 25:
         -1.273885     0.000442     0.463984
          0.243806    -2.483451    -0.807233
          0.606624    -0.678795    -2.342217
    site 26:
         -2.766090    -0.152858     0.350967
         -0.412306    -1.601316     0.920985
          0.383312     0.910811    -2.167590
    site 27:
         -1.342517     0.395317     0.148170
          0.629327    -2.677940    -0.477498
          0.362799    -0.710603    -2.295298
    site 28:
         -2.125350     0.775853    -0.364259
          0.550590    -1.971170     0.124637
         -0.262763     0.180094    -1.860170
    site 29:
         -1.552772     0.001044     0.697918
          0.108041    -2.487650    -0.441532
          0.685983    -0.572223    -2.179771
    site 30:
         -1.096209     0.442418    -0.090254
          0.572011    -2.547338    -0.795601
          0.142758    -1.227101    -2.612963
    site 31:
         -2.794049     0.297243    -0.386188
          0.334573    -1.519755     0.984465
         -0.428972     0.845475    -2.220567
    site 32:
          4.163411     0.299980    -0.250079
          0.190811     3.920921     0.180465
         -0.008978     0.122097     3.696560
    site 33:
          4.075072    -0.167717     0.183023
         -0.189241     3.649209     0.215280
          0.314848     0.246169     4.172265
    site 34:
          4.420463     0.214575    -0.197148
          0.087083     4.152756     0.110395
         -0.300316    -0.312065     3.974570
    site 35:
          4.363130    -0.171476     0.567229
         -0.260775     3.544912     0.064818
          0.709815     0.218318     4.115884
    site 36:
          4.118128     0.238476    -0.148834
          0.517963     4.173953     0.113750
         -0.463740     0.071611     3.678343
    site 37:
          4.190543     0.151718     0.052438
         -0.116607     3.986820     0.018238
         -0.022018     0.055731     3.587554
    site 38:
          4.327732    -0.020183     0.063629
         -0.153379     3.998256    -0.138813
          0.258264     0.018978     3.872334
    site 39:
          4.209138    -0.072199    -0.040470
         -0.103790     3.643269     0.172981
         -0.148020    -0.178959     4.042250
  Z* charge neutrality: 0.01290461 e pre-enforcement
  ε∞ is read to err by 0.007110, Z* by 0.028457 e
```

This build chooses its own k-points for the field. Its relative estimates, times the values, put the error of ε∞ at 0.00711 and that of the charges at 0.0285 e.

The principal values of the electronic permittivity ε∞ are 3.642, 3.880 and 3.923, with a mean of 3.815. Their square roots, 1.908, 1.970 and 1.981, are the refractive indices well below the gap and above the vibrations.

### Born charges

A Born charge Z*(αβ) is the dipole along α that appears for each Å that the atom moves along β, which is also the force along β in a field along α. The charges have to sum to zero over the cell. Our DFT code's raw ones missed that by 0.013 e, which it took off itself. The printed tensors come to the following in e, for one atom of each site:

| Site | Atoms | Mean | Principal values of the symmetric part |
| --- | --- | --- | --- |
| B1 | 1 | 2.228 | 0.77 2.69 3.23 |
| B2 | 1 | 2.263 | 0.74 2.95 3.10 |
| B3 | 1 | 2.264 | 0.63 2.82 3.34 |
| B4 | 1 | 2.298 | 0.65 3.09 3.16 |
| B5 | 1 | 2.206 | 0.58 2.88 3.16 |
| B6 | 1 | 2.272 | 0.89 2.77 3.15 |
| B7 | 1 | 2.253 | 0.56 2.96 3.24 |
| B8 | 1 | 2.294 | 0.86 2.93 3.09 |
| O1 | 1 | -2.067 | -2.61 -2.20 -1.39 |
| O2 | 1 | -2.181 | -3.72 -1.81 -1.01 |
| O3 | 1 | -1.990 | -3.05 -2.04 -0.88 |
| O4 | 1 | -2.112 | -3.11 -1.96 -1.27 |
| O5 | 1 | -2.106 | -3.36 -1.92 -1.04 |
| O6 | 1 | -2.168 | -2.97 -2.64 -0.90 |
| O7 | 1 | -2.123 | -3.19 -1.79 -1.39 |
| O8 | 1 | -2.062 | -3.25 -1.77 -1.16 |
| O9 | 1 | -2.058 | -3.03 -2.05 -1.10 |
| O10 | 1 | -2.024 | -3.26 -1.75 -1.07 |
| O11 | 1 | -2.065 | -3.27 -2.03 -0.89 |
| O12 | 1 | -2.137 | -3.36 -2.21 -0.84 |
| O13 | 1 | -2.200 | -3.22 -2.20 -1.18 |
| O14 | 1 | -2.167 | -3.05 -2.29 -1.16 |
| O15 | 1 | -1.952 | -2.56 -1.87 -1.42 |
| O16 | 1 | -2.025 | -3.02 -2.06 -0.99 |
| O17 | 1 | -2.027 | -3.07 -2.00 -1.02 |
| O18 | 1 | -2.033 | -3.26 -1.81 -1.03 |
| O19 | 1 | -2.178 | -3.27 -2.34 -0.93 |
| O20 | 1 | -2.105 | -3.28 -1.87 -1.17 |
| O21 | 1 | -1.986 | -2.83 -1.77 -1.36 |
| O22 | 1 | -2.073 | -3.03 -2.12 -1.07 |
| O23 | 1 | -2.086 | -3.65 -1.74 -0.87 |
| O24 | 1 | -2.178 | -3.34 -2.31 -0.89 |
| Sb1 | 1 | 3.927 | 3.53 3.93 4.32 |
| Sb2 | 1 | 3.966 | 3.45 4.06 4.38 |
| Sb3 | 1 | 4.183 | 3.86 4.09 4.60 |
| Sb4 | 1 | 4.008 | 3.32 3.81 4.89 |
| Sb5 | 1 | 3.990 | 3.42 4.00 4.55 |
| Lu1 | 1 | 3.922 | 3.58 3.99 4.19 |
| Lu2 | 1 | 4.066 | 3.82 3.98 4.40 |
| Lu3 | 1 | 3.965 | 3.63 4.00 4.26 |

The mean Born charges are +2.26 on B (nominally +3), -2.09 on O (nominally -2), +4.01 on Sb (nominally +3) and +3.98 on Lu (nominally +3). A Born charge differs from the ion's own charge because electrons shift along the bonds as their lengths change. The nominal charges are only those assumed for the formula, and needn't be the ions' own.

### The lattice's part

In a slow field the ions move too, along the modes that were calculated for the vibrations at Γ. A mode with the mass-weighted eigenvector e has the dipole p(α) = Σ Z*(αβ) e(β)/√m, summed over the atoms, and adds 4π(e²/4πε₀) p(α) p(β)/(V ω²) to the permittivity, where e²/4πε₀ = 14.400 eV Å.

For the mode that adds most, at 253 cm⁻¹ (A), |p|² is 1.25185 e²/amu, ω² is 0.23592 eV/Å²/amu and V is 475.07 Å³. So it adds 4π × 14.400 × 1.25185/(475.07 × 0.23592) = 2.021 to the trace, or 0.674 to the mean. All the real modes that carry a dipole follow.

| cm⁻¹ | Symmetry | Dipole p (e/√amu) | Δε xx | yy | zz | yz | xz | xy | Mean |
| --- | --- | --- | --- | --- | --- | --- | --- | --- | --- |
| 47.5 | A | 0.0616 -0.0528 -0.0160 | 0.174 | 0.128 | 0.012 | 0.039 | -0.045 | -0.150 | 0.105 |
| 63.4 | A | 0.0040 -0.1891 0.1791 | 0.000 | 0.920 | 0.825 | -0.871 | 0.018 | -0.019 | 0.582 |
| 68.5 | A | -0.0550 0.0349 -0.0364 | 0.067 | 0.027 | 0.029 | -0.028 | 0.044 | -0.042 | 0.041 |
| 75.7 | A | 0.2335 0.0438 0.0509 | 0.985 | 0.035 | 0.047 | 0.040 | 0.215 | 0.185 | 0.356 |
| 81.0 | A | 0.0299 -0.0049 0.0108 | 0.014 | 0.000 | 0.002 | -0.001 | 0.005 | -0.002 | 0.005 |
| 85.3 | A | 0.0643 -0.0027 -0.0656 | 0.059 | 0.000 | 0.061 | 0.003 | -0.060 | -0.002 | 0.040 |
| 88.8 | A | -0.0740 0.0261 0.0695 | 0.072 | 0.009 | 0.064 | 0.024 | -0.068 | -0.025 | 0.048 |
| 95.9 | A | -0.0114 0.0599 0.0006 | 0.001 | 0.040 | 0.000 | 0.000 | 0.000 | -0.008 | 0.014 |
| 102.0 | A | 0.0596 -0.0353 0.0136 | 0.035 | 0.012 | 0.002 | -0.005 | 0.008 | -0.021 | 0.017 |
| 106.6 | A | 0.0844 -0.0853 0.0035 | 0.065 | 0.066 | 0.000 | -0.003 | 0.003 | -0.066 | 0.044 |
| 109.0 | A | 0.0386 0.1743 -0.0343 | 0.013 | 0.265 | 0.010 | -0.052 | -0.012 | 0.059 | 0.096 |
| 112.8 | A | 0.1202 -0.1266 0.1269 | 0.118 | 0.130 | 0.131 | -0.131 | 0.124 | -0.124 | 0.126 |
| 116.7 | A | 0.0948 -0.1666 0.1499 | 0.068 | 0.211 | 0.171 | -0.190 | 0.108 | -0.120 | 0.150 |
| 119.6 | A | 0.0344 -0.2099 0.0387 | 0.009 | 0.319 | 0.011 | -0.059 | 0.010 | -0.052 | 0.113 |
| 126.8 | A | -0.0135 0.0538 -0.1586 | 0.001 | 0.019 | 0.162 | -0.055 | 0.014 | -0.005 | 0.061 |
| 129.9 | A | -0.0261 -0.1766 0.2382 | 0.004 | 0.191 | 0.348 | -0.258 | -0.038 | 0.028 | 0.181 |
| 131.3 | A | 0.1459 0.1665 0.0483 | 0.128 | 0.166 | 0.014 | 0.048 | 0.042 | 0.146 | 0.103 |
| 136.1 | A | 0.1086 -0.0069 0.0347 | 0.066 | 0.000 | 0.007 | -0.001 | 0.021 | -0.004 | 0.024 |
| 145.4 | A | -0.0866 0.1373 -0.0872 | 0.037 | 0.092 | 0.037 | -0.059 | 0.037 | -0.058 | 0.055 |
| 151.4 | A | -0.1017 0.1181 0.3077 | 0.047 | 0.063 | 0.428 | 0.164 | -0.141 | -0.054 | 0.179 |
| 155.2 | A | 0.1592 0.1411 0.3026 | 0.109 | 0.086 | 0.394 | 0.184 | 0.207 | 0.097 | 0.196 |
| 160.9 | A | 0.1932 0.4535 0.0766 | 0.149 | 0.823 | 0.024 | 0.139 | 0.059 | 0.351 | 0.332 |
| 164.9 | A | 0.4176 -0.0029 0.2763 | 0.664 | 0.000 | 0.291 | -0.003 | 0.439 | -0.005 | 0.318 |
| 165.6 | A | 0.1121 0.2992 0.2671 | 0.047 | 0.338 | 0.270 | 0.302 | 0.113 | 0.127 | 0.218 |
| 170.5 | A | 0.1811 -0.3330 0.1797 | 0.117 | 0.395 | 0.115 | -0.213 | 0.116 | -0.215 | 0.209 |
| 176.2 | A | 0.3306 -0.0425 0.2822 | 0.364 | 0.006 | 0.266 | -0.040 | 0.311 | -0.047 | 0.212 |
| 179.7 | A | -0.3875 -0.2717 -0.1484 | 0.482 | 0.237 | 0.071 | 0.129 | 0.184 | 0.338 | 0.263 |
| 182.8 | A | 0.0973 0.0042 -0.0756 | 0.029 | 0.000 | 0.018 | -0.001 | -0.023 | 0.001 | 0.016 |
| 186.8 | A | -0.4251 -0.1511 -0.1662 | 0.536 | 0.068 | 0.082 | 0.074 | 0.210 | 0.191 | 0.229 |
| 190.1 | A | 0.6492 0.2228 0.0075 | 1.208 | 0.142 | 0.000 | 0.005 | 0.014 | 0.415 | 0.450 |
| 194.5 | A | -0.0042 0.3034 -0.0491 | 0.000 | 0.252 | 0.007 | -0.041 | 0.001 | -0.003 | 0.086 |
| 198.8 | A | -0.4819 0.2462 -0.2796 | 0.609 | 0.159 | 0.205 | -0.180 | 0.353 | -0.311 | 0.324 |
| 204.8 | A | -0.1654 -0.1515 0.3973 | 0.068 | 0.057 | 0.390 | -0.149 | -0.162 | 0.062 | 0.171 |
| 206.5 | A | -0.1811 -0.0475 0.0979 | 0.080 | 0.005 | 0.023 | -0.011 | -0.043 | 0.021 | 0.036 |
| 211.1 | A | 0.2194 0.1701 0.1218 | 0.112 | 0.067 | 0.034 | 0.048 | 0.062 | 0.087 | 0.071 |
| 213.2 | A | 0.0831 -0.0968 0.0953 | 0.016 | 0.021 | 0.021 | -0.021 | 0.018 | -0.018 | 0.019 |
| 216.6 | A | -0.3571 0.1521 -0.1804 | 0.281 | 0.051 | 0.072 | -0.061 | 0.142 | -0.120 | 0.135 |
| 225.6 | A | -0.0782 0.2527 -0.1280 | 0.012 | 0.130 | 0.033 | -0.066 | 0.020 | -0.040 | 0.059 |
| 231.3 | A | -0.1663 0.1309 0.0673 | 0.054 | 0.033 | 0.009 | 0.017 | -0.022 | -0.042 | 0.032 |
| 232.6 | A | -0.0918 -0.4514 0.4150 | 0.016 | 0.390 | 0.330 | -0.358 | -0.073 | 0.079 | 0.245 |
| 239.0 | A | -0.2813 -0.1976 -0.0324 | 0.143 | 0.071 | 0.002 | 0.012 | 0.017 | 0.101 | 0.072 |
| 243.2 | A | 0.2275 0.0817 -0.1919 | 0.091 | 0.012 | 0.064 | -0.027 | -0.076 | 0.033 | 0.056 |
| 247.7 | A | -0.0238 0.2110 0.0681 | 0.001 | 0.075 | 0.008 | 0.024 | -0.003 | -0.008 | 0.028 |
| 253.3 | A | -0.8510 0.3196 0.6523 | 1.169 | 0.165 | 0.687 | 0.337 | -0.896 | -0.439 | 0.674 |
| 257.0 | A | -0.2488 -0.0712 0.3375 | 0.097 | 0.008 | 0.179 | -0.038 | -0.132 | 0.028 | 0.095 |
| 259.4 | A | 0.1653 -0.4530 0.0251 | 0.042 | 0.316 | 0.001 | -0.017 | 0.006 | -0.115 | 0.120 |
| 268.7 | A | 0.0912 0.1464 -0.0616 | 0.012 | 0.031 | 0.005 | -0.013 | -0.008 | 0.019 | 0.016 |
| 273.0 | A | 0.2767 -0.3238 -0.2373 | 0.106 | 0.146 | 0.078 | 0.107 | -0.091 | -0.124 | 0.110 |
| 279.0 | A | -0.0293 -0.0440 0.1175 | 0.001 | 0.003 | 0.018 | -0.007 | -0.005 | 0.002 | 0.007 |
| 284.1 | A | 0.0836 0.1646 -0.3031 | 0.009 | 0.035 | 0.118 | -0.064 | -0.033 | 0.018 | 0.054 |
| 289.6 | A | -0.3235 0.2099 -0.2873 | 0.129 | 0.054 | 0.102 | -0.074 | 0.115 | -0.084 | 0.095 |
| 302.3 | A | 0.0747 0.4859 -0.4558 | 0.006 | 0.268 | 0.235 | -0.251 | -0.039 | 0.041 | 0.170 |
| 305.6 | A | -0.0620 0.0277 -0.1819 | 0.004 | 0.001 | 0.037 | -0.006 | 0.013 | -0.002 | 0.014 |
| 315.6 | A | 0.0114 0.2070 0.2418 | 0.000 | 0.045 | 0.061 | 0.052 | 0.003 | 0.002 | 0.035 |
| 335.6 | A | 0.1694 0.2991 0.6541 | 0.026 | 0.082 | 0.393 | 0.180 | 0.102 | 0.047 | 0.167 |
| 335.9 | A | 0.1165 0.5004 0.0568 | 0.012 | 0.230 | 0.003 | 0.026 | 0.006 | 0.054 | 0.082 |
| 338.3 | A | 0.0076 -0.1728 0.1244 | 0.000 | 0.027 | 0.014 | -0.019 | 0.001 | -0.001 | 0.014 |
| 344.0 | A | 0.3481 -0.1370 0.1014 | 0.106 | 0.016 | 0.009 | -0.012 | 0.031 | -0.042 | 0.044 |
| 360.1 | A | 0.2017 -0.0296 0.0975 | 0.032 | 0.001 | 0.008 | -0.002 | 0.016 | -0.005 | 0.014 |
| 362.8 | A | -0.1110 0.2404 -0.3166 | 0.010 | 0.045 | 0.079 | -0.060 | 0.028 | -0.021 | 0.045 |
| 369.2 | A | 0.5223 0.0645 -0.3034 | 0.207 | 0.003 | 0.070 | -0.015 | -0.120 | 0.026 | 0.093 |
| 390.4 | A | -0.1581 -0.7303 -0.3461 | 0.017 | 0.362 | 0.081 | 0.172 | 0.037 | 0.078 | 0.154 |
| 401.8 | A | -0.2426 0.1921 0.2005 | 0.038 | 0.024 | 0.026 | 0.025 | -0.031 | -0.030 | 0.029 |
| 406.0 | A | -0.3072 -0.3143 -0.4430 | 0.059 | 0.062 | 0.123 | 0.087 | 0.086 | 0.061 | 0.082 |
| 431.0 | A | -0.0064 0.0588 0.3358 | 0.000 | 0.002 | 0.063 | 0.011 | -0.001 | 0.000 | 0.022 |
| 445.4 | A | 0.0689 0.2670 0.4493 | 0.002 | 0.037 | 0.105 | 0.063 | 0.016 | 0.010 | 0.048 |
| 451.1 | A | 0.0603 0.1028 -0.1682 | 0.002 | 0.005 | 0.014 | -0.009 | -0.005 | 0.003 | 0.007 |
| 466.0 | A | 0.3647 0.0743 -0.3172 | 0.063 | 0.003 | 0.048 | -0.011 | -0.055 | 0.013 | 0.038 |
| 497.4 | A | 0.5861 -0.4371 0.2030 | 0.144 | 0.080 | 0.017 | -0.037 | 0.050 | -0.107 | 0.080 |
| 546.7 | A | -0.1215 0.1581 0.0733 | 0.005 | 0.009 | 0.002 | 0.004 | -0.003 | -0.007 | 0.005 |
| 561.4 | A | 0.0168 -0.0593 -0.0477 | 0.000 | 0.001 | 0.001 | 0.001 | 0.000 | 0.000 | 0.001 |
| 563.7 | A | -0.0797 0.1089 0.1081 | 0.002 | 0.004 | 0.004 | 0.004 | -0.003 | -0.003 | 0.003 |
| 568.2 | A | 0.0923 -0.0576 -0.1286 | 0.003 | 0.001 | 0.005 | 0.002 | -0.004 | -0.002 | 0.003 |
| 580.7 | A | -0.1206 0.1245 0.0224 | 0.004 | 0.005 | 0.000 | 0.001 | -0.001 | -0.005 | 0.003 |
| 585.5 | A | 0.0349 -0.3494 0.1182 | 0.000 | 0.037 | 0.004 | -0.012 | 0.001 | -0.004 | 0.014 |
| 586.4 | A | 0.0701 0.0139 0.0820 | 0.001 | 0.000 | 0.002 | 0.000 | 0.002 | 0.000 | 0.001 |
| 594.5 | A | -0.0366 0.1282 0.2887 | 0.000 | 0.005 | 0.024 | 0.011 | -0.003 | -0.001 | 0.010 |
| 648.8 | A | -0.1230 0.2535 -0.4319 | 0.004 | 0.016 | 0.046 | -0.027 | 0.013 | -0.008 | 0.022 |
| 656.2 | A | -0.5263 0.0967 0.3363 | 0.067 | 0.002 | 0.027 | 0.008 | -0.043 | -0.012 | 0.032 |
| 660.0 | A | 0.0865 -0.2917 -0.0705 | 0.002 | 0.020 | 0.001 | 0.005 | -0.001 | -0.006 | 0.008 |
| 662.3 | A | -0.2411 0.2084 0.0824 | 0.014 | 0.010 | 0.002 | 0.004 | -0.005 | -0.012 | 0.009 |
| 669.6 | A | 0.5372 0.2438 0.1070 | 0.067 | 0.014 | 0.003 | 0.006 | 0.013 | 0.030 | 0.028 |
| 670.2 | A | 0.1132 0.3653 0.0362 | 0.003 | 0.031 | 0.000 | 0.003 | 0.001 | 0.010 | 0.011 |
| 679.6 | A | 0.2348 -0.0419 0.3293 | 0.012 | 0.000 | 0.024 | -0.003 | 0.017 | -0.002 | 0.012 |
| 687.9 | A | -0.4409 -0.0150 -0.1918 | 0.043 | 0.000 | 0.008 | 0.001 | 0.019 | 0.001 | 0.017 |
| 695.2 | A | 0.3075 0.3659 0.2906 | 0.020 | 0.029 | 0.018 | 0.023 | 0.019 | 0.024 | 0.022 |
| 702.7 | A | 0.2632 0.3814 0.0361 | 0.015 | 0.031 | 0.000 | 0.003 | 0.002 | 0.021 | 0.015 |
| 706.1 | A | -0.2885 -0.1829 0.0257 | 0.017 | 0.007 | 0.000 | -0.001 | -0.002 | 0.011 | 0.008 |
| 711.7 | A | 0.1431 -0.2243 0.0611 | 0.004 | 0.010 | 0.001 | -0.003 | 0.002 | -0.007 | 0.005 |
| 714.5 | A | -0.1475 0.0263 0.0250 | 0.004 | 0.000 | 0.000 | 0.000 | -0.001 | -0.001 | 0.002 |
| 723.6 | A | -0.4547 -0.2521 -0.1540 | 0.041 | 0.013 | 0.005 | 0.008 | 0.014 | 0.023 | 0.019 |
| 725.3 | A | 0.4409 -0.1012 0.0684 | 0.038 | 0.002 | 0.001 | -0.001 | 0.006 | -0.009 | 0.014 |
| 732.6 | A | -0.0421 0.3964 0.2739 | 0.000 | 0.030 | 0.014 | 0.021 | -0.002 | -0.003 | 0.015 |
| 925.4 | A | -0.2859 -0.0313 0.0842 | 0.010 | 0.000 | 0.001 | 0.000 | -0.003 | 0.001 | 0.004 |
| 930.2 | A | 0.0484 -0.0891 0.0216 | 0.000 | 0.001 | 0.000 | 0.000 | 0.000 | -0.001 | 0.000 |
| 933.7 | A | -0.1253 -0.0179 -0.0241 | 0.002 | 0.000 | 0.000 | 0.000 | 0.000 | 0.000 | 0.001 |
| 936.9 | A | 0.0950 -0.1751 -0.2490 | 0.001 | 0.004 | 0.007 | 0.005 | -0.003 | -0.002 | 0.004 |
| 937.9 | A | -0.1046 0.0668 -0.0940 | 0.001 | 0.001 | 0.001 | -0.001 | 0.001 | -0.001 | 0.001 |
| 943.2 | A | 0.1593 0.1525 -0.0877 | 0.003 | 0.003 | 0.001 | -0.002 | -0.002 | 0.003 | 0.002 |
| 956.4 | A | -0.0464 0.1045 0.2049 | 0.000 | 0.001 | 0.005 | 0.002 | -0.001 | -0.001 | 0.002 |
| 973.4 | A | 0.2816 -0.0494 -0.2287 | 0.009 | 0.000 | 0.006 | 0.001 | -0.007 | -0.002 | 0.005 |
| 1125.2 | A | -0.1756 -0.9302 1.4695 | 0.003 | 0.071 | 0.177 | -0.112 | -0.021 | 0.013 | 0.083 |
| 1154.4 | A | 0.4852 -0.2555 1.2799 | 0.018 | 0.005 | 0.127 | -0.025 | 0.048 | -0.010 | 0.050 |
| 1162.4 | A | 0.5911 0.0272 -1.6210 | 0.027 | 0.000 | 0.201 | -0.003 | -0.073 | 0.001 | 0.076 |
| 1174.3 | A | 0.7633 -1.0900 -0.0660 | 0.044 | 0.089 | 0.000 | 0.005 | -0.004 | -0.062 | 0.044 |
| 1191.6 | A | 0.2903 -1.5169 -0.6629 | 0.006 | 0.168 | 0.032 | 0.073 | -0.014 | -0.032 | 0.069 |
| 1201.8 | A | 0.3352 -0.3620 0.3930 | 0.008 | 0.009 | 0.011 | -0.010 | 0.009 | -0.009 | 0.010 |
| 1223.2 | A | 0.1517 0.0896 0.0422 | 0.002 | 0.001 | 0.000 | 0.000 | 0.000 | 0.001 | 0.001 |
| 1243.3 | A | 0.4494 0.7711 -0.3153 | 0.014 | 0.040 | 0.007 | -0.016 | -0.009 | 0.023 | 0.020 |
| 1316.0 | A | 1.6139 -0.6988 -0.9683 | 0.156 | 0.029 | 0.056 | 0.040 | -0.093 | -0.067 | 0.080 |
| 1323.8 | A | -0.2126 0.6235 -0.9336 | 0.003 | 0.023 | 0.052 | -0.034 | 0.012 | -0.008 | 0.026 |
| 1333.9 | A | -0.0595 -0.7479 0.8912 | 0.000 | 0.033 | 0.046 | -0.039 | -0.003 | 0.003 | 0.026 |
| 1354.1 | A | 0.9721 -0.0738 -0.4591 | 0.053 | 0.000 | 0.012 | 0.002 | -0.025 | -0.004 | 0.022 |
| 1366.2 | A | 0.7274 -1.1409 0.4469 | 0.029 | 0.072 | 0.011 | -0.028 | 0.018 | -0.046 | 0.038 |
| 1379.1 | A | -0.1544 0.1879 -0.0905 | 0.001 | 0.002 | 0.000 | -0.001 | 0.001 | -0.002 | 0.001 |
| 1394.3 | A | -0.0507 0.2632 -0.0756 | 0.000 | 0.004 | 0.000 | -0.001 | 0.000 | -0.001 | 0.001 |
| 1429.3 | A | -0.0830 -0.4081 0.5834 | 0.000 | 0.008 | 0.017 | -0.012 | -0.002 | 0.002 | 0.009 |

With ε∞, the static permittivity is:

```
13.996  -0.099   1.049
-0.099  12.791  -1.344
 1.049  -1.344  12.495
```

Its principal values are 11.10, 13.34 and 14.84, with a mean of 13.09, of which the lattice gives 71%. It is the value at fixed cell shape, harmonic and at 0 K.

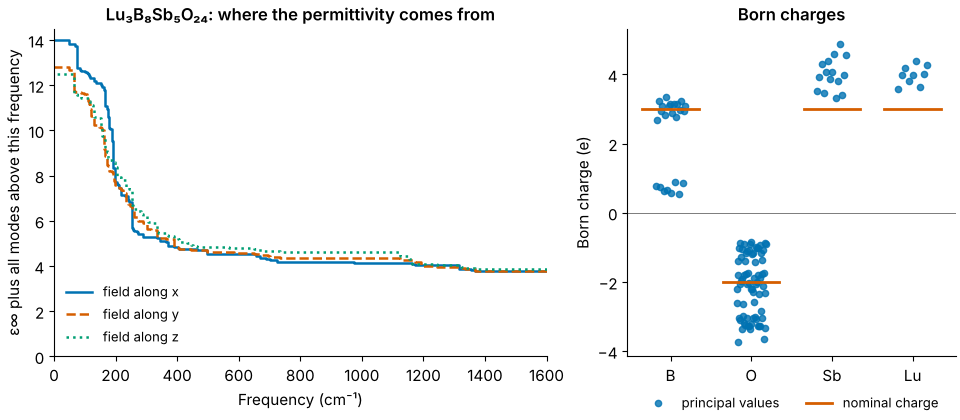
Left: the diagonal entries of the permittivity of polymorph S11 of Lu3B8Sb5O24, as ε∞ plus what each real polar mode adds, summed from the highest mode down, so that they reach the static values at zero frequency. Right: the three principal values of the Born charge of each site, by element.

### Longitudinal modes

A long longitudinal wave of polarisation carries its own field, which stiffens it. For a wave along the unit vector q, the dynamical matrix gains 4π(e²/4πε₀) (q·p)(q·p)′/(V q·ε∞·q) between any two polar modes. The table has the polar modes' frequencies in cm⁻¹, in order, without that field and for waves along each axis. A row needn't be one mode throughout, since the field mixes them.

| No field | q along x | q along y | q along z |
| --- | --- | --- | --- |
| 47.5 | 47.7 | 47.7 | 47.5 |
| 63.4 | 63.5 | 65.6 | 65.4 |
| 68.5 | 68.6 | 68.6 | 68.6 |
| 75.7 | 78.2 | 75.8 | 75.9 |
| 81.0 | 81.0 | 81.0 | 81.0 |
| 85.3 | 85.5 | 85.3 | 85.5 |
| 88.8 | 89.0 | 88.8 | 89.0 |
| 95.9 | 95.9 | 96.0 | 95.9 |
| 102.0 | 102.2 | 102.1 | 102.0 |
| 106.6 | 106.8 | 106.8 | 106.6 |
| 109.0 | 109.0 | 109.8 | 109.0 |
| 112.8 | 113.2 | 113.3 | 113.2 |
| 116.7 | 117.0 | 117.3 | 117.4 |
| 119.6 | 119.7 | 121.3 | 119.7 |
| 126.8 | 126.8 | 126.8 | 127.2 |
| 129.9 | 129.9 | 130.4 | 131.1 |
| 131.3 | 131.8 | 132.7 | 131.9 |
| 136.1 | 136.4 | 136.1 | 136.2 |
| 145.4 | 145.5 | 145.8 | 145.5 |
| 151.4 | 151.5 | 151.6 | 152.6 |
| 155.2 | 155.5 | 155.5 | 157.5 |
| 160.9 | 161.2 | 163.3 | 161.0 |
| 164.9 | 165.5 | 164.9 | 165.3 |
| 165.6 | 167.2 | 167.6 | 168.3 |
| 170.5 | 171.0 | 174.6 | 171.8 |
| 176.2 | 177.1 | 176.3 | 178.3 |
| 179.7 | 181.3 | 182.4 | 181.1 |
| 182.8 | 182.9 | 182.8 | 183.1 |
| 186.8 | 187.7 | 187.4 | 187.8 |
| 190.1 | 194.5 | 191.2 | 190.1 |
| 194.5 | 195.6 | 196.7 | 194.5 |
| 198.8 | 204.0 | 201.9 | 200.1 |
| 204.8 | 205.9 | 206.0 | 206.4 |
| 206.5 | 209.2 | 206.8 | 209.1 |
| 211.1 | 212.8 | 212.0 | 211.8 |
| 213.2 | 213.8 | 213.7 | 213.6 |
| 216.6 | 223.8 | 217.4 | 217.8 |
| 225.6 | 226.2 | 226.7 | 225.9 |
| 231.3 | 232.0 | 231.4 | 231.4 |
| 232.6 | 233.0 | 237.0 | 236.1 |
| 239.0 | 240.3 | 241.1 | 239.1 |
| 243.2 | 244.1 | 243.5 | 243.8 |
| 247.7 | 247.7 | 248.7 | 247.8 |
| 253.3 | 256.7 | 255.0 | 256.1 |
| 257.0 | 259.2 | 257.1 | 259.3 |
| 259.4 | 268.4 | 266.0 | 266.9 |
| 268.7 | 271.3 | 269.5 | 269.0 |
| 273.0 | 279.0 | 278.3 | 275.4 |
| 279.0 | 283.5 | 279.5 | 279.5 |
| 284.1 | 285.9 | 285.3 | 286.3 |
| 289.6 | 301.9 | 291.4 | 292.7 |
| 302.3 | 305.2 | 305.5 | 305.0 |
| 305.6 | 313.4 | 310.1 | 310.2 |
| 315.6 | 315.6 | 317.9 | 318.3 |
| 335.6 | 335.8 | 335.7 | 335.9 |
| 335.9 | 337.1 | 338.1 | 338.2 |
| 338.3 | 338.3 | 343.3 | 343.7 |
| 344.0 | 349.3 | 350.6 | 350.9 |
| 360.1 | 361.0 | 360.1 | 360.2 |
| 362.8 | 363.1 | 365.2 | 365.7 |
| 369.2 | 383.3 | 369.4 | 375.4 |
| 390.4 | 392.2 | 400.2 | 394.0 |
| 401.8 | 403.2 | 403.7 | 402.4 |
| 406.0 | 415.5 | 422.8 | 415.2 |
| 431.0 | 431.0 | 431.3 | 434.6 |
| 445.4 | 445.6 | 448.9 | 450.1 |
| 451.1 | 451.2 | 452.5 | 456.3 |
| 466.0 | 470.1 | 466.3 | 473.5 |
| 497.4 | 510.1 | 504.4 | 499.4 |
| 546.7 | 547.2 | 547.4 | 546.8 |
| 561.4 | 561.4 | 561.5 | 561.4 |
| 563.7 | 563.9 | 564.0 | 564.0 |
| 568.2 | 568.4 | 568.3 | 568.6 |
| 580.7 | 581.1 | 580.9 | 580.7 |
| 585.5 | 585.5 | 586.4 | 585.7 |
| 586.4 | 586.5 | 588.4 | 586.5 |
| 594.5 | 594.5 | 595.1 | 596.4 |
| 648.8 | 649.0 | 649.7 | 651.3 |
| 656.2 | 658.8 | 656.3 | 658.7 |
| 660.0 | 660.2 | 660.9 | 660.3 |
| 662.3 | 663.2 | 663.2 | 662.6 |
| 669.6 | 670.2 | 669.8 | 669.9 |
| 670.2 | 674.5 | 674.0 | 670.2 |
| 679.6 | 680.8 | 679.7 | 681.7 |
| 687.9 | 691.1 | 687.9 | 688.7 |
| 695.2 | 697.5 | 697.0 | 697.4 |
| 702.7 | 703.8 | 704.8 | 702.7 |
| 706.1 | 708.5 | 707.6 | 706.1 |
| 711.7 | 712.3 | 713.4 | 711.8 |
| 714.5 | 715.0 | 714.5 | 714.5 |
| 723.6 | 724.4 | 724.6 | 724.0 |
| 725.3 | 732.5 | 725.7 | 725.4 |
| 732.6 | 739.7 | 737.6 | 734.2 |
| 925.4 | 926.5 | 925.4 | 925.4 |
| 930.2 | 930.2 | 930.3 | 930.2 |
| 933.7 | 933.9 | 933.7 | 933.7 |
| 936.9 | 937.0 | 937.2 | 937.4 |
| 937.9 | 938.1 | 938.0 | 938.1 |
| 943.2 | 943.6 | 943.5 | 943.3 |
| 956.4 | 956.5 | 956.6 | 956.9 |
| 973.4 | 974.6 | 973.5 | 974.0 |
| 1125.2 | 1125.5 | 1130.7 | 1133.3 |
| 1154.4 | 1155.7 | 1154.7 | 1157.3 |
| 1162.4 | 1164.9 | 1162.4 | 1174.3 |
| 1174.3 | 1180.9 | 1178.8 | 1186.5 |
| 1191.6 | 1192.8 | 1201.1 | 1199.9 |
| 1201.8 | 1203.3 | 1219.3 | 1221.6 |
| 1223.2 | 1223.5 | 1223.6 | 1223.7 |
| 1243.3 | 1245.2 | 1254.7 | 1245.8 |
| 1316.0 | 1323.6 | 1318.6 | 1319.2 |
| 1323.8 | 1333.7 | 1327.0 | 1329.2 |
| 1333.9 | 1335.3 | 1341.9 | 1349.4 |
| 1354.1 | 1361.4 | 1354.2 | 1361.4 |
| 1366.2 | 1378.6 | 1378.6 | 1378.2 |
| 1379.1 | 1391.7 | 1389.2 | 1382.4 |
| 1394.3 | 1394.7 | 1399.7 | 1394.5 |
| 1429.3 | 1429.5 | 1433.7 | 1437.4 |

The Lyddane–Sachs–Teller relation checks the bookkeeping: the product of the squared frequencies with the field, over that without it, has to equal ε(0)/ε∞ along q. Along x the product is 3.693, and 13.996/3.790 = 3.693. Along y the product is 3.377, and 12.791/3.787 = 3.377. Along z the product is 3.230, and 12.495/3.868 = 3.230.

Over all directions the highest polar vibration reaches 1445 cm⁻¹, against 1429 without the field.

### Error bars

The response was calculated again on the same structure in HSE06, from a mesh of 2×2×2, to see how much rests on the functional. That run printed:

```
  ε∞ (high-frequency dielectric tensor):
        3.633543    -0.116971    -0.058793
       -0.116971     3.639416    -0.036931
       -0.058793    -0.036931     3.718933
  Born effective charges Z* (e; rows j = field, columns β = displacement):
    site 0:
         2.30856   -0.98084   -0.09743
        -0.99273    1.60436   -0.60340
        -0.00808   -0.51014    2.77589
    site 1:
         1.04586   -0.87374   -0.03166
        -0.61081    2.73263    0.05314
        -0.13411   -0.25499    3.02476
    site 2:
         1.20166   -0.48245   -1.12597
        -0.43105    2.70053   -0.63196
        -0.68162   -0.04913    2.90150
    site 3:
         2.58633   -1.04343   -0.28561
        -0.63727    1.85653   -0.93051
        -0.84058   -0.85721    2.45514
    site 4:
         2.19126   -1.12843   -0.33497
        -0.57004    1.87475   -0.92081
        -0.85227   -0.82405    2.56188
    site 5:
         1.11744   -0.61617   -0.08539
        -0.58438    2.85474    0.01601
        -0.34385    0.21940    2.84529
    site 6:
         2.41704   -0.94310   -0.94713
        -0.81862    1.69256   -0.95515
        -0.41915   -0.62510    2.66385
    site 7:
         1.38172    0.12923   -1.03723
        -0.01905    2.98774   -0.19527
        -0.76628    0.11269    2.53474
    site 8:
        -2.20079    0.16759   -0.08139
         0.17885   -1.80723    0.62709
        -0.01299    0.45857   -2.14588
    site 9:
        -2.92997   -0.70981    1.11805
        -0.25167   -1.66869    0.72934
         0.56666    0.78221   -1.94322
    site 10:
        -1.65612   -0.10366    0.81621
        -0.67881   -2.37272    0.47243
         1.00058    0.16348   -1.95310
    site 11:
        -2.12196   -0.28325    0.86494
        -0.38040   -2.09066    0.20819
         0.81136    0.22299   -2.10640
    site 12:
        -2.63691    0.64066   -0.50388
         0.41704   -1.55829    0.66620
        -0.54642    0.79731   -2.12145
    site 13:
        -1.64573   -0.48146    0.94053
        -0.26886   -2.64203   -0.05513
         0.87725   -0.11019   -2.20290
    site 14:
        -2.35755    0.77260   -0.48999
         0.64060   -1.90845    0.32710
        -0.38923    0.34866   -2.06639
    site 15:
        -1.35931    0.40549    0.29310
         0.55335   -2.32861   -0.76820
         0.36580   -0.60072   -2.49299
    site 16:
        -1.42094    0.56529   -0.06195
         0.56200   -2.47983   -0.58732
        -0.05653   -0.45642   -2.24642
    site 17:
        -1.30745    0.64641    0.21685
         0.54059   -2.57959   -0.53753
         0.32006   -0.76056   -2.20343
    site 18:
        -1.97253    0.83035   -0.48709
         0.72791   -1.58599   -0.06293
        -0.98908    0.28455   -2.64684
    site 19:
        -2.72343    0.37556   -0.41027
         0.42601   -1.53293    0.98543
        -0.47438    0.90606   -2.15675
    site 20:
        -2.66753    0.35478   -0.41139
         0.41856   -1.76851    0.74407
        -0.31401    0.76163   -2.15534
    site 21:
        -2.42967   -0.15650    0.34777
        -0.08089   -1.83618    0.86495
         0.32135    0.77857   -2.19835
    site 22:
        -1.82574    0.03506    0.58086
         0.00705   -1.84644   -0.05431
         0.48788   -0.07398   -2.13501
    site 23:
        -1.82484   -0.12459    0.81342
        -0.61086   -2.36543    0.48740
         0.92037    0.10115   -1.88903
    site 24:
        -1.88812    0.83397   -0.62310
         0.53860   -1.67919   -0.01144
        -0.63397    0.28030   -2.51129
    site 25:
        -1.27983   -0.00108    0.46148
         0.25051   -2.48884   -0.81608
         0.60340   -0.69431   -2.34702
    site 26:
        -2.75847   -0.15920    0.36227
        -0.42264   -1.59558    0.91279
         0.39747    0.90916   -2.15790
    site 27:
        -1.34630    0.39880    0.13775
         0.63540   -2.68875   -0.48799
         0.36952   -0.71979   -2.29432
    site 28:
        -2.12172    0.77494   -0.35148
         0.54476   -1.96246    0.12146
        -0.25461    0.17631   -1.84014
    site 29:
        -1.55859    0.01152    0.69232
         0.12159   -2.45985   -0.44479
         0.67778   -0.56635   -2.17911
    site 30:
        -1.10243    0.44590   -0.07636
         0.56604   -2.54239   -0.82039
         0.14401   -1.23472   -2.62222
    site 31:
        -2.79697    0.31886   -0.39789
         0.34698   -1.52329    0.98433
        -0.44852    0.84464   -2.21455
    site 32:
         4.13769    0.28420   -0.24388
         0.18010    3.93349    0.15857
        -0.02129    0.10674    3.69554
    site 33:
         4.06118   -0.16723    0.16821
        -0.19315    3.63808    0.20096
         0.29323    0.23077    4.16971
    site 34:
         4.39389    0.19949   -0.20256
         0.06220    4.15560    0.11834
        -0.29343   -0.31188    3.95512
    site 35:
         4.35677   -0.17598    0.54195
        -0.27109    3.53798    0.05482
         0.69664    0.19799    4.13201
    site 36:
         4.10138    0.21619   -0.13022
         0.49529    4.16582    0.10097
        -0.45218    0.06455    3.66483
    site 37:
         4.16172    0.13033    0.05853
        -0.12535    3.97821    0.00508
        -0.01492    0.05602    3.56876
    site 38:
         4.29315   -0.03048    0.05927
        -0.15783    3.97642   -0.12952
         0.24977    0.02941    3.86123
    site 39:
         4.17722   -0.07584   -0.05667
        -0.10796    3.62250    0.17406
        -0.15563   -0.18362    4.01980
  Z* charge neutrality: 1.503e-1 e pre-enforcement
  solved inside a basis spanned on kpoints, on 4×4×4 k-points, taken by the longest dipole's decay: ε∞ is read to err by 2.7e-2, Z* by 2.7e-1 e
```

Its mean ε∞ is 3.6640, and its Born charges differ from the first run's by at most 0.035 e. Our DFT code puts this run's own error in ε∞ at 0.027.

The mean of ε∞ is 3.82 ± 0.01. Worked out again, it changes by 0.007 with ε∞ raised by the program's estimate of its error. With the field's response in HSE06 instead it is 3.66, which the error bar leaves out.

The mean static permittivity is 13.09 ± 0.13. Worked out again, it changes by 0.036 with every frequency raised by 0.01%, as the tests moved the first frozen mode, with its noise added in quadrature; by 0.120 with the Born charges raised by the program's estimate of their error; by 0.007 with ε∞ raised by the program's estimate of its error. In quadrature those give 0.125. With the field's response in HSE06 instead it is 12.87, which the error bar leaves out.

The error bars are numerical, and rounded up. They leave out the functional's own error, which is usually the larger, and all effects of temperature.


```
Our DFT code, r²SCAN, ε∞ and the Born charges: 40 atoms (P1 at rest), 3×3×3 k-points, 500 eV, 4 s on one NVIDIA H100 GPU
Our DFT code, HSE06, ε∞ and the Born charges: 40 atoms (P1 at rest), 2×2×2 k-points, 500 eV, 16.5 min on one NVIDIA H100 GPU
```

### Limits

The static value is harmonic, at 0 K and fixed cell shape, and leaves out any conduction by ions or electrons.

## The vibrations under pressure: polymorph S11 of Lu3B8Sb5O24

The modes are from r²SCAN+rVV10, in our DFT code.

Pressure shortens bonds and usually raises their frequencies, and a mode that falls instead may point to a coming distortion. The elastic constants and the atoms' shifts under strain, from strained cells, gave the cell and the atoms for a small pressure of each sign. Each of those cells then had its force constants calculated as the relaxed one had, by displacements of 0.015 Å in r²SCAN+rVV10, in our DFT code.

### The squeezed cell

Its vectors, as rows in Å, are:

```
 8.0174  -0.0057   0.0031
 2.4615   7.6429   0.0020
 2.4576   1.8374   7.6597
```

It returned this stress in GPa, positive in tension:

```
-0.8022  -0.0050  -0.0053
-0.0050  -0.7834  -0.0032
-0.0053  -0.0032  -0.7762
```

So its pressure is +0.7881 GPa from the relaxed cell's -0.0008, at a volume -1.20% from it. The largest force left on an atom is 11.8 meV/Å. Its displaced cells returned these forces in eV/Å, with the shifts in Å:

```
at rest
B1 0.00091 -0.00173 -0.00136
B2 -0.00008 0.00146 -0.00149
B3 -0.00036 0.00228 0.00021
B4 0.00017 -0.00094 0.00044
B5 -0.00103 -0.00195 0.00136
B6 -0.00011 -0.00188 0.00222
B7 0.00564 -0.00171 -0.00464
B8 -0.00072 -0.00413 0.00032
O1 -0.00251 0.00177 -0.00232
O2 0.00542 0.00709 -0.00776
O3 0.00289 -0.00087 -0.00269
O4 -0.00087 0.00331 -0.00129
O5 0.00045 -0.00166 -0.00006
O6 -0.00295 -0.00554 0.00026
O7 0.00127 0.00203 0.00067
O8 0.00151 -0.00138 0.00394
O9 0.00027 -0.00186 -0.00052
O10 -0.00158 0.00131 0.00343
O11 -0.00276 0.00139 0.00132
O12 0.00194 -0.00206 -0.00002
O13 -0.01038 0.00165 -0.00383
O14 0.00292 -0.00112 0.00139
O15 0.00331 0.00341 -0.00104
O16 0.00179 0.00018 -0.00121
O17 -0.00284 0.00353 0.00137
O18 0.00141 -0.00170 0.00263
O19 -0.00778 -0.00333 0.00360
O20 -0.00020 0.00106 0.00053
O21 0.00006 0.00048 -0.00051
O22 -0.00277 -0.00132 0.00462
O23 -0.00035 -0.00045 -0.00021
O24 0.00027 -0.00291 0.00265
Sb1 -0.00117 -0.00292 0.00011
Sb2 -0.00134 0.00073 -0.00010
Sb3 -0.00021 0.00225 0.00333
Sb4 0.00743 -0.00190 -0.00223
Sb5 0.00274 0.00169 -0.00308
Lu1 -0.00029 0.00204 0.00197
Lu2 -0.00134 0.00016 -0.00200
Lu3 0.00121 0.00355 0.00000

B1 moved by 0.01500 -0.00001 0.00001
B1 -0.59877 0.20421 0.09675
B2 -0.00682 0.00915 0.00140
B3 0.01536 0.00214 -0.00472
B4 0.01076 -0.00784 0.00147
B5 0.00659 -0.00315 -0.00410
B6 -0.00275 0.00358 0.00781
B7 0.00322 -0.00337 0.00146
B8 0.00278 -0.01257 -0.00246
O1 0.00268 -0.00245 -0.00643
O2 0.00386 0.00972 -0.00773
O3 -0.00160 -0.00255 0.00153
O4 0.00258 0.00537 -0.00580
O5 0.07983 -0.00674 0.01844
O6 -0.01030 -0.00494 -0.00066
O7 -0.00639 0.01063 -0.00257
O8 -0.00218 0.00093 0.00562
O9 0.00218 -0.01503 -0.00236
O10 0.00194 -0.00221 -0.00107
O11 0.24360 -0.10625 0.02772
O12 -0.00371 0.00188 -0.00094
O13 -0.00611 -0.00216 -0.00413
O14 -0.01104 -0.00299 0.00336
O15 0.22850 -0.04692 -0.16110
O16 -0.00158 0.00803 -0.00146
O17 0.00017 0.00493 0.00103
O18 -0.00878 0.00523 0.01143
O19 0.00160 -0.00079 -0.00317
O20 0.01087 -0.00939 -0.00896
O21 -0.00245 0.00113 0.00613
O22 -0.00831 0.00323 0.01036
O23 0.00326 -0.00689 -0.00176
O24 -0.00588 -0.00109 0.00648
Sb1 -0.00422 0.00149 -0.00507
Sb2 0.00290 -0.01240 -0.03004
Sb3 0.01681 -0.01584 0.03438
Sb4 0.01074 -0.00541 -0.00058
Sb5 0.02260 -0.01068 0.05187
Lu1 0.00220 0.00673 0.00669
Lu2 -0.01415 -0.02252 -0.01463
Lu3 0.02000 0.02582 -0.02418

B1 moved by -0.01500 0.00001 -0.00001
B1 0.58575 -0.19598 -0.12253
B2 0.00675 -0.00634 -0.00442
B3 -0.01619 0.00246 0.00511
B4 -0.01041 0.00598 -0.00061
B5 -0.00863 -0.00074 0.00678
B6 0.00251 -0.00728 -0.00323
B7 0.00804 -0.00007 -0.01067
B8 -0.00422 0.00429 0.00311
O1 -0.00771 0.00595 0.00175
O2 0.00696 0.00446 -0.00780
O3 0.00740 0.00082 -0.00692
O4 -0.00432 0.00129 0.00319
O5 -0.07812 0.00274 -0.01622
O6 0.00439 -0.00623 0.00126
O7 0.00892 -0.00655 0.00393
O8 0.00520 -0.00374 0.00226
O9 -0.00167 0.01150 0.00133
O10 -0.00509 0.00485 0.00795
O11 -0.22615 0.09254 -0.02037
O12 0.00766 -0.00602 0.00087
O13 -0.01462 0.00550 -0.00355
O14 0.01696 0.00077 -0.00060
O15 -0.23115 0.05961 0.17509
O16 0.00514 -0.00771 -0.00092
O17 -0.00582 0.00213 0.00171
O18 0.01161 -0.00863 -0.00618
O19 -0.01721 -0.00583 0.01027
O20 -0.01136 0.01148 0.00981
O21 0.00256 -0.00018 -0.00710
O22 0.00276 -0.00583 -0.00112
O23 -0.00403 0.00594 0.00122
O24 0.00634 -0.00470 -0.00115
Sb1 0.00168 -0.00729 0.00522
Sb2 -0.00569 0.01382 0.02985
Sb3 -0.01684 0.02060 -0.02807
Sb4 0.00416 0.00166 -0.00382
Sb5 -0.01667 0.01354 -0.05758
Lu1 -0.00280 -0.00270 -0.00284
Lu2 0.01148 0.02272 0.01054
Lu3 -0.01758 -0.01882 0.02444

B1 moved by 0.00460 0.01428 0.00000
B1 0.00793 -0.29137 0.07354
B2 -0.00500 0.01930 -0.00053
B3 -0.00195 -0.00074 0.00265
B4 -0.00204 0.00164 -0.00040
B5 -0.00145 -0.00190 0.00134
B6 0.00019 -0.00700 0.00122
B7 0.00549 0.00108 -0.00905
B8 -0.00065 0.00021 -0.00195
O1 -0.00239 0.00648 -0.00330
O2 0.00562 0.00351 -0.00421
O3 0.00300 0.00142 -0.00297
O4 -0.00278 0.00108 0.00070
O5 0.01794 0.08138 -0.06720
O6 -0.00063 -0.00262 -0.00227
O7 0.00292 -0.00235 0.00081
O8 0.00136 -0.00039 0.00238
O9 -0.00535 -0.01576 0.00037
O10 -0.00053 -0.00415 0.00035
O11 -0.02927 0.09241 -0.00474
O12 0.00340 -0.00401 0.00076
O13 -0.01141 -0.00693 -0.00245
O14 0.00670 0.00099 0.00126
O15 0.02545 0.08772 -0.00059
O16 0.00249 -0.00086 -0.00113
O17 -0.00171 0.00110 0.00361
O18 0.00345 -0.00428 0.00112
O19 -0.00937 -0.00574 0.00851
O20 -0.00113 0.00541 0.00419
O21 0.00006 0.00156 -0.00111
O22 -0.00249 -0.00159 0.00573
O23 0.00158 0.00257 0.00585
O24 0.00034 -0.00214 0.00309
Sb1 0.01028 0.00720 -0.00953
Sb2 -0.00753 0.00515 0.01417
Sb3 -0.02164 0.01111 -0.00630
Sb4 0.00866 -0.00085 -0.00233
Sb5 -0.00387 0.00522 -0.02071
Lu1 0.00377 0.00392 0.00795
Lu2 -0.00668 0.01376 0.01247
Lu3 0.00722 -0.00150 -0.01129

B1 moved by -0.00460 -0.01428 0.00000
B1 -0.00899 0.28823 -0.07263
B2 0.00509 -0.01690 -0.00264
B3 0.00127 0.00529 -0.00218
B4 0.00232 -0.00347 0.00125
B5 -0.00059 -0.00200 0.00135
B6 -0.00044 0.00336 0.00319
B7 0.00576 -0.00449 -0.00023
B8 -0.00081 -0.00845 0.00260
O1 -0.00264 -0.00298 -0.00126
O2 0.00514 0.01066 -0.01130
O3 0.00277 -0.00316 -0.00238
O4 0.00108 0.00560 -0.00326
O5 -0.01775 -0.08559 0.06612
O6 -0.00529 -0.00853 0.00278
O7 -0.00028 0.00648 0.00055
O8 0.00160 -0.00234 0.00553
O9 0.00619 0.01265 -0.00143
O10 -0.00270 0.00694 0.00670
O11 0.02446 -0.08859 0.00756
O12 0.00051 -0.00013 -0.00082
O13 -0.00952 0.01033 -0.00535
O14 -0.00082 -0.00326 0.00152
O15 -0.01637 -0.08194 -0.00435
O16 0.00109 0.00119 -0.00131
O17 -0.00396 0.00595 -0.00081
O18 -0.00059 0.00088 0.00416
O19 -0.00630 -0.00103 -0.00132
O20 0.00079 -0.00325 -0.00309
O21 0.00004 -0.00062 0.00017
O22 -0.00304 -0.00103 0.00347
O23 -0.00237 -0.00351 -0.00640
O24 0.00012 -0.00362 0.00224
Sb1 -0.01250 -0.01313 0.00954
Sb2 0.00497 -0.00361 -0.01440
Sb3 0.02141 -0.00683 0.01297
Sb4 0.00639 -0.00302 -0.00207
Sb5 0.00949 -0.00170 0.01435
Lu1 -0.00454 0.00019 -0.00429
Lu2 0.00380 -0.01348 -0.01608
Lu3 -0.00484 0.00893 0.01158

B1 moved by 0.00447 0.00334 0.01392
B1 -0.02275 0.00756 -0.61992
B2 -0.00152 0.00390 -0.00919
B3 -0.00206 0.00294 -0.01623
B4 0.00125 -0.00183 -0.00290
B5 -0.00462 -0.00188 0.00792
B6 -0.00124 0.00612 0.02175
B7 0.00545 -0.00697 0.00793
B8 -0.00487 -0.01086 0.01168
O1 -0.00203 -0.00196 -0.01166
O2 0.00543 0.01635 -0.02064
O3 0.00657 -0.00334 -0.00636
O4 0.00185 0.00880 -0.00798
O5 0.03798 -0.03536 0.26699
O6 -0.01104 -0.00884 0.01079
O7 0.00165 -0.00072 0.00620
O8 0.00358 -0.00192 0.01207
O9 0.00017 -0.00132 0.00767
O10 -0.00314 0.00479 0.00725
O11 0.05933 -0.00826 0.08085
O12 0.00311 -0.00028 0.00412
O13 -0.01262 -0.00289 0.00008
O14 0.00720 -0.00179 0.00683
O15 -0.10023 0.06680 0.21190
O16 0.00066 0.00283 0.00009
O17 -0.00410 0.00645 -0.00400
O18 0.00201 0.00124 0.00038
O19 -0.00813 0.00465 -0.00790
O20 -0.00417 -0.00316 -0.01466
O21 0.00098 -0.00061 -0.00625
O22 0.00139 -0.00074 -0.00206
O23 -0.00207 -0.00783 -0.01463
O24 0.00360 -0.00403 -0.00284
Sb1 -0.02249 -0.01790 0.00684
Sb2 -0.01447 0.00783 -0.00826
Sb3 0.05232 -0.01967 0.02066
Sb4 0.00723 -0.00107 -0.00131
Sb5 0.03218 -0.01945 0.02801
Lu1 0.00551 0.00493 0.00281
Lu2 -0.00113 0.03582 0.01847
Lu3 -0.01678 -0.01833 0.01550

B1 moved by -0.00447 -0.00334 -0.01392
B1 0.03685 -0.02473 0.63907
B2 0.00138 -0.00098 0.00619
B3 0.00133 0.00162 0.01680
B4 -0.00094 -0.00004 0.00380
B5 0.00254 -0.00198 -0.00526
B6 0.00094 -0.00981 -0.01725
B7 0.00584 0.00354 -0.01721
B8 0.00345 0.00263 -0.01109
O1 -0.00297 0.00562 0.00703
O2 0.00548 -0.00222 0.00516
O3 -0.00079 0.00159 0.00098
O4 -0.00364 -0.00215 0.00541
O5 -0.03938 0.04378 -0.29424
O6 0.00521 -0.00231 -0.01036
O7 0.00090 0.00480 -0.00484
O8 -0.00057 -0.00083 -0.00423
O9 0.00035 -0.00239 -0.00878
O10 0.00001 -0.00213 -0.00040
O11 -0.06444 0.01035 -0.07881
O12 0.00077 -0.00387 -0.00422
O13 -0.00815 0.00616 -0.00771
O14 -0.00136 -0.00045 -0.00407
O15 0.09675 -0.05781 -0.20776
O16 0.00293 -0.00253 -0.00247
O17 -0.00156 0.00064 0.00670
O18 0.00081 -0.00466 0.00491
O19 -0.00747 -0.01132 0.01513
O20 0.00370 0.00535 0.01570
O21 -0.00082 0.00158 0.00524
O22 -0.00697 -0.00193 0.01131
O23 0.00134 0.00685 0.01416
O24 -0.00308 -0.00176 0.00819
Sb1 0.01998 0.01203 -0.00655
Sb2 0.01200 -0.00647 0.00822
Sb3 -0.05311 0.02481 -0.01433
Sb4 0.00770 -0.00270 -0.00316
Sb5 -0.02629 0.02228 -0.03441
Lu1 -0.00618 -0.00094 0.00117
Lu2 -0.00171 -0.03512 -0.02242
Lu3 0.01915 0.02547 -0.01557

B2 moved by 0.01500 -0.00001 0.00001
B1 -0.00592 -0.00487 0.00001
B2 -0.31618 0.19542 -0.02292
B3 0.00143 -0.00213 -0.00026
B4 0.01736 -0.00893 -0.00136
B5 0.00204 -0.00419 0.00065
B6 -0.00032 -0.00213 0.00404
B7 0.00332 -0.00012 -0.00394
B8 0.00094 -0.00529 -0.00192
O1 0.00028 0.00124 -0.00429
O2 0.00372 0.00555 -0.00612
O3 0.00054 -0.00048 -0.00089
O4 0.00293 0.00189 -0.00171
O5 0.00191 -0.00091 -0.00122
O6 -0.00475 -0.00281 0.00057
O7 -0.01259 0.00245 0.00170
O8 -0.00144 0.00235 0.00442
O9 0.12464 -0.12284 -0.01583
O10 0.07326 -0.01096 -0.01171
O11 0.00009 0.00104 0.00141
O12 -0.00350 0.00005 -0.00211
O13 0.08640 -0.03638 0.03380
O14 0.00062 0.00075 0.00108
O15 0.00641 0.00893 -0.00004
O16 -0.01033 0.00177 0.00003
O17 -0.00221 0.00328 0.00384
O18 -0.00104 -0.00036 0.00553
O19 -0.00579 -0.00568 0.00432
O20 0.00063 0.00291 -0.00149
O21 -0.00108 0.00301 -0.00046
O22 -0.00406 -0.00217 0.00853
O23 0.00083 -0.00129 -0.00237
O24 0.00290 -0.00186 0.00245
Sb1 0.00244 -0.01156 -0.01072
Sb2 0.00637 0.00434 -0.00553
Sb3 0.00029 0.00333 0.00675
Sb4 0.01874 -0.01420 0.00915
Sb5 0.00526 0.00394 -0.00281
Lu1 0.01388 -0.00968 0.03937
Lu2 -0.01096 0.01101 -0.01426
Lu3 0.00290 -0.00439 -0.01565

B2 moved by -0.01500 0.00001 -0.00001
B1 0.00766 0.00138 -0.00271
B2 0.31646 -0.19874 0.01935
B3 -0.00212 0.00668 0.00064
B4 -0.01735 0.00752 0.00196
B5 -0.00410 0.00027 0.00208
B6 0.00011 -0.00163 0.00038
B7 0.00805 -0.00336 -0.00532
B8 -0.00241 -0.00303 0.00263
O1 -0.00523 0.00232 -0.00033
O2 0.00726 0.00868 -0.00946
O3 0.00520 -0.00138 -0.00450
O4 -0.00474 0.00474 -0.00084
O5 -0.00102 -0.00241 0.00109
O6 -0.00118 -0.00823 -0.00007
O7 0.01571 0.00161 -0.00028
O8 0.00453 -0.00506 0.00347
O9 -0.12300 0.12385 0.01546
O10 -0.07686 0.01370 0.02012
O11 -0.00557 0.00170 0.00123
O12 0.00747 -0.00433 0.00227
O13 -0.10874 0.04063 -0.04258
O14 0.00518 -0.00299 0.00169
O15 0.00023 -0.00196 -0.00201
O16 0.01402 -0.00145 -0.00263
O17 -0.00354 0.00372 -0.00128
O18 0.00382 -0.00302 -0.00022
O19 -0.00973 -0.00094 0.00286
O20 -0.00102 -0.00090 0.00262
O21 0.00119 -0.00201 -0.00054
O22 -0.00155 -0.00046 0.00067
O23 -0.00157 0.00043 0.00200
O24 -0.00237 -0.00393 0.00282
Sb1 -0.00508 0.00600 0.01109
Sb2 -0.00915 -0.00279 0.00518
Sb3 -0.00072 0.00101 -0.00020
Sb4 -0.00417 0.01012 -0.01331
Sb5 0.00015 -0.00040 -0.00326
Lu1 -0.01426 0.01418 -0.03606
Lu2 0.00871 -0.01094 0.01055
Lu3 -0.00033 0.01145 0.01550

B2 moved by 0.00460 0.01428 0.00000
B1 0.00623 0.01307 -0.00461
B2 0.09474 -0.66182 0.05999
B3 -0.00353 0.01519 -0.00059
B4 0.00132 -0.00845 0.00598
B5 -0.00475 0.00677 -0.00443
B6 -0.00019 0.00476 -0.00243
B7 0.00936 -0.00874 -0.00024
B8 -0.00291 -0.00842 0.00370
O1 -0.00401 0.00046 0.00298
O2 0.01068 0.00971 -0.01176
O3 0.00288 -0.00525 -0.00064
O4 -0.00268 0.00782 -0.00240
O5 -0.00116 -0.00720 0.00328
O6 -0.00030 -0.01403 0.00170
O7 -0.00465 0.01341 -0.00317
O8 0.00550 -0.01028 -0.00098
O9 -0.07638 0.32848 0.04515
O10 0.00807 0.08485 0.04495
O11 -0.00716 -0.00279 0.00143
O12 0.00273 0.00149 -0.00379
O13 -0.01137 0.20441 -0.13706
O14 0.01007 -0.01042 0.00110
O15 0.00013 -0.00899 -0.00234
O16 0.00306 0.00640 -0.00409
O17 -0.00698 0.00874 -0.00062
O18 0.00200 0.00071 0.00245
O19 -0.01311 0.00106 -0.00427
O20 -0.00074 -0.00433 0.00241
O21 0.00321 -0.00911 0.00037
O22 -0.00085 0.00593 0.00077
O23 -0.00061 -0.00277 0.00414
O24 0.01022 -0.00790 0.01069
Sb1 -0.00791 0.01717 0.02373
Sb2 0.00520 0.00216 -0.00779
Sb3 0.00110 0.00676 0.00153
Sb4 -0.03380 0.00277 -0.00987
Sb5 0.00656 0.00499 0.00130
Lu1 -0.01855 -0.01421 -0.03142
Lu2 0.02482 0.01260 -0.02164
Lu3 -0.00627 0.02504 0.03650

B2 moved by -0.00460 -0.01428 0.00000
B1 -0.00439 -0.01646 0.00183
B2 -0.08609 0.64796 -0.07983
B3 0.00280 -0.01062 0.00102
B4 -0.00111 0.00673 -0.00516
B5 0.00268 -0.01062 0.00712
B6 -0.00003 -0.00849 0.00688
B7 0.00199 0.00523 -0.00892
B8 0.00143 0.00010 -0.00297
O1 -0.00097 0.00310 -0.00761
O2 0.00027 0.00443 -0.00382
O3 0.00290 0.00347 -0.00473
O4 0.00087 -0.00120 -0.00022
O5 0.00206 0.00382 -0.00334
O6 -0.00556 0.00297 -0.00121
O7 0.00742 -0.00945 0.00459
O8 -0.00245 0.00750 0.00881
O9 0.06299 -0.30779 -0.04183
O10 -0.01086 -0.08184 -0.03790
O11 0.00159 0.00556 0.00122
O12 0.00114 -0.00565 0.00376
O13 -0.00465 -0.20898 0.14146
O14 -0.00430 0.00822 0.00172
O15 0.00650 0.01579 0.00025
O16 0.00062 -0.00600 0.00163
O17 0.00123 -0.00172 0.00320
O18 0.00079 -0.00410 0.00283
O19 -0.00249 -0.00769 0.01136
O20 0.00031 0.00643 -0.00138
O21 -0.00307 0.01005 -0.00138
O22 -0.00466 -0.00857 0.00840
O23 -0.00011 0.00187 -0.00456
O24 -0.00950 0.00205 -0.00534
Sb1 0.00574 -0.02267 -0.02378
Sb2 -0.00787 -0.00078 0.00752
Sb3 -0.00161 -0.00225 0.00506
Sb4 0.04847 -0.00661 0.00550
Sb5 -0.00097 -0.00161 -0.00737
Lu1 0.01812 0.01797 0.03552
Lu2 -0.02773 -0.01231 0.01805
Lu3 0.00850 -0.01787 -0.03637

B2 moved by 0.00447 0.00334 0.01392
B1 0.00329 0.00115 -0.01038
B2 -0.07239 -0.02207 -0.60039
B3 -0.00093 0.00232 -0.00433
B4 0.00599 -0.00113 -0.00662
B5 -0.00802 -0.00492 0.01257
B6 0.00036 -0.00479 0.01158
B7 0.01099 -0.00704 0.01261
B8 -0.00706 -0.00571 0.01470
O1 -0.00312 0.00909 -0.01040
O2 0.01928 0.00967 -0.01991
O3 0.00860 -0.00571 -0.01479
O4 -0.00653 0.00329 -0.01043
O5 -0.00313 -0.00538 0.00474
O6 -0.00172 -0.00678 0.00562
O7 -0.00055 0.00253 0.00962
O8 0.00014 0.00185 0.01002
O9 0.00006 0.08716 0.09397
O10 0.01184 0.04320 0.24790
O11 -0.00453 0.00099 0.00689
O12 0.00301 -0.00514 0.00529
O13 0.04100 -0.11099 0.20543
O14 0.00452 -0.00267 0.00250
O15 0.00255 0.00391 0.00244
O16 -0.00750 -0.00134 0.00341
O17 -0.00911 0.00167 -0.01374
O18 0.00284 -0.00327 -0.00203
O19 -0.01244 -0.00427 -0.00691
O20 0.00008 0.00640 -0.00678
O21 0.00146 0.00141 -0.00524
O22 0.00465 -0.00541 -0.00648
O23 -0.00092 0.00045 -0.00548
O24 -0.00279 0.00134 -0.00679
Sb1 -0.02072 0.05604 0.02804
Sb2 -0.01411 -0.00510 -0.00062
Sb3 0.00235 0.00805 0.00343
Sb4 0.04939 -0.01371 0.01543
Sb5 0.00700 0.00276 -0.00152
Lu1 0.03224 -0.03746 0.01222
Lu2 -0.02943 -0.01124 0.00653
Lu3 -0.00666 0.02089 0.01792

B2 moved by -0.00447 -0.00334 -0.01392
B1 -0.00154 -0.00468 0.00770
B2 0.06689 0.04632 0.62506
B3 0.00023 0.00221 0.00477
B4 -0.00563 -0.00073 0.00748
B5 0.00599 0.00105 -0.00991
B6 -0.00059 0.00102 -0.00719
B7 0.00039 0.00355 -0.02181
B8 0.00562 -0.00253 -0.01404
O1 -0.00191 -0.00558 0.00580
O2 -0.00840 0.00444 0.00438
O3 -0.00282 0.00407 0.00945
O4 0.00486 0.00337 0.00790
O5 0.00407 0.00207 -0.00490
O6 -0.00418 -0.00427 -0.00516
O7 0.00308 0.00150 -0.00834
O8 0.00290 -0.00463 -0.00216
O9 0.00031 -0.09229 -0.09665
O10 -0.01052 -0.04950 -0.27304
O11 -0.00095 0.00179 -0.00425
O12 0.00088 0.00104 -0.00537
O13 -0.06038 0.10337 -0.20628
O14 0.00125 0.00049 0.00032
O15 0.00409 0.00298 -0.00449
O16 0.01110 0.00174 -0.00580
O17 0.00331 0.00531 0.01628
O18 -0.00001 -0.00014 0.00728
O19 -0.00320 -0.00248 0.01406
O20 -0.00050 -0.00439 0.00791
O21 -0.00135 -0.00045 0.00425
O22 -0.01016 0.00275 0.01573
O23 0.00022 -0.00133 0.00506
O24 0.00335 -0.00719 0.01213
Sb1 0.01864 -0.06224 -0.02828
Sb2 0.01135 0.00644 0.00054
Sb3 -0.00283 -0.00362 0.00326
Sb4 -0.03449 0.00974 -0.01987
Sb5 -0.00140 0.00071 -0.00467
Lu1 -0.03331 0.04225 -0.00835
Lu2 0.02673 0.01152 -0.01067
Lu3 0.00891 -0.01367 -0.01811

B3 moved by 0.01500 -0.00001 0.00001
B1 0.01681 -0.00853 -0.00688
B2 0.00171 -0.00247 -0.00174
B3 -0.30741 0.06661 0.15884
B4 -0.00561 -0.00009 0.00299
B5 -0.00569 0.00032 -0.00086
B6 0.00153 -0.00414 -0.00142
B7 0.01052 -0.00412 -0.00765
B8 -0.00085 -0.00310 -0.00056
O1 -0.00484 0.00265 -0.00081
O2 0.00823 0.00607 -0.00812
O3 0.00473 -0.00162 -0.00299
O4 -0.00463 0.00220 0.00305
O5 -0.00514 -0.00213 0.00215
O6 0.10438 -0.04232 -0.08772
O7 0.00433 -0.00024 -0.00061
O8 0.08417 -0.05883 0.00402
O9 -0.00131 0.00277 -0.00257
O10 -0.00396 0.00515 0.00407
O11 -0.01345 0.00359 0.00217
O12 0.00394 -0.00234 -0.00258
O13 -0.01311 0.00350 -0.00524
O14 0.09300 0.02432 -0.03406
O15 -0.00897 0.00453 -0.00296
O16 0.00423 0.00748 -0.00111
O17 -0.00490 0.00696 0.00154
O18 0.00181 -0.00262 0.00389
O19 -0.00535 -0.00273 0.00450
O20 -0.00398 0.00244 0.00303
O21 0.00336 0.00139 0.00352
O22 -0.00155 -0.00290 0.00503
O23 -0.00252 0.00117 0.00296
O24 0.00383 -0.00444 0.00478
Sb1 0.00600 -0.00816 0.00889
Sb2 0.00146 0.00121 0.00204
Sb3 0.02232 0.03212 -0.02568
Sb4 0.01110 -0.01693 -0.01853
Sb5 0.01213 0.00597 -0.01497
Lu1 0.00058 -0.01355 -0.00156
Lu2 0.00006 0.00570 -0.00073
Lu3 -0.00701 -0.00487 0.01191

B3 moved by -0.01500 0.00001 -0.00001
B1 -0.01473 0.00500 0.00368
B2 -0.00183 0.00534 -0.00122
B3 0.30474 -0.06215 -0.15123
B4 0.00586 -0.00177 -0.00205
B5 0.00366 -0.00422 0.00355
B6 -0.00178 0.00041 0.00594
B7 0.00074 0.00070 -0.00159
B8 -0.00059 -0.00515 0.00119
O1 -0.00014 0.00090 -0.00387
O2 0.00255 0.00807 -0.00737
O3 0.00104 -0.00011 -0.00234
O4 0.00291 0.00443 -0.00567
O5 0.00607 -0.00131 -0.00205
O6 -0.11043 0.02941 0.08374
O7 -0.00174 0.00425 0.00198
O8 -0.08007 0.05599 0.00414
O9 0.00191 -0.00645 0.00152
O10 0.00083 -0.00256 0.00278
O11 0.00787 -0.00063 0.00049
O12 -0.00008 -0.00176 0.00250
O13 -0.00773 -0.00021 -0.00245
O14 -0.08575 -0.02476 0.03437
O15 0.01509 0.00227 0.00082
O16 -0.00056 -0.00689 -0.00128
O17 -0.00075 0.00013 0.00128
O18 0.00098 -0.00081 0.00146
O19 -0.01020 -0.00391 0.00265
O20 0.00347 -0.00032 -0.00206
O21 -0.00326 -0.00046 -0.00461
O22 -0.00397 0.00023 0.00422
O23 0.00187 -0.00206 -0.00347
O24 -0.00323 -0.00139 0.00053
Sb1 -0.00826 0.00243 -0.00880
Sb2 -0.00410 0.00014 -0.00236
Sb3 -0.02300 -0.02740 0.03189
Sb4 0.00396 0.01301 0.01387
Sb5 -0.00647 -0.00283 0.00911
Lu1 -0.00126 0.01779 0.00550
Lu2 -0.00272 -0.00513 -0.00312
Lu3 0.00906 0.01180 -0.01167

B3 moved by 0.00460 0.01428 0.00000
B1 0.00557 -0.00676 -0.00158
B2 -0.00370 0.01450 -0.00360
B3 -0.02805 -0.64420 0.14183
B4 0.00745 0.01231 -0.00723
B5 0.00006 -0.01073 0.00658
B6 -0.00065 -0.00518 0.00380
B7 -0.00232 0.00699 -0.00997
B8 0.00222 0.00350 -0.00484
O1 -0.00230 0.00291 -0.00300
O2 0.00199 0.00284 -0.00201
O3 0.00216 0.00437 -0.00488
O4 0.00211 0.00109 -0.00019
O5 0.00385 0.00335 -0.00292
O6 0.00755 0.10196 0.04291
O7 -0.00146 -0.00274 0.00374
O8 -0.02785 0.30148 -0.00288
O9 0.00691 -0.01284 -0.00300
O10 -0.00046 -0.00379 0.00164
O11 -0.00980 0.00443 -0.00025
O12 -0.00208 -0.01003 0.00114
O13 -0.00169 -0.00537 -0.00217
O14 0.05029 0.20216 -0.16708
O15 0.00116 0.01096 -0.00241
O16 -0.00379 -0.01435 0.00018
O17 0.00095 -0.00869 0.00221
O18 0.00086 -0.00548 0.00926
O19 -0.01046 -0.01098 0.00867
O20 -0.00085 0.00595 0.00101
O21 -0.00165 0.00587 -0.00105
O22 -0.00423 -0.00643 0.00710
O23 0.00174 0.00563 -0.00057
O24 -0.00567 0.00378 -0.00589
Sb1 -0.01274 -0.00181 -0.01445
Sb2 0.00242 0.00026 0.00058
Sb3 0.01558 -0.01445 -0.02599
Sb4 0.00007 0.03021 0.04952
Sb5 0.03872 0.01229 -0.01395
Lu1 -0.00660 0.01664 0.01321
Lu2 0.00092 0.00123 0.00163
Lu3 -0.02624 0.00916 -0.01507

B3 moved by -0.00460 -0.01428 0.00000
B1 -0.00378 0.00331 -0.00121
B2 0.00357 -0.01162 0.00061
B3 0.03762 0.62301 -0.15829
B4 -0.00715 -0.01420 0.00816
B5 -0.00210 0.00678 -0.00380
B6 0.00041 0.00142 0.00069
B7 0.01359 -0.01038 0.00065
B8 -0.00366 -0.01173 0.00550
O1 -0.00267 0.00059 -0.00167
O2 0.00886 0.01134 -0.01353
O3 0.00361 -0.00611 -0.00051
O4 -0.00388 0.00549 -0.00236
O5 -0.00288 -0.00661 0.00279
O6 -0.01351 -0.11179 -0.04156
O7 0.00395 0.00680 -0.00241
O8 0.02136 -0.27413 0.01189
O9 -0.00643 0.00911 0.00199
O10 -0.00273 0.00644 0.00521
O11 0.00427 -0.00166 0.00289
O12 0.00604 0.00597 -0.00111
O13 -0.01912 0.00869 -0.00544
O14 -0.04517 -0.21039 0.18450
O15 0.00543 -0.00406 0.00037
O16 0.00751 0.01484 -0.00259
O17 -0.00665 0.01572 0.00046
O18 0.00196 0.00206 -0.00392
O19 -0.00510 0.00427 -0.00144
O20 0.00042 -0.00384 0.00005
O21 0.00174 -0.00493 -0.00001
O22 -0.00132 0.00379 0.00211
O23 -0.00239 -0.00645 0.00007
O24 0.00622 -0.00955 0.01113
Sb1 0.01050 -0.00412 0.01484
Sb2 -0.00521 0.00121 -0.00087
Sb3 -0.01585 0.01846 0.03235
Sb4 0.01440 -0.03359 -0.05363
Sb5 -0.03326 -0.00885 0.00792
Lu1 0.00620 -0.01241 -0.00942
Lu2 -0.00352 -0.00093 -0.00556
Lu3 0.02869 -0.00195 0.01515

B3 moved by 0.00447 0.00334 0.01392
B1 0.00106 -0.00064 -0.01864
B2 -0.00092 0.00295 -0.00627
B3 0.06345 -0.02141 -0.59923
B4 0.00370 -0.00023 -0.00788
B5 0.00136 -0.00427 0.01412
B6 -0.00303 0.00332 0.01306
B7 -0.00056 -0.00209 0.00834
B8 -0.00186 -0.00721 0.00835
O1 0.00274 -0.00108 -0.00974
O2 0.00437 0.01101 -0.01171
O3 0.00110 -0.00118 -0.00729
O4 0.00810 0.00799 -0.01456
O5 0.01066 -0.00329 0.00844
O6 -0.03812 0.09098 0.21663
O7 0.00051 0.00291 0.00672
O8 0.01063 0.05485 0.08081
O9 0.00049 -0.00279 0.00800
O10 -0.00055 0.00261 0.00633
O11 -0.00105 0.00026 0.00772
O12 -0.00167 -0.00635 0.00539
O13 -0.00668 -0.00065 -0.00070
O14 0.00280 -0.11684 0.24885
O15 -0.00607 0.00266 0.00811
O16 -0.00187 0.00104 0.00336
O17 -0.00133 0.00341 -0.00275
O18 0.00178 -0.00104 -0.00295
O19 0.00136 0.00294 -0.00404
O20 0.00260 -0.00510 -0.00593
O21 -0.00360 -0.00151 -0.01007
O22 -0.00259 0.00265 -0.00071
O23 0.00226 -0.00348 -0.00959
O24 -0.00212 -0.00343 -0.00440
Sb1 0.00190 -0.01153 0.00108
Sb2 0.00119 0.00510 0.00250
Sb3 -0.04056 -0.04697 0.02293
Sb4 -0.00236 0.02843 0.01290
Sb5 -0.03253 -0.00303 0.00108
Lu1 -0.00525 0.03218 0.00977
Lu2 0.00213 0.00254 0.00112
Lu3 0.02849 -0.01369 0.02089

B3 moved by -0.00447 -0.00334 -0.01392
B1 0.00085 -0.00288 0.01577
B2 0.00080 -0.00010 0.00336
B3 -0.07160 0.04604 0.60918
B4 -0.00343 -0.00170 0.00886
B5 -0.00342 0.00039 -0.01143
B6 0.00280 -0.00706 -0.00862
B7 0.01187 -0.00133 -0.01769
B8 0.00042 -0.00106 -0.00775
O1 -0.00773 0.00459 0.00509
O2 0.00646 0.00315 -0.00381
O3 0.00475 -0.00056 0.00193
O4 -0.00990 -0.00139 0.01204
O5 -0.00969 -0.00003 -0.00850
O6 0.04347 -0.10965 -0.23499
O7 0.00206 0.00114 -0.00540
O8 -0.00759 -0.05913 -0.07362
O9 0.00000 -0.00086 -0.00905
O10 -0.00261 -0.00001 0.00051
O11 -0.00458 0.00257 -0.00512
O12 0.00559 0.00231 -0.00549
O13 -0.01415 0.00399 -0.00694
O14 -0.00098 0.10344 -0.23602
O15 0.01247 0.00417 -0.01007
O16 0.00552 -0.00052 -0.00576
O17 -0.00436 0.00366 0.00553
O18 0.00105 -0.00234 0.00821
O19 -0.01710 -0.00966 0.01128
O20 -0.00306 0.00726 0.00699
O21 0.00370 0.00248 0.00909
O22 -0.00294 -0.00529 0.00997
O23 -0.00294 0.00261 0.00904
O24 0.00271 -0.00246 0.00973
Sb1 -0.00424 0.00578 -0.00077
Sb2 -0.00396 -0.00371 -0.00269
Sb3 0.04033 0.05160 -0.01620
Sb4 0.01688 -0.03195 -0.01765
Sb5 0.03829 0.00639 -0.00724
Lu1 0.00485 -0.02820 -0.00587
Lu2 -0.00471 -0.00214 -0.00509
Lu3 -0.02589 0.02046 -0.02076

B4 moved by 0.01500 -0.00001 0.00001
B1 0.01149 -0.00742 -0.00222
B2 0.01732 -0.00288 0.00022
B3 -0.00608 0.01174 0.00358
B4 -0.71574 0.20728 0.06697
B5 -0.00265 0.00013 0.00014
B6 0.00340 -0.00823 -0.00486
B7 0.01345 -0.00326 -0.01195
B8 -0.00672 0.00034 0.00563
O1 -0.00523 0.00320 0.00167
O2 0.01087 0.00557 -0.01005
O3 0.00639 -0.00090 -0.00200
O4 -0.00565 0.00373 0.00585
O5 -0.00229 0.00055 -0.00052
O6 0.00293 -0.00489 -0.00634
O7 0.36652 -0.18706 0.04717
O8 0.00643 -0.01668 -0.00290
O9 -0.01021 -0.00431 -0.00156
O10 -0.00789 0.00436 0.00584
O11 -0.00976 0.00666 -0.00119
O12 0.08871 -0.00434 0.00603
O13 -0.02759 0.00353 -0.00661
O14 0.00858 -0.00752 -0.00040
O15 0.00037 0.01269 -0.00153
O16 0.21390 -0.00280 -0.09674
O17 -0.00479 0.00531 0.00743
O18 0.00504 -0.00615 0.00141
O19 -0.01379 -0.00268 0.00773
O20 -0.01415 0.01362 0.00566
O21 0.00257 -0.00117 -0.00049
O22 -0.00087 -0.00758 -0.00551
O23 -0.00623 0.00892 0.00394
O24 0.00946 -0.00503 0.00371
Sb1 0.00221 -0.00487 -0.00133
Sb2 0.00158 -0.01023 0.01740
Sb3 -0.00926 -0.01739 -0.00953
Sb4 0.03068 0.04068 -0.02669
Sb5 0.00878 -0.03103 -0.01286
Lu1 0.01131 0.02266 -0.02520
Lu2 0.02407 -0.02313 0.03523
Lu3 0.00281 0.00858 0.00486

B4 moved by -0.01500 0.00001 -0.00001
B1 -0.00967 0.00399 -0.00052
B2 -0.01739 0.00573 -0.00322
B3 0.00537 -0.00725 -0.00320
B4 0.70735 -0.18438 -0.09044
B5 0.00055 -0.00407 0.00266
B6 -0.00364 0.00449 0.00931
B7 -0.00217 -0.00015 0.00266
B8 0.00526 -0.00852 -0.00492
O1 0.00022 0.00032 -0.00629
O2 -0.00004 0.00859 -0.00547
O3 -0.00064 -0.00076 -0.00346
O4 0.00395 0.00289 -0.00843
O5 0.00323 -0.00394 0.00039
O6 -0.00879 -0.00615 0.00688
O7 -0.33563 0.16772 -0.04067
O8 -0.00343 0.01407 0.01076
O9 0.01065 0.00053 0.00052
O10 0.00468 -0.00169 0.00107
O11 0.00421 -0.00386 0.00384
O12 -0.08489 -0.00145 -0.00390
O13 0.00680 -0.00020 -0.00106
O14 -0.00271 0.00531 0.00319
O15 0.00623 -0.00590 -0.00051
O16 -0.22980 0.00341 0.11113
O17 -0.00089 0.00174 -0.00464
O18 -0.00229 0.00269 0.00376
O19 -0.00184 -0.00394 -0.00050
O20 0.01372 -0.01147 -0.00462
O21 -0.00244 0.00215 -0.00058
O22 -0.00466 0.00489 0.01463
O23 0.00556 -0.00985 -0.00441
O24 -0.00887 -0.00071 0.00147
Sb1 -0.00456 -0.00107 0.00148
Sb2 -0.00382 0.01178 -0.01776
Sb3 0.00882 0.02208 0.01637
Sb4 -0.01621 -0.04478 0.02283
Sb5 -0.00322 0.03433 0.00669
Lu1 -0.01204 -0.01828 0.02873
Lu2 -0.02660 0.02313 -0.03901
Lu3 -0.00038 -0.00140 -0.00476

B4 moved by 0.00460 0.01428 0.00000
B1 -0.00242 0.00120 -0.00154
B2 -0.00260 -0.00499 0.00259
B3 -0.00124 0.01815 -0.00144
B4 -0.03186 -0.38682 0.18375
B5 0.00155 0.00360 -0.00729
B6 -0.00117 0.00511 -0.00456
B7 0.00734 -0.00225 -0.00655
B8 -0.00120 -0.01393 -0.00009
O1 0.00252 -0.00299 0.00530
O2 0.00529 0.01010 -0.00967
O3 -0.00032 -0.00748 0.00298
O4 -0.00266 0.00790 0.00025
O5 0.00270 -0.00550 0.00070
O6 -0.00532 -0.01360 -0.00011
O7 -0.06257 0.12944 -0.01625
O8 -0.00087 -0.01297 0.00359
O9 0.00035 0.00399 -0.00236
O10 0.00061 0.00398 0.00064
O11 0.00036 -0.00088 -0.00137
O12 0.03529 0.14843 -0.10308
O13 -0.00813 0.00282 -0.00433
O14 0.00220 -0.01044 0.00122
O15 0.00473 0.00035 -0.00146
O16 0.06607 0.07729 -0.03510
O17 -0.00383 0.00477 0.00304
O18 0.00319 0.00494 0.01096
O19 -0.00804 -0.00069 0.00517
O20 -0.00104 0.00118 0.00293
O21 -0.00033 -0.00280 0.00470
O22 -0.00349 0.00472 0.00827
O23 0.00107 -0.00530 -0.00117
O24 -0.00009 -0.00917 0.01116
Sb1 -0.00031 0.00011 0.00261
Sb2 -0.03933 0.01230 -0.02064
Sb3 -0.00280 0.01680 0.01678
Sb4 0.02970 0.01604 -0.02657
Sb5 -0.00585 -0.00612 0.00389
Lu1 0.02738 0.00090 -0.00897
Lu2 -0.01146 0.00858 -0.01645
Lu3 0.00658 0.00323 -0.00151

B4 moved by -0.00460 -0.01428 0.00000
B1 0.00425 -0.00466 -0.00115
B2 0.00242 0.00778 -0.00551
B3 0.00064 -0.01367 0.00173
B4 0.03258 0.37545 -0.17272
B5 -0.00364 -0.00750 0.01001
B6 0.00095 -0.00890 0.00897
B7 0.00397 -0.00118 -0.00276
B8 -0.00022 0.00569 0.00069
O1 -0.00755 0.00654 -0.00993
O2 0.00556 0.00404 -0.00581
O3 0.00609 0.00584 -0.00841
O4 0.00086 -0.00135 -0.00279
O5 -0.00186 0.00222 -0.00085
O6 -0.00063 0.00253 0.00072
O7 0.06625 -0.12330 0.01790
O8 0.00400 0.01027 0.00421
O9 0.00015 -0.00762 0.00131
O10 -0.00376 -0.00134 0.00616
O11 -0.00588 0.00371 0.00400
O12 -0.03286 -0.14641 0.09245
O13 -0.01256 0.00046 -0.00330
O14 0.00357 0.00816 0.00142
O15 0.00185 0.00647 -0.00065
O16 -0.06245 -0.07590 0.03299
O17 -0.00187 0.00228 -0.00025
O18 -0.00041 -0.00839 -0.00578
O19 -0.00752 -0.00591 0.00207
O20 0.00062 0.00092 -0.00185
O21 0.00048 0.00376 -0.00574
O22 -0.00203 -0.00731 0.00100
O23 -0.00175 0.00446 0.00084
O24 0.00063 0.00331 -0.00585
Sb1 -0.00208 -0.00592 -0.00245
Sb2 0.03677 -0.01091 0.02037
Sb3 0.00252 -0.01226 -0.01034
Sb4 -0.01515 -0.01942 0.02262
Sb5 0.01115 0.00932 -0.00994
Lu1 -0.02783 0.00302 0.01268
Lu2 0.00876 -0.00810 0.01233
Lu3 -0.00405 0.00383 0.00163

B4 moved by 0.00447 0.00334 0.01392
B1 0.00347 -0.00344 -0.00495
B2 0.00170 0.00488 -0.00811
B3 0.00046 -0.00007 -0.00656
B4 -0.09331 0.09978 -0.38863
B5 -0.00406 -0.00700 0.01208
B6 -0.00012 -0.00656 0.01018
B7 0.00322 -0.00165 0.00035
B8 -0.00312 0.00409 0.01169
O1 -0.00620 0.00606 -0.01043
O2 0.00574 0.00447 -0.01147
O3 0.00627 0.00584 -0.01157
O4 0.00244 0.00049 -0.00600
O5 0.00217 -0.00165 0.00244
O6 -0.00125 -0.00103 0.00269
O7 0.10123 -0.03568 0.08291
O8 0.00159 0.00413 0.00904
O9 -0.00078 -0.00452 0.00303
O10 -0.00400 0.00008 0.00790
O11 -0.00448 0.00239 0.00614
O12 0.02262 -0.06225 0.15502
O13 -0.00831 0.00193 -0.00260
O14 0.00253 -0.00309 0.00510
O15 0.00183 0.00691 0.00064
O16 -0.03675 0.01509 0.10024
O17 -0.00192 0.00307 -0.00062
O18 0.00208 -0.00750 -0.00557
O19 -0.00572 -0.00327 0.00041
O20 0.00240 -0.00012 -0.00304
O21 0.00001 0.00306 -0.00669
O22 -0.00417 -0.00581 -0.00431
O23 -0.00145 0.00203 -0.00215
O24 -0.00025 0.00358 -0.00651
Sb1 0.00175 -0.00547 -0.00079
Sb2 0.03949 -0.01826 0.03091
Sb3 -0.00569 0.00753 0.00469
Sb4 -0.00257 -0.02229 0.01183
Sb5 -0.00512 0.01939 0.00091
Lu1 -0.02737 0.00190 0.00268
Lu2 0.01251 -0.01444 0.01407
Lu3 0.00306 0.00740 0.00508

B4 moved by -0.00447 -0.00334 -0.01392
B1 -0.00168 -0.00001 0.00230
B2 -0.00190 -0.00204 0.00517
B3 -0.00118 0.00470 0.00693
B4 0.09685 -0.11083 0.40058
B5 0.00194 0.00312 -0.00934
B6 -0.00009 0.00277 -0.00576
B7 0.00809 -0.00177 -0.00967
B8 0.00164 -0.01229 -0.01096
O1 0.00119 -0.00252 0.00579
O2 0.00517 0.00975 -0.00408
O3 -0.00052 -0.00750 0.00610
O4 -0.00424 0.00609 0.00343
O5 -0.00133 -0.00163 -0.00262
O6 -0.00459 -0.00997 -0.00217
O7 -0.09981 0.03957 -0.08354
O8 0.00140 -0.00695 -0.00119
O9 0.00132 0.00085 -0.00406
O10 0.00087 0.00254 -0.00109
O11 -0.00104 0.00041 -0.00350
O12 -0.01848 0.06748 -0.16360
O13 -0.01245 0.00136 -0.00503
O14 0.00329 0.00077 -0.00231
O15 0.00478 -0.00015 -0.00271
O16 0.03854 -0.01526 -0.10298
O17 -0.00377 0.00402 0.00338
O18 0.00076 0.00400 0.01079
O19 -0.00983 -0.00336 0.00683
O20 -0.00284 0.00219 0.00411
O21 0.00013 -0.00213 0.00564
O22 -0.00145 0.00320 0.01349
O23 0.00075 -0.00288 0.00175
O24 0.00086 -0.00937 0.01183
Sb1 -0.00417 -0.00040 0.00106
Sb2 -0.04231 0.02018 -0.03123
Sb3 0.00534 -0.00308 0.00207
Sb4 0.01724 0.01855 -0.01635
Sb5 0.01045 -0.01594 -0.00712
Lu1 0.02671 0.00219 0.00143
Lu2 -0.01514 0.01458 -0.01830
Lu3 -0.00052 -0.00021 -0.00509

B5 moved by 0.01500 -0.00001 0.00001
B1 0.00852 -0.00464 -0.00696
B2 0.00300 -0.00344 -0.00884
B3 -0.00505 0.00496 0.00369
B4 -0.00144 0.00227 -0.00301
B5 -0.61441 0.21369 0.10239
B6 0.01772 -0.00453 0.00268
B7 0.01465 -0.00756 -0.00463
B8 -0.00322 0.00220 0.00489
O1 -0.01577 0.00482 -0.00510
O2 0.00948 0.00452 -0.01120
O3 0.20588 -0.01839 -0.10982
O4 -0.00481 0.01219 -0.00257
O5 -0.00570 -0.00069 0.00253
O6 -0.00098 -0.00972 -0.00708
O7 0.00446 -0.00052 0.00157
O8 0.00549 -0.00474 0.00335
O9 -0.00489 0.00346 0.00309
O10 -0.01205 0.01213 0.00783
O11 -0.00569 0.00307 0.00701
O12 0.01080 -0.00617 0.00292
O13 -0.01055 0.00257 -0.00077
O14 0.00658 -0.00302 -0.00026
O15 -0.00136 0.00332 0.00822
O16 0.00469 -0.00009 0.00044
O17 -0.00871 0.00862 -0.00141
O18 0.01153 -0.01175 -0.00454
O19 -0.01368 0.00065 0.00441
O20 -0.00564 0.00361 0.00359
O21 0.28280 -0.19169 0.03027
O22 0.00217 -0.00284 0.00009
O23 -0.00852 -0.00463 -0.00253
O24 0.09096 -0.00685 0.01139
Sb1 -0.00028 -0.03141 -0.00543
Sb2 0.01925 0.04291 -0.02571
Sb3 0.00346 0.00754 0.01064
Sb4 0.00706 -0.00982 0.01059
Sb5 0.00782 0.00008 -0.00738
Lu1 0.01685 -0.01288 0.02937
Lu2 0.00575 0.01794 -0.02320
Lu3 -0.01622 -0.01516 -0.02048

B5 moved by -0.01500 0.00001 -0.00001
B1 -0.00670 0.00117 0.00424
B2 -0.00315 0.00637 0.00586
B3 0.00430 -0.00034 -0.00321
B4 0.00176 -0.00420 0.00396
B5 0.61261 -0.19737 -0.12114
B6 -0.01780 0.00073 0.00172
B7 -0.00339 0.00416 -0.00464
B8 0.00178 -0.01059 -0.00426
O1 0.01069 -0.00122 0.00043
O2 0.00140 0.00972 -0.00432
O3 -0.21614 0.01859 0.12115
O4 0.00308 -0.00564 0.00003
O5 0.00654 -0.00261 -0.00265
O6 -0.00490 -0.00140 0.00752
O7 -0.00190 0.00462 -0.00028
O8 -0.00252 0.00195 0.00450
O9 0.00543 -0.00719 -0.00413
O10 0.00885 -0.00946 -0.00098
O11 0.00017 -0.00030 -0.00434
O12 -0.00688 0.00212 -0.00303
O13 -0.01017 0.00071 -0.00685
O14 -0.00079 0.00077 0.00301
O15 0.00801 0.00348 -0.01028
O16 -0.00116 0.00054 -0.00291
O17 0.00300 -0.00154 0.00415
O18 -0.00864 0.00851 0.00975
O19 -0.00184 -0.00733 0.00276
O20 0.00519 -0.00147 -0.00247
O21 -0.26671 0.17216 -0.02924
O22 -0.00768 0.00026 0.00917
O23 0.00775 0.00368 0.00209
O24 -0.09053 -0.00085 -0.00365
Sb1 -0.00195 0.02546 0.00563
Sb2 -0.02222 -0.04168 0.02610
Sb3 -0.00385 -0.00292 -0.00387
Sb4 0.00815 0.00613 -0.01526
Sb5 -0.00235 0.00320 0.00118
Lu1 -0.01740 0.01678 -0.02528
Lu2 -0.00866 -0.01742 0.01895
Lu3 0.01857 0.02245 0.02060

B5 moved by 0.00460 0.01428 0.00000
B1 0.00210 -0.00220 -0.00276
B2 -0.00125 0.00934 -0.00838
B3 0.00036 -0.00631 0.00042
B4 0.00168 0.00496 -0.00764
B5 0.00284 -0.46330 0.17910
B6 -0.00666 -0.01143 0.00629
B7 0.00137 0.00305 -0.00489
B8 0.00134 0.01389 0.00032
O1 0.00395 0.00332 -0.00262
O2 0.00450 -0.00273 -0.00901
O3 0.05077 0.07416 -0.02755
O4 0.00088 -0.00089 -0.00160
O5 -0.00099 0.00038 0.00024
O6 -0.00341 -0.00070 0.00273
O7 0.00142 -0.00240 0.00625
O8 0.00279 0.00471 0.01057
O9 0.00258 -0.00608 0.00031
O10 -0.00091 0.00243 0.00582
O11 -0.00417 0.00261 0.00270
O12 0.00103 -0.00790 0.00842
O13 -0.00358 -0.00524 0.00542
O14 0.00144 0.00322 -0.00191
O15 0.00096 0.00903 -0.00046
O16 -0.00059 -0.00564 0.00349
O17 0.00025 -0.00015 -0.00070
O18 -0.00297 -0.01394 0.00393
O19 -0.00520 -0.00694 0.00358
O20 0.00388 0.00467 -0.00267
O21 -0.08370 0.17509 -0.01169
O22 -0.00490 -0.01101 0.00320
O23 -0.00058 0.00598 -0.00144
O24 0.03415 0.16825 -0.11967
Sb1 -0.01082 -0.00763 0.00916
Sb2 0.02282 0.01432 -0.02734
Sb3 0.00552 0.00238 0.00390
Sb4 -0.03122 0.00829 -0.02421
Sb5 0.00244 0.00430 -0.00101
Lu1 -0.01129 0.01039 -0.01569
Lu2 0.02446 0.00102 -0.01382
Lu3 -0.00130 0.02874 0.02922

B5 moved by -0.00460 -0.01428 0.00000
B1 -0.00028 -0.00126 0.00004
B2 0.00110 -0.00641 0.00538
B3 -0.00108 0.01095 -0.00007
B4 -0.00135 -0.00684 0.00852
B5 -0.01130 0.45466 -0.16450
B6 0.00640 0.00752 -0.00181
B7 0.00991 -0.00643 -0.00442
B8 -0.00266 -0.02231 0.00016
O1 -0.00885 0.00024 -0.00200
O2 0.00641 0.01690 -0.00669
O3 -0.04387 -0.07541 0.02151
O4 -0.00266 0.00751 -0.00101
O5 0.00184 -0.00364 -0.00035
O6 -0.00246 -0.01035 -0.00220
O7 0.00116 0.00647 -0.00491
O8 0.00019 -0.00753 -0.00275
O9 -0.00203 0.00236 -0.00131
O10 -0.00226 0.00019 0.00103
O11 -0.00135 0.00015 -0.00003
O12 0.00289 0.00374 -0.00845
O13 -0.01719 0.00852 -0.01306
O14 0.00444 -0.00550 0.00476
O15 0.00563 -0.00221 -0.00160
O16 0.00415 0.00610 -0.00594
O17 -0.00590 0.00724 0.00345
O18 0.00584 0.01062 0.00123
O19 -0.01036 0.00025 0.00361
O20 -0.00427 -0.00255 0.00370
O21 0.09046 -0.17615 0.01160
O22 -0.00073 0.00837 0.00614
O23 -0.00016 -0.00679 0.00101
O24 -0.03519 -0.16774 0.11331
Sb1 0.00822 0.00164 -0.00873
Sb2 -0.02578 -0.01236 0.02765
Sb3 -0.00583 0.00207 0.00286
Sb4 0.04625 -0.01218 0.01971
Sb5 0.00296 -0.00091 -0.00517
Lu1 0.01072 -0.00621 0.01951
Lu2 -0.02700 -0.00082 0.00955
Lu3 0.00402 -0.02189 -0.02973

B5 moved by 0.00447 0.00334 0.01392
B1 -0.00212 -0.00088 0.00485
B2 -0.00032 -0.00322 0.00798
B3 -0.00333 0.00664 0.01314
B4 -0.00103 -0.00688 0.01079
B5 -0.03094 0.06535 -0.43455
B6 0.00139 -0.00026 -0.00362
B7 0.00703 -0.00328 -0.00596
B8 0.00149 -0.00769 -0.00655
O1 -0.00064 0.00174 -0.00031
O2 0.00441 0.00574 -0.00308
O3 -0.04811 0.02453 0.11956
O4 -0.00213 0.00489 -0.00014
O5 0.00230 -0.00195 -0.00382
O6 -0.00539 -0.00940 -0.00862
O7 0.00018 0.00595 -0.00618
O8 0.00152 -0.00514 -0.00331
O9 0.00005 0.00018 -0.00244
O10 0.00206 -0.00125 -0.00091
O11 -0.00159 0.00025 -0.00155
O12 -0.00188 0.00419 -0.00896
O13 -0.01464 0.00778 -0.01305
O14 0.00074 -0.00447 -0.00572
O15 0.00791 -0.00132 -0.00699
O16 0.00360 0.00577 -0.00884
O17 -0.00353 0.00469 0.00538
O18 0.00210 0.00540 0.00861
O19 -0.00899 -0.00171 0.00556
O20 -0.00215 -0.00110 0.00408
O21 0.06253 -0.01610 0.08860
O22 -0.00118 0.00552 0.00879
O23 -0.00045 -0.00185 0.00296
O24 0.02212 -0.07935 0.18034
Sb1 -0.00699 0.01734 0.00527
Sb2 -0.01277 -0.02356 0.01613
Sb3 0.00373 0.00739 0.00534
Sb4 0.04832 -0.01948 0.02645
Sb5 0.00642 0.00096 -0.00336
Lu1 0.00779 -0.00706 0.00808
Lu2 -0.02853 -0.00441 0.00371
Lu3 -0.00898 0.02611 0.00234

B5 moved by -0.00447 -0.00334 -0.01392
B1 0.00398 -0.00259 -0.00760
B2 0.00019 0.00614 -0.01098
B3 0.00255 -0.00195 -0.01266
B4 0.00135 0.00501 -0.00989
B5 0.03528 -0.08095 0.44669
B6 -0.00168 -0.00357 0.00806
B7 0.00422 -0.00010 -0.00330
B8 -0.00288 -0.00054 0.00711
O1 -0.00436 0.00181 -0.00431
O2 0.00644 0.00836 -0.01243
O3 0.04973 -0.02666 -0.12365
O4 0.00039 0.00163 -0.00240
O5 -0.00145 -0.00133 0.00374
O6 -0.00064 -0.00176 0.00904
O7 0.00238 -0.00190 0.00748
O8 0.00155 0.00227 0.01117
O9 0.00048 -0.00390 0.00138
O10 -0.00527 0.00383 0.00777
O11 -0.00393 0.00257 0.00420
O12 0.00588 -0.00825 0.00895
O13 -0.00610 -0.00450 0.00541
O14 0.00520 0.00230 0.00853
O15 -0.00136 0.00816 0.00492
O16 -0.00006 -0.00533 0.00636
O17 -0.00214 0.00237 -0.00261
O18 0.00068 -0.00881 -0.00341
O19 -0.00654 -0.00498 0.00161
O20 0.00178 0.00320 -0.00304
O21 -0.06500 0.01891 -0.09092
O22 -0.00436 -0.00814 0.00047
O23 -0.00024 0.00102 -0.00333
O24 -0.02084 0.08382 -0.18432
Sb1 0.00449 -0.02307 -0.00507
Sb2 0.00982 0.02501 -0.01637
Sb3 -0.00396 -0.00273 0.00124
Sb4 -0.03366 0.01608 -0.03099
Sb5 -0.00105 0.00238 -0.00275
Lu1 -0.00830 0.01093 -0.00423
Lu2 0.02578 0.00475 -0.00756
Lu3 0.01163 -0.01948 -0.00228

B6 moved by 0.01500 -0.00001 0.00001
B1 -0.00166 -0.00057 -0.00198
B2 -0.00029 0.00144 -0.00091
B3 0.00131 0.00118 -0.00321
B4 0.00372 -0.00321 -0.00015
B5 0.01647 -0.01420 0.00025
B6 -0.26693 0.15745 -0.00103
B7 0.00129 -0.00300 -0.00289
B8 0.00024 -0.00671 -0.00050
O1 0.08681 -0.03963 0.03218
O2 0.00397 0.00759 -0.00713
O3 -0.00709 0.00138 -0.00003
O4 0.00249 0.00642 -0.00085
O5 0.00377 -0.00479 0.00168
O6 -0.00457 -0.00663 0.00478
O7 -0.00021 0.00546 0.00056
O8 -0.00117 0.00041 0.00744
O9 0.00124 -0.00229 -0.00199
O10 -0.00156 0.00258 0.00250
O11 -0.00127 0.00122 0.00496
O12 0.00350 -0.00174 0.00039
O13 -0.00813 0.00082 -0.00448
O14 0.00065 -0.00173 0.00318
O15 0.00813 0.00287 -0.00150
O16 -0.00062 0.00075 0.00087
O17 -0.00194 0.00325 0.00062
O18 -0.00186 -0.00032 0.00351
O19 -0.00475 -0.00225 0.00223
O20 0.07363 -0.01074 -0.02659
O21 -0.01618 -0.00028 -0.00027
O22 -0.00450 0.00061 0.00494
O23 0.09275 -0.07652 -0.00476
O24 -0.00639 0.00097 -0.00170
Sb1 0.00115 -0.00285 -0.00017
Sb2 0.01058 -0.00639 0.00712
Sb3 0.00019 -0.00625 -0.01833
Sb4 0.01679 0.00131 -0.00718
Sb5 0.00376 -0.01263 -0.01510
Lu1 -0.01077 0.01118 -0.00849
Lu2 0.00421 -0.01168 0.02622
Lu3 0.00320 0.00752 0.00584

B6 moved by -0.01500 0.00001 -0.00001
B1 0.00359 -0.00293 -0.00075
B2 0.00015 0.00149 -0.00209
B3 -0.00201 0.00335 0.00361
B4 -0.00332 0.00130 0.00104
B5 -0.01904 0.01095 0.00230
B6 0.26741 -0.16670 0.00558
B7 0.00996 -0.00037 -0.00639
B8 -0.00166 -0.00164 0.00112
O1 -0.09366 0.04534 -0.03899
O2 0.00686 0.00660 -0.00841
O3 0.01307 -0.00325 -0.00557
O4 -0.00424 0.00028 -0.00173
O5 -0.00280 0.00148 -0.00178
O6 -0.00143 -0.00450 -0.00425
O7 0.00273 -0.00134 0.00083
O8 0.00412 -0.00313 0.00055
O9 -0.00073 -0.00145 0.00099
O10 -0.00159 -0.00005 0.00441
O11 -0.00432 0.00148 -0.00252
O12 0.00037 -0.00234 -0.00046
O13 -0.01251 0.00246 -0.00313
O14 0.00526 -0.00048 -0.00037
O15 -0.00160 0.00395 -0.00049
O16 0.00414 -0.00048 -0.00327
O17 -0.00373 0.00375 0.00212
O18 0.00479 -0.00297 0.00173
O19 -0.01089 -0.00446 0.00497
O20 -0.07480 0.01299 0.02947
O21 0.01722 0.00131 -0.00067
O22 -0.00109 -0.00318 0.00430
O23 -0.09246 0.07828 0.00495
O24 0.00702 -0.00701 0.00722
Sb1 -0.00353 -0.00285 0.00044
Sb2 -0.01343 0.00762 -0.00699
Sb3 -0.00049 0.01075 0.02466
Sb4 -0.00208 -0.00501 0.00255
Sb5 0.00146 0.01636 0.00908
Lu1 0.01064 -0.00724 0.01267
Lu2 -0.00657 0.01229 -0.03058
Lu3 -0.00081 -0.00068 -0.00611

B6 moved by 0.00460 0.01428 0.00000
B1 0.00529 -0.00824 0.00667
B2 -0.00037 0.00817 -0.00582
B3 -0.00202 -0.00066 0.00582
B4 -0.00479 0.00734 -0.00475
B5 0.00184 -0.01437 0.00562
B6 0.07435 -0.65924 0.11385
B7 0.00930 0.01089 -0.00972
B8 -0.00303 0.00714 0.00208
O1 -0.01596 0.26361 -0.18258
O2 0.00922 0.00247 -0.00819
O3 0.00134 0.00466 -0.00403
O4 -0.00598 -0.00838 -0.00076
O5 -0.00743 0.00738 -0.01159
O6 0.00060 0.00150 -0.00570
O7 0.00483 -0.00921 0.00192
O8 0.00382 0.00048 0.00242
O9 0.00027 -0.00440 0.00381
O10 -0.00089 -0.00437 0.00516
O11 -0.00906 0.00801 0.00068
O12 0.00991 -0.00697 0.00758
O13 -0.01107 -0.00033 0.00127
O14 0.00618 0.00224 -0.00297
O15 0.00225 0.00716 -0.00522
O16 0.00169 -0.00471 0.00048
O17 -0.00380 -0.00111 0.00233
O18 0.00324 -0.00886 -0.00112
O19 -0.00997 -0.00936 0.00466
O20 0.01042 0.08195 0.02994
O21 -0.01142 0.00958 -0.00336
O22 0.00073 -0.01065 0.00563
O23 -0.04342 0.25628 0.02483
O24 0.00086 0.00240 -0.00146
Sb1 -0.00099 0.00095 0.00250
Sb2 -0.03070 -0.00118 -0.00687
Sb3 -0.00534 0.03175 0.06119
Sb4 0.01316 0.00073 -0.00771
Sb5 -0.00646 0.02175 0.02753
Lu1 0.02576 0.01464 -0.02395
Lu2 -0.01803 -0.00662 -0.03298
Lu3 0.00565 0.00757 0.00285

B6 moved by -0.00460 -0.01428 0.00000
B1 -0.00341 0.00473 -0.00928
B2 0.00022 -0.00522 0.00284
B3 0.00130 0.00521 -0.00537
B4 0.00514 -0.00919 0.00560
B5 -0.00402 0.01068 -0.00291
B6 -0.06993 0.64238 -0.13246
B7 0.00197 -0.01434 0.00041
B8 0.00161 -0.01540 -0.00145
O1 0.01681 -0.27110 0.19411
O2 0.00159 0.01170 -0.00731
O3 0.00457 -0.00640 -0.00142
O4 0.00427 0.01506 -0.00183
O5 0.00836 -0.01075 0.01134
O6 -0.00650 -0.01265 0.00616
O7 -0.00227 0.01327 -0.00055
O8 -0.00083 -0.00322 0.00550
O9 0.00025 0.00066 -0.00485
O10 -0.00230 0.00696 0.00168
O11 0.00349 -0.00529 0.00184
O12 -0.00587 0.00283 -0.00757
O13 -0.00965 0.00363 -0.00888
O14 -0.00032 -0.00449 0.00574
O15 0.00428 -0.00036 0.00311
O16 0.00188 0.00504 -0.00289
O17 -0.00194 0.00817 0.00042
O18 -0.00038 0.00544 0.00635
O19 -0.00568 0.00267 0.00261
O20 -0.01075 -0.07889 -0.02684
O21 0.01186 -0.00876 0.00240
O22 -0.00627 0.00806 0.00356
O23 0.03225 -0.23406 -0.02058
O24 -0.00035 -0.00827 0.00677
Sb1 -0.00128 -0.00679 -0.00224
Sb2 0.02776 0.00264 0.00668
Sb3 0.00456 -0.02680 -0.05421
Sb4 0.00171 -0.00459 0.00319
Sb5 0.01228 -0.01810 -0.03404
Lu1 -0.02651 -0.01057 0.02828
Lu2 0.01538 0.00663 0.02904
Lu3 -0.00331 -0.00050 -0.00293

B6 moved by 0.00447 0.00334 0.01392
B1 0.00651 -0.00564 0.01887
B2 0.00150 -0.00208 0.00767
B3 -0.00379 0.00397 0.01205
B4 -0.00676 -0.00398 0.01022
B5 0.00412 -0.00389 -0.00478
B6 -0.04924 0.01221 -0.67431
B7 0.00697 -0.00107 -0.01881
B8 -0.00197 -0.00328 -0.00317
O1 0.04983 -0.14326 0.23243
O2 0.00656 0.00621 -0.00656
O3 -0.00328 -0.00135 0.00129
O4 -0.00203 0.00458 0.00455
O5 -0.00422 -0.00341 -0.01489
O6 0.00253 -0.00977 -0.01021
O7 0.00214 0.00406 -0.00501
O8 0.00244 -0.00428 -0.00004
O9 -0.00164 -0.00052 -0.00640
O10 -0.00237 0.00515 -0.00289
O11 -0.00784 -0.00165 -0.01368
O12 -0.00057 0.00183 -0.00753
O13 -0.01092 0.00892 -0.01033
O14 0.00810 -0.00041 -0.00398
O15 -0.00221 0.00234 -0.01228
O16 0.00678 -0.00370 -0.01211
O17 -0.00337 0.00376 0.00789
O18 0.00033 -0.00057 0.00618
O19 -0.01482 -0.01113 0.01355
O20 0.00565 0.04000 0.29833
O21 -0.00265 0.00068 0.00888
O22 -0.00023 -0.00332 0.01001
O23 0.00599 0.07006 0.08733
O24 0.00231 -0.00505 0.00736
Sb1 0.00078 -0.00342 0.00098
Sb2 0.02854 -0.00403 0.01359
Sb3 -0.01033 0.03474 0.03193
Sb4 -0.00580 -0.00766 -0.00146
Sb5 -0.00960 0.06607 0.01454
Lu1 -0.02697 -0.01228 0.01780
Lu2 0.02297 -0.03776 0.00434
Lu3 0.00654 0.00896 -0.00132

B6 moved by -0.00447 -0.00334 -0.01392
B1 -0.00458 0.00208 -0.02156
B2 -0.00165 0.00497 -0.01070
B3 0.00307 0.00061 -0.01165
B4 0.00714 0.00213 -0.00940
B5 -0.00618 0.00004 0.00748
B6 0.04301 0.00136 0.71007
B7 0.00427 -0.00236 0.00966
B8 0.00055 -0.00501 0.00383
O1 -0.05432 0.13544 -0.23169
O2 0.00426 0.00797 -0.00892
O3 0.00909 -0.00039 -0.00667
O4 0.00031 0.00209 -0.00714
O5 0.00514 -0.00004 0.01473
O6 -0.00842 -0.00134 0.01077
O7 0.00040 0.00001 0.00642
O8 0.00059 0.00152 0.00792
O9 0.00219 -0.00318 0.00536
O10 -0.00078 -0.00259 0.00983
O11 0.00219 0.00436 0.01619
O12 0.00445 -0.00597 0.00751
O13 -0.00986 -0.00565 0.00272
O14 -0.00224 -0.00187 0.00677
O15 0.00893 0.00452 0.01028
O16 -0.00320 0.00417 0.00974
O17 -0.00231 0.00330 -0.00518
O18 0.00251 -0.00285 -0.00092
O19 -0.00075 0.00451 -0.00645
O20 0.00028 -0.04410 -0.33258
O21 0.00284 0.00024 -0.01000
O22 -0.00535 0.00073 -0.00084
O23 -0.00734 -0.07058 -0.08847
O24 -0.00179 -0.00078 -0.00210
Sb1 -0.00305 -0.00236 -0.00079
Sb2 -0.03119 0.00537 -0.01383
Sb3 0.00952 -0.02981 -0.02554
Sb4 0.02057 0.00372 -0.00290
Sb5 0.01553 -0.06326 -0.02104
Lu1 0.02632 0.01625 -0.01391
Lu2 -0.02596 0.03870 -0.00834
Lu3 -0.00422 -0.00193 0.00137

B7 moved by 0.01500 -0.00001 0.00001
B1 -0.00149 -0.00111 -0.00090
B2 -0.00244 0.00612 0.00393
B3 0.00453 -0.00765 -0.00567
B4 0.00798 -0.00168 -0.00452
B5 0.00797 -0.00933 0.00175
B6 -0.00443 0.00332 0.00377
B7 -0.65645 0.21231 0.14097
B8 0.01380 -0.00039 -0.00880
O1 0.00258 -0.00179 -0.00415
O2 -0.01147 0.00464 -0.00379
O3 -0.00005 0.00572 -0.00278
O4 0.26732 -0.04433 -0.17957
O5 0.00623 -0.00238 -0.00028
O6 -0.01189 -0.00827 0.00767
O7 -0.00102 0.00294 0.00566
O8 -0.01034 0.00585 0.01150
O9 0.00502 -0.00629 -0.00003
O10 0.00942 -0.00801 -0.00463
O11 0.00187 0.00265 0.00020
O12 -0.00411 -0.00085 0.00291
O13 -0.00622 -0.00213 -0.00682
O14 0.00085 0.00222 0.00257
O15 0.00471 0.00297 -0.00149
O16 -0.00257 -0.00137 0.00308
O17 0.26144 -0.14347 0.02721
O18 -0.00321 -0.00091 0.00499
O19 0.08287 -0.00841 0.01739
O20 0.00412 -0.00043 -0.00216
O21 -0.00625 0.01065 -0.00303
O22 -0.01296 -0.00247 0.00578
O23 0.00115 -0.00778 -0.00191
O24 -0.00538 0.00084 0.00098
Sb1 0.02614 -0.01266 0.04718
Sb2 0.00306 -0.00190 0.00166
Sb3 0.02142 0.03848 -0.01699
Sb4 0.00818 -0.01330 -0.02679
Sb5 0.00062 0.01667 -0.02256
Lu1 -0.01514 -0.02049 -0.01401
Lu2 -0.00022 0.00377 0.00015
Lu3 0.01432 -0.01171 0.02158

B7 moved by -0.01500 0.00001 -0.00001
B1 0.00333 -0.00238 -0.00174
B2 0.00229 -0.00316 -0.00681
B3 -0.00524 0.01222 0.00608
B4 -0.00764 -0.00019 0.00538
B5 -0.01007 0.00546 0.00096
B6 0.00422 -0.00714 0.00060
B7 0.66217 -0.20040 -0.17684
B8 -0.01528 -0.00783 0.00950
O1 -0.00754 0.00534 -0.00048
O2 0.02235 0.00960 -0.01178
O3 0.00584 -0.00753 -0.00258
O4 -0.28396 0.05604 0.19724
O5 -0.00536 -0.00095 0.00015
O6 0.00598 -0.00280 -0.00715
O7 0.00355 0.00111 -0.00428
O8 0.01338 -0.00861 -0.00367
O9 -0.00454 0.00253 -0.00106
O10 -0.01263 0.01064 0.01134
O11 -0.00733 0.00019 0.00233
O12 0.00796 -0.00323 -0.00294
O13 -0.01456 0.00540 -0.00087
O14 0.00497 -0.00447 0.00023
O15 0.00188 0.00391 -0.00062
O16 0.00619 0.00172 -0.00551
O17 -0.24717 0.13167 -0.02033
O18 0.00607 -0.00257 0.00024
O19 -0.09792 0.00046 -0.00793
O20 -0.00446 0.00259 0.00324
O21 0.00636 -0.00975 0.00205
O22 0.00750 -0.00016 0.00350
O23 -0.00189 0.00691 0.00149
O24 0.00596 -0.00670 0.00430
Sb1 -0.02825 0.00630 -0.04660
Sb2 -0.00572 0.00343 -0.00178
Sb3 -0.02186 -0.03410 0.02383
Sb4 0.00656 0.00960 0.02247
Sb5 0.00439 -0.01312 0.01625
Lu1 0.01463 0.02449 0.01788
Lu2 -0.00245 -0.00355 -0.00420
Lu3 -0.01174 0.01905 -0.02191

B7 moved by 0.00460 0.01428 0.00000
B1 -0.00137 0.00173 -0.00688
B2 0.00073 -0.00456 -0.00400
B3 -0.00116 0.00866 -0.00350
B4 0.00109 -0.00123 -0.00053
B5 -0.00387 0.00234 0.00007
B6 -0.00269 0.01276 0.00050
B7 -0.00308 -0.35301 0.14539
B8 -0.00233 -0.01025 0.00452
O1 -0.00482 -0.00795 -0.00385
O2 0.01589 0.00892 -0.00734
O3 0.00377 -0.00308 -0.00279
O4 0.04386 0.08167 -0.01852
O5 -0.00020 -0.00569 0.00502
O6 -0.00178 -0.00381 0.00099
O7 0.00047 0.00281 0.00112
O8 0.00536 -0.00498 0.00204
O9 0.00247 0.00223 0.00487
O10 -0.00152 0.00664 0.00890
O11 -0.00069 -0.00263 0.00646
O12 0.00075 -0.00069 0.00084
O13 -0.01078 0.00451 -0.00503
O14 0.00050 -0.00596 0.00628
O15 0.00332 0.00051 0.00126
O16 0.00067 0.00404 -0.00069
O17 -0.05914 0.12507 -0.00926
O18 0.00048 0.00124 0.00091
O19 0.00655 0.11258 -0.09710
O20 -0.00024 -0.00508 0.00052
O21 0.00356 -0.00338 -0.00219
O22 -0.00250 0.00146 0.00217
O23 -0.00229 -0.00953 0.00073
O24 0.00278 -0.00552 0.00352
Sb1 -0.01433 0.00366 -0.02371
Sb2 0.00291 0.00032 -0.00083
Sb3 0.00725 0.00429 -0.00870
Sb4 0.00189 0.00581 0.01466
Sb5 0.03782 0.02197 -0.03018
Lu1 -0.00990 0.00464 0.01644
Lu2 -0.00003 0.00434 0.00057
Lu3 -0.01943 0.00517 -0.00266

B7 moved by -0.00460 -0.01428 0.00000
B1 0.00323 -0.00524 0.00421
B2 -0.00090 0.00756 0.00096
B3 0.00043 -0.00410 0.00393
B4 -0.00073 -0.00065 0.00139
B5 0.00175 -0.00620 0.00265
B6 0.00245 -0.01648 0.00366
B7 0.00926 0.34821 -0.14568
B8 0.00090 0.00196 -0.00378
O1 -0.00031 0.01129 -0.00082
O2 -0.00486 0.00530 -0.00817
O3 0.00202 0.00130 -0.00262
O4 -0.04250 -0.07517 0.01308
O5 0.00107 0.00231 -0.00520
O6 -0.00410 -0.00726 -0.00050
O7 0.00206 0.00123 0.00027
O8 -0.00231 0.00224 0.00588
O9 -0.00197 -0.00599 -0.00595
O10 -0.00160 -0.00395 -0.00199
O11 -0.00480 0.00548 -0.00391
O12 0.00308 -0.00339 -0.00087
O13 -0.00996 -0.00125 -0.00254
O14 0.00534 0.00374 -0.00353
O15 0.00330 0.00638 -0.00334
O16 0.00291 -0.00370 -0.00171
O17 0.05632 -0.11786 0.01270
O18 0.00230 -0.00461 0.00435
O19 -0.02329 -0.11774 0.09776
O20 -0.00022 0.00724 0.00070
O21 -0.00338 0.00439 0.00119
O22 -0.00304 -0.00415 0.00702
O23 0.00173 0.00864 -0.00118
O24 -0.00226 -0.00033 0.00176
Sb1 0.01203 -0.00941 0.02376
Sb2 -0.00542 0.00109 0.00069
Sb3 -0.00782 0.00043 0.01563
Sb4 0.01311 -0.00957 -0.01922
Sb5 -0.03218 -0.01877 0.02357
Lu1 0.00909 -0.00071 -0.01217
Lu2 -0.00276 -0.00400 -0.00468
Lu3 0.02202 0.00175 0.00272

B7 moved by 0.00447 0.00334 0.01392
B1 0.00546 -0.00689 0.00966
B2 0.00018 0.00516 0.01520
B3 -0.00225 -0.00273 0.01290
B4 -0.00463 -0.00083 0.00617
B5 0.00034 -0.00284 -0.00012
B6 -0.00008 -0.00269 -0.01128
B7 0.00722 0.05122 -0.54466
B8 -0.00067 -0.00266 -0.00756
O1 -0.00542 -0.00327 0.00535
O2 0.00407 0.00546 -0.00467
O3 0.00173 0.00108 -0.00136
O4 -0.10709 0.05698 0.19257
O5 -0.00364 0.00352 -0.00736
O6 0.00282 0.00023 -0.00687
O7 0.00265 0.00111 -0.00339
O8 0.00222 0.00077 0.00151
O9 -0.00277 -0.00542 -0.01097
O10 -0.00532 -0.00091 -0.00889
O11 -0.00554 0.00567 -0.00882
O12 0.00486 -0.00233 -0.00429
O13 -0.01090 -0.00104 -0.01202
O14 0.00998 0.00633 -0.00962
O15 0.00221 0.00860 -0.00673
O16 0.00603 -0.00347 -0.00504
O17 0.06530 -0.01919 0.08640
O18 0.00424 -0.00302 0.00720
O19 0.04257 -0.06014 0.21433
O20 0.00021 0.01068 0.00754
O21 -0.00116 0.00037 0.00506
O22 -0.00485 -0.00181 0.01103
O23 -0.00067 0.00253 0.00611
O24 0.00106 -0.00212 0.00538
Sb1 0.02421 -0.02266 0.02129
Sb2 -0.00061 0.00273 0.00298
Sb3 -0.01368 -0.02425 0.01248
Sb4 -0.00295 0.00722 -0.00775
Sb5 -0.04724 -0.02333 0.01420
Lu1 -0.00348 0.03186 0.02434
Lu2 0.00396 -0.00134 -0.00178
Lu3 0.03163 -0.00857 0.00150

B7 moved by -0.00447 -0.00334 -0.01392
B1 -0.00361 0.00342 -0.01240
B2 -0.00041 -0.00215 -0.01815
B3 0.00156 0.00732 -0.01259
B4 0.00497 -0.00102 -0.00535
B5 -0.00244 -0.00104 0.00286
B6 -0.00017 -0.00099 0.01563
B7 0.01270 -0.06712 0.54975
B8 -0.00079 -0.00562 0.00833
O1 0.00036 0.00670 -0.00991
O2 0.00688 0.00874 -0.01084
O3 0.00406 -0.00288 -0.00400
O4 0.09717 -0.04997 -0.19189
O5 0.00459 -0.00690 0.00727
O6 -0.00880 -0.01145 0.00744
O7 -0.00008 0.00297 0.00474
O8 0.00080 -0.00353 0.00642
O9 0.00336 0.00163 0.00998
O10 0.00211 0.00362 0.01574
O11 0.00008 -0.00284 0.01132
O12 -0.00098 -0.00176 0.00429
O13 -0.00984 0.00444 0.00436
O14 -0.00417 -0.00862 0.01248
O15 0.00438 -0.00174 0.00467
O16 -0.00247 0.00384 0.00263
O17 -0.07174 0.02620 -0.08478
O18 -0.00144 -0.00037 -0.00198
O19 -0.05791 0.06522 -0.22364
O20 -0.00059 -0.00851 -0.00645
O21 0.00131 0.00056 -0.00608
O22 -0.00064 -0.00084 -0.00188
O23 -0.00004 -0.00350 -0.00657
O24 -0.00055 -0.00373 -0.00013
Sb1 -0.02628 0.01625 -0.02132
Sb2 -0.00197 -0.00124 -0.00317
Sb3 0.01333 0.02902 -0.00595
Sb4 0.01800 -0.01111 0.00344
Sb5 0.05271 0.02683 -0.02036
Lu1 0.00260 -0.02736 -0.02023
Lu2 -0.00672 0.00158 -0.00218
Lu3 -0.02936 0.01594 -0.00148

B8 moved by 0.01500 -0.00001 0.00001
B1 0.00440 -0.00278 -0.00669
B2 0.00159 -0.00134 -0.00819
B3 -0.00050 0.00543 -0.00173
B4 -0.00581 0.00050 -0.00057
B5 -0.00360 0.00095 0.00386
B6 0.00084 -0.00464 0.00124
B7 0.02024 -0.00807 -0.00782
B8 -0.38265 -0.00733 0.26740
O1 -0.00367 0.00355 -0.00279
O2 0.11801 0.06479 -0.08712
O3 0.00299 -0.00270 -0.00433
O4 -0.01067 0.00585 -0.00277
O5 0.00145 -0.00524 0.00268
O6 -0.00097 -0.00556 0.00055
O7 0.00488 0.00379 0.00742
O8 0.00353 -0.00349 0.00678
O9 -0.00228 0.00028 0.00416
O10 -0.00626 0.00649 0.00885
O11 -0.00546 0.00181 0.00028
O12 0.00362 -0.00338 0.00100
O13 -0.01382 0.00229 -0.00114
O14 0.00729 -0.00447 0.00330
O15 0.00132 0.00420 0.00377
O16 0.00364 -0.00023 -0.00225
O17 -0.01520 0.00576 -0.00071
O18 0.07343 -0.00068 -0.00830
O19 -0.01422 -0.00299 0.00346
O20 -0.00357 0.00507 0.00102
O21 0.00312 -0.00104 -0.00217
O22 0.15722 -0.06907 -0.14180
O23 -0.00277 0.00337 -0.00324
O24 0.00321 -0.00301 -0.00040
Sb1 0.03071 0.00882 -0.02223
Sb2 -0.00240 -0.00630 -0.00118
Sb3 -0.00946 -0.00495 0.01522
Sb4 0.00982 -0.00117 -0.00006
Sb5 0.00896 -0.00294 0.00280
Lu1 0.00259 0.00462 0.00235
Lu2 0.00043 -0.02201 -0.00919
Lu3 0.01997 0.03584 -0.02142

B8 moved by -0.01500 0.00001 -0.00001
B1 -0.00262 -0.00067 0.00399
B2 -0.00175 0.00427 0.00517
B3 -0.00025 -0.00081 0.00213
B4 0.00618 -0.00234 0.00139
B5 0.00140 -0.00483 -0.00107
B6 -0.00106 0.00085 0.00326
B7 -0.00882 0.00466 -0.00166
B8 0.37970 0.00867 -0.26184
O1 -0.00139 -0.00001 -0.00191
O2 -0.10703 -0.05351 0.07572
O3 0.00288 0.00113 -0.00104
O4 0.00873 0.00072 0.00015
O5 -0.00063 0.00189 -0.00279
O6 -0.00485 -0.00547 -0.00003
O7 -0.00239 0.00020 -0.00615
O8 -0.00048 0.00070 0.00117
O9 0.00282 -0.00399 -0.00521
O10 0.00301 -0.00377 -0.00201
O11 0.00002 0.00097 0.00248
O12 0.00035 -0.00075 -0.00096
O13 -0.00692 0.00101 -0.00648
O14 -0.00157 0.00219 -0.00051
O15 0.00530 0.00261 -0.00586
O16 -0.00008 0.00064 -0.00011
O17 0.00943 0.00146 0.00335
O18 -0.07075 -0.00542 0.01358
O19 -0.00133 -0.00372 0.00382
O20 0.00323 -0.00305 0.00003
O21 -0.00293 0.00195 0.00116
O22 -0.16130 0.06239 0.14234
O23 0.00212 -0.00428 0.00282
O24 -0.00269 -0.00281 0.00564
Sb1 -0.03272 -0.01500 0.02290
Sb2 -0.00005 0.00752 0.00066
Sb3 0.00876 0.00931 -0.00848
Sb4 0.00508 -0.00269 -0.00445
Sb5 -0.00340 0.00635 -0.00903
Lu1 -0.00315 -0.00043 0.00170
Lu2 -0.00319 0.02243 0.00516
Lu3 -0.01769 -0.02837 0.02101

B8 moved by 0.00460 0.01428 0.00000
B1 -0.00606 0.00488 -0.00902
B2 -0.00064 -0.00333 -0.00386
B3 0.00059 0.01056 -0.00561
B4 0.00257 -0.01171 0.00991
B5 0.00425 0.01506 -0.00735
B6 -0.00222 0.00933 0.00066
B7 0.01362 -0.01090 -0.00347
B8 -0.12209 -0.67395 0.06834
O1 0.00359 -0.00274 -0.00108
O2 0.09424 0.17301 -0.13573
O3 -0.00336 -0.01928 -0.00180
O4 -0.00664 0.01109 -0.00150
O5 0.00436 -0.01439 0.00647
O6 -0.00480 -0.00977 0.00289
O7 -0.00273 0.00793 -0.00225
O8 0.00307 -0.00522 0.00918
O9 0.00103 0.00383 -0.00018
O10 -0.00580 0.00929 0.00847
O11 0.00237 -0.00967 -0.00226
O12 -0.00664 0.00315 -0.01279
O13 -0.00903 0.00194 -0.00392
O14 0.00270 -0.00592 0.00968
O15 0.00503 0.00078 0.00098
O16 0.00220 0.00572 -0.00439
O17 -0.01725 0.00865 -0.00513
O18 0.03864 0.33220 0.00680
O19 -0.00604 0.00232 -0.00119
O20 0.00034 -0.00285 -0.00066
O21 -0.00573 -0.00858 0.00168
O22 -0.01275 0.11263 0.06813
O23 0.00264 -0.00864 -0.00112
O24 -0.00310 -0.01324 0.00471
Sb1 0.04445 0.01822 -0.02036
Sb2 -0.01566 0.04069 0.06026
Sb3 -0.02404 0.01175 -0.00718
Sb4 0.00918 -0.00040 -0.00052
Sb5 -0.00977 -0.00117 -0.00626
Lu1 0.00678 0.00089 0.00654
Lu2 -0.00739 0.01805 0.01017
Lu3 0.03009 -0.00024 -0.03723

B8 moved by -0.00460 -0.01428 0.00000
B1 0.00783 -0.00831 0.00625
B2 0.00049 0.00622 0.00093
B3 -0.00130 -0.00595 0.00601
B4 -0.00217 0.00976 -0.00895
B5 -0.00642 -0.01899 0.01013
B6 0.00201 -0.01308 0.00375
B7 -0.00236 0.00749 -0.00583
B8 0.12778 0.63104 -0.08724
O1 -0.00861 0.00628 -0.00354
O2 -0.08961 -0.16576 0.13439
O3 0.00926 0.01779 -0.00352
O4 0.00491 -0.00442 -0.00105
O5 -0.00351 0.01097 -0.00657
O6 -0.00111 -0.00135 -0.00237
O7 0.00521 -0.00387 0.00352
O8 -0.00004 0.00244 -0.00124
O9 -0.00049 -0.00751 -0.00089
O10 0.00265 -0.00659 -0.00163
O11 -0.00790 0.01239 0.00478
O12 0.01052 -0.00721 0.01267
O13 -0.01166 0.00132 -0.00376
O14 0.00317 0.00368 -0.00686
O15 0.00159 0.00603 -0.00304
O16 0.00137 -0.00534 0.00197
O17 0.01159 -0.00158 0.00782
O18 -0.03647 -0.29673 0.00199
O19 -0.00951 -0.00895 0.00837
O20 -0.00077 0.00497 0.00173
O21 0.00578 0.00946 -0.00270
O22 0.00695 -0.11314 -0.05752
O23 -0.00336 0.00769 0.00071
O24 0.00369 0.00747 0.00067
Sb1 -0.04707 -0.02429 0.02109
Sb2 0.01273 -0.03862 -0.05998
Sb3 0.02361 -0.00709 0.01380
Sb4 0.00555 -0.00338 -0.00402
Sb5 0.01534 0.00447 0.00025
Lu1 -0.00728 0.00317 -0.00254
Lu2 0.00490 -0.01753 -0.01427
Lu3 -0.02734 0.00707 0.03668

B8 moved by 0.00447 0.00334 0.01392
B1 -0.00253 -0.00181 0.00817
B2 -0.00193 0.00362 0.01052
B3 -0.00099 0.00015 0.00785
B4 0.00425 -0.00507 0.01262
B5 0.00386 0.00136 -0.00796
B6 -0.00114 0.00207 -0.00206
B7 0.00233 0.00147 -0.01193
B8 0.12515 -0.15619 -0.53661
O1 0.00024 -0.00121 0.00128
O2 -0.02885 -0.04960 0.14363
O3 -0.00135 -0.00193 0.00101
O4 -0.00093 0.00418 0.00566
O5 0.00091 0.00438 -0.00522
O6 -0.00242 -0.00314 -0.00320
O7 -0.00248 0.00173 -0.00955
O8 0.00081 -0.00045 -0.00018
O9 0.00314 -0.00326 -0.00829
O10 0.00213 -0.00643 -0.00355
O11 -0.00367 0.00136 -0.00492
O12 -0.00175 -0.00072 -0.00731
O13 -0.00500 0.00021 -0.01102
O14 0.00234 0.00408 -0.00273
O15 0.00642 0.00142 -0.00920
O16 0.00003 0.00021 -0.00517
O17 0.00449 0.00113 0.00923
O18 0.01550 0.09034 0.08072
O19 -0.00579 -0.00510 0.00725
O20 -0.00053 0.00206 0.00265
O21 -0.00260 -0.00095 0.00395
O22 -0.08821 0.11243 0.26064
O23 0.00300 -0.00549 0.00715
O24 -0.00496 -0.00943 0.00859
Sb1 -0.02999 -0.00409 0.01354
Sb2 -0.00614 0.03033 0.02177
Sb3 0.01787 -0.01294 0.00581
Sb4 0.00914 0.00146 -0.00139
Sb5 0.00940 -0.00436 0.00093
Lu1 0.00170 0.00308 0.00466
Lu2 -0.00625 0.03652 0.01455
Lu3 -0.01523 -0.03140 -0.00187

B8 moved by -0.00447 -0.00334 -0.01392
B1 0.00432 -0.00164 -0.01093
B2 0.00180 -0.00074 -0.01354
B3 0.00027 0.00443 -0.00748
B4 -0.00393 0.00323 -0.01180
B5 -0.00600 -0.00533 0.01078
B6 0.00092 -0.00586 0.00658
B7 0.00899 -0.00491 0.00260
B8 -0.13600 0.15926 0.55009
O1 -0.00528 0.00478 -0.00594
O2 0.03559 0.05924 -0.15613
O3 0.00721 0.00034 -0.00637
O4 -0.00086 0.00243 -0.00819
O5 -0.00016 -0.00776 0.00512
O6 -0.00345 -0.00790 0.00373
O7 0.00501 0.00237 0.01097
O8 0.00225 -0.00231 0.00806
O9 -0.00265 -0.00044 0.00724
O10 -0.00533 0.00918 0.01044
O11 -0.00180 0.00142 0.00763
O12 0.00572 -0.00347 0.00731
O13 -0.01569 0.00305 0.00336
O14 0.00343 -0.00635 0.00550
O15 0.00018 0.00540 0.00714
O16 0.00361 0.00017 0.00277
O17 -0.01020 0.00596 -0.00656
O18 -0.01326 -0.09223 -0.07636
O19 -0.00968 -0.00153 -0.00005
O20 0.00018 -0.00002 -0.00161
O21 0.00278 0.00193 -0.00497
O22 0.09668 -0.12342 -0.26671
O23 -0.00372 0.00463 -0.00756
O24 0.00552 0.00369 -0.00335
Sb1 0.02764 -0.00193 -0.01315
Sb2 0.00317 -0.02852 -0.02223
Sb3 -0.01817 0.01724 0.00079
Sb4 0.00562 -0.00530 -0.00304
Sb5 -0.00394 0.00777 -0.00703
Lu1 -0.00218 0.00104 -0.00072
Lu2 0.00380 -0.03634 -0.01857
Lu3 0.01761 0.03845 0.00217

O1 moved by 0.01500 -0.00001 0.00001
B1 0.00611 -0.00330 -0.00214
B2 0.00266 -0.00098 -0.00247
B3 -0.00271 0.00322 0.00635
B4 -0.00252 0.00531 -0.00427
B5 -0.01429 0.00899 0.00502
B6 0.09127 -0.04933 0.04171
B7 0.01066 -0.00571 -0.00836
B8 -0.00185 0.00273 0.00208
O1 -0.13513 0.05193 -0.02922
O2 0.00515 0.00412 -0.00797
O3 0.01153 0.00124 -0.00913
O4 0.00050 0.01015 0.00180
O5 -0.00204 0.00418 0.00183
O6 0.00128 -0.01167 -0.00687
O7 0.00548 -0.00142 0.00067
O8 0.00286 -0.00368 0.00211
O9 -0.00414 -0.00053 -0.00413
O10 -0.00893 0.00378 0.00321
O11 -0.00602 0.00753 0.00512
O12 0.04308 -0.00724 0.00871
O13 -0.01086 0.00285 -0.00373
O14 0.00568 0.00003 -0.00097
O15 -0.00006 0.00333 0.00084
O16 0.00228 -0.00317 0.00090
O17 -0.00565 0.00449 0.00104
O18 0.00559 -0.00558 -0.00338
O19 -0.01026 -0.00220 0.00810
O20 -0.02738 0.00424 -0.00092
O21 0.02624 -0.00697 0.00921
O22 -0.00007 -0.00389 0.00285
O23 -0.01365 -0.02698 0.00821
O24 0.00323 -0.00627 0.00441
Sb1 0.00038 -0.00444 -0.00012
Sb2 -0.03243 -0.00259 -0.00350
Sb3 0.00237 0.00674 0.01013
Sb4 0.00791 -0.00039 -0.00310
Sb5 0.00945 0.00322 -0.00205
Lu1 0.03996 0.01610 -0.02326
Lu2 -0.00208 0.00029 -0.00665
Lu3 -0.00364 0.00188 -0.00203

O1 moved by -0.01500 0.00001 -0.00001
B1 -0.00428 -0.00021 -0.00056
B2 -0.00284 0.00398 -0.00057
B3 0.00199 0.00132 -0.00597
B4 0.00292 -0.00704 0.00493
B5 0.01217 -0.01297 -0.00220
B6 -0.08919 0.04358 -0.03529
B7 0.00054 0.00227 -0.00082
B8 0.00043 -0.01083 -0.00136
O1 0.13094 -0.04359 0.01830
O2 0.00569 0.00998 -0.00755
O3 -0.00564 -0.00290 0.00372
O4 -0.00223 -0.00366 -0.00448
O5 0.00285 -0.00752 -0.00198
O6 -0.00715 0.00070 0.00743
O7 -0.00292 0.00530 0.00081
O8 0.00016 0.00093 0.00578
O9 0.00476 -0.00320 0.00314
O10 0.00577 -0.00116 0.00360
O11 0.00048 -0.00463 -0.00237
O12 -0.03876 0.00300 -0.00852
O13 -0.00991 0.00038 -0.00387
O14 0.00012 -0.00226 0.00377
O15 0.00673 0.00353 -0.00290
O16 0.00125 0.00353 -0.00316
O17 -0.00003 0.00259 0.00167
O18 -0.00270 0.00203 0.00856
O19 -0.00525 -0.00442 -0.00092
O20 0.02688 -0.00245 0.00302
O21 -0.02657 0.00799 -0.01047
O22 -0.00543 0.00115 0.00635
O23 0.01349 0.02547 -0.00846
O24 -0.00270 0.00052 0.00080
Sb1 -0.00265 -0.00141 0.00033
Sb2 0.02963 0.00398 0.00323
Sb3 -0.00289 -0.00198 -0.00318
Sb4 0.00710 -0.00336 -0.00138
Sb5 -0.00380 -0.00021 -0.00438
Lu1 -0.04411 -0.01381 0.03038
Lu2 -0.00085 0.00018 0.00248
Lu3 0.00600 0.00523 0.00211

O1 moved by 0.00460 0.01428 0.00000
B1 -0.00150 0.00384 -0.00567
B2 0.00025 -0.00048 0.00617
B3 -0.00024 0.00347 -0.00129
B4 0.00071 -0.00427 0.00425
B5 -0.00223 0.00207 0.00136
B6 -0.01549 0.26971 -0.19142
B7 0.00380 -0.01140 -0.00773
B8 0.00063 -0.00714 -0.00156
O1 0.00612 -0.36843 0.29536
O2 0.00309 0.00793 -0.00737
O3 0.00458 -0.00220 -0.00087
O4 0.00501 0.01404 0.00072
O5 0.00597 0.00545 0.01055
O6 -0.00608 -0.00885 0.00305
O7 0.00040 0.00702 -0.00206
O8 0.00086 -0.00190 0.00461
O9 -0.00138 -0.00195 -0.00575
O10 -0.00614 0.01734 -0.01067
O11 0.00125 -0.00325 0.00164
O12 0.01599 0.00066 -0.00271
O13 -0.00989 0.00587 -0.01028
O14 0.00142 -0.00306 0.00277
O15 0.00051 0.00045 0.00013
O16 0.00329 0.00188 -0.00372
O17 -0.00345 0.00768 0.00239
O18 0.00122 0.00000 0.00254
O19 -0.00760 -0.00111 0.00867
O20 -0.00795 -0.01250 -0.03683
O21 0.00704 -0.00647 0.00441
O22 -0.00423 0.00326 0.00428
O23 -0.03759 0.06967 -0.02631
O24 -0.00049 -0.00497 0.00408
Sb1 0.00031 -0.01140 -0.00079
Sb2 -0.00197 0.00753 -0.00370
Sb3 0.00472 -0.01515 -0.01551
Sb4 0.00458 -0.00559 -0.00043
Sb5 0.00510 0.01576 -0.01069
Lu1 0.02424 0.02525 -0.01963
Lu2 0.00658 -0.00382 0.00904
Lu3 -0.00148 0.00507 -0.00103

O1 moved by -0.00460 -0.01428 0.00000
B1 0.00331 -0.00725 0.00292
B2 -0.00039 0.00335 -0.00918
B3 -0.00047 0.00110 0.00171
B4 -0.00035 0.00236 -0.00335
B5 0.00013 -0.00589 0.00135
B6 0.00974 -0.26259 0.17960
B7 0.00750 0.00809 -0.00147
B8 -0.00206 -0.00119 0.00220
O1 -0.00275 0.36064 -0.28499
O2 0.00776 0.00628 -0.00814
O3 0.00127 0.00042 -0.00452
O4 -0.00687 -0.00753 -0.00327
O5 -0.00498 -0.00867 -0.01046
O6 0.00022 -0.00229 -0.00258
O7 0.00212 -0.00291 0.00340
O8 0.00216 -0.00087 0.00327
O9 0.00194 -0.00174 0.00467
O10 0.00304 -0.01503 0.01785
O11 -0.00676 0.00602 0.00099
O12 -0.01235 -0.00480 0.00260
O13 -0.01086 -0.00259 0.00265
O14 0.00443 0.00083 0.00000
O15 0.00611 0.00636 -0.00218
O16 0.00029 -0.00151 0.00130
O17 -0.00223 -0.00067 0.00035
O18 0.00159 -0.00337 0.00277
O19 -0.00801 -0.00561 -0.00162
O20 0.00740 0.01406 0.03830
O21 -0.00680 0.00743 -0.00539
O22 -0.00135 -0.00584 0.00494
O23 0.03575 -0.06904 0.02509
O24 0.00102 -0.00088 0.00122
Sb1 -0.00269 0.00558 0.00099
Sb2 -0.00056 -0.00607 0.00346
Sb3 -0.00510 0.01972 0.02198
Sb4 0.01029 0.00180 -0.00399
Sb5 0.00035 -0.01256 0.00454
Lu1 -0.02651 -0.02132 0.02491
Lu2 -0.00925 0.00421 -0.01296
Lu3 0.00393 0.00199 0.00104

O1 moved by 0.00447 0.00334 0.01392
B1 -0.00226 -0.00054 -0.01072
B2 -0.00121 0.00622 -0.00878
B3 0.00055 0.00167 -0.00633
B4 0.00337 0.00595 -0.01053
B5 -0.00690 0.00202 0.00487
B6 0.04988 -0.13844 0.23276
B7 0.00464 -0.00585 0.00212
B8 -0.00108 -0.00196 0.00370
O1 -0.05326 0.21096 -0.34140
O2 0.00590 0.00622 -0.00989
O3 0.00666 0.00100 -0.00889
O4 0.00092 0.00237 -0.00657
O5 0.00375 0.00862 0.00853
O6 -0.00671 -0.00014 0.00507
O7 0.00273 -0.00341 0.00546
O8 0.00131 -0.00005 0.00620
O9 0.00019 -0.00459 0.00738
O10 -0.00188 -0.00971 0.00955
O11 0.00157 0.00358 0.01178
O12 0.01474 -0.00718 0.01140
O13 -0.00966 -0.00388 0.00230
O14 -0.00106 -0.00238 0.00495
O15 0.00479 0.00435 0.00436
O16 -0.00113 0.00147 0.00692
O17 -0.00404 0.00423 -0.00212
O18 0.00214 -0.00345 -0.00507
O19 -0.00411 0.00225 0.00365
O20 -0.00401 -0.03556 0.08892
O21 0.01250 -0.00208 -0.00134
O22 -0.00199 -0.00329 0.00299
O23 -0.00105 -0.01853 -0.01827
O24 0.00107 -0.00295 0.00156
Sb1 -0.00171 -0.00079 0.00353
Sb2 -0.01794 -0.00545 0.00744
Sb3 0.00179 -0.00149 0.01128
Sb4 0.01300 0.00117 -0.00489
Sb5 0.00961 -0.01952 -0.02264
Lu1 -0.00768 -0.00150 0.02103
Lu2 -0.01073 0.00980 -0.00740
Lu3 -0.00272 0.00084 -0.00289

O1 moved by -0.00447 -0.00334 -0.01392
B1 0.00410 -0.00290 0.00801
B2 0.00105 -0.00328 0.00584
B3 -0.00129 0.00290 0.00679
B4 -0.00305 -0.00776 0.01136
B5 0.00477 -0.00586 -0.00217
B6 -0.05064 0.14644 -0.23404
B7 0.00663 0.00239 -0.01151
B8 -0.00037 -0.00629 -0.00304
O1 0.04827 -0.21997 0.34421
O2 0.00496 0.00794 -0.00566
O3 -0.00087 -0.00274 0.00347
O4 -0.00262 0.00431 0.00400
O5 -0.00280 -0.01165 -0.00855
O6 0.00079 -0.01094 -0.00458
O7 -0.00017 0.00742 -0.00412
O8 0.00172 -0.00272 0.00168
O9 0.00029 0.00081 -0.00835
O10 -0.00133 0.01218 -0.00268
O11 -0.00715 -0.00081 -0.00923
O12 -0.01051 0.00300 -0.01130
O13 -0.01108 0.00720 -0.00996
O14 0.00693 0.00016 -0.00219
O15 0.00179 0.00247 -0.00642
O16 0.00473 -0.00111 -0.00933
O17 -0.00166 0.00287 0.00489
O18 0.00066 0.00004 0.01023
O19 -0.01150 -0.00899 0.00353
O20 0.00393 0.03915 -0.09025
O21 -0.01237 0.00302 0.00040
O22 -0.00353 0.00063 0.00627
O23 0.00057 0.01700 0.01829
O24 -0.00050 -0.00290 0.00377
Sb1 -0.00063 -0.00507 -0.00326
Sb2 0.01521 0.00682 -0.00747
Sb3 -0.00220 0.00607 -0.00439
Sb4 0.00179 -0.00499 0.00040
Sb5 -0.00417 0.02297 0.01648
Lu1 0.00698 0.00550 -0.01719
Lu2 0.00809 -0.00955 0.00327
Lu3 0.00515 0.00625 0.00285

O2 moved by 0.01500 -0.00001 0.00001
B1 -0.00064 -0.00095 -0.00112
B2 -0.00186 0.00747 0.01246
B3 0.00248 -0.00220 -0.00077
B4 0.00564 -0.00286 -0.00054
B5 0.00301 -0.00425 -0.00048
B6 -0.00155 0.00263 0.00285
B7 -0.01119 0.01453 -0.00466
B8 0.11203 0.05727 -0.08664
O1 -0.00277 -0.00059 -0.00116
O2 -0.25014 -0.12784 0.18811
O3 0.00158 0.00581 0.00131
O4 0.00737 0.00354 -0.00711
O5 0.03857 -0.00782 0.00223
O6 -0.00766 -0.00885 0.00140
O7 0.00111 0.00642 0.00254
O8 -0.00487 0.00046 0.00459
O9 0.00438 -0.00750 -0.00656
O10 0.00383 -0.01588 -0.00719
O11 0.00048 0.00283 0.00234
O12 0.00150 0.00020 0.00004
O13 -0.00834 0.00040 -0.01045
O14 0.00114 0.00102 0.00026
O15 0.00480 0.00140 -0.00301
O16 -0.00138 -0.00073 0.00039
O17 0.03599 -0.00337 0.01830
O18 -0.01376 0.03401 -0.00992
O19 -0.00513 -0.00889 0.00707
O20 0.00129 -0.00027 -0.00064
O21 -0.00099 0.00204 0.00032
O22 0.01390 0.01064 -0.05306
O23 0.00156 -0.00379 -0.00192
O24 -0.00334 -0.00232 0.00392
Sb1 0.08624 0.02608 -0.04911
Sb2 0.00472 -0.00803 -0.00692
Sb3 -0.01558 0.01733 0.00353
Sb4 0.01086 -0.00399 -0.00680
Sb5 0.00798 0.00329 -0.00360
Lu1 -0.00735 0.00590 0.00171
Lu2 -0.00527 0.01068 0.00324
Lu3 -0.00870 -0.00381 0.00504

O2 moved by -0.01500 0.00001 -0.00001
B1 0.00246 -0.00246 -0.00167
B2 0.00169 -0.00458 -0.01559
B3 -0.00319 0.00682 0.00114
B4 -0.00527 0.00095 0.00143
B5 -0.00507 0.00034 0.00320
B6 0.00134 -0.00633 0.00159
B7 0.02260 -0.01815 -0.00464
B8 -0.11304 -0.06297 0.08359
O1 -0.00222 0.00414 -0.00348
O2 0.27199 0.14326 -0.20529
O3 0.00418 -0.00765 -0.00669
O4 -0.00925 0.00311 0.00454
O5 -0.03725 0.00421 -0.00229
O6 0.00167 -0.00226 -0.00092
O7 0.00140 -0.00228 -0.00113
O8 0.00792 -0.00324 0.00332
O9 -0.00387 0.00385 0.00560
O10 -0.00718 0.01861 0.01428
O11 -0.00595 -0.00011 0.00031
O12 0.00235 -0.00428 -0.00012
O13 -0.01242 0.00290 0.00287
O14 0.00472 -0.00328 0.00258
O15 0.00180 0.00540 0.00100
O16 0.00496 0.00110 -0.00280
O17 -0.04300 0.01045 -0.01605
O18 0.01587 -0.03807 0.01541
O19 -0.01046 0.00235 0.00003
O20 -0.00170 0.00237 0.00169
O21 0.00104 -0.00110 -0.00135
O22 -0.02006 -0.01320 0.06179
O23 -0.00226 0.00287 0.00149
O24 0.00395 -0.00344 0.00146
Sb1 -0.09755 -0.03542 0.05511
Sb2 -0.00745 0.00974 0.00698
Sb3 0.01511 -0.01251 0.00307
Sb4 0.00390 0.00023 0.00237
Sb5 -0.00261 0.00007 -0.00256
Lu1 0.00684 -0.00189 0.00227
Lu2 0.00267 -0.01048 -0.00734
Lu3 0.01130 0.01096 -0.00518

O2 moved by 0.00460 0.01428 0.00000
B1 0.00295 -0.00591 0.00856
B2 -0.00209 0.00643 0.00525
B3 -0.00044 -0.00306 0.00519
B4 0.00039 0.00200 -0.00297
B5 -0.00230 -0.01166 0.00243
B6 -0.00008 -0.00530 0.00250
B7 -0.00192 0.00592 -0.00620
B8 0.09368 0.16890 -0.14334
O1 -0.00539 0.00278 -0.00237
O2 -0.20573 -0.26406 0.26000
O3 0.00657 0.00963 -0.00254
O4 0.00222 -0.00036 -0.00016
O5 0.01758 0.00853 -0.00542
O6 -0.00469 -0.00534 -0.00224
O7 0.00211 -0.00077 -0.00087
O8 -0.00189 0.00025 -0.00031
O9 0.00274 -0.00547 -0.00511
O10 -0.00336 -0.01769 0.00168
O11 -0.00449 0.00823 0.00123
O12 0.00477 -0.00218 0.00355
O13 -0.00883 -0.00069 -0.00782
O14 0.00251 0.00323 -0.00453
O15 0.00452 0.00367 -0.00609
O16 0.00005 -0.00221 0.00037
O17 0.01044 -0.00608 0.01199
O18 0.02537 0.09156 -0.04230
O19 -0.00648 -0.00705 0.00695
O20 -0.00013 0.00241 0.00058
O21 0.00247 0.00525 0.00004
O22 0.01173 -0.01515 -0.03008
O23 -0.00022 0.00071 0.00105
O24 0.00093 0.00266 0.00629
Sb1 0.05643 0.03655 -0.04406
Sb2 0.00351 -0.02514 -0.02125
Sb3 -0.00053 0.00921 0.00042
Sb4 0.00805 -0.00089 -0.00376
Sb5 0.00981 0.00122 -0.00011
Lu1 -0.00543 0.00294 0.00074
Lu2 -0.00232 0.00910 0.00075
Lu3 -0.01255 -0.00216 0.01196

O2 moved by -0.00460 -0.01428 0.00000
B1 -0.00109 0.00240 -0.01115
B2 0.00198 -0.00350 -0.00817
B3 -0.00027 0.00759 -0.00479
B4 -0.00008 -0.00381 0.00380
B5 0.00018 0.00778 0.00033
B6 -0.00014 0.00149 0.00194
B7 0.01315 -0.00924 -0.00311
B8 -0.08834 -0.17051 0.12948
O1 0.00035 0.00078 -0.00228
O2 0.21287 0.27001 -0.26138
O3 -0.00085 -0.01135 -0.00275
O4 -0.00393 0.00691 -0.00242
O5 -0.01684 -0.01175 0.00521
O6 -0.00108 -0.00575 0.00282
O7 0.00044 0.00477 0.00219
O8 0.00491 -0.00296 0.00822
O9 -0.00222 0.00170 0.00406
O10 0.00035 0.02044 0.00506
O11 -0.00107 -0.00539 0.00140
O12 -0.00084 -0.00196 -0.00354
O13 -0.01195 0.00402 0.00016
O14 0.00331 -0.00546 0.00726
O15 0.00211 0.00317 0.00397
O16 0.00355 0.00257 -0.00279
O17 -0.01602 0.01325 -0.00920
O18 -0.02187 -0.09230 0.04582
O19 -0.00910 0.00037 0.00026
O20 -0.00028 -0.00029 0.00049
O21 -0.00229 -0.00428 -0.00106
O22 -0.01774 0.01201 0.03958
O23 -0.00046 -0.00157 -0.00144
O24 -0.00043 -0.00854 -0.00116
Sb1 -0.06212 -0.04325 0.04632
Sb2 -0.00611 0.02652 0.02086
Sb3 -0.00001 -0.00478 0.00612
Sb4 0.00686 -0.00295 -0.00066
Sb5 -0.00427 0.00218 -0.00602
Lu1 0.00481 0.00119 0.00318
Lu2 -0.00036 -0.00887 -0.00476
Lu3 0.01489 0.00938 -0.01185

O2 moved by 0.00447 0.00334 0.01392
B1 0.00106 0.00091 -0.01272
B2 0.00060 -0.00038 -0.00832
B3 -0.00009 0.00577 -0.00404
B4 -0.00069 -0.00187 -0.00331
B5 -0.00361 -0.00483 0.00687
B6 0.00016 -0.00229 0.00356
B7 0.00374 0.00299 -0.00291
B8 -0.02771 -0.05569 0.14785
O1 -0.00344 0.00191 -0.00423
O2 0.07758 0.10702 -0.22850
O3 0.00713 -0.00323 -0.00850
O4 0.00110 0.00547 -0.00766
O5 0.00411 -0.01389 0.00757
O6 -0.00506 -0.00814 0.00192
O7 0.00216 0.00489 0.00605
O8 0.00131 -0.00391 0.01164
O9 -0.00124 -0.00057 0.00381
O10 -0.00415 0.00529 0.00761
O11 0.00007 -0.00158 0.00567
O12 0.00225 -0.00131 0.00016
O13 -0.01159 0.00196 0.00007
O14 0.00345 -0.00486 0.00607
O15 0.00091 0.00351 0.00571
O16 0.00187 0.00090 0.00103
O17 0.01720 0.00507 -0.00123
O18 -0.00536 -0.02163 -0.01394
O19 -0.00888 -0.00410 0.00316
O20 0.00012 0.00084 -0.00011
O21 -0.00137 -0.00030 -0.00291
O22 -0.05074 -0.01733 0.05454
O23 -0.00343 -0.00081 -0.00589
O24 0.00462 0.00446 0.00677
Sb1 -0.01436 -0.01186 0.02849
Sb2 -0.00449 0.00037 0.01014
Sb3 0.00122 0.00444 0.01585
Sb4 0.00374 -0.00412 -0.00982
Sb5 0.00028 0.00415 -0.00750
Lu1 0.00079 0.00196 0.00362
Lu2 0.00275 -0.01285 -0.01071
Lu3 0.00794 0.01369 -0.00585

O2 moved by -0.00447 -0.00334 -0.01392
B1 0.00074 -0.00438 0.01001
B2 -0.00075 0.00331 0.00538
B3 -0.00064 -0.00115 0.00449
B4 0.00099 0.00001 0.00417
B5 0.00154 0.00096 -0.00423
B6 -0.00038 -0.00148 0.00087
B7 0.00749 -0.00637 -0.00635
B8 0.03030 0.05217 -0.14963
O1 -0.00159 0.00164 -0.00042
O2 -0.07202 -0.09723 0.21572
O3 -0.00129 0.00153 0.00310
O4 -0.00283 0.00118 0.00508
O5 -0.00313 0.01050 -0.00764
O6 -0.00081 -0.00295 -0.00142
O7 0.00037 -0.00085 -0.00474
O8 0.00173 0.00104 -0.00351
O9 0.00178 -0.00316 -0.00487
O10 0.00093 -0.00274 -0.00076
O11 -0.00557 0.00437 -0.00302
O12 0.00165 -0.00276 -0.00020
O13 -0.00916 0.00133 -0.00776
O14 0.00239 0.00260 -0.00328
O15 0.00571 0.00331 -0.00779
O16 0.00172 -0.00052 -0.00344
O17 -0.02311 0.00200 0.00397
O18 0.00802 0.01772 0.01965
O19 -0.00667 -0.00256 0.00404
O20 -0.00052 0.00127 0.00117
O21 0.00148 0.00125 0.00191
O22 0.04623 0.01497 -0.04601
O23 0.00270 -0.00010 0.00545
O24 -0.00412 -0.01043 -0.00155
Sb1 0.01251 0.00624 -0.02861
Sb2 0.00179 0.00106 -0.01016
Sb3 -0.00156 0.00006 -0.00917
Sb4 0.01117 0.00031 0.00534
Sb5 0.00520 -0.00080 0.00135
Lu1 -0.00137 0.00212 0.00033
Lu2 -0.00543 0.01321 0.00672
Lu3 -0.00550 -0.00664 0.00582

O3 moved by 0.01500 -0.00001 0.00001
B1 -0.00361 -0.00015 0.00366
B2 -0.00241 0.00222 0.00530
B3 0.00150 0.00091 -0.00204
B4 0.00368 -0.00544 0.00406
B5 0.21759 -0.02091 -0.12307
B6 -0.01019 -0.00035 -0.00155
B7 0.00267 0.00019 -0.00540
B8 -0.00065 -0.01080 -0.00271
O1 0.00604 0.00069 -0.00073
O2 0.00411 0.01144 -0.00384
O3 -0.34622 -0.00710 0.24774
O4 0.00037 0.00062 -0.00025
O5 0.00586 -0.00585 -0.00513
O6 0.00073 -0.00330 0.00382
O7 0.00003 0.00535 -0.00193
O8 -0.00096 0.00063 0.00330
O9 0.00309 -0.00381 -0.00275
O10 0.00822 0.00636 0.00033
O11 -0.00170 -0.00178 -0.00252
O12 -0.01460 -0.00799 0.00118
O13 -0.00999 0.00337 -0.00753
O14 0.00031 -0.00169 0.00143
O15 0.00772 0.00196 -0.00812
O16 -0.00072 0.00190 -0.00452
O17 -0.00139 0.00220 0.00195
O18 -0.00552 0.00666 0.01039
O19 -0.00494 -0.00549 0.00283
O20 0.00263 -0.00064 0.00044
O21 0.06716 -0.04825 -0.04281
O22 -0.00417 0.00222 0.00807
O23 0.00333 0.00024 0.00154
O24 0.00499 0.01829 -0.05258
Sb1 0.00399 -0.00820 -0.00472
Sb2 0.05891 0.05334 -0.03437
Sb3 -0.00503 -0.00021 0.00207
Sb4 0.02314 -0.00778 0.00504
Sb5 0.00138 0.00222 -0.00079
Lu1 -0.01034 0.01015 -0.01007
Lu2 -0.01280 -0.00630 0.00520
Lu3 0.00778 0.01510 0.00910

O3 moved by -0.01500 0.00001 -0.00001
B1 0.00538 -0.00327 -0.00640
B2 0.00224 0.00074 -0.00813
B3 -0.00218 0.00363 0.00242
B4 -0.00334 0.00354 -0.00314
B5 -0.20446 0.01558 0.10929
B6 0.00996 -0.00344 0.00604
B7 0.00856 -0.00356 -0.00389
B8 -0.00075 0.00246 0.00336
O1 -0.01111 0.00274 -0.00382
O2 0.00672 0.00281 -0.01168
O3 0.33618 0.00974 -0.23624
O4 -0.00209 0.00597 -0.00232
O5 -0.00509 0.00266 0.00515
O6 -0.00659 -0.00777 -0.00324
O7 0.00249 -0.00126 0.00326
O8 0.00394 -0.00337 0.00457
O9 -0.00252 0.00002 0.00166
O10 -0.01125 -0.00383 0.00644
O11 -0.00380 0.00452 0.00516
O12 0.01858 0.00394 -0.00124
O13 -0.01078 -0.00007 -0.00018
O14 0.00551 -0.00054 0.00135
O15 -0.00109 0.00486 0.00604
O16 0.00430 -0.00152 0.00208
O17 -0.00426 0.00487 0.00083
O18 0.00839 -0.00981 -0.00507
O19 -0.01060 -0.00121 0.00436
O20 -0.00301 0.00274 0.00059
O21 -0.06562 0.04781 0.04060
O22 -0.00141 -0.00484 0.00119
O23 -0.00404 -0.00111 -0.00195
O24 -0.00489 -0.02404 0.05740
Sb1 -0.00626 0.00226 0.00475
Sb2 -0.06214 -0.05369 0.03530
Sb3 0.00461 0.00465 0.00457
Sb4 -0.00822 0.00396 -0.00949
Sb5 0.00407 0.00119 -0.00532
Lu1 0.00971 -0.00596 0.01388
Lu2 0.01010 0.00655 -0.00914
Lu3 -0.00528 -0.00792 -0.00902

O3 moved by 0.00460 0.01428 0.00000
B1 -0.00203 0.00154 -0.00254
B2 -0.00034 -0.00280 -0.00356
B3 -0.00051 0.00734 -0.00188
B4 0.00120 -0.00891 0.00994
B5 0.04562 0.07304 -0.02127
B6 -0.00095 0.00340 -0.00127
B7 0.01108 -0.00537 -0.00384
B8 -0.00254 -0.02402 0.00313
O1 0.00202 -0.00048 -0.00011
O2 0.01145 0.01682 -0.01308
O3 -0.10631 -0.21078 0.11510
O4 -0.00316 0.00493 -0.00060
O5 -0.00092 -0.00570 0.00010
O6 -0.00048 -0.00668 0.00115
O7 -0.00178 0.00756 -0.00314
O8 0.00552 -0.00340 0.00505
O9 -0.00036 0.00166 0.00144
O10 -0.00132 0.03078 0.00454
O11 -0.00231 -0.00499 -0.00021
O12 -0.00961 0.00235 -0.00990
O13 -0.01215 0.00476 -0.00373
O14 0.00183 -0.00410 0.00346
O15 0.00550 0.00175 -0.00184
O16 0.00300 0.00489 -0.00712
O17 -0.00647 0.00910 -0.00051
O18 0.00416 0.03659 0.01031
O19 -0.00778 -0.00136 0.00180
O20 -0.00046 -0.00077 0.00210
O21 -0.01836 -0.01841 0.00316
O22 -0.00448 0.00650 0.00811
O23 -0.00009 -0.00285 -0.00016
O24 0.02200 0.00119 -0.05436
Sb1 -0.00021 -0.02826 0.00354
Sb2 0.05200 0.11586 -0.04869
Sb3 -0.00144 0.00002 0.00477
Sb4 0.01591 -0.00741 0.00561
Sb5 0.00057 0.00122 -0.00288
Lu1 0.00394 0.00197 0.00291
Lu2 -0.00752 -0.00251 -0.00066
Lu3 0.00576 0.00555 -0.00486

O3 moved by -0.00460 -0.01428 0.00000
B1 0.00394 -0.00504 -0.00024
B2 0.00024 0.00574 0.00047
B3 -0.00021 -0.00277 0.00229
B4 -0.00080 0.00712 -0.00918
B5 -0.04856 -0.07668 0.02458
B6 0.00081 -0.00720 0.00577
B7 0.00028 0.00192 -0.00542
B8 0.00110 0.01593 -0.00247
O1 -0.00717 0.00404 -0.00457
O2 -0.00059 -0.00269 -0.00244
O3 0.11926 0.21853 -0.12759
O4 0.00141 0.00174 -0.00199
O5 0.00177 0.00238 -0.00023
O6 -0.00543 -0.00443 -0.00063
O7 0.00433 -0.00357 0.00455
O8 -0.00247 0.00064 0.00290
O9 0.00084 -0.00537 -0.00244
O10 -0.00196 -0.02776 0.00236
O11 -0.00325 0.00780 0.00295
O12 0.01365 -0.00659 0.01007
O13 -0.00855 -0.00150 -0.00381
O14 0.00404 0.00188 -0.00067
O15 0.00106 0.00510 -0.00014
O16 0.00053 -0.00460 0.00481
O17 0.00066 -0.00188 0.00321
O18 -0.00148 -0.04129 -0.00543
O19 -0.00783 -0.00526 0.00539
O20 0.00002 0.00292 -0.00102
O21 0.01759 0.01999 -0.00369
O22 -0.00099 -0.00930 0.00100
O23 -0.00065 0.00193 -0.00029
O24 -0.02155 -0.00762 0.05935
Sb1 -0.00189 0.02237 -0.00328
Sb2 -0.06000 -0.12313 0.05503
Sb3 0.00100 0.00454 0.00190
Sb4 -0.00126 0.00374 -0.01032
Sb5 0.00493 0.00213 -0.00331
Lu1 -0.00439 0.00199 0.00125
Lu2 0.00501 0.00296 -0.00346
Lu3 -0.00347 0.00132 0.00476

O3 moved by 0.00447 0.00334 0.01392
B1 0.00314 -0.00217 -0.00505
B2 0.00101 0.00206 -0.01345
B3 -0.00028 0.00112 -0.00483
B4 0.00189 0.00150 -0.00685
B5 -0.04730 0.02215 0.12267
B6 -0.00001 -0.00238 0.00418
B7 0.00614 -0.00220 -0.00326
B8 -0.00266 -0.00900 0.00416
O1 -0.00545 0.00470 -0.00660
O2 0.01026 0.00924 -0.01486
O3 0.12174 -0.00785 -0.19425
O4 -0.00131 0.00412 -0.00305
O5 -0.00381 -0.00185 0.00171
O6 0.00041 -0.00378 0.00284
O7 0.00212 -0.00059 0.00489
O8 0.00333 0.00036 0.01006
O9 -0.00133 0.00014 0.00365
O10 -0.00987 0.01625 0.00899
O11 -0.00381 -0.00047 0.00378
O12 0.00081 -0.00990 0.00779
O13 -0.00716 -0.00156 0.00456
O14 0.00348 -0.00097 0.00459
O15 0.00124 0.00533 0.00299
O16 -0.00120 -0.00297 0.00409
O17 -0.00370 0.00177 -0.00394
O18 0.00704 0.01811 -0.00272
O19 -0.00793 -0.00264 0.00333
O20 -0.00033 0.00219 0.00036
O21 -0.02487 0.00626 -0.01377
O22 -0.00349 -0.00169 0.00402
O23 -0.00141 -0.00142 -0.00231
O24 -0.03597 -0.03189 0.04706
Sb1 -0.00229 -0.00747 0.01620
Sb2 -0.00713 -0.01169 0.03506
Sb3 0.00021 0.00123 0.00647
Sb4 -0.00487 0.00407 -0.01629
Sb5 0.00050 0.00093 -0.00691
Lu1 0.00189 0.00017 0.00815
Lu2 0.00798 0.00234 -0.00758
Lu3 0.00295 -0.00153 -0.00586

O3 moved by -0.00447 -0.00334 -0.01392
B1 -0.00127 -0.00132 0.00232
B2 -0.00116 0.00082 0.01047
B3 -0.00044 0.00343 0.00521
B4 -0.00154 -0.00338 0.00772
B5 0.04936 -0.02564 -0.12100
B6 -0.00017 -0.00136 0.00023
B7 0.00514 -0.00123 -0.00602
B8 0.00123 0.00069 -0.00349
O1 0.00043 -0.00117 0.00197
O2 0.00060 0.00491 -0.00069
O3 -0.12032 0.00438 0.18996
O4 -0.00043 0.00253 0.00046
O5 0.00465 -0.00144 -0.00183
O6 -0.00620 -0.00728 -0.00230
O7 0.00043 0.00464 -0.00353
O8 -0.00031 -0.00315 -0.00221
O9 0.00185 -0.00384 -0.00467
O10 0.00665 -0.01340 -0.00211
O11 -0.00177 0.00322 -0.00103
O12 0.00306 0.00564 -0.00780
O13 -0.01364 0.00488 -0.01222
O14 0.00237 -0.00127 -0.00180
O15 0.00536 0.00150 -0.00502
O16 0.00481 0.00337 -0.00653
O17 -0.00199 0.00529 0.00665
O18 -0.00418 -0.02176 0.00796
O19 -0.00766 -0.00401 0.00389
O20 -0.00010 -0.00007 0.00072
O21 0.02457 -0.00496 0.01332
O22 -0.00204 -0.00092 0.00521
O23 0.00070 0.00051 0.00188
O24 0.03726 0.02665 -0.04215
Sb1 -0.00006 0.00176 -0.01583
Sb2 0.00444 0.01365 -0.03570
Sb3 -0.00065 0.00325 0.00023
Sb4 0.01966 -0.00786 0.01179
Sb5 0.00500 0.00245 0.00071
Lu1 -0.00242 0.00391 -0.00409
Lu2 -0.01063 -0.00197 0.00354
Lu3 -0.00060 0.00857 0.00578

O4 moved by 0.01500 -0.00001 0.00001
B1 0.00435 -0.00486 0.00124
B2 0.00378 -0.00166 -0.00811
B3 -0.00414 0.00666 0.01007
B4 -0.00464 -0.00123 0.00565
B5 -0.00503 0.00122 0.00051
B6 0.00326 -0.00835 0.00143
B7 0.28861 -0.04755 -0.20294
B8 -0.01038 -0.00707 0.00411
O1 -0.00117 0.00758 -0.00223
O2 0.01379 0.00762 -0.00841
O3 0.00414 -0.00368 -0.00289
O4 -0.38298 0.07659 0.27707
O5 -0.01048 0.00101 0.00041
O6 0.01045 0.01614 -0.00829
O7 0.00069 -0.00018 -0.00253
O8 0.01019 -0.00504 -0.00447
O9 -0.00320 0.00165 0.00016
O10 0.00868 0.00589 0.01796
O11 -0.00475 0.00320 -0.00185
O12 0.00715 -0.00581 -0.00595
O13 -0.01266 0.00081 -0.00086
O14 0.00617 -0.00035 -0.00397
O15 0.00139 0.00519 -0.00249
O16 0.00573 -0.00014 -0.00491
O17 0.06959 -0.04859 -0.03007
O18 0.00900 -0.00449 0.00243
O19 -0.00613 0.00987 -0.04324
O20 -0.00204 0.00419 0.00180
O21 0.00041 -0.00645 0.00134
O22 0.00634 0.00137 0.00981
O23 -0.00356 0.00478 0.00393
O24 0.00354 -0.00473 0.00353
Sb1 -0.01802 0.00779 -0.01817
Sb2 -0.00831 0.00390 0.00125
Sb3 0.00094 -0.02145 0.00331
Sb4 0.00415 0.00589 0.01036
Sb5 -0.01174 -0.00671 0.00476
Lu1 0.01740 0.00277 0.00516
Lu2 0.00131 -0.00301 -0.00331
Lu3 0.00815 0.00724 -0.01159

O4 moved by -0.01500 0.00001 -0.00001
B1 -0.00253 0.00141 -0.00395
B2 -0.00389 0.00454 0.00513
B3 0.00340 -0.00206 -0.00963
B4 0.00496 -0.00061 -0.00477
B5 0.00287 -0.00505 0.00219
B6 -0.00346 0.00457 0.00300
B7 -0.26270 0.03936 0.17343
B8 0.00902 -0.00117 -0.00346
O1 -0.00389 -0.00401 -0.00239
O2 -0.00283 0.00650 -0.00703
O3 0.00168 0.00191 -0.00249
O4 0.36600 -0.06356 -0.25852
O5 0.01149 -0.00436 -0.00056
O6 -0.01640 -0.02743 0.00877
O7 0.00186 0.00425 0.00384
O8 -0.00712 0.00225 0.01228
O9 0.00369 -0.00535 -0.00125
O10 -0.01172 -0.00315 -0.01086
O11 -0.00078 -0.00041 0.00450
O12 -0.00328 0.00178 0.00600
O13 -0.00811 0.00250 -0.00680
O14 -0.00035 -0.00189 0.00674
O15 0.00524 0.00162 0.00042
O16 -0.00214 0.00050 0.00248
O17 -0.07361 0.05412 0.03164
O18 -0.00635 0.00116 0.00279
O19 -0.01010 -0.01660 0.05049
O20 0.00163 -0.00208 -0.00072
O21 -0.00018 0.00728 -0.00230
O22 -0.01202 -0.00406 -0.00074
O23 0.00285 -0.00566 -0.00433
O24 -0.00297 -0.00115 0.00178
Sb1 0.01571 -0.01364 0.01823
Sb2 0.00564 -0.00247 -0.00148
Sb3 -0.00165 0.02590 0.00346
Sb4 0.01073 -0.00961 -0.01464
Sb5 0.01733 0.01011 -0.01091
Lu1 -0.01819 0.00138 -0.00116
Lu2 -0.00400 0.00336 -0.00068
Lu3 -0.00584 -0.00014 0.01153

O4 moved by 0.00460 0.01428 0.00000
B1 0.00386 -0.00556 0.00507
B2 -0.00028 0.00550 -0.00429
B3 -0.00254 0.00175 0.00871
B4 -0.00086 0.00347 -0.00209
B5 0.00628 -0.00793 0.00172
B6 0.00379 -0.01651 0.00545
B7 0.04098 0.07875 -0.01325
B8 -0.00125 0.00192 -0.00007
O1 0.00459 0.01226 -0.00754
O2 0.00813 0.00356 -0.00497
O3 0.00071 0.00069 -0.00170
O4 -0.04722 -0.11673 0.00948
O5 -0.00794 0.00287 -0.00291
O6 0.01000 0.03170 -0.00604
O7 -0.00021 -0.00389 0.00145
O8 0.00751 -0.00122 -0.00302
O9 0.00327 -0.00350 0.00508
O10 0.00772 -0.00418 0.00821
O11 -0.00439 0.00451 -0.00104
O12 -0.00285 -0.00273 0.00469
O13 -0.01064 -0.00145 -0.00110
O14 0.00276 0.00163 -0.00433
O15 0.00282 0.00557 -0.00482
O16 0.00202 -0.00178 -0.00051
O17 -0.03010 -0.01010 0.00738
O18 0.00048 -0.00560 0.00211
O19 0.00647 -0.01592 -0.03844
O20 -0.00091 0.00422 -0.00036
O21 -0.00882 0.02070 -0.00620
O22 0.00162 -0.00266 0.00897
O23 -0.00090 0.01130 0.00368
O24 -0.00226 0.00122 -0.00091
Sb1 -0.00118 0.00130 0.00577
Sb2 -0.00169 0.00029 0.00018
Sb3 -0.01035 -0.02223 0.00848
Sb4 0.00747 0.00065 -0.00046
Sb5 -0.00727 -0.00278 0.00089
Lu1 0.01173 0.02875 0.01377
Lu2 -0.00213 -0.00244 -0.00367
Lu3 0.01157 0.00462 0.00664

O4 moved by -0.00460 -0.01428 0.00000
B1 -0.00212 0.00213 -0.00789
B2 0.00007 -0.00248 0.00135
B3 0.00191 0.00279 -0.00852
B4 0.00127 -0.00534 0.00288
B5 -0.00826 0.00400 0.00101
B6 -0.00409 0.01278 -0.00083
B7 -0.03256 -0.08222 0.00657
B8 -0.00019 -0.01021 0.00073
O1 -0.00941 -0.00863 0.00279
O2 0.00263 0.01062 -0.01060
O3 0.00505 -0.00242 -0.00368
O4 0.04911 0.12033 -0.01810
O5 0.00892 -0.00626 0.00290
O6 -0.01610 -0.04288 0.00671
O7 0.00274 0.00798 -0.00005
O8 -0.00462 -0.00149 0.01104
O9 -0.00258 -0.00031 -0.00593
O10 -0.01085 0.00665 -0.00144
O11 -0.00108 -0.00177 0.00376
O12 0.00662 -0.00141 -0.00470
O13 -0.01008 0.00472 -0.00655
O14 0.00302 -0.00391 0.00725
O15 0.00381 0.00122 0.00280
O16 0.00152 0.00216 -0.00185
O17 0.02374 0.01788 -0.00440
O18 0.00239 0.00216 0.00311
O19 -0.02265 0.00857 0.04615
O20 0.00056 -0.00219 0.00129
O21 0.00872 -0.01939 0.00501
O22 -0.00717 0.00009 0.00024
O23 0.00009 -0.01248 -0.00417
O24 0.00274 -0.00698 0.00616
Sb1 -0.00096 -0.00725 -0.00523
Sb2 -0.00101 0.00119 -0.00034
Sb3 0.00981 0.02637 -0.00167
Sb4 0.00741 -0.00456 -0.00416
Sb5 0.01305 0.00641 -0.00715
Lu1 -0.01159 -0.02126 -0.00729
Lu2 -0.00054 0.00272 -0.00029
Lu3 -0.00935 0.00267 -0.00690

O4 moved by 0.00447 0.00334 0.01392
B1 -0.00178 -0.00008 -0.00538
B2 0.00036 0.00077 -0.01250
B3 0.00233 0.00288 -0.01009
B4 0.00550 -0.00063 -0.00566
B5 -0.00145 -0.00253 0.00274
B6 0.00198 -0.00640 0.00840
B7 -0.09412 0.04783 0.18746
B8 -0.00440 -0.00316 0.00834
O1 0.00237 0.00654 -0.01001
O2 0.00254 0.00922 -0.01256
O3 0.00364 -0.00077 -0.00467
O4 0.14685 -0.07675 -0.28955
O5 0.00100 -0.00238 0.00271
O6 -0.00741 0.00340 0.00769
O7 -0.00201 -0.00003 0.00880
O8 -0.00039 -0.00027 0.00713
O9 0.00369 -0.00026 0.00938
O10 0.01882 0.00084 0.01707
O11 -0.00124 -0.00077 0.00643
O12 -0.00711 0.00063 0.00591
O13 -0.00974 -0.00036 0.00200
O14 -0.00070 -0.00464 0.00852
O15 0.00340 0.00152 0.00141
O16 -0.00211 0.00151 0.00304
O17 -0.02854 0.00754 -0.01921
O18 0.00332 -0.00412 -0.00152
O19 -0.06371 -0.03470 0.07060
O20 0.00039 -0.00213 -0.00298
O21 -0.00115 -0.00187 -0.00661
O22 0.00755 0.00142 0.00777
O23 0.00192 0.00363 -0.00403
O24 0.00033 -0.00197 0.00224
Sb1 -0.00423 0.00368 0.01122
Sb2 -0.00019 -0.00030 0.00392
Sb3 -0.00125 0.00515 0.01416
Sb4 0.00862 -0.00417 -0.00620
Sb5 0.02052 0.01303 -0.01036
Lu1 0.01065 0.02462 0.02725
Lu2 -0.00337 -0.00112 -0.00727
Lu3 -0.01093 0.01521 -0.01560

O4 moved by -0.00447 -0.00334 -0.01392
B1 0.00360 -0.00341 0.00269
B2 -0.00049 0.00217 0.00944
B3 -0.00303 0.00164 0.01050
B4 -0.00508 -0.00125 0.00651
B5 -0.00065 -0.00136 -0.00002
B6 -0.00220 0.00259 -0.00395
B7 0.11355 -0.05177 -0.19988
B8 0.00295 -0.00510 -0.00780
O1 -0.00735 -0.00299 0.00530
O2 0.00829 0.00493 -0.00294
O3 0.00218 -0.00097 -0.00074
O4 -0.15822 0.07995 0.28841
O5 -0.00013 -0.00095 -0.00284
O6 0.00152 -0.01415 -0.00713
O7 0.00445 0.00406 -0.00728
O8 0.00339 -0.00244 0.00076
O9 -0.00315 -0.00348 -0.01036
O10 -0.02144 0.00180 -0.00997
O11 -0.00427 0.00358 -0.00382
O12 0.01087 -0.00469 -0.00589
O13 -0.01098 0.00361 -0.00960
O14 0.00652 0.00243 -0.00575
O15 0.00322 0.00532 -0.00349
O16 0.00565 -0.00116 -0.00542
O17 0.02212 0.00000 0.02249
O18 -0.00047 0.00069 0.00679
O19 0.04939 0.02871 -0.06426
O20 -0.00079 0.00426 0.00403
O21 0.00131 0.00268 0.00560
O22 -0.01330 -0.00410 0.00143
O23 -0.00265 -0.00457 0.00361
O24 0.00021 -0.00386 0.00308
Sb1 0.00199 -0.00949 -0.01071
Sb2 -0.00250 0.00174 -0.00406
Sb3 0.00075 -0.00073 -0.00749
Sb4 0.00622 0.00035 0.00161
Sb5 -0.01506 -0.00961 0.00417
Lu1 -0.01051 -0.01769 -0.02181
Lu2 0.00071 0.00148 0.00323
Lu3 0.01335 -0.00821 0.01556

O5 moved by 0.01500 -0.00001 0.00001
B1 0.07971 -0.00823 0.01588
B2 0.00140 -0.00073 -0.00534
B3 -0.00596 0.00756 0.01155
B4 -0.00260 0.00234 0.00240
B5 -0.00715 -0.00146 0.00524
B6 0.00312 -0.01112 -0.00162
B7 0.01139 -0.00424 -0.01028
B8 0.00035 -0.00037 -0.00032
O1 -0.00491 0.00829 0.00043
O2 0.04348 0.01303 -0.01753
O3 0.00842 -0.00406 -0.00829
O4 -0.01183 -0.00194 0.00409
O5 -0.22698 0.09125 -0.06607
O6 0.01045 -0.00340 -0.00810
O7 0.00088 0.00021 -0.00105
O8 0.01131 -0.00449 0.00264
O9 -0.00170 0.00106 -0.00015
O10 -0.00869 0.00755 0.00512
O11 0.03185 -0.04233 0.05877
O12 0.00589 -0.00408 0.00038
O13 -0.01105 0.00235 -0.00167
O14 0.00528 -0.00025 -0.00285
O15 -0.01014 0.00530 -0.03600
O16 0.00304 -0.00135 -0.00106
O17 -0.00627 0.00496 0.00071
O18 0.00402 -0.00434 -0.00031
O19 -0.01065 -0.00421 0.00789
O20 -0.00360 0.00616 0.00551
O21 0.00357 -0.00027 -0.00140
O22 -0.00087 -0.00311 0.00265
O23 -0.00053 0.00771 0.01215
O24 0.00213 -0.00271 0.00146
Sb1 -0.00950 -0.02232 0.01976
Sb2 -0.00576 0.01132 0.00614
Sb3 0.09525 -0.04497 0.01960
Sb4 0.00723 -0.00079 -0.00242
Sb5 -0.00022 0.00047 -0.01549
Lu1 0.00096 -0.00213 0.00294
Lu2 -0.00097 0.00191 -0.00651
Lu3 -0.00039 0.00145 0.00119

O5 moved by -0.01500 0.00001 -0.00001
B1 -0.07825 0.00531 -0.02028
B2 -0.00153 0.00358 0.00231
B3 0.00524 -0.00310 -0.01143
B4 0.00292 -0.00423 -0.00156
B5 0.00509 -0.00243 -0.00250
B6 -0.00346 0.00760 0.00609
B7 -0.00020 0.00081 0.00111
B8 -0.00175 -0.00798 0.00104
O1 -0.00002 -0.00477 -0.00504
O2 -0.03236 0.00130 0.00179
O3 -0.00253 0.00229 0.00282
O4 0.01016 0.00870 -0.00674
O5 0.23521 -0.09971 0.07107
O6 -0.01693 -0.00772 0.00878
O7 0.00167 0.00383 0.00242
O8 -0.00823 0.00177 0.00532
O9 0.00226 -0.00471 -0.00085
O10 0.00544 -0.00484 0.00179
O11 -0.03752 0.04454 -0.05553
O12 -0.00203 -0.00003 -0.00041
O13 -0.00973 0.00095 -0.00598
O14 0.00059 -0.00201 0.00574
O15 0.01743 0.00159 0.03322
O16 0.00054 0.00172 -0.00135
O17 0.00056 0.00207 0.00203
O18 -0.00122 0.00099 0.00559
O19 -0.00491 -0.00241 -0.00076
O20 0.00318 -0.00412 -0.00456
O21 -0.00346 0.00122 0.00032
O22 -0.00465 0.00052 0.00650
O23 -0.00036 -0.00878 -0.01307
O24 -0.00157 -0.00314 0.00380
Sb1 0.00748 0.01655 -0.01939
Sb2 0.00321 -0.00998 -0.00645
Sb3 -0.10321 0.05452 -0.01605
Sb4 0.00763 -0.00301 -0.00205
Sb5 0.00581 0.00279 0.00960
Lu1 -0.00158 0.00625 0.00098
Lu2 -0.00162 -0.00136 0.00273
Lu3 0.00267 0.00547 -0.00103

O5 moved by 0.00460 0.01428 0.00000
B1 0.02111 0.08159 -0.05485
B2 0.00108 -0.00495 -0.00536
B3 -0.00248 0.00902 0.00093
B4 0.00148 -0.00447 0.00145
B5 -0.00201 -0.00008 0.00153
B6 -0.00209 0.00524 -0.00212
B7 0.00673 -0.00628 0.00012
B8 -0.00379 -0.01454 0.01022
O1 0.00227 0.00896 0.00573
O2 0.01153 0.02092 -0.02434
O3 0.00051 -0.00460 -0.00265
O4 -0.00174 0.00543 -0.00210
O5 0.01971 -0.10480 0.10871
O6 0.00599 -0.01579 0.00172
O7 -0.00032 0.00413 0.00096
O8 0.00425 -0.00443 0.01034
O9 0.00131 0.00396 -0.00095
O10 -0.00437 0.00789 0.00608
O11 -0.03615 0.00927 -0.02780
O12 -0.00176 0.00009 -0.00155
O13 -0.01112 0.00320 -0.00265
O14 0.00295 -0.00261 0.00175
O15 0.00321 -0.02132 -0.02520
O16 0.00138 0.00220 -0.00133
O17 -0.00532 0.00604 -0.00149
O18 -0.00043 0.00409 0.00445
O19 -0.00641 -0.00001 0.00030
O20 -0.00121 -0.00197 -0.00045
O21 0.00138 0.00007 -0.00127
O22 -0.00056 -0.00023 0.00008
O23 0.00466 -0.00911 -0.00107
O24 0.00127 -0.00437 0.00220
Sb1 -0.00147 -0.00984 0.00904
Sb2 0.00988 -0.00751 -0.00835
Sb3 -0.02390 0.04896 -0.00655
Sb4 0.00739 -0.00281 -0.00364
Sb5 0.00461 -0.00344 0.00415
Lu1 -0.00472 -0.00427 0.00217
Lu2 -0.00124 0.00675 -0.00289
Lu3 -0.00165 -0.00039 0.00468

O5 moved by -0.00460 -0.01428 0.00000
B1 -0.01844 -0.08414 0.05260
B2 -0.00123 0.00785 0.00233
B3 0.00172 -0.00446 -0.00058
B4 -0.00110 0.00260 -0.00056
B5 -0.00009 -0.00380 0.00121
B6 0.00185 -0.00908 0.00660
B7 0.00455 0.00283 -0.00933
B8 0.00237 0.00630 -0.00956
O1 -0.00737 -0.00558 -0.01064
O2 -0.00030 -0.00665 0.00868
O3 0.00526 0.00282 -0.00274
O4 -0.00013 0.00122 -0.00052
O5 -0.02004 0.10043 -0.10824
O6 -0.01207 0.00469 -0.00116
O7 0.00277 -0.00001 0.00041
O8 -0.00116 0.00166 -0.00243
O9 -0.00081 -0.00770 -0.00003
O10 0.00123 -0.00528 0.00078
O11 0.03065 -0.00606 0.03036
O12 0.00569 -0.00420 0.00153
O13 -0.00962 0.00009 -0.00496
O14 0.00291 0.00038 0.00104
O15 0.00371 0.02850 0.02236
O16 0.00218 -0.00182 -0.00107
O17 -0.00033 0.00106 0.00420
O18 0.00326 -0.00751 0.00073
O19 -0.00915 -0.00661 0.00685
O20 0.00077 0.00409 0.00146
O21 -0.00126 0.00089 0.00021
O22 -0.00496 -0.00240 0.00912
O23 -0.00538 0.00823 0.00060
O24 -0.00071 -0.00147 0.00308
Sb1 -0.00106 0.00398 -0.00861
Sb2 -0.01268 0.00892 0.00816
Sb3 0.02375 -0.04496 0.01308
Sb4 0.00745 -0.00096 -0.00083
Sb5 0.00094 0.00677 -0.01017
Lu1 0.00422 0.00835 0.00181
Lu2 -0.00140 -0.00629 -0.00114
Lu3 0.00398 0.00734 -0.00462

O5 moved by 0.00447 0.00334 0.01392
B1 0.04059 -0.06008 0.29569
B2 -0.00054 0.00304 0.00110
B3 -0.00017 0.00162 0.01171
B4 -0.00058 -0.00013 0.00359
B5 -0.00020 -0.00190 -0.00220
B6 0.00173 -0.01398 -0.01220
B7 0.00701 0.00171 -0.01332
B8 0.00139 -0.00010 -0.00494
O1 -0.00020 0.01450 0.00583
O2 0.01756 0.00570 -0.00536
O3 -0.00120 -0.00075 -0.00101
O4 -0.00316 -0.00038 0.00313
O5 -0.11057 0.12875 -0.46025
O6 0.00514 -0.00168 -0.00815
O7 -0.00109 0.00215 -0.00337
O8 0.00503 -0.00127 -0.00135
O9 -0.00137 -0.00453 -0.00367
O10 -0.00197 0.00091 0.00133
O11 0.04884 -0.04977 0.04640
O12 0.00169 -0.00272 -0.00213
O13 -0.00848 0.00213 -0.00376
O14 0.00128 0.00027 -0.00287
O15 -0.03640 -0.00979 0.08400
O16 0.00226 -0.00180 -0.00142
O17 -0.00572 0.00104 0.00351
O18 0.00204 -0.00326 0.00435
O19 -0.00865 -0.00761 0.01108
O20 -0.00005 0.00634 0.01065
O21 0.00070 0.00184 0.00455
O22 -0.00440 -0.00368 0.00767
O23 0.01563 0.00104 0.02364
O24 -0.00142 -0.00177 0.00524
Sb1 0.00546 -0.00275 0.00778
Sb2 0.00291 0.00155 0.00878
Sb3 0.02095 -0.00893 0.03176
Sb4 0.00836 -0.00097 -0.00343
Sb5 -0.00390 0.00415 -0.02240
Lu1 -0.00247 -0.00063 0.00538
Lu2 -0.00624 -0.01382 -0.01610
Lu3 0.01019 0.01558 -0.00922

O5 moved by -0.00447 -0.00334 -0.01392
B1 -0.03629 0.04505 -0.27196
B2 0.00040 -0.00012 -0.00399
B3 -0.00054 0.00288 -0.01117
B4 0.00092 -0.00174 -0.00267
B5 -0.00180 -0.00201 0.00485
B6 -0.00203 0.01029 0.01661
B7 0.00426 -0.00511 0.00397
B8 -0.00273 -0.00802 0.00537
O1 -0.00491 -0.01120 -0.01054
O2 -0.00653 0.00831 -0.00994
O3 0.00698 -0.00098 -0.00431
O4 0.00130 0.00699 -0.00564
O5 0.11128 -0.11943 0.43269
O6 -0.01104 -0.00936 0.00862
O7 0.00360 0.00196 0.00467
O8 -0.00203 -0.00148 0.00912
O9 0.00190 0.00079 0.00257
O10 -0.00115 0.00165 0.00548
O11 -0.05353 0.05131 -0.04324
O12 0.00217 -0.00141 0.00205
O13 -0.01224 0.00120 -0.00393
O14 0.00455 -0.00248 0.00562
O15 0.04184 0.01603 -0.08439
O16 0.00133 0.00212 -0.00101
O17 0.00011 0.00606 -0.00076
O18 0.00076 -0.00021 0.00096
O19 -0.00693 0.00090 -0.00383
O20 -0.00034 -0.00423 -0.00959
O21 -0.00062 -0.00087 -0.00552
O22 -0.00122 0.00104 0.00165
O23 -0.01697 -0.00183 -0.02480
O24 0.00193 -0.00405 0.00009
Sb1 -0.00794 -0.00305 -0.00766
Sb2 -0.00555 -0.00010 -0.00894
Sb3 -0.02264 0.01434 -0.02531
Sb4 0.00648 -0.00280 -0.00098
Sb5 0.00934 -0.00075 0.01616
Lu1 0.00191 0.00473 -0.00148
Lu2 0.00361 0.01394 0.01205
Lu3 -0.00767 -0.00835 0.00916

O6 moved by 0.01500 -0.00001 0.00001
B1 -0.00644 0.00312 -0.00896
B2 -0.00186 0.00480 -0.00040
B3 0.10713 -0.02063 -0.07048
B4 0.00601 -0.00527 0.00138
B5 0.00090 -0.00307 -0.00154
B6 -0.00168 0.00237 0.00763
B7 -0.00324 0.00236 0.00346
B8 0.00122 -0.00670 0.00089
O1 0.00172 -0.00294 -0.00664
O2 0.00076 0.00672 -0.00849
O3 0.00652 0.00054 -0.00069
O4 0.01251 0.01267 -0.01260
O5 0.01438 0.00358 0.00301
O6 -0.15923 0.03569 0.15192
O7 -0.00158 0.00620 0.00378
O8 0.00225 -0.04391 -0.02943
O9 0.00231 -0.00997 0.00343
O10 -0.00039 -0.00105 0.00302
O11 0.00236 -0.00144 0.00248
O12 0.00519 0.00663 0.00017
O13 -0.00687 -0.00057 -0.00281
O14 -0.00482 0.00523 -0.04404
O15 0.00682 0.00412 0.00617
O16 -0.00011 -0.00350 -0.00162
O17 0.00053 -0.00042 0.00019
O18 0.00114 0.00033 0.00128
O19 -0.00483 -0.00202 -0.00112
O20 0.00242 -0.00137 -0.00250
O21 -0.00271 0.00335 0.00180
O22 -0.00418 0.00045 0.00405
O23 0.00158 -0.00312 -0.00797
O24 -0.00216 -0.00369 0.00204
Sb1 -0.01058 0.00179 -0.00334
Sb2 -0.00967 -0.00094 -0.00042
Sb3 0.02303 0.01298 0.00090
Sb4 0.00236 0.00640 0.00747
Sb5 -0.00825 0.00203 0.00072
Lu1 0.01438 -0.00915 -0.00203
Lu2 0.00111 -0.00135 -0.00157
Lu3 0.01192 -0.00021 0.00087

O6 moved by -0.01500 0.00001 -0.00001
B1 0.00824 -0.00650 0.00613
B2 0.00171 -0.00190 -0.00260
B3 -0.10771 0.02657 0.07462
B4 -0.00570 0.00342 -0.00055
B5 -0.00302 -0.00081 0.00430
B6 0.00145 -0.00608 -0.00314
B7 0.01462 -0.00582 -0.01280
B8 -0.00267 -0.00158 -0.00020
O1 -0.00670 0.00638 0.00191
O2 0.01008 0.00751 -0.00709
O3 -0.00079 -0.00231 -0.00478
O4 -0.01432 -0.00605 0.01013
O5 -0.01300 -0.00660 -0.00318
O6 0.15092 -0.05011 -0.15428
O7 0.00411 -0.00217 -0.00247
O8 0.00124 0.04123 0.03736
O9 -0.00182 0.00617 -0.00441
O10 -0.00283 0.00375 0.00384
O11 -0.00786 0.00418 0.00021
O12 -0.00132 -0.01089 -0.00019
O13 -0.01385 0.00388 -0.00484
O14 0.01124 -0.00743 0.04670
O15 -0.00013 0.00273 -0.00810
O16 0.00368 0.00387 -0.00077
O17 -0.00627 0.00751 0.00251
O18 0.00169 -0.00373 0.00395
O19 -0.01073 -0.00465 0.00836
O20 -0.00281 0.00345 0.00354
O21 0.00286 -0.00241 -0.00279
O22 -0.00135 -0.00307 0.00517
O23 -0.00222 0.00228 0.00734
O24 0.00268 -0.00213 0.00324
Sb1 0.00826 -0.00779 0.00363
Sb2 0.00701 0.00246 0.00024
Sb3 -0.02252 -0.00706 0.00504
Sb4 0.01254 -0.01012 -0.01184
Sb5 0.01363 0.00137 -0.00690
Lu1 -0.01515 0.01351 0.00597
Lu2 -0.00377 0.00163 -0.00240
Lu3 -0.00944 0.00732 -0.00084

O6 moved by 0.00460 0.01428 0.00000
B1 -0.00070 0.00250 -0.00793
B2 0.00195 -0.00683 -0.00106
B3 -0.00162 0.11235 0.06331
B4 0.00256 -0.01049 0.00702
B5 -0.00436 0.00376 -0.00364
B6 -0.00160 0.00679 -0.00184
B7 0.00025 0.00213 0.00416
B8 -0.00015 -0.00910 0.00396
O1 -0.00703 -0.00103 0.00405
O2 0.00086 0.00816 -0.00991
O3 0.00615 -0.00223 -0.00052
O4 0.02404 0.03684 -0.00991
O5 0.00674 -0.01103 0.00683
O6 -0.01176 -0.26463 -0.06161
O7 0.00162 0.01085 0.00510
O8 -0.03137 0.03709 0.05064
O9 -0.00821 0.00824 -0.00649
O10 -0.00582 0.00768 0.00437
O11 0.00080 -0.00118 0.00251
O12 0.01175 0.01242 -0.00350
O13 -0.01202 0.00580 -0.00597
O14 0.00876 -0.01534 -0.04025
O15 0.00413 0.00126 0.00350
O16 0.00333 0.00347 -0.00371
O17 -0.00083 0.00399 0.00209
O18 0.00170 0.00213 0.00161
O19 -0.00557 -0.00106 -0.00393
O20 0.00098 -0.00145 0.00101
O21 0.00354 0.00230 0.00997
O22 -0.00290 0.00081 0.00280
O23 -0.00286 -0.01262 -0.00226
O24 0.00186 -0.00701 0.00572
Sb1 -0.00130 -0.00251 -0.00156
Sb2 -0.00649 -0.00067 -0.00156
Sb3 0.01806 0.07287 0.00088
Sb4 0.00496 -0.00489 -0.01075
Sb5 -0.00559 -0.00097 -0.00137
Lu1 -0.00133 0.01033 -0.00491
Lu2 -0.00090 0.00079 -0.00281
Lu3 0.00834 0.00048 0.00596

O6 moved by -0.00460 -0.01428 0.00000
B1 0.00257 -0.00597 0.00511
B2 -0.00211 0.00978 -0.00199
B3 0.00070 -0.10891 -0.06317
B4 -0.00221 0.00870 -0.00633
B5 0.00235 -0.00775 0.00638
B6 0.00137 -0.01061 0.00642
B7 0.01092 -0.00551 -0.01325
B8 -0.00123 0.00085 -0.00330
O1 0.00217 0.00460 -0.00885
O2 0.00999 0.00598 -0.00558
O3 -0.00035 0.00052 -0.00487
O4 -0.02571 -0.03012 0.00707
O5 -0.00574 0.00765 -0.00687
O6 0.00196 0.25235 0.06592
O7 0.00090 -0.00688 -0.00370
O8 0.03354 -0.03965 -0.04212
O9 0.00888 -0.01200 0.00561
O10 0.00279 -0.00518 0.00253
O11 -0.00629 0.00397 0.00018
O12 -0.00814 -0.01681 0.00354
O13 -0.00871 -0.00254 -0.00164
O14 -0.00247 0.01352 0.04225
O15 0.00241 0.00552 -0.00555
O16 0.00020 -0.00317 0.00136
O17 -0.00480 0.00303 0.00065
O18 0.00110 -0.00555 0.00359
O19 -0.00990 -0.00555 0.01103
O20 -0.00137 0.00352 -0.00003
O21 -0.00353 -0.00133 -0.01120
O22 -0.00267 -0.00343 0.00641
O23 0.00209 0.01166 0.00181
O24 -0.00135 0.00121 -0.00048
Sb1 -0.00122 -0.00321 0.00172
Sb2 0.00384 0.00209 0.00141
Sb3 -0.01451 -0.06316 0.00339
Sb4 0.00978 0.00126 0.00651
Sb5 0.01077 0.00431 -0.00471
Lu1 0.00141 -0.00927 0.00774
Lu2 -0.00175 -0.00044 -0.00116
Lu3 -0.00569 0.00651 -0.00578

O6 moved by 0.00447 0.00334 0.01392
B1 -0.00202 -0.00183 0.00688
B2 0.00030 0.00157 0.00385
B3 -0.06175 0.09353 0.24298
B4 -0.00412 -0.00258 0.00626
B5 -0.00811 0.00371 -0.00822
B6 0.00337 -0.00601 -0.00765
B7 0.00931 -0.00139 -0.00985
B8 0.00011 -0.00338 -0.00287
O1 -0.00924 0.00492 0.00401
O2 0.00438 0.00446 -0.00642
O3 0.00771 -0.00107 -0.00016
O4 -0.00004 0.00953 0.00509
O5 -0.00288 0.00125 -0.00461
O6 0.10917 -0.16761 -0.36725
O7 0.00242 0.00130 -0.00277
O8 -0.03016 0.05161 0.03265
O9 0.00200 -0.00749 -0.00401
O10 -0.00449 0.00297 0.00080
O11 -0.00314 0.00091 -0.00152
O12 0.00593 0.00293 -0.00481
O13 -0.01280 0.00225 -0.00492
O14 -0.03040 -0.01709 0.06696
O15 0.01179 0.00576 0.00168
O16 0.00535 0.00344 -0.00414
O17 -0.00375 0.00508 0.00437
O18 0.00182 -0.00160 0.00607
O19 -0.01256 -0.00557 0.00676
O20 -0.00175 0.00465 0.00622
O21 0.00699 0.00616 0.01566
O22 -0.00294 -0.00265 0.00660
O23 -0.00766 -0.00712 0.00943
O24 0.00397 -0.00579 0.00834
Sb1 -0.00187 -0.00057 0.00273
Sb2 -0.00298 -0.00204 0.00116
Sb3 0.01165 0.02592 0.01969
Sb4 0.00677 -0.01220 -0.01749
Sb5 0.01774 0.00258 -0.00669
Lu1 0.00214 0.00615 0.01292
Lu2 -0.00202 -0.00109 -0.00696
Lu3 -0.00829 0.00641 -0.01075

O6 moved by -0.00447 -0.00334 -0.01392
B1 0.00386 -0.00164 -0.00942
B2 -0.00043 0.00130 -0.00682
B3 0.04979 -0.08134 -0.22445
B4 0.00439 0.00073 -0.00534
B5 0.00611 -0.00764 0.01095
B6 -0.00360 0.00226 0.01208
B7 0.00209 -0.00206 0.00041
B8 -0.00157 -0.00485 0.00348
O1 0.00427 -0.00141 -0.00865
O2 0.00647 0.00975 -0.00908
O3 -0.00201 -0.00070 -0.00522
O4 -0.00190 -0.00304 -0.00746
O5 0.00366 -0.00453 0.00441
O6 -0.10220 0.14994 0.34903
O7 0.00010 0.00270 0.00403
O8 0.03241 -0.05372 -0.02481
O9 -0.00147 0.00376 0.00292
O10 0.00135 -0.00037 0.00605
O11 -0.00241 0.00188 0.00412
O12 -0.00200 -0.00704 0.00477
O13 -0.00798 0.00108 -0.00275
O14 0.03518 0.01439 -0.06294
O15 -0.00499 0.00109 -0.00370
O16 -0.00173 -0.00306 0.00170
O17 -0.00199 0.00201 -0.00162
O18 0.00099 -0.00183 -0.00079
O19 -0.00310 -0.00116 0.00054
O20 0.00133 -0.00253 -0.00515
O21 -0.00697 -0.00540 -0.01697
O22 -0.00260 0.00001 0.00265
O23 0.00716 0.00632 -0.01008
O24 -0.00344 0.00000 -0.00305
Sb1 -0.00041 -0.00529 -0.00250
Sb2 0.00030 0.00352 -0.00141
Sb3 -0.01217 -0.02177 -0.01321
Sb4 0.00809 0.00834 0.01298
Sb5 -0.01205 0.00086 0.00053
Lu1 -0.00259 -0.00269 -0.00899
Lu2 -0.00065 0.00136 0.00301
Lu3 0.01065 0.00077 0.01076

O7 moved by 0.01500 -0.00001 0.00001
B1 -0.00673 0.00241 0.00051
B2 -0.01430 -0.00042 0.00155
B3 0.00265 -0.00150 -0.00066
B4 0.33713 -0.17048 0.03697
B5 0.00214 -0.00283 -0.00064
B6 -0.00157 0.00229 0.00260
B7 0.00338 -0.00182 -0.00245
B8 0.00289 -0.00944 -0.00357
O1 0.00169 -0.00048 -0.00155
O2 0.00533 0.00801 -0.00698
O3 0.00167 -0.00369 -0.00072
O4 -0.00149 0.00194 -0.00422
O5 0.00004 -0.00318 -0.00213
O6 -0.00576 -0.00421 0.00208
O7 -0.47064 0.26129 -0.09431
O8 0.00398 0.00505 0.00619
O9 0.01353 0.01001 -0.00052
O10 0.00809 -0.00044 -0.00254
O11 0.00234 -0.00229 0.00149
O12 0.02249 -0.05280 0.04442
O13 0.01306 0.00134 0.00060
O14 -0.00037 0.00057 0.00055
O15 0.00347 -0.00352 -0.00129
O16 0.08549 -0.02858 -0.03737
O17 -0.00247 0.00303 -0.00090
O18 -0.00034 0.00279 0.00640
O19 -0.00414 -0.00332 0.00234
O20 0.00720 -0.00653 0.00026
O21 -0.00211 0.00095 0.00117
O22 -0.00666 0.00632 0.01423
O23 0.00412 0.00020 0.00879
O24 -0.00383 -0.00074 0.00008
Sb1 -0.00593 0.00268 0.00424
Sb2 -0.01999 0.00601 -0.01233
Sb3 0.00910 0.00494 0.00545
Sb4 -0.01292 -0.01928 0.01018
Sb5 -0.00197 0.01707 0.00218
Lu1 0.01023 -0.00863 0.01288
Lu2 0.01747 -0.01197 0.01284
Lu3 0.00371 -0.00073 -0.00582

O7 moved by -0.01500 0.00001 -0.00001
B1 0.00859 -0.00589 -0.00323
B2 0.01398 0.00317 -0.00448
B3 -0.00342 0.00613 0.00112
B4 -0.36504 0.19180 -0.04161
B5 -0.00422 -0.00106 0.00336
B6 0.00137 -0.00613 0.00180
B7 0.00796 -0.00161 -0.00690
B8 -0.00438 0.00124 0.00428
O1 -0.00671 0.00404 -0.00307
O2 0.00562 0.00615 -0.00856
O3 0.00414 0.00195 -0.00469
O4 -0.00033 0.00465 0.00170
O5 0.00083 -0.00018 0.00195
O6 -0.00007 -0.00679 -0.00163
O7 0.50215 -0.28174 0.09961
O8 -0.00097 -0.00794 0.00166
O9 -0.01286 -0.01338 -0.00052
O10 -0.01107 0.00309 0.00925
O11 -0.00788 0.00511 0.00114
O12 -0.01803 0.04912 -0.04465
O13 -0.03338 0.00188 -0.00805
O14 0.00624 -0.00284 0.00221
O15 0.00309 0.01040 -0.00077
O16 -0.08399 0.03017 0.03595
O17 -0.00323 0.00405 0.00367
O18 0.00317 -0.00625 -0.00116
O19 -0.01146 -0.00332 0.00492
O20 -0.00770 0.00877 0.00085
O21 0.00223 0.00000 -0.00217
O22 0.00104 -0.00902 -0.00514
O23 -0.00484 -0.00092 -0.00907
O24 0.00446 -0.00507 0.00519
Sb1 0.00354 -0.00848 -0.00395
Sb2 0.01727 -0.00455 0.01216
Sb3 -0.00945 -0.00062 0.00115
Sb4 0.02763 0.01572 -0.01478
Sb5 0.00744 -0.01391 -0.00840
Lu1 -0.01064 0.01284 -0.00906
Lu2 -0.01988 0.01155 -0.01582
Lu3 -0.00123 0.00786 0.00580

O7 moved by 0.00460 0.01428 0.00000
B1 0.00669 -0.00750 -0.00453
B2 -0.00398 0.01228 -0.00288
B3 -0.00156 -0.00296 0.00251
B4 -0.06118 0.12332 -0.01556
B5 -0.00250 -0.00587 0.00644
B6 0.00265 -0.01284 0.00635
B7 0.00581 -0.00123 -0.00530
B8 0.00211 -0.00043 -0.00302
O1 -0.00439 0.00707 -0.00807
O2 0.00948 0.00328 -0.00493
O3 0.00566 0.00281 -0.00686
O4 -0.00315 -0.00234 -0.00234
O5 -0.00139 0.00049 -0.00068
O6 0.00017 0.00244 -0.00297
O7 0.11039 -0.16527 0.05517
O8 0.00639 0.00170 0.00338
O9 0.01643 0.00509 0.00157
O10 0.00063 -0.00324 0.00219
O11 -0.00614 0.00470 0.00265
O12 -0.05128 0.02914 -0.04579
O13 -0.01198 -0.00363 -0.00082
O14 0.00343 0.00277 -0.00017
O15 0.00032 0.01752 -0.00225
O16 -0.00781 -0.02171 0.00328
O17 -0.00250 0.00285 0.00133
O18 0.00085 -0.00401 0.00032
O19 -0.00733 -0.00317 0.00435
O20 -0.00315 0.00605 0.00092
O21 -0.00013 0.00294 -0.00346
O22 -0.00104 -0.00251 0.01348
O23 -0.00565 0.01071 0.00297
O24 0.00422 0.00137 -0.00566
Sb1 -0.00191 -0.00069 0.00057
Sb2 0.01199 -0.00524 0.00897
Sb3 0.00023 -0.00430 -0.00186
Sb4 0.00175 0.00342 -0.00165
Sb5 0.00543 -0.00144 -0.00419
Lu1 -0.01140 -0.00752 0.02115
Lu2 -0.00364 0.01936 -0.01258
Lu3 -0.00253 -0.00337 -0.00202

O7 moved by -0.00460 -0.01428 0.00000
B1 -0.00497 0.00405 0.00185
B2 0.00388 -0.00923 -0.00011
B3 0.00086 0.00754 -0.00209
B4 0.06050 -0.12714 0.01620
B5 0.00045 0.00197 -0.00371
B6 -0.00290 0.00914 -0.00187
B7 0.00546 -0.00218 -0.00395
B8 -0.00355 -0.00785 0.00371
O1 -0.00058 -0.00354 0.00340
O2 0.00129 0.01092 -0.01061
O3 0.00011 -0.00457 0.00149
O4 0.00143 0.00900 -0.00021
O5 0.00229 -0.00384 0.00054
O6 -0.00607 -0.01352 0.00353
O7 -0.10737 0.17157 -0.05337
O8 -0.00353 -0.00449 0.00453
O9 -0.01551 -0.00866 -0.00257
O10 -0.00381 0.00585 0.00466
O11 0.00068 -0.00195 0.00000
O12 0.05454 -0.03345 0.04536
O13 -0.00877 0.00692 -0.00682
O14 0.00238 -0.00499 0.00298
O15 0.00640 -0.01094 0.00025
O16 0.01219 0.02183 -0.00595
O17 -0.00319 0.00422 0.00140
O18 0.00195 0.00061 0.00493
O19 -0.00822 -0.00351 0.00284
O20 0.00277 -0.00396 0.00009
O21 0.00023 -0.00197 0.00244
O22 -0.00452 -0.00016 -0.00421
O23 0.00501 -0.01178 -0.00357
O24 -0.00373 -0.00719 0.01103
Sb1 -0.00041 -0.00517 -0.00035
Sb2 -0.01478 0.00673 -0.00928
Sb3 -0.00069 0.00893 0.00865
Sb4 0.01305 -0.00747 -0.00273
Sb5 0.00003 0.00495 -0.00194
Lu1 0.01088 0.01174 -0.01716
Lu2 0.00121 -0.01888 0.00871
Lu3 0.00497 0.01049 0.00196

O7 moved by 0.00447 0.00334 0.01392
B1 -0.00251 -0.00102 0.00456
B2 -0.00327 -0.00057 0.00859
B3 -0.00114 0.00355 0.00616
B4 0.10611 -0.04198 0.08379
B5 0.00023 0.00211 -0.00628
B6 0.00005 -0.00218 -0.00274
B7 0.00975 -0.00269 -0.00957
B8 0.00712 -0.00936 -0.01252
O1 -0.00206 -0.00018 0.00199
O2 0.00800 0.00437 -0.00154
O3 0.00083 -0.00363 0.00249
O4 -0.00447 0.00335 0.00633
O5 -0.00166 -0.00070 -0.00434
O6 0.00001 -0.00007 -0.00517
O7 -0.17462 0.10647 -0.16704
O8 0.00334 -0.00205 0.00157
O9 0.00552 0.00372 -0.00557
O10 -0.00329 0.00105 -0.00097
O11 -0.00099 0.00054 -0.00050
O12 0.04049 -0.05763 0.02413
O13 0.00204 0.00335 -0.00607
O14 0.00187 0.00002 -0.00208
O15 0.00365 -0.00165 -0.00573
O16 -0.00764 -0.00367 -0.01974
O17 -0.00407 0.00458 0.00238
O18 -0.00111 0.00364 0.00782
O19 -0.00811 -0.00422 0.00686
O20 0.00520 -0.00452 0.00466
O21 0.00111 -0.00186 0.00393
O22 -0.00119 0.01270 0.02858
O23 0.00056 0.01046 0.02007
O24 -0.00514 -0.00923 0.01108
Sb1 -0.00130 -0.00259 0.00109
Sb2 -0.01445 0.00306 -0.01041
Sb3 0.00288 -0.01048 -0.00019
Sb4 0.00612 -0.00058 -0.00077
Sb5 0.00299 0.00422 -0.00151
Lu1 0.01336 0.01107 -0.00154
Lu2 0.01654 -0.01654 0.04115
Lu3 -0.00075 -0.00085 -0.00294

O7 moved by -0.00447 -0.00334 -0.01392
B1 0.00427 -0.00239 -0.00724
B2 0.00314 0.00337 -0.01146
B3 0.00046 0.00096 -0.00579
B4 -0.10520 0.04059 -0.08113
B5 -0.00225 -0.00599 0.00894
B6 -0.00034 -0.00143 0.00710
B7 0.00147 -0.00072 0.00031
B8 -0.00844 0.00099 0.01307
O1 -0.00293 0.00364 -0.00656
O2 0.00275 0.00982 -0.01391
O3 0.00491 0.00187 -0.00784
O4 0.00279 0.00326 -0.00900
O5 0.00259 -0.00261 0.00424
O6 -0.00598 -0.01110 0.00579
O7 0.17372 -0.10104 0.16329
O8 -0.00032 -0.00066 0.00636
O9 -0.00505 -0.00745 0.00444
O10 0.00005 0.00161 0.00783
O11 -0.00450 0.00220 0.00314
O12 -0.03655 0.05419 -0.02370
O13 -0.02250 0.00000 -0.00163
O14 0.00395 -0.00225 0.00486
O15 0.00295 0.00838 0.00361
O16 0.01220 0.00379 0.01693
O17 -0.00161 0.00249 0.00036
O18 0.00389 -0.00694 -0.00250
O19 -0.00742 -0.00245 0.00030
O20 -0.00540 0.00639 -0.00361
O21 -0.00101 0.00279 -0.00490
O22 -0.00427 -0.01499 -0.01879
O23 -0.00115 -0.01152 -0.02060
O24 0.00554 0.00334 -0.00574
Sb1 -0.00100 -0.00329 -0.00091
Sb2 0.01159 -0.00151 0.01005
Sb3 -0.00339 0.01503 0.00666
Sb4 0.00856 -0.00349 -0.00349
Sb5 0.00245 -0.00060 -0.00455
Lu1 -0.01381 -0.00684 0.00519
Lu2 -0.01734 0.01463 -0.04211
Lu3 0.00316 0.00793 0.00301

O8 moved by 0.01500 -0.00001 0.00001
B1 -0.00278 -0.00067 0.00183
B2 -0.00305 0.00658 -0.00322
B3 0.08121 -0.04979 -0.00401
B4 0.00515 -0.00508 -0.00005
B5 0.00298 -0.00186 0.00003
B6 -0.00277 0.00143 0.00327
B7 -0.00623 0.00614 -0.00194
B8 0.00130 -0.00315 -0.00133
O1 -0.00115 0.00064 -0.00270
O2 -0.00097 0.00558 -0.00555
O3 0.00045 0.00409 -0.00115
O4 0.00783 0.00693 -0.00699
O5 0.01019 -0.00199 0.00070
O6 -0.00267 -0.03992 -0.02547
O7 0.00377 0.00651 0.00078
O8 -0.08855 0.10685 0.05317
O9 0.00293 -0.00560 0.00008
O10 -0.00084 -0.00323 0.00114
O11 0.00000 0.00132 0.00089
O12 -0.00078 -0.00225 -0.00041
O13 -0.00511 -0.00198 -0.00634
O14 -0.02339 -0.00923 0.00550
O15 0.00838 0.00094 -0.00142
O16 -0.00520 0.00296 0.00463
O17 0.00375 -0.00867 0.00496
O18 0.00112 -0.00158 0.00338
O19 -0.00692 -0.00682 0.00414
O20 0.00107 0.00020 -0.00150
O21 -0.00192 0.00096 -0.00181
O22 -0.00351 -0.00129 0.00545
O23 0.00222 -0.00805 -0.00791
O24 -0.00757 0.00023 0.00845
Sb1 0.00150 0.00106 -0.00458
Sb2 -0.00086 -0.00087 0.00088
Sb3 -0.01089 0.00187 0.01304
Sb4 0.04533 -0.01579 -0.03216
Sb5 0.00604 0.00123 -0.00278
Lu1 -0.00345 0.00770 0.00297
Lu2 -0.00640 -0.00190 -0.00227
Lu3 -0.00023 0.00651 -0.00169

O8 moved by -0.01500 0.00001 -0.00001
B1 0.00460 -0.00279 -0.00450
B2 0.00291 -0.00371 0.00030
B3 -0.08306 0.05481 0.00400
B4 -0.00472 0.00320 0.00094
B5 -0.00504 -0.00200 0.00268
B6 0.00251 -0.00516 0.00116
B7 0.01748 -0.00955 -0.00730
B8 -0.00272 -0.00513 0.00199
O1 -0.00386 0.00289 -0.00193
O2 0.01182 0.00861 -0.00994
O3 0.00534 -0.00589 -0.00426
O4 -0.00950 -0.00022 0.00436
O5 -0.00935 -0.00139 -0.00078
O6 -0.00369 0.02860 0.02588
O7 -0.00118 -0.00232 0.00054
O8 0.09280 -0.11099 -0.04402
O9 -0.00243 0.00193 -0.00112
O10 -0.00231 0.00585 0.00573
O11 -0.00552 0.00141 0.00176
O12 0.00467 -0.00185 0.00037
O13 -0.01576 0.00545 -0.00118
O14 0.02897 0.00788 -0.00316
O15 -0.00168 0.00581 -0.00061
O16 0.00879 -0.00252 -0.00707
O17 -0.00954 0.01576 -0.00253
O18 0.00170 -0.00182 0.00184
O19 -0.00864 0.00019 0.00301
O20 -0.00145 0.00188 0.00259
O21 0.00205 -0.00003 0.00079
O22 -0.00205 -0.00130 0.00377
O23 -0.00291 0.00702 0.00737
O24 0.00815 -0.00605 -0.00300
Sb1 -0.00389 -0.00699 0.00492
Sb2 -0.00183 0.00235 -0.00107
Sb3 0.01057 0.00281 -0.00636
Sb4 -0.02998 0.01203 0.02729
Sb5 -0.00073 0.00219 -0.00338
Lu1 0.00289 -0.00370 0.00093
Lu2 0.00373 0.00220 -0.00176
Lu3 0.00284 0.00057 0.00177

O8 moved by 0.00460 0.01428 0.00000
B1 0.00202 -0.00116 -0.00171
B2 0.00252 -0.00694 0.00256
B3 -0.02525 0.27708 0.00112
B4 -0.01296 -0.00910 0.01236
B5 -0.00296 0.00517 -0.00352
B6 0.00076 0.00040 -0.00128
B7 0.00880 -0.00506 -0.00246
B8 -0.00209 -0.00698 0.00215
O1 -0.00429 0.00163 -0.00042
O2 0.00520 0.00762 -0.01043
O3 0.00405 -0.00193 -0.00041
O4 -0.00167 0.00562 -0.00110
O5 0.00048 -0.00380 0.00170
O6 -0.04283 0.03513 0.04665
O7 0.00829 0.00451 -0.00225
O8 0.07198 -0.47351 -0.04264
O9 -0.00306 0.00528 -0.00052
O10 -0.00269 0.00084 0.00210
O11 -0.00158 0.00256 0.00171
O12 0.00425 0.00274 -0.00459
O13 -0.01711 0.00598 -0.00520
O14 -0.01397 0.08391 -0.05459
O15 0.00138 0.00002 -0.00154
O16 0.00942 0.04208 0.01208
O17 -0.00194 0.00851 0.00789
O18 0.00216 -0.00096 -0.00022
O19 -0.00710 0.00014 0.00213
O20 -0.00339 -0.00111 0.00066
O21 0.00204 -0.00303 0.00123
O22 -0.00178 0.00240 0.00328
O23 -0.00115 -0.00393 -0.00017
O24 0.00541 -0.00775 0.00990
Sb1 0.00235 0.00256 0.00171
Sb2 -0.00067 -0.00080 0.00206
Sb3 0.01002 0.02263 -0.00238
Sb4 0.00490 0.02920 0.02168
Sb5 -0.01240 -0.01009 0.00043
Lu1 -0.00017 -0.01119 -0.00194
Lu2 -0.00302 0.00213 -0.00439
Lu3 0.01603 -0.00074 0.00839

O8 moved by -0.00460 -0.01428 0.00000
B1 -0.00017 -0.00234 -0.00098
B2 -0.00269 0.00996 -0.00556
B3 0.03367 -0.30169 -0.00203
B4 0.01331 0.00725 -0.01142
B5 0.00094 -0.00916 0.00628
B6 -0.00099 -0.00424 0.00573
B7 0.00231 0.00179 -0.00690
B8 0.00069 -0.00122 -0.00156
O1 -0.00073 0.00193 -0.00424
O2 0.00559 0.00648 -0.00507
O3 0.00174 0.00027 -0.00499
O4 -0.00004 0.00092 -0.00148
O5 0.00046 0.00055 -0.00189
O6 0.03791 -0.04671 -0.04699
O7 -0.00559 -0.00041 0.00361
O8 -0.07958 0.50066 0.04923
O9 0.00364 -0.00907 -0.00054
O10 -0.00050 0.00175 0.00471
O11 -0.00400 0.00026 0.00091
O12 -0.00038 -0.00686 0.00451
O13 -0.00359 -0.00274 -0.00234
O14 0.02058 -0.08808 0.05889
O15 0.00521 0.00686 -0.00055
O16 -0.00575 -0.04038 -0.01392
O17 -0.00373 -0.00170 -0.00530
O18 0.00066 -0.00247 0.00551
O19 -0.00847 -0.00690 0.00515
O20 0.00296 0.00334 0.00043
O21 -0.00195 0.00403 -0.00226
O22 -0.00376 -0.00508 0.00599
O23 0.00046 0.00313 -0.00021
O24 -0.00497 0.00199 -0.00461
Sb1 -0.00456 -0.00837 -0.00137
Sb2 -0.00198 0.00220 -0.00221
Sb3 -0.01049 -0.01833 0.00907
Sb4 0.00950 -0.03251 -0.02477
Sb5 0.01817 0.01339 -0.00671
Lu1 -0.00043 0.01538 0.00596
Lu2 0.00031 -0.00177 0.00036
Lu3 -0.01378 0.00787 -0.00844

O8 moved by 0.00447 0.00334 0.01392
B1 0.00190 -0.00339 0.00738
B2 0.00031 -0.00433 0.00622
B3 0.01124 0.05136 0.07883
B4 -0.00819 -0.00201 0.00993
B5 -0.00109 0.00651 -0.00883
B6 0.00271 -0.00313 -0.00276
B7 0.01080 -0.00491 -0.00725
B8 0.00199 -0.00036 -0.00558
O1 -0.00433 0.00269 0.00055
O2 0.00452 0.00258 0.00044
O3 0.00202 0.00122 0.00425
O4 -0.00692 0.00030 0.00421
O5 0.00139 0.00436 -0.00588
O6 -0.04288 0.05110 0.03090
O7 0.00558 0.00235 -0.00278
O8 0.04503 -0.15340 -0.22702
O9 -0.00042 0.00137 -0.00362
O10 -0.00251 -0.00293 -0.00137
O11 -0.00404 0.00374 -0.00154
O12 0.00373 0.00071 -0.00521
O13 -0.01905 0.00418 -0.01415
O14 -0.00260 -0.03082 -0.01230
O15 0.00500 0.00121 -0.00563
O16 0.00879 0.01877 -0.00495
O17 0.00400 0.00964 0.02911
O18 0.00121 -0.00326 0.00358
O19 -0.00859 -0.00366 0.00639
O20 -0.00381 0.00101 0.00216
O21 0.00248 -0.00279 0.00338
O22 -0.00346 -0.00068 0.00790
O23 -0.00271 0.00423 0.00813
O24 0.00734 -0.00884 0.01375
Sb1 -0.00958 0.00725 -0.01464
Sb2 0.00023 0.00003 0.00043
Sb3 0.01468 0.01198 -0.00632
Sb4 -0.01328 0.04429 0.11858
Sb5 0.00416 -0.00423 -0.00204
Lu1 -0.00140 -0.00745 -0.00022
Lu2 -0.00417 0.00071 -0.00347
Lu3 -0.00006 0.00463 -0.00055

O8 moved by -0.00447 -0.00334 -0.01392
B1 -0.00006 -0.00007 -0.01016
B2 -0.00043 0.00713 -0.00914
B3 -0.01202 -0.04584 -0.07801
B4 0.00840 0.00020 -0.00888
B5 -0.00094 -0.01021 0.01140
B6 -0.00290 -0.00064 0.00720
B7 0.00057 0.00141 -0.00206
B8 -0.00349 -0.00795 0.00625
O1 -0.00070 0.00086 -0.00520
O2 0.00634 0.01170 -0.01615
O3 0.00377 -0.00300 -0.00957
O4 0.00510 0.00628 -0.00676
O5 -0.00056 -0.00774 0.00580
O6 0.03773 -0.06296 -0.03026
O7 -0.00301 0.00169 0.00408
O8 -0.03974 0.14384 0.22671
O9 0.00089 -0.00500 0.00260
O10 -0.00063 0.00564 0.00826
O11 -0.00147 -0.00094 0.00420
O12 0.00020 -0.00479 0.00510
O13 -0.00191 -0.00081 0.00644
O14 0.00826 0.02934 0.01432
O15 0.00156 0.00560 0.00356
O16 -0.00499 -0.01776 0.00249
O17 -0.00975 -0.00244 -0.02652
O18 0.00162 -0.00013 0.00164
O19 -0.00697 -0.00291 0.00079
O20 0.00339 0.00110 -0.00110
O21 -0.00231 0.00365 -0.00436
O22 -0.00206 -0.00191 0.00131
O23 0.00198 -0.00507 -0.00849
O24 -0.00670 0.00299 -0.00801
Sb1 0.00720 -0.01323 0.01490
Sb2 -0.00291 0.00144 -0.00061
Sb3 -0.01491 -0.00739 0.01278
Sb4 0.02533 -0.04298 -0.11474
Sb5 0.00108 0.00742 -0.00408
Lu1 0.00086 0.01143 0.00413
Lu2 0.00147 -0.00036 -0.00052
Lu3 0.00269 0.00240 0.00068

O9 moved by 0.01500 -0.00001 0.00001
B1 0.00286 -0.00843 -0.00048
B2 0.12322 -0.11367 -0.01463
B3 -0.00197 0.00979 -0.00081
B4 -0.01023 0.00252 0.00181
B5 -0.00619 0.00214 0.00180
B6 0.00087 -0.00220 -0.00008
B7 0.01041 -0.00089 -0.00966
B8 -0.00326 -0.00251 0.00387
O1 -0.00694 0.00147 -0.00087
O2 0.00952 0.00836 -0.01100
O3 0.00571 -0.00238 -0.00494
O4 -0.00431 0.00747 0.00249
O5 -0.00152 0.00009 -0.00161
O6 -0.00088 -0.01515 0.00375
O7 0.01438 0.01440 -0.00086
O8 0.00418 -0.00576 0.00343
O9 -0.15487 0.18146 0.02007
O10 -0.01331 -0.03172 -0.02637
O11 0.00201 0.00488 0.00210
O12 0.00868 -0.00265 0.00164
O13 -0.02079 -0.03781 0.01137
O14 0.01204 -0.01111 -0.00321
O15 0.00019 0.00702 0.00106
O16 0.00724 -0.00096 -0.00363
O17 -0.00412 0.00276 -0.00007
O18 0.00359 -0.00320 -0.00012
O19 -0.00346 -0.00168 0.01386
O20 -0.00049 0.00031 0.00311
O21 0.00388 -0.00598 0.00114
O22 -0.00040 -0.00019 -0.00296
O23 -0.00151 0.00061 0.00139
O24 0.00236 -0.00472 0.00395
Sb1 -0.00730 0.00406 0.00545
Sb2 -0.00984 0.00120 0.00367
Sb3 0.00390 0.00227 0.00145
Sb4 -0.00312 0.00242 -0.00325
Sb5 -0.00711 0.00034 -0.00515
Lu1 0.01912 -0.00128 0.00822
Lu2 0.00838 -0.00397 -0.00231
Lu3 0.01909 0.00269 -0.00361

O9 moved by -0.01500 0.00001 -0.00001
B1 -0.00100 0.00491 -0.00225
B2 -0.12445 0.11249 0.01096
B3 0.00125 -0.00527 0.00124
B4 0.01062 -0.00439 -0.00097
B5 0.00412 -0.00603 0.00092
B6 -0.00110 -0.00159 0.00455
B7 0.00084 -0.00248 0.00039
B8 0.00184 -0.00573 -0.00323
O1 0.00195 0.00210 -0.00378
O2 0.00127 0.00580 -0.00450
O3 0.00010 0.00069 -0.00045
O4 0.00258 -0.00090 -0.00508
O5 0.00244 -0.00341 0.00148
O6 -0.00502 0.00416 -0.00329
O7 -0.01202 -0.01064 0.00224
O8 -0.00119 0.00302 0.00446
O9 0.15792 -0.18126 -0.01959
O10 0.00961 0.03461 0.03343
O11 -0.00743 -0.00199 0.00055
O12 -0.00484 -0.00148 -0.00170
O13 -0.00054 0.04122 -0.01908
O14 -0.00630 0.00907 0.00609
O15 0.00640 -0.00021 -0.00312
O16 -0.00367 0.00131 0.00125
O17 -0.00154 0.00428 0.00284
O18 -0.00074 -0.00023 0.00533
O19 -0.01207 -0.00498 -0.00652
O20 0.00008 0.00182 -0.00206
O21 -0.00382 0.00694 -0.00221
O22 -0.00513 -0.00247 0.01226
O23 0.00081 -0.00150 -0.00182
O24 -0.00186 -0.00110 0.00133
Sb1 0.00499 -0.01005 -0.00533
Sb2 0.00716 0.00025 -0.00378
Sb3 -0.00433 0.00225 0.00522
Sb4 0.01814 -0.00621 -0.00120
Sb5 0.01259 0.00302 -0.00106
Lu1 -0.02005 0.00537 -0.00530
Lu2 -0.01114 0.00427 -0.00169
Lu3 -0.01648 0.00436 0.00347

O9 moved by 0.00460 0.01428 0.00000
B1 -0.01122 -0.01400 0.00597
B2 -0.07265 0.31078 0.03682
B3 0.00352 -0.00777 0.00048
B4 -0.00534 0.00664 -0.00271
B5 0.00243 -0.00651 0.00334
B6 -0.00021 -0.00435 0.00355
B7 0.00293 0.00398 -0.00976
B8 0.00053 0.00138 -0.00188
O1 -0.00263 0.00114 -0.00490
O2 0.00130 0.00563 -0.00527
O3 0.00194 0.00275 -0.00173
O4 0.00140 0.00197 0.00111
O5 0.00261 0.00386 -0.00537
O6 -0.01003 0.00410 -0.00503
O7 0.01633 0.00913 0.00155
O8 -0.00124 0.00558 0.00619
O9 0.11734 -0.46156 -0.09598
O10 -0.03334 0.05022 0.05976
O11 0.00554 0.00390 0.00103
O12 0.00343 -0.00476 0.00244
O13 -0.04592 0.06025 -0.03256
O14 -0.00625 0.00543 0.00208
O15 0.01116 0.02819 0.00353
O16 0.00295 -0.00329 -0.00184
O17 0.00047 0.00113 0.00572
O18 -0.00142 -0.00376 0.00582
O19 -0.00280 -0.00808 0.01250
O20 0.00105 0.00467 0.00013
O21 0.00096 0.00604 0.00425
O22 -0.00274 -0.00634 0.00229
O23 -0.00037 0.00086 -0.00177
O24 -0.00484 -0.00007 -0.00016
Sb1 0.00246 -0.02173 -0.00870
Sb2 -0.00352 0.00269 0.00146
Sb3 0.00007 -0.00550 0.00644
Sb4 0.02532 -0.00602 0.00187
Sb5 0.00024 0.00285 -0.00732
Lu1 0.00464 0.02431 0.01233
Lu2 -0.00991 -0.01163 0.00355
Lu3 0.00577 0.01791 0.00078

O9 moved by -0.00460 -0.01428 0.00000
B1 0.01287 0.01036 -0.00864
B2 0.08626 -0.33180 -0.04416
B3 -0.00425 0.01239 -0.00005
B4 0.00564 -0.00857 0.00361
B5 -0.00454 0.00269 -0.00067
B6 -0.00001 0.00064 0.00083
B7 0.00839 -0.00743 0.00048
B8 -0.00199 -0.00964 0.00256
O1 -0.00244 0.00236 0.00032
O2 0.00958 0.00854 -0.01029
O3 0.00386 -0.00451 -0.00364
O4 -0.00314 0.00474 -0.00366
O5 -0.00168 -0.00711 0.00518
O6 0.00405 -0.01517 0.00547
O7 -0.01403 -0.00513 -0.00023
O8 0.00428 -0.00838 0.00167
O9 -0.13191 0.48213 0.09895
O10 0.03091 -0.04774 -0.05375
O11 -0.01088 -0.00109 0.00164
O12 0.00053 0.00067 -0.00251
O13 0.02626 -0.05792 0.02549
O14 0.01203 -0.00770 0.00072
O15 -0.00443 -0.02077 -0.00539
O16 0.00066 0.00368 -0.00060
O17 -0.00620 0.00596 -0.00299
O18 0.00420 0.00035 -0.00053
O19 -0.01282 0.00138 -0.00531
O20 -0.00146 -0.00257 0.00097
O21 -0.00081 -0.00517 -0.00525
O22 -0.00279 0.00374 0.00690
O23 -0.00033 -0.00176 0.00136
O24 0.00544 -0.00579 0.00551
Sb1 -0.00478 0.01592 0.00893
Sb2 0.00083 -0.00122 -0.00165
Sb3 -0.00046 0.00998 0.00025
Sb4 -0.01065 0.00221 -0.00637
Sb5 0.00524 0.00057 0.00111
Lu1 -0.00527 -0.02012 -0.00859
Lu2 0.00727 0.01187 -0.00760
Lu3 -0.00348 -0.01057 -0.00005

O9 moved by 0.00447 0.00334 0.01392
B1 -0.00321 -0.00461 0.00903
B2 -0.00498 0.09820 0.09442
B3 -0.00171 -0.00026 0.00965
B4 -0.00447 0.00020 0.00417
B5 0.00204 -0.00249 -0.00098
B6 -0.00130 0.00210 -0.00451
B7 0.00654 0.00500 -0.01885
B8 0.00336 -0.00351 -0.00831
O1 -0.00686 -0.00241 0.00727
O2 -0.00028 0.00436 -0.00109
O3 0.00122 0.00218 0.00124
O4 -0.00046 0.00902 0.00856
O5 0.00084 -0.00055 -0.00474
O6 -0.00047 -0.01252 -0.00310
O7 0.00787 0.00855 -0.00491
O8 0.00201 -0.00086 0.00112
O9 0.01361 -0.17312 -0.22878
O10 -0.04134 0.08155 0.05152
O11 0.00064 0.00303 -0.00150
O12 0.00673 -0.00113 -0.00224
O13 -0.00626 -0.03259 -0.01464
O14 -0.00364 0.00379 -0.00472
O15 0.00868 0.01709 -0.00365
O16 0.00533 -0.00063 -0.00424
O17 -0.00017 0.00161 0.00822
O18 -0.00353 -0.00049 0.01030
O19 0.00604 -0.00489 0.02277
O20 0.00019 0.00110 0.00563
O21 0.00793 0.00334 0.01568
O22 -0.01054 -0.00466 0.01465
O23 0.00045 -0.00150 0.00202
O24 0.00012 -0.00430 0.00480
Sb1 0.00367 -0.01875 -0.00783
Sb2 0.00195 0.00103 -0.00220
Sb3 0.00068 0.00166 0.00299
Sb4 0.00218 -0.00144 -0.00392
Sb5 -0.00254 -0.00093 -0.00429
Lu1 0.00608 0.01262 0.02689
Lu2 0.00313 0.00116 -0.00220
Lu3 0.00044 0.01408 0.02577

O9 moved by -0.00447 -0.00334 -0.01392
B1 0.00499 0.00125 -0.01165
B2 0.00513 -0.09494 -0.09608
B3 0.00100 0.00470 -0.00916
B4 0.00476 -0.00197 -0.00339
B5 -0.00397 -0.00160 0.00371
B6 0.00106 -0.00593 0.00901
B7 0.00468 -0.00828 0.00953
B8 -0.00478 -0.00471 0.00893
O1 0.00195 0.00601 -0.01198
O2 0.01110 0.00977 -0.01438
O3 0.00450 -0.00393 -0.00660
O4 -0.00127 -0.00253 -0.01112
O5 0.00008 -0.00281 0.00461
O6 -0.00538 0.00147 0.00364
O7 -0.00521 -0.00449 0.00635
O8 0.00097 -0.00181 0.00679
O9 -0.01071 0.16739 0.22796
O10 0.03915 -0.08004 -0.04501
O11 -0.00619 -0.00026 0.00410
O12 -0.00292 -0.00303 0.00227
O13 -0.01497 0.03684 0.00639
O14 0.00929 -0.00591 0.00742
O15 -0.00194 -0.01000 0.00151
O16 -0.00178 0.00094 0.00183
O17 -0.00545 0.00537 -0.00544
O18 0.00621 -0.00292 -0.00490
O19 -0.02121 -0.00177 -0.01519
O20 -0.00059 0.00108 -0.00462
O21 -0.00789 -0.00213 -0.01676
O22 0.00490 0.00191 -0.00537
O23 -0.00115 0.00064 -0.00246
O24 0.00029 -0.00142 0.00039
Sb1 -0.00588 0.01268 0.00789
Sb2 -0.00449 0.00042 0.00185
Sb3 -0.00112 0.00286 0.00362
Sb4 0.01311 -0.00245 -0.00039
Sb5 0.00800 0.00428 -0.00178
Lu1 -0.00934 -0.00880 -0.02724
Lu2 -0.00605 -0.00098 -0.00162
Lu3 0.00109 -0.00491 -0.02266

O10 moved by 0.01500 -0.00001 0.00001
B1 0.00443 -0.00172 -0.00421
B2 0.07517 -0.01291 -0.01097
B3 -0.00274 0.00425 0.00160
B4 -0.00609 0.00336 -0.00121
B5 -0.01147 0.00213 0.00769
B6 -0.00010 -0.00115 0.00120
B7 0.01662 -0.00522 -0.01131
B8 -0.00537 -0.00712 0.00656
O1 -0.00985 -0.00075 0.00038
O2 0.01096 0.00326 -0.01143
O3 0.01271 -0.00353 -0.01408
O4 0.00923 0.00975 0.01539
O5 -0.00662 -0.00236 0.00194
O6 -0.00173 -0.01042 -0.00206
O7 0.01075 0.00127 -0.00393
O8 0.00223 -0.00279 0.00304
O9 -0.01090 -0.03201 -0.03312
O10 -0.09655 0.07770 0.03568
O11 -0.00403 0.00209 0.00626
O12 0.01171 -0.00496 0.00250
O13 -0.03603 0.00158 0.00426
O14 0.00409 -0.00204 0.00090
O15 0.00146 0.00232 0.00017
O16 0.00559 -0.00035 -0.00161
O17 -0.00983 0.01028 -0.00145
O18 0.00333 -0.00403 -0.00050
O19 -0.01181 -0.00395 0.00467
O20 -0.00030 0.00123 0.00182
O21 0.00559 -0.00356 0.00217
O22 0.00048 -0.00106 0.00092
O23 -0.00042 -0.00012 0.00039
O24 0.00085 -0.00290 -0.00098
Sb1 0.02945 -0.03094 0.00044
Sb2 -0.00588 0.00656 -0.00084
Sb3 -0.00388 -0.00228 0.00292
Sb4 0.00880 -0.00192 -0.00234
Sb5 0.00348 0.00249 -0.00509
Lu1 0.00887 0.00409 -0.00216
Lu2 0.00012 -0.00082 0.00177
Lu3 -0.00237 0.00658 0.00469

O10 moved by -0.01500 0.00001 -0.00001
B1 -0.00261 -0.00173 0.00144
B2 -0.07496 0.01563 0.00584
B3 0.00205 0.00032 -0.00121
B4 0.00648 -0.00527 0.00207
B5 0.00944 -0.00603 -0.00496
B6 -0.00013 -0.00263 0.00328
B7 -0.00545 0.00180 0.00209
B8 0.00392 -0.00122 -0.00588
O1 0.00485 0.00420 -0.00496
O2 -0.00007 0.01068 -0.00419
O3 -0.00676 0.00210 0.00863
O4 -0.01118 -0.00320 -0.01834
O5 0.00752 -0.00102 -0.00203
O6 -0.00417 -0.00059 0.00265
O7 -0.00841 0.00277 0.00546
O8 0.00075 -0.00001 0.00486
O9 0.01201 0.02812 0.03189
O10 0.09483 -0.07591 -0.02465
O11 -0.00148 0.00073 -0.00357
O12 -0.00786 0.00080 -0.00252
O13 0.01511 0.00189 -0.01279
O14 0.00177 -0.00021 0.00189
O15 0.00514 0.00449 -0.00222
O16 -0.00205 0.00071 -0.00074
O17 0.00417 -0.00325 0.00406
O18 -0.00053 0.00060 0.00578
O19 -0.00376 -0.00271 0.00247
O20 -0.00010 0.00091 -0.00077
O21 -0.00553 0.00454 -0.00328
O22 -0.00600 -0.00157 0.00827
O23 -0.00027 -0.00079 -0.00084
O24 -0.00036 -0.00290 0.00621
Sb1 -0.03210 0.02500 -0.00056
Sb2 0.00314 -0.00514 0.00076
Sb3 0.00349 0.00685 0.00375
Sb4 0.00629 -0.00186 -0.00212
Sb5 0.00200 0.00085 -0.00107
Lu1 -0.01104 0.00136 0.00564
Lu2 -0.00297 0.00110 -0.00576
Lu3 0.00479 0.00059 -0.00454

O10 moved by 0.00460 0.01428 0.00000
B1 -0.00136 -0.00618 0.00343
B2 0.01112 0.08398 0.02640
B3 0.00255 -0.00340 0.00230
B4 0.00110 0.00215 -0.00270
B5 0.00600 -0.00287 -0.00203
B6 0.00113 -0.00772 0.00691
B7 0.00024 0.00529 -0.00812
B8 0.00272 0.00128 -0.00878
O1 -0.00243 0.01655 -0.01732
O2 -0.00910 -0.00772 0.00369
O3 0.01078 0.02594 0.00074
O4 0.00653 -0.00144 0.00365
O5 0.00420 0.00279 -0.00283
O6 -0.00484 0.00008 0.00026
O7 0.00257 -0.00220 0.00045
O8 -0.00257 -0.00086 0.00046
O9 -0.03520 0.04811 0.06879
O10 0.04122 -0.24626 -0.08707
O11 -0.00118 0.00547 0.00215
O12 0.00340 -0.00584 0.00360
O13 -0.01720 -0.01520 -0.02588
O14 0.00046 0.00241 0.00103
O15 0.00439 0.00602 -0.00261
O16 0.00127 -0.00143 0.00064
O17 0.00322 0.00041 0.01155
O18 0.00112 -0.00644 0.00269
O19 -0.00586 -0.00699 0.00798
O20 0.00026 0.00175 -0.00205
O21 -0.00446 0.00417 -0.00174
O22 -0.00543 -0.00282 0.00978
O23 -0.00106 0.00340 -0.00016
O24 -0.00146 -0.00215 0.00225
Sb1 -0.01922 0.10034 0.00390
Sb2 -0.01396 -0.00250 0.00735
Sb3 -0.00014 -0.00140 0.00318
Sb4 0.00715 -0.00064 -0.00573
Sb5 0.00267 0.00339 -0.00304
Lu1 0.01012 0.01282 0.01234
Lu2 -0.00094 -0.00006 -0.00270
Lu3 0.00218 -0.00223 -0.01274

O10 moved by -0.00460 -0.01428 0.00000
B1 0.00321 0.00274 -0.00625
B2 -0.01151 -0.08152 -0.02900
B3 -0.00331 0.00799 -0.00192
B4 -0.00081 -0.00396 0.00352
B5 -0.00815 -0.00099 0.00484
B6 -0.00137 0.00397 -0.00250
B7 0.01123 -0.00888 -0.00114
B8 -0.00422 -0.00964 0.00961
O1 -0.00266 -0.01280 0.01241
O2 0.02038 0.02211 -0.01948
O3 -0.00492 -0.02774 -0.00629
O4 -0.00832 0.00819 -0.00621
O5 -0.00327 -0.00617 0.00275
O6 -0.00103 -0.01123 0.00025
O7 0.00006 0.00628 0.00090
O8 0.00562 -0.00189 0.00748
O9 0.03497 -0.05175 -0.06891
O10 -0.04613 0.25439 0.09693
O11 -0.00437 -0.00270 0.00053
O12 0.00057 0.00165 -0.00356
O13 -0.00355 0.01901 0.01740
O14 0.00540 -0.00466 0.00175
O15 0.00221 0.00080 0.00056
O16 0.00231 0.00177 -0.00306
O17 -0.00910 0.00656 -0.00930
O18 0.00170 0.00303 0.00251
O19 -0.00976 0.00037 -0.00085
O20 -0.00067 0.00040 0.00309
O21 0.00463 -0.00322 0.00073
O22 -0.00004 0.00016 -0.00067
O23 0.00036 -0.00430 -0.00029
O24 0.00197 -0.00366 0.00295
Sb1 0.01966 -0.11248 -0.00610
Sb2 0.01135 0.00406 -0.00759
Sb3 -0.00032 0.00592 0.00346
Sb4 0.00800 -0.00319 0.00144
Sb5 0.00281 -0.00005 -0.00310
Lu1 -0.01124 -0.00829 -0.00862
Lu2 -0.00191 0.00032 -0.00119
Lu3 0.00018 0.00940 0.01292

O10 moved by 0.00447 0.00334 0.01392
B1 -0.00306 -0.00454 0.00476
B2 0.00237 0.06719 0.27301
B3 0.00039 -0.00054 0.00423
B4 0.00116 -0.00265 0.00397
B5 0.00243 -0.00020 -0.00401
B6 -0.00070 -0.00108 -0.00349
B7 -0.00055 0.00680 -0.01878
B8 0.00412 -0.00023 -0.00989
O1 -0.00432 -0.00916 0.00434
O2 -0.00679 0.00425 0.00120
O3 0.00406 0.00687 0.00167
O4 0.01632 0.00403 0.01270
O5 0.00133 0.00132 -0.00335
O6 -0.00350 -0.00432 -0.00305
O7 -0.00171 0.00143 -0.00326
O8 -0.00141 -0.00219 -0.00114
O9 -0.03881 0.06802 0.05034
O10 0.01814 -0.14245 -0.47610
O11 -0.00034 0.00219 -0.00003
O12 0.00224 -0.00081 -0.00266
O13 -0.01067 -0.03245 0.09169
O14 -0.00013 0.00125 0.00069
O15 0.00489 0.00500 -0.00304
O16 0.00372 0.00153 -0.00142
O17 0.00314 0.01844 0.02570
O18 0.00077 -0.00382 0.00394
O19 -0.00581 -0.00662 0.01186
O20 0.00053 -0.00165 0.00351
O21 -0.00005 0.00057 0.00271
O22 -0.00673 -0.00017 0.01270
O23 0.00062 -0.00139 0.00386
O24 0.00189 -0.00453 0.00746
Sb1 0.00294 0.01588 0.01983
Sb2 0.00014 0.00234 0.00409
Sb3 -0.00139 -0.00376 0.00595
Sb4 -0.01331 0.00176 -0.01328
Sb5 0.00334 0.00346 -0.00643
Lu1 0.00976 0.00891 0.02615
Lu2 0.01264 0.00518 -0.00898
Lu3 0.00232 -0.00385 -0.01746

O10 moved by -0.00447 -0.00334 -0.01392
B1 0.00481 0.00104 -0.00740
B2 -0.00695 -0.05562 -0.24492
B3 -0.00109 0.00511 -0.00375
B4 -0.00087 0.00077 -0.00303
B5 -0.00433 -0.00365 0.00653
B6 0.00047 -0.00264 0.00788
B7 0.01184 -0.01033 0.00944
B8 -0.00550 -0.00805 0.01041
O1 -0.00066 0.01277 -0.00890
O2 0.01755 0.00980 -0.01660
O3 0.00165 -0.00838 -0.00681
O4 -0.01851 0.00256 -0.01549
O5 -0.00032 -0.00464 0.00320
O6 -0.00241 -0.00679 0.00351
O7 0.00431 0.00264 0.00452
O8 0.00443 -0.00063 0.00891
O9 0.03825 -0.07028 -0.05067
O10 -0.01552 0.13753 0.45010
O11 -0.00516 0.00060 0.00258
O12 0.00161 -0.00325 0.00254
O13 -0.01037 0.03476 -0.09713
O14 0.00595 -0.00347 0.00208
O15 0.00175 0.00185 0.00093
O16 -0.00006 -0.00115 -0.00104
O17 -0.00886 -0.01197 -0.02384
O18 0.00203 0.00047 0.00139
O19 -0.00973 0.00000 -0.00464
O20 -0.00095 0.00373 -0.00242
O21 0.00013 0.00042 -0.00362
O22 0.00112 -0.00244 -0.00340
O23 -0.00134 0.00048 -0.00424
O24 -0.00132 -0.00135 -0.00203
Sb1 -0.00471 -0.02285 -0.01991
Sb2 -0.00284 -0.00104 -0.00424
Sb3 0.00097 0.00828 0.00066
Sb4 0.02786 -0.00542 0.00883
Sb5 0.00212 -0.00012 0.00032
Lu1 -0.01037 -0.00472 -0.02201
Lu2 -0.01514 -0.00483 0.00495
Lu3 0.00015 0.01085 0.01732

O11 moved by 0.01500 -0.00001 0.00001
B1 0.22481 -0.09778 0.01270
B2 0.00273 -0.00403 -0.00299
B3 -0.01102 -0.00170 0.00652
B4 -0.00679 0.00459 -0.00052
B5 -0.00394 -0.00248 0.00366
B6 0.00138 -0.00893 -0.00195
B7 0.01023 -0.00103 -0.00928
B8 -0.00345 0.00207 -0.00132
O1 -0.00572 0.00702 0.00216
O2 0.00863 0.00428 -0.00508
O3 0.00392 -0.00073 -0.00416
O4 -0.00284 0.00222 0.00122
O5 0.03509 -0.04755 0.05467
O6 0.00216 -0.00346 -0.00229
O7 0.00636 -0.00318 0.00218
O8 0.00427 -0.00097 0.00159
O9 0.00497 0.00518 -0.00006
O10 -0.00283 0.00339 0.00591
O11 -0.37508 0.19588 -0.09894
O12 0.00435 -0.00906 -0.00354
O13 -0.01328 0.00303 -0.00468
O14 0.01501 0.00008 0.00210
O15 0.06784 -0.04205 -0.03455
O16 0.00309 -0.00531 -0.00183
O17 -0.00573 0.00113 0.00352
O18 0.00737 -0.00337 0.00744
O19 -0.02137 -0.00267 -0.00270
O20 -0.00886 0.00935 0.00584
O21 0.00077 0.00068 -0.00285
O22 0.00018 -0.00344 0.00317
O23 -0.00109 0.00494 0.00449
O24 0.00365 -0.00421 0.00016
Sb1 0.00501 -0.00025 -0.00356
Sb2 0.00667 0.00069 0.00460
Sb3 -0.01877 0.00897 -0.00619
Sb4 0.00696 -0.00035 -0.00317
Sb5 0.06403 -0.01853 0.05230
Lu1 -0.00237 0.00134 -0.00091
Lu2 0.00406 0.01226 0.00581
Lu3 -0.01043 -0.00600 0.01054

O11 moved by -0.01500 0.00001 -0.00001
B1 -0.24495 0.11049 -0.02019
B2 -0.00293 0.00699 0.00004
B3 0.01031 0.00622 -0.00604
B4 0.00718 -0.00646 0.00135
B5 0.00192 -0.00141 -0.00100
B6 -0.00166 0.00524 0.00645
B7 0.00103 -0.00240 0.00007
B8 0.00202 -0.01049 0.00196
O1 0.00079 -0.00351 -0.00681
O2 0.00221 0.00995 -0.01046
O3 0.00181 -0.00105 -0.00122
O4 0.00114 0.00443 -0.00386
O5 -0.03428 0.04504 -0.05567
O6 -0.00807 -0.00762 0.00278
O7 -0.00385 0.00728 -0.00083
O8 -0.00126 -0.00174 0.00631
O9 -0.00448 -0.00901 -0.00098
O10 -0.00029 -0.00077 0.00090
O11 0.39253 -0.21055 0.10468
O12 -0.00041 0.00478 0.00337
O13 -0.00745 0.00026 -0.00298
O14 -0.00897 -0.00236 0.00084
O15 -0.06253 0.05026 0.03337
O16 0.00046 0.00568 -0.00053
O17 0.00007 0.00596 -0.00079
O18 -0.00471 0.00008 -0.00207
O19 0.00576 -0.00401 0.00981
O20 0.00842 -0.00736 -0.00507
O21 -0.00066 0.00027 0.00187
O22 -0.00577 0.00087 0.00612
O23 0.00041 -0.00591 -0.00498
O24 -0.00315 -0.00160 0.00518
Sb1 -0.00741 -0.00563 0.00383
Sb2 -0.00922 0.00084 -0.00477
Sb3 0.01845 -0.00452 0.01295
Sb4 0.00794 -0.00351 -0.00133
Sb5 -0.05823 0.02131 -0.05662
Lu1 0.00176 0.00278 0.00492
Lu2 -0.00683 -0.01204 -0.00989
Lu3 0.01290 0.01323 -0.01070

O11 moved by 0.00460 0.01428 0.00000
B1 -0.02152 0.08670 -0.00479
B2 0.00048 -0.00429 -0.00127
B3 -0.00165 0.00348 -0.00026
B4 0.00300 -0.00315 0.00051
B5 -0.00034 -0.00139 0.00020
B6 0.00024 0.00262 -0.00371
B7 0.00821 -0.00592 -0.00102
B8 -0.00116 -0.01336 0.00235
O1 0.00227 -0.00311 0.00101
O2 0.00784 0.01258 -0.01197
O3 0.00024 -0.00624 -0.00278
O4 0.00023 0.00555 -0.00390
O5 -0.03024 0.00492 -0.02671
O6 -0.00404 -0.00661 0.00025
O7 -0.00067 0.00487 0.00035
O8 0.00233 -0.00011 0.00534
O9 0.00492 0.00174 -0.00009
O10 -0.00132 0.00585 0.00388
O11 0.07269 -0.12562 0.03009
O12 -0.00063 -0.00098 -0.00103
O13 -0.00999 0.00509 -0.00456
O14 0.00181 -0.00405 0.00513
O15 -0.02271 -0.00761 0.00817
O16 0.00014 0.00539 -0.00452
O17 -0.00494 0.00704 -0.00231
O18 -0.00617 0.00584 0.01241
O19 -0.00971 0.00143 -0.00676
O20 0.00344 0.00176 0.02235
O21 -0.00040 -0.00056 0.00034
O22 -0.00390 0.00228 0.00570
O23 -0.00181 -0.00058 -0.00055
O24 0.00013 -0.00268 0.00366
Sb1 -0.00525 -0.00982 0.00537
Sb2 0.00433 0.01143 -0.00388
Sb3 0.00683 -0.00421 0.00639
Sb4 0.00415 -0.00721 -0.00247
Sb5 -0.00008 0.03269 -0.02483
Lu1 -0.00017 0.00342 0.00127
Lu2 0.00121 -0.00679 -0.00389
Lu3 0.00220 0.00964 -0.00343

O11 moved by -0.00460 -0.01428 0.00000
B1 0.02317 -0.09140 0.00175
B2 -0.00062 0.00723 -0.00168
B3 0.00087 0.00111 0.00069
B4 -0.00273 0.00128 0.00040
B5 -0.00175 -0.00249 0.00253
B6 -0.00047 -0.00642 0.00818
B7 0.00306 0.00252 -0.00826
B8 -0.00027 0.00510 -0.00168
O1 -0.00731 0.00667 -0.00565
O2 0.00306 0.00160 -0.00357
O3 0.00560 0.00452 -0.00263
O4 -0.00199 0.00105 0.00134
O5 0.03111 -0.00865 0.02667
O6 -0.00182 -0.00447 0.00026
O7 0.00324 -0.00085 0.00101
O8 0.00072 -0.00267 0.00253
O9 -0.00452 -0.00549 -0.00095
O10 -0.00184 -0.00318 0.00299
O11 -0.07820 0.13021 -0.02648
O12 0.00453 -0.00316 0.00094
O13 -0.01077 -0.00178 -0.00308
O14 0.00408 0.00181 -0.00233
O15 0.02964 0.01391 -0.01039
O16 0.00355 -0.00523 0.00218
O17 -0.00077 0.00006 0.00501
O18 0.00903 -0.00931 -0.00728
O19 -0.00588 -0.00811 0.01414
O20 -0.00391 0.00045 -0.02098
O21 0.00053 0.00151 -0.00136
O22 -0.00164 -0.00493 0.00352
O23 0.00110 -0.00030 0.00014
O24 0.00044 -0.00316 0.00161
Sb1 0.00297 0.00400 -0.00514
Sb2 -0.00701 -0.01003 0.00363
Sb3 -0.00739 0.00877 0.00020
Sb4 0.01069 0.00345 -0.00204
Sb5 0.00549 -0.02886 0.01777
Lu1 -0.00040 0.00066 0.00269
Lu2 -0.00381 0.00721 -0.00010
Lu3 0.00018 -0.00264 0.00348

O11 moved by 0.00447 0.00334 0.01392
B1 0.07039 -0.01707 0.07747
B2 0.00078 -0.00109 0.00373
B3 -0.00232 -0.00015 0.00817
B4 -0.00313 -0.00206 0.00629
B5 0.00372 -0.00231 -0.00286
B6 0.00380 -0.00408 -0.01590
B7 0.00628 0.00286 -0.01596
B8 -0.00249 -0.00791 -0.00480
O1 0.00135 0.00103 0.00915
O2 0.00762 0.00728 -0.00396
O3 -0.00105 -0.00249 0.00060
O4 -0.00402 0.00219 0.00512
O5 0.05381 -0.05546 0.04478
O6 -0.00098 -0.00452 -0.00367
O7 0.00215 0.00273 -0.00123
O8 0.00192 -0.00048 0.00085
O9 0.00318 0.00009 -0.00321
O10 0.00274 0.00215 0.00151
O11 -0.16842 0.07671 -0.28688
O12 -0.00124 -0.00273 -0.00566
O13 -0.01161 0.00384 -0.00699
O14 0.00922 0.00070 -0.00181
O15 -0.01411 0.00388 -0.01784
O16 0.00288 -0.00205 -0.00669
O17 -0.00228 -0.00129 0.00834
O18 -0.00407 0.00707 0.02816
O19 -0.01701 -0.01173 0.01310
O20 -0.00115 0.01761 0.03725
O21 -0.00207 0.00132 0.00106
O22 -0.00355 0.00192 0.00840
O23 -0.00271 0.00696 0.00870
O24 0.00060 -0.00387 0.00540
Sb1 0.00098 0.00081 -0.00459
Sb2 0.01036 -0.00034 -0.01634
Sb3 -0.01367 0.00462 -0.00224
Sb4 0.00478 -0.00192 -0.00204
Sb5 0.06099 -0.02469 0.13696
Lu1 -0.00003 0.00235 -0.00118
Lu2 0.00326 -0.00454 0.00000
Lu3 0.00509 0.00468 -0.00116

O11 moved by -0.00447 -0.00334 -0.01392
B1 -0.06961 0.01453 -0.08012
B2 -0.00091 0.00394 -0.00673
B3 0.00154 0.00465 -0.00764
B4 0.00336 0.00022 -0.00535
B5 -0.00582 -0.00160 0.00558
B6 -0.00401 0.00036 0.02008
B7 0.00495 -0.00621 0.00655
B8 0.00099 -0.00022 0.00541
O1 -0.00637 0.00254 -0.01360
O2 0.00317 0.00677 -0.01148
O3 0.00686 0.00074 -0.00599
O4 0.00226 0.00442 -0.00762
O5 -0.05350 0.05317 -0.04509
O6 -0.00488 -0.00656 0.00418
O7 0.00043 0.00128 0.00258
O8 0.00110 -0.00229 0.00700
O9 -0.00261 -0.00375 0.00218
O10 -0.00593 0.00045 0.00538
O11 0.15833 -0.07132 0.27819
O12 0.00513 -0.00128 0.00566
O13 -0.00919 -0.00055 -0.00069
O14 -0.00312 -0.00287 0.00457
O15 0.02177 0.00235 0.01523
O16 0.00074 0.00227 0.00425
O17 -0.00337 0.00827 -0.00550
O18 0.00709 -0.01062 -0.02324
O19 0.00120 0.00487 -0.00571
O20 0.00075 -0.01472 -0.03501
O21 0.00218 -0.00035 -0.00210
O22 -0.00194 -0.00462 0.00080
O23 0.00195 -0.00770 -0.00897
O24 -0.00001 -0.00198 -0.00016
Sb1 -0.00321 -0.00647 0.00465
Sb2 -0.01327 0.00136 0.01580
Sb3 0.01302 0.00006 0.00867
Sb4 0.01006 -0.00184 -0.00240
Sb5 -0.04998 0.02371 -0.13204
Lu1 -0.00053 0.00171 0.00507
Lu2 -0.00580 0.00507 -0.00378
Lu3 -0.00284 0.00220 0.00139

O12 moved by 0.01500 -0.00001 0.00001
B1 -0.00478 0.00161 0.00091
B2 -0.00557 0.00411 0.00076
B3 0.00168 -0.00265 -0.00321
B4 0.08721 0.00728 -0.00759
B5 0.00777 -0.00579 -0.00467
B6 0.00149 0.00584 -0.00277
B7 -0.00041 -0.00098 0.00029
B8 0.00091 -0.01361 -0.00194
O1 0.03850 0.00357 -0.00242
O2 0.00500 0.01016 -0.00804
O3 -0.01360 -0.00761 0.00298
O4 0.00434 -0.00340 -0.01110
O5 0.00439 -0.00682 -0.00034
O6 0.00032 0.00395 0.00125
O7 0.02118 -0.06035 0.05076
O8 -0.00121 0.00197 0.00594
O9 0.00704 -0.00255 0.00272
O10 0.00824 -0.00037 0.00104
O11 -0.00040 -0.00207 -0.00202
O12 -0.28350 0.03625 -0.00184
O13 -0.00703 0.00001 -0.00296
O14 0.00244 0.00229 0.00612
O15 0.00631 0.00062 -0.00207
O16 0.00998 0.02424 -0.04679
O17 0.00024 0.00216 0.00061
O18 -0.00684 0.00777 0.01186
O19 -0.00543 -0.00216 0.00135
O20 0.00094 -0.00117 0.00068
O21 -0.00321 0.00452 -0.00428
O22 -0.00493 0.00323 0.00950
O23 0.00144 -0.00544 -0.00035
O24 -0.00278 -0.00285 0.00616
Sb1 -0.00291 0.00031 0.00186
Sb2 0.09037 -0.01069 0.01284
Sb3 -0.00195 0.00787 0.00798
Sb4 0.00442 -0.00740 -0.00497
Sb5 0.00409 0.00223 -0.00181
Lu1 0.04113 -0.00152 0.00071
Lu2 -0.00760 0.00477 -0.01287
Lu3 0.00266 0.00268 -0.00428

O12 moved by -0.01500 0.00001 -0.00001
B1 0.00660 -0.00509 -0.00366
B2 0.00540 -0.00108 -0.00381
B3 -0.00234 0.00717 0.00353
B4 -0.08639 -0.00818 0.00726
B5 -0.00993 0.00185 0.00756
B6 -0.00165 -0.00975 0.00740
B7 0.01166 -0.00241 -0.00952
B8 -0.00236 0.00548 0.00259
O1 -0.04335 0.00015 -0.00255
O2 0.00585 0.00398 -0.00748
O3 0.01960 0.00616 -0.00857
O4 -0.00609 0.00989 0.00843
O5 -0.00353 0.00356 0.00023
O6 -0.00619 -0.01483 -0.00069
O7 -0.01932 0.06397 -0.04916
O8 0.00423 -0.00464 0.00200
O9 -0.00647 -0.00125 -0.00366
O10 -0.01133 0.00296 0.00585
O11 -0.00517 0.00490 0.00471
O12 0.28793 -0.04432 0.00921
O13 -0.01372 0.00326 -0.00467
O14 0.00333 -0.00453 -0.00336
O15 0.00029 0.00625 0.00000
O16 -0.00574 -0.02377 0.04434
O17 -0.00592 0.00490 0.00212
O18 0.00969 -0.01137 -0.00677
O19 -0.01010 -0.00451 0.00582
O20 -0.00131 0.00328 0.00029
O21 0.00332 -0.00354 0.00316
O22 -0.00061 -0.00594 -0.00035
O23 -0.00217 0.00464 -0.00007
O24 0.00330 -0.00290 -0.00101
Sb1 0.00057 -0.00622 -0.00169
Sb2 -0.09963 0.01452 -0.01719
Sb3 0.00153 -0.00357 -0.00144
Sb4 0.01038 0.00334 0.00073
Sb5 0.00129 0.00136 -0.00418
Lu1 -0.03647 0.00642 0.00116
Lu2 0.00502 -0.00457 0.00908
Lu3 -0.00023 0.00443 0.00434

O12 moved by 0.00460 0.01428 0.00000
B1 0.00292 -0.00385 0.00073
B2 0.00032 0.00515 -0.00530
B3 -0.00002 -0.00715 -0.00331
B4 0.02619 0.14653 -0.09821
B5 -0.00228 -0.00767 0.00823
B6 0.00064 -0.00442 0.00572
B7 0.00492 -0.00050 -0.00403
B8 -0.00147 -0.00153 0.00012
O1 0.00525 0.00654 -0.00690
O2 0.00741 0.00723 -0.00762
O3 -0.00792 0.00339 -0.00869
O4 -0.00288 0.00179 -0.00052
O5 -0.00024 -0.00051 -0.00086
O6 0.00651 0.00938 0.00011
O7 -0.04067 0.02997 -0.03682
O8 0.00048 0.00451 0.00627
O9 0.00179 -0.00460 0.00222
O10 -0.00129 -0.00204 0.00550
O11 -0.00865 0.00354 0.00092
O12 -0.04915 -0.20975 0.19547
O13 -0.01101 0.00039 -0.00248
O14 0.00434 0.00381 0.00649
O15 0.00296 0.00652 -0.00105
O16 0.02763 0.00972 -0.05482
O17 -0.00273 0.00353 0.00014
O18 0.00280 -0.00525 0.00077
O19 -0.00750 -0.00446 0.00327
O20 0.00065 0.00186 -0.00101
O21 0.00105 0.00330 -0.00857
O22 -0.00334 -0.00403 0.00267
O23 -0.00120 0.00158 -0.00111
O24 0.00024 0.00176 -0.00219
Sb1 -0.00199 -0.00539 0.00097
Sb2 0.02644 0.01441 0.00379
Sb3 -0.00390 -0.00922 0.00140
Sb4 0.00254 -0.01480 0.00264
Sb5 0.00495 0.00746 -0.00660
Lu1 0.01344 0.01217 -0.00334
Lu2 0.00293 -0.00545 0.00619
Lu3 -0.00018 0.00607 -0.00017

O12 moved by -0.00460 -0.01428 0.00000
B1 -0.00111 0.00039 -0.00344
B2 -0.00048 -0.00224 0.00235
B3 -0.00069 0.01168 0.00366
B4 -0.02452 -0.15395 0.10949
B5 0.00019 0.00378 -0.00550
B6 -0.00089 0.00079 -0.00138
B7 0.00636 -0.00291 -0.00525
B8 0.00003 -0.00684 0.00056
O1 -0.01011 -0.00310 0.00243
O2 0.00341 0.00693 -0.00794
O3 0.01360 -0.00499 0.00309
O4 0.00115 0.00486 -0.00207
O5 0.00118 -0.00287 0.00074
O6 -0.01219 -0.02023 0.00038
O7 0.04383 -0.02576 0.03865
O8 0.00253 -0.00724 0.00163
O9 -0.00123 0.00087 -0.00326
O10 -0.00180 0.00470 0.00134
O11 0.00306 -0.00074 0.00178
O12 0.04971 0.21049 -0.20701
O13 -0.00975 0.00291 -0.00518
O14 0.00153 -0.00601 -0.00362
O15 0.00366 0.00031 -0.00102
O16 -0.02411 -0.00893 0.05305
O17 -0.00297 0.00355 0.00262
O18 -0.00003 0.00192 0.00458
O19 -0.00806 -0.00220 0.00392
O20 -0.00106 0.00026 0.00212
O21 -0.00090 -0.00235 0.00750
O22 -0.00221 0.00142 0.00658
O23 0.00051 -0.00254 0.00068
O24 0.00031 -0.00758 0.00746
Sb1 -0.00031 -0.00049 -0.00075
Sb2 -0.02836 -0.01296 -0.00382
Sb3 0.00339 0.01372 0.00533
Sb4 0.01233 0.01098 -0.00710
Sb5 0.00055 -0.00412 0.00041
Lu1 -0.01361 -0.00833 0.00705
Lu2 -0.00559 0.00577 -0.01017
Lu3 0.00261 0.00105 0.00015

O12 moved by 0.00447 0.00334 0.01392
B1 -0.00074 -0.00044 0.00384
B2 -0.00325 -0.00011 0.00486
B3 -0.00219 0.00081 0.00442
B4 0.03005 -0.06528 0.15954
B5 0.00341 0.00319 -0.01000
B6 0.00082 0.00659 -0.00755
B7 0.00683 -0.00131 -0.00855
B8 0.00036 -0.01829 -0.00480
O1 0.01654 -0.00195 0.00673
O2 0.00585 0.01123 -0.00845
O3 -0.00230 -0.01144 0.00703
O4 -0.00567 0.00780 0.00284
O5 0.00154 -0.00418 -0.00214
O6 0.00014 -0.00347 -0.00358
O7 0.03727 -0.06365 0.02744
O8 0.00030 -0.00358 0.00093
O9 0.00370 -0.00074 -0.00239
O10 0.00302 0.00292 -0.00065
O11 -0.00682 0.00121 -0.00418
O12 -0.07670 0.16015 -0.27667
O13 -0.00962 0.00189 -0.00497
O14 0.00653 0.00302 0.00628
O15 0.00446 0.00048 -0.00142
O16 -0.03982 -0.03285 0.04054
O17 -0.00353 0.00429 0.00359
O18 0.00737 0.00701 0.01650
O19 -0.00929 -0.00322 0.00572
O20 -0.00287 0.00014 0.00460
O21 -0.00306 -0.00326 0.00764
O22 -0.00460 0.00445 0.01133
O23 0.00094 -0.00463 0.00121
O24 0.00110 -0.00761 0.01168
Sb1 -0.00257 -0.00036 0.00300
Sb2 0.03455 -0.00047 0.02578
Sb3 -0.00159 0.00375 0.01079
Sb4 0.01142 0.00864 -0.01163
Sb5 0.00862 -0.00739 -0.01154
Lu1 -0.00311 -0.00183 0.01793
Lu2 -0.00803 0.00569 -0.01639
Lu3 0.00094 0.00285 -0.00932

O12 moved by -0.00447 -0.00334 -0.01392
B1 0.00257 -0.00304 -0.00655
B2 0.00311 0.00304 -0.00780
B3 0.00146 0.00373 -0.00392
B4 -0.02998 0.05452 -0.15064
B5 -0.00555 -0.00708 0.01275
B6 -0.00106 -0.01024 0.01187
B7 0.00447 -0.00212 -0.00076
B8 -0.00183 0.01019 0.00544
O1 -0.02153 0.00535 -0.01117
O2 0.00495 0.00289 -0.00705
O3 0.00801 0.00991 -0.01254
O4 0.00399 -0.00119 -0.00540
O5 -0.00065 0.00085 0.00200
O6 -0.00604 -0.00767 0.00406
O7 -0.03467 0.06689 -0.02650
O8 0.00273 0.00082 0.00694
O9 -0.00317 -0.00300 0.00131
O10 -0.00619 -0.00022 0.00747
O11 0.00126 0.00163 0.00685
O12 0.08529 -0.15545 0.27085
O13 -0.01116 0.00141 -0.00270
O14 -0.00064 -0.00514 -0.00346
O15 0.00217 0.00635 -0.00065
O16 0.04290 0.03275 -0.04300
O17 -0.00217 0.00279 -0.00085
O18 -0.00496 -0.01049 -0.01169
O19 -0.00630 -0.00346 0.00149
O20 0.00245 0.00199 -0.00348
O21 0.00330 0.00426 -0.00872
O22 -0.00090 -0.00714 -0.00213
O23 -0.00162 0.00369 -0.00163
O24 -0.00055 0.00181 -0.00644
Sb1 0.00029 -0.00555 -0.00282
Sb2 -0.04031 0.00315 -0.02733
Sb3 0.00115 0.00076 -0.00413
Sb4 0.00340 -0.01251 0.00718
Sb5 -0.00303 0.01071 0.00531
Lu1 0.00204 0.00595 -0.01391
Lu2 0.00536 -0.00538 0.01242
Lu3 0.00140 0.00426 0.00936

O13 moved by 0.01500 -0.00001 0.00001
B1 0.00515 -0.00405 -0.00453
B2 0.09837 -0.03413 0.03091
B3 -0.00305 0.01239 0.00270
B4 -0.01703 0.00689 0.00638
B5 -0.00120 0.00532 -0.00500
B6 0.00207 -0.00329 0.00124
B7 0.00980 -0.00348 -0.00612
B8 -0.00415 -0.00165 0.00655
O1 -0.00300 0.00239 -0.00152
O2 0.00741 0.00806 -0.00992
O3 0.00327 -0.00288 0.00123
O4 -0.00311 0.00377 0.00001
O5 -0.00020 -0.00224 0.00230
O6 0.00056 -0.00846 -0.00279
O7 0.02431 -0.00707 0.00852
O8 0.00691 -0.01031 -0.00493
O9 -0.00951 -0.03680 0.01591
O10 -0.02713 0.00227 0.01183
O11 -0.00567 0.00273 0.00061
O12 0.00529 -0.00376 0.00009
O13 -0.15016 0.06336 -0.04555
O14 0.00516 -0.00652 0.00109
O15 0.00440 0.00756 0.00026
O16 0.01891 0.00528 -0.00792
O17 -0.00401 0.00919 0.00459
O18 0.00249 -0.00497 0.00095
O19 -0.00903 0.00054 0.00450
O20 -0.00776 0.00572 -0.00137
O21 0.00284 -0.00529 0.00076
O22 0.00392 -0.00926 -0.00363
O23 -0.00289 0.00089 -0.00421
O24 0.05181 -0.00566 0.01140
Sb1 0.00249 -0.00630 -0.00153
Sb2 0.00093 0.00275 -0.00117
Sb3 -0.00462 0.00192 0.00443
Sb4 -0.02198 -0.00525 -0.00540
Sb5 0.00443 -0.00236 -0.00292
Lu1 -0.00450 0.00329 -0.00575
Lu2 0.01836 0.00841 -0.00838
Lu3 0.00007 0.01104 0.00636

O13 moved by -0.01500 0.00001 -0.00001
B1 -0.00337 0.00066 0.00188
B2 -0.09680 0.03606 -0.03284
B3 0.00233 -0.00767 -0.00226
B4 0.01735 -0.00883 -0.00534
B5 -0.00083 -0.00912 0.00756
B6 -0.00231 -0.00039 0.00311
B7 0.00146 0.00008 -0.00315
B8 0.00275 -0.00662 -0.00598
O1 -0.00205 0.00107 -0.00304
O2 0.00332 0.00609 -0.00552
O3 0.00249 0.00116 -0.00648
O4 0.00144 0.00289 -0.00257
O5 0.00113 -0.00109 -0.00245
O6 -0.00642 -0.00273 0.00327
O7 -0.02211 0.01125 -0.00741
O8 -0.00374 0.00732 0.01274
O9 0.01073 0.03262 -0.01666
O10 0.02401 0.00013 -0.00388
O11 0.00016 0.00004 0.00201
O12 -0.00141 -0.00027 -0.00026
O13 0.12888 -0.05608 0.03296
O14 0.00071 0.00419 0.00168
O15 0.00222 -0.00089 -0.00242
O16 -0.01492 -0.00477 0.00548
O17 -0.00167 -0.00208 -0.00177
O18 0.00031 0.00158 0.00433
O19 -0.00662 -0.00726 0.00270
O20 0.00735 -0.00367 0.00244
O21 -0.00270 0.00614 -0.00171
O22 -0.00948 0.00679 0.01297
O23 0.00226 -0.00180 0.00383
O24 -0.05118 -0.00022 -0.00593
Sb1 -0.00466 0.00011 0.00149
Sb2 -0.00347 -0.00127 0.00096
Sb3 0.00416 0.00258 0.00226
Sb4 0.03816 0.00101 0.00145
Sb5 0.00114 0.00573 -0.00326
Lu1 0.00364 0.00088 0.00954
Lu2 -0.02454 -0.00986 0.00648
Lu3 0.00225 -0.00373 -0.00616

O13 moved by 0.00460 0.01428 0.00000
B1 -0.00143 -0.00989 -0.00399
B2 -0.00896 0.21290 -0.14846
B3 0.00059 -0.00227 -0.00016
B4 -0.00331 0.00209 0.00181
B5 -0.00020 -0.00692 0.00718
B6 -0.00022 -0.00408 0.01005
B7 0.00334 0.00182 -0.00774
B8 -0.00116 -0.00325 0.00057
O1 -0.00147 0.00582 -0.00905
O2 0.00485 0.00543 -0.00727
O3 0.00465 0.00111 -0.00597
O4 -0.00237 0.00061 -0.00199
O5 0.00091 -0.00050 0.00058
O6 -0.00400 -0.00155 -0.00056
O7 0.00813 -0.00596 0.00616
O8 -0.00038 0.00143 0.00365
O9 -0.04097 0.05929 -0.03658
O10 -0.00960 -0.01565 -0.02420
O11 -0.00232 0.00480 0.00221
O12 0.00142 -0.00335 0.00095
O13 0.00722 -0.30077 0.23393
O14 0.00090 0.00190 0.00150
O15 0.00650 0.01220 0.00091
O16 0.00948 -0.00112 0.00054
O17 -0.00063 -0.00116 0.00053
O18 0.00122 -0.00241 0.00272
O19 -0.00171 0.00352 0.00897
O20 -0.00301 0.01793 -0.01147
O21 -0.00140 0.00526 -0.00253
O22 -0.00545 -0.00611 0.00558
O23 -0.00085 -0.00043 -0.00622
O24 0.01008 0.00277 -0.00405
Sb1 -0.00208 0.00827 -0.00165
Sb2 -0.00412 -0.00243 0.00253
Sb3 -0.00170 0.00353 0.00489
Sb4 0.00986 0.01113 -0.00864
Sb5 0.00027 -0.00835 -0.00392
Lu1 0.00790 0.00194 0.01359
Lu2 0.01449 0.02067 -0.01218
Lu3 0.00552 -0.00822 -0.01219

O13 moved by -0.00460 -0.01428 0.00000
B1 0.00326 0.00647 0.00133
B2 0.00426 -0.20259 0.13323
B3 -0.00128 0.00677 0.00056
B4 0.00367 -0.00394 -0.00095
B5 -0.00185 0.00298 -0.00444
B6 0.00001 0.00026 -0.00565
B7 0.00794 -0.00516 -0.00157
B8 -0.00027 -0.00500 0.00010
O1 -0.00354 -0.00229 0.00445
O2 0.00599 0.00876 -0.00827
O3 0.00113 -0.00286 0.00057
O4 0.00063 0.00599 -0.00058
O5 -0.00001 -0.00282 -0.00075
O6 -0.00191 -0.00950 0.00107
O7 -0.00558 0.01004 -0.00482
O8 0.00342 -0.00416 0.00432
O9 0.04035 -0.06182 0.03472
O10 0.00637 0.01780 0.03160
O11 -0.00318 -0.00204 0.00042
O12 0.00246 -0.00076 -0.00100
O13 -0.02051 0.29663 -0.23027
O14 0.00492 -0.00408 0.00129
O15 0.00007 -0.00540 -0.00296
O16 -0.00581 0.00147 -0.00297
O17 -0.00505 0.00821 0.00223
O18 0.00159 -0.00101 0.00253
O19 -0.01381 -0.01011 -0.00166
O20 0.00264 -0.01621 0.01283
O21 0.00150 -0.00425 0.00151
O22 -0.00004 0.00345 0.00362
O23 0.00015 -0.00042 0.00581
O24 -0.00986 -0.00865 0.00931
Sb1 -0.00026 -0.01426 0.00184
Sb2 0.00145 0.00389 -0.00268
Sb3 0.00131 0.00094 0.00179
Sb4 0.00514 -0.01491 0.00412
Sb5 0.00515 0.01176 -0.00224
Lu1 -0.00848 0.00222 -0.00957
Lu2 -0.01894 -0.02069 0.00904
Lu3 -0.00304 0.01533 0.01211

O13 moved by 0.00447 0.00334 0.01392
B1 0.00107 -0.00268 0.00089
B2 0.05496 -0.09942 0.19902
B3 -0.00205 0.00550 0.00374
B4 -0.00712 0.00189 0.00403
B5 0.00195 0.00664 -0.01077
B6 -0.00027 0.00245 -0.00370
B7 0.00329 -0.00162 -0.01294
B8 0.00086 -0.00423 -0.00595
O1 -0.00231 -0.00344 0.00390
O2 -0.00041 0.00502 -0.00181
O3 -0.00001 0.00026 0.00662
O4 0.00101 0.00455 0.00333
O5 0.00241 -0.00105 -0.00003
O6 -0.00145 -0.00768 -0.00141
O7 0.01213 -0.00028 -0.00012
O8 -0.00016 -0.00332 -0.00758
O9 0.00274 -0.02862 -0.01204
O10 -0.00130 -0.02542 0.09493
O11 -0.00411 0.00204 -0.00141
O12 0.00338 -0.00170 -0.00138
O13 -0.07461 0.17734 -0.30984
O14 0.00470 -0.00386 -0.00097
O15 0.00465 0.00166 -0.00473
O16 0.00732 0.00317 -0.00780
O17 -0.00028 0.00586 0.00964
O18 0.00081 -0.00125 0.00485
O19 -0.00462 0.00250 0.00787
O20 -0.00306 -0.00630 0.00366
O21 0.00158 -0.00558 0.00328
O22 -0.00748 0.00242 0.00856
O23 -0.00177 -0.00244 0.00625
O24 0.02629 -0.00834 0.01674
Sb1 0.00792 -0.02365 -0.01898
Sb2 0.00473 0.00409 -0.00321
Sb3 -0.00291 -0.00028 -0.00085
Sb4 -0.01259 -0.00954 0.01285
Sb5 0.00205 0.00229 0.00000
Lu1 -0.01182 0.01032 -0.00501
Lu2 -0.00691 -0.00172 0.01412
Lu3 0.00139 0.00443 0.00627

O13 moved by -0.00447 -0.00334 -0.01392
B1 0.00078 -0.00078 -0.00366
B2 -0.05663 0.11361 -0.20913
B3 0.00131 -0.00093 -0.00332
B4 0.00743 -0.00373 -0.00319
B5 -0.00403 -0.01050 0.01350
B6 0.00004 -0.00618 0.00817
B7 0.00800 -0.00181 0.00363
B8 -0.00233 -0.00402 0.00665
O1 -0.00270 0.00701 -0.00855
O2 0.01130 0.00916 -0.01375
O3 0.00582 -0.00202 -0.01201
O4 -0.00278 0.00207 -0.00591
O5 -0.00151 -0.00229 -0.00006
O6 -0.00442 -0.00343 0.00196
O7 -0.00961 0.00434 0.00151
O8 0.00310 0.00060 0.01532
O9 -0.00187 0.02440 0.01161
O10 -0.00171 0.02927 -0.09066
O11 -0.00143 0.00077 0.00405
O12 0.00053 -0.00243 0.00136
O13 0.05430 -0.18594 0.31118
O14 0.00118 0.00160 0.00372
O15 0.00197 0.00519 0.00267
O16 -0.00375 -0.00281 0.00536
O17 -0.00544 0.00117 -0.00698
O18 0.00201 -0.00217 0.00039
O19 -0.01087 -0.00897 -0.00063
O20 0.00260 0.00833 -0.00266
O21 -0.00145 0.00651 -0.00430
O22 0.00192 -0.00509 0.00061
O23 0.00101 0.00151 -0.00659
O24 -0.02533 0.00252 -0.01134
Sb1 -0.01029 0.01786 0.01916
Sb2 -0.00746 -0.00266 0.00299
Sb3 0.00249 0.00479 0.00745
Sb4 0.02775 0.00552 -0.01689
Sb5 0.00340 0.00106 -0.00609
Lu1 0.01126 -0.00632 0.00881
Lu2 0.00434 0.00210 -0.01827
Lu3 0.00103 0.00272 -0.00612

O14 moved by 0.01500 -0.00001 0.00001
B1 -0.01306 0.00668 0.00581
B2 -0.00236 0.00979 -0.00098
B3 0.08817 0.02267 -0.03026
B4 0.00582 -0.00346 -0.00118
B5 0.00268 -0.00476 -0.00156
B6 -0.00241 0.00222 0.00748
B7 0.00355 -0.00353 0.00398
B8 0.00372 -0.00577 -0.00135
O1 0.00025 -0.00068 -0.00687
O2 0.00363 0.00721 -0.00660
O3 0.00029 -0.00118 -0.00118
O4 0.00236 0.00208 -0.00584
O5 0.00277 -0.00235 -0.00247
O6 -0.01133 0.00281 -0.03417
O7 -0.00206 0.00365 0.00021
O8 -0.02452 -0.01172 0.00910
O9 0.00946 -0.01451 -0.00750
O10 -0.00042 -0.00168 0.00048
O11 0.00910 -0.00366 0.00529
O12 0.00153 -0.00044 0.00361
O13 -0.00812 -0.00120 -0.00196
O14 -0.12811 -0.00023 0.03336
O15 0.02318 0.00922 -0.00883
O16 -0.00037 0.00364 0.00301
O17 -0.00182 0.00596 -0.00250
O18 -0.00501 -0.00186 0.00658
O19 0.03856 0.00426 -0.00287
O20 0.00374 -0.00797 -0.00096
O21 0.00059 0.00393 0.00305
O22 -0.00737 -0.00474 0.00782
O23 0.00223 -0.00286 -0.00235
O24 -0.00131 0.00225 0.00327
Sb1 0.00025 -0.00326 0.00210
Sb2 -0.00138 0.00056 -0.00375
Sb3 -0.00457 -0.00468 0.00671
Sb4 0.01211 -0.00262 0.00019
Sb5 -0.03378 -0.00126 -0.00539
Lu1 -0.00006 0.00749 0.00647
Lu2 -0.00581 -0.00146 -0.00298
Lu3 0.03982 -0.00854 0.02304

O14 moved by -0.01500 0.00001 -0.00001
B1 0.01493 -0.01023 -0.00835
B2 0.00220 -0.00680 -0.00199
B3 -0.09058 -0.01963 0.03265
B4 -0.00547 0.00159 0.00205
B5 -0.00469 0.00077 0.00428
B6 0.00220 -0.00609 -0.00315
B7 0.00768 0.00023 -0.01346
B8 -0.00514 -0.00243 0.00189
O1 -0.00531 0.00427 0.00232
O2 0.00721 0.00691 -0.00884
O3 0.00549 -0.00053 -0.00420
O4 -0.00416 0.00446 0.00344
O5 -0.00192 -0.00089 0.00221
O6 0.00474 -0.01417 0.03529
O7 0.00456 0.00042 0.00111
O8 0.02785 0.00788 -0.00074
O9 -0.00888 0.01060 0.00630
O10 -0.00274 0.00427 0.00635
O11 -0.01487 0.00644 -0.00274
O12 0.00243 -0.00367 -0.00362
O13 -0.01257 0.00445 -0.00568
O14 0.13262 0.00254 -0.03660
O15 -0.01627 -0.00219 0.00665
O16 0.00394 -0.00340 -0.00548
O17 -0.00384 0.00096 0.00531
O18 0.00781 -0.00153 -0.00125
O19 -0.05441 -0.01112 0.01018
O20 -0.00420 0.01020 0.00213
O21 -0.00049 -0.00284 -0.00396
O22 0.00173 0.00203 0.00143
O23 -0.00297 0.00205 0.00204
O24 0.00178 -0.00803 0.00198
Sb1 -0.00271 -0.00255 -0.00200
Sb2 -0.00136 0.00090 0.00354
Sb3 0.00449 0.00942 -0.00025
Sb4 0.00265 -0.00084 -0.00431
Sb5 0.03915 0.00467 -0.00064
Lu1 -0.00042 -0.00359 -0.00268
Lu2 0.00316 0.00171 -0.00101
Lu3 -0.03363 0.01378 -0.02019

O14 moved by 0.00460 0.01428 0.00000
B1 -0.00515 0.00355 0.00004
B2 0.00101 -0.00593 -0.00115
B3 0.05101 0.21054 -0.18509
B4 -0.00421 -0.00901 0.00169
B5 -0.00171 0.00218 -0.00361
B6 -0.00140 0.00293 0.00393
B7 0.00820 -0.00817 0.00607
B8 -0.00253 -0.00844 0.00710
O1 -0.00059 -0.00127 -0.00481
O2 0.00693 0.01082 -0.01280
O3 0.00156 -0.00380 -0.00123
O4 0.00085 0.00548 -0.00717
O5 0.00199 -0.00366 0.00080
O6 0.00044 -0.01956 -0.02424
O7 0.00188 0.00587 0.00037
O8 -0.01491 0.08527 -0.04496
O9 -0.00651 0.00399 0.00312
O10 -0.00210 0.00423 0.00432
O11 0.00207 -0.00345 0.00480
O12 0.00503 0.00227 0.00324
O13 -0.01480 0.00543 -0.00554
O14 -0.03847 -0.29362 0.28166
O15 0.01309 0.00247 -0.00278
O16 0.00517 0.00919 -0.00083
O17 -0.00449 0.01154 -0.00156
O18 0.00005 -0.00143 -0.00372
O19 0.01214 0.00782 -0.00374
O20 0.00169 -0.00906 0.00081
O21 0.00136 -0.00387 -0.00103
O22 -0.00377 0.00448 -0.00101
O23 0.00064 -0.00367 -0.00336
O24 0.00378 -0.00075 0.00749
Sb1 0.00500 -0.00594 0.00813
Sb2 -0.00232 0.00404 -0.00017
Sb3 -0.00977 -0.00351 0.01283
Sb4 0.01406 -0.02369 -0.01928
Sb5 -0.02117 0.00833 -0.01062
Lu1 0.00055 0.00591 -0.00077
Lu2 -0.00448 -0.00411 -0.00313
Lu3 -0.00014 0.01662 -0.00378

O14 moved by -0.00460 -0.01428 0.00000
B1 0.00700 -0.00703 -0.00279
B2 -0.00114 0.00878 -0.00183
B3 -0.05093 -0.19995 0.17059
B4 0.00456 0.00720 -0.00080
B5 -0.00037 -0.00600 0.00634
B6 0.00120 -0.00672 0.00050
B7 0.00311 0.00473 -0.01538
B8 0.00110 0.00014 -0.00646
O1 -0.00446 0.00484 0.00020
O2 0.00392 0.00336 -0.00274
O3 0.00425 0.00203 -0.00417
O4 -0.00263 0.00114 0.00462
O5 -0.00112 0.00032 -0.00090
O6 -0.00667 0.00798 0.02532
O7 0.00067 -0.00184 0.00097
O8 0.01727 -0.08595 0.05110
O9 0.00706 -0.00763 -0.00413
O10 -0.00108 -0.00158 0.00255
O11 -0.00759 0.00625 -0.00216
O12 -0.00120 -0.00645 -0.00341
O13 -0.00598 -0.00211 -0.00212
O14 0.04469 0.28357 -0.26284
O15 -0.00646 0.00431 0.00073
O16 -0.00159 -0.00876 -0.00154
O17 -0.00123 -0.00446 0.00428
O18 0.00280 -0.00192 0.00898
O19 -0.02805 -0.01459 0.01096
O20 -0.00211 0.01130 0.00022
O21 -0.00124 0.00480 0.00000
O22 -0.00171 -0.00715 0.01032
O23 -0.00136 0.00277 0.00295
O24 -0.00322 -0.00507 -0.00216
Sb1 -0.00726 0.00011 -0.00783
Sb2 -0.00033 -0.00262 0.00001
Sb3 0.00941 0.00820 -0.00618
Sb4 0.00083 0.01995 0.01473
Sb5 0.02674 -0.00514 0.00456
Lu1 -0.00114 -0.00191 0.00472
Lu2 0.00180 0.00448 -0.00088
Lu3 0.00238 -0.00937 0.00366

O14 moved by 0.00447 0.00334 0.01392
B1 -0.00184 0.00070 0.00559
B2 -0.00062 0.00138 -0.00007
B3 0.00160 -0.10039 0.23789
B4 -0.00124 -0.00297 0.00446
B5 -0.00188 -0.00440 -0.00647
B6 0.00070 -0.00457 -0.00091
B7 0.00685 0.00080 -0.01261
B8 0.00165 0.00201 -0.00493
O1 -0.00362 0.00255 -0.00018
O2 0.00427 0.00258 -0.00235
O3 0.00202 0.00038 0.00071
O4 -0.00469 -0.00050 0.00597
O5 -0.00262 -0.00065 -0.00374
O6 -0.04557 -0.03317 0.07085
O7 -0.00011 0.00202 -0.00240
O8 -0.00408 -0.04041 -0.00687
O9 -0.00361 -0.00125 -0.00640
O10 -0.00190 0.00113 0.00248
O11 0.00163 0.00257 -0.00116
O12 0.00695 0.00280 0.00418
O13 -0.01118 0.00209 -0.00612
O14 -0.00710 0.18087 -0.34838
O15 0.01112 0.00675 -0.00921
O16 0.00420 -0.00258 -0.00563
O17 -0.00195 0.00142 0.00433
O18 -0.00212 -0.00717 0.01899
O19 0.00584 -0.00805 0.00873
O20 -0.00003 0.00189 0.00276
O21 0.00272 0.00422 0.00625
O22 -0.00437 -0.00788 0.00816
O23 -0.00145 0.00129 0.00511
O24 0.00128 0.00303 0.00453
Sb1 -0.00270 -0.00089 -0.00502
Sb2 -0.00340 -0.00227 -0.00960
Sb3 0.01538 0.01899 -0.00600
Sb4 0.01071 -0.00446 0.01224
Sb5 0.00046 -0.00206 0.00805
Lu1 0.00357 -0.00882 -0.00585
Lu2 -0.00448 -0.00002 -0.00033
Lu3 0.02959 -0.00693 0.03299

O14 moved by -0.00447 -0.00334 -0.01392
B1 0.00367 -0.00416 -0.00834
B2 0.00047 0.00150 -0.00292
B3 0.00144 0.11627 -0.24729
B4 0.00159 0.00110 -0.00367
B5 -0.00020 0.00046 0.00912
B6 -0.00094 0.00084 0.00540
B7 0.00440 -0.00420 0.00335
B8 -0.00306 -0.01021 0.00560
O1 -0.00138 0.00098 -0.00449
O2 0.00654 0.01156 -0.01313
O3 0.00376 -0.00211 -0.00607
O4 0.00298 0.00712 -0.00858
O5 0.00356 -0.00266 0.00363
O6 0.04074 0.02278 -0.07157
O7 0.00264 0.00206 0.00377
O8 0.00733 0.03714 0.01542
O9 0.00405 -0.00240 0.00538
O10 -0.00127 0.00152 0.00439
O11 -0.00722 0.00022 0.00381
O12 -0.00310 -0.00700 -0.00424
O13 -0.00958 0.00122 -0.00155
O14 0.00551 -0.19334 0.36016
O15 -0.00454 0.00008 0.00711
O16 -0.00061 0.00294 0.00322
O17 -0.00371 0.00563 -0.00158
O18 0.00489 0.00362 -0.01340
O19 -0.02105 0.00139 -0.00150
O20 -0.00037 0.00016 -0.00171
O21 -0.00257 -0.00325 -0.00723
O22 -0.00121 0.00521 0.00105
O23 0.00078 -0.00218 -0.00557
O24 -0.00071 -0.00871 0.00078
Sb1 0.00035 -0.00499 0.00518
Sb2 0.00077 0.00371 0.00937
Sb3 -0.01582 -0.01461 0.01261
Sb4 0.00420 0.00072 -0.01648
Sb5 0.00484 0.00546 -0.01423
Lu1 -0.00419 0.01294 0.00976
Lu2 0.00176 0.00034 -0.00363
Lu3 -0.02474 0.01288 -0.03189

O15 moved by 0.01500 -0.00001 0.00001
B1 0.23533 -0.05670 -0.17679
B2 0.00303 -0.00289 -0.00228
B3 -0.01230 0.00390 -0.00625
B4 -0.00280 0.00155 -0.00081
B5 -0.00574 -0.00287 0.00807
B6 0.00478 -0.00454 -0.00472
B7 0.00705 -0.00215 -0.00615
B8 -0.00271 -0.00167 0.00375
O1 -0.00592 -0.00007 0.00084
O2 0.00692 0.00786 -0.01100
O3 0.00731 0.00004 -0.00655
O4 -0.00279 0.00341 -0.00060
O5 -0.01361 0.00251 -0.03855
O6 0.00048 -0.00578 0.00813
O7 0.00150 -0.00128 0.00180
O8 0.00648 -0.00497 0.00504
O9 -0.00282 0.00734 0.00399
O10 -0.00342 0.00305 0.00530
O11 0.06319 -0.04781 -0.02782
O12 0.00497 -0.00342 0.00057
O13 -0.00930 0.00468 -0.00345
O14 0.02245 0.00273 0.00258
O15 -0.33442 0.07759 0.24596
O16 0.00264 -0.00280 -0.00110
O17 -0.00305 0.00321 0.00122
O18 0.00683 -0.00392 -0.00362
O19 -0.01131 -0.00575 0.00679
O20 0.01531 0.00576 0.01877
O21 -0.00063 -0.00047 -0.00705
O22 0.00272 0.00855 0.00223
O23 -0.00351 0.00352 0.00108
O24 0.00657 -0.01036 -0.00680
Sb1 -0.00692 -0.00619 0.00282
Sb2 -0.00633 0.00719 0.01246
Sb3 0.01388 0.00188 -0.00541
Sb4 -0.00039 0.00268 -0.00176
Sb5 -0.01292 0.01201 -0.02010
Lu1 0.00194 -0.00076 -0.00025
Lu2 0.01748 0.00487 0.00079
Lu3 0.01003 0.00010 -0.00111

O15 moved by -0.01500 0.00001 -0.00001
B1 -0.22435 0.04757 0.15796
B2 -0.00314 0.00577 -0.00072
B3 0.01175 0.00066 0.00677
B4 0.00307 -0.00337 0.00167
B5 0.00363 -0.00097 -0.00537
B6 -0.00495 0.00074 0.00914
B7 0.00422 -0.00127 -0.00310
B8 0.00126 -0.00656 -0.00308
O1 0.00088 0.00363 -0.00547
O2 0.00392 0.00630 -0.00450
O3 -0.00150 -0.00179 0.00115
O4 0.00107 0.00321 -0.00199
O5 0.01395 -0.00587 0.03879
O6 -0.00647 -0.00535 -0.00782
O7 0.00112 0.00525 -0.00040
O8 -0.00358 0.00228 0.00282
O9 0.00338 -0.01101 -0.00502
O10 0.00025 -0.00042 0.00157
O11 -0.06718 0.04915 0.02944
O12 -0.00105 -0.00074 -0.00061
O13 -0.01149 -0.00136 -0.00419
O14 -0.01700 -0.00512 0.00026
O15 0.33160 -0.06313 -0.23224
O16 0.00096 0.00315 -0.00131
O17 -0.00266 0.00387 0.00152
O18 -0.00397 0.00047 0.00883
O19 -0.00433 -0.00086 0.00035
O20 -0.01544 -0.00350 -0.01732
O21 0.00081 0.00142 0.00596
O22 -0.00826 -0.01130 0.00695
O23 0.00279 -0.00439 -0.00152
O24 -0.00606 0.00466 0.01223
Sb1 0.00465 0.00036 -0.00260
Sb2 0.00367 -0.00569 -0.01250
Sb3 -0.01449 0.00263 0.01206
Sb4 0.01528 -0.00653 -0.00274
Sb5 0.01858 -0.00863 0.01377
Lu1 -0.00253 0.00487 0.00420
Lu2 -0.02038 -0.00432 -0.00467
Lu3 -0.00803 0.00621 0.00174

O15 moved by 0.00460 0.01428 0.00000
B1 0.01957 0.08413 0.00473
B2 0.00602 -0.01393 0.00052
B3 -0.00301 0.00991 -0.00459
B4 0.00820 -0.00613 0.00228
B5 -0.00253 0.00342 -0.00281
B6 0.00085 0.00126 -0.00179
B7 0.00561 -0.00463 0.00100
B8 -0.00052 -0.00625 -0.00032
O1 -0.00364 -0.00171 0.00035
O2 0.00396 0.00815 -0.00818
O3 0.00285 -0.00182 -0.00114
O4 0.00024 0.00495 -0.00394
O5 -0.00222 -0.02605 -0.01916
O6 -0.00120 -0.00793 0.00544
O7 -0.00538 0.01754 -0.00601
O8 0.00074 -0.00518 0.00340
O9 0.00272 0.02409 0.00793
O10 -0.00315 0.00475 0.00519
O11 -0.02703 -0.00978 0.00674
O12 0.00016 0.00154 -0.00297
O13 -0.00593 0.01009 -0.00863
O14 0.01429 -0.00256 0.00403
O15 -0.02987 -0.13830 -0.01146
O16 -0.00075 0.00138 -0.00046
O17 -0.00439 0.00593 0.00005
O18 0.00395 -0.00024 -0.00071
O19 -0.01248 0.00354 -0.00399
O20 0.01191 -0.00466 0.00832
O21 0.00000 -0.00550 -0.00186
O22 -0.00114 0.02200 0.00837
O23 0.00100 -0.00183 0.00357
O24 -0.00729 -0.00372 0.01020
Sb1 -0.00214 -0.00405 0.00082
Sb2 -0.00133 0.00153 -0.00031
Sb3 0.00696 0.00432 0.00627
Sb4 0.00844 -0.00154 -0.00112
Sb5 0.00585 0.00572 0.00239
Lu1 -0.00305 -0.00058 -0.00145
Lu2 0.01140 0.01604 0.00129
Lu3 0.00230 0.01611 -0.00194

O15 moved by -0.00460 -0.01428 0.00000
B1 -0.02009 -0.08623 -0.00458
B2 -0.00623 0.01685 -0.00338
B3 0.00220 -0.00541 0.00508
B4 -0.00769 0.00418 -0.00135
B5 0.00048 -0.00729 0.00546
B6 -0.00111 -0.00499 0.00625
B7 0.00564 0.00123 -0.01030
B8 -0.00081 -0.00201 0.00078
O1 -0.00135 0.00527 -0.00499
O2 0.00684 0.00595 -0.00721
O3 0.00291 0.00008 -0.00419
O4 -0.00198 0.00163 0.00139
O5 0.00274 0.02233 0.01989
O6 -0.00466 -0.00311 -0.00494
O7 0.00772 -0.01318 0.00721
O8 0.00231 0.00239 0.00444
O9 -0.00229 -0.02827 -0.00919
O10 0.00005 -0.00219 0.00156
O11 0.02089 0.01316 -0.00384
O12 0.00366 -0.00558 0.00287
O13 -0.01466 -0.00677 0.00095
O14 -0.00864 0.00038 -0.00132
O15 0.04062 0.14241 0.00188
O16 0.00429 -0.00099 -0.00194
O17 -0.00128 0.00111 0.00273
O18 -0.00128 -0.00308 0.00616
O19 -0.00297 -0.01026 0.01127
O20 -0.01227 0.00661 -0.00727
O21 0.00015 0.00649 0.00085
O22 -0.00455 -0.02443 0.00103
O23 -0.00163 0.00091 -0.00382
O24 0.00771 -0.00215 -0.00485
Sb1 -0.00009 -0.00163 -0.00064
Sb2 -0.00128 -0.00023 -0.00007
Sb3 -0.00764 0.00039 0.00013
Sb4 0.00636 -0.00221 -0.00333
Sb5 -0.00019 -0.00246 -0.00827
Lu1 0.00248 0.00460 0.00547
Lu2 -0.01305 -0.01246 -0.00357
Lu3 -0.00132 -0.01100 0.00368

O15 moved by 0.00447 0.00334 0.01392
B1 -0.09331 0.05725 0.20610
B2 0.00298 -0.00472 0.00234
B3 -0.00548 0.00365 0.00737
B4 0.00087 -0.00182 0.00246
B5 0.00617 -0.00313 -0.00627
B6 0.00077 -0.00564 -0.01050
B7 0.00555 -0.00013 -0.00978
B8 0.00334 -0.00357 -0.00877
O1 -0.00181 0.00108 0.00373
O2 0.00357 0.00323 -0.00024
O3 -0.00270 0.00039 0.00261
O4 -0.00240 0.00045 0.00190
O5 -0.03475 -0.01900 0.08327
O6 0.00479 -0.00390 0.00325
O7 -0.00046 0.00370 -0.00495
O8 0.00211 -0.00346 -0.00031
O9 0.00208 0.01007 -0.00156
O10 -0.00127 0.00063 0.00239
O11 -0.02543 0.00714 -0.01471
O12 0.00126 -0.00123 -0.00070
O13 -0.00784 0.00580 -0.00935
O14 0.00293 0.00003 -0.00372
O15 0.13578 -0.09152 -0.33213
O16 0.00202 0.00075 -0.00301
O17 -0.00192 0.00228 0.00460
O18 -0.00135 -0.00022 0.00652
O19 -0.00478 -0.00888 0.00787
O20 0.02370 0.00143 0.01669
O21 -0.00411 0.00038 0.01427
O22 -0.00887 0.00479 0.01347
O23 0.00144 0.00414 0.00975
O24 -0.01107 0.00313 0.01140
Sb1 0.00770 0.00415 -0.00519
Sb2 0.00264 -0.00303 -0.00509
Sb3 -0.01777 0.01453 -0.01424
Sb4 0.01028 -0.00263 0.00283
Sb5 -0.00185 0.00738 0.00683
Lu1 -0.00374 0.00010 -0.00364
Lu2 0.00639 0.00854 0.01153
Lu3 0.00453 0.00788 0.01293

O15 moved by -0.00447 -0.00334 -0.01392
B1 0.10552 -0.06307 -0.21520
B2 -0.00310 0.00756 -0.00532
B3 0.00469 0.00091 -0.00710
B4 -0.00057 -0.00005 -0.00159
B5 -0.00818 -0.00079 0.00898
B6 -0.00096 0.00190 0.01490
B7 0.00572 -0.00332 0.00055
B8 -0.00477 -0.00474 0.00941
O1 -0.00320 0.00242 -0.00834
O2 0.00730 0.01097 -0.01530
O3 0.00847 -0.00215 -0.00797
O4 0.00067 0.00619 -0.00451
O5 0.03702 0.01614 -0.08527
O6 -0.01084 -0.00723 -0.00281
O7 0.00300 0.00027 0.00628
O8 0.00095 0.00067 0.00822
O9 -0.00157 -0.01379 0.00058
O10 -0.00191 0.00203 0.00447
O11 0.01931 -0.00396 0.01782
O12 0.00264 -0.00288 0.00069
O13 -0.01288 -0.00248 0.00165
O14 0.00300 -0.00225 0.00650
O15 -0.14106 0.09812 0.33664
O16 0.00158 -0.00036 0.00057
O17 -0.00376 0.00482 -0.00187
O18 0.00415 -0.00315 -0.00125
O19 -0.01076 0.00220 -0.00072
O20 -0.02348 0.00068 -0.01539
O21 0.00412 0.00053 -0.01503
O22 0.00328 -0.00728 -0.00416
O23 -0.00215 -0.00503 -0.01016
O24 0.01145 -0.00885 -0.00603
Sb1 -0.01015 -0.01008 0.00541
Sb2 -0.00533 0.00448 0.00476
Sb3 0.01739 -0.01009 0.02083
Sb4 0.00457 -0.00117 -0.00722
Sb5 0.00740 -0.00400 -0.01274
Lu1 0.00316 0.00402 0.00753
Lu2 -0.00852 -0.00633 -0.01489
Lu3 -0.00223 -0.00086 -0.01288

O16 moved by 0.01500 -0.00001 0.00001
B1 -0.00249 0.00010 -0.00194
B2 -0.01226 0.00662 -0.00881
B3 0.00208 -0.00446 -0.00295
B4 0.23134 -0.00470 -0.11893
B5 0.00189 -0.00539 0.00323
B6 -0.00251 -0.00119 0.00829
B7 0.00123 -0.00145 0.00128
B8 0.00116 -0.00432 -0.00217
O1 -0.00198 0.00319 -0.00602
O2 0.00223 0.00627 -0.00647
O3 0.00038 0.00123 -0.00564
O4 0.00307 0.00229 -0.00651
O5 0.00171 -0.00250 0.00023
O6 -0.00486 -0.00328 0.00416
O7 0.08708 -0.03635 -0.02865
O8 -0.00546 0.00895 0.01120
O9 0.00573 -0.00239 0.00169
O10 0.00225 -0.00047 0.00463
O11 -0.00141 -0.00082 0.00260
O12 0.00963 0.02266 -0.05327
O13 0.00636 0.00413 -0.00386
O14 0.00073 0.00315 0.00366
O15 0.00415 0.00048 -0.00036
O16 -0.37603 -0.03487 0.22974
O17 -0.00254 0.00154 -0.00187
O18 -0.00022 -0.00049 0.00166
O19 -0.00528 -0.00893 -0.00295
O20 0.00793 0.00506 -0.00301
O21 -0.00025 0.00223 -0.00240
O22 -0.00102 -0.00010 0.00749
O23 0.00251 -0.00359 -0.00271
O24 -0.01114 -0.00824 0.00468
Sb1 -0.00116 -0.00257 -0.00062
Sb2 0.01497 -0.00525 0.00653
Sb3 0.00247 0.01143 0.00908
Sb4 0.05959 0.03753 -0.03163
Sb5 0.01067 0.00627 -0.00275
Lu1 -0.01312 -0.00421 0.00993
Lu2 -0.01630 0.01041 -0.01699
Lu3 -0.00119 0.00205 0.00045

O16 moved by -0.01500 0.00001 -0.00001
B1 0.00424 -0.00354 -0.00078
B2 0.01208 -0.00378 0.00590
B3 -0.00270 0.00892 0.00333
B4 -0.21238 0.00309 0.10301
B5 -0.00396 0.00146 -0.00047
B6 0.00225 -0.00253 -0.00367
B7 0.00999 -0.00191 -0.01057
B8 -0.00256 -0.00398 0.00280
O1 -0.00303 0.00037 0.00129
O2 0.00858 0.00791 -0.00905
O3 0.00540 -0.00296 0.00022
O4 -0.00480 0.00430 0.00389
O5 -0.00079 -0.00086 -0.00036
O6 -0.00108 -0.00779 -0.00359
O7 -0.08239 0.03919 0.02900
O8 0.00851 -0.01143 -0.00321
O9 -0.00518 -0.00129 -0.00274
O10 -0.00538 0.00308 0.00216
O11 -0.00404 0.00361 0.00008
O12 -0.00610 -0.02660 0.05261
O13 -0.02745 -0.00106 -0.00368
O14 0.00503 -0.00532 -0.00087
O15 0.00248 0.00631 -0.00170
O16 0.36003 0.03742 -0.21488
O17 -0.00313 0.00548 0.00460
O18 0.00299 -0.00289 0.00358
O19 -0.01034 0.00244 0.01029
O20 -0.00811 -0.00308 0.00399
O21 0.00035 -0.00123 0.00137
O22 -0.00453 -0.00251 0.00179
O23 -0.00316 0.00261 0.00223
O24 0.01169 0.00246 0.00059
Sb1 -0.00120 -0.00321 0.00089
Sb2 -0.01757 0.00667 -0.00670
Sb3 -0.00282 -0.00678 -0.00233
Sb4 -0.04526 -0.04289 0.02817
Sb5 -0.00533 -0.00296 -0.00354
Lu1 0.01248 0.00820 -0.00588
Lu2 0.01356 -0.00991 0.01273
Lu3 0.00364 0.00499 -0.00046

O16 moved by 0.00460 0.01428 0.00000
B1 0.00741 -0.00462 -0.00036
B2 -0.00225 0.00871 -0.00713
B3 0.00717 -0.01647 0.00185
B4 0.06528 0.07527 -0.03573
B5 -0.00042 -0.00874 0.00905
B6 -0.00024 -0.00675 0.00100
B7 0.00287 0.00269 -0.00717
B8 -0.00057 0.00148 -0.00164
O1 -0.00553 0.00492 -0.00169
O2 0.00359 0.00473 -0.00585
O3 0.00373 0.00396 -0.00834
O4 0.00001 0.00114 -0.00094
O5 -0.00064 0.00057 -0.00211
O6 -0.00699 -0.00045 0.00478
O7 -0.00130 -0.02216 0.00020
O8 0.00189 0.04142 0.01417
O9 0.00083 -0.00517 0.00044
O10 -0.00094 -0.00065 0.00569
O11 -0.00764 0.00779 -0.00053
O12 0.02725 0.00719 -0.05798
O13 -0.00057 -0.00039 -0.00168
O14 0.00562 0.00801 -0.00371
O15 0.00073 0.00463 0.00014
O16 -0.14270 -0.20266 0.13119
O17 -0.00247 -0.00240 0.00191
O18 0.00477 -0.00367 0.00247
O19 -0.01127 -0.00808 0.00477
O20 -0.00372 0.02703 0.00097
O21 -0.00199 0.00542 -0.00357
O22 -0.00147 -0.00351 0.00451
O23 -0.00030 0.00303 0.00138
O24 -0.00720 0.00095 -0.00543
Sb1 -0.00342 -0.00257 -0.00335
Sb2 0.00786 -0.00549 0.00958
Sb3 0.00479 0.00475 0.00043
Sb4 0.04984 0.09770 -0.04808
Sb5 0.01444 -0.01908 -0.00177
Lu1 -0.00751 0.00017 0.00250
Lu2 -0.00077 0.00000 -0.00196
Lu3 0.00178 0.00128 0.00201

O16 moved by -0.00460 -0.01428 0.00000
B1 -0.00551 0.00114 -0.00234
B2 0.00213 -0.00590 0.00426
B3 -0.00795 0.02122 -0.00150
B4 -0.06476 -0.07745 0.03630
B5 -0.00160 0.00490 -0.00643
B6 0.00006 0.00297 0.00335
B7 0.00849 -0.00614 -0.00215
B8 -0.00089 -0.00974 0.00230
O1 0.00052 -0.00138 -0.00284
O2 0.00728 0.00945 -0.00967
O3 0.00201 -0.00577 0.00304
O4 -0.00179 0.00551 -0.00159
O5 0.00152 -0.00389 0.00198
O6 0.00119 -0.01073 -0.00438
O7 0.00271 0.02652 0.00144
O8 0.00091 -0.04561 -0.00666
O9 -0.00035 0.00144 -0.00151
O10 -0.00226 0.00332 0.00116
O11 0.00201 -0.00485 0.00314
O12 -0.02330 -0.01185 0.05737
O13 -0.02050 0.00370 -0.00605
O14 0.00022 -0.01038 0.00651
O15 0.00588 0.00223 -0.00222
O16 0.15200 0.21260 -0.13893
O17 -0.00325 0.00949 0.00092
O18 -0.00193 0.00027 0.00285
O19 -0.00431 0.00137 0.00238
O20 0.00314 -0.02456 0.00013
O21 0.00211 -0.00451 0.00260
O22 -0.00408 0.00086 0.00470
O23 -0.00045 -0.00387 -0.00175
O24 0.00784 -0.00687 0.01089
Sb1 0.00110 -0.00331 0.00358
Sb2 -0.01070 0.00708 -0.01002
Sb3 -0.00528 -0.00041 0.00616
Sb4 -0.03961 -0.10943 0.04972
Sb5 -0.00862 0.02255 -0.00425
Lu1 0.00710 0.00403 0.00131
Lu2 -0.00172 0.00017 -0.00179
Lu3 0.00062 0.00586 -0.00200

O16 moved by 0.00447 0.00334 0.01392
B1 0.00141 -0.00183 0.00005
B2 -0.00209 0.00116 0.00047
B3 0.00203 -0.00234 0.00412
B4 -0.02982 0.01415 0.10016
B5 0.00132 -0.00021 -0.00550
B6 0.00124 -0.00186 -0.00850
B7 0.00800 -0.00142 -0.00881
B8 -0.00126 -0.00565 -0.00369
O1 -0.00124 -0.00022 0.00525
O2 0.00576 0.00741 -0.00551
O3 -0.00052 -0.00408 0.00276
O4 -0.00321 0.00433 0.00253
O5 0.00061 -0.00149 -0.00067
O6 -0.00472 -0.00616 -0.00003
O7 -0.01438 0.00338 -0.01694
O8 0.00549 0.02190 -0.00008
O9 -0.00064 -0.00265 -0.00213
O10 -0.00099 0.00240 0.00372
O11 -0.00421 -0.00071 -0.00338
O12 -0.03239 -0.03297 0.03909
O13 -0.01046 0.00546 -0.00881
O14 0.00703 0.00107 -0.00478
O15 0.00299 0.00374 -0.00260
O16 0.08955 0.00788 -0.16103
O17 -0.00366 0.00194 0.00572
O18 0.00241 0.00036 0.00806
O19 -0.01185 -0.00357 0.00638
O20 -0.01123 0.01329 0.00555
O21 0.00028 -0.00132 0.00322
O22 -0.00115 -0.00031 0.00596
O23 -0.00158 0.00231 0.00350
O24 0.00012 -0.00912 0.00936
Sb1 -0.00433 -0.00412 -0.00525
Sb2 -0.01177 0.00793 -0.01466
Sb3 0.00186 -0.00011 -0.00173
Sb4 0.00196 -0.01870 0.03602
Sb5 0.00913 -0.00387 0.01025
Lu1 0.00842 0.00311 -0.00339
Lu2 -0.00013 -0.00291 0.00421
Lu3 0.00198 0.00384 0.00112

O16 moved by -0.00447 -0.00334 -0.01392
B1 0.00041 -0.00165 -0.00278
B2 0.00199 0.00175 -0.00348
B3 -0.00274 0.00686 -0.00368
B4 0.03205 -0.01537 -0.09898
B5 -0.00339 -0.00367 0.00820
B6 -0.00146 -0.00194 0.01292
B7 0.00333 -0.00202 -0.00047
B8 -0.00019 -0.00264 0.00433
O1 -0.00381 0.00377 -0.00988
O2 0.00509 0.00675 -0.01000
O3 0.00634 0.00236 -0.00816
O4 0.00145 0.00230 -0.00508
O5 0.00029 -0.00183 0.00056
O6 -0.00116 -0.00491 0.00054
O7 0.01626 0.00095 0.01864
O8 -0.00246 -0.02492 0.00795
O9 0.00115 -0.00110 0.00109
O10 -0.00222 0.00025 0.00315
O11 -0.00134 0.00348 0.00599
O12 0.03691 0.02937 -0.03936
O13 -0.01034 -0.00218 0.00116
O14 -0.00115 -0.00331 0.00753
O15 0.00363 0.00311 0.00052
O16 -0.08761 -0.00915 0.15828
O17 -0.00209 0.00511 -0.00282
O18 0.00041 -0.00378 -0.00281
O19 -0.00375 -0.00303 0.00084
O20 0.01074 -0.01098 -0.00446
O21 -0.00015 0.00227 -0.00422
O22 -0.00433 -0.00232 0.00328
O23 0.00086 -0.00316 -0.00390
O24 0.00045 0.00316 -0.00403
Sb1 0.00201 -0.00171 0.00542
Sb2 0.00899 -0.00648 0.01442
Sb3 -0.00232 0.00457 0.00833
Sb4 0.01276 0.01529 -0.04091
Sb5 -0.00361 0.00733 -0.01625
Lu1 -0.00895 0.00103 0.00727
Lu2 -0.00249 0.00318 -0.00803
Lu3 0.00043 0.00327 -0.00108

O17 moved by 0.01500 -0.00001 0.00001
B1 0.00389 -0.00151 -0.00375
B2 0.00057 -0.00304 -0.00727
B3 -0.00240 0.00686 0.00137
B4 -0.00175 -0.00134 0.00214
B5 -0.00687 0.00317 0.00125
B6 0.00077 -0.00313 0.00168
B7 0.25036 -0.13543 0.01975
B8 -0.01301 -0.01533 0.01493
O1 -0.00531 0.00203 -0.00277
O2 0.04548 0.00825 0.00128
O3 0.00432 -0.00509 -0.00303
O4 0.06995 -0.04719 -0.03872
O5 -0.00294 -0.00321 -0.00172
O6 0.00042 -0.00454 -0.00199
O7 0.00164 0.00227 -0.00082
O8 0.00806 -0.00255 0.00951
O9 -0.00100 0.00203 0.00179
O10 -0.00857 0.01000 0.00994
O11 -0.00564 0.00014 0.00314
O12 0.00501 -0.00292 -0.00151
O13 -0.01152 0.00433 -0.00134
O14 0.00392 -0.00313 0.00249
O15 0.00312 0.00184 0.00039
O16 0.00206 0.00049 -0.00222
O17 -0.40284 0.24507 -0.09492
O18 0.00411 0.00162 0.00035
O19 0.00216 -0.04842 0.04331
O20 -0.00198 0.00122 0.00197
O21 0.00476 -0.00570 0.00032
O22 0.00349 0.00016 0.00042
O23 0.00185 0.00143 -0.00019
O24 0.00087 -0.00845 -0.00010
Sb1 0.03944 -0.01815 0.03977
Sb2 -0.00227 0.00030 -0.00202
Sb3 -0.01625 -0.00883 0.01226
Sb4 0.01420 -0.00111 0.00001
Sb5 0.02062 0.00612 -0.00891
Lu1 0.00634 0.01256 0.01189
Lu2 -0.00339 0.00155 -0.00267
Lu3 -0.01169 0.00765 -0.00598

O17 moved by -0.01500 0.00001 -0.00001
B1 -0.00210 -0.00195 0.00102
B2 -0.00077 0.00602 0.00437
B3 0.00175 -0.00248 -0.00098
B4 0.00215 -0.00053 -0.00130
B5 0.00484 -0.00707 0.00144
B6 -0.00102 -0.00060 0.00279
B7 -0.25827 0.15030 -0.03350
B8 0.01166 0.00704 -0.01419
O1 0.00031 0.00150 -0.00188
O2 -0.03353 0.00586 -0.01623
O3 0.00145 0.00333 -0.00229
O4 -0.07326 0.05546 0.03721
O5 0.00390 -0.00017 0.00163
O6 -0.00639 -0.00652 0.00257
O7 0.00088 0.00180 0.00219
O8 -0.00524 -0.00013 -0.00163
O9 0.00157 -0.00581 -0.00284
O10 0.00543 -0.00747 -0.00329
O11 0.00015 0.00267 -0.00052
O12 -0.00115 -0.00118 0.00151
O13 -0.00918 -0.00107 -0.00636
O14 0.00191 0.00096 0.00026
O15 0.00350 0.00499 -0.00248
O16 0.00147 -0.00015 -0.00019
O17 0.41615 -0.25787 0.09926
O18 -0.00134 -0.00499 0.00490
O19 -0.01738 0.04240 -0.03655
O20 0.00162 0.00091 -0.00094
O21 -0.00466 0.00670 -0.00133
O22 -0.00905 -0.00280 0.00878
O23 -0.00257 -0.00237 -0.00023
O24 -0.00032 0.00253 0.00530
Sb1 -0.04135 0.01170 -0.03770
Sb2 -0.00037 0.00110 0.00179
Sb3 0.01586 0.01355 -0.00578
Sb4 0.00070 -0.00251 -0.00434
Sb5 -0.01523 -0.00275 0.00279
Lu1 -0.00702 -0.00856 -0.00804
Lu2 0.00069 -0.00121 -0.00128
Lu3 0.01418 -0.00059 0.00608

O17 moved by 0.00460 0.01428 0.00000
B1 0.00315 -0.00452 0.00113
B2 -0.00008 0.00536 -0.00633
B3 0.00225 -0.00955 0.00260
B4 0.00127 -0.00036 -0.00023
B5 0.00198 -0.00562 0.00225
B6 -0.00007 -0.00682 0.00348
B7 -0.04836 0.11796 -0.01747
B8 -0.00245 -0.00309 0.00059
O1 -0.00248 0.00576 -0.00298
O2 0.01098 -0.00012 0.00043
O3 0.00211 0.00365 -0.00558
O4 -0.02758 -0.01101 0.00608
O5 0.00076 -0.00011 -0.00403
O6 -0.00567 -0.00355 0.00193
O7 0.00090 0.00158 0.00156
O8 -0.00807 0.00706 0.01334
O9 -0.00086 -0.00284 -0.00099
O10 0.00269 -0.00112 0.02033
O11 -0.00597 0.00525 -0.00333
O12 0.00160 -0.00193 0.00060
O13 -0.00539 -0.00393 -0.00084
O14 0.00564 0.00549 -0.00294
O15 0.00293 0.00544 -0.00239
O16 0.00001 -0.00504 -0.00126
O17 0.11194 -0.15686 0.04005
O18 0.00135 -0.00096 0.00365
O19 -0.03999 0.01732 -0.03002
O20 0.00075 0.00721 0.00054
O21 -0.00236 0.00428 -0.00028
O22 -0.00391 -0.00289 0.00433
O23 0.00146 0.00244 -0.00003
O24 -0.00401 -0.00128 0.00079
Sb1 -0.00329 0.03012 -0.02315
Sb2 -0.00480 -0.00406 0.00043
Sb3 -0.00049 0.00852 0.00187
Sb4 0.01041 0.01023 -0.00964
Sb5 -0.00609 -0.00903 0.00652
Lu1 0.00193 -0.00303 -0.00061
Lu2 -0.00094 0.00100 -0.00244
Lu3 0.00871 -0.00095 0.00205

O17 moved by -0.00460 -0.01428 0.00000
B1 -0.00135 0.00105 -0.00388
B2 -0.00008 -0.00246 0.00338
B3 -0.00296 0.01410 -0.00215
B4 -0.00093 -0.00151 0.00111
B5 -0.00410 0.00174 0.00050
B6 -0.00014 0.00308 0.00100
B7 0.05700 -0.12174 0.00748
B8 0.00100 -0.00514 0.00007
O1 -0.00256 -0.00218 -0.00165
O2 -0.00006 0.01424 -0.01593
O3 0.00377 -0.00557 0.00027
O4 0.02631 0.01696 -0.00890
O5 0.00010 -0.00326 0.00401
O6 -0.00021 -0.00754 -0.00144
O7 0.00163 0.00249 -0.00023
O8 0.01111 -0.00989 -0.00569
O9 0.00138 -0.00088 -0.00007
O10 -0.00588 0.00382 -0.01326
O11 0.00040 -0.00244 0.00592
O12 0.00232 -0.00221 -0.00065
O13 -0.01539 0.00724 -0.00683
O14 0.00025 -0.00772 0.00570
O15 0.00367 0.00138 0.00034
O16 0.00359 0.00544 -0.00116
O17 -0.11497 0.16495 -0.03527
O18 0.00149 -0.00247 0.00160
O19 0.02391 -0.02414 0.03685
O20 -0.00118 -0.00507 0.00053
O21 0.00251 -0.00337 -0.00073
O22 -0.00162 0.00026 0.00492
O23 -0.00224 -0.00335 -0.00039
O24 0.00456 -0.00457 0.00447
Sb1 0.00085 -0.03555 0.02247
Sb2 0.00210 0.00555 -0.00067
Sb3 0.00006 -0.00418 0.00479
Sb4 0.00443 -0.01413 0.00519
Sb5 0.01170 0.01245 -0.01266
Lu1 -0.00242 0.00724 0.00461
Lu2 -0.00173 -0.00070 -0.00154
Lu3 -0.00634 0.00809 -0.00210

O17 moved by 0.00447 0.00334 0.01392
B1 0.00179 -0.00006 -0.00712
B2 0.00247 -0.00126 -0.01920
B3 -0.00013 0.00144 -0.00335
B4 0.00556 -0.00110 -0.00307
B5 -0.00429 -0.00281 0.00667
B6 -0.00060 -0.00217 0.00885
B7 0.07287 -0.02361 0.08153
B8 -0.00580 -0.01219 0.01366
O1 -0.00344 0.00384 -0.00625
O2 0.03195 0.01093 -0.01288
O3 0.00356 -0.00279 -0.00845
O4 -0.01910 0.00311 -0.02364
O5 -0.00088 -0.00423 0.00159
O6 -0.00385 -0.00380 0.00320
O7 -0.00086 0.00262 0.00207
O8 0.00431 0.00558 0.03269
O9 -0.00167 0.00354 0.00609
O10 -0.00471 0.01393 0.03231
O11 -0.00214 -0.00223 0.00798
O12 0.00188 -0.00320 0.00245
O13 -0.00650 -0.00082 0.00531
O14 0.00013 -0.00176 0.00517
O15 0.00304 0.00226 0.00256
O16 -0.00153 0.00047 0.00339
O17 -0.16211 0.08989 -0.25126
O18 0.00204 0.00212 -0.00014
O19 0.02402 -0.06214 0.03594
O20 0.00445 0.00001 -0.00223
O21 0.00177 0.00037 -0.00264
O22 0.00006 -0.00095 -0.00091
O23 0.00137 -0.00092 -0.00260
O24 -0.00421 -0.00332 -0.00242
Sb1 0.04338 -0.02617 0.12736
Sb2 -0.00343 -0.00105 -0.00135
Sb3 -0.00318 0.00403 0.00477
Sb4 0.01391 -0.00233 -0.02352
Sb5 0.01519 0.01027 -0.01178
Lu1 0.00452 -0.00200 0.00460
Lu2 -0.00162 0.00312 -0.00399
Lu3 -0.00825 0.00341 -0.00133

O17 moved by -0.00447 -0.00334 -0.01392
B1 0.00001 -0.00337 0.00437
B2 -0.00259 0.00420 0.01598
B3 -0.00066 0.00324 0.00375
B4 -0.00528 -0.00078 0.00397
B5 0.00211 -0.00102 -0.00391
B6 0.00038 -0.00159 -0.00444
B7 -0.06125 0.02032 -0.09025
B8 0.00437 0.00380 -0.01278
O1 -0.00161 -0.00032 0.00160
O2 -0.02039 0.00335 -0.00274
O3 0.00227 0.00091 0.00306
O4 0.01836 0.00292 0.02052
O5 0.00174 0.00086 -0.00167
O6 -0.00196 -0.00728 -0.00273
O7 0.00339 0.00143 -0.00074
O8 -0.00115 -0.00846 -0.02515
O9 0.00214 -0.00714 -0.00702
O10 0.00158 -0.01083 -0.02445
O11 -0.00333 0.00497 -0.00527
O12 0.00207 -0.00092 -0.00252
O13 -0.01421 0.00413 -0.01281
O14 0.00566 -0.00056 -0.00236
O15 0.00358 0.00455 -0.00462
O16 0.00518 -0.00012 -0.00590
O17 0.14976 -0.07992 0.24308
O18 0.00080 -0.00550 0.00536
O19 -0.03988 0.05645 -0.02865
O20 -0.00489 0.00204 0.00332
O21 -0.00159 0.00050 0.00163
O22 -0.00555 -0.00166 0.01009
O23 -0.00206 0.00003 0.00220
O24 0.00477 -0.00244 0.00776
Sb1 -0.04074 0.01654 -0.11712
Sb2 0.00074 0.00251 0.00114
Sb3 0.00252 0.00025 0.00201
Sb4 0.00070 -0.00161 0.01913
Sb5 -0.00955 -0.00669 0.00544
Lu1 -0.00495 0.00624 -0.00045
Lu2 -0.00104 -0.00279 -0.00003
Lu3 0.01052 0.00375 0.00123

O18 moved by 0.01500 -0.00001 0.00001
B1 -0.00930 0.00367 0.00128
B2 -0.00251 0.00289 0.00049
B3 0.00006 0.00157 0.00064
B4 0.00383 -0.00022 -0.00020
B5 0.00910 -0.00982 0.00078
B6 -0.00344 0.00106 0.00142
B7 0.00098 -0.00115 -0.00020
B8 0.07158 0.01340 -0.01125
O1 0.00161 0.00029 -0.00245
O2 -0.00911 0.03677 -0.01736
O3 -0.00407 0.00438 0.00433
O4 0.00689 -0.00021 -0.00085
O5 0.00308 -0.00444 0.00045
O6 -0.00322 -0.00513 0.00070
O7 -0.00048 0.00201 -0.00144
O8 0.00122 -0.00050 0.00360
O9 0.00244 -0.00555 -0.00561
O10 0.00038 0.00038 0.00235
O11 0.00323 -0.00853 -0.00434
O12 -0.00630 0.00208 0.00834
O13 -0.00929 0.00110 -0.00469
O14 -0.00349 -0.00050 -0.00045
O15 0.00873 0.00445 -0.00598
O16 0.00019 0.00420 -0.00059
O17 -0.00009 0.00256 0.00140
O18 -0.10501 -0.00858 0.07087
O19 0.00119 -0.00190 0.00094
O20 0.00155 -0.00250 -0.00164
O21 0.01352 0.01919 0.00119
O22 -0.01396 -0.04148 -0.01895
O23 0.00187 -0.00213 0.00059
O24 -0.00356 -0.00158 0.00146
Sb1 -0.00544 -0.00396 0.00089
Sb2 0.04058 -0.01307 -0.03680
Sb3 0.00122 0.00521 0.00112
Sb4 0.00830 -0.00328 -0.00051
Sb5 0.00169 0.00153 0.00297
Lu1 -0.00597 0.00068 -0.00167
Lu2 -0.00410 0.00558 0.00089
Lu3 0.00611 0.00156 0.00832

O18 moved by -0.01500 0.00001 -0.00001
B1 0.01110 -0.00714 -0.00396
B2 0.00235 0.00006 -0.00346
B3 -0.00077 0.00298 -0.00021
B4 -0.00351 -0.00164 0.00107
B5 -0.01107 0.00591 0.00195
B6 0.00320 -0.00488 0.00307
B7 0.01026 -0.00222 -0.00904
B8 -0.07264 -0.01872 0.01180
O1 -0.00668 0.00334 -0.00212
O2 0.02054 -0.02223 0.00167
O3 0.00985 -0.00596 -0.00971
O4 -0.00846 0.00673 -0.00168
O5 -0.00216 0.00113 -0.00060
O6 -0.00267 -0.00594 -0.00018
O7 0.00303 0.00204 0.00282
O8 0.00179 -0.00225 0.00427
O9 -0.00190 0.00174 0.00451
O10 -0.00349 0.00223 0.00450
O11 -0.00885 0.01133 0.00679
O12 0.01024 -0.00622 -0.00825
O13 -0.01148 0.00219 -0.00296
O14 0.00933 -0.00173 0.00326
O15 -0.00207 0.00244 0.00389
O16 0.00339 -0.00388 -0.00184
O17 -0.00554 0.00446 0.00137
O18 0.10554 0.00095 -0.06465
O19 -0.01675 -0.00478 0.00627
O20 -0.00195 0.00461 0.00270
O21 -0.01309 -0.01779 -0.00221
O22 0.00792 0.03906 0.02832
O23 -0.00258 0.00129 -0.00102
O24 0.00409 -0.00420 0.00381
Sb1 0.00290 -0.00189 -0.00064
Sb2 -0.04278 0.01478 0.03666
Sb3 -0.00158 -0.00071 0.00554
Sb4 0.00657 -0.00052 -0.00394
Sb5 0.00382 0.00179 -0.00910
Lu1 0.00538 0.00341 0.00555
Lu2 0.00143 -0.00541 -0.00493
Lu3 -0.00278 0.00566 -0.00930

O18 moved by 0.00460 0.01428 0.00000
B1 0.00429 -0.00471 0.00145
B2 0.00045 0.00385 -0.00338
B3 -0.00109 -0.00139 0.00209
B4 -0.00286 0.00724 -0.00619
B5 -0.00761 -0.01347 0.01377
B6 0.00010 -0.00848 0.00454
B7 0.00504 0.00109 -0.00553
B8 0.02411 0.29546 0.01278
O1 -0.00481 0.00413 -0.00365
O2 0.03503 0.09580 -0.06052
O3 0.00865 0.03774 0.00892
O4 -0.00125 -0.00073 -0.00205
O5 -0.00125 0.00402 -0.00220
O6 -0.00109 -0.00221 -0.00086
O7 0.00500 -0.00164 0.00493
O8 0.00155 -0.00041 0.00204
O9 -0.00048 -0.00454 0.00002
O10 -0.00321 -0.00290 0.00259
O11 -0.00252 0.00633 0.00717
O12 0.00846 -0.00729 0.01012
O13 -0.01315 0.00179 -0.00269
O14 0.00078 -0.00068 -0.00470
O15 0.00290 0.00577 -0.00089
O16 0.00244 -0.00087 0.00129
O17 0.00108 0.00302 0.00431
O18 -0.03644 -0.52194 -0.05729
O19 -0.00736 -0.00542 0.00510
O20 0.00010 0.00127 -0.00045
O21 0.01939 0.01435 -0.00282
O22 -0.03803 0.06461 0.06038
O23 -0.00168 0.00579 -0.00092
O24 0.00193 0.00392 -0.00264
Sb1 -0.02593 -0.01466 0.01049
Sb2 0.00125 0.02513 0.00629
Sb3 0.00956 -0.00490 0.00850
Sb4 0.00962 -0.00421 0.00000
Sb5 0.00530 0.00489 -0.00306
Lu1 -0.00504 0.00509 -0.00199
Lu2 -0.00187 -0.01771 -0.00727
Lu3 0.00860 0.02689 0.00237

O18 moved by -0.00460 -0.01428 0.00000
B1 -0.00265 0.00138 -0.00424
B2 -0.00060 -0.00102 0.00039
B3 0.00038 0.00603 -0.00174
B4 0.00328 -0.00924 0.00715
B5 0.00552 0.00969 -0.01103
B6 -0.00037 0.00481 -0.00011
B7 0.00630 -0.00458 -0.00373
B8 -0.02494 -0.34188 -0.01578
O1 -0.00012 -0.00064 -0.00093
O2 -0.02466 -0.08405 0.04657
O3 -0.00281 -0.03826 -0.01377
O4 -0.00057 0.00743 -0.00055
O5 0.00221 -0.00751 0.00216
O6 -0.00479 -0.00890 0.00142
O7 -0.00252 0.00575 -0.00364
O8 0.00149 -0.00238 0.00588
O9 0.00103 0.00090 -0.00105
O10 0.00002 0.00571 0.00430
O11 -0.00294 -0.00379 -0.00474
O12 -0.00468 0.00321 -0.01021
O13 -0.00759 0.00152 -0.00497
O14 0.00502 -0.00165 0.00753
O15 0.00377 0.00097 -0.00121
O16 0.00114 0.00133 -0.00373
O17 -0.00688 0.00412 -0.00162
O18 0.03775 0.55846 0.06453
O19 -0.00815 -0.00117 0.00202
O20 -0.00050 0.00077 0.00147
O21 -0.01872 -0.01322 0.00182
O22 0.03357 -0.06836 -0.05240
O23 0.00102 -0.00674 0.00051
O24 -0.00142 -0.00978 0.00792
Sb1 0.02395 0.00869 -0.01046
Sb2 -0.00433 -0.02315 -0.00536
Sb3 -0.01022 0.00946 -0.00194
Sb4 0.00525 0.00037 -0.00439
Sb5 0.00019 -0.00152 -0.00294
Lu1 0.00450 -0.00097 0.00593
Lu2 -0.00083 0.01822 0.00337
Lu3 -0.00618 -0.01999 -0.00242

O18 moved by 0.00447 0.00334 0.01392
B1 0.00761 -0.00536 -0.00401
B2 0.00218 0.00131 -0.00674
B3 0.00069 0.00731 -0.00666
B4 -0.00079 0.00979 -0.01123
B5 -0.00701 -0.00294 0.01153
B6 0.00003 -0.00670 0.00682
B7 0.00665 -0.00330 0.00058
B8 0.01134 0.07865 0.08208
O1 -0.00770 0.00367 -0.00897
O2 -0.00258 -0.00391 -0.02637
O3 0.00994 0.01486 -0.00740
O4 0.00060 0.00113 -0.00538
O5 -0.00212 0.00180 0.00146
O6 -0.00380 -0.00522 0.00404
O7 0.00530 -0.00227 0.00607
O8 0.00216 -0.00397 0.00487
O9 -0.00196 0.00059 0.00596
O10 -0.00444 0.00111 0.00494
O11 0.00304 0.00855 0.02376
O12 0.01034 -0.00698 0.01700
O13 -0.01235 0.00215 -0.00117
O14 0.00460 -0.00817 0.01623
O15 -0.00137 0.00271 0.00399
O16 0.00067 0.00091 0.00525
O17 -0.00339 0.00487 -0.00038
O18 0.03224 -0.21005 -0.21322
O19 -0.00579 -0.00094 -0.00021
O20 0.00067 -0.00035 -0.00139
O21 0.00799 0.00450 -0.00674
O22 -0.03574 0.07862 0.03566
O23 -0.00183 0.00331 -0.00256
O24 0.00226 0.00018 -0.00262
Sb1 -0.00344 -0.00989 0.00144
Sb2 -0.02521 0.03323 0.08341
Sb3 0.00308 0.00171 0.00629
Sb4 0.00864 -0.00081 -0.00113
Sb5 -0.00811 0.00600 -0.00918
Lu1 -0.00455 0.00173 0.00060
Lu2 -0.00234 -0.01326 -0.00794
Lu3 0.01448 0.01543 0.00132

O18 moved by -0.00447 -0.00334 -0.01392
B1 -0.00575 0.00185 0.00128
B2 -0.00231 0.00162 0.00377
B3 -0.00141 -0.00276 0.00705
B4 0.00116 -0.01143 0.01192
B5 0.00477 -0.00086 -0.00863
B6 -0.00023 0.00287 -0.00235
B7 0.00464 -0.00009 -0.00991
B8 -0.01240 -0.08858 -0.08030
O1 0.00261 -0.00011 0.00429
O2 0.01371 0.01895 0.01024
O3 -0.00396 -0.01600 0.00197
O4 -0.00237 0.00548 0.00278
O5 0.00298 -0.00503 -0.00160
O6 -0.00207 -0.00583 -0.00355
O7 -0.00268 0.00623 -0.00466
O8 0.00086 0.00121 0.00299
O9 0.00248 -0.00430 -0.00695
O10 0.00127 0.00149 0.00190
O11 -0.00862 -0.00567 -0.02114
O12 -0.00627 0.00289 -0.01638
O13 -0.00841 0.00114 -0.00649
O14 0.00124 0.00606 -0.01367
O15 0.00795 0.00411 -0.00605
O16 0.00288 -0.00060 -0.00759
O17 -0.00226 0.00220 0.00317
O18 -0.02868 0.20387 0.21206
O19 -0.00984 -0.00578 0.00748
O20 -0.00108 0.00250 0.00247
O21 -0.00787 -0.00362 0.00559
O22 0.03102 -0.08221 -0.02622
O23 0.00111 -0.00416 0.00215
O24 -0.00169 -0.00598 0.00786
Sb1 0.00083 0.00389 -0.00113
Sb2 0.01985 -0.02795 -0.07772
Sb3 -0.00339 0.00271 0.00043
Sb4 0.00624 -0.00296 -0.00334
Sb5 0.01361 -0.00266 0.00295
Lu1 0.00391 0.00237 0.00340
Lu2 -0.00031 0.01346 0.00387
Lu3 -0.01152 -0.00831 -0.00195

O19 moved by 0.01500 -0.00001 0.00001
B1 0.01032 -0.00640 -0.00357
B2 0.00186 -0.00469 -0.00559
B3 0.00203 -0.00138 0.01032
B4 -0.00580 0.00072 0.00418
B5 -0.00694 0.00265 0.00081
B6 0.00296 -0.00511 -0.00562
B7 0.09561 -0.01478 0.02305
B8 -0.00712 -0.00023 0.00348
O1 -0.00504 0.00277 0.00223
O2 0.00804 0.00758 -0.00990
O3 0.00572 -0.00175 -0.00353
O4 0.00152 0.01807 -0.06635
O5 -0.00244 0.00072 -0.00067
O6 0.00004 -0.00418 -0.00614
O7 0.00492 0.00131 -0.00071
O8 0.00236 -0.00089 0.00269
O9 0.00455 0.00195 0.01172
O10 -0.00561 0.00463 0.00598
O11 -0.01639 0.00376 -0.00478
O12 0.00429 -0.00253 -0.00229
O13 -0.01154 0.00839 -0.00169
O14 0.04935 0.00508 -0.00066
O15 -0.00016 -0.00042 0.00420
O16 0.00434 -0.00430 -0.00533
O17 0.00666 -0.03336 0.04155
O18 0.01035 -0.00418 0.00257
O19 -0.28798 0.02212 0.00523
O20 -0.01015 0.01197 0.00706
O21 0.00400 -0.00946 -0.00462
O22 0.00657 0.00105 0.00139
O23 -0.00223 0.00419 0.00212
O24 0.00262 -0.00480 0.00437
Sb1 -0.00377 -0.00770 -0.00499
Sb2 -0.00244 0.00186 0.00153
Sb3 -0.00569 -0.00877 0.00701
Sb4 0.01034 -0.00191 -0.00247
Sb5 0.10033 0.01725 -0.00898
Lu1 0.00190 0.01014 0.00534
Lu2 -0.00063 -0.00386 -0.00135
Lu3 0.03322 -0.00551 -0.00755

O19 moved by -0.01500 0.00001 -0.00001
B1 -0.00847 0.00287 0.00097
B2 -0.00208 0.00775 0.00265
B3 -0.00280 0.00581 -0.00971
B4 0.00615 -0.00257 -0.00329
B5 0.00490 -0.00659 0.00187
B6 -0.00318 0.00136 0.00994
B7 -0.08515 0.01230 -0.03401
B8 0.00576 -0.00801 -0.00300
O1 -0.00003 0.00073 -0.00684
O2 0.00269 0.00654 -0.00555
O3 0.00006 0.00002 -0.00184
O4 -0.00247 -0.01126 0.06368
O5 0.00329 -0.00399 0.00047
O6 -0.00586 -0.00682 0.00656
O7 -0.00239 0.00274 0.00203
O8 0.00064 -0.00177 0.00519
O9 -0.00406 -0.00581 -0.01303
O10 0.00244 -0.00207 0.00077
O11 0.01074 -0.00094 0.00724
O12 -0.00038 -0.00161 0.00221
O13 -0.00913 -0.00509 -0.00595
O14 -0.04362 -0.00717 0.00313
O15 0.00682 0.00735 -0.00635
O16 -0.00072 0.00462 0.00288
O17 -0.01289 0.04014 -0.03875
O18 -0.00759 0.00077 0.00278
O19 0.27102 -0.03558 0.00767
O20 0.00966 -0.00970 -0.00588
O21 -0.00384 0.01048 0.00372
O22 -0.01226 -0.00378 0.00796
O23 0.00154 -0.00503 -0.00249
O24 -0.00213 -0.00099 0.00092
Sb1 0.00156 0.00175 0.00548
Sb2 -0.00022 -0.00040 -0.00170
Sb3 0.00517 0.01303 -0.00026
Sb4 0.00462 -0.00210 -0.00213
Sb5 -0.08761 -0.01003 0.00005
Lu1 -0.00245 -0.00586 -0.00120
Lu2 -0.00206 0.00417 -0.00263
Lu3 -0.03569 0.01478 0.00648

O19 moved by 0.00460 0.01428 0.00000
B1 0.00622 -0.00629 0.00614
B2 -0.00171 0.00460 -0.00415
B3 0.00094 -0.00657 0.01139
B4 -0.00107 0.00199 0.00087
B5 0.00094 -0.00534 0.00280
B6 0.00191 -0.00924 -0.00706
B7 0.02965 0.11000 -0.08374
B8 -0.00234 0.00256 -0.00197
O1 -0.00220 0.00402 0.00409
O2 0.00090 0.00526 -0.00702
O3 0.00173 0.00146 -0.00222
O4 0.01249 -0.00815 -0.05395
O5 -0.00129 0.00265 -0.00520
O6 -0.00078 -0.00328 -0.00478
O7 0.00239 0.00199 -0.00071
O8 -0.00155 0.00331 0.00313
O9 0.00316 -0.00588 0.00245
O10 -0.00342 -0.00114 0.00185
O11 -0.00624 0.00672 -0.01047
O12 0.00379 -0.00368 -0.00060
O13 -0.00706 0.00928 0.00009
O14 0.02452 0.00955 -0.00842
O15 -0.00014 0.00992 -0.00623
O16 -0.00283 -0.00419 -0.00031
O17 -0.04282 0.02706 -0.04143
O18 0.00553 -0.00502 0.00523
O19 -0.06913 -0.18423 0.18407
O20 0.00419 0.01380 0.00538
O21 -0.00522 0.00514 0.00279
O22 0.00196 -0.00296 0.00512
O23 -0.00174 0.00577 0.00233
O24 -0.00169 -0.00099 0.00205
Sb1 0.00593 -0.00878 0.01129
Sb2 -0.00315 0.00275 0.00124
Sb3 -0.00384 -0.00967 0.00784
Sb4 0.01438 -0.01338 -0.00875
Sb5 0.04702 0.02886 -0.00779
Lu1 0.00115 0.01330 0.00187
Lu2 -0.00262 -0.00886 -0.00071
Lu3 -0.00795 0.01768 -0.00651

O19 moved by -0.00460 -0.01428 0.00000
B1 -0.00433 0.00280 -0.00881
B2 0.00158 -0.00177 0.00122
B3 -0.00165 0.01125 -0.01107
B4 0.00139 -0.00385 0.00003
B5 -0.00302 0.00147 -0.00010
B6 -0.00207 0.00544 0.01138
B7 -0.01751 -0.11475 0.08026
B8 0.00091 -0.01087 0.00258
O1 -0.00278 -0.00042 -0.00862
O2 0.00997 0.00892 -0.00849
O3 0.00406 -0.00320 -0.00316
O4 -0.01392 0.01547 0.05118
O5 0.00216 -0.00595 0.00504
O6 -0.00510 -0.00777 0.00532
O7 0.00015 0.00208 0.00203
O8 0.00459 -0.00614 0.00473
O9 -0.00263 0.00222 -0.00345
O10 0.00023 0.00378 0.00498
O11 0.00079 -0.00385 0.01285
O12 0.00012 -0.00042 0.00054
O13 -0.01375 -0.00610 -0.00791
O14 -0.01863 -0.01190 0.01137
O15 0.00664 -0.00300 0.00407
O16 0.00644 0.00451 -0.00215
O17 0.03755 -0.01971 0.04448
O18 -0.00271 0.00163 -0.00002
O19 0.04761 0.17655 -0.18127
O20 -0.00423 -0.01133 -0.00433
O21 0.00527 -0.00418 -0.00376
O22 -0.00756 0.00036 0.00413
O23 0.00099 -0.00661 -0.00269
O24 0.00225 -0.00485 0.00327
Sb1 -0.00819 0.00296 -0.01100
Sb2 0.00044 -0.00126 -0.00139
Sb3 0.00338 0.01403 -0.00119
Sb4 0.00035 0.00968 0.00435
Sb5 -0.03805 -0.02430 0.00030
Lu1 -0.00166 -0.00915 0.00209
Lu2 0.00004 0.00916 -0.00329
Lu3 0.01089 -0.01087 0.00649

O19 moved by 0.00447 0.00334 0.01392
B1 -0.00196 0.00295 -0.01128
B2 0.00065 -0.00701 -0.01187
B3 0.00137 0.00409 -0.00404
B4 0.00237 0.00039 -0.00313
B5 -0.00115 -0.00195 0.00337
B6 -0.00022 -0.00293 0.00846
B7 0.04318 -0.08328 0.22943
B8 -0.00272 -0.00630 0.00535
O1 0.00122 0.00627 -0.00197
O2 0.00824 0.00899 -0.01011
O3 0.00256 -0.00206 -0.00246
O4 -0.04143 -0.02378 0.06012
O5 0.00341 -0.00462 0.00586
O6 -0.00621 -0.01062 0.00361
O7 0.00115 0.00299 0.00345
O8 0.00151 -0.00184 0.00651
O9 0.01123 0.00367 0.01739
O10 -0.00189 0.00547 0.01061
O11 -0.01241 -0.00508 0.01040
O12 0.00082 -0.00219 0.00204
O13 -0.00905 0.00983 0.00038
O14 0.01236 -0.00252 0.00706
O15 0.00469 -0.00432 0.00431
O16 -0.00484 0.00128 0.00207
O17 0.02709 -0.04431 0.03148
O18 0.00190 -0.00074 -0.00040
O19 -0.08450 0.14633 -0.35047
O20 0.00025 -0.00206 -0.00289
O21 -0.00291 0.00259 -0.00287
O22 0.00060 0.00049 0.00043
O23 -0.00118 -0.00133 -0.00309
O24 0.00010 -0.00288 0.00094
Sb1 -0.00867 -0.00253 -0.01409
Sb2 -0.00132 0.00053 -0.00365
Sb3 0.00526 0.01619 -0.00268
Sb4 0.01213 -0.00659 0.00358
Sb5 0.03687 0.01090 0.00752
Lu1 -0.00342 -0.00533 -0.00892
Lu2 -0.00358 0.00041 0.00102
Lu3 0.00847 0.00092 0.00856

O19 moved by -0.00447 -0.00334 -0.01392
B1 0.00378 -0.00641 0.00853
B2 -0.00083 0.00998 0.00888
B3 -0.00206 0.00058 0.00428
B4 -0.00199 -0.00228 0.00399
B5 -0.00094 -0.00193 -0.00066
B6 0.00001 -0.00084 -0.00385
B7 -0.03188 0.06811 -0.22295
B8 0.00130 -0.00200 -0.00467
O1 -0.00616 -0.00257 -0.00266
O2 0.00262 0.00519 -0.00543
O3 0.00325 0.00029 -0.00293
O4 0.03860 0.02962 -0.06173
O5 -0.00250 0.00128 -0.00597
O6 0.00026 -0.00051 -0.00302
O7 0.00137 0.00108 -0.00208
O8 0.00151 -0.00098 0.00139
O9 -0.01099 -0.00746 -0.01877
O10 -0.00126 -0.00285 -0.00377
O11 0.00700 0.00803 -0.00795
O12 0.00306 -0.00192 -0.00207
O13 -0.01175 -0.00665 -0.00805
O14 -0.00663 0.00012 -0.00407
O15 0.00189 0.01120 -0.00637
O16 0.00848 -0.00095 -0.00447
O17 -0.03254 0.05042 -0.02875
O18 0.00086 -0.00266 0.00562
O19 0.07086 -0.13956 0.34149
O20 -0.00062 0.00403 0.00389
O21 0.00302 -0.00163 0.00183
O22 -0.00615 -0.00311 0.00879
O23 0.00047 0.00041 0.00263
O24 0.00044 -0.00295 0.00435
Sb1 0.00629 -0.00331 0.01426
Sb2 -0.00139 0.00094 0.00347
Sb3 -0.00559 -0.01153 0.00928
Sb4 0.00273 0.00283 -0.00800
Sb5 -0.03197 -0.00769 -0.01386
Lu1 0.00289 0.00937 0.01285
Lu2 0.00089 -0.00007 -0.00504
Lu3 -0.00630 0.00639 -0.00837

O20 moved by 0.01500 -0.00001 0.00001
B1 0.01197 -0.00632 -0.00805
B2 0.00074 0.00064 -0.00124
B3 -0.00409 0.00280 0.00436
B4 -0.01377 0.00267 0.00688
B5 -0.00642 0.00405 -0.00048
B6 0.07449 -0.01474 -0.01660
B7 0.00993 -0.00311 -0.00527
B8 -0.00411 -0.00246 0.00062
O1 -0.02967 0.00256 0.00156
O2 0.00692 0.00667 -0.00779
O3 0.00570 -0.00203 -0.00342
O4 -0.00270 0.00313 -0.00001
O5 -0.00294 -0.00162 0.00114
O6 -0.00031 -0.00515 -0.00236
O7 0.00869 -0.00347 0.00526
O8 0.00277 -0.00513 0.00056
O9 -0.00002 -0.00046 -0.00036
O10 -0.00168 0.00185 0.00412
O11 -0.01140 0.00805 0.00145
O12 0.00307 -0.00151 -0.00341
O13 -0.01795 0.00106 -0.00430
O14 0.00689 -0.00044 0.00011
O15 0.01850 0.01110 0.01734
O16 0.00988 -0.00592 -0.01419
O17 -0.00464 0.00515 0.00663
O18 0.00313 -0.00196 0.00308
O19 -0.01773 0.00422 0.00545
O20 -0.10315 0.06666 0.03973
O21 0.00961 0.00011 -0.00453
O22 -0.00039 -0.00608 0.00229
O23 -0.00886 -0.03044 -0.03369
O24 0.01101 -0.00660 0.00594
Sb1 -0.00152 -0.00170 -0.00183
Sb2 0.00008 -0.00033 0.00040
Sb3 -0.00377 0.00581 0.01001
Sb4 0.00569 0.00492 -0.00125
Sb5 0.04527 -0.03640 -0.00473
Lu1 0.00045 0.00049 0.00501
Lu2 0.00485 0.00513 -0.00814
Lu3 -0.00453 -0.00119 -0.00025

O20 moved by -0.01500 0.00001 -0.00001
B1 -0.01027 0.00286 0.00537
B2 -0.00091 0.00226 -0.00171
B3 0.00337 0.00175 -0.00389
B4 0.01411 -0.00456 -0.00597
B5 0.00440 -0.00799 0.00316
B6 -0.07395 0.01091 0.01854
B7 0.00135 -0.00033 -0.00404
B8 0.00270 -0.00582 0.00000
O1 0.02460 0.00122 -0.00711
O2 0.00392 0.00749 -0.00771
O3 0.00005 0.00028 -0.00192
O4 0.00097 0.00350 -0.00255
O5 0.00384 -0.00172 -0.00132
O6 -0.00555 -0.00594 0.00283
O7 -0.00621 0.00756 -0.00404
O8 0.00025 0.00235 0.00733
O9 0.00056 -0.00327 -0.00072
O10 -0.00148 0.00082 0.00271
O11 0.00588 -0.00525 0.00113
O12 0.00081 -0.00257 0.00330
O13 -0.00283 0.00216 -0.00333
O14 -0.00106 -0.00189 0.00264
O15 -0.01226 -0.00441 -0.01991
O16 -0.00616 0.00648 0.01165
O17 -0.00104 0.00197 -0.00382
O18 -0.00036 -0.00145 0.00220
O19 0.00208 -0.01099 0.00180
O20 0.10354 -0.06518 -0.03429
O21 -0.00968 0.00079 0.00368
O22 -0.00516 0.00350 0.00701
O23 0.00863 0.02936 0.03307
O24 -0.01046 0.00074 -0.00061
Sb1 -0.00081 -0.00416 0.00202
Sb2 -0.00260 0.00181 -0.00061
Sb3 0.00334 -0.00122 -0.00319
Sb4 0.00916 -0.00870 -0.00310
Sb5 -0.04000 0.03947 -0.00169
Lu1 -0.00123 0.00354 -0.00098
Lu2 -0.00854 -0.00370 0.00384
Lu3 0.00697 0.00835 0.00026

O20 moved by 0.00460 0.01428 0.00000
B1 -0.00553 0.00432 -0.00640
B2 0.00199 -0.00475 0.00497
B3 -0.00019 0.00690 -0.00633
B4 0.00781 -0.00353 -0.00169
B5 -0.00029 0.00277 -0.00288
B6 0.01142 0.07777 0.02254
B7 0.00548 -0.00780 0.00671
B8 0.00208 -0.00878 0.00147
O1 -0.00756 -0.01203 -0.03713
O2 0.00463 0.00872 -0.00800
O3 0.00215 -0.00257 -0.00093
O4 0.00154 0.00551 -0.00562
O5 0.00428 -0.00625 0.00524
O6 -0.00443 -0.00718 0.00428
O7 -0.00370 0.00769 -0.00293
O8 0.00109 -0.00450 0.00357
O9 -0.00055 0.00243 -0.00117
O10 -0.00147 0.00212 0.00067
O11 0.00247 0.00145 0.01561
O12 0.00017 -0.00040 -0.00171
O13 -0.00819 0.01725 -0.01680
O14 -0.00446 -0.00828 0.00642
O15 0.01240 -0.00119 0.00534
O16 0.00817 0.02284 0.00007
O17 -0.00323 0.01010 0.00046
O18 -0.00143 -0.00044 0.00207
O19 -0.00056 0.00798 -0.00442
O20 0.02989 -0.23829 -0.06918
O21 0.00254 -0.00385 -0.00107
O22 -0.00498 0.00475 0.00563
O23 -0.03157 0.04883 0.07115
O24 0.00421 -0.00732 0.00715
Sb1 -0.00081 -0.00243 0.00143
Sb2 0.00101 0.00086 -0.00376
Sb3 -0.00262 -0.00340 -0.01205
Sb4 -0.00497 -0.00548 0.00448
Sb5 -0.01854 0.08561 0.00101
Lu1 -0.00290 0.00129 0.00436
Lu2 0.00640 0.00691 0.00732
Lu3 -0.00177 0.00241 0.00013

O20 moved by -0.00460 -0.01428 0.00000
B1 0.00752 -0.00793 0.00369
B2 -0.00213 0.00768 -0.00793
B3 -0.00055 -0.00236 0.00682
B4 -0.00753 0.00168 0.00263
B5 -0.00182 -0.00658 0.00556
B6 -0.01160 -0.08249 -0.01972
B7 0.00575 0.00444 -0.01626
B8 -0.00355 0.00051 -0.00084
O1 0.00269 0.01617 0.03196
O2 0.00622 0.00546 -0.00751
O3 0.00364 0.00079 -0.00446
O4 -0.00332 0.00114 0.00314
O5 -0.00342 0.00294 -0.00543
O6 -0.00144 -0.00393 -0.00381
O7 0.00628 -0.00363 0.00427
O8 0.00192 0.00173 0.00428
O9 0.00106 -0.00615 0.00009
O10 -0.00171 0.00055 0.00615
O11 -0.00813 0.00118 -0.01347
O12 0.00371 -0.00370 0.00160
O13 -0.01253 -0.01367 0.00887
O14 0.01041 0.00607 -0.00368
O15 -0.00583 0.00816 -0.00740
O16 -0.00453 -0.02245 -0.00262
O17 -0.00243 -0.00307 0.00236
O18 0.00426 -0.00296 0.00319
O19 -0.01514 -0.01518 0.01178
O20 -0.03204 0.24689 0.07435
O21 -0.00233 0.00482 0.00008
O22 -0.00055 -0.00744 0.00360
O23 0.03021 -0.04965 -0.07084
O24 -0.00358 0.00143 -0.00178
Sb1 -0.00152 -0.00342 -0.00123
Sb2 -0.00353 0.00061 0.00371
Sb3 0.00212 0.00803 0.01893
Sb4 0.01983 0.00177 -0.00892
Sb5 0.02680 -0.08875 -0.00919
Lu1 0.00216 0.00271 -0.00029
Lu2 -0.00965 -0.00604 -0.01152
Lu3 0.00423 0.00464 -0.00014

O20 moved by 0.00447 0.00334 0.01392
B1 -0.00681 0.00498 -0.01803
B2 -0.00132 0.00231 -0.00729
B3 0.00123 0.00319 -0.00760
B4 0.00367 0.00008 -0.00399
B5 0.00071 -0.00350 0.00361
B6 -0.01002 0.05325 0.33562
B7 0.00403 -0.00273 0.00560
B8 -0.00036 -0.00615 0.00299
O1 -0.01198 -0.03799 0.09040
O2 0.00448 0.00777 -0.00822
O3 0.00331 0.00002 -0.00300
O4 0.00047 0.00260 -0.00565
O5 0.00526 -0.00516 0.01069
O6 -0.00553 -0.00442 0.00690
O7 0.00150 0.00260 0.00505
O8 -0.00020 -0.00220 0.00519
O9 0.00241 -0.00174 0.00403
O10 -0.00038 -0.00129 0.00624
O11 0.00157 0.02205 0.03407
O12 0.00197 -0.00317 0.00325
O13 -0.01334 -0.00615 -0.00044
O14 0.00061 -0.00193 0.00483
O15 0.02538 0.00625 0.01472
O16 0.00181 0.00563 0.00198
O17 -0.00199 0.00500 -0.00082
O18 -0.00087 -0.00177 0.00134
O19 -0.00227 0.00390 -0.00390
O20 0.02237 -0.12444 -0.53373
O21 -0.00318 -0.00026 -0.00443
O22 -0.00367 -0.00069 0.00173
O23 -0.03515 0.06867 0.05730
O24 0.00107 -0.00216 0.00037
Sb1 -0.00075 -0.00121 -0.00154
Sb2 -0.01359 -0.00035 -0.01091
Sb3 -0.00147 -0.00653 -0.01844
Sb4 0.01218 0.00084 0.00079
Sb5 0.00400 0.00903 0.01851
Lu1 0.01355 0.00786 -0.00738
Lu2 0.00394 0.00743 0.01594
Lu3 -0.00268 0.00039 0.00426

O20 moved by -0.00447 -0.00334 -0.01392
B1 0.00862 -0.00853 0.01518
B2 0.00115 0.00066 0.00423
B3 -0.00191 0.00137 0.00791
B4 -0.00317 -0.00192 0.00470
B5 -0.00282 -0.00039 -0.00083
B6 0.00359 -0.05071 -0.29664
B7 0.00718 -0.00068 -0.01475
B8 -0.00106 -0.00211 -0.00228
O1 0.00649 0.04042 -0.09302
O2 0.00634 0.00641 -0.00732
O3 0.00253 -0.00176 -0.00243
O4 -0.00218 0.00402 0.00302
O5 -0.00434 0.00184 -0.01077
O6 -0.00041 -0.00666 -0.00632
O7 0.00102 0.00146 -0.00357
O8 0.00322 -0.00050 0.00275
O9 -0.00188 -0.00202 -0.00503
O10 -0.00278 0.00389 0.00065
O11 -0.00714 -0.01999 -0.03245
O12 0.00194 -0.00101 -0.00319
O13 -0.00737 0.00941 -0.00708
O14 0.00516 -0.00038 -0.00199
O15 -0.01934 0.00052 -0.01696
O16 0.00172 -0.00508 -0.00420
O17 -0.00369 0.00206 0.00347
O18 0.00370 -0.00168 0.00383
O19 -0.01321 -0.01057 0.01104
O20 -0.01473 0.12137 0.49853
O21 0.00336 0.00123 0.00333
O22 -0.00189 -0.00196 0.00745
O23 0.03340 -0.06808 -0.05677
O24 -0.00059 -0.00362 0.00486
Sb1 -0.00158 -0.00465 0.00179
Sb2 0.01064 0.00190 0.01074
Sb3 0.00104 0.01095 0.02496
Sb4 0.00267 -0.00478 -0.00526
Sb5 0.00183 -0.00642 -0.02473
Lu1 -0.01396 -0.00373 0.01127
Lu2 -0.00666 -0.00700 -0.01985
Lu3 0.00509 0.00671 -0.00428

O21 moved by 0.01500 -0.00001 0.00001
B1 -0.00156 -0.00093 0.00018
B2 -0.00120 0.00511 -0.00051
B3 0.00294 -0.00056 -0.00410
B4 0.00268 -0.00217 -0.00014
B5 0.26582 -0.17211 0.02408
B6 -0.01696 -0.00881 0.00627
B7 -0.00065 0.00397 -0.00532
B8 0.00228 -0.01114 -0.00184
O1 0.02423 0.00049 0.00302
O2 0.00442 0.00991 -0.00966
O3 0.06855 -0.04040 -0.04045
O4 -0.00062 -0.00598 -0.00047
O5 0.00395 -0.00141 -0.00050
O6 -0.00575 -0.00095 0.00755
O7 -0.00091 0.00254 0.00240
O8 -0.00047 0.00135 0.00651
O9 0.00411 -0.00215 0.00688
O10 0.00394 -0.00521 0.00314
O11 -0.00206 0.00068 -0.00102
O12 -0.00127 0.00003 -0.00291
O13 -0.00759 -0.00077 -0.00249
O14 0.00349 0.00007 0.00378
O15 0.00255 0.00357 -0.00521
O16 0.00150 -0.00188 -0.00039
O17 0.00185 -0.00053 0.00265
O18 0.01461 0.01386 0.00311
O19 -0.00386 -0.01014 0.00075
O20 0.00956 0.00053 -0.00604
O21 -0.38398 0.25396 -0.03631
O22 -0.00596 0.00044 0.00678
O23 0.00879 0.01211 0.00222
O24 0.00689 -0.04896 0.03487
Sb1 -0.00458 0.00964 0.00336
Sb2 -0.01869 -0.01213 0.01389
Sb3 0.00151 -0.00215 -0.00363
Sb4 -0.00850 0.00209 -0.01148
Sb5 -0.00411 0.00656 0.00222
Lu1 0.00623 0.00472 -0.00839
Lu2 0.00858 -0.01009 0.00499
Lu3 0.02023 0.00686 0.00226

O21 moved by -0.01500 0.00001 -0.00001
B1 0.00345 -0.00256 -0.00296
B2 0.00107 -0.00224 -0.00250
B3 -0.00368 0.00515 0.00452
B4 -0.00233 0.00029 0.00102
B5 -0.28372 0.18852 -0.02363
B6 0.01643 0.00491 -0.00182
B7 0.01197 -0.00739 -0.00398
B8 -0.00377 0.00289 0.00253
O1 -0.02859 0.00295 -0.00741
O2 0.00645 0.00425 -0.00588
O3 -0.06424 0.04011 0.03614
O4 -0.00120 0.01266 -0.00210
O5 -0.00308 -0.00191 0.00044
O6 -0.00018 -0.01018 -0.00706
O7 0.00344 0.00152 -0.00104
O8 0.00350 -0.00413 0.00139
O9 -0.00360 -0.00151 -0.00784
O10 -0.00717 0.00793 0.00375
O11 -0.00349 0.00212 0.00367
O12 0.00526 -0.00411 0.00282
O13 -0.01313 0.00407 -0.00514
O14 0.00240 -0.00232 -0.00100
O15 0.00398 0.00325 0.00326
O16 0.00210 0.00224 -0.00204
O17 -0.00757 0.00763 0.00010
O18 -0.01199 -0.01758 0.00211
O19 -0.01171 0.00340 0.00641
O20 -0.00973 0.00160 0.00693
O21 0.39993 -0.27437 0.03609
O22 0.00045 -0.00304 0.00241
O23 -0.00934 -0.01268 -0.00258
O24 -0.00566 0.04330 -0.02958
Sb1 0.00224 -0.01566 -0.00317
Sb2 0.01582 0.01373 -0.01418
Sb3 -0.00190 0.00664 0.01022
Sb4 0.02326 -0.00588 0.00699
Sb5 0.00958 -0.00312 -0.00833
Lu1 -0.00639 -0.00094 0.01296
Lu2 -0.01115 0.01048 -0.00901
Lu3 -0.01772 0.00002 -0.00247

O21 moved by 0.00460 0.01428 0.00000
B1 0.00078 -0.00060 -0.00242
B2 0.00195 -0.00775 0.00150
B3 0.00154 0.00652 -0.00465
B4 -0.00064 -0.00409 0.00411
B5 -0.09290 0.17521 -0.00976
B6 -0.00595 0.00549 0.00167
B7 0.01338 -0.00698 -0.00636
B8 -0.00123 -0.01481 0.00068
O1 -0.00155 -0.00327 0.00006
O2 0.00659 0.01221 -0.01062
O3 -0.02218 -0.01797 0.00693
O4 -0.00722 0.02244 -0.00652
O5 0.00083 -0.00178 0.00146
O6 -0.00106 -0.00321 0.00735
O7 0.00105 0.00450 -0.00189
O8 0.00136 -0.00422 0.00215
O9 -0.00467 0.00557 0.00462
O10 -0.00372 0.00422 0.00345
O11 -0.00235 0.00008 0.00165
O12 0.00477 0.00019 -0.00636
O13 -0.01496 0.00741 -0.00945
O14 0.00627 -0.00610 0.00620
O15 0.00217 -0.00223 -0.00071
O16 0.00335 0.00399 -0.00439
O17 -0.00728 0.00799 0.00222
O18 0.02281 0.01112 -0.00062
O19 -0.01602 0.00228 0.00607
O20 0.00241 -0.00335 -0.00110
O21 0.13464 -0.26013 0.03250
O22 -0.00055 0.00649 0.00462
O23 0.01128 0.00761 0.00328
O24 -0.05239 0.03834 -0.04619
Sb1 0.00048 -0.00725 0.00010
Sb2 -0.00651 0.01181 0.00321
Sb3 -0.00468 -0.00801 0.00014
Sb4 0.02401 -0.00782 0.00928
Sb5 0.00497 0.00590 -0.00459
Lu1 0.00523 0.01497 0.00466
Lu2 -0.01008 -0.01017 0.01160
Lu3 0.00604 0.01541 -0.00388

O21 moved by -0.00460 -0.01428 0.00000
B1 0.00106 -0.00288 -0.00031
B2 -0.00212 0.01070 -0.00445
B3 -0.00227 -0.00197 0.00511
B4 0.00099 0.00220 -0.00320
B5 0.08433 -0.17704 0.01168
B6 0.00579 -0.00913 0.00277
B7 -0.00216 0.00357 -0.00290
B8 -0.00021 0.00661 -0.00006
O1 -0.00351 0.00680 -0.00471
O2 0.00422 0.00192 -0.00485
O3 0.02859 0.01566 -0.01259
O4 0.00564 -0.01614 0.00409
O5 0.00009 -0.00157 -0.00156
O6 -0.00483 -0.00790 -0.00679
O7 0.00147 -0.00042 0.00322
O8 0.00164 0.00147 0.00572
O9 0.00525 -0.00941 -0.00581
O10 0.00057 -0.00162 0.00337
O11 -0.00318 0.00272 0.00097
O12 -0.00090 -0.00426 0.00633
O13 -0.00580 -0.00413 0.00178
O14 -0.00049 0.00391 -0.00345
O15 0.00442 0.00908 -0.00128
O16 0.00023 -0.00362 0.00196
O17 0.00163 -0.00096 0.00053
O18 -0.02057 -0.01474 0.00593
O19 0.00055 -0.00900 0.00109
O20 -0.00284 0.00544 0.00216
O21 -0.12713 0.26091 -0.03076
O22 -0.00501 -0.00915 0.00462
O23 -0.01168 -0.00832 -0.00364
O24 0.05192 -0.04398 0.05078
Sb1 -0.00279 0.00153 0.00011
Sb2 0.00373 -0.01059 -0.00336
Sb3 0.00426 0.01253 0.00642
Sb4 -0.00913 0.00402 -0.01377
Sb5 0.00053 -0.00256 -0.00155
Lu1 -0.00565 -0.01087 -0.00064
Lu2 0.00745 0.01053 -0.01549
Lu3 -0.00415 -0.00932 0.00252

O21 moved by 0.00447 0.00334 0.01392
B1 0.00641 -0.00387 -0.00832
B2 0.00015 0.00106 -0.00554
B3 0.00465 0.00085 -0.01230
B4 0.00061 0.00313 -0.00625
B5 0.06899 -0.02247 0.09060
B6 -0.00505 -0.00463 0.01313
B7 0.00364 -0.00251 0.00134
B8 -0.00167 -0.00562 0.00421
O1 0.01297 0.00216 -0.00486
O2 0.00623 0.00921 -0.01158
O3 -0.02639 0.00170 -0.01425
O4 -0.00062 -0.00031 -0.00756
O5 0.00056 -0.00209 0.00555
O6 -0.00096 0.00581 0.01704
O7 0.00226 -0.00067 0.00522
O8 -0.00020 0.00071 0.00789
O9 0.00159 0.00389 0.01702
O10 0.00177 -0.00159 0.00619
O11 -0.00468 0.00245 0.00278
O12 -0.00164 -0.00782 0.00878
O13 -0.00964 0.00007 -0.00081
O14 0.00703 -0.00355 0.00912
O15 -0.00310 0.00279 0.01437
O16 0.00032 -0.00186 0.00313
O17 -0.00204 0.00360 -0.00051
O18 0.01105 0.00215 -0.00396
O19 -0.01265 0.00089 0.00137
O20 -0.00125 0.00059 -0.00413
O21 -0.09318 0.04306 -0.14026
O22 -0.00077 0.00166 0.00091
O23 0.00481 0.00557 -0.00277
O24 0.02500 -0.05723 0.01288
Sb1 -0.00186 -0.00380 0.00143
Sb2 0.00112 0.00690 0.00089
Sb3 -0.00448 -0.00424 0.00027
Sb4 -0.00399 0.00003 -0.00956
Sb5 0.00354 0.00292 -0.00224
Lu1 -0.00565 0.00831 0.00539
Lu2 0.00861 0.00668 -0.00369
Lu3 0.00850 0.00609 0.00913

O21 moved by -0.00447 -0.00334 -0.01392
B1 -0.00467 0.00042 0.00565
B2 -0.00036 0.00203 0.00253
B3 -0.00529 0.00360 0.01269
B4 -0.00023 -0.00499 0.00709
B5 -0.06877 0.01691 -0.08670
B6 0.00489 0.00079 -0.00858
B7 0.00757 -0.00084 -0.01063
B8 0.00029 -0.00270 -0.00363
O1 -0.01770 0.00140 0.00015
O2 0.00457 0.00495 -0.00392
O3 0.03285 -0.00384 0.00834
O4 -0.00112 0.00689 0.00495
O5 0.00039 -0.00123 -0.00574
O6 -0.00486 -0.01664 -0.01622
O7 0.00025 0.00470 -0.00382
O8 0.00317 -0.00337 0.00005
O9 -0.00094 -0.00774 -0.01820
O10 -0.00478 0.00404 0.00063
O11 -0.00081 0.00033 -0.00015
O12 0.00542 0.00365 -0.00875
O13 -0.01103 0.00313 -0.00675
O14 -0.00130 0.00137 -0.00636
O15 0.00985 0.00412 -0.01672
O16 0.00323 0.00219 -0.00550
O17 -0.00362 0.00341 0.00326
O18 -0.00827 -0.00548 0.00935
O19 -0.00282 -0.00758 0.00584
O20 0.00078 0.00156 0.00520
O21 0.08972 -0.03755 0.13830
O22 -0.00487 -0.00439 0.00843
O23 -0.00554 -0.00647 0.00225
O24 -0.02408 0.05177 -0.00691
Sb1 -0.00049 -0.00185 -0.00115
Sb2 -0.00397 -0.00570 -0.00091
Sb3 0.00401 0.00870 0.00646
Sb4 0.01861 -0.00376 0.00490
Sb5 0.00196 0.00042 -0.00392
Lu1 0.00599 -0.00498 0.00027
Lu2 -0.01116 -0.00622 -0.00052
Lu3 -0.00689 -0.00107 -0.01127

O22 moved by 0.01500 -0.00001 0.00001
B1 -0.00462 0.00033 0.00442
B2 -0.00133 0.00386 0.00633
B3 0.00085 0.00037 0.00047
B4 0.00204 -0.00232 -0.00129
B5 0.00390 -0.00572 0.00238
B6 -0.00182 0.00234 0.00451
B7 -0.00462 0.00188 -0.00450
B8 0.15787 -0.06385 -0.13121
O1 0.00019 -0.00060 -0.00178
O2 0.02261 0.01710 -0.06752
O3 0.00150 -0.00227 -0.00269
O4 0.00837 0.00499 0.00668
O5 0.00236 0.00003 -0.00279
O6 -0.00436 -0.00521 0.00045
O7 -0.00257 0.00510 0.00286
O8 0.00078 -0.00011 0.00312
O9 0.00264 -0.00259 -0.00945
O10 0.00166 -0.00256 -0.00092
O11 0.00021 -0.00076 -0.00001
O12 -0.00022 -0.00195 -0.00135
O13 -0.00365 -0.00339 -0.00989
O14 -0.00163 -0.00074 0.00105
O15 0.00882 0.00346 -0.00934
O16 0.00354 0.00099 -0.00027
O17 0.00343 0.00030 0.00317
O18 -0.00923 -0.03600 -0.02180
O19 0.00169 -0.00134 0.00374
O20 0.00216 -0.00202 -0.00045
O21 -0.00315 0.00385 0.00193
O22 -0.20460 0.07775 0.21574
O23 0.00294 -0.01116 0.00481
O24 0.00354 0.00533 0.00341
Sb1 -0.01881 -0.00477 0.00697
Sb2 -0.00575 0.00739 0.00829
Sb3 0.00688 0.00166 -0.00267
Sb4 -0.00151 -0.00235 -0.00422
Sb5 -0.00581 0.00374 -0.00345
Lu1 0.00140 0.00036 0.00161
Lu2 0.01514 -0.00351 -0.00248
Lu3 0.01911 0.01239 -0.00383

O22 moved by -0.01500 0.00001 -0.00001
B1 0.00645 -0.00381 -0.00714
B2 0.00118 -0.00094 -0.00927
B3 -0.00156 0.00419 -0.00004
B4 -0.00174 0.00045 0.00219
B5 -0.00594 0.00182 0.00030
B6 0.00159 -0.00612 -0.00008
B7 0.01583 -0.00527 -0.00481
B8 -0.16066 0.05958 0.14024
O1 -0.00518 0.00415 -0.00286
O2 -0.01135 -0.00296 0.05258
O3 0.00427 0.00051 -0.00268
O4 -0.00999 0.00167 -0.00908
O5 -0.00144 -0.00337 0.00267
O6 -0.00153 -0.00587 0.00006
O7 0.00514 -0.00105 -0.00146
O8 0.00224 -0.00266 0.00477
O9 -0.00209 -0.00112 0.00833
O10 -0.00481 0.00518 0.00775
O11 -0.00574 0.00354 0.00260
O12 0.00410 -0.00216 0.00130
O13 -0.01705 0.00660 0.00214
O14 0.00745 -0.00149 0.00171
O15 -0.00214 0.00344 0.00727
O16 0.00003 -0.00062 -0.00219
O17 -0.00909 0.00674 -0.00040
O18 0.01264 0.03221 0.02682
O19 -0.01714 -0.00527 0.00345
O20 -0.00261 0.00419 0.00151
O21 0.00326 -0.00288 -0.00292
O22 0.19923 -0.08504 -0.21528
O23 -0.00369 0.01017 -0.00517
O24 -0.00302 -0.01125 0.00190
Sb1 0.01641 -0.00108 -0.00673
Sb2 0.00308 -0.00585 -0.00833
Sb3 -0.00728 0.00286 0.00934
Sb4 0.01637 -0.00141 -0.00023
Sb5 0.01127 -0.00044 -0.00266
Lu1 -0.00196 0.00370 0.00232
Lu2 -0.01802 0.00409 -0.00144
Lu3 -0.01650 -0.00441 0.00353

O22 moved by 0.00460 0.01428 0.00000
B1 0.00346 -0.00273 0.00016
B2 -0.00127 0.00969 -0.00475
B3 -0.00147 -0.00295 0.00597
B4 -0.00514 0.00653 -0.00472
B5 -0.00098 -0.01231 0.01128
B6 0.00116 -0.01051 0.00263
B7 0.00141 0.00258 -0.00553
B8 -0.01454 0.10917 0.06761
O1 -0.00408 0.00635 -0.00466
O2 0.02231 -0.00683 -0.04270
O3 0.00581 0.00552 -0.00577
O4 0.00451 0.00158 0.00366
O5 -0.00068 0.00054 -0.00322
O6 -0.00170 -0.00384 -0.00197
O7 0.00731 -0.00052 0.01393
O8 0.00129 0.00275 0.00339
O9 0.00206 -0.00749 -0.00571
O10 -0.00033 -0.00148 0.00351
O11 -0.00386 0.00498 0.00391
O12 0.00563 -0.00615 0.00508
O13 -0.01588 -0.00218 0.00112
O14 -0.00175 0.00586 -0.00606
O15 0.01452 0.02361 -0.00542
O16 0.00348 -0.00211 0.00036
O17 0.00053 0.00051 0.00236
O18 -0.04074 0.06698 0.07156
O19 -0.00255 -0.00515 0.00536
O20 -0.00397 0.00761 0.00055
O21 0.00073 0.00879 0.00111
O22 0.01123 -0.28611 -0.09913
O23 -0.00960 0.01150 -0.00715
O24 0.01189 0.01236 -0.00206
Sb1 -0.00868 -0.00629 0.00116
Sb2 -0.00053 -0.00859 -0.01650
Sb3 0.00323 0.00333 0.00951
Sb4 0.00433 -0.00293 -0.00469
Sb5 0.00555 -0.00007 -0.00332
Lu1 -0.00128 0.00201 0.00057
Lu2 -0.00466 0.02964 0.00608
Lu3 0.01323 0.04638 0.00249

O22 moved by -0.00460 -0.01428 0.00000
B1 -0.00178 -0.00066 -0.00264
B2 0.00112 -0.00681 0.00193
B3 0.00077 0.00750 -0.00550
B4 0.00556 -0.00848 0.00559
B5 -0.00103 0.00844 -0.00875
B6 -0.00139 0.00677 0.00176
B7 0.00987 -0.00593 -0.00384
B8 0.01281 -0.11906 -0.06726
O1 -0.00093 -0.00284 0.00006
O2 -0.01077 0.02149 0.02623
O3 -0.00008 -0.00727 0.00046
O4 -0.00629 0.00497 -0.00623
O5 0.00161 -0.00378 0.00298
O6 -0.00418 -0.00721 0.00247
O7 -0.00492 0.00465 -0.01281
O8 0.00172 -0.00551 0.00444
O9 -0.00155 0.00373 0.00460
O10 -0.00280 0.00403 0.00324
O11 -0.00158 -0.00223 -0.00126
O12 -0.00176 0.00205 -0.00518
O13 -0.00469 0.00551 -0.00891
O14 0.00747 -0.00808 0.00879
O15 -0.00777 -0.01674 0.00305
O16 0.00011 0.00250 -0.00277
O17 -0.00613 0.00655 0.00046
O18 0.04260 -0.06977 -0.06527
O19 -0.01292 -0.00156 0.00191
O20 0.00368 -0.00563 0.00056
O21 -0.00062 -0.00785 -0.00202
O22 -0.01961 0.28331 0.11172
O23 0.00908 -0.01248 0.00690
O24 -0.01168 -0.01847 0.00742
Sb1 0.00592 0.00034 -0.00074
Sb2 -0.00226 0.01023 0.01653
Sb3 -0.00346 0.00098 -0.00272
Sb4 0.01054 -0.00091 0.00025
Sb5 -0.00020 0.00355 -0.00288
Lu1 0.00070 0.00211 0.00339
Lu2 0.00286 -0.03279 -0.01193
Lu3 -0.00805 -0.03465 -0.00397

O22 moved by 0.00447 0.00334 0.01392
B1 0.00562 -0.00213 -0.00800
B2 0.00301 -0.00098 -0.01161
B3 0.00004 0.00296 -0.00444
B4 -0.00996 0.00702 -0.00863
B5 -0.00415 -0.00529 0.00947
B6 0.00010 -0.00205 0.00794
B7 0.00340 -0.00262 0.00200
B8 -0.10682 0.11650 0.27404
O1 -0.00390 0.00252 -0.00392
O2 -0.04065 -0.01091 0.04220
O3 0.00648 0.00275 -0.00563
O4 0.00744 0.00599 0.00262
O5 -0.00119 -0.00462 0.00312
O6 -0.00350 -0.00667 0.00232
O7 0.01074 0.00774 0.02346
O8 0.00207 -0.00171 0.00706
O9 -0.00581 -0.00328 0.00852
O10 -0.00398 0.00600 0.01014
O11 -0.00372 0.00325 0.00551
O12 0.00688 -0.00635 0.00694
O13 -0.01784 0.00305 0.00161
O14 0.00379 -0.00588 0.00376
O15 0.00492 0.01239 0.00462
O16 0.00521 -0.00112 0.00009
O17 -0.00454 0.00307 -0.00250
O18 -0.03312 0.06908 0.03615
O19 -0.00752 -0.00184 0.00047
O20 -0.00272 0.00357 -0.00225
O21 0.00152 0.00252 -0.00386
O22 0.16299 -0.22030 -0.38759
O23 0.00098 -0.00549 -0.00318
O24 0.00591 0.00421 -0.00376
Sb1 0.01451 0.00026 -0.00728
Sb2 -0.00168 -0.00959 -0.01872
Sb3 -0.00626 0.00762 -0.00551
Sb4 0.00650 -0.00389 -0.00045
Sb5 0.00054 0.00249 -0.00178
Lu1 -0.00059 0.00068 -0.00453
Lu2 -0.00088 0.01273 0.01518
Lu3 0.00616 0.01836 0.01642

O22 moved by -0.00447 -0.00334 -0.01392
B1 -0.00377 -0.00135 0.00523
B2 -0.00316 0.00386 0.00862
B3 -0.00075 0.00164 0.00480
B4 0.01037 -0.00897 0.00951
B5 0.00205 0.00142 -0.00674
B6 -0.00032 -0.00174 -0.00352
B7 0.00790 -0.00080 -0.01120
B8 0.09163 -0.11656 -0.25836
O1 -0.00113 0.00104 -0.00073
O2 0.05061 0.02481 -0.05733
O3 -0.00066 -0.00449 0.00024
O4 -0.00904 0.00067 -0.00517
O5 0.00207 0.00127 -0.00321
O6 -0.00240 -0.00443 -0.00178
O7 -0.00835 -0.00390 -0.02262
O8 0.00095 -0.00108 0.00084
O9 0.00640 -0.00037 -0.00958
O10 0.00080 -0.00334 -0.00328
O11 -0.00180 -0.00047 -0.00286
O12 -0.00300 0.00227 -0.00701
O13 -0.00285 0.00024 -0.00927
O14 0.00208 0.00364 -0.00093
O15 0.00160 -0.00563 -0.00662
O16 -0.00167 0.00149 -0.00250
O17 -0.00118 0.00401 0.00522
O18 0.03515 -0.07158 -0.03105
O19 -0.00811 -0.00482 0.00670
O20 0.00236 -0.00151 0.00333
O21 -0.00140 -0.00160 0.00281
O22 -0.15337 0.21059 0.38239
O23 -0.00169 0.00459 0.00272
O24 -0.00537 -0.01004 0.00909
Sb1 -0.01684 -0.00609 0.00750
Sb2 -0.00104 0.01106 0.01853
Sb3 0.00580 -0.00302 0.01219
Sb4 0.00835 0.00012 -0.00403
Sb5 0.00494 0.00089 -0.00437
Lu1 0.00002 0.00337 0.00850
Lu2 -0.00147 -0.01383 -0.01941
Lu3 -0.00377 -0.01138 -0.01662

O23 moved by 0.01500 -0.00001 0.00001
B1 0.00455 -0.00083 -0.00457
B2 0.00113 0.00081 -0.00233
B3 -0.00254 0.00514 0.00302
B4 -0.00575 0.00246 0.00034
B5 -0.00914 0.00047 0.00326
B6 0.09191 -0.07233 -0.00392
B7 0.00717 -0.00433 -0.00483
B8 -0.00317 -0.00022 0.00380
O1 -0.01632 -0.03235 0.00937
O2 0.00731 0.00664 -0.01153
O3 0.00658 -0.00178 -0.00478
O4 -0.00408 0.00383 0.00209
O5 0.00041 0.00363 0.01639
O6 -0.00105 -0.00875 -0.00748
O7 0.00573 -0.00504 0.00181
O8 0.00411 -0.00305 0.00095
O9 -0.00090 -0.00151 0.00063
O10 -0.00166 0.00060 0.00468
O11 -0.00350 0.00010 -0.00064
O12 0.00375 -0.00355 0.00114
O13 -0.01295 0.00196 -0.00458
O14 0.00551 -0.00090 -0.00070
O15 0.00016 0.00581 0.00133
O16 0.00464 -0.00063 -0.00324
O17 -0.00062 0.00479 0.00221
O18 0.00362 -0.00383 0.00084
O19 -0.00966 -0.00415 0.00351
O20 -0.00917 -0.02848 -0.02644
O21 0.00906 0.00950 -0.00004
O22 0.00054 -0.01214 0.00757
O23 -0.11838 0.13957 0.01466
O24 0.00787 -0.00269 0.00512
Sb1 -0.00734 -0.00321 -0.00061
Sb2 -0.00876 0.00328 -0.00006
Sb3 0.02805 -0.00840 -0.01081
Sb4 -0.00078 -0.00186 0.00070
Sb5 -0.00234 0.00969 0.00104
Lu1 0.00862 0.00041 -0.00092
Lu2 0.01355 -0.00158 0.00548
Lu3 0.00383 0.00297 -0.00247

O23 moved by -0.01500 0.00001 -0.00001
B1 -0.00275 -0.00262 0.00187
B2 -0.00128 0.00210 -0.00064
B3 0.00184 -0.00060 -0.00261
B4 0.00604 -0.00430 0.00054
B5 0.00713 -0.00433 -0.00058
B6 -0.09333 0.06678 0.00783
B7 0.00412 0.00086 -0.00442
B8 0.00173 -0.00811 -0.00314
O1 0.01084 0.03607 -0.01403
O2 0.00348 0.00762 -0.00392
O3 -0.00080 0.00001 -0.00057
O4 0.00233 0.00282 -0.00464
O5 0.00059 -0.00698 -0.01625
O6 -0.00485 -0.00235 0.00816
O7 -0.00323 0.00906 -0.00054
O8 -0.00103 0.00029 0.00685
O9 0.00143 -0.00221 -0.00168
O10 -0.00151 0.00206 0.00216
O11 -0.00200 0.00267 0.00330
O12 0.00013 -0.00058 -0.00118
O13 -0.00780 0.00135 -0.00310
O14 0.00030 -0.00133 0.00348
O15 0.00646 0.00101 -0.00341
O16 -0.00103 0.00104 0.00081
O17 -0.00504 0.00233 0.00053
O18 -0.00083 0.00044 0.00442
O19 -0.00589 -0.00249 0.00368
O20 0.00832 0.03079 0.02761
O21 -0.00907 -0.00877 -0.00098
O22 -0.00609 0.00964 0.00158
O23 0.11977 -0.13867 -0.01342
O24 -0.00744 -0.00316 0.00012
Sb1 0.00502 -0.00266 0.00076
Sb2 0.00616 -0.00179 -0.00016
Sb3 -0.02826 0.01261 0.01659
Sb4 0.01567 -0.00195 -0.00504
Sb5 0.00783 -0.00644 -0.00725
Lu1 -0.00927 0.00368 0.00488
Lu2 -0.01632 0.00197 -0.01009
Lu3 -0.00142 0.00414 0.00251

O23 moved by 0.00460 0.01428 0.00000
B1 -0.00405 0.00351 -0.00910
B2 -0.00052 -0.00077 -0.00011
B3 0.00051 0.00869 -0.00387
B4 0.00723 -0.00760 0.00189
B5 -0.00749 0.00640 -0.00008
B6 -0.04025 0.23468 0.02945
B7 -0.00093 -0.00933 0.00232
B8 0.00216 -0.01223 -0.00274
O1 -0.03105 0.06808 -0.02724
O2 0.00286 0.00909 -0.00878
O3 0.00468 -0.00373 -0.00392
O4 0.00316 0.01391 -0.00005
O5 0.00824 -0.01122 0.00656
O6 -0.00497 -0.01786 -0.00550
O7 0.00321 0.01085 0.00947
O8 -0.00486 -0.00311 0.01039
O9 0.00091 -0.00078 -0.00181
O10 -0.00128 0.00483 0.00187
O11 0.00215 -0.00080 0.00699
O12 -0.00226 0.00106 -0.00322
O13 -0.00990 0.00130 -0.00636
O14 0.00139 -0.00351 0.00385
O15 0.00611 0.00159 0.00381
O16 -0.00027 0.00432 0.00086
O17 -0.00032 0.00622 0.00001
O18 0.00047 0.00441 0.00479
O19 -0.00397 0.00119 0.00011
O20 -0.03098 0.05025 0.05702
O21 0.01451 0.00739 0.00102
O22 -0.01197 0.01064 -0.00011
O23 0.08979 -0.41072 -0.10556
O24 0.00210 -0.00577 0.00543
Sb1 -0.00131 -0.00363 -0.00112
Sb2 0.01157 -0.00070 0.00379
Sb3 0.00050 0.05263 0.03785
Sb4 0.00743 -0.00145 -0.00509
Sb5 0.00471 -0.01779 -0.01234
Lu1 -0.01194 -0.00675 0.01252
Lu2 -0.00426 0.01898 -0.00110
Lu3 -0.00114 -0.00224 -0.00192

O23 moved by -0.00460 -0.01428 0.00000
B1 0.00592 -0.00706 0.00642
B2 0.00038 0.00374 -0.00292
B3 -0.00123 -0.00415 0.00430
B4 -0.00701 0.00584 -0.00108
B5 0.00540 -0.01039 0.00283
B6 0.05035 -0.26048 -0.02970
B7 0.01213 0.00593 -0.01151
B8 -0.00361 0.00402 0.00338
O1 0.02710 -0.06573 0.02319
O2 0.00802 0.00507 -0.00672
O3 0.00113 0.00202 -0.00148
O4 -0.00483 -0.00697 -0.00239
O5 -0.00739 0.00792 -0.00673
O6 -0.00098 0.00672 0.00600
O7 -0.00061 -0.00696 -0.00814
O8 0.00791 0.00037 -0.00254
O9 -0.00038 -0.00297 0.00079
O10 -0.00188 -0.00222 0.00502
O11 -0.00771 0.00360 -0.00439
O12 0.00623 -0.00524 0.00325
O13 -0.01088 0.00195 -0.00125
O14 0.00447 0.00130 -0.00111
O15 0.00051 0.00529 -0.00587
O16 0.00389 -0.00397 -0.00329
O17 -0.00530 0.00084 0.00274
O18 0.00236 -0.00786 0.00045
O19 -0.01160 -0.00787 0.00706
O20 0.03131 -0.04840 -0.05691
O21 -0.01465 -0.00653 -0.00204
O22 0.00628 -0.01321 0.00921
O23 -0.10193 0.43256 0.10834
O24 -0.00151 -0.00001 -0.00016
Sb1 -0.00106 -0.00218 0.00129
Sb2 -0.01443 0.00215 -0.00405
Sb3 -0.00126 -0.04752 -0.02936
Sb4 0.00741 -0.00234 0.00067
Sb5 0.00076 0.02125 0.00624
Lu1 0.01144 0.01084 -0.00870
Lu2 0.00165 -0.01864 -0.00282
Lu3 0.00358 0.00933 0.00198

O23 moved by 0.00447 0.00334 0.01392
B1 -0.00081 0.00618 -0.01949
B2 -0.00194 0.00567 -0.00713
B3 0.00236 0.00311 -0.01015
B4 0.00441 -0.00402 -0.00190
B5 -0.00656 0.00010 0.00538
B6 0.00601 0.06329 0.09163
B7 0.00283 -0.00263 0.00348
B8 -0.00341 -0.00517 0.00868
O1 -0.00483 -0.01725 -0.01996
O2 0.00365 0.00920 -0.01445
O3 0.00576 -0.00223 -0.00596
O4 0.00324 0.00857 -0.00594
O5 0.01421 -0.00729 0.02722
O6 -0.01021 -0.00891 0.00923
O7 0.01093 0.00316 0.02044
O8 -0.00653 0.00017 0.01486
O9 0.00164 -0.00354 0.00167
O10 -0.00096 0.00189 0.00722
O11 0.00268 -0.00122 0.01009
O12 0.00118 -0.00245 0.00111
O13 -0.01453 -0.00301 0.00412
O14 0.00109 -0.00406 0.00811
O15 0.00446 0.00670 0.00949
O16 -0.00037 0.00322 0.00273
O17 -0.00174 0.00461 -0.00122
O18 0.00243 -0.00166 0.00037
O19 -0.00517 -0.00069 -0.00121
O20 -0.03990 0.08445 0.05542
O21 0.00780 0.00684 -0.00386
O22 0.00050 -0.00934 0.00178
O23 0.00921 -0.17817 -0.29758
O24 0.00563 -0.00174 0.00200
Sb1 -0.00334 -0.00554 0.00098
Sb2 -0.00194 0.00123 0.00126
Sb3 -0.00204 0.04930 0.10456
Sb4 0.01254 -0.00329 -0.00808
Sb5 0.00443 -0.01696 -0.00916
Lu1 0.00033 0.00313 0.00364
Lu2 -0.00348 0.01508 0.01308
Lu3 0.00039 0.00330 -0.00247

O23 moved by -0.00447 -0.00334 -0.01392
B1 0.00263 -0.00954 0.01659
B2 0.00177 -0.00278 0.00419
B3 -0.00302 0.00135 0.01042
B4 -0.00401 0.00205 0.00276
B5 0.00443 -0.00391 -0.00272
B6 -0.00571 -0.06804 -0.08693
B7 0.00836 -0.00076 -0.01266
B8 0.00197 -0.00318 -0.00797
O1 -0.00054 0.02197 0.01485
O2 0.00714 0.00504 -0.00110
O3 0.00002 0.00044 0.00057
O4 -0.00486 -0.00173 0.00334
O5 -0.01280 0.00397 -0.02640
O6 0.00408 -0.00231 -0.00846
O7 -0.00855 0.00114 -0.01932
O8 0.00949 -0.00287 -0.00689
O9 -0.00111 -0.00020 -0.00273
O10 -0.00220 0.00081 -0.00041
O11 -0.00808 0.00389 -0.00737
O12 0.00262 -0.00160 -0.00122
O13 -0.00613 0.00634 -0.01182
O14 0.00472 0.00181 -0.00526
O15 0.00216 0.00005 -0.01145
O16 0.00391 -0.00286 -0.00512
O17 -0.00395 0.00245 0.00394
O18 0.00037 -0.00169 0.00490
O19 -0.01038 -0.00595 0.00839
O20 0.04054 -0.08362 -0.05495
O21 -0.00759 -0.00587 0.00294
O22 -0.00598 0.00668 0.00748
O23 -0.00788 0.17304 0.29197
O24 -0.00519 -0.00413 0.00334
Sb1 0.00098 -0.00036 -0.00072
Sb2 -0.00047 0.00022 -0.00134
Sb3 0.00000 -0.03938 -0.08917
Sb4 0.00242 -0.00049 0.00353
Sb5 0.00116 0.02012 0.00281
Lu1 -0.00116 0.00085 0.00052
Lu2 -0.00123 -0.01476 -0.02096
Lu3 0.00203 0.00381 0.00241

O24 moved by 0.01500 -0.00001 0.00001
B1 -0.00522 0.00037 0.00372
B2 0.00258 0.01089 -0.00782
B3 0.00316 -0.00505 -0.00177
B4 0.00936 -0.00431 -0.00224
B5 0.08981 0.00579 -0.00695
B6 -0.00681 0.00099 0.00587
B7 -0.00004 0.00276 -0.00305
B8 0.00228 -0.00868 -0.00525
O1 0.00043 0.00001 -0.00199
O2 0.00174 0.00895 -0.00236
O3 0.00817 0.02047 -0.04877
O4 0.00238 -0.00034 -0.00139
O5 0.00231 -0.00122 -0.00257
O6 -0.00537 -0.00311 0.00441
O7 -0.00291 0.00760 -0.00516
O8 -0.00633 0.00654 0.01205
O9 0.00236 -0.00790 0.00015
O10 -0.00096 -0.00069 0.00539
O11 0.00064 0.00013 0.00086
O12 -0.00112 -0.00108 0.00156
O13 0.04110 -0.00436 0.00880
O14 0.00140 0.00304 0.00198
O15 0.00959 -0.00658 -0.01285
O16 -0.00955 -0.00397 0.00325
O17 -0.00225 -0.00116 -0.00251
O18 -0.00242 0.00133 0.00529
O19 -0.00542 -0.00614 0.00335
O20 0.01055 0.00165 -0.00216
O21 0.00589 -0.05644 0.03756
O22 0.00052 0.01013 0.00697
O23 0.00735 -0.00105 0.00335
O24 -0.23622 0.01658 0.04084
Sb1 0.00250 -0.00179 -0.00075
Sb2 -0.00308 -0.00590 -0.00224
Sb3 0.00072 0.00120 -0.00113
Sb4 0.04825 0.00412 -0.02105
Sb5 0.00111 0.00302 -0.00240
Lu1 -0.00636 0.00430 -0.00644
Lu2 0.03479 0.00061 -0.01198
Lu3 0.00501 0.00933 0.00746

O24 moved by -0.01500 0.00001 -0.00001
B1 0.00700 -0.00380 -0.00640
B2 -0.00271 -0.00814 0.00507
B3 -0.00390 0.00973 0.00216
B4 -0.00899 0.00234 0.00326
B5 -0.09169 -0.00832 0.00806
B6 0.00660 -0.00460 -0.00151
B7 0.01131 -0.00619 -0.00627
B8 -0.00362 0.00034 0.00575
O1 -0.00549 0.00349 -0.00262
O2 0.00904 0.00518 -0.01319
O3 -0.00171 -0.02206 0.04339
O4 -0.00412 0.00702 -0.00120
O5 -0.00138 -0.00212 0.00244
O6 -0.00053 -0.00804 -0.00395
O7 0.00537 -0.00342 0.00632
O8 0.00939 -0.00945 -0.00430
O9 -0.00186 0.00427 -0.00123
O10 -0.00216 0.00330 0.00135
O11 -0.00615 0.00264 0.00177
O12 0.00496 -0.00295 -0.00173
O13 -0.06189 0.00788 -0.01673
O14 0.00449 -0.00530 0.00085
O15 -0.00303 0.01323 0.01072
O16 0.01327 0.00450 -0.00577
O17 -0.00344 0.00824 0.00529
O18 0.00524 -0.00463 0.00002
O19 -0.01017 -0.00047 0.00388
O20 -0.01093 0.00038 0.00326
O21 -0.00663 0.05729 -0.03867
O22 -0.00605 -0.01249 0.00237
O23 -0.00796 0.00008 -0.00366
O24 0.23617 -0.02610 -0.02904
Sb1 -0.00491 -0.00386 0.00115
Sb2 0.00034 0.00712 0.00226
Sb3 -0.00114 0.00331 0.00777
Sb4 -0.03770 -0.00676 0.01443
Sb5 0.00435 0.00033 -0.00376
Lu1 0.00589 -0.00032 0.01061
Lu2 -0.03271 0.00097 0.00554
Lu3 -0.00259 -0.00259 -0.00767

O24 moved by 0.00460 0.01428 0.00000
B1 0.00076 -0.00090 -0.00158
B2 0.00171 -0.00086 0.00181
B3 -0.00073 0.00710 -0.00212
B4 0.00092 -0.00754 0.00825
B5 0.02472 0.16621 -0.11850
B6 0.00162 0.00308 -0.00102
B7 0.00748 -0.00408 -0.00357
B8 0.00011 -0.01586 -0.00563
O1 -0.00483 0.00024 -0.00097
O2 0.00483 0.01311 0.00012
O3 0.02462 0.00382 -0.05259
O4 -0.00157 0.00683 -0.00092
O5 0.00122 -0.00304 0.00064
O6 -0.00443 -0.00864 -0.00026
O7 0.00209 0.00734 -0.00911
O8 0.00206 -0.00474 0.00086
O9 -0.00079 -0.00034 -0.00205
O10 -0.00139 0.00146 0.00225
O11 -0.00297 0.00165 0.00046
O12 0.00104 0.00290 -0.00549
O13 0.00289 0.00626 -0.00614
O14 0.00730 0.00072 0.00581
O15 -0.00190 0.00191 0.00341
O16 -0.00683 0.00450 -0.00591
O17 -0.00791 0.00542 0.00062
O18 0.00148 0.00569 0.00467
O19 -0.00886 -0.00169 0.00353
O20 -0.00037 -0.00199 0.00234
O21 -0.04143 0.03827 -0.04351
O22 0.00625 0.01517 0.00702
O23 0.00223 -0.00357 0.00273
O24 -0.05385 -0.23620 0.21896
Sb1 0.00351 0.00270 -0.00462
Sb2 -0.00678 -0.01171 0.00540
Sb3 -0.00177 0.00509 0.00126
Sb4 0.03056 0.00946 -0.00089
Sb5 0.00262 -0.00084 -0.00249
Lu1 0.00459 -0.00332 0.01161
Lu2 0.01183 0.01110 -0.00813
Lu3 -0.00005 -0.01474 -0.00625

O24 moved by -0.00460 -0.01428 0.00000
B1 0.00107 -0.00255 -0.00115
B2 -0.00188 0.00389 -0.00488
B3 0.00000 -0.00264 0.00258
B4 -0.00058 0.00566 -0.00735
B5 -0.02550 -0.17596 0.13271
B6 -0.00187 -0.00686 0.00550
B7 0.00378 0.00068 -0.00570
B8 -0.00150 0.00755 0.00619
O1 -0.00017 0.00331 -0.00368
O2 0.00600 0.00111 -0.01553
O3 -0.01872 -0.00505 0.04762
O4 -0.00017 -0.00021 -0.00166
O5 -0.00032 -0.00029 -0.00076
O6 -0.00146 -0.00242 0.00078
O7 0.00049 -0.00326 0.01036
O8 0.00090 0.00203 0.00710
O9 0.00135 -0.00344 0.00101
O10 -0.00176 0.00117 0.00464
O11 -0.00257 0.00114 0.00219
O12 0.00285 -0.00700 0.00542
O13 -0.02351 -0.00307 -0.00135
O14 -0.00154 -0.00301 -0.00316
O15 0.00855 0.00494 -0.00551
O16 0.01034 -0.00401 0.00332
O17 0.00217 0.00166 0.00217
O18 0.00133 -0.00905 0.00062
O19 -0.00670 -0.00498 0.00366
O20 0.00003 0.00413 -0.00129
O21 0.04244 -0.03747 0.04331
O22 -0.01156 -0.01751 0.00224
O23 -0.00290 0.00268 -0.00315
O24 0.05072 0.23540 -0.22596
Sb1 -0.00583 -0.00854 0.00481
Sb2 0.00411 0.01312 -0.00560
Sb3 0.00134 -0.00058 0.00538
Sb4 -0.01535 -0.01312 -0.00365
Sb5 0.00290 0.00417 -0.00367
Lu1 -0.00517 0.00741 -0.00767
Lu2 -0.01374 -0.01100 0.00376
Lu3 0.00236 0.02199 0.00634

O24 moved by 0.00447 0.00334 0.01392
B1 0.00305 -0.00180 -0.00676
B2 0.00077 0.01098 -0.01353
B3 0.00229 -0.00714 -0.00633
B4 0.00343 0.00472 -0.00976
B5 0.03186 -0.08105 0.18253
B6 -0.00536 -0.00275 0.00902
B7 0.00326 0.00010 -0.00110
B8 -0.00268 -0.00503 0.00392
O1 -0.00072 0.00187 -0.00379
O2 0.00562 0.01226 -0.00166
O3 -0.04236 -0.03431 0.04561
O4 0.00051 -0.00040 -0.00102
O5 -0.00004 -0.00197 0.00249
O6 -0.00438 -0.00253 0.00617
O7 -0.00181 -0.00283 0.00802
O8 0.00501 0.00498 0.01283
O9 0.00171 -0.00606 0.00186
O10 -0.00475 0.00163 0.00927
O11 -0.00437 0.00292 0.00412
O12 0.00438 -0.00645 0.00843
O13 0.01235 -0.00783 0.01224
O14 0.00419 0.00473 0.00316
O15 -0.00526 0.01097 0.00645
O16 -0.00095 -0.00825 0.00682
O17 -0.00641 0.00195 -0.00374
O18 -0.00052 -0.00410 -0.00005
O19 -0.00590 -0.00470 0.00157
O20 0.00522 0.00389 -0.00370
O21 0.02144 -0.06065 0.01159
O22 0.00075 0.00019 0.00019
O23 0.00432 0.00066 -0.00063
O24 -0.03082 0.15839 -0.27468
Sb1 0.00570 -0.01176 -0.01011
Sb2 0.00312 0.01107 -0.01049
Sb3 -0.00139 0.00166 -0.00381
Sb4 0.00852 0.00767 -0.00178
Sb5 0.00072 0.00253 -0.00088
Lu1 -0.00606 0.00565 -0.00968
Lu2 -0.00834 -0.00139 0.01338
Lu3 0.00387 0.00221 0.01384

O24 moved by -0.00447 -0.00334 -0.01392
B1 -0.00120 -0.00168 0.00401
B2 -0.00094 -0.00795 0.01041
B3 -0.00307 0.01180 0.00676
B4 -0.00316 -0.00660 0.01067
B5 -0.03452 0.06734 -0.17109
B6 0.00514 -0.00098 -0.00453
B7 0.00804 -0.00352 -0.00817
B8 0.00122 -0.00324 -0.00319
O1 -0.00432 0.00167 -0.00087
O2 0.00525 0.00207 -0.01380
O3 0.04745 0.03200 -0.05079
O4 -0.00225 0.00703 -0.00157
O5 0.00094 -0.00138 -0.00259
O6 -0.00148 -0.00858 -0.00569
O7 0.00446 0.00695 -0.00672
O8 -0.00234 -0.00777 -0.00518
O9 -0.00116 0.00228 -0.00289
O10 0.00157 0.00101 -0.00236
O11 -0.00115 -0.00013 -0.00148
O12 -0.00046 0.00236 -0.00852
O13 -0.03317 0.01096 -0.01971
O14 0.00162 -0.00706 -0.00040
O15 0.01199 -0.00420 -0.00852
O16 0.00445 0.00881 -0.00934
O17 0.00069 0.00516 0.00649
O18 0.00336 0.00069 0.00529
O19 -0.00967 -0.00197 0.00562
O20 -0.00562 -0.00172 0.00473
O21 -0.02148 0.06112 -0.01323
O22 -0.00631 -0.00289 0.00899
O23 -0.00498 -0.00158 0.00018
O24 0.03500 -0.15382 0.27248
Sb1 -0.00792 0.00585 0.01029
Sb2 -0.00587 -0.00967 0.01032
Sb3 0.00090 0.00284 0.01048
Sb4 0.00498 -0.01102 -0.00345
Sb5 0.00480 0.00078 -0.00531
Lu1 0.00551 -0.00157 0.01369
Lu2 0.00521 0.00175 -0.01714
Lu3 -0.00150 0.00486 -0.01387

Sb1 moved by 0.01500 -0.00001 0.00001
B1 -0.00195 0.01103 -0.02610
B2 0.00375 -0.00698 -0.02213
B3 0.00678 -0.01232 0.00479
B4 0.00353 -0.00107 0.00259
B5 -0.00030 -0.01221 -0.00259
B6 0.00224 -0.00255 0.00366
B7 0.03311 -0.02440 0.01900
B8 0.03130 0.03373 -0.05004
O1 -0.00099 0.00292 -0.00366
O2 0.10208 0.04174 -0.06266
O3 0.00801 -0.00169 -0.00534
O4 -0.01780 0.00855 -0.00038
O5 -0.00828 0.00078 0.00916
O6 -0.01236 -0.00249 0.00176
O7 -0.00347 0.00273 0.00184
O8 0.00432 0.00138 -0.00669
O9 -0.00594 0.00404 0.00530
O10 0.02925 -0.02867 0.00513
O11 0.00336 -0.00486 0.00304
O12 0.00022 -0.00240 -0.00091
O13 -0.00682 -0.00048 0.00546
O14 0.00442 0.00490 -0.00222
O15 -0.00245 0.00421 0.01013
O16 0.00183 -0.00221 -0.00409
O17 0.03728 -0.01136 0.03629
O18 -0.00281 -0.02661 0.00764
O19 -0.01051 0.00506 -0.00564
O20 -0.00058 0.00156 0.00099
O21 -0.00332 0.00329 -0.00083
O22 -0.02041 -0.00332 0.02760
O23 -0.00653 0.00146 -0.00094
O24 0.00402 0.00081 0.00790
Sb1 -0.25207 0.00692 0.01934
Sb2 -0.00986 0.02155 0.01156
Sb3 0.07235 -0.00808 0.00933
Sb4 -0.00452 0.01282 0.02120
Sb5 -0.00895 -0.00108 -0.00114
Lu1 0.01037 -0.01295 -0.00027
Lu2 0.00696 -0.00900 -0.01242
Lu3 0.01474 0.00528 -0.00561

Sb1 moved by -0.01500 0.00001 -0.00001
B1 0.00391 -0.01478 0.02394
B2 -0.00378 0.00978 0.01873
B3 -0.00747 0.01671 -0.00423
B4 -0.00323 -0.00074 -0.00169
B5 -0.00199 0.00833 0.00542
B6 -0.00244 -0.00134 0.00074
B7 -0.02128 0.02085 -0.02885
B8 -0.03220 -0.04194 0.05055
O1 -0.00403 0.00073 -0.00100
O2 -0.08172 -0.02367 0.04099
O3 -0.00224 -0.00019 -0.00003
O4 0.01595 -0.00208 -0.00196
O5 0.00865 -0.00426 -0.00950
O6 0.00648 -0.00848 -0.00128
O7 0.00600 0.00126 -0.00053
O8 -0.00107 -0.00414 0.01448
O9 0.00636 -0.00754 -0.00618
O10 -0.03229 0.03207 0.00207
O11 -0.00904 0.00776 -0.00051
O12 0.00370 -0.00176 0.00090
O13 -0.01396 0.00376 -0.01290
O14 0.00144 -0.00704 0.00489
O15 0.00913 0.00265 -0.01241
O16 0.00179 0.00255 0.00162
O17 -0.04351 0.01911 -0.03571
O18 0.00557 0.02307 -0.00238
O19 -0.00520 -0.01151 0.01276
O20 0.00013 0.00058 0.00010
O21 0.00352 -0.00236 -0.00019
O22 0.01482 0.00068 -0.01842
O23 0.00583 -0.00225 0.00063
O24 -0.00339 -0.00661 -0.00263
Sb1 0.24046 -0.01789 -0.01087
Sb2 0.00718 -0.02002 -0.01181
Sb3 -0.07314 0.01263 -0.00284
Sb4 0.01924 -0.01638 -0.02528
Sb5 0.01436 0.00436 -0.00490
Lu1 -0.01075 0.01699 0.00429
Lu2 -0.00956 0.00937 0.00842
Lu3 -0.01228 0.00176 0.00559

Sb1 moved by 0.00460 0.01428 0.00000
B1 0.00415 0.01098 -0.02758
B2 -0.00735 0.02159 0.05017
B3 -0.00325 0.00079 -0.00633
B4 -0.00059 0.00256 -0.00172
B5 -0.02751 -0.00095 0.02821
B6 0.00059 0.00184 0.00114
B7 0.00511 0.00059 -0.01657
B8 0.02046 0.02477 -0.02396
O1 -0.00343 -0.00592 0.00188
O2 0.06491 0.04812 -0.05093
O3 -0.00066 -0.02470 -0.00089
O4 0.00406 0.00599 0.00223
O5 -0.02039 -0.00193 0.00903
O6 -0.00125 -0.00580 0.00191
O7 0.00510 0.00281 -0.00045
O8 0.00632 0.00361 0.00909
O9 0.00506 -0.02098 -0.01192
O10 -0.02031 0.11094 0.00602
O11 0.00165 -0.00826 0.00654
O12 0.00444 -0.00555 0.00213
O13 -0.01233 0.01331 -0.02425
O14 0.00303 -0.00226 0.00323
O15 -0.00153 0.00344 0.01066
O16 0.00211 -0.00024 -0.00351
O17 -0.00457 0.03607 -0.01362
O18 -0.00089 -0.02047 0.00017
O19 -0.01311 -0.00510 0.00360
O20 0.00084 0.00131 0.00204
O21 0.01093 -0.00685 -0.00342
O22 -0.00989 -0.00463 0.01604
O23 -0.00249 -0.00056 -0.00285
O24 0.00238 0.00343 -0.00624
Sb1 -0.06559 -0.23537 0.04248
Sb2 0.02309 0.05558 -0.00909
Sb3 0.03432 -0.02114 0.01522
Sb4 0.01835 -0.00936 0.00917
Sb5 -0.00021 0.00691 -0.01269
Lu1 -0.01953 0.02235 -0.00611
Lu2 -0.00605 -0.01184 -0.00130
Lu3 0.00399 0.01494 0.00250

Sb1 moved by -0.00460 -0.01428 0.00000
B1 -0.00243 -0.01458 0.02537
B2 0.00707 -0.01848 -0.05313
B3 0.00245 0.00413 0.00676
B4 0.00094 -0.00454 0.00273
B5 0.02613 -0.00281 -0.02619
B6 -0.00085 -0.00553 0.00318
B7 0.00645 -0.00442 0.00742
B8 -0.02171 -0.03363 0.02482
O1 -0.00147 0.00946 -0.00648
O2 -0.04992 -0.03287 0.03278
O3 0.00619 0.02317 -0.00438
O4 -0.00599 0.00076 -0.00475
O5 0.02181 -0.00157 -0.00934
O6 -0.00459 -0.00540 -0.00147
O7 -0.00262 0.00130 0.00177
O8 -0.00299 -0.00654 -0.00094
O9 -0.00458 0.01744 0.01104
O10 0.01401 -0.10043 0.00339
O11 -0.00727 0.01108 -0.00409
O12 -0.00070 0.00155 -0.00229
O13 -0.00845 -0.00990 0.01664
O14 0.00280 -0.00008 -0.00041
O15 0.00826 0.00337 -0.01295
O16 0.00149 0.00067 0.00103
O17 -0.00101 -0.02941 0.01680
O18 0.00366 0.01747 0.00516
O19 -0.00248 -0.00133 0.00343
O20 -0.00128 0.00078 -0.00095
O21 -0.01105 0.00795 0.00253
O22 0.00443 0.00209 -0.00703
O23 0.00183 -0.00042 0.00247
O24 -0.00188 -0.00945 0.01178
Sb1 0.06193 0.22116 -0.04284
Sb2 -0.02584 -0.05488 0.00906
Sb3 -0.03538 0.02607 -0.00877
Sb4 -0.00363 0.00559 -0.01377
Sb5 0.00571 -0.00367 0.00672
Lu1 0.01905 -0.01839 0.01018
Lu2 0.00346 0.01233 -0.00273
Lu3 -0.00159 -0.00802 -0.00255

Sb1 moved by 0.00447 0.00334 0.01392
B1 -0.00380 -0.00354 -0.00328
B2 -0.01117 0.03099 0.03073
B3 0.00889 -0.01862 0.00198
B4 -0.00047 0.00277 -0.00086
B5 -0.01223 0.00621 0.01121
B6 0.00030 0.00122 0.00276
B7 0.05499 -0.04326 0.01395
B8 -0.00962 -0.00230 0.00680
O1 -0.00261 -0.00056 0.00197
O2 -0.00890 -0.00462 0.02188
O3 -0.00110 -0.00212 0.01323
O4 -0.02031 0.01586 0.01345
O5 0.01167 0.00151 0.00555
O6 -0.00798 -0.00542 0.00488
O7 0.00487 0.00160 0.00068
O8 -0.00123 0.00350 -0.01136
O9 0.00498 -0.01521 -0.00879
O10 0.00156 0.02452 0.02291
O11 -0.00369 0.00391 -0.00200
O12 0.00381 -0.00267 0.00264
O13 -0.01131 0.00253 -0.02485
O14 0.00517 0.00725 -0.00647
O15 0.00335 0.00352 -0.00175
O16 0.00111 -0.00367 -0.00672
O17 0.03907 -0.02408 0.11921
O18 0.00066 -0.00169 0.00179
O19 -0.01450 0.01059 -0.01408
O20 -0.00180 0.00312 -0.00059
O21 0.00489 -0.00156 -0.00074
O22 -0.00202 -0.00369 0.00324
O23 -0.00287 -0.00101 0.00025
O24 0.00066 -0.00482 -0.00718
Sb1 -0.05437 -0.01894 -0.23794
Sb2 0.01085 0.01657 -0.01519
Sb3 0.01451 0.00948 -0.01081
Sb4 0.02352 0.01509 0.05523
Sb5 -0.00385 -0.00954 0.01075
Lu1 -0.01484 0.00497 -0.01252
Lu2 -0.01199 -0.00267 0.00926
Lu3 0.00579 0.00481 0.01079

Sb1 moved by -0.00447 -0.00334 -0.01392
B1 0.00555 0.00016 0.00025
B2 0.01073 -0.02743 -0.03434
B3 -0.00939 0.02257 -0.00171
B4 0.00096 -0.00460 0.00162
B5 0.01021 -0.01032 -0.00836
B6 -0.00053 -0.00503 0.00178
B7 -0.04396 0.04010 -0.02378
B8 0.00807 -0.00615 -0.00564
O1 -0.00241 0.00415 -0.00669
O2 0.01937 0.01866 -0.03691
O3 0.00699 -0.00005 -0.01896
O4 0.01875 -0.00937 -0.01613
O5 -0.01096 -0.00504 -0.00543
O6 0.00198 -0.00557 -0.00418
O7 -0.00240 0.00246 0.00073
O8 0.00417 -0.00597 0.01919
O9 -0.00450 0.01157 0.00802
O10 -0.00526 -0.02058 -0.01557
O11 -0.00173 -0.00116 0.00474
O12 0.00010 -0.00148 -0.00260
O13 -0.00923 0.00054 0.01723
O14 0.00063 -0.00927 0.00915
O15 0.00322 0.00335 -0.00020
O16 0.00236 0.00392 0.00434
O17 -0.05025 0.03525 -0.12760
O18 0.00219 -0.00154 0.00338
O19 -0.00112 -0.01713 0.02124
O20 0.00143 -0.00097 0.00160
O21 -0.00477 0.00259 -0.00031
O22 -0.00342 0.00102 0.00576
O23 0.00220 0.00013 -0.00072
O24 -0.00024 -0.00090 0.01242
Sb1 0.05878 0.00786 0.24900
Sb2 -0.01368 -0.01528 0.01496
Sb3 -0.01486 -0.00493 0.01742
Sb4 -0.00857 -0.01868 -0.05933
Sb5 0.00926 0.01289 -0.01688
Lu1 0.01445 -0.00100 0.01653
Lu2 0.00922 0.00300 -0.01321
Lu3 -0.00335 0.00223 -0.01075

Sb2 moved by 0.01500 -0.00001 0.00001
B1 0.00538 -0.00974 -0.01499
B2 0.00768 0.00579 -0.01857
B3 0.00239 0.00542 0.00141
B4 0.00293 -0.04180 0.05353
B5 0.01933 0.01721 -0.02194
B6 0.01180 -0.03606 0.03841
B7 0.01006 0.00121 -0.00608
B8 -0.00193 -0.01841 -0.00078
O1 -0.03341 0.01087 -0.01227
O2 0.01146 0.01006 -0.01380
O3 0.06390 0.03952 -0.03851
O4 -0.00784 0.00525 0.00178
O5 -0.00408 0.01157 0.00266
O6 -0.01127 -0.00834 0.00177
O7 -0.01730 0.02201 -0.01217
O8 0.00201 -0.00088 0.00533
O9 -0.00821 -0.00141 0.00548
O10 -0.00611 -0.01034 0.00924
O11 0.00510 0.00488 0.01083
O12 0.10102 -0.00507 0.01240
O13 -0.00821 -0.00194 0.00283
O14 0.00291 -0.00216 -0.00065
O15 -0.00173 0.00501 0.00448
O16 0.01813 0.00471 -0.01871
O17 -0.00383 0.00027 0.00023
O18 0.04299 -0.01245 -0.03282
O19 -0.00891 -0.00486 0.00440
O20 0.00112 0.00302 -0.01321
O21 -0.01706 0.00051 0.00786
O22 -0.00711 0.00089 0.00504
O23 -0.00775 0.01545 -0.00242
O24 -0.00137 -0.00808 0.00915
Sb1 -0.00953 0.02519 0.00911
Sb2 -0.24506 -0.02850 0.03961
Sb3 0.01244 -0.01152 -0.00306
Sb4 -0.00426 -0.00369 -0.00341
Sb5 -0.00779 0.01557 0.00912
Lu1 0.07372 0.00770 -0.01257
Lu2 0.01013 -0.00508 0.00202
Lu3 0.00825 -0.00174 -0.01074

Sb2 moved by -0.01500 0.00001 -0.00001
B1 -0.00321 0.00614 0.01250
B2 -0.00785 -0.00295 0.01593
B3 -0.00317 -0.00080 -0.00086
B4 -0.00240 0.03992 -0.05255
B5 -0.02210 -0.02047 0.02468
B6 -0.01215 0.03309 -0.03485
B7 0.00127 -0.00470 -0.00330
B8 0.00042 0.01066 0.00154
O1 0.02863 -0.00763 0.00796
O2 -0.00072 0.00386 -0.00165
O3 -0.05714 -0.03884 0.03155
O4 0.00611 0.00147 -0.00427
O5 0.00487 -0.01502 -0.00295
O6 0.00542 -0.00286 -0.00137
O7 0.01994 -0.01813 0.01357
O8 0.00104 -0.00194 0.00252
O9 0.00878 -0.00232 -0.00670
O10 0.00293 0.01334 -0.00255
O11 -0.01080 -0.00190 -0.00788
O12 -0.08904 -0.00140 -0.00825
O13 -0.01260 0.00532 -0.01062
O14 0.00293 -0.00007 0.00334
O15 0.00827 0.00185 -0.00656
O16 -0.01444 -0.00432 0.01630
O17 -0.00193 0.00689 0.00253
O18 -0.04037 0.00854 0.03732
O19 -0.00669 -0.00181 0.00288
O20 -0.00157 -0.00089 0.01471
O21 0.01742 0.00019 -0.00861
O22 0.00172 -0.00377 0.00402
O23 0.00716 -0.01667 0.00209
O24 0.00206 0.00224 -0.00409
Sb1 0.00750 -0.03160 -0.00912
Sb2 0.23378 0.03037 -0.04202
Sb3 -0.01301 0.01623 0.00982
Sb4 0.01930 -0.00011 -0.00099
Sb5 0.01334 -0.01235 -0.01570
Lu1 -0.07472 -0.00384 0.01690
Lu2 -0.01296 0.00549 -0.00608
Lu3 -0.00606 0.00881 0.01085

Sb2 moved by 0.00460 0.01428 0.00000
B1 -0.01028 0.00421 0.00382
B2 0.00564 0.00323 -0.01370
B3 0.00101 0.00256 0.00511
B4 -0.00944 0.00175 -0.00345
B5 0.04574 0.00439 -0.04391
B6 -0.00306 -0.01232 0.01075
B7 0.00439 -0.00032 -0.00234
B8 -0.00744 0.03344 0.02186
O1 -0.01511 0.01234 -0.01252
O2 -0.00125 -0.01504 -0.00158
O3 0.07558 0.11900 -0.07116
O4 0.00006 0.00243 -0.00204
O5 0.00924 -0.00898 0.00114
O6 -0.00714 -0.00723 -0.00140
O7 0.00066 0.00046 -0.00066
O8 0.00010 -0.00221 0.00436
O9 -0.00185 0.00002 0.00104
O10 0.00255 -0.00749 0.00635
O11 -0.00041 0.01332 0.00090
O12 0.01893 0.01494 0.00088
O13 -0.00778 -0.00324 0.00194
O14 0.00276 0.00198 -0.00308
O15 0.00791 0.00279 -0.00493
O16 0.00103 -0.00295 0.00379
O17 -0.00347 -0.00218 0.00049
O18 0.00109 0.02323 0.02009
O19 -0.00705 -0.00217 0.00290
O20 -0.00082 0.00213 -0.00469
O21 -0.01760 0.01575 0.00883
O22 0.00218 -0.01218 -0.00510
O23 -0.00023 0.00230 -0.00061
O24 -0.00647 -0.01493 0.01977
Sb1 0.01595 0.05457 0.00113
Sb2 -0.10603 -0.23511 0.04985
Sb3 -0.01032 0.01302 -0.00285
Sb4 0.00155 0.00710 -0.01491
Sb5 0.01235 -0.00441 0.01533
Lu1 0.01460 -0.00596 0.00498
Lu2 0.00313 0.00910 -0.00250
Lu3 -0.01074 -0.00734 0.00615

Sb2 moved by -0.00460 -0.01428 0.00000
B1 0.01206 -0.00772 -0.00639
B2 -0.00592 -0.00019 0.01107
B3 -0.00171 0.00193 -0.00461
B4 0.00984 -0.00315 0.00392
B5 -0.04752 -0.00792 0.04623
B6 0.00294 0.00841 -0.00624
B7 0.00677 -0.00300 -0.00697
B8 0.00640 -0.04119 -0.02195
O1 0.01014 -0.00895 0.00802
O2 0.01197 0.02928 -0.01368
O3 -0.06373 -0.11121 0.05866
O4 -0.00172 0.00412 -0.00055
O5 -0.00828 0.00583 -0.00129
O6 0.00121 -0.00383 0.00188
O7 0.00203 0.00336 0.00212
O8 0.00287 -0.00053 0.00347
O9 0.00246 -0.00388 -0.00215
O10 -0.00581 0.00992 0.00041
O11 -0.00515 -0.01027 0.00204
O12 -0.01537 -0.01903 -0.00100
O13 -0.01295 0.00655 -0.00970
O14 0.00309 -0.00415 0.00580
O15 -0.00129 0.00401 0.00280
O16 0.00240 0.00319 -0.00603
O17 -0.00212 0.00921 0.00236
O18 0.00206 -0.02716 -0.01597
O19 -0.00852 -0.00455 0.00434
O20 0.00039 0.00002 0.00574
O21 0.01757 -0.01467 -0.00976
O22 -0.00771 0.00927 0.01433
O23 -0.00048 -0.00314 0.00022
O24 0.00701 0.00908 -0.01454
Sb1 -0.01848 -0.06056 -0.00096
Sb2 0.09728 0.22678 -0.04154
Sb3 0.00996 -0.00848 0.00949
Sb4 0.01338 -0.01086 0.01044
Sb5 -0.00675 0.00777 -0.02144
Lu1 -0.01550 0.01005 -0.00099
Lu2 -0.00585 -0.00874 -0.00152
Lu3 0.01300 0.01442 -0.00600

Sb2 moved by 0.00447 0.00334 0.01392
B1 -0.02886 0.02099 -0.00825
B2 -0.00192 -0.00303 -0.00597
B3 0.00266 0.00315 0.00348
B4 0.01510 -0.03490 0.04338
B5 -0.00964 -0.01528 0.01432
B6 0.00833 -0.02077 0.02621
B7 0.00794 -0.00201 -0.00148
B8 -0.00333 0.06008 0.01315
O1 -0.01575 0.00392 0.00188
O2 -0.00120 -0.01583 0.00888
O3 0.00048 -0.00524 0.02978
O4 -0.00096 0.00338 0.00281
O5 0.00736 -0.01036 0.01035
O6 -0.00613 -0.00791 0.00197
O7 -0.01446 0.01871 -0.01210
O8 0.00221 0.00032 0.00418
O9 0.00130 -0.00087 -0.00196
O10 -0.00243 0.00412 0.00809
O11 0.00414 -0.00008 -0.01286
O12 0.04305 0.00014 0.02570
O13 -0.01025 0.00253 -0.00438
O14 -0.00056 0.00035 -0.00873
O15 0.01495 -0.00029 -0.00844
O16 0.01145 0.00816 -0.02235
O17 -0.00499 0.00259 -0.00008
O18 -0.02200 0.01642 0.08295
O19 -0.00630 -0.00256 -0.00069
O20 0.00047 -0.00211 -0.01397
O21 0.00515 0.00303 0.00043
O22 0.00513 -0.02198 -0.01422
O23 -0.00193 0.00759 -0.00045
O24 -0.00376 -0.00081 -0.00316
Sb1 0.01182 0.00460 -0.01321
Sb2 -0.04446 -0.02492 -0.20926
Sb3 -0.00679 0.00128 -0.01015
Sb4 0.00398 -0.01299 0.00969
Sb5 0.02166 0.00665 0.04885
Lu1 0.03571 0.00797 -0.02115
Lu2 0.00092 0.00556 0.01098
Lu3 -0.01811 0.00042 0.02580

Sb2 moved by -0.00447 -0.00334 -0.01392
B1 0.02998 -0.02398 0.00521
B2 0.00181 0.00592 0.00278
B3 -0.00332 0.00150 -0.00316
B4 -0.01417 0.03293 -0.04266
B5 0.00730 0.01145 -0.01112
B6 -0.00875 0.01714 -0.02173
B7 0.00332 -0.00146 -0.00766
B8 0.00208 -0.06857 -0.01285
O1 0.01044 -0.00027 -0.00685
O2 0.01208 0.03004 -0.02451
O3 0.00529 0.00331 -0.03478
O4 -0.00075 0.00323 -0.00546
O5 -0.00638 0.00695 -0.01022
O6 0.00022 -0.00318 -0.00138
O7 0.01698 -0.01480 0.01356
O8 0.00083 -0.00311 0.00373
O9 -0.00076 -0.00279 0.00100
O10 -0.00086 -0.00150 -0.00116
O11 -0.00927 0.00297 0.01568
O12 -0.03573 -0.00544 -0.02395
O13 -0.01048 0.00074 -0.00321
O14 0.00628 -0.00262 0.01153
O15 -0.00811 0.00698 0.00630
O16 -0.00790 -0.00761 0.01992
O17 -0.00071 0.00454 0.00276
O18 0.02770 -0.02401 -0.08465
O19 -0.00914 -0.00403 0.00777
O20 -0.00080 0.00410 0.01491
O21 -0.00487 -0.00218 -0.00157
O22 -0.01061 0.01915 0.02338
O23 0.00128 -0.00856 0.00002
O24 0.00432 -0.00493 0.00818
Sb1 -0.01408 -0.01052 0.01337
Sb2 0.03522 0.03202 0.21400
Sb3 0.00632 0.00330 0.01679
Sb4 0.01091 0.00908 -0.01401
Sb5 -0.01606 -0.00333 -0.05441
Lu1 -0.03641 -0.00394 0.02512
Lu2 -0.00368 -0.00512 -0.01495
Lu3 0.02046 0.00661 -0.02569

Sb3 moved by 0.01500 -0.00001 0.00001
B1 0.01789 -0.02992 0.05690
B2 0.00041 0.00275 0.00090
B3 0.02235 0.01114 -0.05270
B4 -0.00872 -0.00090 -0.00267
B5 0.00266 0.00279 0.00314
B6 0.00008 -0.00692 -0.00728
B7 0.02711 -0.00058 -0.02633
B8 -0.00963 -0.02601 0.02762
O1 0.00018 0.00599 -0.00201
O2 -0.00998 0.01164 -0.00242
O3 -0.00193 -0.00057 -0.00073
O4 0.00069 -0.00749 -0.00032
O5 0.10403 -0.06155 0.00694
O6 0.01913 0.00336 0.00390
O7 0.01050 -0.00035 0.00176
O8 -0.00925 0.01283 0.01978
O9 0.00440 -0.00293 -0.00063
O10 -0.00523 0.00252 0.00299
O11 -0.02132 0.01483 -0.01029
O12 0.00015 -0.00529 -0.00017
O13 -0.01473 0.00147 -0.00532
O14 -0.00162 -0.00967 0.02173
O15 0.01755 0.00649 -0.02535
O16 0.00438 0.00458 -0.00085
O17 -0.01880 0.00832 0.00234
O18 0.00278 0.00813 0.00331
O19 -0.01319 -0.00540 0.01164
O20 -0.00370 -0.00040 0.00054
O21 0.00171 -0.00475 -0.00437
O22 0.00421 -0.00005 -0.00434
O23 0.02769 -0.00862 -0.00823
O24 0.00117 -0.00483 0.00160
Sb1 0.07134 0.01025 -0.01048
Sb2 0.01137 -0.01398 -0.00764
Sb3 -0.23847 0.04683 0.00277
Sb4 0.01328 -0.01438 -0.01843
Sb5 0.01712 0.00059 -0.00054
Lu1 -0.00610 0.03655 0.01599
Lu2 -0.00561 0.01119 0.00936
Lu3 -0.01395 0.00236 -0.00208

Sb3 moved by -0.01500 0.00001 -0.00001
B1 -0.01573 0.02620 -0.05940
B2 -0.00060 0.00024 -0.00375
B3 -0.02297 -0.00731 0.05331
B4 0.00933 -0.00111 0.00348
B5 -0.00465 -0.00678 -0.00049
B6 -0.00060 0.00368 0.01180
B7 -0.01612 -0.00248 0.01704
B8 0.00863 0.01820 -0.02770
O1 -0.00509 -0.00264 -0.00256
O2 0.02072 0.00232 -0.01304
O3 0.00771 -0.00111 -0.00463
O4 -0.00192 0.01449 -0.00261
O5 -0.09443 0.05261 -0.00388
O6 -0.02641 -0.01602 -0.00248
O7 -0.00804 0.00465 -0.00026
O8 0.01220 -0.01559 -0.01213
O9 -0.00382 -0.00086 -0.00042
O10 0.00213 -0.00005 0.00378
O11 0.01588 -0.01212 0.01300
O12 0.00365 0.00123 0.00009
O13 -0.00596 0.00181 -0.00240
O14 0.00746 0.00755 -0.01889
O15 -0.01083 0.00028 0.02316
O16 -0.00091 -0.00428 -0.00153
O17 0.01327 -0.00142 0.00052
O18 -0.00003 -0.01175 0.00201
O19 -0.00233 -0.00133 -0.00448
O20 0.00342 0.00229 0.00031
O21 -0.00170 0.00573 0.00335
O22 -0.00996 -0.00253 0.01380
O23 -0.02861 0.00771 0.00803
O24 -0.00068 -0.00096 0.00374
Sb1 -0.07420 -0.01616 0.01092
Sb2 -0.01408 0.01554 0.00758
Sb3 0.23041 -0.03508 -0.00053
Sb4 0.00152 0.01072 0.01412
Sb5 -0.01168 0.00288 -0.00559
Lu1 0.00548 -0.03235 -0.01208
Lu2 0.00306 -0.01094 -0.01323
Lu3 0.01644 0.00476 0.00206

Sb3 moved by 0.00460 0.01428 0.00000
B1 -0.01131 0.00439 -0.00444
B2 0.00121 0.00596 0.00389
B3 0.03480 -0.02036 -0.06937
B4 -0.02159 0.01980 0.00610
B5 0.00502 -0.00188 0.00582
B6 -0.00809 0.02866 0.02712
B7 0.04719 -0.01071 -0.04782
B8 -0.01036 0.00055 -0.00719
O1 0.00237 -0.01573 -0.00282
O2 0.01483 0.01106 -0.00909
O3 -0.00088 -0.00233 -0.00203
O4 -0.02303 -0.01686 0.01348
O5 -0.01630 0.04320 -0.01007
O6 0.01166 0.05926 0.00821
O7 0.00683 -0.00622 -0.01129
O8 -0.00228 0.02355 0.01403
O9 0.00150 -0.00991 0.00066
O10 -0.00714 -0.00051 -0.00095
O11 -0.00196 -0.00313 0.00014
O12 0.00693 -0.01635 0.00290
O13 -0.01205 0.00303 -0.00715
O14 -0.00517 -0.00748 0.02791
O15 0.00727 0.00639 0.00389
O16 0.01137 0.00134 -0.00629
O17 -0.01857 0.01492 0.00467
O18 0.00470 -0.00669 0.00335
O19 -0.01994 -0.01253 0.02581
O20 0.00211 -0.00628 -0.00789
O21 -0.00357 -0.01010 -0.00478
O22 -0.00114 0.00046 0.00709
O23 -0.00148 0.04982 0.03200
O24 -0.00044 -0.00037 0.00129
Sb1 0.01137 -0.01942 0.01233
Sb2 -0.01071 0.01127 -0.00284
Sb3 -0.03161 -0.19768 -0.01550
Sb4 0.00583 -0.01405 -0.00701
Sb5 0.01388 0.01514 -0.00626
Lu1 0.01505 0.07609 0.01648
Lu2 0.01110 -0.01355 0.02168
Lu3 -0.00744 0.01725 -0.01604

Sb3 moved by -0.00460 -0.01428 0.00000
B1 0.01302 -0.00752 0.00139
B2 -0.00130 -0.00310 -0.00681
B3 -0.03576 0.02512 0.07012
B4 0.02150 -0.02143 -0.00508
B5 -0.00718 -0.00192 -0.00316
B6 0.00787 -0.03186 -0.02314
B7 -0.03517 0.00708 0.03787
B8 0.00877 -0.00911 0.00803
O1 -0.00752 0.01917 -0.00158
O2 -0.00417 0.00335 -0.00656
O3 0.00672 0.00053 -0.00336
O4 0.02127 0.02396 -0.01591
O5 0.01740 -0.04622 0.01000
O6 -0.02154 -0.07659 -0.00532
O7 -0.00415 0.01024 0.01238
O8 0.00517 -0.02640 -0.00600
O9 -0.00102 0.00620 -0.00176
O10 0.00381 0.00322 0.00777
O11 -0.00339 0.00573 0.00262
O12 -0.00287 0.01209 -0.00294
O13 -0.00873 0.00034 -0.00057
O14 0.01105 0.00519 -0.02508
O15 -0.00070 0.00032 -0.00572
O16 -0.00760 -0.00096 0.00377
O17 0.01255 -0.00762 -0.00190
O18 -0.00179 0.00338 0.00190
O19 0.00417 0.00574 -0.01831
O20 -0.00241 0.00814 0.00886
O21 0.00377 0.01096 0.00389
O22 -0.00434 -0.00301 0.00203
O23 0.00124 -0.05177 -0.03468
O24 0.00099 -0.00549 0.00403
Sb1 -0.01348 0.01335 -0.01202
Sb2 0.00789 -0.00969 0.00263
Sb3 0.03459 0.20820 0.02197
Sb4 0.00897 0.01008 0.00250
Sb5 -0.00832 -0.01160 0.00000
Lu1 -0.01552 -0.07176 -0.01236
Lu2 -0.01358 0.01368 -0.02538
Lu3 0.00978 -0.01002 0.01589

Sb3 moved by 0.00447 0.00334 0.01392
B1 0.03111 -0.02557 0.02346
B2 0.00358 0.00008 -0.00004
B3 -0.01367 -0.02095 0.00445
B4 -0.01918 0.02126 0.00207
B5 0.00791 -0.00255 0.00315
B6 -0.02175 0.06650 0.02578
B7 0.00114 -0.00932 -0.00274
B8 0.00588 -0.02167 0.00719
O1 0.00539 -0.02152 0.00828
O2 0.00423 0.00628 0.00616
O3 -0.00022 0.00062 0.00094
O4 -0.00577 0.00112 0.01208
O5 0.03617 -0.01946 0.02577
O6 0.00414 0.01202 0.01985
O7 0.00678 -0.00629 -0.00444
O8 0.00721 -0.00068 -0.00040
O9 -0.00026 -0.00043 -0.00084
O10 -0.00410 0.00118 0.00513
O11 -0.01567 0.00924 -0.00553
O12 0.00710 -0.00954 0.00758
O13 -0.01078 0.00309 -0.00966
O14 0.00324 0.00367 -0.00002
O15 -0.00077 0.01059 -0.02167
O16 0.00999 -0.00307 -0.00799
O17 -0.00171 0.00314 0.00200
O18 0.00045 0.00509 0.00513
O19 -0.00846 -0.00259 0.00266
O20 0.00565 -0.01805 -0.02101
O21 -0.00683 -0.00411 -0.00322
O22 -0.00632 0.00703 -0.00578
O23 -0.00620 0.04343 0.09299
O24 -0.00377 -0.00341 -0.00360
Sb1 0.02377 0.00604 -0.01775
Sb2 -0.00666 -0.00420 -0.01302
Sb3 -0.06094 -0.05137 -0.21428
Sb4 0.00011 -0.00008 0.01493
Sb5 0.00273 0.00953 0.00900
Lu1 0.00843 0.01446 -0.01272
Lu2 0.02272 0.00693 0.05377
Lu3 -0.00468 -0.00639 0.01236

Sb3 moved by -0.00447 -0.00334 -0.01392
B1 -0.02872 0.02178 -0.02685
B2 -0.00368 0.00290 -0.00302
B3 0.01305 0.02521 -0.00474
B4 0.01901 -0.02262 -0.00128
B5 -0.01007 -0.00140 -0.00034
B6 0.02166 -0.07061 -0.02184
B7 0.01000 0.00593 -0.00623
B8 -0.00748 0.01360 -0.00633
O1 -0.01043 0.02523 -0.01300
O2 0.00630 0.00807 -0.02189
O3 0.00606 -0.00239 -0.00639
O4 0.00415 0.00570 -0.01462
O5 -0.03375 0.01517 -0.02558
O6 -0.01005 -0.02298 -0.01918
O7 -0.00397 0.01022 0.00600
O8 -0.00420 -0.00184 0.00851
O9 0.00078 -0.00335 -0.00013
O10 0.00091 0.00149 0.00181
O11 0.01016 -0.00653 0.00835
O12 -0.00313 0.00524 -0.00744
O13 -0.01004 0.00017 0.00205
O14 0.00261 -0.00593 0.00303
O15 0.00715 -0.00345 0.01961
O16 -0.00623 0.00338 0.00550
O17 -0.00392 0.00389 0.00069
O18 0.00240 -0.00854 0.00007
O19 -0.00711 -0.00403 0.00440
O20 -0.00604 0.02007 0.02199
O21 0.00698 0.00516 0.00215
O22 0.00085 -0.00985 0.01498
O23 0.00722 -0.05049 -0.10314
O24 0.00440 -0.00237 0.00884
Sb1 -0.02627 -0.01202 0.01798
Sb2 0.00390 0.00574 0.01283
Sb3 0.05716 0.06282 0.23109
Sb4 0.01465 -0.00376 -0.01933
Sb5 0.00278 -0.00616 -0.01515
Lu1 -0.00898 -0.01018 0.01662
Lu2 -0.02517 -0.00672 -0.05767
Lu3 0.00707 0.01344 -0.01229

Sb4 moved by 0.01500 -0.00001 0.00001
B1 0.00423 -0.00162 -0.00276
B2 0.01123 -0.04518 0.05094
B3 0.00309 -0.00619 -0.00920
B4 0.02328 0.01532 -0.02159
B5 -0.00155 -0.04259 0.05563
B6 0.00930 0.00107 -0.01554
B7 0.00658 -0.00794 -0.01468
B8 0.00162 -0.00295 0.00125
O1 -0.00213 -0.00131 0.00426
O2 0.00891 0.00659 -0.01279
O3 0.01867 0.00313 -0.02194
O4 -0.00420 0.00442 0.00081
O5 0.00024 -0.00165 0.00103
O6 -0.00795 -0.00652 0.00130
O7 -0.01891 0.00249 0.00582
O8 0.03899 -0.01600 -0.02548
O9 -0.01028 0.02034 -0.00829
O10 -0.00032 0.00049 -0.01879
O11 -0.00329 -0.00184 -0.00056
O12 -0.00096 -0.00622 0.00614
O13 -0.04114 0.01390 -0.01900
O14 0.00770 0.00419 0.00211
O15 -0.00454 0.00707 0.00374
O16 0.05461 0.03113 -0.03167
O17 0.00388 0.00457 0.00620
O18 0.00229 0.00028 0.00315
O19 -0.00497 0.00313 0.00616
O20 -0.00198 -0.01125 0.00910
O21 -0.01581 0.02299 -0.01302
O22 -0.01169 -0.00176 0.00654
O23 -0.00856 0.00218 0.00715
O24 0.04590 0.00686 -0.01070
Sb1 -0.01302 0.01240 0.01743
Sb2 -0.01306 -0.00173 0.00058
Sb3 0.00559 -0.00127 -0.00546
Sb4 -0.18020 -0.02937 0.05805
Sb5 -0.00962 0.02974 0.00623
Lu1 0.01397 -0.00149 0.00787
Lu2 0.08400 0.01072 -0.02011
Lu3 0.01010 -0.01612 -0.00988

Sb4 moved by -0.01500 0.00001 -0.00001
B1 -0.00235 -0.00188 -0.00007
B2 -0.01160 0.04864 -0.05462
B3 -0.00405 0.01116 0.00969
B4 -0.02356 -0.01668 0.02241
B5 -0.00038 0.03848 -0.05256
B6 -0.00959 -0.00488 0.02035
B7 0.00496 0.00436 0.00547
B8 -0.00312 -0.00524 -0.00048
O1 -0.00292 0.00494 -0.00905
O2 0.00195 0.00758 -0.00280
O3 -0.01272 -0.00482 0.01648
O4 0.00239 0.00225 -0.00337
O5 0.00065 -0.00171 -0.00110
O6 0.00223 -0.00473 -0.00097
O7 0.02162 0.00132 -0.00428
O8 -0.03632 0.01309 0.03317
O9 0.01094 -0.02429 0.00738
O10 -0.00285 0.00219 0.02598
O11 -0.00229 0.00470 0.00323
O12 0.00500 0.00213 -0.00639
O13 0.01895 -0.01041 0.01096
O14 -0.00177 -0.00668 0.00072
O15 0.01114 -0.00016 -0.00572
O16 -0.05024 -0.02879 0.02793
O17 -0.00962 0.00267 -0.00322
O18 0.00055 -0.00375 0.00209
O19 -0.01070 -0.00977 0.00095
O20 0.00152 0.01367 -0.00824
O21 0.01592 -0.02208 0.01196
O22 0.00619 -0.00099 0.00260
O23 0.00789 -0.00313 -0.00776
O24 -0.04009 -0.01367 0.01795
Sb1 0.01073 -0.01836 -0.01739
Sb2 0.01050 0.00314 -0.00072
Sb3 -0.00618 0.00580 0.01228
Sb4 0.19132 0.02439 -0.06255
Sb5 0.01534 -0.02692 -0.01254
Lu1 -0.01467 0.00563 -0.00396
Lu2 -0.08696 -0.01048 0.01627
Lu3 -0.00780 0.02328 0.00994

Sb4 moved by 0.00460 0.01428 0.00000
B1 -0.00150 0.00051 -0.00040
B2 -0.00810 -0.00467 0.00445
B3 -0.01341 0.03638 0.02370
B4 0.04816 0.00881 -0.04161
B5 -0.00878 -0.00151 -0.00106
B6 0.00572 0.00078 -0.01031
B7 -0.00505 0.00760 0.00259
B8 0.00073 -0.00256 0.00356
O1 -0.00096 -0.00332 0.00335
O2 0.00449 0.00864 -0.01136
O3 0.00206 -0.00348 0.00031
O4 0.00552 0.00387 -0.00543
O5 0.00145 -0.00295 0.00120
O6 0.00339 -0.01153 -0.01111
O7 -0.02169 0.01305 0.00649
O8 0.00003 0.02904 0.03477
O9 0.00109 -0.00039 -0.00241
O10 -0.00123 0.00237 -0.00010
O11 -0.00137 -0.00543 0.00166
O12 -0.00407 -0.01459 0.01704
O13 -0.02261 0.01924 -0.01850
O14 0.00341 -0.02099 0.00453
O15 0.00532 0.00341 -0.00149
O16 0.05897 0.10495 -0.06539
O17 -0.00008 0.01596 -0.00048
O18 0.00035 -0.00294 0.00474
O19 -0.00677 -0.01290 0.00227
O20 0.00569 -0.00854 0.00529
O21 -0.00097 0.00015 -0.00187
O22 -0.00598 -0.00227 0.00350
O23 -0.00279 0.00073 0.00048
O24 0.01852 0.00980 0.00390
Sb1 0.00914 -0.01017 0.02128
Sb2 -0.00661 0.00953 -0.01296
Sb3 -0.01043 -0.00704 0.00837
Sb4 -0.07806 -0.23140 0.03293
Sb5 0.01576 0.05937 0.00052
Lu1 0.00503 0.00976 0.00111
Lu2 0.01561 -0.00942 0.00301
Lu3 -0.00999 0.01218 -0.00657

Sb4 moved by -0.00460 -0.01428 0.00000
B1 0.00321 -0.00391 -0.00237
B2 0.00803 0.00725 -0.00725
B3 0.01289 -0.03129 -0.02407
B4 -0.04760 -0.01026 0.04210
B5 0.00672 -0.00201 0.00346
B6 -0.00610 -0.00443 0.01511
B7 0.01626 -0.01104 -0.01166
B8 -0.00217 -0.00577 -0.00283
O1 -0.00402 0.00690 -0.00814
O2 0.00637 0.00558 -0.00422
O3 0.00363 0.00163 -0.00556
O4 -0.00723 0.00275 0.00276
O5 -0.00054 -0.00044 -0.00127
O6 -0.00922 0.00023 0.01163
O7 0.02404 -0.00892 -0.00509
O8 0.00342 -0.03228 -0.02831
O9 -0.00061 -0.00320 0.00138
O10 -0.00195 0.00032 0.00687
O11 -0.00406 0.00820 0.00107
O12 0.00801 0.01046 -0.01718
O13 0.00174 -0.01618 0.01095
O14 0.00223 0.01878 -0.00149
O15 0.00135 0.00335 -0.00059
O16 -0.05001 -0.09590 0.05625
O17 -0.00558 -0.00855 0.00356
O18 0.00244 -0.00045 0.00047
O19 -0.00869 0.00626 0.00484
O20 -0.00620 0.01052 -0.00437
O21 0.00119 0.00062 0.00091
O22 0.00040 -0.00030 0.00571
O23 0.00216 -0.00176 -0.00098
O24 -0.01820 -0.01574 0.00147
Sb1 -0.01135 0.00431 -0.02086
Sb2 0.00400 -0.00804 0.01276
Sb3 0.00987 0.01156 -0.00159
Sb4 0.08742 0.21880 -0.02917
Sb5 -0.01040 -0.05609 -0.00675
Lu1 -0.00563 -0.00567 0.00285
Lu2 -0.01841 0.00979 -0.00703
Lu3 0.01254 -0.00507 0.00665

Sb4 moved by 0.00447 0.00334 0.01392
B1 0.00260 -0.00181 -0.00079
B2 0.01092 -0.02138 0.02883
B3 -0.01755 0.06321 0.01035
B4 -0.00647 -0.01166 0.01132
B5 0.00926 -0.03640 0.04395
B6 -0.00110 -0.00447 -0.00183
B7 -0.01985 0.02325 -0.00939
B8 0.00225 -0.00239 0.00112
O1 -0.00285 0.00184 -0.00230
O2 0.00165 0.00716 -0.01589
O3 0.01301 0.00512 -0.02392
O4 0.01162 0.00169 -0.00899
O5 0.00049 -0.00325 -0.00041
O6 0.00639 -0.01848 -0.01759
O7 0.00300 0.00151 0.00153
O8 -0.01658 0.03138 0.11786
O9 -0.00286 0.00784 -0.00526
O10 -0.00127 -0.00216 -0.01274
O11 -0.00341 -0.00086 0.00137
O12 -0.00276 -0.00028 -0.00464
O13 -0.02363 0.00351 0.00615
O14 0.00620 -0.02177 0.02000
O15 0.00246 0.00515 0.00456
O16 -0.00138 -0.00824 0.03464
O17 0.00151 -0.00134 -0.01817
O18 0.00295 0.00007 0.00347
O19 -0.00706 -0.01053 0.01136
O20 0.00156 0.00222 0.00493
O21 -0.01237 0.01947 -0.01147
O22 -0.00741 -0.00344 0.00767
O23 -0.00013 -0.00319 -0.00410
O24 -0.00141 0.00887 0.00479
Sb1 0.02021 0.00309 0.05859
Sb2 -0.00638 -0.00984 0.01221
Sb3 -0.01643 -0.00053 0.02445
Sb4 0.00016 -0.04559 -0.23090
Sb5 0.01402 0.01136 -0.01469
Lu1 0.00424 0.00561 0.01453
Lu2 0.04073 0.00961 -0.02569
Lu3 -0.00436 -0.00433 -0.01490

Sb4 moved by -0.00447 -0.00334 -0.01392
B1 -0.00079 -0.00167 -0.00182
B2 -0.01128 0.02432 -0.03159
B3 0.01699 -0.05894 -0.01029
B4 0.00652 0.00980 -0.01002
B5 -0.01077 0.03236 -0.04133
B6 0.00091 0.00069 0.00603
B7 0.03045 -0.02608 -0.00018
B8 -0.00358 -0.00576 -0.00060
O1 -0.00216 0.00166 -0.00226
O2 0.00901 0.00695 0.00040
O3 -0.00723 -0.00667 0.01850
O4 -0.01308 0.00480 0.00632
O5 0.00047 -0.00004 0.00023
O6 -0.01219 0.00727 0.01802
O7 -0.00030 0.00251 -0.00028
O8 0.02251 -0.03954 -0.11956
O9 0.00343 -0.01156 0.00417
O10 -0.00180 0.00467 0.01939
O11 -0.00211 0.00369 0.00122
O12 0.00669 -0.00373 0.00432
O13 0.00205 0.00012 -0.01446
O14 -0.00036 0.01959 -0.01739
O15 0.00416 0.00164 -0.00668
O16 0.00502 0.00856 -0.03674
O17 -0.00687 0.00824 0.02080
O18 -0.00014 -0.00351 0.00182
O19 -0.00847 0.00371 -0.00394
O20 -0.00215 -0.00019 -0.00375
O21 0.01243 -0.01860 0.01051
O22 0.00183 0.00082 0.00165
O23 -0.00058 0.00235 0.00375
O24 0.00352 -0.01506 0.00166
Sb1 -0.02233 -0.00894 -0.05783
Sb2 0.00370 0.01115 -0.01224
Sb3 0.01589 0.00497 -0.01771
Sb4 0.01056 0.04767 0.23546
Sb5 -0.00841 -0.00797 0.00844
Lu1 -0.00487 -0.00143 -0.01051
Lu2 -0.04340 -0.00931 0.02165
Lu3 0.00672 0.01151 0.01485

Sb5 moved by 0.01500 -0.00001 0.00001
B1 0.02085 -0.01515 0.02680
B2 0.00251 0.00451 0.00144
B3 0.00903 0.03746 -0.04977
B4 0.00604 -0.01183 -0.00723
B5 0.00403 -0.00382 0.00422
B6 0.00115 -0.01222 -0.00946
B7 0.00374 0.03555 -0.06675
B8 0.00543 -0.01945 0.00926
O1 0.00406 0.00216 0.00306
O2 0.01077 0.01283 -0.01354
O3 0.00158 -0.00275 -0.00427
O4 -0.01544 -0.00265 0.02403
O5 -0.00266 0.00132 -0.00697
O6 -0.01399 -0.01067 0.02122
O7 -0.00339 0.00638 0.00143
O8 0.00492 -0.01874 0.00866
O9 -0.00961 -0.00124 -0.00311
O10 -0.00085 0.00102 0.00395
O11 0.05806 -0.02091 0.04571
O12 0.00340 -0.00017 0.00534
O13 -0.00872 -0.00140 -0.00435
O14 -0.03355 -0.01468 0.01411
O15 -0.01254 0.01158 -0.00280
O16 0.00987 0.00959 0.00074
O17 0.01500 -0.01160 0.01257
O18 0.00040 0.00136 -0.00962
O19 0.08192 0.00921 0.00842
O20 0.04246 -0.03602 -0.00283
O21 -0.00679 0.00497 0.00143
O22 -0.01133 0.00453 0.00357
O23 -0.00551 0.00339 0.00239
O24 -0.00134 -0.00257 0.00088
Sb1 -0.01289 -0.00228 -0.00337
Sb2 -0.01202 0.01429 0.02064
Sb3 0.01429 0.00930 -0.00309
Sb4 -0.00510 0.01600 0.00964
Sb5 -0.23810 0.03156 -0.04150
Lu1 0.00700 -0.00689 -0.00980
Lu2 0.00671 -0.01279 -0.00443
Lu3 0.08059 -0.00913 0.01340

Sb5 moved by -0.01500 0.00001 -0.00001
B1 -0.01844 0.01158 -0.03005
B2 -0.00260 -0.00175 -0.00446
B3 -0.00964 -0.03214 0.04920
B4 -0.00599 0.00989 0.00822
B5 -0.00614 0.00001 -0.00148
B6 -0.00116 0.00821 0.01353
B7 0.00744 -0.03917 0.05759
B8 -0.00691 0.01091 -0.00844
O1 -0.00920 0.00146 -0.00739
O2 0.00017 0.00144 -0.00209
O3 0.00427 0.00097 -0.00117
O4 0.01365 0.00933 -0.02648
O5 0.00336 -0.00449 0.00678
O6 0.00791 -0.00052 -0.02032
O7 0.00604 -0.00233 -0.00008
O8 -0.00183 0.01553 -0.00071
O9 0.01008 -0.00233 0.00218
O10 -0.00234 0.00164 0.00296
O11 -0.06420 0.02442 -0.04548
O12 0.00059 -0.00388 -0.00543
O13 -0.01202 0.00477 -0.00332
O14 0.03939 0.01218 -0.01103
O15 0.01898 -0.00492 0.00101
O16 -0.00614 -0.00952 -0.00328
O17 -0.02081 0.01861 -0.00982
O18 0.00251 -0.00470 0.01457
O19 -0.10605 -0.01967 0.00150
O20 -0.04281 0.03912 0.00417
O21 0.00690 -0.00410 -0.00249
O22 0.00575 -0.00701 0.00560
O23 0.00467 -0.00405 -0.00264
O24 0.00190 -0.00332 0.00442
Sb1 0.01041 -0.00356 0.00355
Sb2 0.00912 -0.01260 -0.02038
Sb3 -0.01453 -0.00473 0.00958
Sb4 0.01988 -0.01943 -0.01402
Sb5 0.25210 -0.02576 0.03471
Lu1 -0.00743 0.01089 0.01360
Lu2 -0.00917 0.01304 0.00050
Lu3 -0.07776 0.01599 -0.01309

Sb5 moved by 0.00460 0.01428 0.00000
B1 -0.00439 0.00117 -0.01200
B2 0.00274 0.00510 -0.00088
B3 0.00680 0.02207 -0.02337
B4 -0.02879 -0.00190 0.02535
B5 -0.00095 0.00050 0.00128
B6 -0.01367 0.01948 0.06374
B7 0.01897 0.02561 -0.05767
B8 -0.00326 -0.01008 -0.00145
O1 0.00115 0.01560 -0.02631
O2 0.00855 0.00783 -0.00722
O3 0.00298 -0.00204 -0.00398
O4 -0.01331 -0.00055 0.02117
O5 -0.00164 -0.00544 0.00175
O6 -0.00602 -0.00983 0.00808
O7 0.01444 -0.00454 0.00059
O8 0.00203 -0.01814 0.00239
O9 -0.00402 -0.00018 -0.00396
O10 -0.00058 0.00267 0.00483
O11 -0.00289 0.03113 -0.01195
O12 0.00279 0.00409 -0.00905
O13 -0.01366 -0.00813 0.00002
O14 -0.01088 0.00256 0.00033
O15 0.00823 0.00694 0.00088
O16 0.00842 -0.01917 -0.00238
O17 0.00684 -0.01323 0.01497
O18 0.00102 0.00243 0.00264
O19 0.03210 0.02269 0.00538
O20 -0.02475 0.09217 -0.00373
O21 0.00256 0.00464 -0.00077
O22 -0.00340 -0.00204 0.00506
O23 0.00574 -0.02124 -0.01558
O24 0.00099 -0.00567 0.00324
Sb1 -0.00730 0.00337 -0.01304
Sb2 0.00863 -0.00547 0.00956
Sb3 0.00317 0.01809 0.00646
Sb4 0.03057 0.05231 -0.00905
Sb5 -0.04171 -0.21010 0.02106
Lu1 -0.00678 -0.00997 0.00242
Lu2 -0.01969 0.02323 -0.01156
Lu3 0.03894 -0.01599 0.01278

Sb5 moved by -0.00460 -0.01428 0.00000
B1 0.00658 -0.00498 0.00942
B2 -0.00296 -0.00209 -0.00221
B3 -0.00732 -0.01771 0.02374
B4 0.02977 0.00016 -0.02502
B5 -0.00111 -0.00449 0.00152
B6 0.01326 -0.02299 -0.05903
B7 -0.00831 -0.02890 0.04858
B8 0.00181 0.00201 0.00205
O1 -0.00622 -0.01189 0.02168
O2 0.00223 0.00629 -0.00827
O3 0.00282 0.00033 -0.00145
O4 0.01164 0.00715 -0.02365
O5 0.00243 0.00228 -0.00205
O6 0.00007 -0.00123 -0.00753
O7 -0.01215 0.00869 0.00083
O8 0.00089 0.01556 0.00560
O9 0.00457 -0.00363 0.00293
O10 -0.00260 -0.00007 0.00206
O11 -0.00253 -0.02873 0.01510
O12 0.00107 -0.00836 0.00920
O13 -0.00695 0.01139 -0.00763
O14 0.01711 -0.00449 0.00218
O15 -0.00175 0.00003 -0.00288
O16 -0.00525 0.01942 0.00001
O17 -0.01254 0.02023 -0.01239
O18 0.00191 -0.00591 0.00265
O19 -0.05145 -0.03095 0.00325
O20 0.02130 -0.08242 0.00674
O21 -0.00247 -0.00362 -0.00025
O22 -0.00214 -0.00067 0.00415
O23 -0.00648 0.02046 0.01528
O24 -0.00058 -0.00007 0.00196
Sb1 0.00501 -0.00928 0.01336
Sb2 -0.01145 0.00702 -0.00971
Sb3 -0.00350 -0.01364 0.00014
Sb4 -0.01580 -0.05664 0.00473
Sb5 0.05418 0.20755 -0.03143
Lu1 0.00628 0.01410 0.00143
Lu2 0.01707 -0.02299 0.00767
Lu3 -0.03646 0.02311 -0.01274

Sb5 moved by 0.00447 0.00334 0.01392
B1 0.05466 -0.03734 0.02523
B2 0.00138 0.00713 -0.00011
B3 -0.00782 0.00769 -0.00690
B4 -0.01436 0.00596 0.00925
B5 -0.00379 0.00152 0.00210
B6 -0.01437 0.03479 0.02693
B7 -0.00966 -0.00720 -0.00347
B8 0.00564 -0.01410 0.00530
O1 0.00107 -0.00286 -0.02481
O2 0.00688 0.01164 -0.01395
O3 0.00467 -0.00208 -0.00769
O4 0.00016 0.00265 -0.00019
O5 -0.01237 0.00884 -0.01932
O6 -0.00258 -0.00723 0.00187
O7 0.00821 -0.00118 0.00138
O8 0.00268 -0.00578 0.00472
O9 -0.00484 -0.00482 -0.00177
O10 -0.00303 0.00222 0.00091
O11 0.05844 -0.03153 0.12960
O12 0.00352 -0.00392 -0.00884
O13 -0.01064 -0.00218 0.00011
O14 -0.01070 -0.01000 0.01756
O15 -0.01471 0.01629 0.01129
O16 0.00554 -0.00134 0.01168
O17 -0.00187 0.00725 -0.00234
O18 0.00669 -0.00184 -0.00747
O19 0.01928 0.00366 0.01735
O20 0.00249 0.01882 0.01941
O21 0.00398 -0.00058 -0.00008
O22 -0.00526 -0.00022 0.00599
O23 0.00376 -0.01478 -0.00788
O24 0.00072 -0.00313 0.00435
Sb1 -0.00353 -0.01134 0.01190
Sb2 0.01021 0.01656 0.05134
Sb3 0.00615 0.00377 0.01487
Sb4 0.01869 0.01554 -0.01570
Sb5 -0.09621 -0.00640 -0.24285
Lu1 -0.01275 -0.00225 0.01482
Lu2 -0.01218 0.00217 -0.01535
Lu3 0.01581 0.00559 -0.00920

Sb5 moved by -0.00447 -0.00334 -0.01392
B1 -0.05317 0.03418 -0.02850
B2 -0.00154 -0.00429 -0.00277
B3 0.00702 -0.00322 0.00763
B4 0.01477 -0.00797 -0.00827
B5 0.00181 -0.00540 0.00052
B6 0.01382 -0.03778 -0.02325
B7 0.02085 0.00397 -0.00641
B8 -0.00693 0.00547 -0.00469
O1 -0.00582 0.00609 0.02014
O2 0.00396 0.00263 -0.00161
O3 0.00103 0.00025 0.00235
O4 -0.00197 0.00400 -0.00215
O5 0.01321 -0.01214 0.01915
O6 -0.00328 -0.00391 -0.00146
O7 -0.00570 0.00531 -0.00007
O8 0.00033 0.00307 0.00311
O9 0.00543 0.00112 0.00066
O10 -0.00011 0.00046 0.00589
O11 -0.07019 0.03896 -0.13904
O12 0.00028 -0.00013 0.00875
O13 -0.01012 0.00553 -0.00785
O14 0.01676 0.00780 -0.01460
O15 0.02152 -0.00957 -0.01347
O16 -0.00200 0.00121 -0.01442
O17 -0.00366 -0.00028 0.00526
O18 -0.00382 -0.00144 0.01283
O19 -0.03440 -0.01020 -0.01003
O20 -0.00320 -0.01583 -0.01810
O21 -0.00389 0.00155 -0.00085
O22 -0.00037 -0.00232 0.00336
O23 -0.00449 0.01389 0.00770
O24 -0.00017 -0.00272 0.00100
Sb1 0.00115 0.00547 -0.01168
Sb2 -0.01273 -0.01502 -0.05149
Sb3 -0.00660 0.00079 -0.00823
Sb4 -0.00395 -0.01945 0.01125
Sb5 0.10772 0.00414 0.24956
Lu1 0.01199 0.00626 -0.01079
Lu2 0.00965 -0.00197 0.01140
Lu3 -0.01321 0.00150 0.00917

Lu1 moved by 0.01500 -0.00001 0.00001
B1 0.00337 0.00185 0.00330
B2 0.01395 -0.02237 0.03533
B3 0.00066 -0.00478 -0.00397
B4 0.01187 0.02399 -0.03812
B5 0.01617 -0.01903 0.00851
B6 -0.01076 0.02909 -0.03055
B7 -0.00938 -0.00681 -0.00181
B8 0.00216 0.00225 -0.00008
O1 0.04160 0.01578 -0.02841
O2 -0.00169 0.00401 -0.00357
O3 -0.00715 0.00669 0.00109
O4 0.01703 0.00979 0.00281
O5 0.00174 -0.00681 -0.00160
O6 0.01191 -0.01169 -0.00042
O7 0.01151 -0.01297 0.01558
O8 -0.00170 -0.00015 0.00351
O9 0.02016 -0.00305 0.00225
O10 0.00925 0.00862 0.00938
O11 -0.00480 0.00215 0.00204
O12 0.03813 -0.00063 -0.01475
O13 -0.01443 0.01155 -0.01737
O14 0.00306 -0.00030 0.00536
O15 0.00557 -0.00021 -0.00461
O16 -0.01097 -0.00332 0.01304
O17 0.00389 0.00366 0.00432
O18 -0.00426 -0.00485 0.00071
O19 -0.00557 -0.00254 -0.00073
O20 0.00061 -0.00189 0.01577
O21 0.00617 0.00423 -0.00992
O22 -0.00111 -0.00288 0.00415
O23 0.00860 -0.01566 0.00136
O24 -0.00587 0.00421 -0.00331
Sb1 0.00942 -0.02664 -0.01339
Sb2 0.07257 -0.00729 0.01676
Sb3 -0.00607 0.02010 0.01028
Sb4 0.02174 -0.00095 -0.00215
Sb5 0.00993 -0.00749 -0.01647
Lu1 -0.23936 -0.00275 0.01812
Lu2 -0.01566 0.00101 -0.00445
Lu3 -0.00229 0.01608 0.02203

Lu1 moved by -0.01500 0.00001 -0.00001
B1 -0.00162 -0.00527 -0.00598
B2 -0.01417 0.02523 -0.03774
B3 -0.00119 0.00928 0.00416
B4 -0.01149 -0.02650 0.03975
B5 -0.01810 0.01516 -0.00604
B6 0.01059 -0.03268 0.03479
B7 0.02038 0.00355 -0.00726
B8 -0.00358 -0.01067 0.00068
O1 -0.04248 -0.01047 0.02068
O2 0.01252 0.01021 -0.01195
O3 0.01291 -0.00852 -0.00635
O4 -0.01856 -0.00320 -0.00542
O5 -0.00080 0.00339 0.00149
O6 -0.01762 0.00069 0.00098
O7 -0.00935 0.01713 -0.01420
O8 0.00464 -0.00250 0.00445
O9 -0.01902 -0.00081 -0.00228
O10 -0.01066 -0.00736 -0.00210
O11 -0.00068 0.00059 0.00055
O12 -0.03950 -0.00410 0.01653
O13 -0.00631 -0.00829 0.00967
O14 0.00270 -0.00196 -0.00250
O15 0.00110 0.00704 0.00252
O16 0.01463 0.00379 -0.01558
O17 -0.00946 0.00338 -0.00155
O18 0.00709 0.00153 0.00466
O19 -0.00991 -0.00408 0.00783
O20 -0.00106 0.00397 -0.01471
O21 -0.00645 -0.00311 0.00845
O22 -0.00448 0.00029 0.00514
O23 -0.00927 0.01464 -0.00178
O24 0.00637 -0.01000 0.00864
Sb1 -0.01169 0.02071 0.01359
Sb2 -0.07583 0.00888 -0.01718
Sb3 0.00553 -0.01565 -0.00358
Sb4 -0.00690 -0.00291 -0.00231
Sb5 -0.00450 0.01086 0.01039
Lu1 0.23846 0.00748 -0.01475
Lu2 0.01297 -0.00067 0.00043
Lu3 0.00479 -0.00902 -0.02211

Lu1 moved by 0.00460 0.01428 0.00000
B1 0.00620 -0.00026 0.00161
B2 -0.00719 -0.01801 -0.02463
B3 -0.01511 0.01962 0.03031
B4 0.02308 -0.00040 -0.01613
B5 -0.00986 0.00555 -0.00419
B6 0.00550 0.01725 -0.02771
B7 -0.02020 0.00619 0.03089
B8 0.00255 -0.00404 0.00093
O1 0.02549 0.02458 -0.02311
O2 0.00699 0.00580 -0.00767
O3 0.00747 -0.00101 -0.00533
O4 0.00485 0.02826 0.01425
O5 -0.00321 -0.00826 -0.00083
O6 -0.00947 0.00755 0.00542
O7 -0.00575 -0.00903 0.01914
O8 0.00597 -0.01610 -0.00405
O9 0.00323 0.02096 0.00679
O10 0.00308 0.01352 0.00931
O11 -0.00410 0.00326 0.00171
O12 0.00978 0.00988 -0.01017
O13 -0.01047 0.00410 0.00038
O14 0.00828 0.00139 -0.01089
O15 0.00131 0.00059 -0.00291
O16 -0.00802 -0.00096 0.00617
O17 0.00919 -0.00475 -0.00315
O18 -0.00162 0.00073 0.00127
O19 0.00048 0.00565 -0.00970
O20 -0.00142 -0.00006 0.01165
O21 0.00463 0.01365 -0.00035
O22 -0.00384 -0.00135 0.00350
O23 0.00079 -0.01336 0.00400
O24 0.00057 -0.00675 0.00523
Sb1 -0.01213 0.01486 -0.00231
Sb2 0.02689 -0.01154 0.01180
Sb3 0.03087 0.07124 -0.00768
Sb4 0.00842 0.00722 0.00040
Sb5 -0.00353 -0.01042 -0.00659
Lu1 -0.07865 -0.18125 0.00254
Lu2 -0.00812 0.01027 -0.01453
Lu3 0.00702 -0.00455 0.01460

Lu1 moved by -0.00460 -0.01428 0.00000
B1 -0.00431 -0.00328 -0.00417
B2 0.00689 0.02145 0.02146
B3 0.01417 -0.01472 -0.02942
B4 -0.02304 -0.00121 0.01702
B5 0.00785 -0.00966 0.00691
B6 -0.00553 -0.02125 0.03191
B7 0.03177 -0.00977 -0.04068
B8 -0.00401 -0.00418 -0.00030
O1 -0.02876 -0.02088 0.01722
O2 0.00392 0.00833 -0.00784
O3 -0.00171 -0.00071 -0.00005
O4 -0.00742 -0.02532 -0.01937
O5 0.00399 0.00492 0.00063
O6 0.00307 -0.01522 -0.00381
O7 0.00831 0.01288 -0.01796
O8 -0.00292 0.01325 0.01187
O9 -0.00248 -0.02483 -0.00744
O10 -0.00564 -0.01166 -0.00247
O11 -0.00147 -0.00042 0.00093
O12 -0.00643 -0.01412 0.01047
O13 -0.01027 -0.00097 -0.00790
O14 -0.00240 -0.00354 0.01347
O15 0.00530 0.00627 0.00075
O16 0.01164 0.00128 -0.00853
O17 -0.01500 0.01190 0.00594
O18 0.00445 -0.00421 0.00397
O19 -0.01611 -0.01237 0.01711
O20 0.00097 0.00223 -0.01062
O21 -0.00465 -0.01270 -0.00085
O22 -0.00169 -0.00131 0.00576
O23 -0.00155 0.01252 -0.00429
O24 -0.00005 0.00103 -0.00002
Sb1 0.00987 -0.02055 0.00267
Sb2 -0.02956 0.01297 -0.01198
Sb3 -0.03128 -0.06646 0.01429
Sb4 0.00640 -0.01099 -0.00481
Sb5 0.00900 0.01381 0.00047
Lu1 0.07774 0.18583 0.00383
Lu2 0.00548 -0.00997 0.01055
Lu3 -0.00458 0.01163 -0.01470

Lu1 moved by 0.00447 0.00334 0.01392
B1 0.00718 0.00401 -0.00137
B2 0.03680 -0.05296 0.01093
B3 -0.00685 0.01692 0.01212
B4 -0.01682 0.00243 -0.00315
B5 0.02597 -0.02925 0.00573
B6 -0.01102 -0.01276 0.01243
B7 -0.01849 0.01744 0.02679
B8 0.00098 0.00166 0.00197
O1 -0.01148 -0.00364 0.01792
O2 0.00393 0.00500 -0.00483
O3 -0.00934 0.00517 0.00611
O4 0.00722 0.01895 0.02412
O5 0.00080 -0.00450 0.00264
O6 -0.00479 -0.00882 0.01468
O7 0.01223 0.01144 -0.00182
O8 0.00275 -0.00871 0.00054
O9 0.01288 0.01158 0.02688
O10 -0.00177 0.01738 0.02877
O11 -0.00627 0.00218 -0.00070
O12 0.01270 -0.00386 0.01123
O13 -0.01844 0.01814 -0.01379
O14 0.00851 -0.00448 -0.00876
O15 0.00125 -0.00083 -0.00651
O16 0.00389 -0.00268 -0.00345
O17 0.01069 -0.00386 0.00184
O18 -0.00389 -0.00463 0.00217
O19 -0.00237 -0.00210 -0.01205
O20 0.00249 0.00149 -0.00405
O21 -0.00787 0.01045 0.00083
O22 -0.00295 -0.00292 -0.00190
O23 -0.00078 0.00435 0.00081
O24 -0.00892 0.00973 -0.01008
Sb1 -0.00348 -0.01133 -0.01556
Sb2 0.00835 0.00333 -0.01392
Sb3 0.01874 0.03220 -0.01889
Sb4 0.01640 -0.00215 0.00977
Sb5 -0.00791 0.00079 0.00840
Lu1 -0.05859 -0.04653 -0.17016
Lu2 -0.00500 -0.00997 0.01409
Lu3 0.01322 0.02133 0.05023

Lu1 moved by -0.00447 -0.00334 -0.01392
B1 -0.00526 -0.00739 -0.00144
B2 -0.03621 0.05486 -0.01400
B3 0.00613 -0.01211 -0.01197
B4 0.01717 -0.00418 0.00371
B5 -0.02831 0.02557 -0.00316
B6 0.01091 0.00886 -0.00757
B7 0.03000 -0.02137 -0.03627
B8 -0.00247 -0.00996 -0.00125
O1 0.00659 0.00720 -0.02231
O2 0.00695 0.00920 -0.01075
O3 0.01528 -0.00698 -0.01161
O4 -0.00957 -0.01515 -0.02831
O5 0.00010 0.00113 -0.00266
O6 -0.00109 -0.00138 -0.01384
O7 -0.00959 -0.00742 0.00343
O8 0.00021 0.00595 0.00744
O9 -0.00991 -0.01499 -0.02365
O10 -0.00105 -0.01490 -0.02161
O11 0.00070 0.00061 0.00338
O12 -0.00822 -0.00025 -0.01125
O13 -0.00239 -0.01470 0.00618
O14 -0.00257 0.00207 0.01156
O15 0.00531 0.00755 0.00449
O16 -0.00040 0.00301 0.00115
O17 -0.01648 0.01102 0.00088
O18 0.00681 0.00122 0.00301
O19 -0.01332 -0.00450 0.01936
O20 -0.00290 0.00060 0.00493
O21 0.00690 -0.00891 -0.00384
O22 -0.00255 0.00034 0.01106
O23 -0.00001 -0.00517 -0.00130
O24 0.00950 -0.01555 0.01542
Sb1 0.00114 0.00561 0.01591
Sb2 -0.01109 -0.00191 0.01385
Sb3 -0.01927 -0.02784 0.02556
Sb4 -0.00151 -0.00162 -0.01426
Sb5 0.01348 0.00266 -0.01455
Lu1 0.05555 0.05266 0.17252
Lu2 0.00233 0.01029 -0.01809
Lu3 -0.01091 -0.01413 -0.05015

Lu2 moved by 0.01500 -0.00001 0.00001
B1 -0.01203 -0.00301 0.00348
B2 -0.00991 0.03238 -0.03612
B3 0.00105 0.00410 0.00297
B4 0.02563 -0.01973 0.01162
B5 0.00616 0.02249 -0.03582
B6 0.00520 -0.02121 0.03170
B7 0.00671 -0.00060 0.00052
B8 0.00124 -0.01123 -0.00415
O1 -0.00312 0.01028 -0.01435
O2 0.00137 0.00729 -0.00207
O3 -0.00851 -0.00371 0.01165
O4 0.00182 0.00162 -0.00394
O5 0.00079 -0.00169 -0.00551
O6 -0.00053 -0.00588 -0.00116
O7 0.01976 -0.00625 0.01442
O8 -0.00355 -0.00146 0.00260
O9 0.01005 -0.01410 0.00423
O10 -0.00005 0.00129 0.01793
O11 0.00274 0.00226 0.00426
O12 -0.00440 0.00449 -0.00679
O13 0.01309 0.01312 -0.02030
O14 -0.00158 -0.00293 -0.00009
O15 0.02233 0.01000 -0.00077
O16 -0.01318 0.00546 0.00365
O17 -0.00487 0.00458 0.00144
O18 -0.00140 -0.00127 0.00240
O19 -0.00706 -0.00498 0.00135
O20 0.00707 0.00680 0.00275
O21 0.00979 -0.01181 0.00992
O22 0.01393 -0.01057 0.00186
O23 0.01476 -0.00845 -0.00409
O24 0.03148 -0.00085 -0.01507
Sb1 0.00710 -0.01056 -0.01213
Sb2 0.01022 0.00168 -0.00156
Sb3 -0.00451 0.01663 0.02706
Sb4 0.09277 -0.01151 0.01790
Sb5 0.01070 -0.02024 -0.01215
Lu1 -0.01463 -0.00051 0.00326
Lu2 -0.22381 0.00694 -0.00669
Lu3 -0.00265 0.02115 0.00579

Lu2 moved by -0.01500 0.00001 -0.00001
B1 0.01359 -0.00025 -0.00599
B2 0.00972 -0.02913 0.03281
B3 -0.00172 0.00033 -0.00261
B4 -0.02506 0.01787 -0.01096
B5 -0.00827 -0.02693 0.03917
B6 -0.00557 0.01740 -0.02688
B7 0.00449 -0.00275 -0.00976
B8 -0.00240 0.00286 0.00451
O1 -0.00191 -0.00676 0.00965
O2 0.00933 0.00681 -0.01333
O3 0.01439 0.00208 -0.01713
O4 -0.00349 0.00500 0.00134
O5 0.00015 -0.00164 0.00529
O6 -0.00542 -0.00519 0.00173
O7 -0.01760 0.01094 -0.01425
O8 0.00657 -0.00122 0.00537
O9 -0.00944 0.01020 -0.00524
O10 -0.00313 0.00128 -0.01098
O11 -0.00814 0.00049 -0.00159
O12 0.00821 -0.00854 0.00673
O13 -0.02983 -0.00819 0.01071
O14 0.00739 0.00077 0.00286
O15 -0.01553 -0.00344 -0.00144
O16 0.01671 -0.00516 -0.00594
O17 -0.00078 0.00243 0.00127
O18 0.00413 -0.00197 0.00297
O19 -0.00849 -0.00173 0.00584
O20 -0.00631 -0.00574 -0.00137
O21 -0.00994 0.01293 -0.01097
O22 -0.01922 0.00800 0.00741
O23 -0.01512 0.00740 0.00418
O24 -0.03605 -0.00602 0.02244
Sb1 -0.00943 0.00472 0.01234
Sb2 -0.01289 -0.00030 0.00136
Sb3 0.00416 -0.01211 -0.02044
Sb4 -0.07814 0.00778 -0.02249
Sb5 -0.00517 0.02353 0.00597
Lu1 0.01401 0.00458 0.00072
Lu2 0.22113 -0.00611 0.00247
Lu3 0.00504 -0.01419 -0.00576

Lu2 moved by 0.00460 0.01428 0.00000
B1 -0.02442 0.01827 0.03819
B2 0.00751 0.01987 -0.02938
B3 0.00519 0.00231 0.00191
B4 -0.01397 0.00859 -0.00759
B5 0.01785 0.00126 -0.01914
B6 -0.00985 -0.01054 -0.02366
B7 0.00949 0.00165 -0.00637
B8 -0.02143 0.01850 0.03747
O1 -0.00265 0.00029 0.00492
O2 0.01433 0.01294 -0.02411
O3 -0.00670 -0.00254 0.00609
O4 -0.00310 0.00120 -0.00211
O5 0.00212 0.00433 -0.01778
O6 -0.00362 -0.00459 -0.00121
O7 -0.00437 0.02206 -0.01293
O8 -0.00198 0.00112 0.00407
O9 -0.00072 -0.01607 0.00590
O10 -0.00204 0.00145 0.01326
O11 0.01040 -0.00902 -0.00382
O12 0.00442 -0.00702 0.00378
O13 0.00582 0.02300 -0.01804
O14 0.00008 -0.00552 0.00218
O15 0.01303 0.01656 0.00139
O16 0.00684 -0.00137 -0.00518
O17 -0.00216 0.00431 0.00391
O18 0.00580 -0.02128 -0.00815
O19 -0.01144 -0.01159 0.00623
O20 0.00630 0.00773 0.00600
O21 -0.00665 -0.01054 0.01404
O22 -0.00162 0.03022 0.01171
O23 0.00255 0.01639 0.00981
O24 0.01002 0.00890 -0.00710
Sb1 -0.00742 -0.01453 -0.00149
Sb2 -0.00282 0.01158 0.00405
Sb3 0.00897 -0.01038 0.01822
Sb4 0.04369 -0.01769 0.01351
Sb5 -0.00704 0.02208 -0.00624
Lu1 -0.00387 0.01109 -0.01063
Lu2 -0.06318 -0.18253 0.00571
Lu3 0.02660 0.05955 -0.00738

Lu2 moved by -0.00460 -0.01428 0.00000
B1 0.02650 -0.02199 -0.04144
B2 -0.00740 -0.01717 0.02616
B3 -0.00596 0.00232 -0.00158
B4 0.01448 -0.01075 0.00853
B5 -0.02023 -0.00489 0.02189
B6 0.00963 0.00720 0.02807
B7 0.00184 -0.00510 -0.00283
B8 0.01976 -0.02638 -0.03639
O1 -0.00237 0.00312 -0.00947
O2 -0.00339 0.00130 0.00839
O3 0.01255 0.00076 -0.01145
O4 0.00134 0.00544 -0.00054
O5 -0.00121 -0.00769 0.01790
O6 -0.00229 -0.00652 0.00179
O7 0.00651 -0.01812 0.01393
O8 0.00502 -0.00397 0.00381
O9 0.00118 0.01235 -0.00675
O10 -0.00115 0.00123 -0.00641
O11 -0.01606 0.01189 0.00652
O12 -0.00059 0.00306 -0.00394
O13 -0.02473 -0.01930 0.00954
O14 0.00585 0.00324 0.00066
O15 -0.00736 -0.01325 -0.00513
O16 -0.00334 0.00178 0.00279
O17 -0.00354 0.00280 -0.00116
O18 -0.00295 0.01781 0.01336
O19 -0.00422 0.00496 0.00092
O20 -0.00622 -0.00636 -0.00490
O21 0.00690 0.01145 -0.01533
O22 -0.00456 -0.02887 -0.00066
O23 -0.00325 -0.01745 -0.01006
O24 -0.01030 -0.01490 0.01283
Sb1 0.00503 0.00869 0.00176
Sb2 0.00014 -0.01012 -0.00417
Sb3 -0.00941 0.01482 -0.01176
Sb4 -0.02884 0.01393 -0.01798
Sb5 0.01265 -0.01864 0.00018
Lu1 0.00329 -0.00707 0.01461
Lu2 0.06098 0.18287 -0.00912
Lu3 -0.02433 -0.05245 0.00747

Lu2 moved by 0.00447 0.00334 0.01392
B1 -0.01956 0.02013 0.02899
B2 -0.01208 -0.00297 0.00045
B3 0.00234 0.00585 0.00329
B4 0.03681 -0.02789 0.01215
B5 -0.01450 -0.00070 0.00108
B6 0.02539 -0.04750 0.00980
B7 0.00884 0.00126 -0.00484
B8 -0.01179 0.01371 0.02328
O1 -0.00694 0.01552 -0.01018
O2 0.01154 0.00957 -0.02084
O3 0.00468 -0.00270 -0.00486
O4 -0.00203 0.00114 -0.00661
O5 -0.00338 0.00033 -0.01826
O6 -0.00213 -0.00630 -0.00535
O7 0.01639 -0.00873 0.03986
O8 -0.00066 -0.00307 0.00276
O9 0.00193 -0.00237 0.00046
O10 0.00215 -0.00053 0.00129
O11 0.00881 -0.00502 0.00131
O12 -0.00907 0.00950 -0.01447
O13 -0.00899 0.00079 0.00994
O14 0.00033 -0.00335 0.00334
O15 0.01229 0.00904 0.01144
O16 -0.01410 0.00535 0.00839
O17 -0.00380 0.00373 0.00029
O18 0.00448 -0.01225 -0.00524
O19 -0.00788 -0.00458 0.00633
O20 -0.00258 0.01494 0.01950
O21 0.00725 0.00621 -0.00097
O22 0.00077 0.01314 0.02099
O23 0.01188 0.00024 0.01813
O24 0.00251 -0.00270 0.01457
Sb1 -0.01043 -0.00355 0.01039
Sb2 0.00469 0.00181 0.01268
Sb3 0.01142 0.02215 0.06002
Sb4 0.01830 0.00255 -0.01467
Sb5 -0.00006 -0.00703 -0.01639
Lu1 -0.00663 -0.00789 0.01888
Lu2 -0.07042 -0.03305 -0.19815
Lu3 0.01422 0.02523 -0.01876

Lu2 moved by -0.00447 -0.00334 -0.01392
B1 0.02151 -0.02402 -0.03169
B2 0.01194 0.00573 -0.00306
B3 -0.00311 -0.00130 -0.00278
B4 -0.03685 0.02633 -0.01151
B5 0.01246 -0.00313 0.00137
B6 -0.02514 0.04283 -0.00569
B7 0.00251 -0.00463 -0.00453
B8 0.01034 -0.02172 -0.02269
O1 0.00185 -0.01185 0.00564
O2 -0.00064 0.00453 0.00534
O3 0.00105 0.00094 -0.00044
O4 0.00024 0.00541 0.00407
O5 0.00427 -0.00354 0.01819
O6 -0.00370 -0.00474 0.00579
O7 -0.01610 0.01513 -0.04210
O8 0.00375 0.00028 0.00505
O9 -0.00147 -0.00128 -0.00159
O10 -0.00533 0.00314 0.00542
O11 -0.01440 0.00786 0.00129
O12 0.01297 -0.01360 0.01446
O13 -0.01205 0.00234 -0.01732
O14 0.00553 0.00114 -0.00062
O15 -0.00611 -0.00405 -0.01428
O16 0.01786 -0.00503 -0.01091
O17 -0.00191 0.00335 0.00250
O18 -0.00171 0.00885 0.01056
O19 -0.00770 -0.00210 0.00093
O20 0.00259 -0.01315 -0.01807
O21 -0.00705 -0.00528 0.00012
O22 -0.00645 -0.01432 -0.01126
O23 -0.01072 -0.00110 -0.01478
O24 -0.00127 -0.00305 -0.00956
Sb1 0.00810 -0.00227 -0.01016
Sb2 -0.00735 -0.00034 -0.01291
Sb3 -0.01188 -0.01757 -0.05305
Sb4 -0.00358 -0.00636 0.01030
Sb5 0.00554 0.01060 0.01034
Lu1 0.00608 0.01200 -0.01494
Lu2 0.06771 0.03212 0.19384
Lu3 -0.01180 -0.01813 0.01876

Lu3 moved by 0.01500 -0.00001 0.00001
B1 0.01961 -0.00135 -0.02685
B2 0.00144 -0.00668 -0.00840
B3 -0.00845 -0.02388 0.03824
B4 0.00180 0.00411 0.00061
B5 -0.01828 0.00071 -0.00493
B6 0.00188 0.00221 0.00646
B7 0.01871 -0.02791 0.03066
B8 0.01814 0.01976 -0.02907
O1 -0.00732 0.00047 -0.00474
O2 -0.00460 -0.00409 0.00538
O3 0.00937 0.00186 -0.00351
O4 0.00626 0.01205 -0.01882
O5 -0.00107 -0.00415 0.01062
O6 0.00772 -0.00161 -0.01425
O7 0.00370 -0.00269 -0.00109
O8 0.00001 0.01475 -0.00090
O9 0.01798 -0.00281 -0.00643
O10 -0.00513 0.00345 0.00515
O11 -0.01440 0.00616 0.00823
O12 0.00338 -0.00399 -0.00025
O13 -0.01142 0.00645 -0.00441
O14 0.03747 -0.01344 0.02066
O15 0.01255 0.00271 -0.00028
O16 -0.00064 0.00160 0.00009
O17 -0.01582 0.01565 -0.00755
O18 0.00532 0.00459 0.01418
O19 0.02922 -0.02534 0.00603
O20 -0.00595 -0.00030 -0.00152
O21 0.01901 -0.00014 0.00200
O22 0.01479 0.00367 0.00316
O23 0.00229 -0.00379 -0.00115
O24 0.00401 -0.00532 0.00488
Sb1 0.01235 -0.00433 0.00108
Sb2 0.00579 -0.01401 -0.01960
Sb3 -0.01541 -0.00192 0.00288
Sb4 0.01642 -0.01664 -0.00751
Sb5 0.08220 0.01589 -0.01632
Lu1 -0.00381 0.00930 0.01443
Lu2 -0.00522 0.02815 0.00653
Lu3 -0.23392 0.01084 -0.00365

Lu3 moved by -0.01500 0.00001 -0.00001
B1 -0.01794 -0.00194 0.02400
B2 -0.00178 0.00987 0.00544
B3 0.00767 0.02867 -0.03816
B4 -0.00139 -0.00602 0.00021
B5 0.01649 -0.00490 0.00748
B6 -0.00213 -0.00590 -0.00189
B7 -0.00732 0.02405 -0.03918
B8 -0.01951 -0.02844 0.02990
O1 0.00232 0.00306 0.00002
O2 0.01542 0.01827 -0.02086
O3 -0.00369 -0.00363 -0.00183
O4 -0.00775 -0.00544 0.01606
O5 0.00200 0.00078 -0.01076
O6 -0.01367 -0.00947 0.01492
O7 -0.00123 0.00677 0.00243
O8 0.00306 -0.01756 0.00884
O9 -0.01759 -0.00104 0.00522
O10 0.00204 -0.00096 0.00158
O11 0.00891 -0.00345 -0.00548
O12 0.00050 -0.00013 0.00024
O13 -0.00924 -0.00325 -0.00318
O14 -0.03600 0.01293 -0.02072
O15 -0.00552 0.00477 -0.00225
O16 0.00418 -0.00118 -0.00246
O17 0.01003 -0.00850 0.01017
O18 -0.00359 -0.00804 -0.00792
O19 -0.03969 0.01670 0.00207
O20 0.00554 0.00230 0.00253
O21 -0.01893 0.00140 -0.00276
O22 -0.02082 -0.00710 0.00647
O23 -0.00295 0.00285 0.00071
O24 -0.00358 -0.00037 0.00034
Sb1 -0.01466 -0.00149 -0.00078
Sb2 -0.00852 0.01550 0.01944
Sb3 0.01499 0.00642 0.00376
Sb4 -0.00148 0.01281 0.00310
Sb5 -0.07621 -0.01237 0.01003
Lu1 0.00327 -0.00519 -0.01038
Lu2 0.00245 -0.02772 -0.01051
Lu3 0.23629 -0.00304 0.00417

Lu3 moved by 0.00460 0.01428 0.00000
B1 0.02804 -0.01370 -0.03567
B2 -0.00711 0.02294 0.01067
B3 -0.01076 0.00217 -0.00486
B4 0.00535 -0.00117 0.00328
B5 -0.02435 0.03009 0.02142
B6 0.00443 0.00210 0.00721
B7 -0.00504 -0.00314 -0.00342
B8 0.03533 -0.01001 -0.05070
O1 -0.00559 0.00346 -0.00583
O2 -0.00464 0.00012 0.00974
O3 0.01591 -0.00144 -0.01137
O4 0.00477 0.00576 0.00434
O5 -0.00196 -0.00569 0.01690
O6 -0.00323 -0.00616 0.00021
O7 -0.00204 -0.00505 -0.00164
O8 0.00386 -0.00155 0.00393
O9 0.00499 0.01215 0.00375
O10 0.00020 -0.00480 -0.00288
O11 -0.01554 0.01201 0.00547
O12 0.00156 0.00010 -0.00120
O13 -0.00374 -0.01092 -0.00193
O14 0.00374 0.01113 -0.00280
O15 0.00400 0.01876 0.00037
O16 -0.00033 -0.00125 0.00037
O17 -0.00284 0.00141 -0.00137
O18 0.00068 0.02417 0.01318
O19 -0.00719 0.00775 0.00030
O20 -0.00656 0.00104 -0.00197
O21 0.00937 0.01213 0.00080
O22 0.00945 0.03594 0.00833
O23 -0.00013 -0.00704 0.00073
O24 0.00718 -0.02400 0.00495
Sb1 0.00463 0.00759 -0.00145
Sb2 -0.00419 -0.01313 -0.00547
Sb3 -0.00601 0.01497 -0.00995
Sb4 -0.00864 0.00826 -0.00954
Sb5 0.01510 -0.00973 0.00260
Lu1 0.01059 -0.00767 0.02304
Lu2 0.01443 0.05925 0.00525
Lu3 -0.06374 -0.16686 0.00524

Lu3 moved by -0.00460 -0.01428 0.00000
B1 -0.02596 0.01023 0.03270
B2 0.00697 -0.01976 -0.01391
B3 0.01003 0.00206 0.00555
B4 -0.00512 -0.00061 -0.00249
B5 0.02210 -0.03379 -0.01810
B6 -0.00460 -0.00594 -0.00269
B7 0.01624 -0.00006 -0.00601
B8 -0.03735 0.00219 0.05217
O1 0.00055 0.00015 0.00114
O2 0.01558 0.01399 -0.02537
O3 -0.01003 -0.00029 0.00587
O4 -0.00654 0.00071 -0.00681
O5 0.00282 0.00232 -0.01699
O6 -0.00260 -0.00485 0.00018
O7 0.00464 0.00908 0.00312
O8 -0.00086 -0.00103 0.00394
O9 -0.00434 -0.01630 -0.00568
O10 -0.00331 0.00732 0.00971
O11 0.00990 -0.00911 -0.00279
O12 0.00235 -0.00427 0.00120
O13 -0.01711 0.01419 -0.00554
O14 0.00241 -0.01362 0.00590
O15 0.00424 -0.00959 -0.00409
O16 0.00395 0.00157 -0.00278
O17 -0.00276 0.00557 0.00415
O18 0.00183 -0.02783 -0.00766
O19 -0.00904 -0.01414 0.00688
O20 0.00605 0.00115 0.00301
O21 -0.00881 -0.01003 -0.00045
O22 -0.01756 -0.04325 0.00221
O23 -0.00061 0.00621 -0.00122
O24 -0.00647 0.01790 0.00022
Sb1 -0.00702 -0.01341 0.00167
Sb2 0.00148 0.01445 0.00517
Sb3 0.00557 -0.01048 0.01665
Sb4 0.02336 -0.01205 0.00497
Sb5 -0.00951 0.01300 -0.00873
Lu1 -0.01111 0.01176 -0.01902
Lu2 -0.01694 -0.05904 -0.00936
Lu3 0.06756 0.17564 -0.00672

Lu3 moved by 0.00447 0.00334 0.01392
B1 -0.01111 -0.00831 0.00876
B2 -0.01568 0.04448 0.01270
B3 0.00618 -0.02174 0.02934
B4 0.00618 -0.00284 0.00555
B5 -0.02960 0.04134 0.00463
B6 0.00698 0.00104 0.00092
B7 0.02644 -0.01711 0.00057
B8 -0.00758 -0.02981 -0.00720
O1 -0.00629 0.00146 -0.00580
O2 0.00549 0.01296 -0.01036
O3 0.01587 -0.00782 -0.01167
O4 -0.00877 0.01609 -0.01847
O5 0.00056 0.00106 -0.00427
O6 0.00021 0.00061 -0.01534
O7 -0.00433 -0.00085 -0.00151
O8 0.00015 0.01092 0.00063
O9 0.00242 0.00173 0.02240
O10 0.00227 -0.01346 -0.01304
O11 0.00150 -0.00160 0.00095
O12 -0.00177 -0.00084 -0.00870
O13 -0.00328 -0.01382 0.00402
O14 0.03013 -0.01075 0.03294
O15 0.00403 0.00428 0.01362
O16 0.00118 0.00197 -0.00004
O17 -0.01140 0.00959 -0.00164
O18 0.01021 0.00560 0.00710
O19 -0.00609 -0.00987 0.01497
O20 -0.00323 0.00098 0.00382
O21 0.00908 0.00007 0.01182
O22 0.00099 0.01349 0.02171
O23 -0.00202 -0.00392 -0.00159
O24 0.00976 -0.01684 0.01741
Sb1 -0.00190 0.00332 0.01138
Sb2 -0.01047 0.00326 0.02097
Sb3 -0.00694 -0.01067 0.01664
Sb4 -0.00347 -0.00634 -0.01620
Sb5 0.03580 0.01069 -0.01989
Lu1 0.02198 0.00906 0.05147
Lu2 0.00681 0.01139 -0.01667
Lu3 -0.07031 -0.02877 -0.16189

Lu3 moved by -0.00447 -0.00334 -0.01392
B1 0.01290 0.00493 -0.01116
B2 0.01576 -0.04212 -0.01594
B3 -0.00716 0.02662 -0.02889
B4 -0.00592 0.00094 -0.00463
B5 0.02722 -0.04463 -0.00192
B6 -0.00714 -0.00475 0.00345
B7 -0.01482 0.01359 -0.01022
B8 0.00631 0.02152 0.00737
O1 0.00117 0.00205 0.00122
O2 0.00523 0.00111 -0.00495
O3 -0.00997 0.00600 0.00623
O4 0.00686 -0.00916 0.01589
O5 0.00031 -0.00437 0.00402
O6 -0.00608 -0.01181 0.01590
O7 0.00690 0.00500 0.00280
O8 0.00293 -0.01370 0.00722
O9 -0.00118 -0.00749 -0.02702
O10 -0.00549 0.01616 0.01995
O11 -0.00698 0.00436 0.00165
O12 0.00576 -0.00326 0.00863
O13 -0.01752 0.01730 -0.01180
O14 -0.02684 0.00959 -0.03122
O15 0.00266 0.00270 -0.01563
O16 0.00243 -0.00163 -0.00241
O17 0.00565 -0.00255 0.00447
O18 -0.00790 -0.00882 -0.00095
O19 -0.00902 0.00298 -0.00754
O20 0.00280 0.00117 -0.00268
O21 -0.00815 0.00286 -0.01039
O22 -0.00653 -0.01598 -0.01217
O23 0.00131 0.00299 0.00121
O24 -0.00916 0.01089 -0.01196
Sb1 -0.00033 -0.00922 -0.01121
Sb2 0.00767 -0.00191 -0.02124
Sb3 0.00652 0.01516 -0.01000
Sb4 0.01837 0.00253 0.01177
Sb5 -0.03038 -0.00734 0.01374
Lu1 -0.02245 -0.00503 -0.04753
Lu2 -0.00951 -0.01102 0.01271
Lu3 0.07374 0.03436 0.16324
```

### The stretched cell

Its vectors, as rows in Å, are:

```
 8.1129  -0.0036  -0.0096
 2.4929   7.7285  -0.0074
 2.4752   1.8530   7.6630
```

It returned this stress in GPa, positive in tension:

```
 0.7122  -0.0043  -0.0053
-0.0043   0.7294  -0.0032
-0.0053  -0.0032   0.7353
```

So its pressure is -0.7248 GPa from the relaxed cell's -0.0008, at a volume +1.20% from it. The largest force left on an atom is 12.0 meV/Å. Its displaced cells returned these forces in eV/Å, with the shifts in Å:

```
at rest
B1 0.00109 -0.00157 -0.00155
B2 0.00007 0.00164 -0.00152
B3 -0.00039 0.00223 -0.00005
B4 0.00046 -0.00102 0.00051
B5 -0.00092 -0.00180 0.00139
B6 0.00005 -0.00194 0.00210
B7 0.00561 -0.00196 -0.00463
B8 -0.00098 -0.00389 0.00016
O1 -0.00232 0.00163 -0.00222
O2 0.00576 0.00691 -0.00788
O3 0.00288 -0.00065 -0.00261
O4 -0.00133 0.00233 -0.00075
O5 0.00059 -0.00179 0.00010
O6 -0.00293 -0.00552 0.00036
O7 0.00107 0.00214 0.00075
O8 0.00112 -0.00106 0.00383
O9 0.00029 -0.00170 -0.00045
O10 -0.00161 0.00133 0.00324
O11 -0.00246 0.00121 0.00153
O12 0.00168 -0.00203 -0.00013
O13 -0.00854 0.00113 -0.00307
O14 0.00206 -0.00133 0.00137
O15 0.00303 0.00331 -0.00111
O16 0.00170 0.00013 -0.00114
O17 -0.00288 0.00350 0.00134
O18 0.00114 -0.00177 0.00275
O19 -0.00775 -0.00350 0.00368
O20 -0.00028 0.00132 0.00059
O21 0.00000 0.00037 -0.00036
O22 -0.00284 -0.00104 0.00450
O23 -0.00046 0.00006 -0.00008
O24 0.00043 -0.00302 0.00270
Sb1 -0.00105 -0.00331 0.00012
Sb2 -0.00156 0.00078 -0.00005
Sb3 0.00048 0.00295 0.00285
Sb4 0.00550 -0.00144 -0.00282
Sb5 0.00364 0.00179 -0.00313
Lu1 -0.00011 0.00185 0.00191
Lu2 -0.00122 0.00005 -0.00194
Lu3 0.00097 0.00370 -0.00029

B1 moved by 0.01500 -0.00001 -0.00002
B1 -0.58890 0.19760 0.09909
B2 -0.00621 0.00838 0.00117
B3 0.01523 0.00161 -0.00472
B4 0.01065 -0.00792 0.00176
B5 0.00689 -0.00310 -0.00402
B6 -0.00283 0.00367 0.00810
B7 0.00335 -0.00399 0.00181
B8 0.00241 -0.01216 -0.00261
O1 0.00259 -0.00244 -0.00662
O2 0.00452 0.00951 -0.00780
O3 -0.00196 -0.00241 0.00190
O4 0.00197 0.00408 -0.00527
O5 0.07938 -0.00655 0.01829
O6 -0.01040 -0.00497 -0.00097
O7 -0.00640 0.01089 -0.00242
O8 -0.00281 0.00157 0.00541
O9 0.00214 -0.01365 -0.00221
O10 0.00164 -0.00184 -0.00088
O11 0.23623 -0.10325 0.02274
O12 -0.00391 0.00184 -0.00122
O13 -0.00427 -0.00241 -0.00361
O14 -0.01113 -0.00315 0.00363
O15 0.22545 -0.04299 -0.16203
O16 -0.00156 0.00750 -0.00136
O17 -0.00007 0.00500 0.00086
O18 -0.00865 0.00522 0.01160
O19 0.00221 -0.00067 -0.00358
O20 0.01120 -0.00936 -0.00915
O21 -0.00281 0.00104 0.00634
O22 -0.00809 0.00369 0.01015
O23 0.00303 -0.00651 -0.00189
O24 -0.00551 -0.00132 0.00635
Sb1 -0.00426 0.00041 -0.00387
Sb2 0.00460 -0.01220 -0.02857
Sb3 0.01857 -0.01515 0.03419
Sb4 0.00895 -0.00522 -0.00146
Sb5 0.02223 -0.01024 0.05208
Lu1 0.00210 0.00677 0.00653
Lu2 -0.01408 -0.02262 -0.01433
Lu3 0.01852 0.02529 -0.02339

B1 moved by -0.01500 0.00001 0.00002
B1 0.57630 -0.18883 -0.12453
B2 0.00642 -0.00521 -0.00425
B3 -0.01615 0.00288 0.00459
B4 -0.00971 0.00589 -0.00076
B5 -0.00869 -0.00051 0.00678
B6 0.00291 -0.00749 -0.00377
B7 0.00787 0.00005 -0.01101
B8 -0.00437 0.00436 0.00294
O1 -0.00725 0.00567 0.00216
O2 0.00698 0.00432 -0.00797
O3 0.00773 0.00113 -0.00712
O4 -0.00464 0.00061 0.00374
O5 -0.07739 0.00228 -0.01576
O6 0.00452 -0.00616 0.00178
O7 0.00854 -0.00660 0.00393
O8 0.00506 -0.00376 0.00226
O9 -0.00159 0.01042 0.00132
O10 -0.00485 0.00451 0.00739
O11 -0.21876 0.08939 -0.01554
O12 0.00733 -0.00593 0.00095
O13 -0.01279 0.00470 -0.00255
O14 0.01533 0.00050 -0.00089
O15 -0.22821 0.05507 0.17570
O16 0.00495 -0.00729 -0.00090
O17 -0.00565 0.00200 0.00183
O18 0.01095 -0.00875 -0.00611
O19 -0.01776 -0.00629 0.01085
O20 -0.01185 0.01200 0.01012
O21 0.00279 -0.00031 -0.00702
O22 0.00241 -0.00575 -0.00116
O23 -0.00402 0.00657 0.00161
O24 0.00629 -0.00470 -0.00092
Sb1 0.00199 -0.00699 0.00405
Sb2 -0.00782 0.01374 0.02850
Sb3 -0.01723 0.02132 -0.02884
Sb4 0.00209 0.00239 -0.00412
Sb5 -0.01446 0.01329 -0.05789
Lu1 -0.00235 -0.00314 -0.00280
Lu2 0.01164 0.02261 0.01036
Lu3 -0.01657 -0.01800 0.02304

B1 moved by 0.00460 0.01428 -0.00001
B1 0.00431 -0.29292 0.07678
B2 -0.00438 0.01796 -0.00103
B3 -0.00179 -0.00043 0.00246
B4 -0.00187 0.00167 -0.00037
B5 -0.00145 -0.00175 0.00139
B6 0.00058 -0.00753 0.00088
B7 0.00552 0.00101 -0.00932
B8 -0.00091 0.00044 -0.00211
O1 -0.00227 0.00621 -0.00320
O2 0.00582 0.00335 -0.00447
O3 0.00308 0.00145 -0.00305
O4 -0.00311 0.00018 0.00135
O5 0.01879 0.08250 -0.06950
O6 -0.00021 -0.00252 -0.00236
O7 0.00296 -0.00216 0.00079
O8 0.00102 -0.00016 0.00230
O9 -0.00474 -0.01436 0.00034
O10 -0.00063 -0.00372 0.00063
O11 -0.02692 0.09249 -0.00261
O12 0.00316 -0.00400 0.00064
O13 -0.00976 -0.00723 -0.00195
O14 0.00534 0.00074 0.00099
O15 0.02734 0.08883 -0.00248
O16 0.00246 -0.00109 -0.00113
O17 -0.00174 0.00094 0.00364
O18 0.00313 -0.00438 0.00129
O19 -0.00984 -0.00609 0.00874
O20 -0.00114 0.00601 0.00454
O21 0.00006 0.00135 -0.00092
O22 -0.00255 -0.00141 0.00561
O23 0.00159 0.00353 0.00641
O24 0.00038 -0.00221 0.00313
Sb1 0.00924 0.00621 -0.00877
Sb2 -0.00760 0.00518 0.01295
Sb3 -0.02172 0.01150 -0.00646
Sb4 0.00683 -0.00047 -0.00283
Sb5 -0.00275 0.00522 -0.02122
Lu1 0.00366 0.00363 0.00737
Lu2 -0.00668 0.01281 0.01221
Lu3 0.00682 -0.00080 -0.01066

B1 moved by -0.00460 -0.01428 0.00001
B1 -0.00503 0.29023 -0.07594
B2 0.00473 -0.01512 -0.00220
B3 0.00104 0.00488 -0.00253
B4 0.00274 -0.00367 0.00136
B5 -0.00035 -0.00187 0.00137
B6 -0.00050 0.00377 0.00328
B7 0.00569 -0.00492 0.00004
B8 -0.00107 -0.00820 0.00243
O1 -0.00238 -0.00298 -0.00115
O2 0.00563 0.01046 -0.01128
O3 0.00266 -0.00273 -0.00215
O4 0.00048 0.00453 -0.00282
O5 -0.01836 -0.08692 0.06852
O6 -0.00568 -0.00859 0.00307
O7 -0.00072 0.00649 0.00072
O8 0.00118 -0.00194 0.00538
O9 0.00559 0.01147 -0.00125
O10 -0.00265 0.00653 0.00603
O11 0.02278 -0.08917 0.00583
O12 0.00023 -0.00009 -0.00090
O13 -0.00747 0.00956 -0.00432
O14 -0.00120 -0.00344 0.00176
O15 -0.01878 -0.08320 -0.00270
O16 0.00094 0.00131 -0.00118
O17 -0.00399 0.00604 -0.00091
O18 -0.00081 0.00084 0.00424
O19 -0.00577 -0.00101 -0.00137
O20 0.00063 -0.00331 -0.00332
O21 -0.00007 -0.00063 0.00026
O22 -0.00311 -0.00067 0.00336
O23 -0.00261 -0.00346 -0.00671
O24 0.00041 -0.00378 0.00230
Sb1 -0.01121 -0.01290 0.00880
Sb2 0.00459 -0.00353 -0.01306
Sb3 0.02286 -0.00580 0.01216
Sb4 0.00434 -0.00247 -0.00276
Sb5 0.01021 -0.00152 0.01479
Lu1 -0.00407 0.00007 -0.00381
Lu2 0.00405 -0.01274 -0.01570
Lu3 -0.00493 0.00849 0.01036

B1 moved by 0.00449 0.00336 0.01391
B1 -0.02071 0.00738 -0.61754
B2 -0.00113 0.00375 -0.00918
B3 -0.00242 0.00233 -0.01710
B4 0.00146 -0.00191 -0.00237
B5 -0.00421 -0.00169 0.00754
B6 -0.00137 0.00634 0.02167
B7 0.00548 -0.00724 0.00755
B8 -0.00506 -0.01047 0.01087
O1 -0.00199 -0.00205 -0.01158
O2 0.00583 0.01575 -0.01962
O3 0.00616 -0.00294 -0.00582
O4 0.00114 0.00743 -0.00718
O5 0.03722 -0.03723 0.26297
O6 -0.01174 -0.00923 0.01146
O7 0.00141 -0.00033 0.00611
O8 0.00295 -0.00139 0.01146
O9 0.00036 -0.00090 0.00735
O10 -0.00307 0.00481 0.00712
O11 0.05466 -0.00491 0.07906
O12 0.00255 -0.00046 0.00354
O13 -0.01095 -0.00339 0.00083
O14 0.00707 -0.00193 0.00719
O15 -0.10113 0.06562 0.21683
O16 0.00066 0.00252 0.00000
O17 -0.00421 0.00648 -0.00381
O18 0.00168 0.00133 0.00110
O19 -0.00809 0.00445 -0.00773
O20 -0.00409 -0.00289 -0.01475
O21 0.00080 -0.00076 -0.00601
O22 0.00103 -0.00045 -0.00201
O23 -0.00203 -0.00783 -0.01484
O24 0.00367 -0.00426 -0.00235
Sb1 -0.01998 -0.01729 0.00646
Sb2 -0.01233 0.00572 -0.00887
Sb3 0.05318 -0.01736 0.02044
Sb4 0.00498 -0.00060 -0.00206
Sb5 0.03362 -0.01946 0.02755
Lu1 0.00560 0.00510 0.00275
Lu2 -0.00066 0.03544 0.01817
Lu3 -0.01633 -0.01753 0.01482

B1 moved by -0.00449 -0.00336 -0.01391
B1 0.03575 -0.02449 0.63506
B2 0.00129 -0.00046 0.00611
B3 0.00162 0.00212 0.01714
B4 -0.00056 -0.00012 0.00340
B5 0.00236 -0.00188 -0.00480
B6 0.00140 -0.01015 -0.01741
B7 0.00575 0.00330 -0.01683
B8 0.00311 0.00271 -0.01059
O1 -0.00262 0.00543 0.00716
O2 0.00575 -0.00196 0.00388
O3 -0.00041 0.00165 0.00059
O4 -0.00384 -0.00273 0.00570
O5 -0.03839 0.04551 -0.28913
O6 0.00594 -0.00188 -0.01083
O7 0.00076 0.00461 -0.00459
O8 -0.00072 -0.00073 -0.00383
O9 0.00020 -0.00248 -0.00831
O10 -0.00013 -0.00211 -0.00063
O11 -0.05942 0.00683 -0.07658
O12 0.00081 -0.00364 -0.00385
O13 -0.00616 0.00562 -0.00695
O14 -0.00297 -0.00075 -0.00446
O15 0.09682 -0.05690 -0.21235
O16 0.00274 -0.00232 -0.00226
O17 -0.00152 0.00054 0.00646
O18 0.00062 -0.00488 0.00443
O19 -0.00745 -0.01145 0.01514
O20 0.00345 0.00563 0.01592
O21 -0.00076 0.00152 0.00529
O22 -0.00672 -0.00168 0.01102
O23 0.00107 0.00786 0.01463
O24 -0.00282 -0.00176 0.00780
Sb1 0.01773 0.01063 -0.00616
Sb2 0.00938 -0.00423 0.00894
Sb3 -0.05259 0.02392 -0.01508
Sb4 0.00609 -0.00226 -0.00359
Sb5 -0.02590 0.02246 -0.03406
Lu1 -0.00593 -0.00151 0.00110
Lu2 -0.00195 -0.03495 -0.02200
Lu3 0.01823 0.02496 -0.01547

B2 moved by 0.01500 -0.00001 -0.00002
B1 -0.00527 -0.00433 -0.00014
B2 -0.31581 0.19129 -0.01640
B3 0.00135 -0.00205 -0.00031
B4 0.01674 -0.00866 -0.00106
B5 0.00216 -0.00407 0.00072
B6 -0.00018 -0.00235 0.00382
B7 0.00302 -0.00012 -0.00420
B8 0.00088 -0.00485 -0.00231
O1 0.00022 0.00111 -0.00423
O2 0.00376 0.00518 -0.00598
O3 0.00063 -0.00008 -0.00086
O4 0.00261 0.00067 -0.00105
O5 0.00203 -0.00107 -0.00097
O6 -0.00459 -0.00270 0.00043
O7 -0.01189 0.00227 0.00200
O8 -0.00175 0.00238 0.00417
O9 0.12494 -0.11962 -0.01521
O10 0.07405 -0.01033 -0.01504
O11 0.00015 0.00081 0.00154
O12 -0.00352 0.00004 -0.00223
O13 0.08852 -0.03590 0.03258
O14 -0.00024 0.00061 0.00094
O15 0.00613 0.00853 -0.00030
O16 -0.00973 0.00176 0.00016
O17 -0.00205 0.00326 0.00429
O18 -0.00126 -0.00057 0.00560
O19 -0.00572 -0.00582 0.00452
O20 0.00039 0.00295 -0.00123
O21 -0.00119 0.00297 -0.00023
O22 -0.00414 -0.00201 0.00845
O23 0.00064 -0.00074 -0.00211
O24 0.00302 -0.00206 0.00255
Sb1 0.00353 -0.01296 -0.01153
Sb2 0.00568 0.00354 -0.00460
Sb3 0.00073 0.00391 0.00607
Sb4 0.01557 -0.01230 0.00669
Sb5 0.00600 0.00379 -0.00290
Lu1 0.01248 -0.00911 0.03857
Lu2 -0.01037 0.01102 -0.01404
Lu3 0.00247 -0.00438 -0.01619

B2 moved by -0.01500 0.00001 0.00002
B1 0.00737 0.00118 -0.00296
B2 0.31652 -0.19452 0.01321
B3 -0.00211 0.00648 0.00017
B4 -0.01614 0.00707 0.00182
B5 -0.00399 0.00043 0.00209
B6 0.00029 -0.00153 0.00036
B7 0.00830 -0.00387 -0.00504
B8 -0.00288 -0.00297 0.00270
O1 -0.00481 0.00218 -0.00020
O2 0.00790 0.00870 -0.00985
O3 0.00509 -0.00131 -0.00437
O4 -0.00533 0.00401 -0.00041
O5 -0.00086 -0.00249 0.00116
O6 -0.00131 -0.00829 0.00028
O7 0.01459 0.00201 -0.00045
O8 0.00406 -0.00446 0.00351
O9 -0.12337 0.12108 0.01501
O10 -0.07774 0.01304 0.02284
O11 -0.00504 0.00155 0.00151
O12 0.00698 -0.00426 0.00217
O13 -0.10721 0.03937 -0.04010
O14 0.00432 -0.00328 0.00179
O15 -0.00005 -0.00180 -0.00190
O16 0.01324 -0.00155 -0.00262
O17 -0.00377 0.00368 -0.00180
O18 0.00351 -0.00294 -0.00004
O19 -0.00974 -0.00114 0.00283
O20 -0.00095 -0.00041 0.00247
O21 0.00118 -0.00219 -0.00049
O22 -0.00158 -0.00008 0.00051
O23 -0.00160 0.00088 0.00199
O24 -0.00218 -0.00395 0.00282
Sb1 -0.00593 0.00657 0.01190
Sb2 -0.00888 -0.00189 0.00435
Sb3 0.00023 0.00184 -0.00047
Sb4 -0.00479 0.00915 -0.01203
Sb5 0.00124 -0.00007 -0.00329
Lu1 -0.01250 0.01320 -0.03535
Lu2 0.00834 -0.01116 0.01044
Lu3 -0.00039 0.01174 0.01545

B2 moved by 0.00460 0.01428 -0.00001
B1 0.00563 0.01207 -0.00457
B2 0.09098 -0.65824 0.07283
B3 -0.00341 0.01477 -0.00120
B4 0.00147 -0.00875 0.00601
B5 -0.00443 0.00695 -0.00442
B6 -0.00018 0.00485 -0.00253
B7 0.00932 -0.00909 -0.00052
B8 -0.00320 -0.00799 0.00327
O1 -0.00420 0.00009 0.00322
O2 0.01093 0.00948 -0.01176
O3 0.00285 -0.00461 -0.00037
O4 -0.00307 0.00714 -0.00160
O5 -0.00092 -0.00692 0.00302
O6 -0.00073 -0.01384 0.00188
O7 -0.00489 0.01339 -0.00323
O8 0.00490 -0.00966 -0.00067
O9 -0.07345 0.31999 0.04369
O10 0.00809 0.08269 0.03746
O11 -0.00642 -0.00297 0.00155
O12 0.00294 0.00164 -0.00363
O13 -0.01056 0.21301 -0.14211
O14 0.00900 -0.01095 0.00131
O15 -0.00014 -0.00868 -0.00234
O16 0.00261 0.00601 -0.00398
O17 -0.00698 0.00897 -0.00028
O18 0.00199 0.00060 0.00221
O19 -0.01314 0.00028 -0.00390
O20 -0.00057 -0.00409 0.00250
O21 0.00320 -0.00912 0.00061
O22 -0.00116 0.00630 0.00084
O23 -0.00063 -0.00238 0.00446
O24 0.00992 -0.00807 0.01059
Sb1 -0.00806 0.01514 0.02386
Sb2 0.00406 0.00212 -0.00651
Sb3 0.00207 0.00720 0.00094
Sb4 -0.03288 0.00253 -0.00887
Sb5 0.00751 0.00540 0.00077
Lu1 -0.01830 -0.01321 -0.03234
Lu2 0.02597 0.01298 -0.02209
Lu3 -0.00608 0.02498 0.03590

B2 moved by -0.00460 -0.01428 0.00001
B1 -0.00343 -0.01514 0.00140
B2 -0.08231 0.64617 -0.09361
B3 0.00262 -0.01031 0.00111
B4 -0.00067 0.00687 -0.00505
B5 0.00259 -0.01051 0.00718
B6 0.00028 -0.00870 0.00675
B7 0.00197 0.00507 -0.00863
B8 0.00120 0.00015 -0.00286
O1 -0.00041 0.00320 -0.00764
O2 0.00070 0.00431 -0.00407
O3 0.00290 0.00329 -0.00484
O4 0.00035 -0.00247 0.00005
O5 0.00210 0.00330 -0.00275
O6 -0.00510 0.00283 -0.00119
O7 0.00727 -0.00924 0.00479
O8 -0.00262 0.00750 0.00829
O9 0.06041 -0.29971 -0.04038
O10 -0.01105 -0.07965 -0.03040
O11 0.00144 0.00536 0.00151
O12 0.00041 -0.00575 0.00340
O13 -0.00168 -0.21932 0.14871
O14 -0.00495 0.00833 0.00148
O15 0.00622 0.01527 0.00011
O16 0.00090 -0.00572 0.00165
O17 0.00115 -0.00201 0.00280
O18 0.00028 -0.00412 0.00332
O19 -0.00239 -0.00724 0.01116
O20 -0.00003 0.00672 -0.00136
O21 -0.00318 0.00984 -0.00134
O22 -0.00448 -0.00840 0.00809
O23 -0.00031 0.00249 -0.00462
O24 -0.00889 0.00200 -0.00515
Sb1 0.00613 -0.02141 -0.02388
Sb2 -0.00717 -0.00061 0.00635
Sb3 -0.00119 -0.00129 0.00470
Sb4 0.04368 -0.00543 0.00332
Sb5 -0.00011 -0.00183 -0.00696
Lu1 0.01819 0.01658 0.03630
Lu2 -0.02867 -0.01292 0.01862
Lu3 0.00783 -0.01750 -0.03635

B2 moved by 0.00449 0.00336 0.01391
B1 0.00320 0.00073 -0.01032
B2 -0.06852 -0.01302 -0.58743
B3 -0.00091 0.00259 -0.00429
B4 0.00554 -0.00100 -0.00591
B5 -0.00744 -0.00474 0.01197
B6 0.00047 -0.00488 0.01104
B7 0.01118 -0.00730 0.01228
B8 -0.00791 -0.00556 0.01460
O1 -0.00287 0.00888 -0.01004
O2 0.02029 0.00966 -0.02043
O3 0.00820 -0.00484 -0.01341
O4 -0.00699 0.00270 -0.00991
O5 -0.00275 -0.00542 0.00479
O6 -0.00192 -0.00694 0.00532
O7 -0.00001 0.00236 0.00952
O8 0.00027 0.00142 0.00936
O9 0.00142 0.08508 0.09405
O10 0.00893 0.03683 0.23663
O11 -0.00421 0.00096 0.00657
O12 0.00292 -0.00486 0.00488
O13 0.04337 -0.11343 0.20786
O14 0.00365 -0.00306 0.00237
O15 0.00234 0.00404 0.00230
O16 -0.00639 -0.00121 0.00321
O17 -0.00921 0.00184 -0.01380
O18 0.00278 -0.00305 -0.00183
O19 -0.01231 -0.00430 -0.00645
O20 -0.00026 0.00640 -0.00633
O21 0.00136 0.00138 -0.00483
O22 0.00472 -0.00530 -0.00669
O23 -0.00114 0.00103 -0.00522
O24 -0.00252 0.00099 -0.00617
Sb1 -0.02119 0.05416 0.02803
Sb2 -0.01294 -0.00412 -0.00075
Sb3 0.00283 0.00843 0.00312
Sb4 0.04315 -0.01105 0.01178
Sb5 0.00766 0.00240 -0.00179
Lu1 0.03107 -0.03737 0.01132
Lu2 -0.02926 -0.01137 0.00689
Lu3 -0.00659 0.02094 0.01771

B2 moved by -0.00449 -0.00336 -0.01391
B1 -0.00108 -0.00393 0.00725
B2 0.06307 0.03641 0.61122
B3 0.00014 0.00183 0.00421
B4 -0.00461 -0.00102 0.00690
B5 0.00563 0.00116 -0.00923
B6 -0.00037 0.00100 -0.00688
B7 0.00015 0.00330 -0.02147
B8 0.00595 -0.00220 -0.01426
O1 -0.00178 -0.00565 0.00565
O2 -0.00872 0.00410 0.00465
O3 -0.00244 0.00363 0.00822
O4 0.00439 0.00199 0.00846
O5 0.00395 0.00187 -0.00461
O6 -0.00395 -0.00406 -0.00466
O7 0.00216 0.00188 -0.00808
O8 0.00200 -0.00356 -0.00171
O9 -0.00099 -0.08984 -0.09655
O10 -0.00723 -0.04216 -0.26083
O11 -0.00068 0.00145 -0.00352
O12 0.00044 0.00081 -0.00516
O13 -0.05932 0.10498 -0.20770
O14 0.00041 0.00045 0.00042
O15 0.00374 0.00262 -0.00450
O16 0.00981 0.00149 -0.00549
O17 0.00334 0.00508 0.01628
O18 -0.00049 -0.00049 0.00733
O19 -0.00327 -0.00279 0.01378
O20 -0.00031 -0.00385 0.00757
O21 -0.00136 -0.00064 0.00412
O22 -0.01035 0.00319 0.01570
O23 0.00022 -0.00091 0.00506
O24 0.00339 -0.00706 0.01161
Sb1 0.01937 -0.06111 -0.02825
Sb2 0.00974 0.00559 0.00075
Sb3 -0.00192 -0.00260 0.00263
Sb4 -0.03213 0.00803 -0.01742
Sb5 -0.00025 0.00126 -0.00452
Lu1 -0.03176 0.04175 -0.00758
Lu2 0.02677 0.01142 -0.01092
Lu3 0.00836 -0.01341 -0.01848

B3 moved by 0.01500 -0.00001 -0.00002
B1 0.01692 -0.00816 -0.00745
B2 0.00181 -0.00211 -0.00173
B3 -0.30324 0.06543 0.15177
B4 -0.00545 -0.00035 0.00299
B5 -0.00550 0.00064 -0.00082
B6 0.00171 -0.00435 -0.00149
B7 0.01026 -0.00423 -0.00752
B8 -0.00136 -0.00293 -0.00050
O1 -0.00456 0.00266 -0.00065
O2 0.00826 0.00603 -0.00838
O3 0.00449 -0.00136 -0.00292
O4 -0.00464 0.00157 0.00334
O5 -0.00492 -0.00233 0.00257
O6 0.10148 -0.03926 -0.08132
O7 0.00444 -0.00009 -0.00032
O8 0.08552 -0.05962 0.00515
O9 -0.00099 0.00281 -0.00255
O10 -0.00378 0.00485 0.00390
O11 -0.01274 0.00376 0.00242
O12 0.00353 -0.00236 -0.00266
O13 -0.01143 0.00291 -0.00429
O14 0.09122 0.02315 -0.03331
O15 -0.00934 0.00442 -0.00335
O16 0.00428 0.00759 -0.00130
O17 -0.00488 0.00682 0.00165
O18 0.00149 -0.00258 0.00384
O19 -0.00571 -0.00279 0.00436
O20 -0.00408 0.00276 0.00296
O21 0.00345 0.00116 0.00341
O22 -0.00166 -0.00258 0.00482
O23 -0.00265 0.00169 0.00324
O24 0.00420 -0.00459 0.00515
Sb1 0.00540 -0.00808 0.00722
Sb2 0.00117 0.00114 0.00176
Sb3 0.02179 0.03228 -0.02604
Sb4 0.00929 -0.01690 -0.01982
Sb5 0.01328 0.00513 -0.01322
Lu1 0.00025 -0.01339 -0.00153
Lu2 -0.00003 0.00592 -0.00070
Lu3 -0.00724 -0.00467 0.01132

B3 moved by -0.01500 0.00001 0.00002
B1 -0.01445 0.00494 0.00384
B2 -0.00164 0.00535 -0.00130
B3 0.30057 -0.06155 -0.14452
B4 0.00628 -0.00168 -0.00192
B5 0.00370 -0.00425 0.00358
B6 -0.00164 0.00051 0.00577
B7 0.00095 0.00030 -0.00171
B8 -0.00059 -0.00484 0.00081
O1 -0.00002 0.00060 -0.00382
O2 0.00321 0.00777 -0.00736
O3 0.00126 0.00008 -0.00226
O4 0.00200 0.00310 -0.00488
O5 0.00613 -0.00136 -0.00212
O6 -0.10742 0.02648 0.07770
O7 -0.00224 0.00431 0.00184
O8 -0.08223 0.05761 0.00276
O9 0.00163 -0.00617 0.00165
O10 0.00059 -0.00222 0.00259
O11 0.00773 -0.00118 0.00067
O12 -0.00018 -0.00169 0.00237
O13 -0.00573 -0.00067 -0.00188
O14 -0.08571 -0.02387 0.03333
O15 0.01486 0.00217 0.00106
O16 -0.00078 -0.00710 -0.00097
O17 -0.00085 0.00020 0.00110
O18 0.00078 -0.00098 0.00176
O19 -0.00977 -0.00418 0.00296
O20 0.00341 -0.00012 -0.00187
O21 -0.00346 -0.00043 -0.00421
O22 -0.00399 0.00045 0.00419
O23 0.00178 -0.00159 -0.00350
O24 -0.00328 -0.00145 0.00027
Sb1 -0.00743 0.00156 -0.00710
Sb2 -0.00425 0.00032 -0.00196
Sb3 -0.02111 -0.02617 0.03130
Sb4 0.00190 0.01392 0.01400
Sb5 -0.00585 -0.00178 0.00722
Lu1 -0.00056 0.01723 0.00535
Lu2 -0.00239 -0.00556 -0.00304
Lu3 0.00882 0.01191 -0.01169

B3 moved by 0.00460 0.01428 -0.00001
B1 0.00529 -0.00604 -0.00242
B2 -0.00344 0.01432 -0.00324
B3 -0.02757 -0.64056 0.15337
B4 0.00777 0.01190 -0.00733
B5 -0.00020 -0.01144 0.00676
B6 -0.00036 -0.00493 0.00367
B7 -0.00237 0.00668 -0.00969
B8 0.00233 0.00356 -0.00493
O1 -0.00210 0.00265 -0.00288
O2 0.00224 0.00264 -0.00208
O3 0.00241 0.00421 -0.00505
O4 0.00182 0.00017 0.00049
O5 0.00423 0.00262 -0.00224
O6 0.00897 0.10157 0.03982
O7 -0.00210 -0.00279 0.00365
O8 -0.02932 0.29555 -0.00663
O9 0.00684 -0.01286 -0.00320
O10 -0.00035 -0.00371 0.00130
O11 -0.00845 0.00404 0.00027
O12 -0.00229 -0.01005 0.00131
O13 -0.00071 -0.00532 -0.00140
O14 0.05050 0.20614 -0.17278
O15 0.00114 0.01108 -0.00255
O16 -0.00389 -0.01412 0.00074
O17 0.00102 -0.00844 0.00176
O18 0.00029 -0.00567 0.00930
O19 -0.01001 -0.01041 0.00838
O20 -0.00097 0.00593 0.00088
O21 -0.00159 0.00600 -0.00080
O22 -0.00454 -0.00613 0.00692
O23 0.00153 0.00605 -0.00083
O24 -0.00612 0.00427 -0.00647
Sb1 -0.01130 -0.00119 -0.01242
Sb2 0.00188 0.00039 0.00012
Sb3 0.01619 -0.01435 -0.02712
Sb4 -0.00118 0.03041 0.04858
Sb5 0.03569 0.01028 -0.01158
Lu1 -0.00594 0.01558 0.01283
Lu2 0.00169 0.00108 0.00179
Lu3 -0.02702 0.01085 -0.01629

B3 moved by -0.00460 -0.01428 0.00001
B1 -0.00314 0.00291 -0.00078
B2 0.00361 -0.01109 0.00018
B3 0.03702 0.62005 -0.17003
B4 -0.00690 -0.01394 0.00840
B5 -0.00160 0.00777 -0.00391
B6 0.00045 0.00106 0.00058
B7 0.01359 -0.01058 0.00038
B8 -0.00429 -0.01132 0.00527
O1 -0.00250 0.00057 -0.00158
O2 0.00929 0.01120 -0.01371
O3 0.00333 -0.00550 -0.00018
O4 -0.00451 0.00445 -0.00196
O5 -0.00298 -0.00613 0.00245
O6 -0.01491 -0.11146 -0.03832
O7 0.00420 0.00705 -0.00216
O8 0.02193 -0.26834 0.01503
O9 -0.00632 0.00947 0.00232
O10 -0.00289 0.00640 0.00519
O11 0.00350 -0.00165 0.00279
O12 0.00573 0.00604 -0.00149
O13 -0.01642 0.00760 -0.00470
O14 -0.04693 -0.21471 0.19033
O15 0.00488 -0.00440 0.00036
O16 0.00743 0.01450 -0.00303
O17 -0.00678 0.01540 0.00086
O18 0.00200 0.00210 -0.00371
O19 -0.00548 0.00338 -0.00098
O20 0.00038 -0.00329 0.00030
O21 0.00156 -0.00527 0.00003
O22 -0.00114 0.00404 0.00205
O23 -0.00241 -0.00586 0.00058
O24 0.00699 -0.01026 0.01182
Sb1 0.00929 -0.00551 0.01282
Sb2 -0.00510 0.00120 -0.00031
Sb3 -0.01509 0.01976 0.03254
Sb4 0.01176 -0.03287 -0.05386
Sb5 -0.02840 -0.00664 0.00540
Lu1 0.00589 -0.01176 -0.00918
Lu2 -0.00404 -0.00100 -0.00560
Lu3 0.02903 -0.00336 0.01581

B3 moved by 0.00449 0.00336 0.01391
B1 0.00135 -0.00033 -0.01976
B2 -0.00058 0.00270 -0.00587
B3 0.05682 -0.00886 -0.59476
B4 0.00368 -0.00029 -0.00713
B5 0.00148 -0.00398 0.01405
B6 -0.00299 0.00353 0.01274
B7 -0.00013 -0.00250 0.00753
B8 -0.00210 -0.00694 0.00774
O1 0.00281 -0.00139 -0.00942
O2 0.00486 0.01064 -0.01149
O3 0.00129 -0.00117 -0.00728
O4 0.00639 0.00631 -0.01296
O5 0.01180 -0.00336 0.00921
O6 -0.03340 0.08682 0.20504
O7 0.00023 0.00283 0.00626
O8 0.01101 0.05151 0.08025
O9 0.00004 -0.00216 0.00801
O10 -0.00069 0.00242 0.00600
O11 -0.00134 0.00002 0.00768
O12 -0.00166 -0.00614 0.00495
O13 -0.00527 -0.00081 -0.00036
O14 0.00039 -0.12229 0.25783
O15 -0.00692 0.00251 0.00838
O16 -0.00192 0.00107 0.00317
O17 -0.00146 0.00347 -0.00228
O18 0.00178 -0.00110 -0.00271
O19 0.00044 0.00222 -0.00348
O20 0.00239 -0.00455 -0.00588
O21 -0.00384 -0.00171 -0.00982
O22 -0.00266 0.00292 -0.00073
O23 0.00206 -0.00333 -0.00996
O24 -0.00188 -0.00383 -0.00419
Sb1 0.00083 -0.01053 0.00076
Sb2 0.00070 0.00503 0.00257
Sb3 -0.03906 -0.04543 0.02297
Sb4 -0.00424 0.02893 0.01157
Sb5 -0.02713 -0.00149 -0.00064
Lu1 -0.00438 0.03138 0.00946
Lu2 0.00271 0.00243 0.00146
Lu3 0.02860 -0.01454 0.02108

B3 moved by -0.00449 -0.00336 -0.01391
B1 0.00092 -0.00288 0.01649
B2 0.00076 0.00051 0.00288
B3 -0.06456 0.03364 0.60332
B4 -0.00283 -0.00180 0.00825
B5 -0.00330 0.00040 -0.01127
B6 0.00308 -0.00738 -0.00854
B7 0.01138 -0.00142 -0.01687
B8 0.00014 -0.00086 -0.00746
O1 -0.00742 0.00462 0.00499
O2 0.00666 0.00318 -0.00428
O3 0.00453 -0.00011 0.00207
O4 -0.00911 -0.00166 0.01151
O5 -0.01057 -0.00021 -0.00894
O6 0.03824 -0.10511 -0.22266
O7 0.00195 0.00143 -0.00479
O8 -0.00868 -0.05537 -0.07324
O9 0.00049 -0.00116 -0.00892
O10 -0.00253 0.00023 0.00048
O11 -0.00370 0.00244 -0.00465
O12 0.00506 0.00215 -0.00525
O13 -0.01186 0.00310 -0.00578
O14 -0.00030 0.10805 -0.24469
O15 0.01275 0.00410 -0.01048
O16 0.00540 -0.00066 -0.00545
O17 -0.00431 0.00353 0.00499
O18 0.00053 -0.00241 0.00822
O19 -0.01610 -0.00927 0.01089
O20 -0.00301 0.00723 0.00706
O21 0.00381 0.00247 0.00911
O22 -0.00300 -0.00501 0.00975
O23 -0.00295 0.00346 0.00966
O24 0.00280 -0.00228 0.00962
Sb1 -0.00293 0.00399 -0.00045
Sb2 -0.00391 -0.00352 -0.00264
Sb3 0.04023 0.05147 -0.01721
Sb4 0.01489 -0.03152 -0.01749
Sb5 0.03470 0.00505 -0.00564
Lu1 0.00431 -0.02779 -0.00569
Lu2 -0.00505 -0.00225 -0.00532
Lu3 -0.02649 0.02161 -0.02154

B4 moved by 0.01500 -0.00001 -0.00002
B1 0.01126 -0.00726 -0.00238
B2 0.01656 -0.00257 -0.00035
B3 -0.00624 0.01179 0.00302
B4 -0.71124 0.20760 0.06498
B5 -0.00242 0.00068 -0.00037
B6 0.00350 -0.00795 -0.00479
B7 0.01335 -0.00375 -0.01157
B8 -0.00725 0.00019 0.00564
O1 -0.00475 0.00295 0.00156
O2 0.01071 0.00564 -0.01056
O3 0.00630 -0.00096 -0.00165
O4 -0.00605 0.00288 0.00632
O5 -0.00200 0.00058 -0.00021
O6 0.00258 -0.00531 -0.00612
O7 0.36243 -0.19088 0.04702
O8 0.00691 -0.01667 -0.00319
O9 -0.00991 -0.00414 -0.00146
O10 -0.00763 0.00434 0.00574
O11 -0.00923 0.00609 -0.00080
O12 0.08878 -0.00192 0.00330
O13 -0.02534 0.00285 -0.00548
O14 0.00747 -0.00779 0.00000
O15 0.00021 0.01234 -0.00158
O16 0.21446 -0.00388 -0.09421
O17 -0.00492 0.00543 0.00746
O18 0.00439 -0.00595 0.00151
O19 -0.01359 -0.00267 0.00766
O20 -0.01343 0.01319 0.00576
O21 0.00258 -0.00151 -0.00030
O22 -0.00088 -0.00717 -0.00545
O23 -0.00608 0.00930 0.00353
O24 0.01017 -0.00545 0.00418
Sb1 0.00240 -0.00511 -0.00165
Sb2 0.00048 -0.01017 0.01710
Sb3 -0.00798 -0.01609 -0.00884
Sb4 0.02639 0.04250 -0.02790
Sb5 0.01041 -0.02836 -0.01184
Lu1 0.01094 0.02138 -0.02347
Lu2 0.02418 -0.02298 0.03504
Lu3 0.00249 0.00881 0.00436

B4 moved by -0.01500 0.00001 0.00002
B1 -0.00909 0.00415 -0.00075
B2 -0.01632 0.00579 -0.00272
B3 0.00547 -0.00742 -0.00316
B4 0.70509 -0.18463 -0.08820
B5 0.00055 -0.00434 0.00326
B6 -0.00341 0.00409 0.00900
B7 -0.00213 -0.00016 0.00228
B8 0.00528 -0.00788 -0.00526
O1 0.00012 0.00030 -0.00597
O2 0.00079 0.00817 -0.00520
O3 -0.00059 -0.00024 -0.00366
O4 0.00341 0.00178 -0.00781
O5 0.00321 -0.00421 0.00041
O6 -0.00842 -0.00569 0.00687
O7 -0.33305 0.17166 -0.04034
O8 -0.00468 0.01468 0.01083
O9 0.01039 0.00069 0.00056
O10 0.00438 -0.00162 0.00080
O11 0.00428 -0.00367 0.00387
O12 -0.08557 -0.00376 -0.00151
O13 0.00822 -0.00057 -0.00068
O14 -0.00332 0.00515 0.00275
O15 0.00584 -0.00577 -0.00060
O16 -0.23102 0.00423 0.10868
O17 -0.00083 0.00156 -0.00473
O18 -0.00216 0.00235 0.00392
O19 -0.00197 -0.00430 -0.00026
O20 0.01284 -0.01051 -0.00459
O21 -0.00256 0.00228 -0.00049
O22 -0.00478 0.00502 0.01434
O23 0.00519 -0.00923 -0.00375
O24 -0.00926 -0.00050 0.00112
Sb1 -0.00450 -0.00161 0.00183
Sb2 -0.00316 0.01184 -0.01734
Sb3 0.00893 0.02217 0.01472
Sb4 -0.01581 -0.04570 0.02288
Sb5 -0.00303 0.03187 0.00556
Lu1 -0.01131 -0.01742 0.02689
Lu2 -0.02647 0.02276 -0.03870
Lu3 -0.00053 -0.00132 -0.00485

B4 moved by 0.00460 0.01428 -0.00001
B1 -0.00235 0.00147 -0.00174
B2 -0.00238 -0.00511 0.00260
B3 -0.00150 0.01785 -0.00166
B4 -0.03053 -0.39212 0.17991
B5 0.00204 0.00412 -0.00783
B6 -0.00113 0.00520 -0.00456
B7 0.00748 -0.00276 -0.00654
B8 -0.00152 -0.01444 -0.00018
O1 0.00219 -0.00313 0.00497
O2 0.00578 0.01009 -0.00994
O3 -0.00064 -0.00761 0.00373
O4 -0.00333 0.00684 0.00094
O5 0.00264 -0.00537 0.00089
O6 -0.00507 -0.01330 -0.00010
O7 -0.06614 0.13475 -0.01592
O8 -0.00111 -0.01274 0.00350
O9 0.00008 0.00423 -0.00225
O10 0.00043 0.00395 0.00055
O11 0.00065 -0.00122 -0.00112
O12 0.03736 0.14772 -0.09779
O13 -0.00605 0.00255 -0.00371
O14 0.00120 -0.01045 0.00176
O15 0.00444 0.00010 -0.00154
O16 0.06640 0.07649 -0.03466
O17 -0.00395 0.00489 0.00310
O18 0.00266 0.00554 0.01140
O19 -0.00788 -0.00082 0.00524
O20 -0.00087 0.00092 0.00298
O21 -0.00055 -0.00298 0.00499
O22 -0.00361 0.00540 0.00834
O23 0.00105 -0.00504 -0.00092
O24 0.00018 -0.00968 0.01171
Sb1 -0.00040 -0.00062 0.00249
Sb2 -0.03918 0.01236 -0.02098
Sb3 -0.00203 0.01742 0.01535
Sb4 0.02839 0.01792 -0.02807
Sb5 -0.00408 -0.00526 0.00289
Lu1 0.02705 0.00076 -0.00851
Lu2 -0.01196 0.00884 -0.01714
Lu3 0.00628 0.00325 -0.00214

B4 moved by -0.00460 -0.01428 0.00001
B1 0.00454 -0.00461 -0.00134
B2 0.00250 0.00825 -0.00560
B3 0.00082 -0.01348 0.00145
B4 0.03137 0.38018 -0.16868
B5 -0.00390 -0.00772 0.01063
B6 0.00124 -0.00909 0.00873
B7 0.00377 -0.00118 -0.00276
B8 -0.00043 0.00667 0.00046
O1 -0.00683 0.00639 -0.00937
O2 0.00575 0.00371 -0.00579
O3 0.00637 0.00642 -0.00901
O4 0.00062 -0.00223 -0.00241
O5 -0.00151 0.00183 -0.00071
O6 -0.00085 0.00227 0.00091
O7 0.06985 -0.12857 0.01777
O8 0.00345 0.01067 0.00407
O9 0.00047 -0.00753 0.00135
O10 -0.00363 -0.00127 0.00590
O11 -0.00558 0.00366 0.00416
O12 -0.03528 -0.14507 0.08678
O13 -0.01097 -0.00029 -0.00242
O14 0.00285 0.00775 0.00086
O15 0.00159 0.00650 -0.00071
O16 -0.06309 -0.07522 0.03275
O17 -0.00181 0.00209 -0.00037
O18 -0.00041 -0.00912 -0.00596
O19 -0.00761 -0.00612 0.00216
O20 0.00029 0.00172 -0.00178
O21 0.00058 0.00372 -0.00574
O22 -0.00204 -0.00744 0.00069
O23 -0.00196 0.00520 0.00084
O24 0.00069 0.00360 -0.00629
Sb1 -0.00175 -0.00597 -0.00230
Sb2 0.03615 -0.01082 0.02079
Sb3 0.00313 -0.01150 -0.00984
Sb4 -0.01771 -0.02041 0.02296
Sb5 0.01122 0.00868 -0.00908
Lu1 -0.02714 0.00280 0.01209
Lu2 0.00951 -0.00859 0.01315
Lu3 -0.00424 0.00411 0.00166

B4 moved by 0.00449 0.00336 0.01391
B1 0.00374 -0.00337 -0.00472
B2 0.00187 0.00489 -0.00765
B3 0.00027 -0.00028 -0.00613
B4 -0.09569 0.09494 -0.37420
B5 -0.00409 -0.00696 0.01202
B6 0.00012 -0.00648 0.00952
B7 0.00322 -0.00173 -0.00004
B8 -0.00334 0.00458 0.01122
O1 -0.00527 0.00570 -0.00953
O2 0.00574 0.00420 -0.01151
O3 0.00642 0.00595 -0.01159
O4 0.00191 -0.00053 -0.00524
O5 0.00205 -0.00163 0.00249
O6 -0.00133 -0.00134 0.00255
O7 0.10067 -0.03592 0.08340
O8 0.00126 0.00458 0.00868
O9 -0.00067 -0.00428 0.00289
O10 -0.00376 0.00026 0.00740
O11 -0.00422 0.00236 0.00599
O12 0.02142 -0.05579 0.14462
O13 -0.00727 0.00112 -0.00188
O14 0.00166 -0.00302 0.00470
O15 0.00156 0.00678 0.00037
O16 -0.03296 0.01559 0.09771
O17 -0.00198 0.00289 -0.00052
O18 0.00201 -0.00768 -0.00527
O19 -0.00586 -0.00349 0.00072
O20 0.00202 0.00034 -0.00275
O21 0.00005 0.00289 -0.00630
O22 -0.00418 -0.00555 -0.00428
O23 -0.00154 0.00260 -0.00183
O24 -0.00040 0.00347 -0.00635
Sb1 0.00196 -0.00544 -0.00083
Sb2 0.03679 -0.01783 0.03052
Sb3 -0.00451 0.00729 0.00374
Sb4 -0.00380 -0.02125 0.01117
Sb5 -0.00334 0.01712 -0.00043
Lu1 -0.02575 0.00170 0.00277
Lu2 0.01264 -0.01413 0.01375
Lu3 0.00261 0.00743 0.00480

B4 moved by -0.00449 -0.00336 -0.01391
B1 -0.00159 0.00023 0.00168
B2 -0.00176 -0.00169 0.00464
B3 -0.00106 0.00478 0.00598
B4 0.09947 -0.10546 0.38550
B5 0.00221 0.00337 -0.00920
B6 -0.00001 0.00258 -0.00533
B7 0.00803 -0.00219 -0.00927
B8 0.00134 -0.01229 -0.01081
O1 0.00064 -0.00244 0.00510
O2 0.00585 0.00968 -0.00428
O3 -0.00070 -0.00715 0.00628
O4 -0.00463 0.00516 0.00374
O5 -0.00094 -0.00190 -0.00233
O6 -0.00448 -0.00962 -0.00183
O7 -0.09975 0.04011 -0.08391
O8 0.00096 -0.00677 -0.00106
O9 0.00126 0.00094 -0.00378
O10 0.00058 0.00240 -0.00095
O11 -0.00070 0.00006 -0.00293
O12 -0.01771 0.06028 -0.15243
O13 -0.00981 0.00113 -0.00425
O14 0.00243 0.00028 -0.00194
O15 0.00450 -0.00023 -0.00258
O16 0.03489 -0.01583 -0.10046
O17 -0.00377 0.00413 0.00322
O18 0.00031 0.00404 0.01074
O19 -0.00963 -0.00349 0.00669
O20 -0.00261 0.00228 0.00394
O21 -0.00003 -0.00217 0.00554
O22 -0.00157 0.00348 0.01321
O23 0.00062 -0.00246 0.00169
O24 0.00133 -0.00949 0.01178
Sb1 -0.00414 -0.00121 0.00111
Sb2 -0.04006 0.01987 -0.03073
Sb3 0.00554 -0.00145 0.00206
Sb4 0.01459 0.01841 -0.01686
Sb5 0.01051 -0.01350 -0.00590
Lu1 0.02545 0.00201 0.00119
Lu2 -0.01503 0.01405 -0.01784
Lu3 -0.00054 0.00006 -0.00541

B5 moved by 0.01500 -0.00001 -0.00002
B1 0.00888 -0.00467 -0.00687
B2 0.00314 -0.00304 -0.00845
B3 -0.00500 0.00447 0.00349
B4 -0.00103 0.00256 -0.00325
B5 -0.61909 0.21271 0.10243
B6 0.01705 -0.00462 0.00230
B7 0.01437 -0.00765 -0.00502
B8 -0.00327 0.00266 0.00457
O1 -0.01510 0.00456 -0.00475
O2 0.00937 0.00428 -0.01118
O3 0.20597 -0.01836 -0.10948
O4 -0.00553 0.01130 -0.00178
O5 -0.00529 -0.00086 0.00258
O6 -0.00125 -0.00952 -0.00680
O7 0.00444 -0.00064 0.00170
O8 0.00476 -0.00421 0.00318
O9 -0.00448 0.00350 0.00302
O10 -0.01149 0.01130 0.00744
O11 -0.00565 0.00313 0.00729
O12 0.01087 -0.00640 0.00317
O13 -0.00886 0.00203 -0.00018
O14 0.00593 -0.00323 -0.00041
O15 -0.00180 0.00338 0.00829
O16 0.00459 -0.00036 0.00066
O17 -0.00852 0.00829 -0.00117
O18 0.01140 -0.01200 -0.00463
O19 -0.01349 0.00005 0.00467
O20 -0.00556 0.00381 0.00361
O21 0.28772 -0.19314 0.02895
O22 0.00214 -0.00282 0.00001
O23 -0.00862 -0.00414 -0.00238
O24 0.09168 -0.00616 0.01023
Sb1 0.00045 -0.02838 -0.00416
Sb2 0.01714 0.04417 -0.02586
Sb3 0.00424 0.00851 0.00999
Sb4 0.00536 -0.01000 0.01071
Sb5 0.00869 0.00026 -0.00767
Lu1 0.01647 -0.01277 0.02878
Lu2 0.00542 0.01762 -0.02241
Lu3 -0.01602 -0.01564 -0.02059

B5 moved by -0.01500 0.00001 0.00002
B1 -0.00669 0.00152 0.00376
B2 -0.00299 0.00633 0.00539
B3 0.00418 0.00004 -0.00353
B4 0.00193 -0.00465 0.00434
B5 0.61722 -0.19566 -0.12088
B6 -0.01681 0.00072 0.00186
B7 -0.00317 0.00373 -0.00424
B8 0.00130 -0.01056 -0.00426
O1 0.01041 -0.00124 0.00029
O2 0.00219 0.00961 -0.00458
O3 -0.21630 0.01873 0.12100
O4 0.00287 -0.00671 0.00032
O5 0.00641 -0.00269 -0.00237
O6 -0.00460 -0.00156 0.00745
O7 -0.00226 0.00494 -0.00026
O8 -0.00256 0.00205 0.00444
O9 0.00507 -0.00690 -0.00392
O10 0.00823 -0.00858 -0.00095
O11 0.00073 -0.00073 -0.00420
O12 -0.00746 0.00240 -0.00348
O13 -0.00819 0.00020 -0.00594
O14 -0.00185 0.00054 0.00313
O15 0.00789 0.00321 -0.01049
O16 -0.00124 0.00069 -0.00301
O17 0.00274 -0.00128 0.00385
O18 -0.00903 0.00860 0.01008
O19 -0.00197 -0.00706 0.00269
O20 0.00494 -0.00113 -0.00237
O21 -0.27136 0.17319 -0.02771
O22 -0.00777 0.00077 0.00901
O23 0.00762 0.00419 0.00220
O24 -0.09096 -0.00168 -0.00254
Sb1 -0.00244 0.02165 0.00437
Sb2 -0.02058 -0.04283 0.02636
Sb3 -0.00326 -0.00249 -0.00417
Sb4 0.00600 0.00723 -0.01655
Sb5 -0.00141 0.00322 0.00135
Lu1 -0.01666 0.01627 -0.02482
Lu2 -0.00807 -0.01731 0.01828
Lu3 0.01789 0.02321 0.02010

B5 moved by 0.00460 0.01428 -0.00001
B1 0.00225 -0.00207 -0.00281
B2 -0.00113 0.00963 -0.00828
B3 0.00052 -0.00741 0.00049
B4 0.00238 0.00523 -0.00798
B5 0.00036 -0.46041 0.17582
B6 -0.00618 -0.01117 0.00608
B7 0.00124 0.00281 -0.00480
B8 0.00135 0.01375 0.00022
O1 0.00383 0.00317 -0.00258
O2 0.00469 -0.00255 -0.00891
O3 0.05195 0.07337 -0.02898
O4 0.00060 -0.00186 -0.00119
O5 -0.00077 0.00026 0.00022
O6 -0.00341 -0.00057 0.00281
O7 0.00103 -0.00231 0.00643
O8 0.00212 0.00585 0.01088
O9 0.00254 -0.00606 0.00036
O10 -0.00094 0.00191 0.00559
O11 -0.00389 0.00240 0.00299
O12 0.00086 -0.00824 0.00858
O13 -0.00210 -0.00544 0.00548
O14 0.00027 0.00338 -0.00259
O15 0.00096 0.00868 -0.00095
O16 -0.00100 -0.00611 0.00408
O17 0.00029 -0.00035 -0.00062
O18 -0.00310 -0.01409 0.00385
O19 -0.00520 -0.00694 0.00362
O20 0.00340 0.00463 -0.00245
O21 -0.08357 0.17427 -0.01012
O22 -0.00501 -0.01070 0.00301
O23 -0.00067 0.00657 -0.00119
O24 0.03575 0.16514 -0.11312
Sb1 -0.00979 -0.00716 0.00841
Sb2 0.02333 0.01646 -0.02809
Sb3 0.00606 0.00269 0.00323
Sb4 -0.03364 0.00894 -0.02517
Sb5 0.00326 0.00440 -0.00128
Lu1 -0.01111 0.01020 -0.01538
Lu2 0.02411 0.00061 -0.01312
Lu3 -0.00162 0.02909 0.02744

B5 moved by -0.00460 -0.01428 0.00001
B1 -0.00007 -0.00108 -0.00030
B2 0.00128 -0.00634 0.00521
B3 -0.00131 0.01194 -0.00066
B4 -0.00148 -0.00728 0.00900
B5 -0.00831 0.45136 -0.16125
B6 0.00623 0.00715 -0.00185
B7 0.00998 -0.00669 -0.00450
B8 -0.00320 -0.02167 -0.00003
O1 -0.00835 0.00012 -0.00184
O2 0.00691 0.01638 -0.00702
O3 -0.04521 -0.07410 0.02320
O4 -0.00331 0.00652 -0.00034
O5 0.00190 -0.00377 0.00000
O6 -0.00244 -0.01045 -0.00207
O7 0.00117 0.00658 -0.00495
O8 0.00009 -0.00804 -0.00328
O9 -0.00194 0.00268 -0.00122
O10 -0.00229 0.00074 0.00089
O11 -0.00104 -0.00001 0.00009
O12 0.00253 0.00414 -0.00881
O13 -0.01500 0.00768 -0.01160
O14 0.00388 -0.00609 0.00542
O15 0.00508 -0.00207 -0.00126
O16 0.00437 0.00645 -0.00640
O17 -0.00601 0.00736 0.00332
O18 0.00543 0.01062 0.00156
O19 -0.01030 -0.00010 0.00375
O20 -0.00395 -0.00197 0.00360
O21 0.09003 -0.17536 0.01026
O22 -0.00074 0.00861 0.00607
O23 -0.00029 -0.00637 0.00102
O24 -0.03641 -0.16443 0.10689
Sb1 0.00746 0.00041 -0.00799
Sb2 -0.02675 -0.01441 0.02852
Sb3 -0.00500 0.00317 0.00257
Sb4 0.04477 -0.01189 0.01948
Sb5 0.00396 -0.00081 -0.00502
Lu1 0.01089 -0.00641 0.01908
Lu2 -0.02641 -0.00062 0.00897
Lu3 0.00385 -0.02194 -0.02850

B5 moved by 0.00449 0.00336 0.01391
B1 -0.00185 -0.00077 0.00432
B2 -0.00013 -0.00299 0.00742
B3 -0.00327 0.00638 0.01280
B4 -0.00111 -0.00718 0.01086
B5 -0.03417 0.06213 -0.41970
B6 0.00145 -0.00045 -0.00326
B7 0.00708 -0.00356 -0.00584
B8 0.00113 -0.00785 -0.00617
O1 -0.00060 0.00154 -0.00033
O2 0.00491 0.00603 -0.00360
O3 -0.04646 0.02458 0.11921
O4 -0.00259 0.00402 0.00028
O5 0.00220 -0.00207 -0.00333
O6 -0.00509 -0.00929 -0.00828
O7 0.00019 0.00604 -0.00590
O8 0.00135 -0.00483 -0.00348
O9 0.00010 0.00036 -0.00206
O10 0.00173 -0.00098 -0.00082
O11 -0.00124 -0.00003 -0.00124
O12 -0.00236 0.00435 -0.00917
O13 -0.01235 0.00676 -0.01140
O14 -0.00005 -0.00489 -0.00591
O15 0.00739 -0.00115 -0.00644
O16 0.00385 0.00592 -0.00903
O17 -0.00369 0.00488 0.00509
O18 0.00192 0.00580 0.00851
O19 -0.00900 -0.00201 0.00543
O20 -0.00205 -0.00047 0.00389
O21 0.06279 -0.01502 0.08829
O22 -0.00126 0.00563 0.00853
O23 -0.00056 -0.00135 0.00279
O24 0.02174 -0.07321 0.16940
Sb1 -0.00619 0.01421 0.00384
Sb2 -0.01207 -0.02343 0.01637
Sb3 0.00406 0.00787 0.00500
Sb4 0.04512 -0.01919 0.02589
Sb5 0.00720 0.00100 -0.00332
Lu1 0.00772 -0.00666 0.00757
Lu2 -0.02697 -0.00413 0.00318
Lu3 -0.00885 0.02397 0.00060

B5 moved by -0.00449 -0.00336 -0.01391
B1 0.00406 -0.00239 -0.00746
B2 0.00029 0.00626 -0.01049
B3 0.00244 -0.00179 -0.01288
B4 0.00200 0.00513 -0.00981
B5 0.03870 -0.07685 0.43103
B6 -0.00140 -0.00350 0.00747
B7 0.00411 -0.00034 -0.00342
B8 -0.00305 0.00010 0.00642
O1 -0.00402 0.00173 -0.00408
O2 0.00662 0.00772 -0.01216
O3 0.04821 -0.02627 -0.12320
O4 -0.00007 0.00055 -0.00174
O5 -0.00107 -0.00146 0.00356
O6 -0.00091 -0.00184 0.00893
O7 0.00199 -0.00178 0.00735
O8 0.00095 0.00258 0.01113
O9 0.00047 -0.00374 0.00114
O10 -0.00499 0.00361 0.00731
O11 -0.00369 0.00247 0.00430
O12 0.00584 -0.00836 0.00895
O13 -0.00473 -0.00451 0.00526
O14 0.00426 0.00229 0.00872
O15 -0.00139 0.00776 0.00422
O16 -0.00050 -0.00560 0.00668
O17 -0.00205 0.00211 -0.00239
O18 0.00034 -0.00935 -0.00306
O19 -0.00646 -0.00501 0.00192
O20 0.00151 0.00311 -0.00273
O21 -0.06544 0.01769 -0.09030
O22 -0.00440 -0.00771 0.00048
O23 -0.00036 0.00152 -0.00290
O24 -0.02022 0.07677 -0.17237
Sb1 0.00397 -0.02073 -0.00362
Sb2 0.00865 0.02497 -0.01650
Sb3 -0.00292 -0.00182 0.00063
Sb4 -0.03430 0.01673 -0.03159
Sb5 -0.00002 0.00254 -0.00292
Lu1 -0.00788 0.01015 -0.00385
Lu2 0.02444 0.00425 -0.00693
Lu3 0.01102 -0.01700 -0.00110

B6 moved by 0.01500 -0.00001 -0.00002
B1 -0.00173 -0.00009 -0.00252
B2 -0.00016 0.00148 -0.00097
B3 0.00128 0.00124 -0.00366
B4 0.00395 -0.00340 0.00002
B5 0.01576 -0.01347 0.00029
B6 -0.26717 0.15293 0.00561
B7 0.00174 -0.00329 -0.00286
B8 -0.00006 -0.00642 -0.00068
O1 0.08685 -0.03745 0.03005
O2 0.00419 0.00745 -0.00729
O3 -0.00681 0.00150 0.00007
O4 0.00189 0.00492 -0.00050
O5 0.00428 -0.00503 0.00207
O6 -0.00462 -0.00694 0.00501
O7 -0.00043 0.00557 0.00067
O8 -0.00161 0.00068 0.00723
O9 0.00118 -0.00207 -0.00185
O10 -0.00163 0.00247 0.00244
O11 -0.00070 0.00103 0.00545
O12 0.00319 -0.00169 0.00022
O13 -0.00644 0.00037 -0.00385
O14 -0.00018 -0.00193 0.00320
O15 0.00796 0.00277 -0.00141
O16 -0.00068 0.00079 0.00079
O17 -0.00215 0.00333 0.00058
O18 -0.00189 -0.00045 0.00362
O19 -0.00472 -0.00209 0.00225
O20 0.07428 -0.00953 -0.02945
O21 -0.01557 -0.00027 -0.00010
O22 -0.00455 0.00096 0.00476
O23 0.09344 -0.07477 -0.00408
O24 -0.00585 0.00070 -0.00136
Sb1 0.00119 -0.00335 -0.00013
Sb2 0.00937 -0.00555 0.00581
Sb3 0.00072 -0.00543 -0.01914
Sb4 0.01427 0.00091 -0.00712
Sb5 0.00492 -0.01348 -0.01521
Lu1 -0.00988 0.01117 -0.00836
Lu2 0.00375 -0.01115 0.02517
Lu3 0.00263 0.00758 0.00523

B6 moved by -0.01500 0.00001 0.00002
B1 0.00403 -0.00309 -0.00061
B2 0.00032 0.00181 -0.00210
B3 -0.00206 0.00318 0.00353
B4 -0.00298 0.00132 0.00100
B5 -0.01809 0.01050 0.00234
B6 0.26807 -0.16256 -0.00104
B7 0.00946 -0.00058 -0.00641
B8 -0.00187 -0.00145 0.00097
O1 -0.09328 0.04306 -0.03683
O2 0.00733 0.00640 -0.00850
O3 0.01276 -0.00290 -0.00549
O4 -0.00457 -0.00020 -0.00100
O5 -0.00304 0.00147 -0.00185
O6 -0.00135 -0.00416 -0.00427
O7 0.00257 -0.00124 0.00087
O8 0.00380 -0.00277 0.00054
O9 -0.00062 -0.00133 0.00098
O10 -0.00156 0.00011 0.00410
O11 -0.00429 0.00130 -0.00260
O12 0.00014 -0.00234 -0.00051
O13 -0.01054 0.00188 -0.00226
O14 0.00436 -0.00071 -0.00042
O15 -0.00199 0.00385 -0.00072
O16 0.00402 -0.00062 -0.00306
O17 -0.00359 0.00361 0.00210
O18 0.00428 -0.00297 0.00187
O19 -0.01087 -0.00496 0.00513
O20 -0.07565 0.01231 0.03235
O21 0.01645 0.00107 -0.00056
O22 -0.00117 -0.00298 0.00424
O23 -0.09345 0.07767 0.00453
O24 0.00680 -0.00695 0.00698
Sb1 -0.00333 -0.00315 0.00042
Sb2 -0.01265 0.00690 -0.00558
Sb3 0.00036 0.01136 0.02455
Sb4 -0.00339 -0.00370 0.00131
Sb5 0.00214 0.01738 0.00907
Lu1 0.01008 -0.00762 0.01240
Lu2 -0.00589 0.01153 -0.02940
Lu3 -0.00071 -0.00044 -0.00607

B6 moved by 0.00460 0.01428 -0.00001
B1 0.00555 -0.00849 0.00672
B2 -0.00039 0.00850 -0.00592
B3 -0.00219 -0.00032 0.00574
B4 -0.00420 0.00726 -0.00464
B5 0.00168 -0.01372 0.00548
B6 0.07054 -0.65474 0.11960
B7 0.00860 0.01039 -0.00921
B8 -0.00326 0.00681 0.00222
O1 -0.01560 0.26506 -0.18499
O2 0.00930 0.00267 -0.00823
O3 0.00132 0.00461 -0.00400
O4 -0.00631 -0.00897 -0.00032
O5 -0.00763 0.00724 -0.01185
O6 0.00081 0.00183 -0.00602
O7 0.00471 -0.00875 0.00207
O8 0.00348 0.00061 0.00192
O9 0.00043 -0.00436 0.00403
O10 -0.00068 -0.00438 0.00519
O11 -0.00908 0.00778 0.00062
O12 0.00853 -0.00682 0.00721
O13 -0.00947 -0.00108 0.00224
O14 0.00493 0.00183 -0.00300
O15 0.00208 0.00704 -0.00535
O16 0.00161 -0.00441 0.00068
O17 -0.00345 -0.00132 0.00218
O18 0.00277 -0.00861 -0.00097
O19 -0.00983 -0.00934 0.00425
O20 0.01084 0.08155 0.02692
O21 -0.01093 0.00954 -0.00320
O22 0.00056 -0.01040 0.00543
O23 -0.04245 0.25065 0.02296
O24 0.00118 0.00207 -0.00115
Sb1 -0.00102 0.00086 0.00218
Sb2 -0.02776 -0.00090 -0.00524
Sb3 -0.00467 0.03165 0.06079
Sb4 0.01056 0.00104 -0.00713
Sb5 -0.00524 0.02149 0.02782
Lu1 0.02675 0.01441 -0.02471
Lu2 -0.01770 -0.00585 -0.03275
Lu3 0.00567 0.00754 0.00244

B6 moved by -0.00460 -0.01428 0.00001
B1 -0.00331 0.00530 -0.00972
B2 0.00054 -0.00520 0.00287
B3 0.00140 0.00476 -0.00581
B4 0.00513 -0.00928 0.00563
B5 -0.00363 0.01032 -0.00270
B6 -0.06567 0.63845 -0.13864
B7 0.00262 -0.01436 -0.00010
B8 0.00133 -0.01459 -0.00191
O1 0.01670 -0.27289 0.19697
O2 0.00219 0.01115 -0.00751
O3 0.00456 -0.00589 -0.00129
O4 0.00368 0.01368 -0.00119
O5 0.00885 -0.01085 0.01193
O6 -0.00667 -0.01294 0.00668
O7 -0.00254 0.01302 -0.00055
O8 -0.00126 -0.00272 0.00579
O9 0.00014 0.00095 -0.00494
O10 -0.00256 0.00701 0.00129
O11 0.00410 -0.00543 0.00230
O12 -0.00502 0.00274 -0.00741
O13 -0.00758 0.00333 -0.00834
O14 -0.00079 -0.00450 0.00574
O15 0.00389 -0.00046 0.00310
O16 0.00178 0.00463 -0.00297
O17 -0.00235 0.00832 0.00051
O18 -0.00045 0.00506 0.00645
O19 -0.00576 0.00231 0.00320
O20 -0.01139 -0.07797 -0.02356
O21 0.01124 -0.00893 0.00252
O22 -0.00623 0.00836 0.00353
O23 0.03114 -0.22802 -0.01865
O24 -0.00034 -0.00817 0.00657
Sb1 -0.00101 -0.00750 -0.00189
Sb2 0.02438 0.00248 0.00515
Sb3 0.00527 -0.02528 -0.05474
Sb4 0.00046 -0.00397 0.00144
Sb5 0.01289 -0.01765 -0.03444
Lu1 -0.02716 -0.01074 0.02892
Lu2 0.01526 0.00567 0.02890
Lu3 -0.00380 -0.00017 -0.00311

B6 moved by 0.00449 0.00336 0.01391
B1 0.00707 -0.00584 0.01865
B2 0.00153 -0.00183 0.00720
B3 -0.00380 0.00401 0.01159
B4 -0.00622 -0.00400 0.00972
B5 0.00375 -0.00354 -0.00423
B6 -0.04541 0.01449 -0.67037
B7 0.00674 -0.00147 -0.01938
B8 -0.00213 -0.00293 -0.00281
O1 0.05002 -0.14348 0.23515
O2 0.00676 0.00618 -0.00682
O3 -0.00280 -0.00109 0.00122
O4 -0.00229 0.00416 0.00557
O5 -0.00415 -0.00331 -0.01489
O6 0.00250 -0.00970 -0.01021
O7 0.00203 0.00401 -0.00448
O8 0.00219 -0.00395 0.00002
O9 -0.00177 -0.00030 -0.00633
O10 -0.00252 0.00515 -0.00285
O11 -0.00783 -0.00145 -0.01341
O12 -0.00026 0.00167 -0.00728
O13 -0.00893 0.00834 -0.00928
O14 0.00691 -0.00063 -0.00378
O15 -0.00267 0.00234 -0.01227
O16 0.00639 -0.00391 -0.01102
O17 -0.00327 0.00364 0.00743
O18 0.00033 -0.00099 0.00596
O19 -0.01556 -0.01185 0.01410
O20 0.00310 0.03800 0.29522
O21 -0.00231 0.00072 0.00870
O22 -0.00037 -0.00328 0.00955
O23 0.00693 0.06769 0.08607
O24 0.00240 -0.00499 0.00706
Sb1 0.00069 -0.00422 0.00089
Sb2 0.02485 -0.00299 0.01159
Sb3 -0.00965 0.03564 0.03158
Sb4 -0.00613 -0.00577 -0.00245
Sb5 -0.00742 0.06605 0.01481
Lu1 -0.02694 -0.01282 0.01820
Lu2 0.02185 -0.03667 0.00324
Lu3 0.00640 0.00892 -0.00165

B6 moved by -0.00449 -0.00336 -0.01391
B1 -0.00477 0.00260 -0.02174
B2 -0.00138 0.00508 -0.01030
B3 0.00300 0.00045 -0.01171
B4 0.00718 0.00198 -0.00875
B5 -0.00558 -0.00002 0.00701
B6 0.03931 -0.00124 0.70522
B7 0.00446 -0.00247 0.01023
B8 0.00019 -0.00488 0.00314
O1 -0.05424 0.13536 -0.23415
O2 0.00474 0.00765 -0.00891
O3 0.00858 -0.00020 -0.00644
O4 -0.00036 0.00054 -0.00709
O5 0.00535 -0.00039 0.01505
O6 -0.00836 -0.00137 0.01098
O7 0.00013 0.00026 0.00603
O8 0.00006 0.00183 0.00764
O9 0.00237 -0.00307 0.00542
O10 -0.00069 -0.00254 0.00942
O11 0.00277 0.00380 0.01633
O12 0.00362 -0.00575 0.00705
O13 -0.00818 -0.00612 0.00317
O14 -0.00277 -0.00206 0.00654
O15 0.00884 0.00431 0.01013
O16 -0.00300 0.00425 0.00876
O17 -0.00248 0.00335 -0.00477
O18 0.00198 -0.00256 -0.00045
O19 0.00004 0.00489 -0.00683
O20 0.00294 -0.04128 -0.32875
O21 0.00238 -0.00001 -0.00952
O22 -0.00534 0.00123 -0.00062
O23 -0.00846 -0.06727 -0.08693
O24 -0.00156 -0.00106 -0.00169
Sb1 -0.00273 -0.00235 -0.00068
Sb2 -0.02796 0.00446 -0.01173
Sb3 0.01021 -0.02931 -0.02614
Sb4 0.01706 0.00277 -0.00310
Sb5 0.01518 -0.06305 -0.02143
Lu1 0.02662 0.01640 -0.01443
Lu2 -0.02459 0.03738 -0.00712
Lu3 -0.00455 -0.00159 0.00111

B7 moved by 0.01500 -0.00001 -0.00002
B1 -0.00117 -0.00094 -0.00110
B2 -0.00256 0.00637 0.00417
B3 0.00426 -0.00766 -0.00539
B4 0.00820 -0.00157 -0.00446
B5 0.00784 -0.00921 0.00196
B6 -0.00380 0.00242 0.00349
B7 -0.65643 0.21410 0.14695
B8 0.01342 0.00012 -0.00935
O1 0.00327 -0.00148 -0.00436
O2 -0.01120 0.00415 -0.00325
O3 0.00000 0.00530 -0.00254
O4 0.27649 -0.04783 -0.18375
O5 0.00610 -0.00239 -0.00017
O6 -0.01083 -0.00751 0.00761
O7 -0.00130 0.00288 0.00554
O8 -0.01027 0.00639 0.01116
O9 0.00527 -0.00634 0.00010
O10 0.01004 -0.00854 -0.00492
O11 0.00200 0.00243 0.00028
O12 -0.00434 -0.00103 0.00284
O13 -0.00447 -0.00253 -0.00638
O14 -0.00037 0.00214 0.00214
O15 0.00445 0.00284 -0.00160
O16 -0.00280 -0.00141 0.00323
O17 0.25277 -0.14105 0.02528
O18 -0.00376 -0.00131 0.00506
O19 0.08256 -0.00699 0.01487
O20 0.00344 0.00017 -0.00187
O21 -0.00637 0.01080 -0.00292
O22 -0.01317 -0.00233 0.00590
O23 0.00115 -0.00609 -0.00163
O24 -0.00503 0.00084 0.00091
Sb1 0.02565 -0.01195 0.04638
Sb2 0.00295 -0.00166 0.00140
Sb3 0.01834 0.03492 -0.01454
Sb4 0.00776 -0.01293 -0.02570
Sb5 0.00234 0.01691 -0.02271
Lu1 -0.01527 -0.02154 -0.01543
Lu2 -0.00035 0.00336 0.00007
Lu3 0.01515 -0.01186 0.02274

B7 moved by -0.01500 0.00001 0.00002
B1 0.00337 -0.00223 -0.00194
B2 0.00270 -0.00305 -0.00711
B3 -0.00504 0.01212 0.00527
B4 -0.00728 -0.00047 0.00547
B5 -0.00970 0.00564 0.00082
B6 0.00391 -0.00635 0.00063
B7 0.66391 -0.20377 -0.18302
B8 -0.01541 -0.00787 0.00973
O1 -0.00785 0.00475 -0.00005
O2 0.02275 0.00974 -0.01257
O3 0.00576 -0.00664 -0.00266
O4 -0.29479 0.05817 0.20299
O5 -0.00496 -0.00118 0.00037
O6 0.00494 -0.00353 -0.00687
O7 0.00344 0.00138 -0.00401
O8 0.01254 -0.00853 -0.00354
O9 -0.00474 0.00291 -0.00104
O10 -0.01331 0.01122 0.01126
O11 -0.00686 0.00003 0.00265
O12 0.00767 -0.00299 -0.00308
O13 -0.01264 0.00476 0.00020
O14 0.00448 -0.00482 0.00062
O15 0.00157 0.00382 -0.00065
O16 0.00624 0.00165 -0.00554
O17 -0.23959 0.12956 -0.01862
O18 0.00609 -0.00231 0.00042
O19 -0.09763 -0.00127 -0.00531
O20 -0.00395 0.00254 0.00308
O21 0.00638 -0.01012 0.00222
O22 0.00759 0.00024 0.00313
O23 -0.00211 0.00622 0.00147
O24 0.00593 -0.00691 0.00448
Sb1 -0.02751 0.00479 -0.04576
Sb2 -0.00606 0.00330 -0.00140
Sb3 -0.01737 -0.02912 0.02039
Sb4 0.00313 0.01013 0.02021
Sb5 0.00449 -0.01318 0.01629
Lu1 0.01511 0.02518 0.01920
Lu2 -0.00208 -0.00335 -0.00401
Lu3 -0.01309 0.01952 -0.02370

B7 moved by 0.00460 0.01428 -0.00001
B1 -0.00152 0.00218 -0.00706
B2 0.00104 -0.00453 -0.00399
B3 -0.00113 0.00851 -0.00380
B4 0.00114 -0.00143 -0.00018
B5 -0.00366 0.00242 0.00010
B6 -0.00244 0.01225 0.00023
B7 -0.00141 -0.35036 0.13729
B8 -0.00311 -0.01010 0.00450
O1 -0.00429 -0.00803 -0.00405
O2 0.01677 0.00902 -0.00774
O3 0.00373 -0.00292 -0.00266
O4 0.04095 0.08041 -0.01515
O5 0.00009 -0.00587 0.00513
O6 -0.00195 -0.00422 0.00096
O7 0.00035 0.00288 0.00103
O8 0.00493 -0.00473 0.00204
O9 0.00244 0.00261 0.00473
O10 -0.00177 0.00690 0.00885
O11 -0.00013 -0.00304 0.00697
O12 0.00068 -0.00079 0.00057
O13 -0.00930 0.00354 -0.00447
O14 -0.00004 -0.00600 0.00598
O15 0.00327 0.00029 0.00121
O16 0.00078 0.00391 -0.00093
O17 -0.05916 0.12732 -0.00832
O18 0.00042 0.00133 0.00120
O19 0.00836 0.10866 -0.09142
O20 -0.00020 -0.00491 0.00065
O21 0.00350 -0.00312 -0.00198
O22 -0.00248 0.00157 0.00214
O23 -0.00190 -0.00869 0.00070
O24 0.00283 -0.00558 0.00353
Sb1 -0.01448 0.00300 -0.02437
Sb2 0.00247 0.00016 -0.00113
Sb3 0.00689 0.00536 -0.00716
Sb4 -0.00018 0.00614 0.01284
Sb5 0.03781 0.02234 -0.03020
Lu1 -0.00971 0.00457 0.01625
Lu2 -0.00007 0.00447 0.00018
Lu3 -0.01953 0.00448 -0.00246

B7 moved by -0.00460 -0.01428 0.00001
B1 0.00373 -0.00538 0.00400
B2 -0.00090 0.00789 0.00089
B3 0.00033 -0.00406 0.00372
B4 -0.00020 -0.00061 0.00118
B5 0.00178 -0.00600 0.00269
B6 0.00251 -0.01604 0.00367
B7 0.00691 0.34552 -0.13756
B8 0.00115 0.00229 -0.00409
O1 -0.00044 0.01107 -0.00041
O2 -0.00507 0.00485 -0.00802
O3 0.00204 0.00160 -0.00258
O4 -0.04034 -0.07605 0.01061
O5 0.00105 0.00226 -0.00497
O6 -0.00390 -0.00681 -0.00027
O7 0.00180 0.00137 0.00050
O8 -0.00266 0.00262 0.00566
O9 -0.00188 -0.00603 -0.00566
O10 -0.00141 -0.00418 -0.00231
O11 -0.00477 0.00552 -0.00402
O12 0.00263 -0.00324 -0.00080
O13 -0.00777 -0.00132 -0.00158
O14 0.00416 0.00335 -0.00326
O15 0.00279 0.00639 -0.00343
O16 0.00261 -0.00368 -0.00135
O17 0.05656 -0.12045 0.01172
O18 0.00183 -0.00484 0.00431
O19 -0.02490 -0.11410 0.09238
O20 -0.00042 0.00759 0.00069
O21 -0.00344 0.00392 0.00127
O22 -0.00319 -0.00372 0.00682
O23 0.00111 0.00878 -0.00088
O24 -0.00199 -0.00049 0.00186
Sb1 0.01243 -0.00956 0.02445
Sb2 -0.00544 0.00137 0.00109
Sb3 -0.00607 0.00071 0.01312
Sb4 0.01132 -0.00900 -0.01856
Sb5 -0.03036 -0.01893 0.02347
Lu1 0.00924 -0.00103 -0.01211
Lu2 -0.00248 -0.00435 -0.00418
Lu3 0.02165 0.00275 0.00194

B7 moved by 0.00449 0.00336 0.01391
B1 0.00593 -0.00701 0.00906
B2 0.00008 0.00513 0.01503
B3 -0.00218 -0.00255 0.01185
B4 -0.00404 -0.00100 0.00583
B5 0.00005 -0.00252 0.00014
B6 0.00020 -0.00255 -0.01216
B7 0.01117 0.04181 -0.53411
B8 -0.00083 -0.00263 -0.00683
O1 -0.00540 -0.00387 0.00580
O2 0.00428 0.00540 -0.00514
O3 0.00198 0.00108 -0.00153
O4 -0.11041 0.05741 0.19487
O5 -0.00315 0.00317 -0.00708
O6 0.00196 -0.00032 -0.00633
O7 0.00242 0.00144 -0.00297
O8 0.00152 0.00114 0.00185
O9 -0.00287 -0.00520 -0.01077
O10 -0.00511 -0.00072 -0.00912
O11 -0.00554 0.00560 -0.00893
O12 0.00442 -0.00226 -0.00425
O13 -0.00926 -0.00117 -0.01129
O14 0.00840 0.00536 -0.00842
O15 0.00164 0.00851 -0.00640
O16 0.00565 -0.00347 -0.00458
O17 0.06262 -0.01732 0.08567
O18 0.00397 -0.00320 0.00677
O19 0.04080 -0.05502 0.20579
O20 -0.00003 0.01150 0.00815
O21 -0.00091 -0.00041 0.00491
O22 -0.00446 -0.00128 0.01054
O23 -0.00099 0.00267 0.00599
O24 0.00125 -0.00233 0.00531
Sb1 0.02444 -0.02323 0.02162
Sb2 -0.00123 0.00305 0.00338
Sb3 -0.01030 -0.01983 0.01027
Sb4 -0.00352 0.00590 -0.00908
Sb5 -0.04440 -0.02308 0.01353
Lu1 -0.00321 0.03152 0.02492
Lu2 0.00393 -0.00196 -0.00202
Lu3 0.03116 -0.00779 -0.00024

B7 moved by -0.00449 -0.00336 -0.01391
B1 -0.00372 0.00386 -0.01219
B2 0.00000 -0.00176 -0.01803
B3 0.00141 0.00703 -0.01205
B4 0.00496 -0.00102 -0.00486
B5 -0.00192 -0.00107 0.00266
B6 -0.00014 -0.00124 0.01627
B7 0.00839 -0.05781 0.53910
B8 -0.00115 -0.00517 0.00726
O1 0.00073 0.00701 -0.01014
O2 0.00735 0.00846 -0.01061
O3 0.00379 -0.00241 -0.00366
O4 0.09975 -0.05227 -0.19349
O5 0.00436 -0.00678 0.00732
O6 -0.00790 -0.01086 0.00711
O7 -0.00024 0.00284 0.00447
O8 0.00073 -0.00328 0.00586
O9 0.00351 0.00174 0.00991
O10 0.00185 0.00348 0.01560
O11 0.00067 -0.00313 0.01185
O12 -0.00107 -0.00178 0.00405
O13 -0.00780 0.00353 0.00514
O14 -0.00431 -0.00808 0.01124
O15 0.00438 -0.00187 0.00419
O16 -0.00228 0.00373 0.00229
O17 -0.06920 0.02432 -0.08411
O18 -0.00170 -0.00033 -0.00130
O19 -0.05587 0.05921 -0.21442
O20 -0.00052 -0.00880 -0.00693
O21 0.00094 0.00113 -0.00564
O22 -0.00116 -0.00083 -0.00163
O23 0.00006 -0.00264 -0.00619
O24 -0.00041 -0.00374 0.00005
Sb1 -0.02625 0.01604 -0.02162
Sb2 -0.00181 -0.00146 -0.00347
Sb3 0.01134 0.02598 -0.00468
Sb4 0.01470 -0.00885 0.00359
Sb5 0.05169 0.02677 -0.01983
Lu1 0.00267 -0.02742 -0.02094
Lu2 -0.00646 0.00198 -0.00183
Lu3 -0.02938 0.01546 -0.00033

B8 moved by 0.01500 -0.00001 -0.00002
B1 0.00446 -0.00258 -0.00681
B2 0.00194 -0.00128 -0.00893
B3 -0.00079 0.00585 -0.00202
B4 -0.00580 0.00045 -0.00039
B5 -0.00327 0.00132 0.00369
B6 0.00096 -0.00466 0.00124
B7 0.02010 -0.00885 -0.00754
B8 -0.39296 -0.01144 0.26994
O1 -0.00353 0.00348 -0.00270
O2 0.12265 0.06573 -0.09093
O3 0.00298 -0.00295 -0.00447
O4 -0.01124 0.00452 -0.00184
O5 0.00063 -0.00511 0.00296
O6 -0.00094 -0.00525 0.00054
O7 0.00475 0.00357 0.00715
O8 0.00353 -0.00348 0.00675
O9 -0.00242 0.00069 0.00456
O10 -0.00671 0.00723 0.00922
O11 -0.00515 0.00144 0.00050
O12 0.00321 -0.00332 0.00080
O13 -0.01214 0.00169 0.00008
O14 0.00612 -0.00503 0.00370
O15 0.00117 0.00425 0.00349
O16 0.00372 -0.00006 -0.00223
O17 -0.01578 0.00610 -0.00140
O18 0.07456 0.00568 -0.00731
O19 -0.01364 -0.00277 0.00337
O20 -0.00340 0.00497 0.00114
O21 0.00297 -0.00111 -0.00199
O22 0.15991 -0.07229 -0.14101
O23 -0.00306 0.00386 -0.00305
O24 0.00331 -0.00327 -0.00029
Sb1 0.03417 0.00829 -0.02261
Sb2 -0.00322 -0.00612 -0.00011
Sb3 -0.00743 -0.00364 0.01384
Sb4 0.00757 -0.00050 -0.00071
Sb5 0.00924 -0.00270 0.00166
Lu1 0.00296 0.00400 0.00222
Lu2 0.00071 -0.02186 -0.00928
Lu3 0.01988 0.03515 -0.02123

B8 moved by -0.01500 0.00001 0.00002
B1 -0.00232 -0.00055 0.00372
B2 -0.00180 0.00456 0.00585
B3 -0.00002 -0.00135 0.00191
B4 0.00674 -0.00246 0.00135
B5 0.00130 -0.00492 -0.00081
B6 -0.00085 0.00076 0.00301
B7 -0.00874 0.00494 -0.00192
B8 0.39019 0.01410 -0.26553
O1 -0.00115 -0.00021 -0.00177
O2 -0.11166 -0.05541 0.08028
O3 0.00286 0.00183 -0.00075
O4 0.00840 0.00008 0.00032
O5 0.00046 0.00153 -0.00274
O6 -0.00486 -0.00573 0.00018
O7 -0.00263 0.00063 -0.00573
O8 -0.00125 0.00132 0.00097
O9 0.00301 -0.00407 -0.00548
O10 0.00342 -0.00447 -0.00274
O11 0.00030 0.00097 0.00265
O12 0.00023 -0.00075 -0.00098
O13 -0.00492 0.00057 -0.00620
O14 -0.00208 0.00233 -0.00095
O15 0.00489 0.00234 -0.00573
O16 -0.00033 0.00035 -0.00001
O17 0.00996 0.00106 0.00397
O18 -0.07262 -0.01188 0.01282
O19 -0.00186 -0.00427 0.00408
O20 0.00289 -0.00239 0.00003
O21 -0.00290 0.00181 0.00126
O22 -0.16392 0.06585 0.14115
O23 0.00218 -0.00376 0.00289
O24 -0.00247 -0.00276 0.00564
Sb1 -0.03599 -0.01528 0.02333
Sb2 0.00030 0.00747 -0.00029
Sb3 0.00815 0.00942 -0.00809
Sb4 0.00346 -0.00244 -0.00497
Sb5 -0.00189 0.00631 -0.00800
Lu1 -0.00316 -0.00021 0.00170
Lu2 -0.00323 0.02203 0.00535
Lu3 -0.01804 -0.02737 0.02022

B8 moved by 0.00460 0.01428 -0.00001
B1 -0.00576 0.00499 -0.00908
B2 -0.00025 -0.00306 -0.00430
B3 0.00040 0.01050 -0.00581
B4 0.00241 -0.01240 0.01054
B5 0.00461 0.01481 -0.00778
B6 -0.00203 0.00870 0.00081
B7 0.01383 -0.01150 -0.00363
B8 -0.13068 -0.66523 0.06070
O1 0.00327 -0.00249 -0.00102
O2 0.09752 0.16574 -0.13110
O3 -0.00357 -0.01892 -0.00106
O4 -0.00755 0.00994 -0.00050
O5 0.00419 -0.01339 0.00671
O6 -0.00478 -0.00966 0.00299
O7 -0.00299 0.00793 -0.00258
O8 0.00282 -0.00507 0.00890
O9 0.00078 0.00426 0.00004
O10 -0.00649 0.00944 0.00862
O11 0.00282 -0.00962 -0.00250
O12 -0.00740 0.00339 -0.01348
O13 -0.00725 0.00127 -0.00314
O14 0.00192 -0.00634 0.00998
O15 0.00474 0.00078 0.00077
O16 0.00230 0.00536 -0.00473
O17 -0.01755 0.00895 -0.00545
O18 0.04413 0.32826 0.00480
O19 -0.00644 0.00196 -0.00092
O20 0.00041 -0.00246 -0.00065
O21 -0.00585 -0.00843 0.00193
O22 -0.01475 0.11593 0.07015
O23 0.00219 -0.00789 -0.00096
O24 -0.00286 -0.01328 0.00500
Sb1 0.04448 0.01681 -0.01993
Sb2 -0.01579 0.04128 0.06065
Sb3 -0.02083 0.01271 -0.00723
Sb4 0.00711 0.00030 -0.00117
Sb5 -0.00766 -0.00073 -0.00483
Lu1 0.00756 0.00061 0.00641
Lu2 -0.00684 0.01793 0.00991
Lu3 0.02983 -0.00140 -0.03704

B8 moved by -0.00460 -0.01428 0.00001
B1 0.00789 -0.00809 0.00592
B2 0.00040 0.00630 0.00129
B3 -0.00118 -0.00601 0.00569
B4 -0.00143 0.01028 -0.00945
B5 -0.00655 -0.01846 0.01064
B6 0.00214 -0.01256 0.00337
B7 -0.00262 0.00758 -0.00566
B8 0.13507 0.62201 -0.07887
O1 -0.00790 0.00575 -0.00339
O2 -0.09252 -0.15810 0.12883
O3 0.00943 0.01789 -0.00410
O4 0.00488 -0.00522 -0.00097
O5 -0.00306 0.00973 -0.00647
O6 -0.00111 -0.00142 -0.00226
O7 0.00509 -0.00367 0.00401
O8 -0.00056 0.00293 -0.00117
O9 -0.00019 -0.00760 -0.00097
O10 0.00328 -0.00669 -0.00214
O11 -0.00774 0.01196 0.00543
O12 0.01076 -0.00739 0.01315
O13 -0.00977 0.00095 -0.00303
O14 0.00223 0.00367 -0.00718
O15 0.00132 0.00581 -0.00297
O16 0.00109 -0.00510 0.00244
O17 0.01182 -0.00194 0.00808
O18 -0.04152 -0.29282 0.00408
O19 -0.00906 -0.00893 0.00828
O20 -0.00100 0.00512 0.00183
O21 0.00579 0.00910 -0.00266
O22 0.00897 -0.11593 -0.06001
O23 -0.00313 0.00794 0.00081
O24 0.00378 0.00729 0.00049
Sb1 -0.04688 -0.02367 0.02068
Sb2 0.01243 -0.03908 -0.06026
Sb3 0.02180 -0.00666 0.01290
Sb4 0.00376 -0.00316 -0.00454
Sb5 0.01503 0.00422 -0.00131
Lu1 -0.00771 0.00306 -0.00254
Lu2 0.00457 -0.01765 -0.01389
Lu3 -0.02755 0.00855 0.03592

B8 moved by 0.00449 0.00336 0.01391
B1 -0.00232 -0.00162 0.00736
B2 -0.00187 0.00359 0.01039
B3 -0.00089 0.00023 0.00708
B4 0.00455 -0.00528 0.01249
B5 0.00393 0.00159 -0.00753
B6 -0.00100 0.00220 -0.00165
B7 0.00200 0.00125 -0.01095
B8 0.12202 -0.16557 -0.52341
O1 0.00018 -0.00138 0.00112
O2 -0.02977 -0.04384 0.13920
O3 -0.00165 -0.00211 0.00118
O4 -0.00085 0.00333 0.00579
O5 0.00113 0.00375 -0.00490
O6 -0.00248 -0.00331 -0.00275
O7 -0.00273 0.00204 -0.00915
O8 0.00036 -0.00018 -0.00010
O9 0.00312 -0.00301 -0.00811
O10 0.00223 -0.00636 -0.00376
O11 -0.00324 0.00103 -0.00444
O12 -0.00217 -0.00064 -0.00728
O13 -0.00317 -0.00024 -0.01052
O14 0.00128 0.00357 -0.00221
O15 0.00594 0.00122 -0.00862
O16 -0.00015 0.00006 -0.00510
O17 0.00465 0.00103 0.00908
O18 0.01787 0.09034 0.08010
O19 -0.00594 -0.00520 0.00701
O20 -0.00051 0.00189 0.00248
O21 -0.00269 -0.00099 0.00381
O22 -0.08662 0.11432 0.25456
O23 0.00308 -0.00517 0.00712
O24 -0.00470 -0.00935 0.00825
Sb1 -0.02862 -0.00357 0.01312
Sb2 -0.00552 0.03089 0.02189
Sb3 0.01619 -0.01098 0.00347
Sb4 0.00754 0.00179 -0.00190
Sb5 0.00958 -0.00337 0.00042
Lu1 0.00180 0.00285 0.00442
Lu2 -0.00602 0.03542 0.01473
Lu3 -0.01453 -0.03022 -0.00267

B8 moved by -0.00449 -0.00336 -0.01391
B1 0.00448 -0.00150 -0.01050
B2 0.00204 -0.00036 -0.01349
B3 0.00011 0.00423 -0.00722
B4 -0.00365 0.00327 -0.01153
B5 -0.00584 -0.00527 0.01044
B6 0.00111 -0.00610 0.00591
B7 0.00927 -0.00520 0.00163
B8 -0.13307 0.16850 0.53603
O1 -0.00483 0.00466 -0.00556
O2 0.03726 0.05362 -0.15227
O3 0.00748 0.00098 -0.00638
O4 -0.00186 0.00132 -0.00724
O5 -0.00009 -0.00736 0.00512
O6 -0.00337 -0.00768 0.00348
O7 0.00487 0.00226 0.01072
O8 0.00192 -0.00194 0.00776
O9 -0.00258 -0.00035 0.00720
O10 -0.00549 0.00915 0.01029
O11 -0.00164 0.00137 0.00756
O12 0.00562 -0.00350 0.00708
O13 -0.01386 0.00245 0.00436
O14 0.00278 -0.00627 0.00495
O15 0.00010 0.00538 0.00641
O16 0.00360 0.00021 0.00283
O17 -0.01043 0.00599 -0.00648
O18 -0.01612 -0.09227 -0.07550
O19 -0.00948 -0.00177 0.00036
O20 -0.00001 0.00070 -0.00131
O21 0.00275 0.00176 -0.00454
O22 0.09457 -0.12479 -0.25996
O23 -0.00403 0.00531 -0.00726
O24 0.00558 0.00339 -0.00290
Sb1 0.02649 -0.00324 -0.01270
Sb2 0.00211 -0.02895 -0.02223
Sb3 -0.01512 0.01671 0.00216
Sb4 0.00336 -0.00471 -0.00370
Sb5 -0.00233 0.00698 -0.00664
Lu1 -0.00195 0.00086 -0.00061
Lu2 0.00382 -0.03547 -0.01864
Lu3 0.01645 0.03760 0.00236

O1 moved by 0.01500 -0.00001 -0.00002
B1 0.00602 -0.00312 -0.00241
B2 0.00258 -0.00113 -0.00226
B3 -0.00266 0.00317 0.00596
B4 -0.00195 0.00457 -0.00332
B5 -0.01369 0.00867 0.00486
B6 0.09126 -0.04877 0.04111
B7 0.01112 -0.00579 -0.00877
B8 -0.00216 0.00244 0.00177
O1 -0.13299 0.04775 -0.02315
O2 0.00542 0.00414 -0.00809
O3 0.01122 0.00134 -0.00896
O4 0.00002 0.00981 0.00298
O5 -0.00197 0.00400 0.00180
O6 0.00092 -0.01155 -0.00669
O7 0.00480 -0.00090 0.00063
O8 0.00248 -0.00337 0.00199
O9 -0.00415 -0.00034 -0.00433
O10 -0.00845 0.00387 0.00329
O11 -0.00607 0.00668 0.00432
O12 0.03922 -0.00657 0.00750
O13 -0.00894 0.00256 -0.00313
O14 0.00469 -0.00036 -0.00092
O15 -0.00037 0.00315 0.00067
O16 0.00229 -0.00299 0.00055
O17 -0.00572 0.00438 0.00114
O18 0.00493 -0.00529 -0.00306
O19 -0.01048 -0.00271 0.00811
O20 -0.02748 0.00515 -0.00376
O21 0.02469 -0.00697 0.00893
O22 -0.00023 -0.00342 0.00291
O23 -0.01443 -0.02566 0.00816
O24 0.00332 -0.00625 0.00437
Sb1 0.00056 -0.00470 -0.00021
Sb2 -0.03171 -0.00177 -0.00302
Sb3 0.00354 0.00699 0.00907
Sb4 0.00559 -0.00008 -0.00344
Sb5 0.01027 0.00422 -0.00096
Lu1 0.04366 0.01683 -0.02520
Lu2 -0.00157 -0.00025 -0.00619
Lu3 -0.00355 0.00224 -0.00223

O1 moved by -0.01500 0.00001 0.00002
B1 -0.00383 -0.00006 -0.00067
B2 -0.00246 0.00449 -0.00084
B3 0.00187 0.00127 -0.00609
B4 0.00294 -0.00646 0.00413
B5 0.01180 -0.01236 -0.00197
B6 -0.08889 0.04277 -0.03481
B7 0.00001 0.00183 -0.00040
B8 0.00021 -0.01007 -0.00138
O1 0.12954 -0.03954 0.01230
O2 0.00609 0.00962 -0.00767
O3 -0.00538 -0.00255 0.00370
O4 -0.00267 -0.00529 -0.00458
O5 0.00307 -0.00758 -0.00162
O6 -0.00676 0.00061 0.00744
O7 -0.00262 0.00499 0.00099
O8 -0.00024 0.00125 0.00568
O9 0.00482 -0.00306 0.00348
O10 0.00525 -0.00120 0.00314
O11 0.00112 -0.00416 -0.00116
O12 -0.03548 0.00240 -0.00753
O13 -0.00817 -0.00038 -0.00296
O14 -0.00061 -0.00230 0.00368
O15 0.00648 0.00349 -0.00287
O16 0.00106 0.00323 -0.00270
O17 -0.00003 0.00263 0.00152
O18 -0.00259 0.00161 0.00848
O19 -0.00496 -0.00424 -0.00076
O20 0.02678 -0.00280 0.00595
O21 -0.02510 0.00778 -0.00989
O22 -0.00539 0.00123 0.00606
O23 0.01404 0.02515 -0.00815
O24 -0.00247 0.00027 0.00096
Sb1 -0.00259 -0.00194 0.00044
Sb2 0.02834 0.00330 0.00282
Sb3 -0.00267 -0.00084 -0.00307
Sb4 0.00555 -0.00276 -0.00221
Sb5 -0.00281 -0.00102 -0.00558
Lu1 -0.04755 -0.01500 0.03230
Lu2 -0.00112 0.00050 0.00213
Lu3 0.00544 0.00518 0.00171

O1 moved by 0.00460 0.01428 -0.00001
B1 -0.00126 0.00382 -0.00583
B2 0.00035 -0.00064 0.00620
B3 -0.00011 0.00325 -0.00177
B4 0.00099 -0.00451 0.00439
B5 -0.00209 0.00210 0.00130
B6 -0.01354 0.27086 -0.19340
B7 0.00435 -0.01167 -0.00843
B8 0.00042 -0.00669 -0.00190
O1 0.00343 -0.37001 0.29952
O2 0.00331 0.00762 -0.00742
O3 0.00439 -0.00191 -0.00104
O4 0.00473 0.01340 0.00173
O5 0.00576 0.00471 0.00998
O6 -0.00644 -0.00888 0.00349
O7 0.00010 0.00707 -0.00191
O8 0.00037 -0.00145 0.00464
O9 -0.00153 -0.00162 -0.00598
O10 -0.00599 0.01717 -0.01044
O11 0.00145 -0.00328 0.00178
O12 0.01562 0.00062 -0.00290
O13 -0.00780 0.00551 -0.00960
O14 0.00091 -0.00314 0.00272
O15 0.00022 0.00034 0.00005
O16 0.00314 0.00160 -0.00366
O17 -0.00367 0.00773 0.00237
O18 0.00117 -0.00020 0.00277
O19 -0.00789 -0.00155 0.00920
O20 -0.00770 -0.01265 -0.03752
O21 0.00664 -0.00647 0.00442
O22 -0.00425 0.00357 0.00424
O23 -0.03807 0.07099 -0.02653
O24 -0.00032 -0.00499 0.00408
Sb1 0.00079 -0.01169 -0.00066
Sb2 -0.00291 0.00699 -0.00338
Sb3 0.00562 -0.01441 -0.01637
Sb4 0.00302 -0.00481 -0.00146
Sb5 0.00604 0.01624 -0.01072
Lu1 0.02603 0.02581 -0.01982
Lu2 0.00668 -0.00418 0.00930
Lu3 -0.00194 0.00534 -0.00143

O1 moved by -0.00460 -0.01428 0.00001
B1 0.00343 -0.00691 0.00269
B2 -0.00019 0.00386 -0.00928
B3 -0.00067 0.00121 0.00168
B4 -0.00005 0.00244 -0.00336
B5 0.00022 -0.00562 0.00148
B6 0.00825 -0.26374 0.18111
B7 0.00689 0.00785 -0.00076
B8 -0.00236 -0.00116 0.00221
O1 0.00027 0.36184 -0.28868
O2 0.00821 0.00623 -0.00834
O3 0.00142 0.00059 -0.00419
O4 -0.00753 -0.00886 -0.00321
O5 -0.00450 -0.00819 -0.00959
O6 0.00061 -0.00223 -0.00281
O7 0.00204 -0.00276 0.00340
O8 0.00188 -0.00070 0.00303
O9 0.00213 -0.00174 0.00505
O10 0.00283 -0.01481 0.01724
O11 -0.00637 0.00568 0.00127
O12 -0.01247 -0.00470 0.00260
O13 -0.00928 -0.00328 0.00348
O14 0.00321 0.00048 0.00002
O15 0.00584 0.00626 -0.00224
O16 0.00026 -0.00133 0.00137
O17 -0.00208 -0.00078 0.00031
O18 0.00111 -0.00330 0.00278
O19 -0.00765 -0.00550 -0.00197
O20 0.00698 0.01475 0.03910
O21 -0.00652 0.00722 -0.00511
O22 -0.00146 -0.00561 0.00474
O23 0.03600 -0.06936 0.02556
O24 0.00117 -0.00107 0.00133
Sb1 -0.00292 0.00508 0.00088
Sb2 -0.00008 -0.00543 0.00325
Sb3 -0.00462 0.02038 0.02190
Sb4 0.00798 0.00194 -0.00415
Sb5 0.00124 -0.01286 0.00444
Lu1 -0.02800 -0.02228 0.02501
Lu2 -0.00912 0.00435 -0.01310
Lu3 0.00391 0.00201 0.00085

O1 moved by 0.00449 0.00336 0.01391
B1 -0.00242 -0.00034 -0.01089
B2 -0.00117 0.00637 -0.00851
B3 0.00061 0.00157 -0.00648
B4 0.00350 0.00530 -0.00930
B5 -0.00645 0.00192 0.00468
B6 0.04904 -0.13939 0.23578
B7 0.00458 -0.00627 0.00234
B8 -0.00135 -0.00182 0.00321
O1 -0.04864 0.21072 -0.33949
O2 0.00620 0.00612 -0.00979
O3 0.00660 0.00113 -0.00844
O4 0.00053 0.00143 -0.00617
O5 0.00346 0.00767 0.00810
O6 -0.00688 0.00016 0.00530
O7 0.00229 -0.00279 0.00510
O8 0.00080 0.00038 0.00597
O9 0.00032 -0.00455 0.00734
O10 -0.00146 -0.00969 0.00921
O11 0.00184 0.00291 0.01112
O12 0.01154 -0.00659 0.01014
O13 -0.00795 -0.00435 0.00288
O14 -0.00140 -0.00231 0.00457
O15 0.00474 0.00418 0.00413
O16 -0.00111 0.00119 0.00607
O17 -0.00406 0.00428 -0.00203
O18 0.00194 -0.00357 -0.00430
O19 -0.00377 0.00239 0.00366
O20 -0.00521 -0.03452 0.08720
O21 0.01160 -0.00215 -0.00129
O22 -0.00204 -0.00296 0.00299
O23 -0.00138 -0.01786 -0.01845
O24 0.00122 -0.00306 0.00170
Sb1 -0.00155 -0.00113 0.00345
Sb2 -0.01715 -0.00438 0.00659
Sb3 0.00252 -0.00137 0.01060
Sb4 0.01047 0.00105 -0.00513
Sb5 0.01004 -0.01954 -0.02225
Lu1 -0.00647 -0.00071 0.02063
Lu2 -0.01030 0.00952 -0.00710
Lu3 -0.00308 0.00104 -0.00311

O1 moved by -0.00449 -0.00336 -0.01391
B1 0.00462 -0.00279 0.00778
B2 0.00131 -0.00307 0.00550
B3 -0.00141 0.00288 0.00641
B4 -0.00260 -0.00728 0.01028
B5 0.00455 -0.00547 -0.00190
B6 -0.04933 0.14731 -0.23734
B7 0.00664 0.00230 -0.01172
B8 -0.00061 -0.00595 -0.00287
O1 0.04393 -0.22003 0.34253
O2 0.00533 0.00769 -0.00599
O3 -0.00084 -0.00241 0.00318
O4 -0.00315 0.00329 0.00469
O5 -0.00225 -0.01097 -0.00781
O6 0.00098 -0.01118 -0.00460
O7 -0.00012 0.00702 -0.00361
O8 0.00146 -0.00251 0.00169
O9 0.00021 0.00110 -0.00818
O10 -0.00179 0.01221 -0.00272
O11 -0.00681 -0.00050 -0.00814
O12 -0.00788 0.00248 -0.01026
O13 -0.00912 0.00663 -0.00903
O14 0.00555 -0.00034 -0.00184
O15 0.00129 0.00243 -0.00634
O16 0.00452 -0.00094 -0.00835
O17 -0.00171 0.00275 0.00474
O18 0.00034 0.00002 0.00971
O19 -0.01179 -0.00948 0.00369
O20 0.00500 0.03861 -0.08833
O21 -0.01159 0.00288 0.00063
O22 -0.00361 0.00084 0.00603
O23 0.00067 0.01733 0.01871
O24 -0.00034 -0.00301 0.00374
Sb1 -0.00054 -0.00551 -0.00316
Sb2 0.01392 0.00590 -0.00654
Sb3 -0.00155 0.00734 -0.00467
Sb4 0.00047 -0.00394 -0.00052
Sb5 -0.00279 0.02319 0.01598
Lu1 0.00614 0.00433 -0.01693
Lu2 0.00789 -0.00948 0.00309
Lu3 0.00503 0.00636 0.00247

O2 moved by 0.01500 -0.00001 -0.00002
B1 -0.00014 -0.00105 -0.00126
B2 -0.00198 0.00768 0.01325
B3 0.00213 -0.00227 -0.00076
B4 0.00544 -0.00262 -0.00076
B5 0.00267 -0.00413 -0.00013
B6 -0.00151 0.00233 0.00267
B7 -0.01129 0.01488 -0.00492
B8 0.11669 0.05973 -0.09133
O1 -0.00263 -0.00084 -0.00104
O2 -0.26459 -0.13442 0.19917
O3 0.00175 0.00609 0.00106
O4 0.00755 0.00202 -0.00576
O5 0.03460 -0.00716 0.00300
O6 -0.00686 -0.00863 0.00155
O7 0.00084 0.00562 0.00201
O8 -0.00495 0.00095 0.00444
O9 0.00458 -0.00766 -0.00698
O10 0.00428 -0.01639 -0.00811
O11 0.00052 0.00263 0.00275
O12 0.00152 0.00005 0.00026
O13 -0.00608 -0.00007 -0.01018
O14 0.00036 0.00095 -0.00018
O15 0.00441 0.00155 -0.00326
O16 -0.00141 -0.00080 0.00053
O17 0.03516 -0.00390 0.01881
O18 -0.01138 0.03803 -0.01165
O19 -0.00523 -0.00918 0.00735
O20 0.00111 0.00003 -0.00056
O21 -0.00073 0.00195 0.00050
O22 0.01687 0.00963 -0.05427
O23 0.00110 -0.00354 -0.00205
O24 -0.00318 -0.00245 0.00362
Sb1 0.09306 0.02971 -0.05136
Sb2 0.00483 -0.00923 -0.00808
Sb3 -0.01317 0.01743 0.00202
Sb4 0.00935 -0.00373 -0.00732
Sb5 0.00872 0.00346 -0.00378
Lu1 -0.00733 0.00611 0.00144
Lu2 -0.00540 0.01086 0.00388
Lu3 -0.00966 -0.00362 0.00540

O2 moved by -0.01500 0.00001 0.00002
B1 0.00232 -0.00204 -0.00193
B2 0.00212 -0.00443 -0.01645
B3 -0.00291 0.00678 0.00061
B4 -0.00448 0.00054 0.00179
B5 -0.00450 0.00051 0.00293
B6 0.00162 -0.00616 0.00153
B7 0.02266 -0.01901 -0.00438
B8 -0.11764 -0.06428 0.08694
O1 -0.00197 0.00410 -0.00339
O2 0.28704 0.14882 -0.21565
O3 0.00399 -0.00746 -0.00627
O4 -0.01036 0.00268 0.00426
O5 -0.03307 0.00333 -0.00270
O6 0.00090 -0.00244 -0.00085
O7 0.00128 -0.00128 -0.00046
O8 0.00723 -0.00310 0.00323
O9 -0.00402 0.00434 0.00616
O10 -0.00769 0.01917 0.01483
O11 -0.00541 -0.00029 0.00031
O12 0.00181 -0.00408 -0.00055
O13 -0.01101 0.00232 0.00411
O14 0.00378 -0.00365 0.00298
O15 0.00164 0.00505 0.00110
O16 0.00482 0.00107 -0.00282
O17 -0.04218 0.01092 -0.01661
O18 0.01291 -0.04213 0.01733
O19 -0.01030 0.00231 -0.00007
O20 -0.00168 0.00261 0.00174
O21 0.00067 -0.00123 -0.00125
O22 -0.02311 -0.01165 0.06267
O23 -0.00205 0.00365 0.00188
O24 0.00410 -0.00353 0.00188
Sb1 -0.10461 -0.03997 0.05761
Sb2 -0.00799 0.01105 0.00825
Sb3 0.01410 -0.01125 0.00364
Sb4 0.00155 0.00089 0.00171
Sb5 -0.00152 0.00009 -0.00248
Lu1 0.00717 -0.00249 0.00240
Lu2 0.00304 -0.01087 -0.00788
Lu3 0.01178 0.01106 -0.00613

O2 moved by 0.00460 0.01428 -0.00001
B1 0.00321 -0.00579 0.00795
B2 -0.00221 0.00663 0.00571
B3 -0.00044 -0.00319 0.00480
B4 0.00077 0.00210 -0.00319
B5 -0.00238 -0.01115 0.00299
B6 0.00007 -0.00506 0.00243
B7 -0.00228 0.00623 -0.00616
B8 0.09624 0.16146 -0.13764
O1 -0.00503 0.00242 -0.00219
O2 -0.21572 -0.25474 0.25373
O3 0.00690 0.00994 -0.00296
O4 0.00243 -0.00131 0.00017
O5 0.01589 0.00752 -0.00504
O6 -0.00415 -0.00529 -0.00179
O7 0.00198 -0.00071 -0.00060
O8 -0.00226 0.00074 -0.00027
O9 0.00295 -0.00562 -0.00523
O10 -0.00284 -0.01818 0.00094
O11 -0.00431 0.00787 0.00186
O12 0.00478 -0.00242 0.00368
O13 -0.00675 -0.00117 -0.00735
O14 0.00155 0.00307 -0.00458
O15 0.00409 0.00360 -0.00595
O16 -0.00011 -0.00221 0.00069
O17 0.01050 -0.00657 0.01253
O18 0.02956 0.09063 -0.04226
O19 -0.00637 -0.00729 0.00705
O20 -0.00027 0.00255 0.00062
O21 0.00254 0.00510 0.00007
O22 0.01181 -0.01586 -0.02869
O23 0.00002 0.00092 0.00118
O24 0.00096 0.00241 0.00578
Sb1 0.06072 0.03867 -0.04521
Sb2 0.00255 -0.02525 -0.02127
Sb3 -0.00007 0.00871 0.00005
Sb4 0.00636 -0.00058 -0.00448
Sb5 0.01018 0.00140 -0.00088
Lu1 -0.00551 0.00305 0.00062
Lu2 -0.00245 0.00867 0.00103
Lu3 -0.01286 -0.00131 0.01188

O2 moved by -0.00460 -0.01428 0.00001
B1 -0.00100 0.00261 -0.01095
B2 0.00239 -0.00335 -0.00869
B3 -0.00035 0.00762 -0.00492
B4 0.00013 -0.00408 0.00416
B5 0.00049 0.00756 -0.00015
B6 0.00004 0.00114 0.00178
B7 0.01346 -0.01006 -0.00314
B8 -0.09108 -0.16330 0.12407
O1 0.00038 0.00086 -0.00225
O2 0.22318 0.26107 -0.25606
O3 -0.00118 -0.01118 -0.00220
O4 -0.00507 0.00590 -0.00167
O5 -0.01487 -0.01101 0.00516
O6 -0.00162 -0.00575 0.00256
O7 0.00019 0.00493 0.00208
O8 0.00451 -0.00282 0.00797
O9 -0.00238 0.00218 0.00432
O10 -0.00020 0.02098 0.00543
O11 -0.00065 -0.00542 0.00119
O12 -0.00137 -0.00167 -0.00388
O13 -0.01035 0.00345 0.00121
O14 0.00256 -0.00573 0.00729
O15 0.00198 0.00302 0.00370
O16 0.00352 0.00245 -0.00298
O17 -0.01615 0.01368 -0.00981
O18 -0.02643 -0.09154 0.04603
O19 -0.00914 0.00028 0.00034
O20 -0.00030 0.00010 0.00056
O21 -0.00247 -0.00433 -0.00079
O22 -0.01797 0.01328 0.03797
O23 -0.00092 -0.00077 -0.00131
O24 -0.00013 -0.00850 -0.00052
Sb1 -0.06632 -0.04616 0.04756
Sb2 -0.00563 0.02674 0.02100
Sb3 0.00093 -0.00289 0.00558
Sb4 0.00469 -0.00234 -0.00112
Sb5 -0.00284 0.00219 -0.00537
Lu1 0.00525 0.00069 0.00317
Lu2 0.00001 -0.00866 -0.00494
Lu3 0.01473 0.00883 -0.01236

O2 moved by 0.00449 0.00336 0.01391
B1 0.00136 0.00084 -0.01182
B2 0.00085 -0.00014 -0.00850
B3 -0.00032 0.00577 -0.00391
B4 -0.00085 -0.00187 -0.00317
B5 -0.00350 -0.00446 0.00664
B6 0.00025 -0.00224 0.00330
B7 0.00420 0.00256 -0.00340
B8 -0.02954 -0.05024 0.14383
O1 -0.00323 0.00176 -0.00390
O2 0.08089 0.09810 -0.21844
O3 0.00709 -0.00261 -0.00809
O4 0.00016 0.00369 -0.00630
O5 0.00286 -0.01224 0.00734
O6 -0.00475 -0.00775 0.00184
O7 0.00199 0.00439 0.00555
O8 0.00121 -0.00361 0.01136
O9 -0.00122 -0.00030 0.00384
O10 -0.00445 0.00516 0.00769
O11 0.00012 -0.00144 0.00553
O12 0.00202 -0.00139 0.00004
O13 -0.00987 0.00148 0.00086
O14 0.00273 -0.00497 0.00575
O15 0.00084 0.00350 0.00496
O16 0.00195 0.00084 0.00107
O17 0.01639 0.00531 -0.00160
O18 -0.00598 -0.02079 -0.01435
O19 -0.00890 -0.00420 0.00339
O20 0.00003 0.00109 -0.00006
O21 -0.00125 -0.00048 -0.00257
O22 -0.05081 -0.01518 0.05155
O23 -0.00316 -0.00067 -0.00553
O24 0.00461 0.00389 0.00649
Sb1 -0.01317 -0.01232 0.02738
Sb2 -0.00497 -0.00022 0.00974
Sb3 0.00205 0.00553 0.01328
Sb4 0.00191 -0.00364 -0.01022
Sb5 0.00140 0.00411 -0.00706
Lu1 0.00111 0.00176 0.00347
Lu2 0.00270 -0.01253 -0.01013
Lu3 0.00725 0.01353 -0.00583

O2 moved by -0.00449 -0.00336 -0.01391
B1 0.00080 -0.00398 0.00872
B2 -0.00070 0.00342 0.00550
B3 -0.00048 -0.00126 0.00383
B4 0.00173 -0.00017 0.00417
B5 0.00166 0.00088 -0.00391
B6 -0.00016 -0.00164 0.00089
B7 0.00697 -0.00646 -0.00586
B8 0.03158 0.04675 -0.14564
O1 -0.00141 0.00150 -0.00053
O2 -0.07458 -0.08821 0.20509
O3 -0.00128 0.00136 0.00284
O4 -0.00281 0.00099 0.00480
O5 -0.00164 0.00862 -0.00709
O6 -0.00109 -0.00330 -0.00113
O7 0.00016 -0.00014 -0.00408
O8 0.00105 0.00138 -0.00347
O9 0.00181 -0.00310 -0.00476
O10 0.00118 -0.00257 -0.00119
O11 -0.00503 0.00386 -0.00247
O12 0.00136 -0.00262 -0.00028
O13 -0.00721 0.00076 -0.00704
O14 0.00140 0.00228 -0.00299
O15 0.00522 0.00310 -0.00718
O16 0.00146 -0.00057 -0.00334
O17 -0.02236 0.00169 0.00428
O18 0.00809 0.01674 0.02029
O19 -0.00659 -0.00280 0.00398
O20 -0.00060 0.00156 0.00124
O21 0.00124 0.00121 0.00186
O22 0.04613 0.01332 -0.04317
O23 0.00222 0.00076 0.00535
O24 -0.00379 -0.01007 -0.00116
Sb1 0.01163 0.00596 -0.02748
Sb2 0.00182 0.00175 -0.00965
Sb3 -0.00104 0.00037 -0.00758
Sb4 0.00914 0.00076 0.00456
Sb5 0.00589 -0.00056 0.00079
Lu1 -0.00135 0.00193 0.00036
Lu2 -0.00515 0.01266 0.00626
Lu3 -0.00527 -0.00617 0.00520

O3 moved by 0.01500 -0.00001 -0.00002
B1 -0.00378 0.00023 0.00311
B2 -0.00216 0.00235 0.00485
B3 0.00123 0.00121 -0.00208
B4 0.00391 -0.00583 0.00443
B5 0.21785 -0.01952 -0.12232
B6 -0.00974 -0.00050 -0.00121
B7 0.00271 -0.00012 -0.00513
B8 -0.00091 -0.01078 -0.00312
O1 0.00598 0.00047 -0.00056
O2 0.00463 0.01155 -0.00411
O3 -0.34613 -0.01027 0.24677
O4 -0.00001 -0.00048 0.00020
O5 0.00553 -0.00528 -0.00411
O6 0.00045 -0.00337 0.00345
O7 -0.00030 0.00562 -0.00194
O8 -0.00120 0.00077 0.00309
O9 0.00286 -0.00359 -0.00256
O10 0.00726 0.00541 0.00034
O11 -0.00110 -0.00208 -0.00245
O12 -0.01553 -0.00765 0.00064
O13 -0.00810 0.00277 -0.00660
O14 -0.00049 -0.00195 0.00139
O15 0.00740 0.00187 -0.00804
O16 -0.00067 0.00215 -0.00470
O17 -0.00142 0.00251 0.00192
O18 -0.00596 0.00638 0.01082
O19 -0.00494 -0.00542 0.00279
O20 0.00257 -0.00028 0.00039
O21 0.06883 -0.04856 -0.04368
O22 -0.00433 0.00260 0.00801
O23 0.00324 0.00083 0.00157
O24 0.00422 0.01889 -0.05112
Sb1 0.00280 -0.00833 -0.00403
Sb2 0.06038 0.05440 -0.03502
Sb3 -0.00414 0.00034 0.00169
Sb4 0.02121 -0.00745 0.00438
Sb5 0.00217 0.00228 -0.00060
Lu1 -0.00974 0.00985 -0.01020
Lu2 -0.01224 -0.00643 0.00513
Lu3 0.00769 0.01541 0.00863

O3 moved by -0.01500 0.00001 0.00002
B1 0.00591 -0.00334 -0.00624
B2 0.00229 0.00096 -0.00776
B3 -0.00199 0.00322 0.00195
B4 -0.00299 0.00376 -0.00337
B5 -0.20444 0.01474 0.10858
B6 0.00984 -0.00340 0.00544
B7 0.00847 -0.00376 -0.00416
B8 -0.00102 0.00291 0.00345
O1 -0.01064 0.00270 -0.00378
O2 0.00688 0.00234 -0.01165
O3 0.33583 0.01301 -0.23499
O4 -0.00263 0.00512 -0.00169
O5 -0.00447 0.00181 0.00443
O6 -0.00629 -0.00766 -0.00268
O7 0.00243 -0.00132 0.00341
O8 0.00341 -0.00288 0.00457
O9 -0.00224 0.00015 0.00161
O10 -0.01036 -0.00281 0.00608
O11 -0.00380 0.00445 0.00550
O12 0.01899 0.00366 -0.00091
O13 -0.00900 -0.00051 0.00041
O14 0.00459 -0.00071 0.00136
O15 -0.00134 0.00474 0.00581
O16 0.00407 -0.00188 0.00239
O17 -0.00431 0.00449 0.00080
O18 0.00829 -0.00966 -0.00525
O19 -0.01054 -0.00162 0.00457
O20 -0.00312 0.00292 0.00077
O21 -0.06736 0.04790 0.04172
O22 -0.00137 -0.00468 0.00102
O23 -0.00417 -0.00070 -0.00173
O24 -0.00378 -0.02485 0.05607
Sb1 -0.00484 0.00161 0.00412
Sb2 -0.06397 -0.05456 0.03602
Sb3 0.00511 0.00550 0.00400
Sb4 -0.01016 0.00455 -0.01001
Sb5 0.00509 0.00133 -0.00562
Lu1 0.00947 -0.00606 0.01389
Lu2 0.00979 0.00646 -0.00896
Lu3 -0.00566 -0.00793 -0.00915

O3 moved by 0.00460 0.01428 -0.00001
B1 -0.00204 0.00159 -0.00259
B2 -0.00001 -0.00228 -0.00318
B3 -0.00059 0.00699 -0.00222
B4 0.00121 -0.00935 0.01015
B5 0.04597 0.07245 -0.02126
B6 -0.00082 0.00307 -0.00114
B7 0.01045 -0.00551 -0.00383
B8 -0.00324 -0.02356 0.00257
O1 0.00203 -0.00055 -0.00007
O2 0.01186 0.01677 -0.01289
O3 -0.10957 -0.21104 0.12005
O4 -0.00350 0.00382 -0.00009
O5 -0.00046 -0.00525 0.00044
O6 -0.00052 -0.00650 0.00117
O7 -0.00190 0.00781 -0.00323
O8 0.00433 -0.00311 0.00405
O9 -0.00044 0.00155 0.00133
O10 -0.00156 0.02680 0.00426
O11 -0.00181 -0.00501 -0.00024
O12 -0.01038 0.00237 -0.01007
O13 -0.01048 0.00412 -0.00320
O14 0.00104 -0.00425 0.00344
O15 0.00524 0.00165 -0.00201
O16 0.00314 0.00509 -0.00740
O17 -0.00584 0.00812 -0.00045
O18 0.00360 0.03504 0.01022
O19 -0.00763 -0.00172 0.00203
O20 -0.00037 -0.00044 0.00194
O21 -0.01696 -0.02007 0.00244
O22 -0.00451 0.00692 0.00812
O23 -0.00014 -0.00221 -0.00002
O24 0.02233 0.00336 -0.05553
Sb1 -0.00067 -0.02737 0.00347
Sb2 0.05492 0.12058 -0.05116
Sb3 -0.00082 0.00071 0.00424
Sb4 0.01464 -0.00729 0.00615
Sb5 0.00161 0.00146 -0.00262
Lu1 0.00384 0.00210 0.00240
Lu2 -0.00758 -0.00270 -0.00037
Lu3 0.00565 0.00581 -0.00488

O3 moved by -0.00460 -0.01428 0.00001
B1 0.00432 -0.00478 -0.00057
B2 0.00020 0.00557 0.00001
B3 -0.00021 -0.00254 0.00211
B4 -0.00023 0.00741 -0.00926
B5 -0.04852 -0.07589 0.02449
B6 0.00101 -0.00697 0.00539
B7 0.00085 0.00156 -0.00542
B8 0.00129 0.01597 -0.00225
O1 -0.00678 0.00384 -0.00440
O2 -0.00034 -0.00301 -0.00287
O3 0.12232 0.21974 -0.13239
O4 0.00083 0.00089 -0.00142
O5 0.00158 0.00168 -0.00023
O6 -0.00535 -0.00456 -0.00045
O7 0.00407 -0.00362 0.00480
O8 -0.00206 0.00098 0.00368
O9 0.00098 -0.00492 -0.00218
O10 -0.00178 -0.02378 0.00228
O11 -0.00316 0.00744 0.00340
O12 0.01393 -0.00655 0.01003
O13 -0.00655 -0.00190 -0.00284
O14 0.00311 0.00160 -0.00068
O15 0.00076 0.00498 -0.00011
O16 0.00021 -0.00491 0.00522
O17 -0.00001 -0.00101 0.00310
O18 -0.00143 -0.03983 -0.00507
O19 -0.00791 -0.00524 0.00533
O20 -0.00024 0.00312 -0.00074
O21 0.01601 0.02142 -0.00268
O22 -0.00109 -0.00918 0.00076
O23 -0.00082 0.00229 -0.00017
O24 -0.02152 -0.00998 0.06059
Sb1 -0.00121 0.02064 -0.00323
Sb2 -0.06336 -0.12808 0.05784
Sb3 0.00177 0.00525 0.00148
Sb4 -0.00384 0.00455 -0.01203
Sb5 0.00570 0.00208 -0.00370
Lu1 -0.00394 0.00146 0.00164
Lu2 0.00531 0.00293 -0.00363
Lu3 -0.00384 0.00135 0.00418

O3 moved by 0.00449 0.00336 0.01391
B1 0.00344 -0.00222 -0.00486
B2 0.00116 0.00250 -0.01221
B3 -0.00039 0.00083 -0.00506
B4 0.00234 0.00182 -0.00699
B5 -0.04638 0.02108 0.12284
B6 0.00021 -0.00257 0.00408
B7 0.00614 -0.00244 -0.00350
B8 -0.00322 -0.00809 0.00384
O1 -0.00527 0.00428 -0.00608
O2 0.01034 0.00881 -0.01443
O3 0.11902 -0.00410 -0.18860
O4 -0.00182 0.00309 -0.00229
O5 -0.00305 -0.00180 0.00157
O6 0.00001 -0.00376 0.00280
O7 0.00202 -0.00065 0.00496
O8 0.00225 0.00087 0.00928
O9 -0.00114 -0.00006 0.00325
O10 -0.00887 0.01356 0.00821
O11 -0.00358 -0.00047 0.00402
O12 0.00051 -0.01014 0.00798
O13 -0.00585 -0.00180 0.00433
O14 0.00262 -0.00099 0.00456
O15 0.00103 0.00516 0.00260
O16 -0.00146 -0.00319 0.00424
O17 -0.00378 0.00214 -0.00359
O18 0.00686 0.01648 -0.00316
O19 -0.00792 -0.00291 0.00347
O20 -0.00031 0.00244 0.00047
O21 -0.02496 0.00561 -0.01423
O22 -0.00345 -0.00153 0.00387
O23 -0.00154 -0.00084 -0.00205
O24 -0.03435 -0.03191 0.04482
Sb1 -0.00179 -0.00790 0.01395
Sb2 -0.00693 -0.01041 0.03466
Sb3 0.00086 0.00207 0.00569
Sb4 -0.00592 0.00468 -0.01641
Sb5 0.00147 0.00104 -0.00690
Lu1 0.00143 0.00024 0.00771
Lu2 0.00765 0.00215 -0.00723
Lu3 0.00264 -0.00109 -0.00560

O3 moved by -0.00449 -0.00336 -0.01391
B1 -0.00121 -0.00095 0.00174
B2 -0.00101 0.00074 0.00916
B3 -0.00041 0.00360 0.00493
B4 -0.00142 -0.00386 0.00800
B5 0.04854 -0.02422 -0.12102
B6 -0.00007 -0.00129 0.00010
B7 0.00508 -0.00149 -0.00577
B8 0.00126 0.00026 -0.00349
O1 0.00063 -0.00102 0.00166
O2 0.00119 0.00499 -0.00136
O3 -0.11745 0.00109 0.18441
O4 -0.00084 0.00161 0.00078
O5 0.00418 -0.00174 -0.00136
O6 -0.00579 -0.00726 -0.00206
O7 0.00014 0.00491 -0.00345
O8 0.00000 -0.00302 -0.00164
O9 0.00171 -0.00331 -0.00414
O10 0.00561 -0.01071 -0.00170
O11 -0.00140 0.00285 -0.00086
O12 0.00284 0.00594 -0.00820
O13 -0.01127 0.00407 -0.01048
O14 0.00151 -0.00168 -0.00181
O15 0.00501 0.00146 -0.00477
O16 0.00490 0.00348 -0.00655
O17 -0.00198 0.00485 0.00624
O18 -0.00452 -0.02025 0.00865
O19 -0.00760 -0.00407 0.00392
O20 -0.00029 0.00021 0.00074
O21 0.02452 -0.00453 0.01407
O22 -0.00222 -0.00054 0.00512
O23 0.00060 0.00093 0.00188
O24 0.03593 0.02643 -0.03976
Sb1 -0.00030 0.00136 -0.01360
Sb2 0.00381 0.01250 -0.03519
Sb3 0.00008 0.00381 0.00005
Sb4 0.01685 -0.00756 0.01074
Sb5 0.00585 0.00254 0.00058
Lu1 -0.00163 0.00344 -0.00378
Lu2 -0.01006 -0.00201 0.00331
Lu3 -0.00077 0.00843 0.00492

O4 moved by 0.01500 -0.00001 -0.00002
B1 0.00440 -0.00452 0.00079
B2 0.00405 -0.00146 -0.00818
B3 -0.00372 0.00665 0.00833
B4 -0.00428 -0.00155 0.00570
B5 -0.00516 0.00164 0.00056
B6 0.00328 -0.00822 0.00152
B7 0.29896 -0.05435 -0.20906
B8 -0.01076 -0.00725 0.00468
O1 -0.00100 0.00764 -0.00209
O2 0.01477 0.00795 -0.00940
O3 0.00420 -0.00335 -0.00290
O4 -0.39115 0.08326 0.28181
O5 -0.00885 0.00062 0.00016
O6 0.00817 0.01307 -0.00752
O7 0.00075 0.00050 -0.00229
O8 0.00894 -0.00478 -0.00377
O9 -0.00325 0.00186 0.00041
O10 0.00788 0.00568 0.01753
O11 -0.00447 0.00297 -0.00170
O12 0.00669 -0.00560 -0.00606
O13 -0.01101 0.00041 0.00002
O14 0.00537 -0.00110 -0.00286
O15 0.00115 0.00482 -0.00209
O16 0.00559 -0.00010 -0.00473
O17 0.06733 -0.04894 -0.02793
O18 0.00939 -0.00443 0.00232
O19 -0.00555 0.00934 -0.04363
O20 -0.00192 0.00453 0.00178
O21 0.00060 -0.00764 0.00149
O22 0.00666 0.00201 0.00920
O23 -0.00378 0.00494 0.00384
O24 0.00372 -0.00498 0.00383
Sb1 -0.01745 0.00655 -0.01750
Sb2 -0.00857 0.00430 0.00183
Sb3 0.00131 -0.01930 0.00416
Sb4 0.00178 0.00603 0.00879
Sb5 -0.01023 -0.00650 0.00440
Lu1 0.01781 0.00427 0.00624
Lu2 0.00154 -0.00323 -0.00351
Lu3 0.00680 0.00825 -0.01417

O4 moved by -0.01500 0.00001 0.00002
B1 -0.00222 0.00139 -0.00388
B2 -0.00387 0.00470 0.00513
B3 0.00291 -0.00216 -0.00842
B4 0.00518 -0.00046 -0.00468
B5 0.00324 -0.00518 0.00222
B6 -0.00317 0.00434 0.00266
B7 -0.27235 0.04499 0.17903
B8 0.00887 -0.00052 -0.00436
O1 -0.00367 -0.00436 -0.00231
O2 -0.00315 0.00584 -0.00631
O3 0.00159 0.00205 -0.00232
O4 0.37256 -0.07162 -0.26160
O5 0.01012 -0.00421 0.00002
O6 -0.01410 -0.02433 0.00823
O7 0.00142 0.00378 0.00375
O8 -0.00665 0.00262 0.01138
O9 0.00378 -0.00523 -0.00137
O10 -0.01099 -0.00291 -0.01081
O11 -0.00047 -0.00056 0.00476
O12 -0.00333 0.00162 0.00589
O13 -0.00609 0.00186 -0.00616
O14 -0.00127 -0.00157 0.00561
O15 0.00492 0.00179 -0.00012
O16 -0.00218 0.00035 0.00242
O17 -0.07149 0.05440 0.02950
O18 -0.00728 0.00097 0.00316
O19 -0.01062 -0.01640 0.05103
O20 0.00134 -0.00188 -0.00058
O21 -0.00048 0.00826 -0.00217
O22 -0.01246 -0.00416 -0.00036
O23 0.00284 -0.00482 -0.00399
O24 -0.00282 -0.00112 0.00159
Sb1 0.01538 -0.01319 0.01758
Sb2 0.00545 -0.00277 -0.00196
Sb3 -0.00056 0.02522 0.00161
Sb4 0.00922 -0.00884 -0.01426
Sb5 0.01763 0.01009 -0.01067
Lu1 -0.01824 -0.00049 -0.00234
Lu2 -0.00399 0.00337 -0.00037
Lu3 -0.00498 -0.00085 0.01350

O4 moved by 0.00460 0.01428 -0.00001
B1 0.00372 -0.00516 0.00445
B2 -0.00033 0.00606 -0.00394
B3 -0.00209 0.00166 0.00720
B4 -0.00045 0.00318 -0.00208
B5 0.00640 -0.00773 0.00184
B6 0.00345 -0.01596 0.00601
B7 0.04159 0.07730 -0.01322
B8 -0.00187 0.00196 0.00023
O1 0.00538 0.01233 -0.00764
O2 0.00816 0.00374 -0.00605
O3 0.00060 0.00086 -0.00164
O4 -0.04340 -0.11633 0.00518
O5 -0.00672 0.00246 -0.00268
O6 0.00807 0.02836 -0.00543
O7 0.00001 -0.00309 0.00147
O8 0.00591 -0.00077 -0.00216
O9 0.00358 -0.00380 0.00551
O10 0.00704 -0.00458 0.00728
O11 -0.00396 0.00409 -0.00069
O12 -0.00302 -0.00300 0.00417
O13 -0.00883 -0.00183 -0.00037
O14 0.00160 0.00110 -0.00356
O15 0.00269 0.00515 -0.00448
O16 0.00183 -0.00172 -0.00031
O17 -0.03317 -0.00758 0.00762
O18 0.00057 -0.00586 0.00207
O19 0.00529 -0.01735 -0.03602
O20 -0.00080 0.00428 -0.00075
O21 -0.00943 0.02036 -0.00606
O22 0.00222 -0.00202 0.00875
O23 -0.00166 0.01012 0.00354
O24 -0.00219 0.00116 -0.00077
Sb1 -0.00019 0.00018 0.00715
Sb2 -0.00193 0.00092 0.00057
Sb3 -0.00883 -0.02243 0.00904
Sb4 0.00581 0.00027 -0.00181
Sb5 -0.00519 -0.00199 0.00042
Lu1 0.01130 0.03227 0.01571
Lu2 -0.00191 -0.00298 -0.00354
Lu3 0.01079 0.00637 0.00500

O4 moved by -0.00460 -0.01428 0.00001
B1 -0.00163 0.00207 -0.00766
B2 0.00041 -0.00268 0.00095
B3 0.00139 0.00276 -0.00753
B4 0.00143 -0.00521 0.00301
B5 -0.00817 0.00409 0.00096
B6 -0.00341 0.01211 -0.00163
B7 -0.03337 -0.08121 0.00664
B8 -0.00008 -0.00977 0.00010
O1 -0.00981 -0.00896 0.00310
O2 0.00328 0.01010 -0.00977
O3 0.00513 -0.00213 -0.00358
O4 0.04431 0.11743 -0.01271
O5 0.00799 -0.00608 0.00298
O6 -0.01414 -0.03952 0.00631
O7 0.00214 0.00739 0.00007
O8 -0.00380 -0.00130 0.00998
O9 -0.00284 0.00033 -0.00623
O10 -0.01023 0.00710 -0.00087
O11 -0.00090 -0.00172 0.00382
O12 0.00627 -0.00109 -0.00439
O13 -0.00822 0.00405 -0.00577
O14 0.00247 -0.00382 0.00645
O15 0.00339 0.00142 0.00232
O16 0.00153 0.00199 -0.00193
O17 0.02681 0.01530 -0.00474
O18 0.00176 0.00229 0.00340
O19 -0.02142 0.00969 0.04394
O20 0.00028 -0.00171 0.00181
O21 0.00921 -0.01927 0.00516
O22 -0.00792 -0.00002 0.00021
O23 0.00066 -0.01020 -0.00376
O24 0.00299 -0.00716 0.00614
Sb1 -0.00172 -0.00690 -0.00661
Sb2 -0.00122 0.00068 -0.00063
Sb3 0.00984 0.02827 -0.00335
Sb4 0.00522 -0.00327 -0.00398
Sb5 0.01279 0.00581 -0.00680
Lu1 -0.01083 -0.02513 -0.00923
Lu2 -0.00053 0.00306 -0.00031
Lu3 -0.00907 0.00122 -0.00587

O4 moved by 0.00449 0.00336 0.01391
B1 -0.00171 0.00027 -0.00549
B2 0.00059 0.00127 -0.01256
B3 0.00225 0.00303 -0.00988
B4 0.00575 -0.00064 -0.00541
B5 -0.00115 -0.00252 0.00267
B6 0.00183 -0.00634 0.00905
B7 -0.09558 0.05048 0.18866
B8 -0.00441 -0.00272 0.00786
O1 0.00330 0.00679 -0.01037
O2 0.00371 0.00878 -0.01241
O3 0.00353 -0.00054 -0.00437
O4 0.14829 -0.08203 -0.28778
O5 0.00111 -0.00257 0.00286
O6 -0.00619 0.00484 0.00719
O7 -0.00208 0.00011 0.00851
O8 -0.00057 -0.00009 0.00670
O9 0.00391 -0.00020 0.01001
O10 0.01888 0.00002 0.01690
O11 -0.00079 -0.00108 0.00674
O12 -0.00727 0.00040 0.00559
O13 -0.00798 -0.00104 0.00285
O14 -0.00067 -0.00467 0.00799
O15 0.00315 0.00129 0.00119
O16 -0.00216 0.00133 0.00293
O17 -0.02808 0.00739 -0.01984
O18 0.00317 -0.00428 -0.00135
O19 -0.06516 -0.03438 0.07082
O20 0.00050 -0.00216 -0.00348
O21 -0.00143 -0.00180 -0.00664
O22 0.00736 0.00181 0.00715
O23 0.00123 0.00278 -0.00372
O24 0.00043 -0.00205 0.00229
Sb1 -0.00459 0.00363 0.01129
Sb2 -0.00035 -0.00016 0.00380
Sb3 -0.00074 0.00489 0.01182
Sb4 0.00667 -0.00340 -0.00627
Sb5 0.02056 0.01338 -0.00972
Lu1 0.01033 0.02545 0.02810
Lu2 -0.00312 -0.00106 -0.00691
Lu3 -0.01250 0.01579 -0.01674

O4 moved by -0.00449 -0.00336 -0.01391
B1 0.00389 -0.00343 0.00241
B2 -0.00042 0.00204 0.00945
B3 -0.00302 0.00137 0.00977
B4 -0.00475 -0.00140 0.00640
B5 -0.00073 -0.00109 0.00014
B6 -0.00172 0.00243 -0.00484
B7 0.11482 -0.05503 -0.20082
B8 0.00246 -0.00506 -0.00764
O1 -0.00789 -0.00352 0.00585
O2 0.00779 0.00502 -0.00334
O3 0.00225 -0.00074 -0.00088
O4 -0.16047 0.08325 0.28731
O5 0.00005 -0.00099 -0.00267
O6 0.00032 -0.01555 -0.00643
O7 0.00415 0.00412 -0.00686
O8 0.00280 -0.00199 0.00099
O9 -0.00331 -0.00320 -0.01084
O10 -0.02156 0.00263 -0.01018
O11 -0.00412 0.00351 -0.00371
O12 0.01050 -0.00441 -0.00577
O13 -0.00908 0.00324 -0.00894
O14 0.00477 0.00204 -0.00526
O15 0.00291 0.00533 -0.00341
O16 0.00552 -0.00109 -0.00517
O17 0.02156 0.00012 0.02304
O18 -0.00085 0.00071 0.00688
O19 0.05089 0.02803 -0.06425
O20 -0.00106 0.00483 0.00466
O21 0.00147 0.00239 0.00592
O22 -0.01322 -0.00394 0.00183
O23 -0.00218 -0.00271 0.00356
O24 0.00042 -0.00400 0.00314
Sb1 0.00261 -0.01023 -0.01075
Sb2 -0.00279 0.00171 -0.00383
Sb3 0.00163 0.00091 -0.00609
Sb4 0.00431 0.00049 0.00051
Sb5 -0.01325 -0.00975 0.00340
Lu1 -0.00985 -0.01875 -0.02263
Lu2 0.00070 0.00120 0.00298
Lu3 0.01444 -0.00849 0.01607

O5 moved by 0.01500 -0.00001 -0.00002
B1 0.07932 -0.00700 0.01411
B2 0.00153 -0.00045 -0.00513
B3 -0.00591 0.00775 0.01228
B4 -0.00215 0.00200 0.00221
B5 -0.00677 -0.00132 0.00495
B6 0.00364 -0.01164 -0.00179
B7 0.01110 -0.00426 -0.00986
B8 -0.00087 -0.00016 -0.00008
O1 -0.00479 0.00781 0.00018
O2 0.03970 0.01223 -0.01776
O3 0.00792 -0.00334 -0.00752
O4 -0.01078 -0.00227 0.00397
O5 -0.23121 0.09284 -0.06928
O6 0.01185 -0.00281 -0.00865
O7 0.00088 0.00042 -0.00071
O8 0.00968 -0.00460 0.00160
O9 -0.00176 0.00106 -0.00009
O10 -0.00795 0.00726 0.00484
O11 0.03269 -0.04336 0.05821
O12 0.00531 -0.00379 0.00027
O13 -0.00917 0.00193 -0.00084
O14 0.00426 -0.00029 -0.00341
O15 -0.01167 0.00538 -0.03384
O16 0.00288 -0.00139 -0.00106
O17 -0.00609 0.00481 0.00051
O18 0.00369 -0.00422 -0.00008
O19 -0.01073 -0.00440 0.00786
O20 -0.00385 0.00671 0.00578
O21 0.00345 -0.00021 -0.00114
O22 -0.00075 -0.00301 0.00295
O23 -0.00090 0.00905 0.01278
O24 0.00217 -0.00287 0.00162
Sb1 -0.00971 -0.02188 0.01866
Sb2 -0.00640 0.01087 0.00583
Sb3 0.10515 -0.04742 0.02449
Sb4 0.00496 -0.00004 -0.00258
Sb5 0.00086 0.00034 -0.01551
Lu1 0.00122 -0.00299 0.00267
Lu2 -0.00077 0.00147 -0.00709
Lu3 0.00000 0.00179 0.00064

O5 moved by -0.01500 0.00001 0.00002
B1 -0.07746 0.00439 -0.01885
B2 -0.00136 0.00367 0.00203
B3 0.00511 -0.00341 -0.01269
B4 0.00306 -0.00405 -0.00123
B5 0.00493 -0.00228 -0.00213
B6 -0.00366 0.00802 0.00602
B7 0.00005 0.00033 0.00069
B8 -0.00104 -0.00772 0.00048
O1 0.00025 -0.00457 -0.00458
O2 -0.02795 0.00174 0.00179
O3 -0.00208 0.00203 0.00222
O4 0.00818 0.00705 -0.00555
O5 0.24048 -0.10167 0.07498
O6 -0.01835 -0.00831 0.00954
O7 0.00129 0.00383 0.00223
O8 -0.00738 0.00251 0.00615
O9 0.00238 -0.00439 -0.00078
O10 0.00465 -0.00451 0.00170
O11 -0.03778 0.04519 -0.05460
O12 -0.00197 -0.00026 -0.00051
O13 -0.00794 0.00033 -0.00530
O14 -0.00010 -0.00240 0.00628
O15 0.01839 0.00129 0.03086
O16 0.00053 0.00165 -0.00122
O17 0.00031 0.00217 0.00217
O18 -0.00142 0.00074 0.00561
O19 -0.00477 -0.00256 -0.00056
O20 0.00327 -0.00414 -0.00471
O21 -0.00346 0.00094 0.00035
O22 -0.00489 0.00097 0.00597
O23 -0.00021 -0.00915 -0.01345
O24 -0.00129 -0.00320 0.00375
Sb1 0.00788 0.01530 -0.01828
Sb2 0.00340 -0.00941 -0.00604
Sb3 -0.11233 0.05860 -0.02225
Sb4 0.00604 -0.00284 -0.00307
Sb5 0.00656 0.00311 0.00951
Lu1 -0.00150 0.00672 0.00114
Lu2 -0.00158 -0.00114 0.00342
Lu3 0.00179 0.00542 -0.00107

O5 moved by 0.00460 0.01428 -0.00001
B1 0.02134 0.08321 -0.05796
B2 0.00119 -0.00433 -0.00532
B3 -0.00257 0.00847 0.00118
B4 0.00197 -0.00443 0.00149
B5 -0.00186 0.00009 0.00148
B6 -0.00193 0.00505 -0.00199
B7 0.00674 -0.00656 0.00001
B8 -0.00410 -0.01326 0.00936
O1 0.00240 0.00813 0.00505
O2 0.01131 0.01944 -0.02268
O3 0.00104 -0.00386 -0.00248
O4 -0.00199 0.00444 -0.00172
O5 0.02016 -0.10576 0.11351
O6 0.00708 -0.01537 0.00178
O7 -0.00071 0.00439 0.00124
O8 0.00337 -0.00416 0.00912
O9 0.00107 0.00361 -0.00061
O10 -0.00434 0.00748 0.00580
O11 -0.03635 0.00958 -0.02764
O12 -0.00130 0.00009 -0.00147
O13 -0.00909 0.00260 -0.00169
O14 0.00236 -0.00255 0.00155
O15 0.00308 -0.02129 -0.02630
O16 0.00117 0.00198 -0.00114
O17 -0.00529 0.00606 -0.00160
O18 -0.00028 0.00363 0.00407
O19 -0.00618 -0.00014 0.00040
O20 -0.00128 -0.00181 -0.00058
O21 0.00131 0.00000 -0.00117
O22 -0.00076 -0.00007 0.00028
O23 0.00477 -0.00900 -0.00106
O24 0.00141 -0.00449 0.00234
Sb1 -0.00226 -0.01044 0.00872
Sb2 0.00824 -0.00684 -0.00741
Sb3 -0.02297 0.04932 -0.00778
Sb4 0.00520 -0.00200 -0.00403
Sb5 0.00523 -0.00315 0.00400
Lu1 -0.00431 -0.00454 0.00234
Lu2 -0.00098 0.00685 -0.00321
Lu3 -0.00185 -0.00036 0.00411

O5 moved by -0.00460 -0.01428 0.00001
B1 -0.01828 -0.08546 0.05560
B2 -0.00104 0.00759 0.00222
B3 0.00174 -0.00401 -0.00134
B4 -0.00100 0.00239 -0.00046
B5 0.00000 -0.00367 0.00133
B6 0.00201 -0.00901 0.00624
B7 0.00449 0.00260 -0.00922
B8 0.00216 0.00549 -0.00901
O1 -0.00710 -0.00501 -0.00972
O2 0.00055 -0.00552 0.00677
O3 0.00471 0.00254 -0.00275
O4 -0.00077 0.00025 0.00017
O5 -0.02040 0.10121 -0.11313
O6 -0.01314 0.00432 -0.00101
O7 0.00278 -0.00006 0.00029
O8 -0.00106 0.00202 -0.00144
O9 -0.00051 -0.00701 -0.00023
O10 0.00114 -0.00481 0.00070
O11 0.03147 -0.00676 0.03063
O12 0.00470 -0.00414 0.00123
O13 -0.00798 -0.00035 -0.00441
O14 0.00179 -0.00011 0.00122
O15 0.00328 0.02828 0.02336
O16 0.00221 -0.00172 -0.00112
O17 -0.00043 0.00097 0.00425
O18 0.00258 -0.00718 0.00138
O19 -0.00932 -0.00682 0.00692
O20 0.00067 0.00446 0.00171
O21 -0.00130 0.00075 0.00040
O22 -0.00489 -0.00201 0.00869
O23 -0.00572 0.00912 0.00085
O24 -0.00053 -0.00157 0.00305
Sb1 -0.00004 0.00377 -0.00828
Sb2 -0.01146 0.00837 0.00732
Sb3 0.02435 -0.04398 0.01343
Sb4 0.00578 -0.00085 -0.00161
Sb5 0.00213 0.00668 -0.01014
Lu1 0.00416 0.00823 0.00150
Lu2 -0.00142 -0.00661 -0.00072
Lu3 0.00371 0.00762 -0.00464

O5 moved by 0.00449 0.00336 0.01391
B1 0.04097 -0.06127 0.29012
B2 -0.00031 0.00289 0.00108
B3 0.00004 0.00196 0.01224
B4 -0.00006 -0.00026 0.00344
B5 -0.00015 -0.00190 -0.00184
B6 0.00218 -0.01466 -0.01238
B7 0.00687 0.00145 -0.01311
B8 0.00098 0.00039 -0.00504
O1 -0.00021 0.01351 0.00530
O2 0.01744 0.00515 -0.00571
O3 -0.00038 -0.00040 -0.00130
O4 -0.00362 -0.00102 0.00355
O5 -0.11554 0.13422 -0.45376
O6 0.00587 -0.00087 -0.00899
O7 -0.00126 0.00251 -0.00301
O8 0.00453 -0.00123 -0.00185
O9 -0.00140 -0.00406 -0.00357
O10 -0.00192 0.00087 0.00116
O11 0.04844 -0.04988 0.04493
O12 0.00164 -0.00259 -0.00202
O13 -0.00658 0.00190 -0.00299
O14 0.00002 0.00017 -0.00340
O15 -0.03594 -0.01139 0.08366
O16 0.00202 -0.00177 -0.00132
O17 -0.00533 0.00105 0.00335
O18 0.00177 -0.00353 0.00406
O19 -0.00876 -0.00786 0.01119
O20 -0.00027 0.00685 0.01082
O21 0.00064 0.00181 0.00473
O22 -0.00431 -0.00338 0.00765
O23 0.01505 0.00206 0.02386
O24 -0.00117 -0.00189 0.00504
Sb1 0.00383 -0.00357 0.00754
Sb2 0.00142 0.00213 0.00831
Sb3 0.02831 -0.01119 0.03468
Sb4 0.00641 -0.00041 -0.00368
Sb5 -0.00294 0.00396 -0.02198
Lu1 -0.00230 -0.00133 0.00503
Lu2 -0.00613 -0.01401 -0.01643
Lu3 0.01017 0.01558 -0.00932

O5 moved by -0.00449 -0.00336 -0.01391
B1 -0.03626 0.04642 -0.26751
B2 0.00047 0.00037 -0.00404
B3 -0.00081 0.00244 -0.01222
B4 0.00098 -0.00177 -0.00239
B5 -0.00163 -0.00172 0.00458
B6 -0.00215 0.01085 0.01656
B7 0.00435 -0.00535 0.00377
B8 -0.00286 -0.00805 0.00518
O1 -0.00449 -0.01046 -0.00978
O2 -0.00576 0.00853 -0.00987
O3 0.00613 -0.00088 -0.00387
O4 0.00085 0.00566 -0.00500
O5 0.11676 -0.12519 0.42733
O6 -0.01173 -0.01013 0.00967
O7 0.00338 0.00180 0.00447
O8 -0.00230 -0.00089 0.00942
O9 0.00198 0.00066 0.00262
O10 -0.00126 0.00174 0.00529
O11 -0.05260 0.05111 -0.04145
O12 0.00171 -0.00148 0.00174
O13 -0.01047 0.00039 -0.00319
O14 0.00408 -0.00281 0.00611
O15 0.04084 0.01736 -0.08423
O16 0.00140 0.00199 -0.00098
O17 -0.00035 0.00599 -0.00065
O18 0.00051 -0.00007 0.00148
O19 -0.00675 0.00082 -0.00377
O20 -0.00029 -0.00421 -0.00963
O21 -0.00068 -0.00105 -0.00541
O22 -0.00142 0.00128 0.00143
O23 -0.01660 -0.00184 -0.02473
O24 0.00200 -0.00414 0.00039
Sb1 -0.00604 -0.00301 -0.00739
Sb2 -0.00452 -0.00057 -0.00837
Sb3 -0.02889 0.01814 -0.02921
Sb4 0.00457 -0.00245 -0.00191
Sb5 0.01020 -0.00038 0.01565
Lu1 0.00209 0.00503 -0.00125
Lu2 0.00373 0.01392 0.01250
Lu3 -0.00813 -0.00806 0.00867

O6 moved by 0.01500 -0.00001 -0.00002
B1 -0.00639 0.00374 -0.01002
B2 -0.00156 0.00445 -0.00060
B3 0.10412 -0.01846 -0.06560
B4 0.00596 -0.00499 0.00136
B5 0.00074 -0.00286 -0.00110
B6 -0.00158 0.00255 0.00744
B7 -0.00222 0.00159 0.00233
B8 0.00097 -0.00646 0.00065
O1 0.00155 -0.00337 -0.00655
O2 0.00188 0.00686 -0.00861
O3 0.00622 0.00080 -0.00096
O4 0.00976 0.01039 -0.00976
O5 0.01597 0.00412 0.00331
O6 -0.16069 0.02843 0.14961
O7 -0.00193 0.00589 0.00323
O8 0.00206 -0.04402 -0.02997
O9 0.00155 -0.00897 0.00320
O10 -0.00073 -0.00049 0.00291
O11 0.00266 -0.00191 0.00278
O12 0.00465 0.00565 0.00008
O13 -0.00524 -0.00071 -0.00224
O14 -0.00670 0.00477 -0.04297
O15 0.00647 0.00404 0.00671
O16 -0.00018 -0.00361 -0.00141
O17 0.00009 -0.00013 0.00014
O18 0.00098 0.00030 0.00145
O19 -0.00527 -0.00255 -0.00028
O20 0.00235 -0.00109 -0.00244
O21 -0.00266 0.00307 0.00201
O22 -0.00429 0.00080 0.00385
O23 0.00136 -0.00279 -0.00850
O24 -0.00209 -0.00382 0.00189
Sb1 -0.00975 0.00050 -0.00244
Sb2 -0.00945 -0.00077 -0.00019
Sb3 0.02914 0.01889 -0.00340
Sb4 0.00061 0.00693 0.00681
Sb5 -0.00619 0.00267 -0.00007
Lu1 0.01440 -0.00743 -0.00207
Lu2 0.00160 -0.00177 -0.00133
Lu3 0.01183 -0.00026 0.00076

O6 moved by -0.01500 0.00001 0.00002
B1 0.00854 -0.00681 0.00680
B2 0.00171 -0.00120 -0.00247
B3 -0.10484 0.02421 0.06911
B4 -0.00506 0.00298 -0.00040
B5 -0.00262 -0.00073 0.00395
B6 0.00168 -0.00638 -0.00320
B7 0.01354 -0.00556 -0.01167
B8 -0.00295 -0.00133 -0.00029
O1 -0.00614 0.00653 0.00204
O2 0.00965 0.00702 -0.00721
O3 -0.00051 -0.00211 -0.00433
O4 -0.01250 -0.00573 0.00837
O5 -0.01427 -0.00738 -0.00315
O6 0.15237 -0.04300 -0.15151
O7 0.00408 -0.00165 -0.00177
O8 0.00065 0.04200 0.03770
O9 -0.00101 0.00552 -0.00406
O10 -0.00254 0.00321 0.00358
O11 -0.00756 0.00428 0.00032
O12 -0.00130 -0.00983 -0.00032
O13 -0.01182 0.00297 -0.00390
O14 0.01137 -0.00740 0.04560
O15 -0.00034 0.00259 -0.00877
O16 0.00357 0.00387 -0.00085
O17 -0.00590 0.00715 0.00250
O18 0.00132 -0.00384 0.00402
O19 -0.01023 -0.00446 0.00770
O20 -0.00290 0.00372 0.00360
O21 0.00269 -0.00235 -0.00271
O22 -0.00137 -0.00288 0.00513
O23 -0.00223 0.00297 0.00813
O24 0.00293 -0.00222 0.00349
Sb1 0.00767 -0.00727 0.00275
Sb2 0.00634 0.00241 0.00012
Sb3 -0.02719 -0.01135 0.00825
Sb4 0.01043 -0.00973 -0.01236
Sb5 0.01340 0.00092 -0.00623
Lu1 -0.01480 0.01138 0.00589
Lu2 -0.00403 0.00183 -0.00254
Lu3 -0.00982 0.00766 -0.00131

O6 moved by 0.00460 0.01428 -0.00001
B1 -0.00062 0.00290 -0.00884
B2 0.00222 -0.00667 -0.00138
B3 0.00048 0.11175 0.05928
B4 0.00235 -0.01004 0.00677
B5 -0.00416 0.00398 -0.00345
B6 -0.00179 0.00723 -0.00193
B7 0.00125 0.00105 0.00316
B8 -0.00012 -0.00887 0.00349
O1 -0.00684 -0.00133 0.00443
O2 0.00163 0.00806 -0.00970
O3 0.00596 -0.00181 -0.00057
O4 0.01992 0.03302 -0.00576
O5 0.00791 -0.01073 0.00763
O6 -0.01946 -0.26440 -0.05044
O7 0.00122 0.00996 0.00449
O8 -0.03229 0.03692 0.05027
O9 -0.00789 0.00867 -0.00631
O10 -0.00565 0.00753 0.00438
O11 0.00120 -0.00154 0.00288
O12 0.01063 0.01103 -0.00344
O13 -0.00995 0.00530 -0.00522
O14 0.00683 -0.01566 -0.04019
O15 0.00376 0.00109 0.00384
O16 0.00327 0.00333 -0.00364
O17 -0.00132 0.00431 0.00219
O18 0.00146 0.00203 0.00172
O19 -0.00599 -0.00161 -0.00286
O20 0.00103 -0.00130 0.00103
O21 0.00335 0.00187 0.00954
O22 -0.00310 0.00122 0.00248
O23 -0.00314 -0.01328 -0.00265
O24 0.00218 -0.00723 0.00577
Sb1 -0.00145 -0.00356 -0.00152
Sb2 -0.00662 -0.00071 -0.00136
Sb3 0.02717 0.08585 -0.00720
Sb4 0.00259 -0.00431 -0.01114
Sb5 -0.00373 -0.00028 -0.00196
Lu1 0.00010 0.00538 -0.00725
Lu2 -0.00071 0.00045 -0.00237
Lu3 0.00833 0.00041 0.00585

O6 moved by -0.00460 -0.01428 0.00001
B1 0.00285 -0.00604 0.00562
B2 -0.00208 0.00998 -0.00172
B3 -0.00150 -0.10838 -0.05961
B4 -0.00142 0.00809 -0.00593
B5 0.00238 -0.00768 0.00627
B6 0.00188 -0.01115 0.00626
B7 0.00987 -0.00496 -0.01226
B8 -0.00178 0.00109 -0.00316
O1 0.00235 0.00462 -0.00901
O2 0.00991 0.00574 -0.00604
O3 -0.00019 0.00055 -0.00466
O4 -0.02255 -0.02832 0.00403
O5 -0.00662 0.00711 -0.00734
O6 0.00937 0.25134 0.05528
O7 0.00092 -0.00578 -0.00295
O8 0.03368 -0.03888 -0.04199
O9 0.00860 -0.01211 0.00557
O10 0.00255 -0.00498 0.00214
O11 -0.00610 0.00396 0.00022
O12 -0.00750 -0.01533 0.00328
O13 -0.00712 -0.00308 -0.00088
O14 -0.00229 0.01340 0.04219
O15 0.00222 0.00548 -0.00603
O16 0.00009 -0.00314 0.00142
O17 -0.00438 0.00265 0.00049
O18 0.00081 -0.00558 0.00373
O19 -0.00943 -0.00534 0.01015
O20 -0.00158 0.00391 0.00007
O21 -0.00346 -0.00111 -0.01047
O22 -0.00260 -0.00329 0.00649
O23 0.00215 0.01332 0.00244
O24 -0.00135 0.00120 -0.00043
Sb1 -0.00081 -0.00295 0.00171
Sb2 0.00352 0.00225 0.00132
Sb3 -0.02180 -0.07414 0.01001
Sb4 0.00829 0.00160 0.00573
Sb5 0.01078 0.00382 -0.00425
Lu1 0.00020 -0.00445 0.01008
Lu2 -0.00169 -0.00033 -0.00148
Lu3 -0.00616 0.00687 -0.00626

O6 moved by 0.00449 0.00336 0.01391
B1 -0.00227 -0.00155 0.00702
B2 0.00029 0.00177 0.00334
B3 -0.05543 0.08908 0.23013
B4 -0.00389 -0.00260 0.00600
B5 -0.00789 0.00382 -0.00788
B6 0.00353 -0.00634 -0.00782
B7 0.00957 -0.00203 -0.00982
B8 -0.00018 -0.00314 -0.00274
O1 -0.00905 0.00497 0.00420
O2 0.00502 0.00471 -0.00674
O3 0.00718 -0.00073 -0.00020
O4 -0.00118 0.00797 0.00611
O5 -0.00278 0.00152 -0.00503
O6 0.10367 -0.15818 -0.35487
O7 0.00231 0.00129 -0.00261
O8 -0.03088 0.05140 0.03247
O9 0.00178 -0.00708 -0.00398
O10 -0.00428 0.00303 0.00086
O11 -0.00253 0.00070 -0.00117
O12 0.00537 0.00243 -0.00462
O13 -0.01068 0.00156 -0.00407
O14 -0.02919 -0.01704 0.06646
O15 0.01207 0.00562 0.00180
O16 0.00526 0.00353 -0.00402
O17 -0.00395 0.00532 0.00419
O18 0.00143 -0.00172 0.00614
O19 -0.01197 -0.00551 0.00687
O20 -0.00171 0.00486 0.00639
O21 0.00696 0.00549 0.01484
O22 -0.00298 -0.00238 0.00638
O23 -0.00790 -0.00682 0.01031
O24 0.00436 -0.00585 0.00834
Sb1 -0.00153 -0.00170 0.00231
Sb2 -0.00308 -0.00187 0.00095
Sb3 0.01217 0.02607 0.02061
Sb4 0.00460 -0.01198 -0.01771
Sb5 0.01668 0.00205 -0.00629
Lu1 0.00243 0.00332 0.01206
Lu2 -0.00236 -0.00126 -0.00705
Lu3 -0.00897 0.00725 -0.01118

O6 moved by -0.00449 -0.00336 -0.01391
B1 0.00446 -0.00160 -0.00995
B2 -0.00013 0.00146 -0.00639
B3 0.04392 -0.07733 -0.21271
B4 0.00476 0.00058 -0.00496
B5 0.00612 -0.00746 0.01069
B6 -0.00344 0.00247 0.01200
B7 0.00177 -0.00193 0.00039
B8 -0.00179 -0.00462 0.00303
O1 0.00447 -0.00175 -0.00864
O2 0.00650 0.00915 -0.00900
O3 -0.00150 -0.00058 -0.00501
O4 -0.00166 -0.00343 -0.00743
O5 0.00382 -0.00505 0.00515
O6 -0.09720 0.14094 0.33741
O7 -0.00017 0.00292 0.00403
O8 0.03238 -0.05292 -0.02487
O9 -0.00121 0.00369 0.00303
O10 0.00108 -0.00038 0.00562
O11 -0.00242 0.00172 0.00418
O12 -0.00197 -0.00649 0.00438
O13 -0.00643 0.00072 -0.00209
O14 0.03230 0.01392 -0.06248
O15 -0.00581 0.00102 -0.00396
O16 -0.00183 -0.00326 0.00172
O17 -0.00185 0.00170 -0.00150
O18 0.00086 -0.00185 -0.00061
O19 -0.00361 -0.00155 0.00060
O20 0.00113 -0.00220 -0.00520
O21 -0.00705 -0.00491 -0.01583
O22 -0.00269 0.00028 0.00263
O23 0.00719 0.00704 -0.01072
O24 -0.00351 -0.00017 -0.00294
Sb1 -0.00051 -0.00493 -0.00206
Sb2 -0.00004 0.00346 -0.00109
Sb3 -0.01137 -0.02060 -0.01500
Sb4 0.00639 0.00904 0.01203
Sb5 -0.00921 0.00158 0.00002
Lu1 -0.00254 -0.00024 -0.00829
Lu2 -0.00008 0.00131 0.00320
Lu3 0.01086 0.00023 0.01060

O7 moved by 0.01500 -0.00001 -0.00002
B1 -0.00636 0.00277 0.00015
B2 -0.01323 -0.00057 0.00210
B3 0.00292 -0.00214 -0.00099
B4 0.33462 -0.17327 0.03798
B5 0.00243 -0.00296 -0.00037
B6 -0.00144 0.00232 0.00256
B7 0.00327 -0.00196 -0.00247
B8 0.00267 -0.00930 -0.00376
O1 0.00140 -0.00057 -0.00157
O2 0.00559 0.00793 -0.00709
O3 0.00153 -0.00334 -0.00052
O4 -0.00170 0.00131 -0.00374
O5 0.00037 -0.00357 -0.00192
O6 -0.00591 -0.00437 0.00237
O7 -0.46661 0.26481 -0.09167
O8 0.00366 0.00608 0.00609
O9 0.01266 0.00964 -0.00041
O10 0.00694 -0.00043 -0.00231
O11 0.00255 -0.00237 0.00165
O12 0.01939 -0.05126 0.04178
O13 0.01457 0.00131 0.00079
O14 -0.00131 0.00063 0.00046
O15 0.00323 -0.00371 -0.00142
O16 0.08677 -0.02905 -0.03723
O17 -0.00245 0.00295 -0.00103
O18 -0.00052 0.00290 0.00667
O19 -0.00417 -0.00358 0.00240
O20 0.00691 -0.00614 0.00014
O21 -0.00231 0.00101 0.00129
O22 -0.00662 0.00663 0.01400
O23 0.00410 0.00054 0.00905
O24 -0.00390 -0.00065 -0.00017
Sb1 -0.00583 0.00177 0.00429
Sb2 -0.01884 0.00584 -0.01215
Sb3 0.00957 0.00496 0.00442
Sb4 -0.01394 -0.01951 0.01049
Sb5 -0.00133 0.01632 0.00173
Lu1 0.00965 -0.00851 0.01239
Lu2 0.01818 -0.01179 0.01205
Lu3 0.00352 -0.00069 -0.00602

O7 moved by -0.01500 0.00001 0.00002
B1 0.00857 -0.00592 -0.00326
B2 0.01323 0.00368 -0.00510
B3 -0.00375 0.00665 0.00092
B4 -0.36087 0.19454 -0.04251
B5 -0.00426 -0.00065 0.00316
B6 0.00156 -0.00627 0.00161
B7 0.00801 -0.00197 -0.00687
B8 -0.00469 0.00157 0.00415
O1 -0.00603 0.00385 -0.00284
O2 0.00603 0.00589 -0.00870
O3 0.00425 0.00205 -0.00473
O4 -0.00104 0.00333 0.00229
O5 0.00078 -0.00004 0.00208
O6 0.00009 -0.00661 -0.00171
O7 0.49665 -0.28502 0.09700
O8 -0.00142 -0.00834 0.00154
O9 -0.01195 -0.01270 -0.00048
O10 -0.01000 0.00311 0.00868
O11 -0.00749 0.00482 0.00139
O12 -0.01543 0.04755 -0.04215
O13 -0.03123 0.00088 -0.00675
O14 0.00546 -0.00332 0.00227
O15 0.00278 0.01037 -0.00079
O16 -0.08549 0.03055 0.03593
O17 -0.00332 0.00406 0.00373
O18 0.00282 -0.00649 -0.00117
O19 -0.01136 -0.00340 0.00503
O20 -0.00757 0.00891 0.00109
O21 0.00231 -0.00027 -0.00200
O22 0.00088 -0.00878 -0.00514
O23 -0.00504 -0.00027 -0.00908
O24 0.00486 -0.00537 0.00555
Sb1 0.00368 -0.00835 -0.00399
Sb2 0.01566 -0.00427 0.01208
Sb3 -0.00853 0.00076 0.00123
Sb4 0.02477 0.01686 -0.01625
Sb5 0.00861 -0.01296 -0.00806
Lu1 -0.00972 0.01231 -0.00868
Lu2 -0.02029 0.01112 -0.01484
Lu3 -0.00151 0.00811 0.00540

O7 moved by 0.00460 0.01428 -0.00001
B1 0.00707 -0.00724 -0.00454
B2 -0.00384 0.01232 -0.00294
B3 -0.00146 -0.00336 0.00207
B4 -0.06579 0.12895 -0.01606
B5 -0.00253 -0.00575 0.00660
B6 0.00282 -0.01252 0.00603
B7 0.00559 -0.00143 -0.00502
B8 0.00154 -0.00021 -0.00288
O1 -0.00396 0.00677 -0.00757
O2 0.00894 0.00336 -0.00544
O3 0.00575 0.00317 -0.00700
O4 -0.00299 -0.00270 -0.00207
O5 -0.00109 0.00041 -0.00029
O6 -0.00027 0.00154 -0.00261
O7 0.11519 -0.17028 0.05617
O8 0.00665 0.00237 0.00314
O9 0.01577 0.00476 0.00165
O10 0.00032 -0.00295 0.00217
O11 -0.00601 0.00456 0.00281
O12 -0.05051 0.03090 -0.04574
O13 -0.01039 -0.00426 -0.00011
O14 0.00262 0.00260 -0.00035
O15 -0.00002 0.01681 -0.00227
O16 -0.00862 -0.02211 0.00346
O17 -0.00256 0.00273 0.00125
O18 0.00073 -0.00416 0.00031
O19 -0.00725 -0.00319 0.00422
O20 -0.00317 0.00612 0.00100
O21 0.00003 0.00275 -0.00323
O22 -0.00098 -0.00254 0.01272
O23 -0.00550 0.01109 0.00249
O24 0.00443 0.00128 -0.00578
Sb1 -0.00154 -0.00097 0.00037
Sb2 0.01139 -0.00499 0.00900
Sb3 0.00061 -0.00475 -0.00271
Sb4 -0.00050 0.00423 -0.00183
Sb5 0.00614 -0.00142 -0.00409
Lu1 -0.01122 -0.00780 0.02024
Lu2 -0.00274 0.01887 -0.01104
Lu3 -0.00264 -0.00297 -0.00212

O7 moved by -0.00460 -0.01428 0.00001
B1 -0.00498 0.00412 0.00147
B2 0.00404 -0.00892 -0.00011
B3 0.00068 0.00783 -0.00218
B4 0.06519 -0.13277 0.01678
B5 0.00072 0.00214 -0.00380
B6 -0.00274 0.00870 -0.00179
B7 0.00563 -0.00248 -0.00423
B8 -0.00351 -0.00758 0.00325
O1 -0.00063 -0.00351 0.00312
O2 0.00252 0.01049 -0.01034
O3 -0.00001 -0.00447 0.00179
O4 0.00034 0.00740 0.00060
O5 0.00227 -0.00400 0.00049
O6 -0.00560 -0.01257 0.00337
O7 -0.11196 0.17658 -0.05414
O8 -0.00458 -0.00454 0.00456
O9 -0.01483 -0.00801 -0.00251
O10 -0.00356 0.00560 0.00431
O11 0.00115 -0.00218 0.00025
O12 0.05322 -0.03509 0.04505
O13 -0.00670 0.00650 -0.00602
O14 0.00147 -0.00526 0.00312
O15 0.00617 -0.01041 0.00012
O16 0.01283 0.02211 -0.00600
O17 -0.00320 0.00427 0.00142
O18 0.00155 0.00062 0.00519
O19 -0.00823 -0.00383 0.00314
O20 0.00262 -0.00350 0.00014
O21 -0.00005 -0.00199 0.00250
O22 -0.00471 0.00041 -0.00371
O23 0.00463 -0.01115 -0.00282
O24 -0.00363 -0.00732 0.01126
Sb1 -0.00054 -0.00567 -0.00014
Sb2 -0.01463 0.00659 -0.00920
Sb3 0.00032 0.01079 0.00856
Sb4 0.01146 -0.00737 -0.00372
Sb5 0.00113 0.00512 -0.00217
Lu1 0.01103 0.01159 -0.01635
Lu2 0.00054 -0.01862 0.00728
Lu3 0.00460 0.01040 0.00147

O7 moved by 0.00449 0.00336 0.01391
B1 -0.00216 -0.00090 0.00421
B2 -0.00270 -0.00067 0.00848
B3 -0.00086 0.00304 0.00529
B4 0.10478 -0.04106 0.08439
B5 0.00038 0.00226 -0.00600
B6 0.00024 -0.00208 -0.00245
B7 0.00947 -0.00301 -0.00909
B8 0.00647 -0.00946 -0.01212
O1 -0.00201 -0.00023 0.00172
O2 0.00757 0.00464 -0.00224
O3 0.00075 -0.00348 0.00261
O4 -0.00456 0.00250 0.00642
O5 -0.00121 -0.00076 -0.00395
O6 -0.00071 -0.00077 -0.00460
O7 -0.17088 0.10623 -0.16112
O8 0.00328 -0.00120 0.00149
O9 0.00507 0.00366 -0.00533
O10 -0.00322 0.00106 -0.00107
O11 -0.00076 0.00035 -0.00016
O12 0.03743 -0.05669 0.02253
O13 0.00411 0.00319 -0.00566
O14 0.00094 -0.00016 -0.00194
O15 0.00335 -0.00169 -0.00572
O16 -0.00688 -0.00426 -0.02060
O17 -0.00412 0.00451 0.00217
O18 -0.00126 0.00371 0.00788
O19 -0.00807 -0.00431 0.00671
O20 0.00476 -0.00404 0.00447
O21 0.00086 -0.00187 0.00381
O22 -0.00122 0.01246 0.02735
O23 0.00067 0.01085 0.01961
O24 -0.00491 -0.00938 0.01102
Sb1 -0.00104 -0.00298 0.00105
Sb2 -0.01396 0.00296 -0.01035
Sb3 0.00369 -0.01075 -0.00111
Sb4 0.00452 -0.00040 -0.00071
Sb5 0.00362 0.00449 -0.00151
Lu1 0.01302 0.01060 -0.00150
Lu2 0.01644 -0.01573 0.03928
Lu3 -0.00086 -0.00063 -0.00324

O7 moved by -0.00449 -0.00336 -0.01391
B1 0.00427 -0.00218 -0.00727
B2 0.00287 0.00383 -0.01142
B3 0.00011 0.00136 -0.00544
B4 -0.10320 0.03945 -0.08158
B5 -0.00217 -0.00585 0.00874
B6 -0.00020 -0.00164 0.00658
B7 0.00170 -0.00091 -0.00016
B8 -0.00831 0.00156 0.01236
O1 -0.00260 0.00341 -0.00608
O2 0.00385 0.00920 -0.01346
O3 0.00496 0.00217 -0.00779
O4 0.00196 0.00216 -0.00799
O5 0.00242 -0.00280 0.00418
O6 -0.00523 -0.01035 0.00543
O7 0.16944 -0.10052 0.15754
O8 -0.00105 -0.00087 0.00622
O9 -0.00456 -0.00705 0.00434
O10 -0.00006 0.00165 0.00756
O11 -0.00413 0.00202 0.00322
O12 -0.03396 0.05323 -0.02228
O13 -0.02091 -0.00088 -0.00054
O14 0.00315 -0.00250 0.00468
O15 0.00270 0.00821 0.00345
O16 0.01126 0.00427 0.01794
O17 -0.00163 0.00249 0.00051
O18 0.00351 -0.00714 -0.00231
O19 -0.00740 -0.00270 0.00062
O20 -0.00513 0.00645 -0.00330
O21 -0.00089 0.00259 -0.00449
O22 -0.00438 -0.01422 -0.01784
O23 -0.00149 -0.01091 -0.01987
O24 0.00562 0.00327 -0.00558
Sb1 -0.00101 -0.00367 -0.00085
Sb2 0.01066 -0.00129 0.01009
Sb3 -0.00281 0.01671 0.00665
Sb4 0.00631 -0.00276 -0.00471
Sb5 0.00363 -0.00070 -0.00467
Lu1 -0.01312 -0.00677 0.00504
Lu2 -0.01699 0.01365 -0.04020
Lu3 0.00280 0.00801 0.00272

O8 moved by 0.01500 -0.00001 -0.00002
B1 -0.00285 -0.00038 0.00142
B2 -0.00283 0.00650 -0.00269
B3 0.08293 -0.05155 -0.00384
B4 0.00632 -0.00528 -0.00018
B5 0.00274 -0.00192 0.00047
B6 -0.00267 0.00144 0.00330
B7 -0.00581 0.00571 -0.00236
B8 0.00142 -0.00290 -0.00168
O1 -0.00096 0.00039 -0.00271
O2 -0.00033 0.00534 -0.00544
O3 0.00057 0.00343 -0.00166
O4 0.00650 0.00495 -0.00574
O5 0.00909 -0.00223 0.00116
O6 -0.00245 -0.04064 -0.02563
O7 0.00364 0.00728 0.00103
O8 -0.08851 0.11001 0.05142
O9 0.00292 -0.00530 0.00003
O10 -0.00077 -0.00310 0.00095
O11 0.00046 0.00095 0.00113
O12 -0.00111 -0.00221 -0.00042
O13 -0.00398 -0.00165 -0.00481
O14 -0.02382 -0.01040 0.00612
O15 0.00810 0.00080 -0.00127
O16 -0.00574 0.00211 0.00489
O17 0.00321 -0.00849 0.00363
O18 0.00075 -0.00177 0.00352
O19 -0.00689 -0.00687 0.00441
O20 0.00125 0.00041 -0.00153
O21 -0.00192 0.00091 -0.00166
O22 -0.00373 -0.00097 0.00536
O23 0.00201 -0.00770 -0.00754
O24 -0.00794 0.00061 0.00870
Sb1 0.00100 0.00140 -0.00439
Sb2 -0.00106 -0.00064 0.00082
Sb3 -0.01019 0.00344 0.01304
Sb4 0.04415 -0.01585 -0.03367
Sb5 0.00634 0.00150 -0.00269
Lu1 -0.00300 0.00778 0.00317
Lu2 -0.00606 -0.00189 -0.00241
Lu3 -0.00078 0.00675 -0.00224

O8 moved by -0.01500 0.00001 0.00002
B1 0.00502 -0.00276 -0.00448
B2 0.00299 -0.00329 -0.00031
B3 -0.08483 0.05621 0.00331
B4 -0.00530 0.00325 0.00121
B5 -0.00457 -0.00166 0.00232
B6 0.00274 -0.00528 0.00088
B7 0.01701 -0.00964 -0.00688
B8 -0.00336 -0.00491 0.00203
O1 -0.00368 0.00286 -0.00171
O2 0.01186 0.00851 -0.01030
O3 0.00518 -0.00477 -0.00358
O4 -0.00910 -0.00022 0.00420
O5 -0.00798 -0.00138 -0.00091
O6 -0.00388 0.02934 0.02624
O7 -0.00143 -0.00288 0.00045
O8 0.09196 -0.11322 -0.04250
O9 -0.00238 0.00196 -0.00093
O10 -0.00244 0.00578 0.00555
O11 -0.00538 0.00141 0.00193
O12 0.00448 -0.00184 0.00017
O13 -0.01318 0.00403 -0.00122
O14 0.02764 0.00861 -0.00381
O15 -0.00196 0.00574 -0.00091
O16 0.00916 -0.00179 -0.00721
O17 -0.00906 0.01552 -0.00122
O18 0.00153 -0.00177 0.00195
O19 -0.00860 -0.00010 0.00292
O20 -0.00179 0.00221 0.00273
O21 0.00192 -0.00019 0.00093
O22 -0.00196 -0.00108 0.00362
O23 -0.00292 0.00768 0.00727
O24 0.00884 -0.00665 -0.00315
Sb1 -0.00314 -0.00812 0.00476
Sb2 -0.00208 0.00223 -0.00089
Sb3 0.01125 0.00266 -0.00731
Sb4 -0.03268 0.01300 0.02761
Sb5 0.00080 0.00211 -0.00360
Lu1 0.00279 -0.00417 0.00061
Lu2 0.00362 0.00197 -0.00151
Lu3 0.00293 0.00062 0.00174

O8 moved by 0.00460 0.01428 -0.00001
B1 0.00243 -0.00116 -0.00182
B2 0.00243 -0.00644 0.00193
B3 -0.02586 0.27143 -0.00122
B4 -0.01266 -0.00919 0.01262
B5 -0.00275 0.00601 -0.00361
B6 0.00086 0.00019 -0.00129
B7 0.00913 -0.00550 -0.00257
B8 -0.00251 -0.00682 0.00200
O1 -0.00410 0.00160 -0.00027
O2 0.00579 0.00755 -0.01059
O3 0.00391 -0.00195 -0.00027
O4 -0.00243 0.00449 -0.00050
O5 -0.00016 -0.00388 0.00180
O6 -0.04307 0.03461 0.04634
O7 0.00880 0.00496 -0.00184
O8 0.07418 -0.46783 -0.03979
O9 -0.00295 0.00552 -0.00015
O10 -0.00271 0.00128 0.00230
O11 -0.00164 0.00235 0.00180
O12 0.00395 0.00292 -0.00489
O13 -0.01418 0.00502 -0.00468
O14 -0.01779 0.08256 -0.05481
O15 0.00091 -0.00018 -0.00161
O16 0.00883 0.04083 0.01114
O17 -0.00250 0.00862 0.00732
O18 0.00195 -0.00097 -0.00029
O19 -0.00759 -0.00027 0.00233
O20 -0.00317 -0.00060 0.00080
O21 0.00208 -0.00342 0.00123
O22 -0.00164 0.00260 0.00323
O23 -0.00120 -0.00336 0.00028
O24 0.00638 -0.00833 0.01059
Sb1 0.00211 0.00177 0.00107
Sb2 -0.00086 -0.00067 0.00227
Sb3 0.01065 0.02377 -0.00304
Sb4 0.00231 0.03160 0.02242
Sb5 -0.00928 -0.00875 -0.00035
Lu1 -0.00029 -0.01116 -0.00205
Lu2 -0.00360 0.00216 -0.00442
Lu3 0.01627 -0.00137 0.00857

O8 moved by -0.00460 -0.01428 0.00001
B1 -0.00022 -0.00202 -0.00127
B2 -0.00230 0.00980 -0.00500
B3 0.03436 -0.29540 0.00020
B4 0.01358 0.00720 -0.01154
B5 0.00096 -0.00971 0.00645
B6 -0.00076 -0.00414 0.00550
B7 0.00194 0.00172 -0.00678
B8 0.00059 -0.00091 -0.00173
O1 -0.00054 0.00168 -0.00418
O2 0.00568 0.00621 -0.00515
O3 0.00184 0.00074 -0.00498
O4 -0.00019 0.00009 -0.00099
O5 0.00137 0.00038 -0.00165
O6 0.03816 -0.04612 -0.04645
O7 -0.00648 -0.00064 0.00335
O8 -0.08269 0.49476 0.04570
O9 0.00357 -0.00898 -0.00077
O10 -0.00053 0.00134 0.00414
O11 -0.00334 0.00010 0.00124
O12 -0.00060 -0.00699 0.00460
O13 -0.00284 -0.00281 -0.00137
O14 0.02272 -0.08709 0.05905
O15 0.00513 0.00684 -0.00062
O16 -0.00535 -0.03929 -0.01288
O17 -0.00324 -0.00186 -0.00478
O18 0.00034 -0.00259 0.00583
O19 -0.00792 -0.00682 0.00512
O20 0.00257 0.00336 0.00041
O21 -0.00210 0.00421 -0.00197
O22 -0.00404 -0.00473 0.00581
O23 0.00029 0.00356 -0.00040
O24 -0.00562 0.00235 -0.00520
Sb1 -0.00410 -0.00836 -0.00073
Sb2 -0.00224 0.00219 -0.00231
Sb3 -0.00970 -0.01807 0.00875
Sb4 0.00819 -0.03396 -0.02659
Sb5 0.01684 0.01225 -0.00604
Lu1 0.00004 0.01495 0.00593
Lu2 0.00113 -0.00203 0.00050
Lu3 -0.01448 0.00880 -0.00920

O8 moved by 0.00449 0.00336 0.01391
B1 0.00199 -0.00317 0.00667
B2 0.00030 -0.00369 0.00556
B3 0.01276 0.04636 0.07817
B4 -0.00789 -0.00206 0.00982
B5 -0.00109 0.00721 -0.00890
B6 0.00274 -0.00356 -0.00254
B7 0.01072 -0.00507 -0.00689
B8 0.00185 -0.00034 -0.00558
O1 -0.00414 0.00268 0.00050
O2 0.00497 0.00256 0.00019
O3 0.00192 0.00036 0.00378
O4 -0.00688 -0.00023 0.00420
O5 0.00020 0.00342 -0.00559
O6 -0.04332 0.05078 0.03095
O7 0.00557 0.00256 -0.00254
O8 0.04354 -0.14848 -0.22443
O9 -0.00022 0.00138 -0.00338
O10 -0.00231 -0.00241 -0.00103
O11 -0.00362 0.00345 -0.00114
O12 0.00351 0.00077 -0.00522
O13 -0.01668 0.00352 -0.01215
O14 -0.00286 -0.03137 -0.01238
O15 0.00463 0.00116 -0.00552
O16 0.00865 0.01786 -0.00560
O17 0.00284 0.00940 0.02602
O18 0.00081 -0.00348 0.00353
O19 -0.00849 -0.00374 0.00621
O20 -0.00362 0.00155 0.00242
O21 0.00276 -0.00311 0.00345
O22 -0.00340 -0.00045 0.00775
O23 -0.00247 0.00512 0.00817
O24 0.00810 -0.00911 0.01476
Sb1 -0.00951 0.00702 -0.01375
Sb2 0.00003 0.00042 0.00052
Sb3 0.01605 0.01160 -0.00704
Sb4 -0.01563 0.04706 0.11779
Sb5 0.00490 -0.00381 -0.00201
Lu1 -0.00145 -0.00766 -0.00034
Lu2 -0.00473 0.00059 -0.00351
Lu3 -0.00048 0.00490 -0.00091

O8 moved by -0.00449 -0.00336 -0.01391
B1 0.00022 0.00002 -0.00984
B2 -0.00012 0.00684 -0.00855
B3 -0.01367 -0.04079 -0.07793
B4 0.00866 0.00009 -0.00862
B5 -0.00070 -0.01061 0.01155
B6 -0.00261 -0.00033 0.00674
B7 0.00058 0.00107 -0.00241
B8 -0.00386 -0.00749 0.00593
O1 -0.00051 0.00059 -0.00494
O2 0.00657 0.01136 -0.01613
O3 0.00383 -0.00168 -0.00894
O4 0.00415 0.00486 -0.00567
O5 0.00091 -0.00703 0.00585
O6 0.03818 -0.06256 -0.03010
O7 -0.00339 0.00168 0.00399
O8 -0.03898 0.13930 0.22402
O9 0.00075 -0.00468 0.00249
O10 -0.00090 0.00516 0.00754
O11 -0.00131 -0.00102 0.00421
O12 -0.00009 -0.00479 0.00490
O13 -0.00058 -0.00121 0.00596
O14 0.00678 0.02945 0.01436
O15 0.00136 0.00544 0.00330
O16 -0.00503 -0.01698 0.00325
O17 -0.00866 -0.00227 -0.02344
O18 0.00149 -0.00005 0.00194
O19 -0.00701 -0.00318 0.00114
O20 0.00303 0.00110 -0.00123
O21 -0.00270 0.00376 -0.00414
O22 -0.00224 -0.00159 0.00122
O23 0.00151 -0.00496 -0.00828
O24 -0.00711 0.00304 -0.00888
Sb1 0.00738 -0.01378 0.01402
Sb2 -0.00315 0.00116 -0.00060
Sb3 -0.01491 -0.00561 0.01254
Sb4 0.02378 -0.04473 -0.11521
Sb5 0.00219 0.00722 -0.00424
Lu1 0.00125 0.01124 0.00412
Lu2 0.00226 -0.00046 -0.00036
Lu3 0.00265 0.00242 0.00046

O9 moved by 0.01500 -0.00001 -0.00002
B1 0.00298 -0.00762 -0.00063
B2 0.12377 -0.11085 -0.01419
B3 -0.00171 0.00955 -0.00165
B4 -0.00965 0.00205 0.00198
B5 -0.00570 0.00209 0.00180
B6 0.00095 -0.00209 -0.00037
B7 0.01060 -0.00130 -0.00983
B8 -0.00368 -0.00249 0.00378
O1 -0.00678 0.00117 -0.00061
O2 0.01005 0.00832 -0.01125
O3 0.00544 -0.00220 -0.00460
O4 -0.00484 0.00681 0.00317
O5 -0.00148 -0.00028 -0.00141
O6 -0.00165 -0.01455 0.00374
O7 0.01329 0.01410 -0.00094
O8 0.00376 -0.00533 0.00349
O9 -0.15391 0.18077 0.02176
O10 -0.01223 -0.03301 -0.02814
O11 0.00162 0.00429 0.00220
O12 0.00828 -0.00246 0.00155
O13 -0.02014 -0.03814 0.01170
O14 0.01034 -0.01190 -0.00310
O15 0.00017 0.00657 0.00074
O16 0.00695 -0.00096 -0.00357
O17 -0.00425 0.00276 -0.00026
O18 0.00308 -0.00302 0.00038
O19 -0.00333 -0.00170 0.01360
O20 -0.00048 0.00064 0.00317
O21 0.00381 -0.00568 0.00136
O22 -0.00064 0.00020 -0.00299
O23 -0.00158 0.00106 0.00153
O24 0.00233 -0.00478 0.00391
Sb1 -0.00743 0.00365 0.00567
Sb2 -0.00978 0.00152 0.00319
Sb3 0.00456 0.00285 0.00107
Sb4 -0.00431 0.00261 -0.00330
Sb5 -0.00562 0.00045 -0.00510
Lu1 0.01963 -0.00214 0.00776
Lu2 0.00884 -0.00398 -0.00241
Lu3 0.01876 0.00299 -0.00318

O9 moved by -0.01500 0.00001 0.00002
B1 -0.00076 0.00443 -0.00249
B2 -0.12458 0.10988 0.01044
B3 0.00092 -0.00514 0.00156
B4 0.01063 -0.00408 -0.00100
B5 0.00385 -0.00570 0.00100
B6 -0.00085 -0.00181 0.00459
B7 0.00059 -0.00258 0.00057
B8 0.00175 -0.00527 -0.00347
O1 0.00218 0.00212 -0.00383
O2 0.00143 0.00549 -0.00450
O3 0.00034 0.00095 -0.00063
O4 0.00218 -0.00219 -0.00468
O5 0.00267 -0.00327 0.00161
O6 -0.00421 0.00359 -0.00306
O7 -0.01131 -0.01010 0.00247
O8 -0.00154 0.00323 0.00418
O9 0.15682 -0.18006 -0.02111
O10 0.00848 0.03590 0.03479
O11 -0.00646 -0.00179 0.00086
O12 -0.00497 -0.00161 -0.00182
O13 0.00250 0.04051 -0.01790
O14 -0.00631 0.00943 0.00595
O15 0.00586 0.00003 -0.00294
O16 -0.00357 0.00119 0.00132
O17 -0.00148 0.00421 0.00296
O18 -0.00076 -0.00054 0.00509
O19 -0.01213 -0.00529 -0.00609
O20 -0.00010 0.00202 -0.00199
O21 -0.00386 0.00642 -0.00214
O22 -0.00501 -0.00231 0.01205
O23 0.00065 -0.00095 -0.00171
O24 -0.00151 -0.00126 0.00148
Sb1 0.00536 -0.01042 -0.00552
Sb2 0.00666 0.00003 -0.00319
Sb3 -0.00360 0.00307 0.00465
Sb4 0.01545 -0.00547 -0.00233
Sb5 0.01291 0.00310 -0.00122
Lu1 -0.02018 0.00585 -0.00491
Lu2 -0.01137 0.00406 -0.00148
Lu3 -0.01664 0.00435 0.00243

O9 moved by 0.00460 0.01428 -0.00001
B1 -0.00986 -0.01270 0.00549
B2 -0.06962 0.30297 0.03552
B3 0.00347 -0.00803 0.00059
B4 -0.00497 0.00652 -0.00255
B5 0.00254 -0.00653 0.00344
B6 -0.00002 -0.00450 0.00347
B7 0.00277 0.00395 -0.00975
B8 0.00044 0.00174 -0.00206
O1 -0.00242 0.00111 -0.00493
O2 0.00140 0.00529 -0.00516
O3 0.00190 0.00267 -0.00190
O4 0.00097 0.00060 0.00168
O5 0.00255 0.00317 -0.00473
O6 -0.00949 0.00432 -0.00498
O7 0.01537 0.00877 0.00156
O8 -0.00150 0.00597 0.00592
O9 0.11677 -0.44981 -0.09187
O10 -0.03375 0.04770 0.05812
O11 0.00492 0.00352 0.00123
O12 0.00286 -0.00477 0.00223
O13 -0.04314 0.06031 -0.03098
O14 -0.00751 0.00613 0.00206
O15 0.01046 0.02558 0.00252
O16 0.00300 -0.00314 -0.00171
O17 0.00061 0.00089 0.00585
O18 -0.00196 -0.00390 0.00619
O19 -0.00251 -0.00787 0.01251
O20 0.00080 0.00500 0.00009
O21 0.00071 0.00615 0.00416
O22 -0.00284 -0.00610 0.00214
O23 -0.00052 0.00138 -0.00180
O24 -0.00443 -0.00010 -0.00019
Sb1 0.00281 -0.02104 -0.00891
Sb2 -0.00366 0.00235 0.00118
Sb3 0.00042 -0.00450 0.00591
Sb4 0.02204 -0.00544 0.00035
Sb5 0.00104 0.00242 -0.00693
Lu1 0.00474 0.02374 0.01201
Lu2 -0.01026 -0.01167 0.00409
Lu3 0.00587 0.01784 0.00014

O9 moved by -0.00460 -0.01428 0.00001
B1 0.01189 0.00942 -0.00855
B2 0.08324 -0.32287 -0.04280
B3 -0.00426 0.01253 -0.00069
B4 0.00585 -0.00861 0.00360
B5 -0.00442 0.00300 -0.00069
B6 0.00012 0.00067 0.00068
B7 0.00851 -0.00791 0.00048
B8 -0.00242 -0.00951 0.00242
O1 -0.00226 0.00211 0.00056
O2 0.01016 0.00853 -0.01064
O3 0.00388 -0.00397 -0.00331
O4 -0.00363 0.00415 -0.00314
O5 -0.00136 -0.00669 0.00488
O6 0.00353 -0.01534 0.00562
O7 -0.01344 -0.00456 -0.00009
O8 0.00377 -0.00814 0.00173
O9 -0.13103 0.46996 0.09470
O10 0.03124 -0.04510 -0.05240
O11 -0.00970 -0.00110 0.00185
O12 0.00058 0.00073 -0.00250
O13 0.02716 -0.05905 0.02542
O14 0.01155 -0.00882 0.00071
O15 -0.00429 -0.01847 -0.00456
O16 0.00042 0.00342 -0.00059
O17 -0.00640 0.00612 -0.00318
O18 0.00421 0.00035 -0.00065
O19 -0.01303 0.00083 -0.00514
O20 -0.00137 -0.00236 0.00114
O21 -0.00067 -0.00549 -0.00487
O22 -0.00282 0.00405 0.00681
O23 -0.00041 -0.00128 0.00165
O24 0.00536 -0.00598 0.00565
Sb1 -0.00488 0.01444 0.00915
Sb2 0.00052 -0.00077 -0.00127
Sb3 0.00057 0.01038 -0.00017
Sb4 -0.01123 0.00255 -0.00603
Sb5 0.00626 0.00119 0.00061
Lu1 -0.00499 -0.01993 -0.00837
Lu2 0.00786 0.01170 -0.00802
Lu3 -0.00405 -0.01018 0.00001

O9 moved by 0.00449 0.00336 0.01391
B1 -0.00270 -0.00419 0.00840
B2 -0.00340 0.09588 0.09437
B3 -0.00172 -0.00065 0.00937
B4 -0.00408 0.00007 0.00406
B5 0.00211 -0.00241 -0.00059
B6 -0.00109 0.00218 -0.00471
B7 0.00656 0.00454 -0.01874
B8 0.00340 -0.00324 -0.00847
O1 -0.00691 -0.00277 0.00742
O2 -0.00039 0.00414 -0.00106
O3 0.00126 0.00212 0.00087
O4 -0.00074 0.00833 0.00955
O5 0.00090 -0.00059 -0.00451
O6 -0.00079 -0.01213 -0.00304
O7 0.00735 0.00847 -0.00473
O8 0.00153 -0.00017 0.00114
O9 0.01484 -0.16754 -0.22563
O10 -0.04268 0.08000 0.05117
O11 0.00055 0.00264 -0.00110
O12 0.00655 -0.00115 -0.00211
O13 -0.00547 -0.03273 -0.01488
O14 -0.00493 0.00417 -0.00490
O15 0.00812 0.01569 -0.00382
O16 0.00509 -0.00062 -0.00406
O17 -0.00032 0.00161 0.00815
O18 -0.00391 -0.00062 0.01041
O19 0.00579 -0.00460 0.02170
O20 0.00007 0.00140 0.00569
O21 0.00776 0.00371 0.01550
O22 -0.01056 -0.00437 0.01463
O23 0.00038 -0.00109 0.00208
O24 0.00024 -0.00432 0.00458
Sb1 0.00399 -0.01844 -0.00759
Sb2 0.00107 0.00088 -0.00233
Sb3 0.00137 0.00237 0.00248
Sb4 0.00089 -0.00139 -0.00428
Sb5 -0.00145 -0.00093 -0.00420
Lu1 0.00662 0.01127 0.02677
Lu2 0.00340 0.00116 -0.00210
Lu3 0.00130 0.01332 0.02450

O9 moved by -0.00449 -0.00336 -0.01391
B1 0.00484 0.00114 -0.01141
B2 0.00387 -0.09232 -0.09616
B3 0.00093 0.00498 -0.00939
B4 0.00495 -0.00199 -0.00314
B5 -0.00380 -0.00139 0.00341
B6 0.00117 -0.00612 0.00898
B7 0.00460 -0.00833 0.00942
B8 -0.00533 -0.00449 0.00877
O1 0.00239 0.00609 -0.01192
O2 0.01189 0.00964 -0.01466
O3 0.00443 -0.00341 -0.00607
O4 -0.00191 -0.00380 -0.01104
O5 0.00028 -0.00301 0.00470
O6 -0.00503 0.00112 0.00378
O7 -0.00509 -0.00420 0.00632
O8 0.00068 -0.00186 0.00655
O9 -0.01202 0.16201 0.22508
O10 0.04046 -0.07838 -0.04500
O11 -0.00551 -0.00024 0.00412
O12 -0.00325 -0.00297 0.00194
O13 -0.01207 0.03596 0.00815
O14 0.00886 -0.00671 0.00756
O15 -0.00194 -0.00884 0.00153
O16 -0.00172 0.00082 0.00178
O17 -0.00537 0.00531 -0.00543
O18 0.00606 -0.00293 -0.00476
O19 -0.02091 -0.00239 -0.01400
O20 -0.00063 0.00132 -0.00456
O21 -0.00784 -0.00270 -0.01629
O22 0.00479 0.00215 -0.00559
O23 -0.00131 0.00123 -0.00227
O24 0.00049 -0.00162 0.00072
Sb1 -0.00594 0.01158 0.00766
Sb2 -0.00407 0.00067 0.00210
Sb3 -0.00043 0.00354 0.00318
Sb4 0.01050 -0.00158 -0.00123
Sb5 0.00872 0.00447 -0.00198
Lu1 -0.00949 -0.00773 -0.02729
Lu2 -0.00610 -0.00121 -0.00160
Lu3 -0.00017 -0.00382 -0.02196

O10 moved by 0.01500 -0.00001 -0.00002
B1 0.00434 -0.00155 -0.00422
B2 0.07619 -0.01292 -0.01495
B3 -0.00256 0.00427 0.00113
B4 -0.00553 0.00304 -0.00089
B5 -0.01076 0.00209 0.00728
B6 0.00001 -0.00095 0.00090
B7 0.01724 -0.00594 -0.01116
B8 -0.00606 -0.00743 0.00684
O1 -0.00916 -0.00083 0.00079
O2 0.01179 0.00348 -0.01212
O3 0.01176 -0.00325 -0.01264
O4 0.00802 0.00834 0.01635
O5 -0.00571 -0.00266 0.00201
O6 -0.00203 -0.01009 -0.00167
O7 0.00947 0.00143 -0.00344
O8 0.00195 -0.00250 0.00316
O9 -0.00977 -0.03268 -0.03461
O10 -0.09524 0.07833 0.04414
O11 -0.00377 0.00180 0.00589
O12 0.01081 -0.00458 0.00219
O13 -0.03431 0.00139 0.00263
O14 0.00330 -0.00239 0.00096
O15 0.00128 0.00226 0.00008
O16 0.00540 -0.00035 -0.00138
O17 -0.01037 0.01056 -0.00212
O18 0.00331 -0.00365 -0.00040
O19 -0.01202 -0.00402 0.00471
O20 -0.00044 0.00147 0.00188
O21 0.00539 -0.00362 0.00206
O22 0.00070 -0.00074 0.00051
O23 -0.00051 0.00016 0.00039
O24 0.00091 -0.00310 -0.00059
Sb1 0.03024 -0.03307 -0.00058
Sb2 -0.00658 0.00543 -0.00075
Sb3 -0.00268 -0.00064 0.00237
Sb4 0.00701 -0.00126 -0.00281
Sb5 0.00451 0.00236 -0.00510
Lu1 0.00685 0.00576 -0.00301
Lu2 -0.00021 -0.00084 0.00172
Lu3 -0.00274 0.00689 0.00449

O10 moved by -0.01500 0.00001 0.00002
B1 -0.00216 -0.00158 0.00107
B2 -0.07563 0.01611 0.01003
B3 0.00181 0.00019 -0.00127
B4 0.00649 -0.00511 0.00189
B5 0.00896 -0.00570 -0.00447
B6 0.00008 -0.00295 0.00333
B7 -0.00612 0.00201 0.00194
B8 0.00408 -0.00043 -0.00648
O1 0.00454 0.00400 -0.00516
O2 -0.00022 0.01011 -0.00376
O3 -0.00585 0.00223 0.00735
O4 -0.01087 -0.00374 -0.01820
O5 0.00689 -0.00096 -0.00177
O6 -0.00384 -0.00088 0.00246
O7 -0.00748 0.00282 0.00510
O8 0.00027 0.00034 0.00452
O9 0.01095 0.02916 0.03358
O10 0.09317 -0.07652 -0.03378
O11 -0.00115 0.00065 -0.00280
O12 -0.00748 0.00049 -0.00241
O13 0.01713 0.00105 -0.00967
O14 0.00084 -0.00029 0.00180
O15 0.00477 0.00434 -0.00228
O16 -0.00203 0.00060 -0.00084
O17 0.00463 -0.00360 0.00466
O18 -0.00103 0.00007 0.00592
O19 -0.00347 -0.00297 0.00260
O20 -0.00013 0.00121 -0.00071
O21 -0.00545 0.00438 -0.00288
O22 -0.00633 -0.00135 0.00843
O23 -0.00040 -0.00006 -0.00059
O24 -0.00009 -0.00292 0.00594
Sb1 -0.03264 0.02635 0.00048
Sb2 0.00340 -0.00390 0.00077
Sb3 0.00367 0.00661 0.00336
Sb4 0.00420 -0.00160 -0.00284
Sb5 0.00279 0.00118 -0.00118
Lu1 -0.00856 -0.00082 0.00641
Lu2 -0.00242 0.00090 -0.00560
Lu3 0.00469 0.00058 -0.00493

O10 moved by 0.00460 0.01428 -0.00001
B1 -0.00091 -0.00570 0.00311
B2 0.01224 0.08173 0.01800
B3 0.00228 -0.00326 0.00182
B4 0.00143 0.00196 -0.00237
B5 0.00546 -0.00306 -0.00157
B6 0.00116 -0.00768 0.00676
B7 -0.00010 0.00530 -0.00783
B8 0.00298 0.00125 -0.00896
O1 -0.00206 0.01620 -0.01712
O2 -0.00908 -0.00811 0.00354
O3 0.00954 0.02252 -0.00038
O4 0.00563 -0.00291 0.00364
O5 0.00425 0.00227 -0.00260
O6 -0.00440 -0.00015 0.00040
O7 0.00204 -0.00180 0.00059
O8 -0.00283 -0.00016 0.00081
O9 -0.03592 0.04581 0.06751
O10 0.04194 -0.24317 -0.07881
O11 -0.00122 0.00486 0.00201
O12 0.00265 -0.00542 0.00309
O13 -0.01480 -0.01555 -0.02660
O14 -0.00037 0.00227 0.00102
O15 0.00410 0.00572 -0.00268
O16 0.00120 -0.00144 0.00076
O17 0.00332 -0.00031 0.01147
O18 0.00059 -0.00662 0.00301
O19 -0.00585 -0.00708 0.00791
O20 0.00013 0.00202 -0.00210
O21 -0.00432 0.00390 -0.00160
O22 -0.00552 -0.00248 0.00955
O23 -0.00114 0.00392 -0.00012
O24 -0.00113 -0.00209 0.00229
Sb1 -0.01935 0.10828 0.00757
Sb2 -0.01326 -0.00243 0.00715
Sb3 0.00027 -0.00059 0.00259
Sb4 0.00558 -0.00040 -0.00624
Sb5 0.00361 0.00339 -0.00295
Lu1 0.01132 0.01127 0.01274
Lu2 -0.00118 -0.00026 -0.00254
Lu3 0.00173 -0.00199 -0.01284

O10 moved by -0.00460 -0.01428 0.00001
B1 0.00312 0.00258 -0.00631
B2 -0.01227 -0.07885 -0.02100
B3 -0.00310 0.00775 -0.00196
B4 -0.00055 -0.00394 0.00333
B5 -0.00739 -0.00051 0.00445
B6 -0.00107 0.00382 -0.00259
B7 0.01152 -0.00940 -0.00143
B8 -0.00501 -0.00913 0.00948
O1 -0.00265 -0.01274 0.01244
O2 0.02105 0.02216 -0.01958
O3 -0.00373 -0.02386 -0.00499
O4 -0.00832 0.00771 -0.00510
O5 -0.00307 -0.00589 0.00285
O6 -0.00144 -0.01096 0.00033
O7 0.00020 0.00608 0.00092
O8 0.00511 -0.00196 0.00691
O9 0.03577 -0.04918 -0.06760
O10 -0.04718 0.25150 0.08887
O11 -0.00373 -0.00247 0.00108
O12 0.00080 0.00129 -0.00326
O13 -0.00224 0.01833 0.01967
O14 0.00451 -0.00496 0.00173
O15 0.00194 0.00089 0.00049
O16 0.00220 0.00167 -0.00305
O17 -0.00927 0.00723 -0.00927
O18 0.00171 0.00309 0.00244
O19 -0.00971 0.00012 -0.00061
O20 -0.00071 0.00067 0.00326
O21 0.00438 -0.00317 0.00088
O22 -0.00007 0.00037 -0.00069
O23 0.00022 -0.00382 -0.00008
O24 0.00197 -0.00394 0.00302
Sb1 0.02016 -0.12140 -0.00994
Sb2 0.01020 0.00409 -0.00728
Sb3 0.00065 0.00651 0.00310
Sb4 0.00568 -0.00250 0.00076
Sb5 0.00369 0.00015 -0.00331
Lu1 -0.01207 -0.00713 -0.00915
Lu2 -0.00144 0.00030 -0.00123
Lu3 0.00016 0.00947 0.01243

O10 moved by 0.00449 0.00336 0.01391
B1 -0.00250 -0.00395 0.00444
B2 0.00037 0.06012 0.26017
B3 0.00036 -0.00070 0.00376
B4 0.00160 -0.00275 0.00380
B5 0.00232 -0.00017 -0.00364
B6 -0.00047 -0.00090 -0.00350
B7 -0.00061 0.00667 -0.01874
B8 0.00438 -0.00002 -0.01021
O1 -0.00371 -0.00898 0.00423
O2 -0.00710 0.00378 0.00153
O3 0.00375 0.00613 0.00113
O4 0.01540 0.00218 0.01346
O5 0.00151 0.00100 -0.00315
O6 -0.00340 -0.00411 -0.00269
O7 -0.00186 0.00165 -0.00312
O8 -0.00176 -0.00141 -0.00063
O9 -0.04019 0.06648 0.05028
O10 0.02632 -0.13630 -0.46431
O11 -0.00017 0.00183 0.00030
O12 0.00172 -0.00082 -0.00272
O13 -0.01276 -0.03348 0.09020
O14 -0.00089 0.00129 0.00068
O15 0.00453 0.00450 -0.00313
O16 0.00334 0.00131 -0.00122
O17 0.00295 0.01815 0.02559
O18 0.00030 -0.00395 0.00426
O19 -0.00595 -0.00687 0.01180
O20 0.00048 -0.00145 0.00344
O21 -0.00014 0.00043 0.00269
O22 -0.00696 0.00030 0.01271
O23 0.00051 -0.00107 0.00399
O24 0.00180 -0.00455 0.00725
Sb1 0.00251 0.02016 0.02232
Sb2 -0.00053 0.00208 0.00402
Sb3 -0.00054 -0.00254 0.00497
Sb4 -0.01270 0.00129 -0.01275
Sb5 0.00416 0.00371 -0.00630
Lu1 0.00895 0.00941 0.02603
Lu2 0.01325 0.00530 -0.00906
Lu3 0.00174 -0.00378 -0.01787

O10 moved by -0.00449 -0.00336 -0.01391
B1 0.00462 0.00078 -0.00748
B2 -0.00510 -0.04917 -0.23343
B3 -0.00114 0.00516 -0.00381
B4 -0.00072 0.00070 -0.00272
B5 -0.00401 -0.00340 0.00626
B6 0.00057 -0.00294 0.00765
B7 0.01185 -0.01070 0.00942
B8 -0.00627 -0.00778 0.01041
O1 -0.00089 0.01230 -0.00857
O2 0.01854 0.00993 -0.01717
O3 0.00194 -0.00721 -0.00616
O4 -0.01850 0.00246 -0.01517
O5 -0.00025 -0.00457 0.00333
O6 -0.00248 -0.00695 0.00336
O7 0.00406 0.00263 0.00453
O8 0.00401 -0.00077 0.00820
O9 0.03967 -0.06848 -0.05050
O10 -0.02333 0.13258 0.43940
O11 -0.00473 0.00058 0.00268
O12 0.00161 -0.00319 0.00240
O13 -0.00468 0.03475 -0.09427
O14 0.00499 -0.00394 0.00205
O15 0.00155 0.00213 0.00089
O16 0.00013 -0.00104 -0.00110
O17 -0.00874 -0.01175 -0.02376
O18 0.00197 0.00045 0.00131
O19 -0.00952 -0.00009 -0.00442
O20 -0.00106 0.00406 -0.00222
O21 0.00011 0.00034 -0.00332
O22 0.00122 -0.00237 -0.00365
O23 -0.00146 0.00116 -0.00411
O24 -0.00092 -0.00155 -0.00173
Sb1 -0.00396 -0.02802 -0.02236
Sb2 -0.00261 -0.00064 -0.00407
Sb3 0.00151 0.00846 0.00069
Sb4 0.02342 -0.00405 0.00713
Sb5 0.00312 -0.00017 0.00007
Lu1 -0.00922 -0.00561 -0.02205
Lu2 -0.01553 -0.00517 0.00515
Lu3 0.00025 0.01109 0.01716

O11 moved by 0.01500 -0.00001 -0.00002
B1 0.21789 -0.09329 0.00847
B2 0.00264 -0.00332 -0.00306
B3 -0.01062 -0.00077 0.00526
B4 -0.00627 0.00444 -0.00056
B5 -0.00409 -0.00226 0.00384
B6 0.00180 -0.00941 -0.00232
B7 0.01004 -0.00097 -0.00961
B8 -0.00370 0.00247 -0.00137
O1 -0.00587 0.00689 0.00231
O2 0.00872 0.00405 -0.00538
O3 0.00421 -0.00039 -0.00429
O4 -0.00331 0.00138 0.00189
O5 0.03578 -0.04830 0.05410
O6 0.00217 -0.00334 -0.00188
O7 0.00609 -0.00323 0.00226
O8 0.00404 -0.00110 0.00167
O9 0.00431 0.00463 -0.00003
O10 -0.00290 0.00308 0.00569
O11 -0.36670 0.19329 -0.09443
O12 0.00395 -0.00839 -0.00306
O13 -0.01139 0.00232 -0.00372
O14 0.01227 0.00005 0.00092
O15 0.06718 -0.04314 -0.03595
O16 0.00297 -0.00507 -0.00200
O17 -0.00557 0.00100 0.00358
O18 0.00700 -0.00386 0.00648
O19 -0.02272 -0.00299 -0.00278
O20 -0.00938 0.01036 0.00575
O21 0.00082 0.00056 -0.00284
O22 0.00006 -0.00340 0.00294
O23 -0.00135 0.00583 0.00480
O24 0.00381 -0.00430 0.00025
Sb1 0.00443 -0.00075 -0.00366
Sb2 0.00538 0.00112 0.00496
Sb3 -0.01799 0.00913 -0.00677
Sb4 0.00466 0.00050 -0.00354
Sb5 0.06885 -0.01996 0.05707
Lu1 -0.00189 0.00082 -0.00118
Lu2 0.00439 0.01227 0.00582
Lu3 -0.00970 -0.00599 0.01042

O11 moved by -0.01500 0.00001 0.00002
B1 -0.23710 0.10611 -0.01583
B2 -0.00254 0.00662 0.00004
B3 0.00984 0.00518 -0.00532
B4 0.00724 -0.00647 0.00153
B5 0.00230 -0.00133 -0.00110
B6 -0.00176 0.00560 0.00659
B7 0.00118 -0.00298 0.00041
B8 0.00175 -0.01040 0.00169
O1 0.00131 -0.00365 -0.00676
O2 0.00280 0.00982 -0.01040
O3 0.00150 -0.00094 -0.00092
O4 0.00068 0.00330 -0.00345
O5 -0.03469 0.04553 -0.05472
O6 -0.00805 -0.00770 0.00259
O7 -0.00396 0.00754 -0.00075
O8 -0.00181 -0.00099 0.00602
O9 -0.00376 -0.00812 -0.00087
O10 -0.00028 -0.00041 0.00077
O11 0.38415 -0.20810 0.09991
O12 -0.00053 0.00418 0.00270
O13 -0.00567 -0.00008 -0.00243
O14 -0.00805 -0.00276 0.00197
O15 -0.06239 0.05113 0.03467
O16 0.00040 0.00533 -0.00024
O17 -0.00017 0.00602 -0.00090
O18 -0.00485 0.00041 -0.00087
O19 0.00717 -0.00402 0.01006
O20 0.00878 -0.00783 -0.00486
O21 -0.00083 0.00018 0.00214
O22 -0.00578 0.00137 0.00611
O23 0.00044 -0.00579 -0.00502
O24 -0.00299 -0.00173 0.00520
Sb1 -0.00658 -0.00591 0.00394
Sb2 -0.00836 0.00053 -0.00501
Sb3 0.01905 -0.00327 0.01256
Sb4 0.00638 -0.00344 -0.00213
Sb5 -0.06122 0.02292 -0.06140
Lu1 0.00163 0.00290 0.00506
Lu2 -0.00692 -0.01226 -0.00978
Lu3 0.01169 0.01351 -0.01115

O11 moved by 0.00460 0.01428 -0.00001
B1 -0.02069 0.08766 -0.00365
B2 0.00052 -0.00392 -0.00115
B3 -0.00122 0.00341 -0.00094
B4 0.00300 -0.00328 0.00083
B5 -0.00008 -0.00133 0.00014
B6 0.00046 0.00239 -0.00350
B7 0.00812 -0.00630 -0.00093
B8 -0.00159 -0.01277 0.00208
O1 0.00173 -0.00288 0.00074
O2 0.00808 0.01222 -0.01179
O3 0.00021 -0.00576 -0.00258
O4 -0.00027 0.00439 -0.00340
O5 -0.03083 0.00537 -0.02664
O6 -0.00430 -0.00664 0.00054
O7 -0.00079 0.00493 0.00038
O8 0.00182 0.00011 0.00524
O9 0.00437 0.00163 -0.00012
O10 -0.00147 0.00537 0.00363
O11 0.07326 -0.12459 0.03000
O12 -0.00078 -0.00109 -0.00134
O13 -0.00814 0.00456 -0.00379
O14 0.00031 -0.00408 0.00475
O15 -0.02286 -0.00794 0.00813
O16 0.00034 0.00433 -0.00410
O17 -0.00491 0.00692 -0.00207
O18 -0.00607 0.00571 0.01232
O19 -0.00991 0.00142 -0.00725
O20 0.00365 0.00138 0.02147
O21 -0.00054 -0.00061 0.00047
O22 -0.00390 0.00256 0.00557
O23 -0.00192 -0.00017 -0.00059
O24 0.00027 -0.00283 0.00374
Sb1 -0.00494 -0.01022 0.00520
Sb2 0.00509 0.01070 -0.00390
Sb3 0.00770 -0.00311 0.00582
Sb4 0.00262 -0.00625 -0.00312
Sb5 0.00047 0.03267 -0.02403
Lu1 0.00007 0.00327 0.00126
Lu2 0.00121 -0.00676 -0.00382
Lu3 0.00191 0.00954 -0.00360

O11 moved by -0.00460 -0.01428 0.00001
B1 0.02254 -0.09194 0.00023
B2 -0.00036 0.00722 -0.00188
B3 0.00037 0.00106 0.00084
B4 -0.00214 0.00125 0.00021
B5 -0.00178 -0.00227 0.00267
B6 -0.00037 -0.00630 0.00773
B7 0.00310 0.00239 -0.00834
B8 -0.00036 0.00499 -0.00174
O1 -0.00638 0.00616 -0.00517
O2 0.00350 0.00160 -0.00400
O3 0.00559 0.00451 -0.00267
O4 -0.00241 0.00026 0.00191
O5 0.03196 -0.00934 0.02691
O6 -0.00154 -0.00439 0.00018
O7 0.00297 -0.00070 0.00112
O8 0.00046 -0.00225 0.00241
O9 -0.00390 -0.00504 -0.00079
O10 -0.00175 -0.00267 0.00287
O11 -0.07798 0.12871 -0.02593
O12 0.00416 -0.00299 0.00106
O13 -0.00895 -0.00229 -0.00234
O14 0.00384 0.00141 -0.00197
O15 0.02923 0.01402 -0.01050
O16 0.00314 -0.00424 0.00187
O17 -0.00087 0.00010 0.00471
O18 0.00840 -0.00932 -0.00695
O19 -0.00561 -0.00843 0.01481
O20 -0.00427 0.00136 -0.02000
O21 0.00055 0.00136 -0.00122
O22 -0.00176 -0.00467 0.00340
O23 0.00098 0.00030 0.00043
O24 0.00062 -0.00323 0.00165
Sb1 0.00290 0.00361 -0.00495
Sb2 -0.00822 -0.00917 0.00377
Sb3 -0.00687 0.00906 -0.00019
Sb4 0.00836 0.00341 -0.00256
Sb5 0.00672 -0.02866 0.01682
Lu1 -0.00028 0.00041 0.00258
Lu2 -0.00358 0.00696 -0.00005
Lu3 0.00000 -0.00223 0.00306

O11 moved by 0.00449 0.00336 0.01391
B1 0.06498 -0.01239 0.07525
B2 0.00080 -0.00081 0.00324
B3 -0.00212 0.00031 0.00725
B4 -0.00268 -0.00217 0.00598
B5 0.00387 -0.00211 -0.00275
B6 0.00428 -0.00463 -0.01595
B7 0.00608 0.00298 -0.01639
B8 -0.00278 -0.00800 -0.00457
O1 0.00037 0.00121 0.00856
O2 0.00809 0.00742 -0.00455
O3 -0.00112 -0.00237 0.00078
O4 -0.00454 0.00137 0.00577
O5 0.05330 -0.05549 0.04334
O6 -0.00094 -0.00436 -0.00337
O7 0.00192 0.00275 -0.00101
O8 0.00158 -0.00042 0.00101
O9 0.00281 0.00006 -0.00295
O10 0.00214 0.00182 0.00162
O11 -0.16284 0.07456 -0.28587
O12 -0.00147 -0.00276 -0.00564
O13 -0.00964 0.00323 -0.00602
O14 0.00735 0.00045 -0.00199
O15 -0.01513 0.00386 -0.01776
O16 0.00274 -0.00222 -0.00642
O17 -0.00206 -0.00129 0.00803
O18 -0.00487 0.00692 0.02662
O19 -0.01811 -0.01255 0.01377
O20 -0.00156 0.01762 0.03610
O21 -0.00227 0.00126 0.00110
O22 -0.00368 0.00224 0.00815
O23 -0.00306 0.00779 0.00876
O24 0.00074 -0.00397 0.00537
Sb1 0.00029 0.00030 -0.00445
Sb2 0.01147 -0.00061 -0.01525
Sb3 -0.01255 0.00453 -0.00259
Sb4 0.00284 -0.00115 -0.00267
Sb5 0.06650 -0.02526 0.14236
Lu1 0.00042 0.00186 -0.00144
Lu2 0.00336 -0.00466 -0.00003
Lu3 0.00551 0.00468 -0.00138

O11 moved by -0.00449 -0.00336 -0.01391
B1 -0.06360 0.01000 -0.07830
B2 -0.00063 0.00404 -0.00630
B3 0.00126 0.00408 -0.00727
B4 0.00350 0.00016 -0.00492
B5 -0.00574 -0.00151 0.00556
B6 -0.00416 0.00079 0.01989
B7 0.00510 -0.00684 0.00698
B8 0.00076 0.00035 0.00486
O1 -0.00501 0.00208 -0.01279
O2 0.00338 0.00630 -0.01114
O3 0.00690 0.00109 -0.00601
O4 0.00185 0.00329 -0.00718
O5 -0.05263 0.05289 -0.04325
O6 -0.00489 -0.00667 0.00409
O7 0.00028 0.00146 0.00252
O8 0.00068 -0.00173 0.00663
O9 -0.00220 -0.00340 0.00207
O10 -0.00538 0.00083 0.00490
O11 0.15284 -0.06924 0.27724
O12 0.00484 -0.00121 0.00543
O13 -0.00748 -0.00098 -0.00015
O14 -0.00303 -0.00307 0.00471
O15 0.02220 0.00215 0.01499
O16 0.00070 0.00235 0.00411
O17 -0.00366 0.00820 -0.00525
O18 0.00734 -0.01060 -0.02142
O19 0.00234 0.00534 -0.00621
O20 0.00100 -0.01424 -0.03378
O21 0.00226 -0.00050 -0.00185
O22 -0.00194 -0.00440 0.00081
O23 0.00207 -0.00753 -0.00876
O24 0.00016 -0.00210 -0.00001
Sb1 -0.00228 -0.00675 0.00453
Sb2 -0.01481 0.00176 0.01483
Sb3 0.01326 0.00155 0.00807
Sb4 0.00813 -0.00168 -0.00294
Sb5 -0.05343 0.02444 -0.13722
Lu1 -0.00062 0.00181 0.00519
Lu2 -0.00567 0.00498 -0.00366
Lu3 -0.00372 0.00251 0.00101

O12 moved by 0.01500 -0.00001 -0.00002
B1 -0.00452 0.00177 0.00037
B2 -0.00518 0.00472 0.00074
B3 0.00149 -0.00262 -0.00316
B4 0.08791 0.00956 -0.00968
B5 0.00819 -0.00567 -0.00496
B6 0.00160 0.00462 -0.00199
B7 -0.00040 -0.00104 0.00008
B8 0.00050 -0.01384 -0.00209
O1 0.03513 0.00443 -0.00463
O2 0.00562 0.01017 -0.00827
O3 -0.01427 -0.00769 0.00334
O4 0.00367 -0.00424 -0.01042
O5 0.00421 -0.00608 -0.00005
O6 0.00006 0.00314 0.00132
O7 0.01814 -0.05806 0.04821
O8 -0.00167 0.00227 0.00591
O9 0.00694 -0.00267 0.00297
O10 0.00756 -0.00067 0.00085
O11 -0.00025 -0.00210 -0.00177
O12 -0.27143 0.03052 -0.00016
O13 -0.00517 -0.00055 -0.00228
O14 0.00187 0.00200 0.00589
O15 0.00593 0.00062 -0.00206
O16 0.01031 0.02508 -0.04628
O17 0.00019 0.00209 0.00061
O18 -0.00756 0.00824 0.01222
O19 -0.00536 -0.00236 0.00140
O20 0.00082 -0.00066 0.00023
O21 -0.00372 0.00453 -0.00389
O22 -0.00509 0.00367 0.00941
O23 0.00114 -0.00448 -0.00021
O24 -0.00260 -0.00301 0.00625
Sb1 -0.00328 -0.00047 0.00187
Sb2 0.09366 -0.00969 0.01488
Sb3 -0.00110 0.00794 0.00719
Sb4 0.00282 -0.00708 -0.00554
Sb5 0.00450 0.00238 -0.00148
Lu1 0.03396 -0.00196 0.00261
Lu2 -0.00726 0.00439 -0.01257
Lu3 0.00264 0.00277 -0.00482

O12 moved by -0.01500 0.00001 0.00002
B1 0.00671 -0.00493 -0.00350
B2 0.00531 -0.00133 -0.00385
B3 -0.00222 0.00702 0.00296
B4 -0.08642 -0.01066 0.00960
B5 -0.01012 0.00202 0.00793
B6 -0.00144 -0.00862 0.00637
B7 0.01160 -0.00286 -0.00929
B8 -0.00247 0.00618 0.00242
O1 -0.03956 -0.00099 -0.00010
O2 0.00591 0.00362 -0.00749
O3 0.02024 0.00669 -0.00877
O4 -0.00634 0.00877 0.00884
O5 -0.00307 0.00257 0.00028
O6 -0.00590 -0.01399 -0.00054
O7 -0.01668 0.06198 -0.04655
O8 0.00392 -0.00432 0.00181
O9 -0.00631 -0.00079 -0.00378
O10 -0.01072 0.00330 0.00567
O11 -0.00472 0.00454 0.00486
O12 0.27566 -0.03841 0.00712
O13 -0.01191 0.00277 -0.00384
O14 0.00218 -0.00466 -0.00316
O15 0.00012 0.00603 -0.00015
O16 -0.00628 -0.02473 0.04400
O17 -0.00594 0.00490 0.00205
O18 0.00989 -0.01198 -0.00688
O19 -0.01010 -0.00465 0.00594
O20 -0.00136 0.00331 0.00086
O21 0.00372 -0.00376 0.00306
O22 -0.00058 -0.00585 -0.00049
O23 -0.00210 0.00468 0.00004
O24 0.00344 -0.00296 -0.00099
Sb1 0.00118 -0.00621 -0.00166
Sb2 -0.10327 0.01357 -0.01916
Sb3 0.00206 -0.00223 -0.00159
Sb4 0.00812 0.00394 0.00014
Sb5 0.00270 0.00138 -0.00464
Lu1 -0.02947 0.00642 -0.00069
Lu2 0.00492 -0.00441 0.00889
Lu3 -0.00069 0.00464 0.00429

O12 moved by 0.00460 0.01428 -0.00001
B1 0.00305 -0.00368 0.00024
B2 0.00050 0.00560 -0.00511
B3 -0.00015 -0.00721 -0.00326
B4 0.02861 0.14515 -0.09241
B5 -0.00230 -0.00782 0.00847
B6 0.00082 -0.00473 0.00566
B7 0.00470 -0.00076 -0.00397
B8 -0.00174 -0.00123 -0.00005
O1 0.00494 0.00646 -0.00709
O2 0.00767 0.00691 -0.00778
O3 -0.00786 0.00341 -0.00887
O4 -0.00322 0.00050 -0.00018
O5 0.00004 -0.00048 -0.00061
O6 0.00544 0.00801 0.00022
O7 -0.04035 0.03190 -0.03731
O8 0.00009 0.00498 0.00617
O9 0.00193 -0.00460 0.00228
O10 -0.00119 -0.00184 0.00512
O11 -0.00778 0.00307 0.00097
O12 -0.05084 -0.21109 0.18915
O13 -0.00934 -0.00031 -0.00167
O14 0.00363 0.00346 0.00596
O15 0.00272 0.00642 -0.00107
O16 0.02856 0.01173 -0.05489
O17 -0.00261 0.00333 0.00009
O18 0.00264 -0.00549 0.00100
O19 -0.00758 -0.00464 0.00339
O20 0.00041 0.00236 -0.00106
O21 0.00086 0.00324 -0.00834
O22 -0.00343 -0.00381 0.00252
O23 -0.00136 0.00224 -0.00111
O24 0.00023 0.00189 -0.00241
Sb1 -0.00190 -0.00559 0.00097
Sb2 0.02733 0.01597 0.00421
Sb3 -0.00278 -0.00810 0.00100
Sb4 0.00081 -0.01475 0.00234
Sb5 0.00577 0.00688 -0.00646
Lu1 0.01056 0.01204 -0.00230
Lu2 0.00355 -0.00570 0.00663
Lu3 -0.00042 0.00628 -0.00045

O12 moved by -0.00460 -0.01428 0.00001
B1 -0.00089 0.00055 -0.00334
B2 -0.00036 -0.00233 0.00209
B3 -0.00064 0.01163 0.00309
B4 -0.02652 -0.15329 0.10404
B5 0.00045 0.00421 -0.00567
B6 -0.00074 0.00098 -0.00156
B7 0.00652 -0.00316 -0.00531
B8 -0.00022 -0.00667 0.00040
O1 -0.00943 -0.00328 0.00282
O2 0.00383 0.00692 -0.00802
O3 0.01351 -0.00457 0.00345
O4 0.00057 0.00419 -0.00133
O5 0.00117 -0.00313 0.00082
O6 -0.01113 -0.01885 0.00048
O7 0.04314 -0.02757 0.03932
O8 0.00215 -0.00708 0.00152
O9 -0.00132 0.00121 -0.00319
O10 -0.00197 0.00453 0.00135
O11 0.00280 -0.00065 0.00212
O12 0.05114 0.21251 -0.20120
O13 -0.00774 0.00256 -0.00448
O14 0.00052 -0.00610 -0.00312
O15 0.00335 0.00019 -0.00114
O16 -0.02527 -0.01109 0.05330
O17 -0.00316 0.00368 0.00260
O18 -0.00040 0.00203 0.00460
O19 -0.00792 -0.00235 0.00398
O20 -0.00098 0.00029 0.00229
O21 -0.00082 -0.00250 0.00755
O22 -0.00225 0.00176 0.00649
O23 0.00044 -0.00219 0.00093
O24 0.00064 -0.00793 0.00780
Sb1 -0.00016 -0.00107 -0.00074
Sb2 -0.02970 -0.01438 -0.00413
Sb3 0.00367 0.01401 0.00478
Sb4 0.01020 0.01187 -0.00797
Sb5 0.00155 -0.00335 0.00015
Lu1 -0.01039 -0.00855 0.00590
Lu2 -0.00599 0.00581 -0.01051
Lu3 0.00237 0.00114 -0.00017

O12 moved by 0.00449 0.00336 0.01391
B1 -0.00071 -0.00024 0.00307
B2 -0.00304 0.00050 0.00452
B3 -0.00225 0.00102 0.00388
B4 0.02896 -0.05818 0.14845
B5 0.00387 0.00338 -0.01025
B6 0.00090 0.00596 -0.00703
B7 0.00679 -0.00169 -0.00841
B8 -0.00002 -0.01869 -0.00465
O1 0.01484 -0.00160 0.00534
O2 0.00654 0.01119 -0.00876
O3 -0.00287 -0.01125 0.00753
O4 -0.00615 0.00638 0.00324
O5 0.00164 -0.00389 -0.00177
O6 -0.00013 -0.00377 -0.00323
O7 0.03414 -0.06165 0.02583
O8 -0.00004 -0.00344 0.00097
O9 0.00374 -0.00081 -0.00202
O10 0.00268 0.00257 -0.00071
O11 -0.00589 0.00060 -0.00395
O12 -0.07369 0.15098 -0.26250
O13 -0.00748 0.00139 -0.00421
O14 0.00583 0.00228 0.00602
O15 0.00426 0.00048 -0.00140
O16 -0.03887 -0.03288 0.03776
O17 -0.00349 0.00435 0.00352
O18 0.00673 0.00755 0.01686
O19 -0.00938 -0.00343 0.00576
O20 -0.00271 0.00062 0.00427
O21 -0.00318 -0.00313 0.00749
O22 -0.00478 0.00494 0.01116
O23 0.00072 -0.00402 0.00127
O24 0.00149 -0.00782 0.01180
Sb1 -0.00281 -0.00121 0.00279
Sb2 0.03702 0.00003 0.02817
Sb3 -0.00077 0.00463 0.00980
Sb4 0.00867 0.00873 -0.01228
Sb5 0.00941 -0.00669 -0.01059
Lu1 -0.00297 -0.00151 0.01810
Lu2 -0.00796 0.00531 -0.01599
Lu3 0.00096 0.00298 -0.00986

O12 moved by -0.00449 -0.00336 -0.01391
B1 0.00291 -0.00292 -0.00617
B2 0.00320 0.00279 -0.00752
B3 0.00145 0.00341 -0.00391
B4 -0.02839 0.04801 -0.14035
B5 -0.00579 -0.00699 0.01308
B6 -0.00082 -0.00973 0.01112
B7 0.00446 -0.00224 -0.00089
B8 -0.00197 0.01107 0.00497
O1 -0.01947 0.00473 -0.00958
O2 0.00495 0.00258 -0.00699
O3 0.00856 0.01017 -0.01288
O4 0.00354 -0.00172 -0.00472
O5 -0.00047 0.00031 0.00196
O6 -0.00575 -0.00732 0.00392
O7 -0.03198 0.06519 -0.02477
O8 0.00229 0.00131 0.00668
O9 -0.00316 -0.00261 0.00108
O10 -0.00592 0.00017 0.00716
O11 0.00094 0.00186 0.00703
O12 0.08189 -0.14714 0.25761
O13 -0.00962 0.00086 -0.00195
O14 -0.00167 -0.00484 -0.00325
O15 0.00181 0.00613 -0.00082
O16 0.04181 0.03271 -0.04015
O17 -0.00228 0.00266 -0.00083
O18 -0.00484 -0.01118 -0.01179
O19 -0.00614 -0.00359 0.00163
O20 0.00213 0.00204 -0.00302
O21 0.00330 0.00392 -0.00828
O22 -0.00085 -0.00710 -0.00220
O23 -0.00164 0.00408 -0.00143
O24 -0.00062 0.00180 -0.00646
Sb1 0.00077 -0.00548 -0.00260
Sb2 -0.04335 0.00280 -0.02973
Sb3 0.00171 0.00127 -0.00409
Sb4 0.00229 -0.01170 0.00666
Sb5 -0.00202 0.01020 0.00425
Lu1 0.00231 0.00525 -0.01422
Lu2 0.00554 -0.00522 0.01215
Lu3 0.00090 0.00444 0.00930

O13 moved by 0.01500 -0.00001 -0.00002
B1 0.00532 -0.00411 -0.00485
B2 0.09885 -0.03497 0.03131
B3 -0.00324 0.01147 0.00221
B4 -0.01632 0.00694 0.00544
B5 -0.00124 0.00513 -0.00434
B6 0.00209 -0.00356 0.00140
B7 0.00970 -0.00408 -0.00622
B8 -0.00456 -0.00140 0.00646
O1 -0.00271 0.00250 -0.00165
O2 0.00818 0.00800 -0.01035
O3 0.00332 -0.00285 0.00076
O4 -0.00376 0.00281 0.00053
O5 -0.00001 -0.00218 0.00248
O6 0.00037 -0.00812 -0.00239
O7 0.02381 -0.00713 0.00898
O8 0.00577 -0.00861 -0.00456
O9 -0.01069 -0.03519 0.01498
O10 -0.02735 0.00296 0.00723
O11 -0.00531 0.00254 0.00095
O12 0.00505 -0.00392 0.00035
O13 -0.13818 0.05788 -0.03708
O14 0.00443 -0.00630 0.00117
O15 0.00397 0.00787 0.00051
O16 0.01675 0.00447 -0.00783
O17 -0.00414 0.00883 0.00410
O18 0.00221 -0.00500 0.00097
O19 -0.00855 0.00050 0.00436
O20 -0.00712 0.00585 -0.00099
O21 0.00276 -0.00493 0.00065
O22 0.00353 -0.00915 -0.00380
O23 -0.00313 0.00137 -0.00417
O24 0.04885 -0.00598 0.01080
Sb1 0.00190 -0.00558 -0.00031
Sb2 0.00000 0.00271 -0.00095
Sb3 -0.00363 0.00275 0.00395
Sb4 -0.03112 -0.00204 -0.00751
Sb5 0.00479 -0.00216 -0.00277
Lu1 -0.00343 0.00259 -0.00546
Lu2 0.02261 0.00965 -0.01001
Lu3 0.00025 0.01041 0.00564

O13 moved by -0.01500 0.00001 0.00002
B1 -0.00319 0.00104 0.00182
B2 -0.09687 0.03710 -0.03319
B3 0.00245 -0.00687 -0.00229
B4 0.01722 -0.00906 -0.00427
B5 -0.00056 -0.00862 0.00696
B6 -0.00201 -0.00024 0.00272
B7 0.00152 0.00017 -0.00306
B8 0.00265 -0.00639 -0.00622
O1 -0.00195 0.00068 -0.00270
O2 0.00323 0.00580 -0.00533
O3 0.00241 0.00157 -0.00585
O4 0.00116 0.00188 -0.00200
O5 0.00121 -0.00140 -0.00230
O6 -0.00620 -0.00302 0.00308
O7 -0.02199 0.01152 -0.00772
O8 -0.00341 0.00628 0.01215
O9 0.01194 0.03131 -0.01558
O10 0.02410 -0.00052 0.00036
O11 0.00040 -0.00014 0.00208
O12 -0.00169 -0.00006 -0.00071
O13 0.12154 -0.05165 0.02607
O14 -0.00027 0.00354 0.00157
O15 0.00209 -0.00143 -0.00282
O16 -0.01304 -0.00409 0.00551
O17 -0.00161 -0.00178 -0.00133
O18 0.00007 0.00146 0.00456
O19 -0.00704 -0.00755 0.00302
O20 0.00655 -0.00326 0.00217
O21 -0.00274 0.00556 -0.00131
O22 -0.00920 0.00721 0.01289
O23 0.00228 -0.00127 0.00406
O24 -0.04783 -0.00013 -0.00520
Sb1 -0.00381 -0.00138 0.00029
Sb2 -0.00299 -0.00112 0.00085
Sb3 0.00456 0.00316 0.00178
Sb4 0.04270 -0.00102 0.00205
Sb5 0.00259 0.00573 -0.00352
Lu1 0.00292 0.00118 0.00910
Lu2 -0.02876 -0.01142 0.00836
Lu3 0.00160 -0.00279 -0.00602

O13 moved by 0.00460 0.01428 -0.00001
B1 -0.00099 -0.00964 -0.00432
B2 -0.00820 0.22238 -0.15379
B3 0.00044 -0.00200 -0.00022
B4 -0.00305 0.00234 0.00125
B5 -0.00014 -0.00656 0.00684
B6 -0.00002 -0.00445 0.01000
B7 0.00339 0.00097 -0.00728
B8 -0.00155 -0.00313 0.00057
O1 -0.00104 0.00584 -0.00907
O2 0.00538 0.00531 -0.00746
O3 0.00458 0.00118 -0.00572
O4 -0.00278 -0.00026 -0.00168
O5 0.00115 -0.00067 0.00105
O6 -0.00368 -0.00153 -0.00063
O7 0.00832 -0.00616 0.00665
O8 -0.00016 0.00145 0.00345
O9 -0.04122 0.06043 -0.03668
O10 -0.00944 -0.01537 -0.02642
O11 -0.00218 0.00466 0.00240
O12 0.00113 -0.00355 0.00104
O13 0.00781 -0.30975 0.24164
O14 0.00001 0.00180 0.00147
O15 0.00629 0.01227 0.00082
O16 0.00793 -0.00128 0.00045
O17 -0.00069 -0.00092 0.00067
O18 0.00087 -0.00250 0.00290
O19 -0.00172 0.00286 0.00800
O20 -0.00307 0.01799 -0.01087
O21 -0.00132 0.00497 -0.00233
O22 -0.00556 -0.00604 0.00536
O23 -0.00109 0.00020 -0.00637
O24 0.01141 0.00219 -0.00341
Sb1 -0.00206 0.00852 -0.00172
Sb2 -0.00414 -0.00214 0.00212
Sb3 -0.00144 0.00416 0.00449
Sb4 0.00650 0.00977 -0.00852
Sb5 0.00127 -0.00817 -0.00374
Lu1 0.00818 0.00155 0.01400
Lu2 0.01577 0.02160 -0.01229
Lu3 0.00511 -0.00836 -0.01267

O13 moved by -0.00460 -0.01428 0.00001
B1 0.00318 0.00655 0.00126
B2 0.00373 -0.21095 0.13778
B3 -0.00121 0.00639 0.00011
B4 0.00399 -0.00435 -0.00024
B5 -0.00168 0.00291 -0.00402
B6 0.00013 0.00052 -0.00585
B7 0.00782 -0.00482 -0.00202
B8 -0.00039 -0.00463 -0.00023
O1 -0.00359 -0.00260 0.00468
O2 0.00614 0.00852 -0.00832
O3 0.00117 -0.00247 0.00049
O4 0.00013 0.00490 0.00018
O5 0.00001 -0.00289 -0.00089
O6 -0.00220 -0.00948 0.00135
O7 -0.00615 0.01045 -0.00516
O8 0.00241 -0.00356 0.00429
O9 0.04065 -0.06265 0.03495
O10 0.00612 0.01755 0.03344
O11 -0.00272 -0.00228 0.00064
O12 0.00223 -0.00051 -0.00130
O13 -0.01728 0.30387 -0.23577
O14 0.00408 -0.00441 0.00129
O15 -0.00029 -0.00568 -0.00302
O16 -0.00445 0.00152 -0.00275
O17 -0.00507 0.00790 0.00202
O18 0.00142 -0.00106 0.00260
O19 -0.01373 -0.00980 -0.00053
O20 0.00253 -0.01571 0.01233
O21 0.00130 -0.00418 0.00160
O22 -0.00005 0.00392 0.00360
O23 0.00017 -0.00005 0.00621
O24 -0.01084 -0.00828 0.00878
Sb1 -0.00003 -0.01531 0.00192
Sb2 0.00101 0.00371 -0.00218
Sb3 0.00243 0.00170 0.00124
Sb4 0.00467 -0.01264 0.00284
Sb5 0.00597 0.01177 -0.00254
Lu1 -0.00842 0.00222 -0.01011
Lu2 -0.02009 -0.02189 0.00932
Lu3 -0.00311 0.01577 0.01199

O13 moved by 0.00449 0.00336 0.01391
B1 0.00109 -0.00276 0.00074
B2 0.05424 -0.10240 0.20191
B3 -0.00197 0.00530 0.00302
B4 -0.00642 0.00169 0.00366
B5 0.00184 0.00612 -0.00960
B6 -0.00025 0.00250 -0.00346
B7 0.00296 -0.00220 -0.01276
B8 0.00095 -0.00414 -0.00642
O1 -0.00218 -0.00350 0.00379
O2 -0.00037 0.00476 -0.00179
O3 0.00015 0.00016 0.00565
O4 0.00063 0.00355 0.00388
O5 0.00265 -0.00096 0.00016
O6 -0.00158 -0.00754 -0.00115
O7 0.01147 -0.00019 -0.00005
O8 0.00016 -0.00324 -0.00648
O9 0.00194 -0.02691 -0.01336
O10 -0.00336 -0.02589 0.09203
O11 -0.00366 0.00183 -0.00101
O12 0.00305 -0.00170 -0.00136
O13 -0.06456 0.17729 -0.30487
O14 0.00374 -0.00386 -0.00062
O15 0.00427 0.00166 -0.00462
O16 0.00677 0.00290 -0.00734
O17 0.00000 0.00536 0.00966
O18 0.00049 -0.00126 0.00494
O19 -0.00475 0.00144 0.00740
O20 -0.00243 -0.00585 0.00355
O21 0.00135 -0.00512 0.00305
O22 -0.00808 0.00301 0.00883
O23 -0.00189 -0.00213 0.00639
O24 0.02302 -0.00818 0.01537
Sb1 0.00829 -0.02281 -0.01876
Sb2 0.00382 0.00368 -0.00271
Sb3 -0.00213 0.00054 -0.00143
Sb4 -0.01747 -0.00631 0.00929
Sb5 0.00292 0.00234 -0.00022
Lu1 -0.01107 0.01000 -0.00469
Lu2 -0.00498 -0.00079 0.01400
Lu3 0.00138 0.00361 0.00536

O13 moved by -0.00449 -0.00336 -0.01391
B1 0.00111 -0.00039 -0.00390
B2 -0.05532 0.11678 -0.21165
B3 0.00116 -0.00083 -0.00312
B4 0.00731 -0.00370 -0.00267
B5 -0.00369 -0.00969 0.01240
B6 0.00035 -0.00635 0.00768
B7 0.00827 -0.00174 0.00345
B8 -0.00294 -0.00364 0.00680
O1 -0.00245 0.00680 -0.00823
O2 0.01194 0.00907 -0.01401
O3 0.00563 -0.00146 -0.01088
O4 -0.00332 0.00112 -0.00537
O5 -0.00147 -0.00262 0.00008
O6 -0.00426 -0.00353 0.00189
O7 -0.00933 0.00445 0.00160
O8 0.00203 0.00113 0.01402
O9 -0.00104 0.02301 0.01305
O10 0.00037 0.02978 -0.08801
O11 -0.00128 0.00061 0.00406
O12 0.00034 -0.00238 0.00113
O13 0.04782 -0.18683 0.30728
O14 0.00042 0.00116 0.00334
O15 0.00179 0.00497 0.00241
O16 -0.00338 -0.00265 0.00502
O17 -0.00578 0.00160 -0.00704
O18 0.00181 -0.00229 0.00055
O19 -0.01068 -0.00828 0.00000
O20 0.00181 0.00842 -0.00243
O21 -0.00134 0.00583 -0.00378
O22 0.00239 -0.00514 0.00011
O23 0.00090 0.00220 -0.00649
O24 -0.02177 0.00212 -0.00986
Sb1 -0.01042 0.01624 0.01894
Sb2 -0.00698 -0.00213 0.00259
Sb3 0.00309 0.00537 0.00708
Sb4 0.02851 0.00333 -0.01461
Sb5 0.00435 0.00120 -0.00599
Lu1 0.01087 -0.00638 0.00836
Lu2 0.00264 0.00096 -0.01802
Lu3 0.00057 0.00384 -0.00580

O14 moved by 0.01500 -0.00001 -0.00002
B1 -0.01211 0.00610 0.00635
B2 -0.00221 0.00973 -0.00099
B3 0.08720 0.02418 -0.03288
B4 0.00586 -0.00361 -0.00102
B5 0.00300 -0.00500 -0.00140
B6 -0.00221 0.00175 0.00710
B7 0.00317 -0.00332 0.00325
B8 0.00313 -0.00536 -0.00166
O1 0.00031 -0.00041 -0.00628
O2 0.00406 0.00692 -0.00659
O3 0.00034 -0.00089 -0.00113
O4 0.00197 0.00077 -0.00430
O5 0.00274 -0.00216 -0.00275
O6 -0.01229 0.00207 -0.03151
O7 -0.00232 0.00383 0.00023
O8 -0.02443 -0.01453 0.01033
O9 0.00863 -0.01449 -0.00757
O10 -0.00038 -0.00165 0.00039
O11 0.00761 -0.00392 0.00505
O12 0.00156 -0.00035 0.00357
O13 -0.00616 -0.00179 -0.00134
O14 -0.12732 0.00351 0.03025
O15 0.02338 0.00961 -0.00907
O16 -0.00045 0.00304 0.00253
O17 -0.00187 0.00515 -0.00219
O18 -0.00478 -0.00162 0.00663
O19 0.03440 0.00365 -0.00255
O20 0.00370 -0.00696 -0.00073
O21 0.00041 0.00402 0.00334
O22 -0.00754 -0.00423 0.00740
O23 0.00194 -0.00208 -0.00202
O24 -0.00151 0.00200 0.00303
Sb1 -0.00027 -0.00338 0.00170
Sb2 -0.00192 0.00063 -0.00367
Sb3 -0.00274 -0.00327 0.00551
Sb4 0.00990 -0.00052 0.00063
Sb5 -0.03222 -0.00009 -0.00534
Lu1 0.00052 0.00642 0.00564
Lu2 -0.00520 -0.00190 -0.00287
Lu3 0.04410 -0.01186 0.02493

O14 moved by -0.01500 0.00001 0.00002
B1 0.01434 -0.00932 -0.00928
B2 0.00235 -0.00640 -0.00205
B3 -0.08973 -0.02133 0.03491
B4 -0.00493 0.00159 0.00204
B5 -0.00477 0.00130 0.00421
B6 0.00232 -0.00574 -0.00301
B7 0.00800 -0.00048 -0.01273
B8 -0.00507 -0.00237 0.00188
O1 -0.00498 0.00373 0.00193
O2 0.00747 0.00686 -0.00910
O3 0.00542 -0.00037 -0.00409
O4 -0.00467 0.00382 0.00299
O5 -0.00163 -0.00134 0.00283
O6 0.00575 -0.01339 0.03285
O7 0.00444 0.00044 0.00124
O8 0.02702 0.01135 -0.00222
O9 -0.00802 0.01093 0.00651
O10 -0.00283 0.00429 0.00608
O11 -0.01271 0.00634 -0.00207
O12 0.00187 -0.00371 -0.00379
O13 -0.01086 0.00400 -0.00480
O14 0.12972 -0.00143 -0.03365
O15 -0.01703 -0.00280 0.00674
O16 0.00383 -0.00292 -0.00487
O17 -0.00385 0.00171 0.00494
O18 0.00705 -0.00190 -0.00106
O19 -0.05022 -0.01085 0.01005
O20 -0.00432 0.00973 0.00201
O21 -0.00042 -0.00315 -0.00398
O22 0.00178 0.00207 0.00163
O23 -0.00291 0.00228 0.00197
O24 0.00229 -0.00801 0.00232
Sb1 -0.00194 -0.00321 -0.00158
Sb2 -0.00127 0.00094 0.00357
Sb3 0.00404 0.00940 -0.00001
Sb4 0.00099 -0.00201 -0.00593
Sb5 0.03971 0.00374 -0.00089
Lu1 -0.00066 -0.00292 -0.00198
Lu2 0.00280 0.00193 -0.00101
Lu3 -0.03834 0.01719 -0.02260

O14 moved by 0.00460 0.01428 -0.00001
B1 -0.00469 0.00344 0.00014
B2 0.00123 -0.00615 -0.00129
B3 0.04933 0.21539 -0.19273
B4 -0.00403 -0.00890 0.00206
B5 -0.00153 0.00258 -0.00384
B6 -0.00122 0.00256 0.00376
B7 0.00821 -0.00815 0.00502
B8 -0.00321 -0.00825 0.00673
O1 -0.00060 -0.00109 -0.00427
O2 0.00743 0.01062 -0.01284
O3 0.00152 -0.00347 -0.00097
O4 -0.00011 0.00425 -0.00596
O5 0.00225 -0.00346 0.00084
O6 -0.00006 -0.01978 -0.02307
O7 0.00193 0.00597 0.00038
O8 -0.01619 0.08371 -0.04461
O9 -0.00727 0.00519 0.00366
O10 -0.00224 0.00437 0.00443
O11 0.00199 -0.00354 0.00476
O12 0.00478 0.00221 0.00267
O13 -0.01251 0.00486 -0.00472
O14 -0.03463 -0.29734 0.28741
O15 0.01309 0.00227 -0.00294
O16 0.00528 0.00899 -0.00125
O17 -0.00467 0.01092 -0.00116
O18 0.00042 -0.00118 -0.00408
O19 0.00791 0.00621 -0.00289
O20 0.00171 -0.00774 0.00056
O21 0.00126 -0.00408 -0.00078
O22 -0.00351 0.00469 -0.00090
O23 0.00050 -0.00318 -0.00319
O24 0.00404 -0.00098 0.00782
Sb1 0.00439 -0.00658 0.00708
Sb2 -0.00263 0.00412 0.00002
Sb3 -0.00858 -0.00209 0.01223
Sb4 0.01189 -0.02287 -0.01970
Sb5 -0.01804 0.00810 -0.00981
Lu1 0.00081 0.00535 -0.00142
Lu2 -0.00446 -0.00429 -0.00301
Lu3 0.00022 0.01728 -0.00416

O14 moved by -0.00460 -0.01428 0.00001
B1 0.00690 -0.00659 -0.00328
B2 -0.00107 0.00937 -0.00176
B3 -0.04954 -0.20501 0.17752
B4 0.00497 0.00692 -0.00103
B5 -0.00032 -0.00611 0.00664
B6 0.00134 -0.00646 0.00043
B7 0.00305 0.00421 -0.01433
B8 0.00126 0.00042 -0.00642
O1 -0.00407 0.00439 -0.00014
O2 0.00410 0.00321 -0.00296
O3 0.00426 0.00216 -0.00428
O4 -0.00259 0.00041 0.00448
O5 -0.00111 -0.00012 -0.00061
O6 -0.00612 0.00825 0.02435
O7 0.00024 -0.00173 0.00111
O8 0.01775 -0.08383 0.05056
O9 0.00789 -0.00851 -0.00454
O10 -0.00100 -0.00168 0.00207
O11 -0.00692 0.00597 -0.00171
O12 -0.00147 -0.00633 -0.00303
O13 -0.00460 -0.00259 -0.00142
O14 0.03923 0.28699 -0.26842
O15 -0.00702 0.00430 0.00075
O16 -0.00188 -0.00868 -0.00100
O17 -0.00111 -0.00390 0.00382
O18 0.00191 -0.00231 0.00959
O19 -0.02372 -0.01332 0.01030
O20 -0.00229 0.01050 0.00060
O21 -0.00126 0.00480 0.00003
O22 -0.00210 -0.00682 0.00996
O23 -0.00145 0.00328 0.00305
O24 -0.00315 -0.00507 -0.00237
Sb1 -0.00641 -0.00003 -0.00677
Sb2 -0.00047 -0.00260 -0.00006
Sb3 0.00960 0.00816 -0.00654
Sb4 -0.00086 0.02003 0.01397
Sb5 0.02548 -0.00467 0.00360
Lu1 -0.00105 -0.00174 0.00525
Lu2 0.00202 0.00444 -0.00088
Lu3 0.00157 -0.00973 0.00346

O14 moved by 0.00449 0.00336 0.01391
B1 -0.00117 0.00031 0.00600
B2 -0.00057 0.00166 -0.00026
B3 0.00252 -0.10399 0.24513
B4 -0.00063 -0.00262 0.00401
B5 -0.00184 -0.00490 -0.00648
B6 0.00090 -0.00481 -0.00088
B7 0.00635 0.00053 -0.01162
B8 0.00159 0.00244 -0.00481
O1 -0.00343 0.00251 -0.00024
O2 0.00429 0.00247 -0.00261
O3 0.00199 0.00065 0.00082
O4 -0.00420 -0.00117 0.00594
O5 -0.00300 -0.00066 -0.00405
O6 -0.04477 -0.03358 0.07109
O7 -0.00034 0.00202 -0.00214
O8 -0.00402 -0.04148 -0.00670
O9 -0.00386 -0.00092 -0.00644
O10 -0.00187 0.00116 0.00238
O11 0.00038 0.00235 -0.00091
O12 0.00657 0.00239 0.00392
O13 -0.00913 0.00150 -0.00503
O14 -0.01019 0.18613 -0.35510
O15 0.01111 0.00690 -0.00954
O16 0.00392 -0.00233 -0.00499
O17 -0.00197 0.00139 0.00379
O18 -0.00243 -0.00744 0.01912
O19 0.00706 -0.00692 0.00774
O20 -0.00012 0.00205 0.00288
O21 0.00289 0.00431 0.00650
O22 -0.00465 -0.00743 0.00779
O23 -0.00154 0.00203 0.00547
O24 0.00115 0.00342 0.00429
Sb1 -0.00216 -0.00141 -0.00453
Sb2 -0.00333 -0.00210 -0.00950
Sb3 0.01586 0.01924 -0.00631
Sb4 0.00891 -0.00416 0.01201
Sb5 0.00036 -0.00165 0.00569
Lu1 0.00326 -0.00896 -0.00606
Lu2 -0.00448 -0.00026 -0.00044
Lu3 0.03058 -0.00870 0.03408

O14 moved by -0.00449 -0.00336 -0.01391
B1 0.00336 -0.00346 -0.00916
B2 0.00071 0.00157 -0.00279
B3 0.00042 0.12019 -0.25547
B4 0.00158 0.00059 -0.00307
B5 -0.00002 0.00123 0.00921
B6 -0.00082 0.00096 0.00513
B7 0.00484 -0.00444 0.00236
B8 -0.00352 -0.01017 0.00515
O1 -0.00119 0.00074 -0.00422
O2 0.00720 0.01132 -0.01311
O3 0.00375 -0.00192 -0.00602
O4 0.00155 0.00583 -0.00747
O5 0.00421 -0.00290 0.00427
O6 0.03993 0.02323 -0.07160
O7 0.00249 0.00227 0.00366
O8 0.00651 0.03885 0.01503
O9 0.00434 -0.00239 0.00555
O10 -0.00136 0.00153 0.00412
O11 -0.00536 0.00007 0.00398
O12 -0.00323 -0.00653 -0.00418
O13 -0.00795 0.00077 -0.00113
O14 0.00692 -0.19939 0.36728
O15 -0.00510 -0.00029 0.00730
O16 -0.00053 0.00258 0.00271
O17 -0.00377 0.00559 -0.00110
O18 0.00467 0.00375 -0.01331
O19 -0.02224 -0.00007 -0.00036
O20 -0.00044 0.00054 -0.00171
O21 -0.00286 -0.00356 -0.00719
O22 -0.00105 0.00531 0.00118
O23 0.00064 -0.00192 -0.00568
O24 -0.00026 -0.00931 0.00112
Sb1 0.00006 -0.00524 0.00471
Sb2 0.00025 0.00365 0.00937
Sb3 -0.01490 -0.01345 0.01196
Sb4 0.00214 0.00135 -0.01741
Sb5 0.00677 0.00524 -0.01200
Lu1 -0.00354 0.01269 0.00985
Lu2 0.00200 0.00036 -0.00340
Lu3 -0.02619 0.01481 -0.03354

O15 moved by 0.01500 -0.00001 -0.00002
B1 0.23231 -0.05342 -0.17802
B2 0.00317 -0.00271 -0.00224
B3 -0.01241 0.00416 -0.00718
B4 -0.00240 0.00142 -0.00077
B5 -0.00578 -0.00238 0.00784
B6 0.00505 -0.00451 -0.00508
B7 0.00704 -0.00217 -0.00651
B8 -0.00285 -0.00147 0.00336
O1 -0.00576 -0.00020 0.00120
O2 0.00714 0.00757 -0.01085
O3 0.00726 0.00030 -0.00641
O4 -0.00321 0.00258 -0.00008
O5 -0.01472 0.00294 -0.03748
O6 0.00042 -0.00583 0.00886
O7 0.00135 -0.00124 0.00186
O8 0.00609 -0.00486 0.00490
O9 -0.00253 0.00697 0.00380
O10 -0.00335 0.00303 0.00502
O11 0.06308 -0.04782 -0.02837
O12 0.00461 -0.00332 0.00057
O13 -0.00762 0.00428 -0.00279
O14 0.02206 0.00264 0.00265
O15 -0.32829 0.07792 0.24493
O16 0.00247 -0.00279 -0.00101
O17 -0.00304 0.00307 0.00128
O18 0.00643 -0.00399 -0.00340
O19 -0.01139 -0.00633 0.00722
O20 0.01503 0.00585 0.01867
O21 -0.00049 -0.00062 -0.00729
O22 0.00210 0.00769 0.00219
O23 -0.00368 0.00390 0.00113
O24 0.00636 -0.00975 -0.00578
Sb1 -0.00614 -0.00625 0.00247
Sb2 -0.00699 0.00706 0.01217
Sb3 0.01451 0.00282 -0.00607
Sb4 -0.00196 0.00340 -0.00213
Sb5 -0.01149 0.01230 -0.02022
Lu1 0.00226 -0.00098 -0.00044
Lu2 0.01719 0.00396 0.00012
Lu3 0.00819 -0.00321 0.00188

O15 moved by -0.01500 0.00001 0.00002
B1 -0.22138 0.04498 0.15894
B2 -0.00299 0.00595 -0.00082
B3 0.01179 0.00030 0.00718
B4 0.00325 -0.00340 0.00176
B5 0.00391 -0.00118 -0.00506
B6 -0.00489 0.00060 0.00927
B7 0.00417 -0.00175 -0.00274
B8 0.00088 -0.00627 -0.00301
O1 0.00110 0.00348 -0.00561
O2 0.00438 0.00623 -0.00490
O3 -0.00148 -0.00159 0.00117
O4 0.00056 0.00209 -0.00143
O5 0.01534 -0.00655 0.03807
O6 -0.00639 -0.00526 -0.00835
O7 0.00089 0.00542 -0.00031
O8 -0.00397 0.00281 0.00275
O9 0.00315 -0.01033 -0.00469
O10 0.00013 -0.00036 0.00149
O11 -0.06650 0.04880 0.03038
O12 -0.00121 -0.00079 -0.00082
O13 -0.00950 -0.00202 -0.00334
O14 -0.01836 -0.00547 0.00016
O15 0.32534 -0.06414 -0.23139
O16 0.00095 0.00303 -0.00127
O17 -0.00273 0.00393 0.00140
O18 -0.00410 0.00040 0.00886
O19 -0.00419 -0.00061 0.00010
O20 -0.01532 -0.00305 -0.01711
O21 0.00056 0.00135 0.00650
O22 -0.00778 -0.00989 0.00675
O23 0.00273 -0.00377 -0.00132
O24 -0.00553 0.00381 0.01130
Sb1 0.00411 -0.00036 -0.00223
Sb2 0.00387 -0.00544 -0.01211
Sb3 -0.01374 0.00309 0.01177
Sb4 0.01299 -0.00632 -0.00354
Sb5 0.01897 -0.00872 0.01377
Lu1 -0.00249 0.00470 0.00427
Lu2 -0.01982 -0.00361 -0.00388
Lu3 -0.00667 0.00992 -0.00192

O15 moved by 0.00460 0.01428 -0.00001
B1 0.02312 0.08500 0.00157
B2 0.00591 -0.01325 0.00074
B3 -0.00309 0.01018 -0.00517
B4 0.00829 -0.00630 0.00241
B5 -0.00233 0.00337 -0.00254
B6 0.00104 0.00121 -0.00187
B7 0.00558 -0.00491 0.00095
B8 -0.00059 -0.00597 -0.00069
O1 -0.00352 -0.00183 0.00048
O2 0.00450 0.00792 -0.00820
O3 0.00285 -0.00158 -0.00112
O4 -0.00046 0.00379 -0.00341
O5 -0.00227 -0.02594 -0.02035
O6 -0.00118 -0.00801 0.00571
O7 -0.00565 0.01702 -0.00572
O8 0.00033 -0.00500 0.00337
O9 0.00250 0.02178 0.00725
O10 -0.00311 0.00456 0.00461
O11 -0.02770 -0.00983 0.00716
O12 -0.00003 0.00156 -0.00296
O13 -0.00375 0.00965 -0.00796
O14 0.01408 -0.00298 0.00421
O15 -0.02807 -0.12654 -0.00836
O16 -0.00088 0.00130 -0.00039
O17 -0.00449 0.00597 -0.00008
O18 0.00354 -0.00029 -0.00035
O19 -0.01249 0.00355 -0.00410
O20 0.01186 -0.00455 0.00826
O21 -0.00008 -0.00554 -0.00168
O22 -0.00147 0.02070 0.00837
O23 0.00075 -0.00133 0.00364
O24 -0.00661 -0.00380 0.00961
Sb1 -0.00194 -0.00437 0.00098
Sb2 -0.00151 0.00130 -0.00037
Sb3 0.00791 0.00502 0.00540
Sb4 0.00657 -0.00092 -0.00176
Sb5 0.00731 0.00613 0.00243
Lu1 -0.00256 -0.00060 -0.00145
Lu2 0.00953 0.01232 -0.00112
Lu3 -0.00191 0.01119 0.00249

O15 moved by -0.00460 -0.01428 0.00001
B1 -0.02332 -0.08693 -0.00171
B2 -0.00582 0.01653 -0.00366
B3 0.00220 -0.00579 0.00515
B4 -0.00721 0.00418 -0.00134
B5 0.00051 -0.00696 0.00526
B6 -0.00098 -0.00506 0.00610
B7 0.00562 0.00101 -0.01025
B8 -0.00126 -0.00182 0.00084
O1 -0.00109 0.00511 -0.00491
O2 0.00698 0.00584 -0.00745
O3 0.00288 0.00029 -0.00406
O4 -0.00219 0.00084 0.00193
O5 0.00308 0.02195 0.02140
O6 -0.00465 -0.00299 -0.00501
O7 0.00762 -0.01248 0.00707
O8 0.00195 0.00285 0.00425
O9 -0.00202 -0.02557 -0.00835
O10 -0.00006 -0.00195 0.00177
O11 0.02216 0.01284 -0.00385
O12 0.00334 -0.00555 0.00266
O13 -0.01317 -0.00737 0.00177
O14 -0.01016 0.00037 -0.00154
O15 0.03810 0.13053 -0.00101
O16 0.00423 -0.00102 -0.00188
O17 -0.00125 0.00100 0.00279
O18 -0.00140 -0.00317 0.00604
O19 -0.00288 -0.01060 0.01155
O20 -0.01238 0.00703 -0.00709
O21 0.00011 0.00631 0.00095
O22 -0.00434 -0.02259 0.00079
O23 -0.00160 0.00141 -0.00364
O24 0.00735 -0.00229 -0.00416
Sb1 -0.00006 -0.00210 -0.00078
Sb2 -0.00155 0.00011 0.00011
Sb3 -0.00722 0.00107 0.00006
Sb4 0.00439 -0.00191 -0.00386
Sb5 0.00015 -0.00267 -0.00842
Lu1 0.00234 0.00423 0.00535
Lu2 -0.01104 -0.00916 -0.00123
Lu3 0.00262 -0.00557 -0.00163

O15 moved by 0.00449 0.00336 0.01391
B1 -0.09288 0.05711 0.21005
B2 0.00291 -0.00432 0.00235
B3 -0.00584 0.00379 0.00730
B4 0.00118 -0.00196 0.00234
B5 0.00637 -0.00339 -0.00556
B6 0.00110 -0.00579 -0.01061
B7 0.00548 -0.00032 -0.00946
B8 0.00295 -0.00342 -0.00830
O1 -0.00173 0.00097 0.00377
O2 0.00378 0.00327 -0.00095
O3 -0.00256 0.00049 0.00236
O4 -0.00246 -0.00028 0.00209
O5 -0.03272 -0.02057 0.08283
O6 0.00535 -0.00370 0.00350
O7 -0.00073 0.00374 -0.00475
O8 0.00192 -0.00330 -0.00027
O9 0.00187 0.00875 -0.00155
O10 -0.00127 0.00060 0.00208
O11 -0.02668 0.00740 -0.01416
O12 0.00106 -0.00116 -0.00070
O13 -0.00566 0.00523 -0.00853
O14 0.00222 -0.00023 -0.00386
O15 0.13536 -0.08596 -0.33277
O16 0.00190 0.00066 -0.00276
O17 -0.00193 0.00215 0.00437
O18 -0.00147 -0.00039 0.00632
O19 -0.00462 -0.00915 0.00776
O20 0.02357 0.00145 0.01654
O21 -0.00452 0.00042 0.01468
O22 -0.00842 0.00500 0.01299
O23 0.00131 0.00469 0.00982
O24 -0.01027 0.00257 0.01029
Sb1 0.00700 0.00348 -0.00481
Sb2 0.00222 -0.00253 -0.00485
Sb3 -0.01776 0.01476 -0.01454
Sb4 0.00833 -0.00204 0.00209
Sb5 -0.00116 0.00768 0.00713
Lu1 -0.00349 -0.00022 -0.00368
Lu2 0.00481 0.00513 0.00978
Lu3 0.00547 0.00938 0.01166

O15 moved by -0.00449 -0.00336 -0.01391
B1 0.10572 -0.06257 -0.22005
B2 -0.00274 0.00752 -0.00539
B3 0.00497 0.00066 -0.00755
B4 -0.00029 -0.00007 -0.00134
B5 -0.00815 -0.00023 0.00834
B6 -0.00097 0.00194 0.01477
B7 0.00574 -0.00363 0.00023
B8 -0.00490 -0.00441 0.00862
O1 -0.00289 0.00226 -0.00817
O2 0.00777 0.01058 -0.01483
O3 0.00829 -0.00179 -0.00756
O4 -0.00019 0.00495 -0.00361
O5 0.03521 0.01750 -0.08447
O6 -0.01138 -0.00738 -0.00286
O7 0.00289 0.00044 0.00623
O8 0.00036 0.00115 0.00796
O9 -0.00131 -0.01213 0.00070
O10 -0.00196 0.00210 0.00442
O11 0.02116 -0.00459 0.01769
O12 0.00231 -0.00290 0.00048
O13 -0.01139 -0.00296 0.00233
O14 0.00200 -0.00242 0.00661
O15 -0.14140 0.09243 0.33768
O16 0.00152 -0.00038 0.00046
O17 -0.00382 0.00488 -0.00170
O18 0.00374 -0.00312 -0.00080
O19 -0.01085 0.00213 -0.00044
O20 -0.02351 0.00120 -0.01513
O21 0.00441 0.00029 -0.01516
O22 0.00271 -0.00696 -0.00392
O23 -0.00226 -0.00457 -0.00997
O24 0.01098 -0.00852 -0.00482
Sb1 -0.00920 -0.01018 0.00506
Sb2 -0.00535 0.00409 0.00463
Sb3 0.01876 -0.00893 0.02017
Sb4 0.00266 -0.00083 -0.00765
Sb5 0.00853 -0.00411 -0.01316
Lu1 0.00327 0.00395 0.00744
Lu2 -0.00677 -0.00329 -0.01308
Lu3 -0.00364 -0.00206 -0.01217

O16 moved by 0.01500 -0.00001 -0.00002
B1 -0.00220 0.00029 -0.00208
B2 -0.01143 0.00620 -0.00763
B3 0.00218 -0.00459 -0.00320
B4 0.23274 -0.00465 -0.11580
B5 0.00199 -0.00558 0.00374
B6 -0.00231 -0.00125 0.00785
B7 0.00107 -0.00144 0.00098
B8 0.00107 -0.00392 -0.00251
O1 -0.00170 0.00296 -0.00581
O2 0.00263 0.00602 -0.00639
O3 0.00051 0.00167 -0.00586
O4 0.00256 0.00122 -0.00591
O5 0.00177 -0.00272 0.00028
O6 -0.00482 -0.00324 0.00427
O7 0.08830 -0.03757 -0.02788
O8 -0.00631 0.00891 0.01129
O9 0.00557 -0.00202 0.00160
O10 0.00212 -0.00040 0.00417
O11 -0.00114 -0.00067 0.00269
O12 0.00981 0.02369 -0.05285
O13 0.00624 0.00273 -0.00276
O14 -0.00012 0.00315 0.00340
O15 0.00379 0.00036 -0.00043
O16 -0.37718 -0.03489 0.22639
O17 -0.00247 0.00131 -0.00206
O18 -0.00042 -0.00069 0.00169
O19 -0.00526 -0.00870 -0.00228
O20 0.00714 0.00455 -0.00271
O21 -0.00051 0.00235 -0.00226
O22 -0.00128 0.00013 0.00742
O23 0.00231 -0.00311 -0.00230
O24 -0.01240 -0.00823 0.00447
Sb1 -0.00107 -0.00288 -0.00035
Sb2 0.01453 -0.00526 0.00686
Sb3 0.00320 0.01197 0.00820
Sb4 0.06018 0.03967 -0.03368
Sb5 0.01050 0.00641 -0.00284
Lu1 -0.01265 -0.00423 0.00975
Lu2 -0.01571 0.01048 -0.01760
Lu3 -0.00124 0.00199 0.00015

O16 moved by -0.01500 0.00001 0.00002
B1 0.00432 -0.00341 -0.00104
B2 0.01155 -0.00299 0.00464
B3 -0.00286 0.00893 0.00306
B4 -0.21273 0.00298 0.10008
B5 -0.00383 0.00194 -0.00090
B6 0.00238 -0.00259 -0.00349
B7 0.01010 -0.00244 -0.01026
B8 -0.00298 -0.00389 0.00282
O1 -0.00292 0.00032 0.00131
O2 0.00886 0.00781 -0.00937
O3 0.00525 -0.00294 0.00060
O4 -0.00521 0.00342 0.00437
O5 -0.00058 -0.00087 -0.00008
O6 -0.00109 -0.00779 -0.00348
O7 -0.08397 0.04059 0.02839
O8 0.00857 -0.01073 -0.00351
O9 -0.00497 -0.00133 -0.00251
O10 -0.00531 0.00305 0.00227
O11 -0.00372 0.00309 0.00040
O12 -0.00677 -0.02754 0.05196
O13 -0.02356 -0.00066 -0.00328
O14 0.00416 -0.00575 -0.00065
O15 0.00228 0.00622 -0.00177
O16 0.36027 0.03709 -0.21141
O17 -0.00326 0.00563 0.00473
O18 0.00266 -0.00283 0.00380
O19 -0.01029 0.00186 0.00978
O20 -0.00752 -0.00202 0.00381
O21 0.00049 -0.00156 0.00151
O22 -0.00440 -0.00219 0.00162
O23 -0.00319 0.00314 0.00208
O24 0.01328 0.00224 0.00091
Sb1 -0.00105 -0.00369 0.00063
Sb2 -0.01758 0.00679 -0.00693
Sb3 -0.00217 -0.00592 -0.00241
Sb4 -0.04962 -0.04402 0.02899
Sb5 -0.00336 -0.00290 -0.00354
Lu1 0.01237 0.00783 -0.00583
Lu2 0.01320 -0.01021 0.01346
Lu3 0.00322 0.00534 -0.00075

O16 moved by 0.00460 0.01428 -0.00001
B1 0.00717 -0.00448 -0.00066
B2 -0.00186 0.00835 -0.00655
B3 0.00733 -0.01632 0.00158
B4 0.06517 0.07475 -0.03412
B5 -0.00049 -0.00904 0.00962
B6 0.00001 -0.00648 0.00054
B7 0.00280 0.00243 -0.00718
B8 -0.00056 0.00140 -0.00195
O1 -0.00509 0.00445 -0.00180
O2 0.00393 0.00460 -0.00592
O3 0.00404 0.00442 -0.00866
O4 -0.00037 0.00022 -0.00056
O5 -0.00051 0.00025 -0.00187
O6 -0.00701 -0.00049 0.00507
O7 -0.00140 -0.02267 0.00018
O8 0.00062 0.04071 0.01366
O9 0.00086 -0.00476 0.00047
O10 -0.00094 -0.00058 0.00523
O11 -0.00706 0.00657 -0.00030
O12 0.02797 0.00935 -0.05876
O13 -0.00003 -0.00106 -0.00083
O14 0.00424 0.00788 -0.00334
O15 0.00049 0.00448 0.00003
O16 -0.14315 -0.20412 0.13339
O17 -0.00239 -0.00241 0.00168
O18 0.00384 -0.00383 0.00190
O19 -0.01104 -0.00781 0.00506
O20 -0.00432 0.02455 0.00170
O21 -0.00214 0.00542 -0.00353
O22 -0.00159 -0.00320 0.00455
O23 -0.00054 0.00347 0.00162
O24 -0.00827 0.00103 -0.00572
Sb1 -0.00308 -0.00265 -0.00292
Sb2 0.00770 -0.00561 0.01057
Sb3 0.00544 0.00533 -0.00003
Sb4 0.05089 0.10216 -0.05138
Sb5 0.01540 -0.01768 -0.00279
Lu1 -0.00749 -0.00015 0.00274
Lu2 -0.00034 0.00013 -0.00236
Lu3 0.00176 0.00138 0.00166

O16 moved by -0.00460 -0.01428 0.00001
B1 -0.00492 0.00133 -0.00244
B2 0.00205 -0.00517 0.00360
B3 -0.00819 0.02096 -0.00176
B4 -0.06389 -0.07711 0.03468
B5 -0.00129 0.00550 -0.00693
B6 0.00013 0.00259 0.00356
B7 0.00850 -0.00640 -0.00213
B8 -0.00142 -0.00918 0.00228
O1 0.00046 -0.00120 -0.00253
O2 0.00762 0.00924 -0.00984
O3 0.00167 -0.00577 0.00353
O4 -0.00233 0.00447 -0.00088
O5 0.00167 -0.00381 0.00206
O6 0.00124 -0.01065 -0.00445
O7 0.00238 0.02726 0.00160
O8 0.00143 -0.04423 -0.00635
O9 -0.00033 0.00135 -0.00140
O10 -0.00231 0.00329 0.00126
O11 0.00204 -0.00404 0.00333
O12 -0.02448 -0.01391 0.05790
O13 -0.01733 0.00332 -0.00538
O14 -0.00011 -0.01068 0.00611
O15 0.00556 0.00217 -0.00225
O16 0.15195 0.21420 -0.14103
O17 -0.00339 0.00944 0.00110
O18 -0.00153 0.00029 0.00366
O19 -0.00447 0.00076 0.00225
O20 0.00357 -0.02157 -0.00047
O21 0.00215 -0.00472 0.00285
O22 -0.00409 0.00109 0.00443
O23 -0.00043 -0.00330 -0.00174
O24 0.00925 -0.00717 0.01130
Sb1 0.00099 -0.00402 0.00315
Sb2 -0.01098 0.00731 -0.01090
Sb3 -0.00455 0.00040 0.00568
Sb4 -0.04450 -0.11320 0.05207
Sb5 -0.00779 0.02132 -0.00337
Lu1 0.00742 0.00396 0.00095
Lu2 -0.00192 -0.00019 -0.00127
Lu3 0.00017 0.00607 -0.00224

O16 moved by 0.00449 0.00336 0.01391
B1 0.00157 -0.00175 -0.00029
B2 -0.00168 0.00112 0.00057
B3 0.00187 -0.00184 0.00355
B4 -0.02671 0.01381 0.09819
B5 0.00153 0.00018 -0.00564
B6 0.00128 -0.00167 -0.00773
B7 0.00800 -0.00193 -0.00844
B8 -0.00146 -0.00583 -0.00381
O1 -0.00133 -0.00033 0.00450
O2 0.00618 0.00744 -0.00569
O3 -0.00064 -0.00399 0.00290
O4 -0.00354 0.00345 0.00280
O5 0.00067 -0.00155 -0.00050
O6 -0.00459 -0.00618 0.00015
O7 -0.01408 0.00305 -0.01772
O8 0.00495 0.02095 -0.00076
O9 -0.00065 -0.00232 -0.00199
O10 -0.00088 0.00243 0.00349
O11 -0.00408 -0.00063 -0.00302
O12 -0.03178 -0.03242 0.03611
O13 -0.00933 0.00454 -0.00752
O14 0.00553 0.00063 -0.00396
O15 0.00272 0.00361 -0.00251
O16 0.08517 0.01003 -0.15402
O17 -0.00374 0.00206 0.00568
O18 0.00158 0.00045 0.00765
O19 -0.01143 -0.00348 0.00622
O20 -0.01008 0.01169 0.00549
O21 0.00029 -0.00151 0.00323
O22 -0.00129 0.00003 0.00591
O23 -0.00158 0.00250 0.00328
O24 0.00017 -0.00947 0.00970
Sb1 -0.00426 -0.00459 -0.00503
Sb2 -0.01075 0.00794 -0.01387
Sb3 0.00241 0.00075 -0.00171
Sb4 0.00007 -0.01787 0.03557
Sb5 0.01022 -0.00339 0.00799
Lu1 0.00807 0.00282 -0.00318
Lu2 -0.00023 -0.00274 0.00387
Lu3 0.00184 0.00398 0.00057

O16 moved by -0.00449 -0.00336 -0.01391
B1 0.00062 -0.00141 -0.00282
B2 0.00188 0.00215 -0.00364
B3 -0.00264 0.00624 -0.00362
B4 0.02919 -0.01522 -0.09673
B5 -0.00337 -0.00378 0.00842
B6 -0.00118 -0.00223 0.01192
B7 0.00327 -0.00202 -0.00084
B8 -0.00051 -0.00198 0.00413
O1 -0.00334 0.00361 -0.00892
O2 0.00535 0.00637 -0.01007
O3 0.00644 0.00273 -0.00814
O4 0.00085 0.00123 -0.00427
O5 0.00050 -0.00202 0.00071
O6 -0.00127 -0.00485 0.00056
O7 0.01556 0.00149 0.01955
O8 -0.00269 -0.02332 0.00842
O9 0.00121 -0.00109 0.00109
O10 -0.00238 0.00025 0.00301
O11 -0.00087 0.00302 0.00604
O12 0.03574 0.02884 -0.03651
O13 -0.00779 -0.00230 0.00138
O14 -0.00138 -0.00330 0.00668
O15 0.00334 0.00303 0.00028
O16 -0.08304 -0.01129 0.15124
O17 -0.00208 0.00492 -0.00284
O18 0.00072 -0.00401 -0.00215
O19 -0.00410 -0.00346 0.00117
O20 0.00943 -0.00888 -0.00427
O21 -0.00028 0.00224 -0.00393
O22 -0.00432 -0.00213 0.00309
O23 0.00063 -0.00235 -0.00342
O24 0.00070 0.00328 -0.00425
Sb1 0.00218 -0.00201 0.00522
Sb2 0.00752 -0.00638 0.01374
Sb3 -0.00149 0.00510 0.00736
Sb4 0.01078 0.01537 -0.04164
Sb5 -0.00289 0.00701 -0.01415
Lu1 -0.00824 0.00092 0.00693
Lu2 -0.00215 0.00279 -0.00758
Lu3 0.00010 0.00342 -0.00113

O17 moved by 0.01500 -0.00001 -0.00002
B1 0.00386 -0.00129 -0.00397
B2 0.00089 -0.00288 -0.00740
B3 -0.00238 0.00690 0.00098
B4 -0.00157 -0.00148 0.00223
B5 -0.00653 0.00332 0.00107
B6 0.00076 -0.00273 0.00164
B7 0.24271 -0.13343 0.01868
B8 -0.01379 -0.01517 0.01521
O1 -0.00515 0.00171 -0.00258
O2 0.04495 0.00841 0.00044
O3 0.00432 -0.00417 -0.00316
O4 0.06732 -0.05078 -0.03636
O5 -0.00258 -0.00333 -0.00116
O6 0.00003 -0.00487 -0.00186
O7 0.00151 0.00233 -0.00078
O8 0.00717 -0.00262 0.00840
O9 -0.00107 0.00240 0.00171
O10 -0.00908 0.01031 0.00964
O11 -0.00515 -0.00003 0.00354
O12 0.00474 -0.00273 -0.00159
O13 -0.00978 0.00382 -0.00024
O14 0.00305 -0.00349 0.00253
O15 0.00288 0.00166 0.00035
O16 0.00208 0.00051 -0.00226
O17 -0.39271 0.24302 -0.09578
O18 0.00420 0.00193 0.00057
O19 0.00042 -0.04749 0.04230
O20 -0.00199 0.00101 0.00194
O21 0.00468 -0.00593 0.00055
O22 0.00364 0.00034 0.00015
O23 0.00144 0.00139 -0.00016
O24 0.00106 -0.00828 0.00042
Sb1 0.04161 -0.01950 0.04204
Sb2 -0.00277 0.00003 -0.00195
Sb3 -0.01351 -0.00633 0.01076
Sb4 0.01195 -0.00049 -0.00027
Sb5 0.02123 0.00617 -0.00894
Lu1 0.00677 0.01258 0.01248
Lu2 -0.00314 0.00164 -0.00261
Lu3 -0.01204 0.00755 -0.00656

O17 moved by -0.01500 0.00001 0.00002
B1 -0.00171 -0.00185 0.00085
B2 -0.00080 0.00621 0.00444
B3 0.00165 -0.00261 -0.00111
B4 0.00254 -0.00055 -0.00125
B5 0.00473 -0.00693 0.00169
B6 -0.00068 -0.00112 0.00258
B7 -0.24967 0.14744 -0.03230
B8 0.01192 0.00736 -0.01479
O1 0.00054 0.00155 -0.00186
O2 -0.03238 0.00535 -0.01565
O3 0.00142 0.00288 -0.00201
O4 -0.07148 0.05711 0.03587
O5 0.00381 -0.00029 0.00140
O6 -0.00596 -0.00615 0.00265
O7 0.00063 0.00194 0.00229
O8 -0.00511 0.00057 -0.00073
O9 0.00169 -0.00585 -0.00262
O10 0.00590 -0.00774 -0.00336
O11 0.00025 0.00246 -0.00051
O12 -0.00140 -0.00132 0.00137
O13 -0.00725 -0.00161 -0.00595
O14 0.00106 0.00089 0.00019
O15 0.00318 0.00496 -0.00258
O16 0.00128 -0.00029 -0.00001
O17 0.40488 -0.25549 0.09987
O18 -0.00195 -0.00544 0.00493
O19 -0.01556 0.04108 -0.03532
O20 0.00146 0.00165 -0.00078
O21 -0.00469 0.00672 -0.00128
O22 -0.00933 -0.00244 0.00882
O23 -0.00238 -0.00132 0.00000
O24 -0.00019 0.00214 0.00490
Sb1 -0.04327 0.01227 -0.03991
Sb2 -0.00032 0.00149 0.00183
Sb3 0.01450 0.01242 -0.00521
Sb4 -0.00089 -0.00223 -0.00523
Sb5 -0.01400 -0.00260 0.00270
Lu1 -0.00710 -0.00897 -0.00876
Lu2 0.00068 -0.00152 -0.00124
Lu3 0.01404 -0.00018 0.00607

O17 moved by 0.00460 0.01428 -0.00001
B1 0.00337 -0.00449 0.00100
B2 0.00013 0.00579 -0.00625
B3 0.00213 -0.00925 0.00236
B4 0.00167 -0.00035 -0.00037
B5 0.00188 -0.00554 0.00255
B6 0.00014 -0.00695 0.00332
B7 -0.04886 0.12031 -0.01712
B8 -0.00253 -0.00266 0.00032
O1 -0.00237 0.00566 -0.00276
O2 0.01060 -0.00049 0.00063
O3 0.00242 0.00307 -0.00502
O4 -0.02894 -0.01016 0.00660
O5 0.00084 -0.00013 -0.00370
O6 -0.00546 -0.00338 0.00216
O7 0.00068 0.00160 0.00162
O8 -0.00839 0.00733 0.01264
O9 -0.00083 -0.00283 -0.00090
O10 0.00284 -0.00180 0.01992
O11 -0.00571 0.00501 -0.00299
O12 0.00130 -0.00199 0.00065
O13 -0.00390 -0.00407 -0.00045
O14 0.00403 0.00488 -0.00263
O15 0.00257 0.00541 -0.00254
O16 -0.00022 -0.00500 -0.00102
O17 0.11333 -0.15828 0.03979
O18 0.00095 -0.00116 0.00379
O19 -0.03961 0.01772 -0.03025
O20 0.00035 0.00703 0.00078
O21 -0.00235 0.00411 -0.00023
O22 -0.00402 -0.00267 0.00424
O23 0.00104 0.00306 0.00014
O24 -0.00361 -0.00137 0.00078
Sb1 -0.00357 0.03013 -0.02362
Sb2 -0.00464 -0.00359 0.00038
Sb3 0.00016 0.00830 0.00151
Sb4 0.00978 0.00919 -0.01032
Sb5 -0.00486 -0.00906 0.00637
Lu1 0.00182 -0.00343 -0.00108
Lu2 -0.00089 0.00065 -0.00225
Lu3 0.00875 -0.00062 0.00196

O17 moved by -0.00460 -0.01428 0.00001
B1 -0.00121 0.00135 -0.00415
B2 0.00002 -0.00253 0.00324
B3 -0.00292 0.01370 -0.00245
B4 -0.00075 -0.00168 0.00140
B5 -0.00377 0.00195 0.00027
B6 -0.00003 0.00309 0.00091
B7 0.05709 -0.12433 0.00709
B8 0.00056 -0.00509 0.00001
O1 -0.00229 -0.00236 -0.00165
O2 0.00099 0.01426 -0.01638
O3 0.00341 -0.00450 -0.00014
O4 0.02671 0.01412 -0.00832
O5 0.00030 -0.00348 0.00401
O6 -0.00038 -0.00766 -0.00146
O7 0.00147 0.00267 -0.00014
O8 0.01067 -0.00954 -0.00518
O9 0.00140 -0.00057 -0.00002
O10 -0.00608 0.00455 -0.01324
O11 0.00074 -0.00258 0.00599
O12 0.00210 -0.00208 -0.00091
O13 -0.01321 0.00634 -0.00571
O14 0.00014 -0.00754 0.00536
O15 0.00348 0.00119 0.00035
O16 0.00364 0.00528 -0.00126
O17 -0.11598 0.16602 -0.03499
O18 0.00135 -0.00241 0.00171
O19 0.02358 -0.02485 0.03724
O20 -0.00094 -0.00437 0.00041
O21 0.00238 -0.00342 -0.00049
O22 -0.00165 0.00058 0.00476
O23 -0.00204 -0.00296 -0.00030
O24 0.00448 -0.00470 0.00460
Sb1 0.00135 -0.03637 0.02292
Sb2 0.00148 0.00520 -0.00050
Sb3 0.00082 -0.00253 0.00420
Sb4 0.00119 -0.01217 0.00471
Sb5 0.01228 0.01267 -0.01263
Lu1 -0.00196 0.00725 0.00495
Lu2 -0.00154 -0.00057 -0.00162
Lu3 -0.00686 0.00806 -0.00261

O17 moved by 0.00449 0.00336 0.01391
B1 0.00179 0.00018 -0.00707
B2 0.00310 -0.00083 -0.01948
B3 -0.00004 0.00101 -0.00306
B4 0.00590 -0.00111 -0.00296
B5 -0.00391 -0.00266 0.00639
B6 -0.00046 -0.00226 0.00834
B7 0.06960 -0.02119 0.08084
B8 -0.00675 -0.01201 0.01371
O1 -0.00317 0.00364 -0.00602
O2 0.03246 0.01117 -0.01370
O3 0.00362 -0.00252 -0.00794
O4 -0.01829 0.00150 -0.02383
O5 -0.00086 -0.00436 0.00180
O6 -0.00391 -0.00368 0.00316
O7 -0.00112 0.00268 0.00199
O8 0.00262 0.00568 0.02957
O9 -0.00181 0.00393 0.00608
O10 -0.00536 0.01401 0.03212
O11 -0.00173 -0.00218 0.00790
O12 0.00165 -0.00319 0.00234
O13 -0.00519 -0.00095 0.00616
O14 -0.00058 -0.00177 0.00456
O15 0.00284 0.00205 0.00227
O16 -0.00178 0.00030 0.00355
O17 -0.16086 0.08896 -0.25193
O18 0.00198 0.00228 0.00014
O19 0.02252 -0.06207 0.03596
O20 0.00356 -0.00016 -0.00201
O21 0.00162 0.00032 -0.00232
O22 0.00016 -0.00078 -0.00103
O23 0.00113 -0.00040 -0.00231
O24 -0.00375 -0.00345 -0.00212
Sb1 0.04650 -0.02723 0.13116
Sb2 -0.00365 -0.00121 -0.00160
Sb3 -0.00209 0.00453 0.00423
Sb4 0.01328 -0.00326 -0.02276
Sb5 0.01596 0.01081 -0.01169
Lu1 0.00483 -0.00222 0.00467
Lu2 -0.00132 0.00305 -0.00377
Lu3 -0.00849 0.00335 -0.00133

O17 moved by -0.00449 -0.00336 -0.01391
B1 0.00036 -0.00329 0.00393
B2 -0.00293 0.00412 0.01619
B3 -0.00081 0.00356 0.00294
B4 -0.00504 -0.00095 0.00399
B5 0.00197 -0.00089 -0.00355
B6 0.00057 -0.00161 -0.00417
B7 -0.05798 0.01734 -0.08958
B8 0.00479 0.00410 -0.01315
O1 -0.00149 -0.00040 0.00158
O2 -0.02022 0.00278 -0.00217
O3 0.00218 0.00110 0.00272
O4 0.01659 0.00252 0.02181
O5 0.00200 0.00075 -0.00156
O6 -0.00188 -0.00736 -0.00248
O7 0.00327 0.00158 -0.00051
O8 -0.00023 -0.00793 -0.02221
O9 0.00232 -0.00719 -0.00687
O10 0.00216 -0.01087 -0.02464
O11 -0.00315 0.00454 -0.00477
O12 0.00177 -0.00088 -0.00263
O13 -0.01187 0.00321 -0.01216
O14 0.00466 -0.00098 -0.00178
O15 0.00322 0.00455 -0.00447
O16 0.00524 -0.00005 -0.00592
O17 0.14822 -0.07894 0.24351
O18 0.00034 -0.00579 0.00533
O19 -0.03828 0.05600 -0.02850
O20 -0.00416 0.00276 0.00321
O21 -0.00156 0.00033 0.00160
O22 -0.00577 -0.00129 0.00997
O23 -0.00205 0.00050 0.00216
O24 0.00464 -0.00254 0.00756
Sb1 -0.04348 0.01679 -0.12069
Sb2 0.00051 0.00278 0.00150
Sb3 0.00284 0.00118 0.00160
Sb4 -0.00253 0.00025 0.01716
Sb5 -0.00852 -0.00704 0.00524
Lu1 -0.00491 0.00607 -0.00062
Lu2 -0.00109 -0.00294 -0.00014
Lu3 0.01028 0.00411 0.00063

O18 moved by 0.01500 -0.00001 -0.00002
B1 -0.00873 0.00367 0.00094
B2 -0.00232 0.00332 0.00062
B3 -0.00004 0.00120 0.00076
B4 0.00373 -0.00047 0.00024
B5 0.00935 -0.00959 0.00082
B6 -0.00304 0.00073 0.00157
B7 0.00067 -0.00108 -0.00018
B8 0.07291 0.01864 -0.01058
O1 0.00144 0.00048 -0.00225
O2 -0.00607 0.04037 -0.01964
O3 -0.00426 0.00436 0.00464
O4 0.00710 -0.00103 -0.00044
O5 0.00315 -0.00411 0.00051
O6 -0.00310 -0.00512 0.00063
O7 -0.00059 0.00224 -0.00130
O8 0.00073 -0.00008 0.00335
O9 0.00221 -0.00561 -0.00555
O10 0.00059 0.00004 0.00194
O11 0.00340 -0.00832 -0.00478
O12 -0.00702 0.00238 0.00791
O13 -0.00748 0.00049 -0.00398
O14 -0.00387 -0.00020 -0.00082
O15 0.00832 0.00423 -0.00586
O16 0.00016 0.00343 -0.00100
O17 0.00023 0.00227 0.00154
O18 -0.10690 -0.01761 0.07381
O19 0.00054 -0.00222 0.00120
O20 0.00138 -0.00188 -0.00154
O21 0.01221 0.01878 0.00111
O22 -0.01501 -0.04015 -0.01787
O23 0.00168 -0.00146 0.00066
O24 -0.00333 -0.00170 0.00163
Sb1 -0.00659 -0.00416 0.00137
Sb2 0.04110 -0.01381 -0.03789
Sb3 0.00176 0.00542 0.00085
Sb4 0.00633 -0.00273 -0.00129
Sb5 0.00167 0.00158 0.00269
Lu1 -0.00556 0.00042 -0.00174
Lu2 -0.00379 0.00515 0.00083
Lu3 0.00702 0.00213 0.00709

O18 moved by -0.01500 0.00001 0.00002
B1 0.01088 -0.00681 -0.00402
B2 0.00245 -0.00002 -0.00366
B3 -0.00074 0.00323 -0.00086
B4 -0.00282 -0.00155 0.00076
B5 -0.01110 0.00596 0.00199
B6 0.00313 -0.00466 0.00267
B7 0.01051 -0.00279 -0.00905
B8 -0.07429 -0.02363 0.01080
O1 -0.00610 0.00285 -0.00213
O2 0.01822 -0.02628 0.00373
O3 0.01000 -0.00548 -0.00985
O4 -0.00957 0.00559 -0.00101
O5 -0.00197 0.00056 -0.00032
O6 -0.00276 -0.00591 0.00010
O7 0.00276 0.00202 0.00283
O8 0.00151 -0.00204 0.00430
O9 -0.00162 0.00212 0.00459
O10 -0.00375 0.00261 0.00453
O11 -0.00842 0.01074 0.00766
O12 0.01044 -0.00647 -0.00802
O13 -0.00962 0.00176 -0.00216
O14 0.00798 -0.00247 0.00359
O15 -0.00222 0.00244 0.00362
O16 0.00324 -0.00321 -0.00130
O17 -0.00592 0.00468 0.00117
O18 0.10659 0.01010 -0.06735
O19 -0.01603 -0.00480 0.00618
O20 -0.00195 0.00453 0.00272
O21 -0.01194 -0.01762 -0.00185
O22 0.00886 0.03830 0.02703
O23 -0.00262 0.00162 -0.00083
O24 0.00418 -0.00430 0.00374
Sb1 0.00429 -0.00246 -0.00109
Sb2 -0.04370 0.01564 0.03786
Sb3 -0.00075 0.00047 0.00486
Sb4 0.00468 -0.00015 -0.00433
Sb5 0.00566 0.00194 -0.00894
Lu1 0.00531 0.00327 0.00549
Lu2 0.00135 -0.00520 -0.00476
Lu3 -0.00414 0.00539 -0.00871

O18 moved by 0.00460 0.01428 -0.00001
B1 0.00463 -0.00465 0.00136
B2 0.00046 0.00410 -0.00303
B3 -0.00105 -0.00169 0.00197
B4 -0.00245 0.00767 -0.00633
B5 -0.00757 -0.01331 0.01439
B6 0.00028 -0.00828 0.00409
B7 0.00461 0.00120 -0.00561
B8 0.02993 0.29134 0.01186
O1 -0.00440 0.00385 -0.00361
O2 0.03987 0.09472 -0.06131
O3 0.00837 0.03643 0.00779
O4 -0.00139 -0.00189 -0.00161
O5 -0.00096 0.00359 -0.00223
O6 -0.00101 -0.00224 -0.00087
O7 0.00501 -0.00163 0.00513
O8 0.00101 0.00003 0.00176
O9 -0.00029 -0.00459 -0.00002
O10 -0.00273 -0.00326 0.00221
O11 -0.00264 0.00634 0.00716
O12 0.00857 -0.00751 0.01045
O13 -0.01127 0.00121 -0.00191
O14 0.00035 -0.00051 -0.00519
O15 0.00259 0.00565 -0.00101
O16 0.00225 -0.00120 0.00142
O17 0.00152 0.00266 0.00450
O18 -0.04530 -0.51993 -0.05436
O19 -0.00748 -0.00567 0.00531
O20 -0.00018 0.00189 -0.00024
O21 0.01881 0.01428 -0.00289
O22 -0.03779 0.06722 0.06007
O23 -0.00170 0.00630 -0.00075
O24 0.00194 0.00391 -0.00281
Sb1 -0.02619 -0.01350 0.01083
Sb2 0.00059 0.02650 0.00746
Sb3 0.00915 -0.00422 0.00790
Sb4 0.00766 -0.00371 -0.00067
Sb5 0.00554 0.00476 -0.00380
Lu1 -0.00541 0.00492 -0.00196
Lu2 -0.00185 -0.01800 -0.00744
Lu3 0.00851 0.02722 0.00199

O18 moved by -0.00460 -0.01428 0.00001
B1 -0.00263 0.00163 -0.00454
B2 -0.00032 -0.00091 -0.00003
B3 0.00027 0.00621 -0.00213
B4 0.00344 -0.00984 0.00745
B5 0.00573 0.00983 -0.01156
B6 -0.00022 0.00450 0.00010
B7 0.00668 -0.00520 -0.00365
B8 -0.03224 -0.33737 -0.01498
O1 -0.00015 -0.00063 -0.00076
O2 -0.02896 -0.08328 0.04712
O3 -0.00257 -0.03654 -0.01251
O4 -0.00136 0.00663 0.00010
O5 0.00219 -0.00731 0.00252
O6 -0.00484 -0.00882 0.00164
O7 -0.00292 0.00595 -0.00370
O8 0.00126 -0.00219 0.00595
O9 0.00088 0.00128 -0.00087
O10 -0.00052 0.00610 0.00431
O11 -0.00222 -0.00416 -0.00432
O12 -0.00532 0.00349 -0.01075
O13 -0.00579 0.00106 -0.00425
O14 0.00374 -0.00225 0.00799
O15 0.00352 0.00087 -0.00123
O16 0.00115 0.00154 -0.00375
O17 -0.00739 0.00441 -0.00188
O18 0.04728 0.55645 0.06158
O19 -0.00798 -0.00126 0.00199
O20 -0.00038 0.00068 0.00137
O21 -0.01828 -0.01334 0.00217
O22 0.03319 -0.07050 -0.05234
O23 0.00081 -0.00626 0.00060
O24 -0.00111 -0.01000 0.00819
Sb1 0.02446 0.00674 -0.01077
Sb2 -0.00415 -0.02436 -0.00634
Sb3 -0.00839 0.01018 -0.00229
Sb4 0.00336 0.00079 -0.00490
Sb5 0.00175 -0.00120 -0.00232
Lu1 0.00522 -0.00120 0.00576
Lu2 -0.00061 0.01829 0.00366
Lu3 -0.00656 -0.02002 -0.00264

O18 moved by 0.00449 0.00336 0.01391
B1 0.00795 -0.00523 -0.00363
B2 0.00224 0.00122 -0.00648
B3 0.00049 0.00709 -0.00663
B4 -0.00060 0.01010 -0.01104
B5 -0.00707 -0.00293 0.01160
B6 0.00023 -0.00674 0.00634
B7 0.00641 -0.00321 -0.00001
B8 0.01400 0.07732 0.08146
O1 -0.00735 0.00362 -0.00827
O2 -0.00218 -0.00278 -0.02725
O3 0.01009 0.01440 -0.00814
O4 0.00015 0.00004 -0.00476
O5 -0.00186 0.00118 0.00125
O6 -0.00370 -0.00523 0.00402
O7 0.00531 -0.00234 0.00614
O8 0.00174 -0.00380 0.00456
O9 -0.00159 0.00079 0.00584
O10 -0.00431 0.00115 0.00482
O11 0.00224 0.00863 0.02238
O12 0.01030 -0.00691 0.01709
O13 -0.01062 0.00169 -0.00044
O14 0.00391 -0.00861 0.01617
O15 -0.00158 0.00280 0.00355
O16 0.00049 0.00000 0.00489
O17 -0.00313 0.00468 -0.00019
O18 0.03160 -0.21077 -0.21096
O19 -0.00686 -0.00161 0.00038
O20 0.00050 0.00039 -0.00109
O21 0.00777 0.00427 -0.00654
O22 -0.03525 0.07952 0.03446
O23 -0.00201 0.00395 -0.00228
O24 0.00243 0.00018 -0.00250
Sb1 -0.00361 -0.00975 0.00174
Sb2 -0.02661 0.03531 0.08472
Sb3 0.00372 0.00226 0.00594
Sb4 0.00677 -0.00009 -0.00173
Sb5 -0.00709 0.00600 -0.00948
Lu1 -0.00474 0.00150 0.00048
Lu2 -0.00228 -0.01344 -0.00815
Lu3 0.01411 0.01537 0.00175

O18 moved by -0.00449 -0.00336 -0.01391
B1 -0.00573 0.00204 0.00051
B2 -0.00208 0.00206 0.00344
B3 -0.00128 -0.00264 0.00650
B4 0.00155 -0.01191 0.01188
B5 0.00506 -0.00059 -0.00863
B6 -0.00011 0.00280 -0.00211
B7 0.00482 -0.00068 -0.00931
B8 -0.01562 -0.08687 -0.08001
O1 0.00265 -0.00034 0.00381
O2 0.01404 0.01748 0.01087
O3 -0.00414 -0.01511 0.00286
O4 -0.00285 0.00460 0.00324
O5 0.00300 -0.00466 -0.00106
O6 -0.00215 -0.00578 -0.00331
O7 -0.00308 0.00650 -0.00457
O8 0.00051 0.00167 0.00309
O9 0.00216 -0.00417 -0.00669
O10 0.00109 0.00149 0.00165
O11 -0.00722 -0.00612 -0.01933
O12 -0.00676 0.00288 -0.01669
O13 -0.00648 0.00057 -0.00571
O14 0.00023 0.00607 -0.01363
O15 0.00761 0.00381 -0.00576
O16 0.00288 0.00021 -0.00710
O17 -0.00259 0.00232 0.00292
O18 -0.02855 0.20442 0.20999
O19 -0.00869 -0.00544 0.00705
O20 -0.00107 0.00229 0.00229
O21 -0.00776 -0.00360 0.00568
O22 0.03037 -0.08255 -0.02522
O23 0.00106 -0.00380 0.00212
O24 -0.00153 -0.00620 0.00784
Sb1 0.00124 0.00299 -0.00140
Sb2 0.02076 -0.02980 -0.07889
Sb3 -0.00266 0.00357 -0.00017
Sb4 0.00425 -0.00277 -0.00391
Sb5 0.01441 -0.00246 0.00315
Lu1 0.00444 0.00221 0.00339
Lu2 -0.00014 0.01341 0.00419
Lu3 -0.01163 -0.00794 -0.00296

O19 moved by 0.01500 -0.00001 -0.00002
B1 0.01111 -0.00697 -0.00377
B2 0.00205 -0.00459 -0.00549
B3 0.00161 -0.00086 0.00903
B4 -0.00535 0.00072 0.00401
B5 -0.00667 0.00271 0.00077
B6 0.00312 -0.00506 -0.00661
B7 0.09531 -0.01300 0.02013
B8 -0.00682 -0.00059 0.00310
O1 -0.00510 0.00237 0.00283
O2 0.00824 0.00752 -0.01007
O3 0.00568 -0.00139 -0.00350
O4 0.00157 0.01563 -0.06739
O5 -0.00242 0.00086 -0.00069
O6 -0.00042 -0.00448 -0.00524
O7 0.00467 0.00148 -0.00064
O8 0.00196 -0.00112 0.00278
O9 0.00467 0.00235 0.01138
O10 -0.00588 0.00471 0.00567
O11 -0.01749 0.00379 -0.00541
O12 0.00406 -0.00263 -0.00251
O13 -0.00926 0.00767 -0.00122
O14 0.04430 0.00171 0.00263
O15 -0.00055 -0.00053 0.00432
O16 0.00424 -0.00416 -0.00489
O17 0.00483 -0.03232 0.04016
O18 0.00941 -0.00419 0.00169
O19 -0.29139 0.00988 0.01747
O20 -0.01038 0.01294 0.00806
O21 0.00374 -0.00916 -0.00411
O22 0.00531 0.00132 0.00151
O23 -0.00251 0.00482 0.00253
O24 0.00269 -0.00480 0.00441
Sb1 -0.00339 -0.00848 -0.00443
Sb2 -0.00301 0.00230 0.00227
Sb3 -0.00384 -0.00706 0.00587
Sb4 0.00772 -0.00131 -0.00322
Sb5 0.11585 0.02460 -0.01593
Lu1 0.00239 0.01055 0.00538
Lu2 -0.00029 -0.00411 -0.00108
Lu3 0.03028 -0.00113 -0.00978

O19 moved by -0.01500 0.00001 0.00002
B1 -0.00887 0.00376 0.00076
B2 -0.00197 0.00799 0.00248
B3 -0.00246 0.00519 -0.00897
B4 0.00628 -0.00274 -0.00298
B5 0.00485 -0.00636 0.00200
B6 -0.00301 0.00120 0.01069
B7 -0.08490 0.00996 -0.03101
B8 0.00494 -0.00715 -0.00292
O1 0.00042 0.00084 -0.00722
O2 0.00318 0.00626 -0.00563
O3 0.00008 0.00012 -0.00171
O4 -0.00345 -0.01081 0.06589
O5 0.00355 -0.00437 0.00082
O6 -0.00538 -0.00649 0.00587
O7 -0.00253 0.00278 0.00211
O8 0.00026 -0.00091 0.00488
O9 -0.00413 -0.00587 -0.01254
O10 0.00266 -0.00210 0.00072
O11 0.01240 -0.00134 0.00825
O12 -0.00067 -0.00145 0.00223
O13 -0.00775 -0.00542 -0.00492
O14 -0.04034 -0.00422 -0.00019
O15 0.00664 0.00722 -0.00659
O16 -0.00080 0.00437 0.00258
O17 -0.01116 0.03909 -0.03748
O18 -0.00717 0.00063 0.00390
O19 0.27395 -0.02393 -0.00429
O20 0.00972 -0.01012 -0.00675
O21 -0.00370 0.00996 0.00349
O22 -0.01109 -0.00349 0.00759
O23 0.00159 -0.00466 -0.00264
O24 -0.00187 -0.00122 0.00099
Sb1 0.00142 0.00175 0.00494
Sb2 -0.00011 -0.00072 -0.00234
Sb3 0.00473 0.01275 -0.00009
Sb4 0.00337 -0.00177 -0.00255
Sb5 -0.10070 -0.01674 0.00652
Lu1 -0.00259 -0.00666 -0.00137
Lu2 -0.00216 0.00420 -0.00279
Lu3 -0.03319 0.01045 0.00830

O19 moved by 0.00460 0.01428 -0.00001
B1 0.00688 -0.00663 0.00589
B2 -0.00153 0.00415 -0.00385
B3 0.00090 -0.00575 0.01006
B4 -0.00056 0.00191 0.00076
B5 0.00069 -0.00491 0.00274
B6 0.00237 -0.00919 -0.00814
B7 0.03084 0.10610 -0.07880
B8 -0.00207 0.00231 -0.00218
O1 -0.00241 0.00363 0.00483
O2 0.00108 0.00508 -0.00702
O3 0.00193 0.00147 -0.00227
O4 0.01183 -0.01075 -0.05309
O5 -0.00123 0.00265 -0.00519
O6 -0.00126 -0.00362 -0.00404
O7 0.00209 0.00229 -0.00057
O8 -0.00183 0.00318 0.00321
O9 0.00334 -0.00531 0.00273
O10 -0.00344 -0.00106 0.00150
O11 -0.00652 0.00680 -0.01120
O12 0.00351 -0.00371 -0.00077
O13 -0.00496 0.00819 -0.00006
O14 0.02196 0.00705 -0.00568
O15 -0.00086 0.01012 -0.00631
O16 -0.00253 -0.00387 -0.00006
O17 -0.04244 0.02754 -0.04198
O18 0.00492 -0.00511 0.00459
O19 -0.08145 -0.18572 0.18443
O20 0.00419 0.01506 0.00604
O21 -0.00472 0.00399 0.00258
O22 0.00107 -0.00239 0.00506
O23 -0.00218 0.00634 0.00270
O24 -0.00137 -0.00121 0.00220
Sb1 0.00601 -0.00877 0.01104
Sb2 -0.00362 0.00324 0.00185
Sb3 -0.00209 -0.00789 0.00648
Sb4 0.01179 -0.01211 -0.00886
Sb5 0.05858 0.03464 -0.01283
Lu1 0.00168 0.01347 0.00201
Lu2 -0.00210 -0.00915 -0.00049
Lu3 -0.00646 0.01790 -0.00732

O19 moved by -0.00460 -0.01428 0.00001
B1 -0.00462 0.00346 -0.00896
B2 0.00169 -0.00096 0.00086
B3 -0.00169 0.01032 -0.01027
B4 0.00146 -0.00395 0.00027
B5 -0.00254 0.00133 0.00004
B6 -0.00221 0.00527 0.01221
B7 -0.01889 -0.11139 0.07522
B8 0.00012 -0.01013 0.00247
O1 -0.00219 -0.00031 -0.00914
O2 0.01047 0.00874 -0.00873
O3 0.00383 -0.00276 -0.00295
O4 -0.01417 0.01609 0.05140
O5 0.00237 -0.00619 0.00537
O6 -0.00460 -0.00738 0.00479
O7 0.00006 0.00199 0.00204
O8 0.00409 -0.00538 0.00443
O9 -0.00276 0.00198 -0.00360
O10 0.00020 0.00373 0.00496
O11 0.00168 -0.00430 0.01398
O12 -0.00012 -0.00035 0.00050
O13 -0.01218 -0.00602 -0.00622
O14 -0.01782 -0.00985 0.00859
O15 0.00680 -0.00342 0.00401
O16 0.00596 0.00408 -0.00228
O17 0.03710 -0.02028 0.04499
O18 -0.00262 0.00157 0.00086
O19 0.05957 0.17745 -0.18108
O20 -0.00440 -0.01204 -0.00486
O21 0.00467 -0.00324 -0.00327
O22 -0.00679 0.00034 0.00395
O23 0.00121 -0.00618 -0.00279
O24 0.00224 -0.00485 0.00322
Sb1 -0.00803 0.00216 -0.01073
Sb2 0.00045 -0.00164 -0.00189
Sb3 0.00302 0.01367 -0.00079
Sb4 -0.00091 0.00932 0.00328
Sb5 -0.04725 -0.02970 0.00499
Lu1 -0.00184 -0.00971 0.00182
Lu2 -0.00025 0.00923 -0.00339
Lu3 0.00891 -0.01071 0.00670

O19 moved by 0.00449 0.00336 0.01391
B1 -0.00199 0.00310 -0.01132
B2 0.00091 -0.00676 -0.01151
B3 0.00103 0.00404 -0.00414
B4 0.00259 0.00037 -0.00290
B5 -0.00094 -0.00186 0.00312
B6 -0.00004 -0.00341 0.00850
B7 0.04144 -0.07716 0.22011
B8 -0.00289 -0.00607 0.00480
O1 0.00119 0.00647 -0.00176
O2 0.00868 0.00879 -0.01012
O3 0.00248 -0.00167 -0.00237
O4 -0.04207 -0.02296 0.05998
O5 0.00340 -0.00459 0.00599
O6 -0.00570 -0.01002 0.00367
O7 0.00091 0.00294 0.00335
O8 0.00131 -0.00168 0.00616
O9 0.01102 0.00401 0.01639
O10 -0.00202 0.00538 0.01026
O11 -0.01271 -0.00564 0.01096
O12 0.00054 -0.00216 0.00184
O13 -0.00725 0.00820 0.00061
O14 0.01047 -0.00328 0.00714
O15 0.00460 -0.00464 0.00406
O16 -0.00429 0.00138 0.00183
O17 0.02569 -0.04394 0.03127
O18 0.00158 -0.00074 -0.00023
O19 -0.07775 0.13882 -0.33986
O20 0.00047 -0.00185 -0.00298
O21 -0.00272 0.00225 -0.00269
O22 -0.00005 0.00059 0.00057
O23 -0.00125 -0.00055 -0.00283
O24 0.00024 -0.00297 0.00114
Sb1 -0.00847 -0.00304 -0.01356
Sb2 -0.00128 0.00033 -0.00347
Sb3 0.00476 0.01513 -0.00256
Sb4 0.00928 -0.00544 0.00261
Sb5 0.03864 0.01159 0.00739
Lu1 -0.00319 -0.00578 -0.00909
Lu2 -0.00324 0.00057 0.00106
Lu3 0.00662 0.00225 0.00859

O19 moved by -0.00449 -0.00336 -0.01391
B1 0.00417 -0.00624 0.00818
B2 -0.00079 0.01009 0.00846
B3 -0.00179 0.00051 0.00387
B4 -0.00163 -0.00242 0.00389
B5 -0.00092 -0.00173 -0.00033
B6 0.00014 -0.00047 -0.00411
B7 -0.03039 0.06199 -0.21416
B8 0.00095 -0.00174 -0.00444
O1 -0.00574 -0.00304 -0.00265
O2 0.00286 0.00504 -0.00566
O3 0.00330 0.00036 -0.00286
O4 0.03831 0.02689 -0.06053
O5 -0.00222 0.00101 -0.00576
O6 -0.00022 -0.00107 -0.00287
O7 0.00122 0.00133 -0.00184
O8 0.00094 -0.00050 0.00153
O9 -0.01073 -0.00746 -0.01759
O10 -0.00119 -0.00272 -0.00378
O11 0.00790 0.00823 -0.00810
O12 0.00282 -0.00189 -0.00208
O13 -0.00987 -0.00604 -0.00677
O14 -0.00646 0.00047 -0.00421
O15 0.00143 0.01130 -0.00626
O16 0.00774 -0.00116 -0.00411
O17 -0.03124 0.05000 -0.02861
O18 0.00066 -0.00280 0.00571
O19 0.06443 -0.13289 0.33151
O20 -0.00100 0.00435 0.00409
O21 0.00271 -0.00151 0.00193
O22 -0.00564 -0.00267 0.00841
O23 0.00032 0.00064 0.00262
O24 0.00061 -0.00309 0.00425
Sb1 0.00634 -0.00359 0.01375
Sb2 -0.00187 0.00125 0.00340
Sb3 -0.00372 -0.00909 0.00822
Sb4 0.00171 0.00261 -0.00821
Sb5 -0.03202 -0.00826 -0.01380
Lu1 0.00300 0.00943 0.01291
Lu2 0.00078 -0.00043 -0.00497
Lu3 -0.00490 0.00533 -0.00902

O20 moved by 0.01500 -0.00001 -0.00002
B1 0.01256 -0.00624 -0.00818
B2 0.00074 0.00113 -0.00157
B3 -0.00414 0.00273 0.00398
B4 -0.01268 0.00260 0.00639
B5 -0.00615 0.00374 -0.00019
B6 0.07544 -0.01454 -0.02040
B7 0.00931 -0.00305 -0.00533
B8 -0.00411 -0.00214 0.00047
O1 -0.02943 0.00284 0.00024
O2 0.00716 0.00647 -0.00788
O3 0.00571 -0.00163 -0.00328
O4 -0.00295 0.00230 0.00064
O5 -0.00298 -0.00165 0.00119
O6 -0.00029 -0.00500 -0.00218
O7 0.00829 -0.00323 0.00498
O8 0.00264 -0.00458 0.00060
O9 0.00010 -0.00050 -0.00033
O10 -0.00177 0.00185 0.00399
O11 -0.01155 0.00828 0.00129
O12 0.00277 -0.00164 -0.00321
O13 -0.01538 0.00036 -0.00296
O14 0.00607 -0.00056 0.00004
O15 0.01802 0.01109 0.01721
O16 0.00908 -0.00632 -0.01251
O17 -0.00460 0.00476 0.00579
O18 0.00279 -0.00220 0.00317
O19 -0.01785 0.00420 0.00588
O20 -0.10062 0.06622 0.04656
O21 0.00874 -0.00006 -0.00394
O22 -0.00059 -0.00549 0.00236
O23 -0.00845 -0.03052 -0.03411
O24 0.00988 -0.00639 0.00562
Sb1 -0.00129 -0.00235 -0.00171
Sb2 -0.00032 -0.00010 0.00048
Sb3 -0.00292 0.00641 0.00959
Sb4 0.00292 0.00458 -0.00205
Sb5 0.04756 -0.03817 -0.00642
Lu1 0.00021 0.00015 0.00483
Lu2 0.00251 0.00746 -0.00872
Lu3 -0.00440 -0.00079 -0.00033

O20 moved by -0.01500 0.00001 0.00002
B1 -0.01050 0.00309 0.00511
B2 -0.00061 0.00212 -0.00145
B3 0.00335 0.00172 -0.00404
B4 0.01360 -0.00466 -0.00534
B5 0.00436 -0.00738 0.00295
B6 -0.07453 0.01065 0.02225
B7 0.00191 -0.00090 -0.00397
B8 0.00217 -0.00565 -0.00017
O1 0.02480 0.00066 -0.00557
O2 0.00436 0.00735 -0.00786
O3 0.00002 0.00034 -0.00190
O4 0.00030 0.00238 -0.00212
O5 0.00415 -0.00192 -0.00104
O6 -0.00555 -0.00605 0.00285
O7 -0.00620 0.00752 -0.00360
O8 -0.00039 0.00243 0.00706
O9 0.00049 -0.00290 -0.00061
O10 -0.00146 0.00085 0.00248
O11 0.00663 -0.00585 0.00170
O12 0.00059 -0.00239 0.00290
O13 -0.00172 0.00183 -0.00316
O14 -0.00197 -0.00218 0.00268
O15 -0.01233 -0.00462 -0.01992
O16 -0.00555 0.00674 0.01011
O17 -0.00116 0.00229 -0.00305
O18 -0.00055 -0.00134 0.00235
O19 0.00227 -0.01129 0.00154
O20 0.10069 -0.06416 -0.04122
O21 -0.00891 0.00076 0.00337
O22 -0.00508 0.00345 0.00669
O23 0.00800 0.03046 0.03377
O24 -0.00901 0.00031 -0.00019
Sb1 -0.00079 -0.00430 0.00192
Sb2 -0.00267 0.00169 -0.00059
Sb3 0.00388 -0.00042 -0.00372
Sb4 0.00807 -0.00746 -0.00349
Sb5 -0.04052 0.04150 -0.00011
Lu1 -0.00064 0.00348 -0.00093
Lu2 -0.00585 -0.00641 0.00458
Lu3 0.00636 0.00825 -0.00025

O20 moved by 0.00460 0.01428 -0.00001
B1 -0.00544 0.00485 -0.00659
B2 0.00189 -0.00443 0.00464
B3 -0.00020 0.00653 -0.00627
B4 0.00767 -0.00394 -0.00132
B5 -0.00020 0.00248 -0.00232
B6 0.01280 0.07687 0.01833
B7 0.00561 -0.00814 0.00721
B8 0.00154 -0.00827 0.00092
O1 -0.00682 -0.01265 -0.03676
O2 0.00496 0.00840 -0.00812
O3 0.00223 -0.00225 -0.00087
O4 0.00120 0.00434 -0.00533
O5 0.00463 -0.00653 0.00558
O6 -0.00440 -0.00724 0.00437
O7 -0.00384 0.00760 -0.00273
O8 0.00073 -0.00385 0.00374
O9 -0.00044 0.00256 -0.00112
O10 -0.00154 0.00214 0.00044
O11 0.00334 0.00052 0.01541
O12 0.00013 -0.00027 -0.00162
O13 -0.00630 0.01649 -0.01563
O14 -0.00460 -0.00763 0.00588
O15 0.01189 -0.00137 0.00508
O16 0.00712 0.02017 -0.00047
O17 -0.00369 0.00966 -0.00006
O18 -0.00138 -0.00031 0.00251
O19 0.00004 0.00860 -0.00470
O20 0.02971 -0.23899 -0.06809
O21 0.00209 -0.00374 -0.00088
O22 -0.00480 0.00480 0.00553
O23 -0.03262 0.04878 0.07062
O24 0.00348 -0.00694 0.00654
Sb1 -0.00069 -0.00301 0.00166
Sb2 0.00069 0.00081 -0.00393
Sb3 -0.00203 -0.00247 -0.01256
Sb4 -0.00625 -0.00514 0.00339
Sb5 -0.01995 0.09321 0.00547
Lu1 -0.00281 0.00133 0.00439
Lu2 0.00875 0.00443 0.00791
Lu3 -0.00247 0.00257 -0.00024

O20 moved by -0.00460 -0.01428 0.00001
B1 0.00781 -0.00815 0.00349
B2 -0.00173 0.00771 -0.00767
B3 -0.00062 -0.00210 0.00624
B4 -0.00680 0.00192 0.00239
B5 -0.00168 -0.00601 0.00507
B6 -0.01262 -0.08162 -0.01587
B7 0.00556 0.00427 -0.01676
B8 -0.00353 0.00049 -0.00061
O1 0.00235 0.01651 0.03179
O2 0.00656 0.00543 -0.00764
O3 0.00353 0.00093 -0.00435
O4 -0.00390 0.00035 0.00393
O5 -0.00351 0.00298 -0.00543
O6 -0.00145 -0.00383 -0.00369
O7 0.00604 -0.00333 0.00422
O8 0.00151 0.00171 0.00389
O9 0.00099 -0.00596 0.00017
O10 -0.00169 0.00057 0.00602
O11 -0.00843 0.00175 -0.01285
O12 0.00324 -0.00378 0.00130
O13 -0.01077 -0.01397 0.00923
O14 0.00881 0.00499 -0.00316
O15 -0.00587 0.00813 -0.00728
O16 -0.00366 -0.01991 -0.00193
O17 -0.00203 -0.00269 0.00282
O18 0.00369 -0.00322 0.00300
O19 -0.01571 -0.01616 0.01224
O20 -0.03219 0.24851 0.07375
O21 -0.00200 0.00450 0.00018
O22 -0.00085 -0.00694 0.00346
O23 0.03105 -0.04864 -0.07011
O24 -0.00254 0.00083 -0.00107
Sb1 -0.00141 -0.00363 -0.00144
Sb2 -0.00367 0.00077 0.00398
Sb3 0.00292 0.00851 0.01850
Sb4 0.01725 0.00235 -0.00901
Sb5 0.03018 -0.09652 -0.01401
Lu1 0.00242 0.00227 -0.00044
Lu2 -0.01171 -0.00381 -0.01197
Lu3 0.00446 0.00477 -0.00036

O20 moved by 0.00449 0.00336 0.01391
B1 -0.00681 0.00556 -0.01838
B2 -0.00108 0.00254 -0.00711
B3 0.00106 0.00291 -0.00775
B4 0.00405 -0.00010 -0.00376
B5 0.00082 -0.00338 0.00354
B6 -0.01162 0.05099 0.33133
B7 0.00414 -0.00294 0.00621
B8 -0.00057 -0.00590 0.00251
O1 -0.01423 -0.03794 0.08923
O2 0.00482 0.00754 -0.00835
O3 0.00322 0.00012 -0.00279
O4 0.00000 0.00118 -0.00559
O5 0.00562 -0.00556 0.01098
O6 -0.00550 -0.00442 0.00714
O7 0.00111 0.00276 0.00486
O8 -0.00060 -0.00166 0.00537
O9 0.00248 -0.00172 0.00412
O10 -0.00042 -0.00138 0.00595
O11 0.00180 0.02096 0.03317
O12 0.00129 -0.00309 0.00300
O13 -0.01102 -0.00630 0.00016
O14 0.00009 -0.00228 0.00478
O15 0.02491 0.00608 0.01445
O16 0.00160 0.00549 0.00191
O17 -0.00220 0.00501 -0.00100
O18 -0.00105 -0.00169 0.00173
O19 -0.00127 0.00427 -0.00435
O20 0.02856 -0.12628 -0.52865
O21 -0.00319 -0.00036 -0.00426
O22 -0.00373 -0.00012 0.00184
O23 -0.03632 0.06895 0.05736
O24 0.00084 -0.00228 0.00049
Sb1 -0.00067 -0.00155 -0.00128
Sb2 -0.01184 -0.00038 -0.00998
Sb3 -0.00099 -0.00587 -0.01895
Sb4 0.00913 0.00031 0.00012
Sb5 0.00327 0.01382 0.02033
Lu1 0.01412 0.00814 -0.00767
Lu2 0.00333 0.00785 0.01557
Lu3 -0.00313 0.00072 0.00373

O20 moved by -0.00449 -0.00336 -0.01391
B1 0.00898 -0.00880 0.01514
B2 0.00121 0.00078 0.00398
B3 -0.00181 0.00154 0.00755
B4 -0.00299 -0.00190 0.00462
B5 -0.00269 -0.00022 -0.00069
B6 0.00523 -0.04891 -0.29316
B7 0.00702 -0.00098 -0.01535
B8 -0.00137 -0.00188 -0.00212
O1 0.00908 0.04012 -0.09172
O2 0.00669 0.00630 -0.00743
O3 0.00259 -0.00140 -0.00248
O4 -0.00264 0.00347 0.00404
O5 -0.00443 0.00199 -0.01073
O6 -0.00042 -0.00661 -0.00636
O7 0.00102 0.00151 -0.00323
O8 0.00284 -0.00041 0.00235
O9 -0.00189 -0.00171 -0.00497
O10 -0.00279 0.00401 0.00058
O11 -0.00678 -0.01925 -0.03109
O12 0.00209 -0.00102 -0.00315
O13 -0.00604 0.00851 -0.00619
O14 0.00396 -0.00046 -0.00197
O15 -0.01940 0.00048 -0.01682
O16 0.00176 -0.00506 -0.00403
O17 -0.00354 0.00199 0.00360
O18 0.00335 -0.00189 0.00369
O19 -0.01414 -0.01127 0.01166
O20 -0.02082 0.12423 0.49420
O21 0.00325 0.00112 0.00345
O22 -0.00195 -0.00198 0.00710
O23 0.03434 -0.06742 -0.05662
O24 -0.00002 -0.00373 0.00485
Sb1 -0.00142 -0.00509 0.00156
Sb2 0.00847 0.00204 0.00992
Sb3 0.00194 0.01171 0.02452
Sb4 0.00188 -0.00331 -0.00575
Sb5 0.00444 -0.01118 -0.02666
Lu1 -0.01419 -0.00440 0.01143
Lu2 -0.00584 -0.00762 -0.01939
Lu3 0.00506 0.00668 -0.00434

O21 moved by 0.01500 -0.00001 -0.00002
B1 -0.00168 -0.00061 -0.00006
B2 -0.00110 0.00535 -0.00059
B3 0.00304 -0.00054 -0.00460
B4 0.00303 -0.00245 0.00007
B5 0.27051 -0.17315 0.02297
B6 -0.01609 -0.00849 0.00630
B7 -0.00074 0.00374 -0.00498
B8 0.00193 -0.01094 -0.00200
O1 0.02288 0.00047 0.00264
O2 0.00507 0.00976 -0.00969
O3 0.07021 -0.03925 -0.04121
O4 -0.00084 -0.00761 -0.00006
O5 0.00403 -0.00152 -0.00034
O6 -0.00562 -0.00111 0.00767
O7 -0.00124 0.00293 0.00225
O8 -0.00079 0.00175 0.00672
O9 0.00413 -0.00218 0.00686
O10 0.00378 -0.00494 0.00290
O11 -0.00165 0.00037 -0.00098
O12 -0.00198 0.00007 -0.00295
O13 -0.00578 -0.00113 -0.00196
O14 0.00249 -0.00014 0.00404
O15 0.00246 0.00337 -0.00572
O16 0.00121 -0.00197 -0.00018
O17 0.00179 -0.00049 0.00251
O18 0.01313 0.01367 0.00345
O19 -0.00403 -0.00968 0.00102
O20 0.00865 0.00063 -0.00563
O21 -0.38673 0.25468 -0.03061
O22 -0.00610 0.00085 0.00669
O23 0.00881 0.01262 0.00247
O24 0.00729 -0.04813 0.03391
Sb1 -0.00476 0.00818 0.00283
Sb2 -0.01775 -0.01304 0.01460
Sb3 0.00204 -0.00172 -0.00417
Sb4 -0.00998 0.00258 -0.01229
Sb5 -0.00292 0.00649 0.00228
Lu1 0.00564 0.00541 -0.01057
Lu2 0.00806 -0.01036 0.00528
Lu3 0.01959 0.00653 0.00116

O21 moved by -0.01500 0.00001 0.00002
B1 0.00393 -0.00256 -0.00310
B2 0.00127 -0.00212 -0.00249
B3 -0.00385 0.00501 0.00450
B4 -0.00210 0.00040 0.00095
B5 -0.28857 0.19009 -0.02237
B6 0.01591 0.00448 -0.00209
B7 0.01201 -0.00767 -0.00433
B8 -0.00393 0.00317 0.00236
O1 -0.02690 0.00269 -0.00684
O2 0.00647 0.00406 -0.00609
O3 -0.06600 0.03941 0.03711
O4 -0.00192 0.01233 -0.00143
O5 -0.00288 -0.00204 0.00061
O6 -0.00029 -0.00997 -0.00697
O7 0.00339 0.00134 -0.00074
O8 0.00304 -0.00389 0.00096
O9 -0.00356 -0.00115 -0.00768
O10 -0.00706 0.00770 0.00362
O11 -0.00330 0.00205 0.00404
O12 0.00545 -0.00410 0.00265
O13 -0.01128 0.00339 -0.00417
O14 0.00167 -0.00254 -0.00129
O15 0.00351 0.00324 0.00363
O16 0.00221 0.00222 -0.00212
O17 -0.00758 0.00751 0.00017
O18 -0.01101 -0.01751 0.00202
O19 -0.01148 0.00261 0.00631
O20 -0.00900 0.00203 0.00666
O21 0.40302 -0.27559 0.03056
O22 0.00046 -0.00292 0.00227
O23 -0.00959 -0.01219 -0.00257
O24 -0.00576 0.04223 -0.02850
Sb1 0.00266 -0.01496 -0.00262
Sb2 0.01442 0.01477 -0.01477
Sb3 -0.00104 0.00760 0.00981
Sb4 0.02088 -0.00545 0.00662
Sb5 0.01021 -0.00286 -0.00850
Lu1 -0.00544 -0.00202 0.01498
Lu2 -0.01040 0.01053 -0.00918
Lu3 -0.01756 0.00066 -0.00196

O21 moved by 0.00460 0.01428 -0.00001
B1 0.00088 -0.00050 -0.00265
B2 0.00216 -0.00747 0.00152
B3 0.00141 0.00675 -0.00512
B4 -0.00055 -0.00424 0.00424
B5 -0.09237 0.17445 -0.00853
B6 -0.00546 0.00557 0.00168
B7 0.01358 -0.00694 -0.00711
B8 -0.00147 -0.01434 0.00052
O1 -0.00172 -0.00330 0.00004
O2 0.00704 0.01199 -0.01078
O3 -0.02174 -0.01893 0.00669
O4 -0.00865 0.02137 -0.00555
O5 0.00111 -0.00192 0.00166
O6 -0.00117 -0.00352 0.00696
O7 0.00096 0.00456 -0.00181
O8 0.00104 -0.00418 0.00198
O9 -0.00426 0.00577 0.00498
O10 -0.00374 0.00414 0.00324
O11 -0.00203 -0.00009 0.00185
O12 0.00448 0.00023 -0.00627
O13 -0.01270 0.00661 -0.00825
O14 0.00557 -0.00648 0.00645
O15 0.00192 -0.00228 -0.00078
O16 0.00340 0.00396 -0.00446
O17 -0.00744 0.00797 0.00226
O18 0.02189 0.01112 -0.00054
O19 -0.01565 0.00114 0.00614
O20 0.00202 -0.00289 -0.00096
O21 0.13445 -0.25674 0.03202
O22 -0.00063 0.00668 0.00450
O23 0.01124 0.00779 0.00339
O24 -0.05193 0.03832 -0.04500
Sb1 0.00056 -0.00734 0.00032
Sb2 -0.00703 0.01184 0.00357
Sb3 -0.00364 -0.00665 -0.00060
Sb4 0.02161 -0.00700 0.00845
Sb5 0.00590 0.00587 -0.00457
Lu1 0.00569 0.01467 0.00526
Lu2 -0.00994 -0.01021 0.01146
Lu3 0.00520 0.01420 -0.00620

O21 moved by -0.00460 -0.01428 0.00001
B1 0.00132 -0.00267 -0.00046
B2 -0.00203 0.01078 -0.00453
B3 -0.00221 -0.00232 0.00505
B4 0.00148 0.00218 -0.00319
B5 0.08417 -0.17615 0.01058
B6 0.00563 -0.00933 0.00252
B7 -0.00241 0.00302 -0.00215
B8 -0.00049 0.00662 -0.00023
O1 -0.00295 0.00656 -0.00447
O2 0.00445 0.00179 -0.00493
O3 0.02816 0.01709 -0.01219
O4 0.00615 -0.01703 0.00420
O5 0.00008 -0.00167 -0.00143
O6 -0.00470 -0.00755 -0.00620
O7 0.00117 -0.00028 0.00330
O8 0.00118 0.00206 0.00568
O9 0.00488 -0.00927 -0.00604
O10 0.00054 -0.00150 0.00321
O11 -0.00291 0.00251 0.00119
O12 -0.00113 -0.00425 0.00602
O13 -0.00439 -0.00437 0.00209
O14 -0.00151 0.00386 -0.00373
O15 0.00411 0.00892 -0.00134
O16 -0.00001 -0.00369 0.00216
O17 0.00173 -0.00100 0.00043
O18 -0.02017 -0.01489 0.00610
O19 0.00024 -0.00819 0.00120
O20 -0.00261 0.00552 0.00215
O21 -0.12726 0.25754 -0.03010
O22 -0.00506 -0.00881 0.00451
O23 -0.01187 -0.00751 -0.00350
O24 0.05181 -0.04417 0.04972
Sb1 -0.00263 0.00083 -0.00010
Sb2 0.00380 -0.01052 -0.00361
Sb3 0.00460 0.01258 0.00622
Sb4 -0.01061 0.00413 -0.01413
Sb5 0.00141 -0.00234 -0.00169
Lu1 -0.00575 -0.01098 -0.00134
Lu2 0.00753 0.01034 -0.01524
Lu3 -0.00377 -0.00787 0.00430

O21 moved by 0.00449 0.00336 0.01391
B1 0.00655 -0.00366 -0.00848
B2 0.00038 0.00133 -0.00535
B3 0.00438 0.00106 -0.01253
B4 0.00091 0.00311 -0.00594
B5 0.06929 -0.02087 0.09016
B6 -0.00464 -0.00454 0.01274
B7 0.00364 -0.00262 0.00094
B8 -0.00190 -0.00527 0.00373
O1 0.01235 0.00206 -0.00486
O2 0.00670 0.00892 -0.01148
O3 -0.02680 0.00126 -0.01460
O4 -0.00127 -0.00145 -0.00713
O5 0.00083 -0.00229 0.00575
O6 -0.00088 0.00513 0.01616
O7 0.00204 -0.00041 0.00496
O8 -0.00055 0.00085 0.00779
O9 0.00178 0.00378 0.01687
O10 0.00148 -0.00146 0.00589
O11 -0.00446 0.00228 0.00287
O12 -0.00176 -0.00775 0.00837
O13 -0.00795 -0.00035 -0.00034
O14 0.00634 -0.00374 0.00928
O15 -0.00366 0.00283 0.01455
O16 0.00022 -0.00201 0.00308
O17 -0.00203 0.00348 -0.00037
O18 0.01019 0.00196 -0.00365
O19 -0.01226 0.00018 0.00154
O20 -0.00116 0.00077 -0.00407
O21 -0.08917 0.04146 -0.13148
O22 -0.00095 0.00179 0.00098
O23 0.00477 0.00606 -0.00251
O24 0.02438 -0.05539 0.01200
Sb1 -0.00184 -0.00392 0.00143
Sb2 0.00131 0.00707 0.00100
Sb3 -0.00379 -0.00352 -0.00042
Sb4 -0.00548 0.00043 -0.00995
Sb5 0.00444 0.00307 -0.00216
Lu1 -0.00701 0.00964 0.00195
Lu2 0.00828 0.00632 -0.00315
Lu3 0.00733 0.00443 0.00646

O21 moved by -0.00449 -0.00336 -0.01391
B1 -0.00445 0.00054 0.00541
B2 -0.00029 0.00211 0.00227
B3 -0.00509 0.00328 0.01240
B4 0.00006 -0.00513 0.00692
B5 -0.06875 0.01554 -0.08617
B6 0.00479 0.00059 -0.00843
B7 0.00753 -0.00124 -0.01023
B8 0.00001 -0.00257 -0.00347
O1 -0.01670 0.00123 0.00036
O2 0.00479 0.00490 -0.00426
O3 0.03323 -0.00292 0.00885
O4 -0.00140 0.00607 0.00561
O5 0.00039 -0.00128 -0.00560
O6 -0.00492 -0.01594 -0.01516
O7 0.00008 0.00465 -0.00341
O8 0.00275 -0.00286 -0.00007
O9 -0.00109 -0.00730 -0.01790
O10 -0.00456 0.00397 0.00057
O11 -0.00043 0.00013 0.00017
O12 0.00502 0.00364 -0.00855
O13 -0.00906 0.00251 -0.00573
O14 -0.00233 0.00113 -0.00656
O15 0.00986 0.00386 -0.01705
O16 0.00314 0.00223 -0.00532
O17 -0.00370 0.00348 0.00306
O18 -0.00794 -0.00542 0.00929
O19 -0.00315 -0.00720 0.00585
O20 0.00053 0.00192 0.00526
O21 0.08550 -0.03628 0.12981
O22 -0.00482 -0.00398 0.00812
O23 -0.00572 -0.00595 0.00225
O24 -0.02313 0.04965 -0.00594
Sb1 -0.00027 -0.00253 -0.00114
Sb2 -0.00460 -0.00576 -0.00091
Sb3 0.00470 0.00937 0.00619
Sb4 0.01624 -0.00323 0.00412
Sb5 0.00287 0.00047 -0.00411
Lu1 0.00761 -0.00660 0.00340
Lu2 -0.01059 -0.00608 -0.00094
Lu3 -0.00609 0.00102 -0.00896

O22 moved by 0.01500 -0.00001 -0.00002
B1 -0.00416 0.00041 0.00384
B2 -0.00120 0.00380 0.00652
B3 0.00078 0.00006 0.00028
B4 0.00240 -0.00249 -0.00116
B5 0.00406 -0.00565 0.00239
B6 -0.00164 0.00217 0.00432
B7 -0.00480 0.00178 -0.00398
B8 0.16017 -0.06674 -0.13008
O1 0.00028 -0.00066 -0.00164
O2 0.02592 0.01609 -0.06855
O3 0.00138 -0.00198 -0.00246
O4 0.00830 0.00461 0.00679
O5 0.00266 -0.00029 -0.00248
O6 -0.00439 -0.00531 0.00062
O7 -0.00267 0.00529 0.00289
O8 0.00024 0.00048 0.00312
O9 0.00248 -0.00241 -0.00931
O10 0.00191 -0.00267 -0.00135
O11 0.00045 -0.00087 0.00011
O12 -0.00059 -0.00191 -0.00155
O13 -0.00215 -0.00388 -0.00963
O14 -0.00261 -0.00057 0.00075
O15 0.00799 0.00323 -0.00869
O16 0.00325 0.00094 -0.00024
O17 0.00363 0.00015 0.00326
O18 -0.01050 -0.03554 -0.02086
O19 0.00050 -0.00200 0.00369
O20 0.00194 -0.00146 -0.00041
O21 -0.00328 0.00377 0.00198
O22 -0.20659 0.08393 0.21365
O23 0.00267 -0.01031 0.00468
O24 0.00374 0.00489 0.00350
Sb1 -0.01953 -0.00522 0.00715
Sb2 -0.00569 0.00772 0.00830
Sb3 0.00680 0.00243 -0.00322
Sb4 -0.00307 -0.00219 -0.00481
Sb5 -0.00415 0.00388 -0.00318
Lu1 0.00157 0.00017 0.00147
Lu2 0.01576 -0.00240 -0.00228
Lu3 0.01816 0.00870 -0.00344

O22 moved by -0.01500 0.00001 0.00002
B1 0.00635 -0.00357 -0.00696
B2 0.00135 -0.00052 -0.00953
B3 -0.00156 0.00439 -0.00038
B4 -0.00152 0.00045 0.00219
B5 -0.00587 0.00203 0.00037
B6 0.00173 -0.00607 -0.00013
B7 0.01595 -0.00568 -0.00531
B8 -0.16370 0.06328 0.13900
O1 -0.00489 0.00394 -0.00279
O2 -0.01405 -0.00230 0.05345
O3 0.00435 0.00067 -0.00274
O4 -0.01083 0.00011 -0.00812
O5 -0.00148 -0.00329 0.00270
O6 -0.00148 -0.00573 0.00010
O7 0.00485 -0.00104 -0.00135
O8 0.00202 -0.00262 0.00455
O9 -0.00189 -0.00098 0.00833
O10 -0.00512 0.00534 0.00783
O11 -0.00539 0.00327 0.00289
O12 0.00394 -0.00214 0.00129
O13 -0.01489 0.00604 0.00340
O14 0.00671 -0.00210 0.00199
O15 -0.00187 0.00345 0.00647
O16 0.00014 -0.00069 -0.00209
O17 -0.00936 0.00682 -0.00056
O18 0.01336 0.03158 0.02611
O19 -0.01591 -0.00496 0.00367
O20 -0.00255 0.00415 0.00159
O21 0.00328 -0.00300 -0.00268
O22 0.20135 -0.09089 -0.21368
O23 -0.00365 0.01034 -0.00479
O24 -0.00290 -0.01104 0.00191
Sb1 0.01737 -0.00140 -0.00690
Sb2 0.00258 -0.00607 -0.00824
Sb3 -0.00582 0.00349 0.00894
Sb4 0.01407 -0.00066 -0.00083
Sb5 0.01144 -0.00038 -0.00305
Lu1 -0.00179 0.00349 0.00234
Lu2 -0.01836 0.00273 -0.00156
Lu3 -0.01597 -0.00049 0.00257

O22 moved by 0.00460 0.01428 -0.00001
B1 0.00390 -0.00275 -0.00016
B2 -0.00124 0.00992 -0.00487
B3 -0.00146 -0.00306 0.00573
B4 -0.00470 0.00677 -0.00477
B5 -0.00107 -0.01206 0.01122
B6 0.00140 -0.01064 0.00225
B7 0.00120 0.00226 -0.00506
B8 -0.01692 0.11250 0.06929
O1 -0.00373 0.00621 -0.00454
O2 0.02239 -0.00787 -0.04070
O3 0.00586 0.00588 -0.00584
O4 0.00453 0.00104 0.00402
O5 -0.00066 0.00030 -0.00291
O6 -0.00163 -0.00375 -0.00191
O7 0.00719 -0.00069 0.01352
O8 0.00090 0.00306 0.00327
O9 0.00214 -0.00740 -0.00561
O10 -0.00022 -0.00145 0.00342
O11 -0.00379 0.00491 0.00419
O12 0.00551 -0.00623 0.00515
O13 -0.01427 -0.00285 0.00215
O14 -0.00243 0.00563 -0.00604
O15 0.01298 0.02223 -0.00472
O16 0.00328 -0.00211 0.00050
O17 0.00048 0.00042 0.00231
O18 -0.04020 0.06918 0.07169
O19 -0.00290 -0.00517 0.00517
O20 -0.00379 0.00764 0.00088
O21 0.00079 0.00857 0.00105
O22 0.01607 -0.27525 -0.10288
O23 -0.00966 0.01222 -0.00683
O24 0.01175 0.01155 -0.00174
Sb1 -0.00821 -0.00635 0.00096
Sb2 -0.00070 -0.00877 -0.01674
Sb3 0.00359 0.00382 0.00941
Sb4 0.00229 -0.00250 -0.00532
Sb5 0.00609 -0.00019 -0.00354
Lu1 -0.00138 0.00157 0.00056
Lu2 -0.00291 0.02456 0.00379
Lu3 0.00954 0.03886 0.00367

O22 moved by -0.00460 -0.01428 0.00001
B1 -0.00185 -0.00033 -0.00272
B2 0.00139 -0.00670 0.00199
B3 0.00070 0.00750 -0.00578
B4 0.00570 -0.00889 0.00578
B5 -0.00071 0.00848 -0.00860
B6 -0.00130 0.00680 0.00191
B7 0.01002 -0.00611 -0.00431
B8 0.01452 -0.12188 -0.06902
O1 -0.00089 -0.00298 0.00014
O2 -0.01015 0.02215 0.02397
O3 -0.00015 -0.00717 0.00068
O4 -0.00722 0.00355 -0.00550
O5 0.00186 -0.00379 0.00301
O6 -0.00423 -0.00726 0.00261
O7 -0.00518 0.00503 -0.01225
O8 0.00133 -0.00519 0.00434
O9 -0.00159 0.00397 0.00464
O10 -0.00296 0.00405 0.00296
O11 -0.00105 -0.00252 -0.00113
O12 -0.00216 0.00219 -0.00545
O13 -0.00263 0.00514 -0.00843
O14 0.00644 -0.00828 0.00873
O15 -0.00680 -0.01559 0.00224
O16 0.00012 0.00239 -0.00278
O17 -0.00615 0.00657 0.00046
O18 0.04153 -0.07203 -0.06512
O19 -0.01252 -0.00188 0.00227
O20 0.00333 -0.00512 0.00034
O21 -0.00079 -0.00784 -0.00168
O22 -0.02408 0.27308 0.11466
O23 0.00892 -0.01220 0.00684
O24 -0.01121 -0.01787 0.00720
Sb1 0.00568 -0.00037 -0.00053
Sb2 -0.00254 0.01053 0.01688
Sb3 -0.00246 0.00189 -0.00359
Sb4 0.00872 -0.00042 -0.00028
Sb5 0.00108 0.00387 -0.00277
Lu1 0.00116 0.00217 0.00327
Lu2 0.00124 -0.02763 -0.00939
Lu3 -0.00509 -0.02730 -0.00560

O22 moved by 0.00449 0.00336 0.01391
B1 0.00582 -0.00201 -0.00811
B2 0.00315 -0.00066 -0.01175
B3 -0.00009 0.00278 -0.00453
B4 -0.00947 0.00714 -0.00851
B5 -0.00402 -0.00523 0.00937
B6 0.00024 -0.00222 0.00743
B7 0.00352 -0.00283 0.00178
B8 -0.10527 0.11899 0.26696
O1 -0.00353 0.00243 -0.00374
O2 -0.04046 -0.00961 0.03930
O3 0.00651 0.00313 -0.00563
O4 0.00672 0.00529 0.00265
O5 -0.00064 -0.00462 0.00327
O6 -0.00355 -0.00683 0.00239
O7 0.01052 0.00723 0.02252
O8 0.00168 -0.00127 0.00692
O9 -0.00571 -0.00318 0.00870
O10 -0.00416 0.00597 0.01013
O11 -0.00359 0.00314 0.00562
O12 0.00667 -0.00639 0.00681
O13 -0.01617 0.00241 0.00274
O14 0.00265 -0.00568 0.00344
O15 0.00434 0.01208 0.00446
O16 0.00510 -0.00103 0.00019
O17 -0.00466 0.00306 -0.00247
O18 -0.03236 0.06921 0.03514
O19 -0.00760 -0.00210 0.00066
O20 -0.00260 0.00382 -0.00195
O21 0.00149 0.00239 -0.00361
O22 0.16077 -0.21970 -0.37567
O23 0.00058 -0.00447 -0.00330
O24 0.00590 0.00393 -0.00346
Sb1 0.01444 -0.00036 -0.00724
Sb2 -0.00209 -0.00966 -0.01843
Sb3 -0.00526 0.00831 -0.00514
Sb4 0.00429 -0.00343 -0.00128
Sb5 0.00170 0.00234 -0.00229
Lu1 -0.00062 0.00045 -0.00451
Lu2 -0.00003 0.00940 0.01434
Lu3 0.00580 0.01773 0.01682

O22 moved by -0.00449 -0.00336 -0.01391
B1 -0.00362 -0.00114 0.00496
B2 -0.00299 0.00390 0.00870
B3 -0.00069 0.00170 0.00437
B4 0.01046 -0.00925 0.00953
B5 0.00215 0.00164 -0.00657
B6 -0.00013 -0.00169 -0.00326
B7 0.00773 -0.00110 -0.01099
B8 0.08988 -0.11854 -0.25247
O1 -0.00111 0.00086 -0.00069
O2 0.05114 0.02321 -0.05475
O3 -0.00072 -0.00441 0.00041
O4 -0.00926 -0.00060 -0.00413
O5 0.00181 0.00102 -0.00303
O6 -0.00232 -0.00423 -0.00165
O7 -0.00851 -0.00316 -0.02149
O8 0.00057 -0.00089 0.00076
O9 0.00635 -0.00014 -0.00962
O10 0.00092 -0.00328 -0.00364
O11 -0.00134 -0.00073 -0.00256
O12 -0.00331 0.00237 -0.00708
O13 -0.00085 -0.00017 -0.00889
O14 0.00151 0.00300 -0.00064
O15 0.00164 -0.00554 -0.00662
O16 -0.00174 0.00128 -0.00247
O17 -0.00112 0.00395 0.00513
O18 0.03388 -0.07187 -0.02982
O19 -0.00795 -0.00489 0.00669
O20 0.00207 -0.00122 0.00315
O21 -0.00149 -0.00168 0.00284
O22 -0.15170 0.21036 0.37124
O23 -0.00152 0.00459 0.00310
O24 -0.00504 -0.00999 0.00890
Sb1 -0.01654 -0.00626 0.00749
Sb2 -0.00108 0.01125 0.01836
Sb3 0.00619 -0.00231 0.01087
Sb4 0.00671 0.00058 -0.00438
Sb5 0.00559 0.00124 -0.00398
Lu1 0.00039 0.00321 0.00835
Lu2 -0.00210 -0.01068 -0.01850
Lu3 -0.00385 -0.01039 -0.01760

O23 moved by 0.01500 -0.00001 -0.00002
B1 0.00460 -0.00051 -0.00458
B2 0.00120 0.00109 -0.00248
B3 -0.00260 0.00500 0.00270
B4 -0.00520 0.00240 0.00035
B5 -0.00900 0.00063 0.00330
B6 0.09294 -0.07167 -0.00358
B7 0.00725 -0.00410 -0.00522
B8 -0.00359 -0.00027 0.00395
O1 -0.01678 -0.03258 0.00960
O2 0.00732 0.00693 -0.01126
O3 0.00658 -0.00149 -0.00474
O4 -0.00465 0.00218 0.00221
O5 0.00030 0.00385 0.01601
O6 -0.00114 -0.00889 -0.00747
O7 0.00562 -0.00468 0.00202
O8 0.00362 -0.00265 0.00122
O9 -0.00082 -0.00139 0.00073
O10 -0.00167 0.00065 0.00448
O11 -0.00336 -0.00003 -0.00066
O12 0.00331 -0.00351 0.00098
O13 -0.01124 0.00135 -0.00377
O14 0.00447 -0.00108 -0.00065
O15 -0.00017 0.00557 0.00129
O16 0.00446 -0.00080 -0.00301
O17 -0.00095 0.00452 0.00220
O18 0.00328 -0.00378 0.00090
O19 -0.00980 -0.00461 0.00377
O20 -0.00872 -0.02952 -0.02742
O21 0.00913 0.00943 0.00010
O22 0.00032 -0.01175 0.00718
O23 -0.11828 0.14115 0.01621
O24 0.00765 -0.00292 0.00507
Sb1 -0.00661 -0.00345 -0.00061
Sb2 -0.00851 0.00308 0.00036
Sb3 0.02823 -0.00883 -0.01149
Sb4 -0.00252 -0.00108 -0.00027
Sb5 -0.00119 0.01015 0.00106
Lu1 0.00901 0.00037 -0.00106
Lu2 0.01383 -0.00179 0.00537
Lu3 0.00372 0.00302 -0.00278

O23 moved by -0.01500 0.00001 0.00002
B1 -0.00245 -0.00262 0.00150
B2 -0.00105 0.00217 -0.00055
B3 0.00184 -0.00058 -0.00281
B4 0.00608 -0.00441 0.00068
B5 0.00722 -0.00421 -0.00054
B6 -0.09397 0.06584 0.00724
B7 0.00399 0.00012 -0.00403
B8 0.00164 -0.00757 -0.00362
O1 0.01169 0.03603 -0.01405
O2 0.00417 0.00696 -0.00445
O3 -0.00083 0.00018 -0.00045
O4 0.00197 0.00250 -0.00368
O5 0.00098 -0.00744 -0.01554
O6 -0.00472 -0.00217 0.00835
O7 -0.00350 0.00891 -0.00059
O8 -0.00132 0.00052 0.00637
O9 0.00140 -0.00201 -0.00165
O10 -0.00156 0.00205 0.00199
O11 -0.00154 0.00243 0.00373
O12 0.00005 -0.00056 -0.00123
O13 -0.00584 0.00092 -0.00239
O14 -0.00038 -0.00158 0.00340
O15 0.00624 0.00103 -0.00351
O16 -0.00103 0.00109 0.00071
O17 -0.00478 0.00252 0.00048
O18 -0.00101 0.00025 0.00462
O19 -0.00568 -0.00237 0.00359
O20 0.00771 0.03234 0.02870
O21 -0.00926 -0.00891 -0.00084
O22 -0.00600 0.00979 0.00173
O23 0.11937 -0.13901 -0.01465
O24 -0.00690 -0.00314 0.00028
Sb1 0.00453 -0.00320 0.00079
Sb2 0.00545 -0.00148 -0.00048
Sb3 -0.02706 0.01441 0.01631
Sb4 0.01354 -0.00181 -0.00525
Sb5 0.00849 -0.00670 -0.00739
Lu1 -0.00931 0.00332 0.00489
Lu2 -0.01637 0.00197 -0.00986
Lu3 -0.00178 0.00439 0.00222

O23 moved by 0.00460 0.01428 -0.00001
B1 -0.00404 0.00420 -0.00983
B2 -0.00035 -0.00069 -0.00006
B3 0.00048 0.00853 -0.00450
B4 0.00749 -0.00788 0.00210
B5 -0.00738 0.00664 -0.00007
B6 -0.03872 0.22898 0.02740
B7 0.00023 -0.00944 0.00148
B8 0.00183 -0.01183 -0.00304
O1 -0.03035 0.06847 -0.02738
O2 0.00285 0.00885 -0.00902
O3 0.00475 -0.00338 -0.00382
O4 0.00231 0.01105 -0.00056
O5 0.00911 -0.01189 0.00698
O6 -0.00516 -0.01901 -0.00531
O7 0.00291 0.01097 0.00951
O8 -0.00541 -0.00263 0.01082
O9 0.00090 -0.00060 -0.00183
O10 -0.00152 0.00495 0.00154
O11 0.00277 -0.00118 0.00739
O12 -0.00214 0.00111 -0.00337
O13 -0.00814 0.00089 -0.00583
O14 0.00074 -0.00380 0.00404
O15 0.00570 0.00148 0.00382
O16 -0.00041 0.00418 0.00068
O17 -0.00097 0.00639 0.00011
O18 0.00035 0.00435 0.00500
O19 -0.00387 0.00095 0.00048
O20 -0.03135 0.04978 0.05677
O21 0.01451 0.00698 0.00119
O22 -0.01177 0.01107 0.00008
O23 0.09059 -0.40389 -0.10403
O24 0.00224 -0.00598 0.00553
Sb1 -0.00092 -0.00450 -0.00092
Sb2 0.01015 -0.00085 0.00311
Sb3 0.00022 0.05658 0.04079
Sb4 0.00534 -0.00155 -0.00599
Sb5 0.00518 -0.01730 -0.01262
Lu1 -0.01218 -0.00643 0.01324
Lu2 -0.00429 0.01842 -0.00154
Lu3 -0.00170 -0.00196 -0.00232

O23 moved by -0.00460 -0.01428 0.00001
B1 0.00626 -0.00743 0.00676
B2 0.00050 0.00402 -0.00303
B3 -0.00127 -0.00409 0.00441
B4 -0.00668 0.00595 -0.00115
B5 0.00552 -0.01035 0.00289
B6 0.04905 -0.25429 -0.02771
B7 0.01093 0.00554 -0.01068
B8 -0.00380 0.00410 0.00335
O1 0.02679 -0.06641 0.02355
O2 0.00872 0.00496 -0.00673
O3 0.00102 0.00212 -0.00142
O4 -0.00494 -0.00618 -0.00083
O5 -0.00798 0.00835 -0.00683
O6 -0.00077 0.00789 0.00601
O7 -0.00068 -0.00686 -0.00802
O8 0.00768 0.00053 -0.00318
O9 -0.00032 -0.00282 0.00094
O10 -0.00170 -0.00230 0.00499
O11 -0.00774 0.00361 -0.00438
O12 0.00558 -0.00522 0.00320
O13 -0.00898 0.00131 -0.00027
O14 0.00339 0.00116 -0.00134
O15 0.00036 0.00519 -0.00602
O16 0.00385 -0.00394 -0.00297
O17 -0.00473 0.00059 0.00259
O18 0.00195 -0.00792 0.00050
O19 -0.01163 -0.00797 0.00687
O20 0.03151 -0.04735 -0.05650
O21 -0.01476 -0.00633 -0.00193
O22 0.00595 -0.01308 0.00878
O23 -0.10283 0.42618 0.10677
O24 -0.00133 -0.00003 -0.00015
Sb1 -0.00121 -0.00210 0.00112
Sb2 -0.01345 0.00241 -0.00326
Sb3 0.00039 -0.05003 -0.03313
Sb4 0.00565 -0.00133 0.00040
Sb5 0.00211 0.02094 0.00641
Lu1 0.01203 0.01013 -0.00954
Lu2 0.00191 -0.01830 -0.00226
Lu3 0.00367 0.00935 0.00179

O23 moved by 0.00449 0.00336 0.01391
B1 -0.00097 0.00700 -0.02017
B2 -0.00168 0.00598 -0.00712
B3 0.00245 0.00259 -0.01095
B4 0.00425 -0.00387 -0.00153
B5 -0.00643 0.00040 0.00508
B6 0.00734 0.06043 0.09006
B7 0.00326 -0.00297 0.00295
B8 -0.00365 -0.00495 0.00837
O1 -0.00491 -0.01750 -0.02006
O2 0.00358 0.00920 -0.01423
O3 0.00568 -0.00192 -0.00574
O4 0.00244 0.00679 -0.00545
O5 0.01497 -0.00773 0.02731
O6 -0.01087 -0.00951 0.01037
O7 0.01089 0.00270 0.02005
O8 -0.00675 0.00079 0.01477
O9 0.00169 -0.00354 0.00169
O10 -0.00114 0.00190 0.00704
O11 0.00320 -0.00166 0.01022
O12 0.00099 -0.00254 0.00094
O13 -0.01282 -0.00375 0.00495
O14 0.00044 -0.00431 0.00836
O15 0.00409 0.00653 0.00941
O16 -0.00022 0.00317 0.00233
O17 -0.00208 0.00465 -0.00103
O18 0.00212 -0.00164 0.00066
O19 -0.00490 -0.00080 -0.00101
O20 -0.04043 0.08392 0.05540
O21 0.00792 0.00663 -0.00361
O22 0.00021 -0.00874 0.00144
O23 0.01029 -0.17569 -0.29723
O24 0.00578 -0.00208 0.00234
Sb1 -0.00281 -0.00600 0.00081
Sb2 -0.00205 0.00100 0.00120
Sb3 -0.00159 0.05355 0.10600
Sb4 0.00980 -0.00329 -0.00861
Sb5 0.00466 -0.01638 -0.00909
Lu1 0.00062 0.00356 0.00378
Lu2 -0.00322 0.01454 0.01310
Lu3 -0.00013 0.00356 -0.00280

O23 moved by -0.00449 -0.00336 -0.01391
B1 0.00314 -0.01003 0.01688
B2 0.00182 -0.00274 0.00411
B3 -0.00318 0.00176 0.01070
B4 -0.00327 0.00174 0.00253
B5 0.00453 -0.00392 -0.00234
B6 -0.00676 -0.06521 -0.08563
B7 0.00789 -0.00095 -0.01215
B8 0.00170 -0.00291 -0.00799
O1 -0.00006 0.02195 0.01516
O2 0.00790 0.00469 -0.00156
O3 0.00007 0.00059 0.00052
O4 -0.00502 -0.00197 0.00393
O5 -0.01330 0.00417 -0.02619
O6 0.00475 -0.00168 -0.00937
O7 -0.00890 0.00181 -0.01878
O8 0.00893 -0.00285 -0.00701
O9 -0.00111 0.00014 -0.00262
O10 -0.00208 0.00084 -0.00060
O11 -0.00800 0.00395 -0.00708
O12 0.00230 -0.00146 -0.00125
O13 -0.00417 0.00604 -0.01114
O14 0.00365 0.00163 -0.00553
O15 0.00198 0.00001 -0.01151
O16 0.00358 -0.00291 -0.00459
O17 -0.00369 0.00235 0.00370
O18 0.00015 -0.00185 0.00486
O19 -0.01058 -0.00619 0.00838
O20 0.04093 -0.08249 -0.05478
O21 -0.00783 -0.00588 0.00297
O22 -0.00582 0.00662 0.00758
O23 -0.00913 0.17123 0.29171
O24 -0.00500 -0.00400 0.00312
Sb1 0.00070 -0.00069 -0.00053
Sb2 -0.00084 0.00056 -0.00118
Sb3 0.00092 -0.04200 -0.09137
Sb4 0.00129 0.00041 0.00288
Sb5 0.00275 0.01971 0.00261
Lu1 -0.00112 0.00004 0.00027
Lu2 -0.00124 -0.01437 -0.02083
Lu3 0.00208 0.00385 0.00215

O24 moved by 0.01500 -0.00001 -0.00002
B1 -0.00483 0.00033 0.00342
B2 0.00269 0.01059 -0.00762
B3 0.00332 -0.00579 -0.00184
B4 0.01017 -0.00448 -0.00265
B5 0.09054 0.00739 -0.00843
B6 -0.00626 0.00097 0.00555
B7 0.00013 0.00233 -0.00303
B8 0.00196 -0.00835 -0.00532
O1 0.00056 -0.00010 -0.00187
O2 0.00210 0.00863 -0.00262
O3 0.00722 0.02121 -0.04711
O4 0.00194 -0.00142 -0.00089
O5 0.00233 -0.00133 -0.00228
O6 -0.00544 -0.00289 0.00474
O7 -0.00334 0.00784 -0.00498
O8 -0.00724 0.00786 0.01248
O9 0.00219 -0.00741 0.00017
O10 -0.00108 -0.00047 0.00492
O11 0.00094 -0.00008 0.00104
O12 -0.00135 -0.00122 0.00172
O13 0.03981 -0.00267 0.00627
O14 0.00019 0.00303 0.00171
O15 0.00895 -0.00605 -0.01228
O16 -0.01106 -0.00483 0.00387
O17 -0.00226 -0.00094 -0.00228
O18 -0.00260 0.00110 0.00545
O19 -0.00549 -0.00611 0.00340
O20 0.00917 0.00139 -0.00200
O21 0.00612 -0.05622 0.03679
O22 0.00049 0.01008 0.00672
O23 0.00685 -0.00045 0.00355
O24 -0.23154 0.01692 0.03423
Sb1 0.00243 -0.00237 -0.00100
Sb2 -0.00305 -0.00564 -0.00250
Sb3 0.00155 0.00168 -0.00200
Sb4 0.05731 0.00238 -0.01615
Sb5 0.00183 0.00339 -0.00243
Lu1 -0.00592 0.00412 -0.00657
Lu2 0.02614 -0.00208 -0.00750
Lu3 0.00453 0.00964 0.00731

O24 moved by -0.01500 0.00001 0.00002
B1 0.00697 -0.00345 -0.00650
B2 -0.00251 -0.00747 0.00478
B3 -0.00414 0.01038 0.00170
B4 -0.00925 0.00234 0.00381
B5 -0.09207 -0.00970 0.00974
B6 0.00637 -0.00471 -0.00142
B7 0.01109 -0.00627 -0.00627
B8 -0.00382 0.00049 0.00550
O1 -0.00523 0.00333 -0.00252
O2 0.00937 0.00515 -0.01317
O3 -0.00080 -0.02233 0.04187
O4 -0.00460 0.00613 -0.00061
O5 -0.00113 -0.00225 0.00248
O6 -0.00044 -0.00822 -0.00407
O7 0.00543 -0.00347 0.00630
O8 0.00953 -0.01016 -0.00496
O9 -0.00165 0.00410 -0.00111
O10 -0.00210 0.00312 0.00146
O11 -0.00586 0.00248 0.00199
O12 0.00468 -0.00275 -0.00211
O13 -0.05688 0.00511 -0.01265
O14 0.00399 -0.00573 0.00109
O15 -0.00293 0.01249 0.01001
O16 0.01461 0.00528 -0.00628
O17 -0.00351 0.00795 0.00500
O18 0.00489 -0.00453 0.00011
O19 -0.01003 -0.00085 0.00400
O20 -0.00971 0.00118 0.00322
O21 -0.00693 0.05684 -0.03759
O22 -0.00615 -0.01190 0.00237
O23 -0.00769 0.00049 -0.00361
O24 0.23256 -0.02660 -0.02235
Sb1 -0.00460 -0.00408 0.00139
Sb2 -0.00013 0.00697 0.00263
Sb3 -0.00059 0.00422 0.00768
Sb4 -0.05111 -0.00392 0.00799
Sb5 0.00545 0.00015 -0.00385
Lu1 0.00580 -0.00052 0.01060
Lu2 -0.02431 0.00327 0.00146
Lu3 -0.00258 -0.00257 -0.00809

O24 moved by 0.00460 0.01428 -0.00001
B1 0.00089 -0.00072 -0.00190
B2 0.00177 -0.00086 0.00166
B3 -0.00074 0.00744 -0.00276
B4 0.00109 -0.00795 0.00836
B5 0.02551 0.16318 -0.11202
B6 0.00174 0.00287 -0.00096
B7 0.00761 -0.00437 -0.00370
B8 -0.00032 -0.01547 -0.00553
O1 -0.00452 0.00015 -0.00091
O2 0.00517 0.01276 -0.00050
O3 0.02494 0.00624 -0.05271
O4 -0.00216 0.00593 -0.00035
O5 0.00128 -0.00315 0.00084
O6 -0.00446 -0.00866 0.00001
O7 0.00199 0.00746 -0.00911
O8 0.00196 -0.00473 0.00076
O9 -0.00078 -0.00001 -0.00194
O10 -0.00153 0.00173 0.00206
O11 -0.00265 0.00141 0.00068
O12 0.00073 0.00312 -0.00567
O13 0.00357 0.00601 -0.00597
O14 0.00621 0.00050 0.00627
O15 -0.00157 0.00180 0.00291
O16 -0.00727 0.00435 -0.00599
O17 -0.00766 0.00540 0.00059
O18 0.00123 0.00567 0.00488
O19 -0.00876 -0.00194 0.00363
O20 -0.00055 -0.00148 0.00225
O21 -0.04062 0.03803 -0.04188
O22 0.00588 0.01473 0.00691
O23 0.00189 -0.00310 0.00270
O24 -0.05169 -0.23590 0.21016
Sb1 0.00349 0.00144 -0.00471
Sb2 -0.00699 -0.01219 0.00557
Sb3 -0.00092 0.00588 0.00087
Sb4 0.03045 0.01110 -0.00073
Sb5 0.00365 -0.00055 -0.00263
Lu1 0.00492 -0.00351 0.01133
Lu2 0.00759 0.01039 -0.00640
Lu3 -0.00035 -0.01300 -0.00606

O24 moved by -0.00460 -0.01428 0.00001
B1 0.00130 -0.00241 -0.00122
B2 -0.00163 0.00425 -0.00480
B3 -0.00005 -0.00311 0.00270
B4 -0.00017 0.00590 -0.00733
B5 -0.02609 -0.17303 0.12632
B6 -0.00166 -0.00676 0.00520
B7 0.00360 0.00046 -0.00556
B8 -0.00159 0.00765 0.00578
O1 -0.00009 0.00312 -0.00353
O2 0.00635 0.00111 -0.01516
O3 -0.01912 -0.00705 0.04796
O4 -0.00050 -0.00126 -0.00115
O5 -0.00010 -0.00042 -0.00063
O6 -0.00140 -0.00235 0.00072
O7 0.00020 -0.00317 0.01052
O8 0.00023 0.00267 0.00699
O9 0.00139 -0.00344 0.00105
O10 -0.00168 0.00094 0.00447
O11 -0.00229 0.00101 0.00239
O12 0.00264 -0.00717 0.00540
O13 -0.02052 -0.00386 -0.00002
O14 -0.00217 -0.00321 -0.00366
O15 0.00766 0.00484 -0.00514
O16 0.01059 -0.00397 0.00353
O17 0.00186 0.00161 0.00213
O18 0.00104 -0.00917 0.00066
O19 -0.00674 -0.00507 0.00374
O20 0.00004 0.00416 -0.00108
O21 0.04150 -0.03749 0.04195
O22 -0.01134 -0.01655 0.00211
O23 -0.00279 0.00322 -0.00286
O24 0.04902 0.23533 -0.21714
Sb1 -0.00556 -0.00807 0.00492
Sb2 0.00387 0.01373 -0.00566
Sb3 0.00187 0.00002 0.00482
Sb4 -0.01905 -0.01383 -0.00496
Sb5 0.00368 0.00408 -0.00364
Lu1 -0.00515 0.00722 -0.00753
Lu2 -0.00935 -0.01047 0.00218
Lu3 0.00220 0.02053 0.00555

O24 moved by 0.00449 0.00336 0.01391
B1 0.00308 -0.00164 -0.00652
B2 0.00092 0.01085 -0.01295
B3 0.00259 -0.00797 -0.00639
B4 0.00419 0.00488 -0.00990
B5 0.03174 -0.07381 0.17055
B6 -0.00484 -0.00266 0.00842
B7 0.00320 -0.00021 -0.00120
B8 -0.00293 -0.00454 0.00336
O1 -0.00061 0.00172 -0.00357
O2 0.00562 0.01157 -0.00204
O3 -0.04102 -0.03492 0.04365
O4 0.00026 -0.00137 -0.00056
O5 0.00016 -0.00204 0.00240
O6 -0.00458 -0.00241 0.00635
O7 -0.00230 -0.00275 0.00809
O8 0.00476 0.00602 0.01357
O9 0.00161 -0.00583 0.00169
O10 -0.00451 0.00165 0.00870
O11 -0.00403 0.00273 0.00423
O12 0.00416 -0.00669 0.00849
O13 0.01269 -0.00700 0.01070
O14 0.00294 0.00491 0.00291
O15 -0.00457 0.01009 0.00519
O16 -0.00170 -0.00877 0.00741
O17 -0.00596 0.00176 -0.00354
O18 -0.00066 -0.00443 0.00022
O19 -0.00589 -0.00474 0.00178
O20 0.00448 0.00355 -0.00336
O21 0.02066 -0.05929 0.01094
O22 0.00067 0.00051 0.00022
O23 0.00398 0.00125 -0.00023
O24 -0.03625 0.15074 -0.26326
Sb1 0.00572 -0.01114 -0.00956
Sb2 0.00226 0.01109 -0.01056
Sb3 -0.00038 0.00204 -0.00439
Sb4 0.01298 0.00690 0.00242
Sb5 0.00158 0.00282 -0.00118
Lu1 -0.00574 0.00531 -0.00944
Lu2 -0.00775 -0.00170 0.01405
Lu3 0.00348 0.00353 0.01336

O24 moved by -0.00449 -0.00336 -0.01391
B1 -0.00087 -0.00152 0.00338
B2 -0.00079 -0.00746 0.00977
B3 -0.00345 0.01252 0.00631
B4 -0.00334 -0.00693 0.01095
B5 -0.03408 0.06109 -0.15990
B6 0.00494 -0.00119 -0.00418
B7 0.00804 -0.00372 -0.00806
B8 0.00094 -0.00326 -0.00295
O1 -0.00404 0.00154 -0.00088
O2 0.00592 0.00241 -0.01366
O3 0.04611 0.03310 -0.04871
O4 -0.00292 0.00605 -0.00095
O5 0.00102 -0.00154 -0.00216
O6 -0.00125 -0.00866 -0.00566
O7 0.00456 0.00707 -0.00664
O8 -0.00287 -0.00818 -0.00615
O9 -0.00101 0.00238 -0.00258
O10 0.00127 0.00104 -0.00215
O11 -0.00090 -0.00031 -0.00116
O12 -0.00076 0.00264 -0.00879
O13 -0.02982 0.00909 -0.01666
O14 0.00116 -0.00767 -0.00019
O15 0.01072 -0.00352 -0.00739
O16 0.00503 0.00921 -0.00981
O17 0.00017 0.00528 0.00623
O18 0.00297 0.00089 0.00528
O19 -0.00962 -0.00226 0.00559
O20 -0.00505 -0.00085 0.00451
O21 -0.02083 0.05958 -0.01228
O22 -0.00635 -0.00266 0.00872
O23 -0.00486 -0.00116 0.00004
O24 0.04094 -0.14728 0.26227
Sb1 -0.00770 0.00445 0.00975
Sb2 -0.00546 -0.00960 0.01050
Sb3 0.00127 0.00386 0.01010
Sb4 -0.00369 -0.00921 -0.00896
Sb5 0.00575 0.00069 -0.00512
Lu1 0.00554 -0.00162 0.01332
Lu2 0.00491 0.00186 -0.01773
Lu3 -0.00159 0.00384 -0.01398

Sb1 moved by 0.01500 -0.00001 -0.00002
B1 -0.00199 0.01004 -0.02346
B2 0.00486 -0.00745 -0.02299
B3 0.00603 -0.01072 0.00309
B4 0.00390 -0.00140 0.00279
B5 0.00044 -0.01134 -0.00221
B6 0.00232 -0.00274 0.00338
B7 0.03243 -0.02468 0.01930
B8 0.03435 0.03279 -0.04983
O1 -0.00074 0.00313 -0.00363
O2 0.10957 0.04383 -0.06487
O3 0.00669 -0.00164 -0.00443
O4 -0.01778 0.00835 -0.00071
O5 -0.00844 -0.00017 0.00775
O6 -0.01163 -0.00299 0.00200
O7 -0.00369 0.00311 0.00201
O8 0.00329 0.00153 -0.00661
O9 -0.00616 0.00454 0.00559
O10 0.02990 -0.02919 0.00420
O11 0.00297 -0.00464 0.00251
O12 -0.00053 -0.00224 -0.00128
O13 -0.00570 -0.00087 0.00671
O14 0.00290 0.00411 -0.00144
O15 -0.00206 0.00399 0.00903
O16 0.00170 -0.00202 -0.00411
O17 0.03930 -0.01238 0.03875
O18 -0.00433 -0.02669 0.00791
O19 -0.01022 0.00473 -0.00550
O20 -0.00055 0.00179 0.00098
O21 -0.00368 0.00324 -0.00071
O22 -0.02129 -0.00238 0.02747
O23 -0.00603 0.00206 -0.00060
O24 0.00399 0.00062 0.00793
Sb1 -0.25556 0.00690 0.02175
Sb2 -0.00852 0.02106 0.01147
Sb3 0.06558 -0.00714 0.00836
Sb4 -0.00682 0.01250 0.01895
Sb5 -0.00713 -0.00094 -0.00098
Lu1 0.01057 -0.01298 -0.00020
Lu2 0.00741 -0.00879 -0.01233
Lu3 0.01467 0.00507 -0.00598

Sb1 moved by -0.01500 0.00001 0.00002
B1 0.00430 -0.01345 0.02085
B2 -0.00457 0.01061 0.01953
B3 -0.00679 0.01502 -0.00307
B4 -0.00301 -0.00058 -0.00176
B5 -0.00246 0.00774 0.00509
B6 -0.00220 -0.00126 0.00079
B7 -0.02067 0.02062 -0.02912
B8 -0.03577 -0.04052 0.05000
O1 -0.00389 0.00023 -0.00082
O2 -0.08810 -0.02599 0.04274
O3 -0.00095 0.00024 -0.00078
O4 0.01501 -0.00382 -0.00056
O5 0.00915 -0.00352 -0.00775
O6 0.00578 -0.00795 -0.00132
O7 0.00584 0.00109 -0.00054
O8 -0.00084 -0.00365 0.01417
O9 0.00662 -0.00771 -0.00633
O10 -0.03297 0.03265 0.00265
O11 -0.00805 0.00716 0.00044
O12 0.00393 -0.00186 0.00105
O13 -0.01143 0.00309 -0.01264
O14 0.00124 -0.00668 0.00409
O15 0.00817 0.00265 -0.01143
O16 0.00174 0.00225 0.00177
O17 -0.04557 0.02007 -0.03828
O18 0.00656 0.02302 -0.00240
O19 -0.00541 -0.01153 0.01280
O20 -0.00005 0.00088 0.00024
O21 0.00375 -0.00252 -0.00002
O22 0.01557 0.00028 -0.01851
O23 0.00511 -0.00185 0.00054
O24 -0.00306 -0.00663 -0.00255
Sb1 0.24363 -0.01888 -0.01299
Sb2 0.00537 -0.01941 -0.01159
Sb3 -0.06496 0.01306 -0.00281
Sb4 0.01768 -0.01515 -0.02423
Sb5 0.01437 0.00442 -0.00518
Lu1 -0.01060 0.01663 0.00411
Lu2 -0.00977 0.00894 0.00844
Lu3 -0.01268 0.00227 0.00535

Sb1 moved by 0.00460 0.01428 -0.00001
B1 0.00360 0.01039 -0.02562
B2 -0.00775 0.02023 0.04892
B3 -0.00306 0.00208 -0.00594
B4 -0.00014 0.00201 -0.00114
B5 -0.02392 -0.00076 0.02461
B6 0.00063 0.00207 0.00050
B7 0.00589 -0.00027 -0.01686
B8 0.02108 0.02369 -0.02288
O1 -0.00309 -0.00588 0.00196
O2 0.07135 0.04987 -0.05351
O3 -0.00080 -0.02326 -0.00089
O4 0.00296 0.00477 0.00320
O5 -0.01956 -0.00273 0.00816
O6 -0.00188 -0.00630 0.00166
O7 0.00440 0.00326 -0.00026
O8 0.00645 0.00325 0.00910
O9 0.00498 -0.01962 -0.01130
O10 -0.02189 0.11985 0.00876
O11 0.00164 -0.00829 0.00644
O12 0.00366 -0.00517 0.00152
O13 -0.00970 0.01312 -0.02249
O14 0.00223 -0.00298 0.00333
O15 -0.00128 0.00328 0.00989
O16 0.00209 0.00006 -0.00366
O17 -0.00493 0.03644 -0.01352
O18 -0.00137 -0.01907 0.00048
O19 -0.01336 -0.00479 0.00359
O20 0.00055 0.00147 0.00223
O21 0.00975 -0.00632 -0.00284
O22 -0.01027 -0.00381 0.01565
O23 -0.00227 -0.00055 -0.00264
O24 0.00230 0.00248 -0.00492
Sb1 -0.06603 -0.24338 0.04276
Sb2 0.02032 0.05032 -0.00778
Sb3 0.03180 -0.01781 0.01383
Sb4 0.01485 -0.00885 0.00727
Sb5 0.00087 0.00672 -0.01225
Lu1 -0.01817 0.02141 -0.00558
Lu2 -0.00555 -0.01153 -0.00147
Lu3 0.00364 0.01460 0.00167

Sb1 moved by -0.00460 -0.01428 0.00001
B1 -0.00149 -0.01366 0.02299
B2 0.00778 -0.01680 -0.05194
B3 0.00220 0.00269 0.00587
B4 0.00107 -0.00416 0.00228
B5 0.02274 -0.00271 -0.02248
B6 -0.00057 -0.00589 0.00359
B7 0.00560 -0.00408 0.00772
B8 -0.02289 -0.03207 0.02342
O1 -0.00143 0.00915 -0.00635
O2 -0.05555 -0.03500 0.03505
O3 0.00633 0.02227 -0.00418
O4 -0.00580 0.00003 -0.00465
O5 0.02125 -0.00097 -0.00813
O6 -0.00393 -0.00483 -0.00101
O7 -0.00230 0.00106 0.00174
O8 -0.00392 -0.00555 -0.00121
O9 -0.00444 0.01641 0.01055
O10 0.01535 -0.10910 0.00048
O11 -0.00666 0.01075 -0.00358
O12 -0.00043 0.00122 -0.00189
O13 -0.00742 -0.01076 0.01639
O14 0.00188 0.00022 -0.00054
O15 0.00745 0.00331 -0.01232
O16 0.00133 0.00025 0.00131
O17 -0.00069 -0.02985 0.01668
O18 0.00361 0.01592 0.00510
O19 -0.00216 -0.00198 0.00360
O20 -0.00115 0.00116 -0.00102
O21 -0.00998 0.00720 0.00223
O22 0.00468 0.00181 -0.00687
O23 0.00138 0.00058 0.00252
O24 -0.00147 -0.00872 0.01055
Sb1 0.06261 0.22808 -0.04329
Sb2 -0.02348 -0.04944 0.00784
Sb3 -0.03144 0.02412 -0.00832
Sb4 -0.00400 0.00602 -0.01304
Sb5 0.00645 -0.00329 0.00616
Lu1 0.01803 -0.01785 0.00952
Lu2 0.00319 0.01181 -0.00245
Lu3 -0.00171 -0.00737 -0.00230

Sb1 moved by 0.00449 0.00336 0.01391
B1 -0.00272 -0.00341 -0.00317
B2 -0.01166 0.03105 0.03041
B3 0.00718 -0.01548 0.00115
B4 -0.00044 0.00248 -0.00057
B5 -0.01002 0.00544 0.00895
B6 0.00044 0.00088 0.00245
B7 0.05429 -0.04410 0.01460
B8 -0.00919 -0.00199 0.00653
O1 -0.00246 -0.00043 0.00197
O2 -0.00751 -0.00413 0.02044
O3 -0.00081 -0.00191 0.01113
O4 -0.02019 0.01617 0.01349
O5 0.01084 0.00106 0.00516
O6 -0.00712 -0.00588 0.00429
O7 0.00460 0.00163 0.00078
O8 -0.00148 0.00293 -0.01038
O9 0.00511 -0.01500 -0.00831
O10 0.00036 0.03065 0.02501
O11 -0.00372 0.00369 -0.00183
O12 0.00330 -0.00254 0.00214
O13 -0.00835 0.00169 -0.02380
O14 0.00378 0.00587 -0.00547
O15 0.00299 0.00363 -0.00179
O16 0.00127 -0.00325 -0.00668
O17 0.04166 -0.02523 0.12299
O18 0.00049 -0.00129 0.00209
O19 -0.01400 0.01008 -0.01357
O20 -0.00181 0.00353 -0.00034
O21 0.00401 -0.00115 -0.00044
O22 -0.00222 -0.00341 0.00312
O23 -0.00280 -0.00042 0.00023
O24 0.00050 -0.00517 -0.00621
Sb1 -0.05367 -0.02197 -0.23826
Sb2 0.00912 0.01412 -0.01327
Sb3 0.01328 0.00925 -0.00974
Sb4 0.01962 0.01499 0.05074
Sb5 -0.00211 -0.00928 0.00964
Lu1 -0.01441 0.00491 -0.01251
Lu2 -0.01173 -0.00292 0.00891
Lu3 0.00557 0.00489 0.01011

Sb1 moved by -0.00449 -0.00336 -0.01391
B1 0.00484 0.00034 -0.00020
B2 0.01152 -0.02714 -0.03406
B3 -0.00778 0.01941 -0.00138
B4 0.00150 -0.00449 0.00148
B5 0.00822 -0.00923 -0.00602
B6 -0.00035 -0.00479 0.00185
B7 -0.04333 0.04044 -0.02443
B8 0.00710 -0.00598 -0.00571
O1 -0.00218 0.00375 -0.00648
O2 0.01857 0.01781 -0.03572
O3 0.00666 0.00027 -0.01664
O4 0.01770 -0.01164 -0.01509
O5 -0.00981 -0.00480 -0.00474
O6 0.00116 -0.00508 -0.00341
O7 -0.00250 0.00263 0.00078
O8 0.00366 -0.00480 0.01802
O9 -0.00457 0.01167 0.00767
O10 -0.00423 -0.02658 -0.01809
O11 -0.00112 -0.00130 0.00497
O12 0.00008 -0.00156 -0.00232
O13 -0.00852 0.00034 0.01768
O14 0.00029 -0.00834 0.00813
O15 0.00302 0.00303 -0.00032
O16 0.00202 0.00340 0.00443
O17 -0.05305 0.03639 -0.13159
O18 0.00185 -0.00207 0.00334
O19 -0.00155 -0.01697 0.02091
O20 0.00127 -0.00085 0.00147
O21 -0.00401 0.00196 -0.00033
O22 -0.00334 0.00128 0.00564
O23 0.00190 0.00053 -0.00043
O24 0.00025 -0.00077 0.01155
Sb1 0.05865 0.00986 0.24950
Sb2 -0.01238 -0.01271 0.01313
Sb3 -0.01227 -0.00330 0.01540
Sb4 -0.00852 -0.01772 -0.05610
Sb5 0.00934 0.01283 -0.01590
Lu1 0.01435 -0.00133 0.01638
Lu2 0.00918 0.00303 -0.01274
Lu3 -0.00361 0.00246 -0.01066

Sb2 moved by 0.01500 -0.00001 -0.00002
B1 0.00747 -0.01007 -0.01311
B2 0.00733 0.00515 -0.01680
B3 0.00229 0.00504 0.00094
B4 0.00240 -0.04113 0.05106
B5 0.01758 0.01874 -0.02076
B6 0.01102 -0.03247 0.03405
B7 0.01014 0.00070 -0.00649
B8 -0.00277 -0.01798 0.00010
O1 -0.03216 0.00968 -0.01107
O2 0.01212 0.00905 -0.01414
O3 0.06547 0.04253 -0.03946
O4 -0.00834 0.00427 0.00241
O5 -0.00436 0.01011 0.00192
O6 -0.01081 -0.00835 0.00189
O7 -0.01612 0.02126 -0.01157
O8 0.00165 -0.00054 0.00523
O9 -0.00791 -0.00124 0.00478
O10 -0.00661 -0.00921 0.00849
O11 0.00432 0.00607 0.01247
O12 0.10417 -0.00501 0.01398
O13 -0.00706 -0.00202 0.00297
O14 0.00174 -0.00236 -0.00024
O15 -0.00245 0.00511 0.00431
O16 0.01779 0.00476 -0.01727
O17 -0.00414 0.00072 0.00019
O18 0.04344 -0.01327 -0.03422
O19 -0.00922 -0.00517 0.00492
O20 0.00085 0.00324 -0.01097
O21 -0.01596 -0.00027 0.00827
O22 -0.00690 0.00116 0.00468
O23 -0.00739 0.01454 -0.00198
O24 -0.00094 -0.00826 0.00850
Sb1 -0.00784 0.02167 0.00776
Sb2 -0.24627 -0.02930 0.04031
Sb3 0.01209 -0.00925 -0.00292
Sb4 -0.00476 -0.00281 -0.00412
Sb5 -0.00650 0.01473 0.00614
Lu1 0.06903 0.00680 -0.01110
Lu2 0.00977 -0.00500 0.00167
Lu3 0.00787 -0.00163 -0.01081

Sb2 moved by -0.01500 0.00001 0.00002
B1 -0.00499 0.00681 0.01023
B2 -0.00720 -0.00195 0.01406
B3 -0.00314 -0.00054 -0.00091
B4 -0.00130 0.03909 -0.04995
B5 -0.02013 -0.02174 0.02358
B6 -0.01104 0.02936 -0.03070
B7 0.00113 -0.00470 -0.00288
B8 0.00075 0.01071 0.00033
O1 0.02790 -0.00672 0.00701
O2 -0.00072 0.00453 -0.00156
O3 -0.05887 -0.04147 0.03270
O4 0.00568 0.00049 -0.00382
O5 0.00544 -0.01379 -0.00186
O6 0.00498 -0.00280 -0.00127
O7 0.01837 -0.01717 0.01311
O8 0.00063 -0.00165 0.00240
O9 0.00853 -0.00216 -0.00585
O10 0.00337 0.01223 -0.00215
O11 -0.00944 -0.00349 -0.00916
O12 -0.09279 -0.00139 -0.00995
O13 -0.01007 0.00435 -0.00925
O14 0.00238 -0.00030 0.00290
O15 0.00844 0.00154 -0.00652
O16 -0.01428 -0.00448 0.01500
O17 -0.00169 0.00636 0.00251
O18 -0.04137 0.00920 0.03898
O19 -0.00632 -0.00183 0.00253
O20 -0.00147 -0.00057 0.01257
O21 0.01621 0.00074 -0.00874
O22 0.00139 -0.00349 0.00416
O23 0.00657 -0.01475 0.00190
O24 0.00196 0.00221 -0.00332
Sb1 0.00605 -0.02881 -0.00773
Sb2 0.23464 0.03134 -0.04277
Sb3 -0.01126 0.01535 0.00873
Sb4 0.01593 -0.00007 -0.00146
Sb5 0.01387 -0.01132 -0.01282
Lu1 -0.06960 -0.00332 0.01530
Lu2 -0.01236 0.00520 -0.00562
Lu3 -0.00616 0.00900 0.01032

Sb2 moved by 0.00460 0.01428 -0.00001
B1 -0.00933 0.00414 0.00201
B2 0.00482 0.00331 -0.01206
B3 0.00084 0.00252 0.00466
B4 -0.00943 0.00188 -0.00378
B5 0.04640 0.00667 -0.04434
B6 -0.00245 -0.01126 0.01009
B7 0.00458 -0.00093 -0.00217
B8 -0.00773 0.03419 0.02231
O1 -0.01393 0.01107 -0.01112
O2 -0.00197 -0.01523 -0.00206
O3 0.07690 0.12478 -0.07197
O4 -0.00008 0.00191 -0.00161
O5 0.00875 -0.00876 0.00152
O6 -0.00689 -0.00735 -0.00118
O7 0.00067 0.00057 -0.00057
O8 -0.00011 -0.00188 0.00454
O9 -0.00149 -0.00028 0.00071
O10 0.00127 -0.00674 0.00593
O11 -0.00009 0.01265 0.00131
O12 0.02070 0.01615 0.00110
O13 -0.00624 -0.00335 0.00200
O14 0.00181 0.00179 -0.00286
O15 0.00730 0.00252 -0.00446
O16 0.00081 -0.00313 0.00430
O17 -0.00390 -0.00155 0.00022
O18 0.00039 0.02446 0.02150
O19 -0.00676 -0.00206 0.00266
O20 -0.00079 0.00222 -0.00405
O21 -0.01824 0.01573 0.00941
O22 0.00244 -0.01222 -0.00541
O23 -0.00044 0.00223 -0.00058
O24 -0.00599 -0.01566 0.01971
Sb1 0.01598 0.04803 -0.00053
Sb2 -0.10746 -0.23876 0.05023
Sb3 -0.00852 0.01318 -0.00271
Sb4 0.00013 0.00784 -0.01571
Sb5 0.01262 -0.00437 0.01414
Lu1 0.01357 -0.00626 0.00526
Lu2 0.00308 0.00913 -0.00253
Lu3 -0.01119 -0.00722 0.00609

Sb2 moved by -0.00460 -0.01428 0.00001
B1 0.01148 -0.00733 -0.00499
B2 -0.00479 0.00006 0.00930
B3 -0.00161 0.00186 -0.00468
B4 0.01043 -0.00344 0.00440
B5 -0.04792 -0.00991 0.04670
B6 0.00264 0.00727 -0.00584
B7 0.00653 -0.00290 -0.00713
B8 0.00620 -0.04148 -0.02274
O1 0.00934 -0.00794 0.00680
O2 0.01338 0.02913 -0.01345
O3 -0.06512 -0.11620 0.05942
O4 -0.00250 0.00268 0.00010
O5 -0.00753 0.00533 -0.00135
O6 0.00099 -0.00367 0.00187
O7 0.00162 0.00347 0.00219
O8 0.00231 -0.00023 0.00307
O9 0.00214 -0.00322 -0.00168
O10 -0.00456 0.00923 0.00047
O11 -0.00487 -0.00998 0.00204
O12 -0.01763 -0.02022 -0.00143
O13 -0.01081 0.00562 -0.00824
O14 0.00231 -0.00439 0.00554
O15 -0.00124 0.00407 0.00219
O16 0.00243 0.00325 -0.00643
O17 -0.00175 0.00852 0.00256
O18 0.00226 -0.02856 -0.01719
O19 -0.00874 -0.00498 0.00475
O20 0.00020 0.00046 0.00523
O21 0.01809 -0.01486 -0.01005
O22 -0.00810 0.00986 0.01441
O23 -0.00050 -0.00208 0.00044
O24 0.00686 0.00959 -0.01436
Sb1 -0.01830 -0.05481 0.00074
Sb2 0.09819 0.23028 -0.04145
Sb3 0.00954 -0.00725 0.00840
Sb4 0.01092 -0.01067 0.01006
Sb5 -0.00522 0.00792 -0.02038
Lu1 -0.01410 0.00993 -0.00138
Lu2 -0.00556 -0.00899 -0.00139
Lu3 0.01298 0.01459 -0.00654

Sb2 moved by 0.00449 0.00336 0.01391
B1 -0.02674 0.01930 -0.00902
B2 -0.00128 -0.00211 -0.00585
B3 0.00226 0.00263 0.00335
B4 0.01483 -0.03505 0.04259
B5 -0.00986 -0.01498 0.01491
B6 0.00717 -0.01785 0.02295
B7 0.00771 -0.00265 -0.00102
B8 -0.00281 0.06055 0.01306
O1 -0.01469 0.00342 0.00149
O2 -0.00214 -0.01593 0.00851
O3 0.00082 -0.00520 0.02974
O4 -0.00086 0.00268 0.00297
O5 0.00695 -0.00972 0.00971
O6 -0.00580 -0.00784 0.00177
O7 -0.01421 0.01858 -0.01194
O8 0.00175 0.00083 0.00416
O9 0.00095 -0.00098 -0.00216
O10 -0.00281 0.00428 0.00765
O11 0.00446 -0.00023 -0.01127
O12 0.04614 0.00022 0.02793
O13 -0.00849 0.00170 -0.00341
O14 -0.00149 0.00026 -0.00858
O15 0.01416 -0.00041 -0.00814
O16 0.01153 0.00891 -0.02145
O17 -0.00518 0.00270 -0.00045
O18 -0.02306 0.01794 0.08432
O19 -0.00565 -0.00237 -0.00075
O20 0.00039 -0.00211 -0.01237
O21 0.00577 0.00292 0.00057
O22 0.00514 -0.02209 -0.01412
O23 -0.00163 0.00684 -0.00031
O24 -0.00380 -0.00091 -0.00335
Sb1 0.01213 0.00343 -0.01227
Sb2 -0.04548 -0.02645 -0.20987
Sb3 -0.00559 0.00229 -0.00938
Sb4 0.00244 -0.01249 0.00872
Sb5 0.02105 0.00635 0.04520
Lu1 0.03355 0.00707 -0.01976
Lu2 0.00101 0.00557 0.01063
Lu3 -0.01863 0.00091 0.02526

Sb2 moved by -0.00449 -0.00336 -0.01391
B1 0.02828 -0.02201 0.00561
B2 0.00146 0.00536 0.00263
B3 -0.00300 0.00190 -0.00354
B4 -0.01334 0.03290 -0.04170
B5 0.00774 0.01144 -0.01163
B6 -0.00723 0.01409 -0.01869
B7 0.00351 -0.00133 -0.00812
B8 0.00105 -0.06857 -0.01308
O1 0.00983 -0.00007 -0.00619
O2 0.01369 0.02980 -0.02438
O3 0.00494 0.00370 -0.03458
O4 -0.00177 0.00196 -0.00454
O5 -0.00569 0.00606 -0.00928
O6 -0.00007 -0.00320 -0.00098
O7 0.01634 -0.01444 0.01354
O8 0.00050 -0.00299 0.00353
O9 -0.00037 -0.00236 0.00132
O10 -0.00052 -0.00161 -0.00109
O11 -0.00901 0.00275 0.01452
O12 -0.03920 -0.00552 -0.02630
O13 -0.00858 0.00053 -0.00268
O14 0.00551 -0.00296 0.01135
O15 -0.00789 0.00688 0.00586
O16 -0.00814 -0.00847 0.01915
O17 -0.00060 0.00436 0.00308
O18 0.02826 -0.02578 -0.08574
O19 -0.00973 -0.00456 0.00800
O20 -0.00088 0.00465 0.01344
O21 -0.00560 -0.00228 -0.00142
O22 -0.01075 0.01981 0.02305
O23 0.00075 -0.00680 0.00013
O24 0.00467 -0.00505 0.00848
Sb1 -0.01415 -0.01013 0.01247
Sb2 0.03551 0.03391 0.21449
Sb3 0.00650 0.00368 0.01506
Sb4 0.00859 0.00951 -0.01421
Sb5 -0.01367 -0.00281 -0.05089
Lu1 -0.03389 -0.00343 0.02359
Lu2 -0.00354 -0.00536 -0.01449
Lu3 0.02052 0.00643 -0.02574

Sb3 moved by 0.01500 -0.00001 -0.00002
B1 0.01920 -0.03086 0.05683
B2 0.00031 0.00330 0.00062
B3 0.02108 0.01139 -0.05195
B4 -0.00785 -0.00109 -0.00221
B5 0.00286 0.00276 0.00280
B6 0.00009 -0.00705 -0.00738
B7 0.02332 -0.00075 -0.02233
B8 -0.00855 -0.02355 0.02402
O1 0.00084 0.00595 -0.00206
O2 -0.00792 0.01070 -0.00273
O3 -0.00175 -0.00048 -0.00072
O4 -0.00019 -0.00762 -0.00004
O5 0.11394 -0.06466 0.01216
O6 0.02454 0.01014 0.00044
O7 0.01008 -0.00052 0.00207
O8 -0.00962 0.01309 0.02045
O9 0.00439 -0.00312 -0.00047
O10 -0.00475 0.00208 0.00292
O11 -0.02094 0.01478 -0.00966
O12 0.00005 -0.00487 -0.00029
O13 -0.01261 0.00041 -0.00442
O14 -0.00131 -0.00973 0.02114
O15 0.01718 0.00665 -0.02622
O16 0.00433 0.00448 -0.00094
O17 -0.01682 0.00759 0.00225
O18 0.00237 0.00694 0.00368
O19 -0.01201 -0.00484 0.00995
O20 -0.00363 -0.00027 0.00040
O21 0.00149 -0.00444 -0.00426
O22 0.00337 0.00011 -0.00388
O23 0.02708 -0.00904 -0.00817
O24 0.00148 -0.00482 0.00193
Sb1 0.06398 0.00884 -0.01002
Sb2 0.01010 -0.01243 -0.00705
Sb3 -0.24584 0.04739 -0.00070
Sb4 0.01107 -0.01383 -0.01856
Sb5 0.01641 0.00017 -0.00004
Lu1 -0.00606 0.03338 0.01513
Lu2 -0.00575 0.01134 0.00938
Lu3 -0.01394 0.00244 -0.00205

Sb3 moved by -0.01500 0.00001 0.00002
B1 -0.01665 0.02744 -0.05971
B2 -0.00019 0.00003 -0.00354
B3 -0.02175 -0.00766 0.05200
B4 0.00902 -0.00106 0.00317
B5 -0.00462 -0.00646 -0.00007
B6 -0.00030 0.00370 0.01166
B7 -0.01236 -0.00286 0.01304
B8 0.00701 0.01616 -0.02438
O1 -0.00536 -0.00289 -0.00230
O2 0.01934 0.00294 -0.01297
O3 0.00749 -0.00074 -0.00448
O4 -0.00207 0.01258 -0.00173
O5 -0.10351 0.05530 -0.00834
O6 -0.03181 -0.02300 0.00135
O7 -0.00801 0.00499 -0.00044
O8 0.01179 -0.01522 -0.01301
O9 -0.00377 -0.00033 -0.00045
O10 0.00160 0.00043 0.00348
O11 0.01609 -0.01245 0.01278
O12 0.00323 0.00086 -0.00001
O13 -0.00441 0.00184 -0.00179
O14 0.00542 0.00718 -0.01831
O15 -0.01103 -0.00009 0.02387
O16 -0.00103 -0.00429 -0.00131
O17 0.01120 -0.00075 0.00054
O18 -0.00015 -0.01067 0.00188
O19 -0.00346 -0.00223 -0.00259
O20 0.00319 0.00269 0.00057
O21 -0.00160 0.00520 0.00354
O22 -0.00924 -0.00214 0.01308
O23 -0.02823 0.00913 0.00824
O24 -0.00067 -0.00119 0.00351
Sb1 -0.06654 -0.01549 0.01045
Sb2 -0.01325 0.01408 0.00709
Sb3 0.23867 -0.03372 0.00132
Sb4 -0.00012 0.01108 0.01306
Sb5 -0.00912 0.00350 -0.00619
Lu1 0.00580 -0.02955 -0.01133
Lu2 0.00345 -0.01131 -0.01311
Lu3 0.01595 0.00497 0.00143

Sb3 moved by 0.00460 0.01428 -0.00001
B1 -0.01086 0.00390 -0.00286
B2 0.00116 0.00604 0.00354
B3 0.03384 -0.02081 -0.06829
B4 -0.02053 0.01943 0.00519
B5 0.00542 -0.00226 0.00556
B6 -0.00782 0.02772 0.02732
B7 0.04192 -0.00929 -0.04194
B8 -0.00967 0.00156 -0.00735
O1 0.00229 -0.01565 -0.00323
O2 0.01514 0.00962 -0.00847
O3 -0.00097 -0.00211 -0.00178
O4 -0.02234 -0.01922 0.01302
O5 -0.01642 0.04292 -0.01076
O6 0.01796 0.07146 0.00272
O7 0.00590 -0.00716 -0.01170
O8 -0.00186 0.02407 0.01274
O9 0.00141 -0.00953 0.00074
O10 -0.00612 -0.00081 -0.00080
O11 -0.00215 -0.00270 -0.00030
O12 0.00611 -0.01560 0.00304
O13 -0.01001 0.00223 -0.00624
O14 -0.00496 -0.00713 0.02696
O15 0.00723 0.00630 0.00304
O16 0.01112 0.00121 -0.00604
O17 -0.01626 0.01320 0.00421
O18 0.00393 -0.00699 0.00352
O19 -0.01859 -0.01169 0.02313
O20 0.00196 -0.00579 -0.00796
O21 -0.00392 -0.00935 -0.00471
O22 -0.00136 0.00047 0.00719
O23 -0.00272 0.05358 0.03491
O24 -0.00044 -0.00028 0.00113
Sb1 0.00949 -0.01756 0.01089
Sb2 -0.00974 0.01076 -0.00254
Sb3 -0.03340 -0.20625 -0.01333
Sb4 0.00404 -0.01281 -0.00652
Sb5 0.01281 0.01421 -0.00518
Lu1 0.01458 0.07094 0.01487
Lu2 0.01119 -0.01366 0.02174
Lu3 -0.00731 0.01702 -0.01546

Sb3 moved by -0.00460 -0.01428 0.00001
B1 0.01291 -0.00670 -0.00059
B2 -0.00096 -0.00282 -0.00652
B3 -0.03483 0.02542 0.06845
B4 0.02103 -0.02122 -0.00405
B5 -0.00735 -0.00124 -0.00281
B6 0.00792 -0.03102 -0.02358
B7 -0.02992 0.00510 0.03198
B8 0.00757 -0.00962 0.00784
O1 -0.00705 0.01881 -0.00094
O2 -0.00378 0.00444 -0.00741
O3 0.00678 0.00077 -0.00345
O4 0.01943 0.02401 -0.01421
O5 0.01766 -0.04610 0.01098
O6 -0.02830 -0.08945 0.00094
O7 -0.00362 0.01137 0.01292
O8 0.00396 -0.02625 -0.00491
O9 -0.00088 0.00615 -0.00170
O10 0.00274 0.00357 0.00725
O11 -0.00259 0.00492 0.00348
O12 -0.00259 0.01139 -0.00329
O13 -0.00709 0.00009 0.00002
O14 0.00912 0.00441 -0.02413
O15 -0.00121 0.00019 -0.00501
O16 -0.00753 -0.00093 0.00366
O17 0.01018 -0.00596 -0.00150
O18 -0.00155 0.00353 0.00199
O19 0.00287 0.00456 -0.01541
O20 -0.00242 0.00818 0.00905
O21 0.00401 0.00999 0.00410
O22 -0.00425 -0.00248 0.00170
O23 0.00229 -0.05458 -0.03747
O24 0.00131 -0.00581 0.00430
Sb1 -0.01136 0.01070 -0.01056
Sb2 0.00648 -0.00908 0.00243
Sb3 0.03854 0.21927 0.01833
Sb4 0.00691 0.00976 0.00082
Sb5 -0.00542 -0.01046 -0.00121
Lu1 -0.01471 -0.06698 -0.01083
Lu2 -0.01343 0.01356 -0.02532
Lu3 0.00915 -0.00948 0.01469

Sb3 moved by 0.00449 0.00336 0.01391
B1 0.03189 -0.02560 0.02388
B2 0.00344 0.00027 0.00004
B3 -0.01397 -0.02170 0.00531
B4 -0.01751 0.01981 0.00149
B5 0.00796 -0.00270 0.00326
B6 -0.02192 0.06644 0.02590
B7 0.00188 -0.00807 -0.00341
B8 0.00533 -0.02009 0.00451
O1 0.00511 -0.02180 0.00827
O2 0.00403 0.00604 0.00434
O3 -0.00013 0.00072 0.00074
O4 -0.00481 0.00068 0.00987
O5 0.04382 -0.02276 0.02916
O6 0.00354 0.01068 0.02167
O7 0.00586 -0.00671 -0.00468
O8 0.00741 -0.00059 -0.00088
O9 -0.00018 -0.00039 -0.00079
O10 -0.00385 0.00093 0.00458
O11 -0.01558 0.00919 -0.00522
O12 0.00646 -0.00911 0.00707
O13 -0.00885 0.00246 -0.00897
O14 0.00219 0.00369 0.00002
O15 -0.00118 0.01021 -0.02180
O16 0.00951 -0.00302 -0.00735
O17 -0.00175 0.00299 0.00200
O18 0.00023 0.00453 0.00542
O19 -0.00849 -0.00304 0.00267
O20 0.00561 -0.01784 -0.02106
O21 -0.00705 -0.00420 -0.00323
O22 -0.00668 0.00762 -0.00497
O23 -0.00671 0.04788 0.09480
O24 -0.00398 -0.00324 -0.00356
Sb1 0.02133 0.00517 -0.01611
Sb2 -0.00628 -0.00353 -0.01183
Sb3 -0.06600 -0.04968 -0.21629
Sb4 -0.00118 0.00082 0.01383
Sb5 0.00387 0.00955 0.00861
Lu1 0.00838 0.01365 -0.01235
Lu2 0.02285 0.00662 0.05359
Lu3 -0.00459 -0.00587 0.01151

Sb3 moved by -0.00449 -0.00336 -0.01391
B1 -0.02914 0.02215 -0.02765
B2 -0.00325 0.00306 -0.00317
B3 0.01326 0.02583 -0.00612
B4 0.01797 -0.02137 -0.00056
B5 -0.00989 -0.00096 -0.00037
B6 0.02215 -0.07068 -0.02219
B7 0.00922 0.00415 -0.00561
B8 -0.00742 0.01248 -0.00398
O1 -0.00977 0.02524 -0.01278
O2 0.00725 0.00795 -0.02027
O3 0.00593 -0.00204 -0.00602
O4 0.00222 0.00414 -0.01135
O5 -0.04085 0.01808 -0.02864
O6 -0.00938 -0.02156 -0.02087
O7 -0.00345 0.01085 0.00638
O8 -0.00519 -0.00130 0.00878
O9 0.00075 -0.00306 -0.00004
O10 0.00060 0.00178 0.00198
O11 0.01067 -0.00685 0.00845
O12 -0.00302 0.00487 -0.00715
O13 -0.00830 -0.00024 0.00287
O14 0.00194 -0.00638 0.00296
O15 0.00700 -0.00329 0.01960
O16 -0.00594 0.00323 0.00499
O17 -0.00396 0.00398 0.00063
O18 0.00208 -0.00812 0.00003
O19 -0.00701 -0.00392 0.00459
O20 -0.00617 0.02041 0.02217
O21 0.00709 0.00502 0.00245
O22 0.00107 -0.00989 0.01391
O23 0.00751 -0.05411 -0.10481
O24 0.00493 -0.00276 0.00891
Sb1 -0.02356 -0.01192 0.01637
Sb2 0.00308 0.00517 0.01174
Sb3 0.06323 0.06294 0.23235
Sb4 0.01207 -0.00375 -0.01941
Sb5 0.00347 -0.00600 -0.01488
Lu1 -0.00859 -0.00974 0.01616
Lu2 -0.02508 -0.00661 -0.05741
Lu3 0.00649 0.01322 -0.01204

Sb4 moved by 0.01500 -0.00001 -0.00002
B1 0.00454 -0.00139 -0.00336
B2 0.01020 -0.04151 0.04587
B3 0.00319 -0.00565 -0.00960
B4 0.02122 0.01665 -0.02047
B5 -0.00112 -0.04291 0.05434
B6 0.00883 0.00049 -0.01368
B7 0.00806 -0.00885 -0.01352
B8 0.00105 -0.00276 0.00154
O1 -0.00231 -0.00094 0.00374
O2 0.00967 0.00652 -0.01297
O3 0.01861 0.00401 -0.02108
O4 -0.00510 0.00387 0.00137
O5 0.00005 -0.00193 0.00133
O6 -0.00777 -0.00700 0.00126
O7 -0.01818 0.00196 0.00614
O8 0.03935 -0.01670 -0.02629
O9 -0.00952 0.01882 -0.00737
O10 -0.00024 0.00085 -0.01636
O11 -0.00336 -0.00149 -0.00037
O12 -0.00087 -0.00609 0.00506
O13 -0.04574 0.01394 -0.01904
O14 0.00656 0.00383 0.00231
O15 -0.00445 0.00691 0.00354
O16 0.05694 0.03342 -0.03316
O17 0.00351 0.00604 0.00733
O18 0.00198 0.00019 0.00335
O19 -0.00562 0.00249 0.00557
O20 -0.00288 -0.01004 0.00802
O21 -0.01542 0.02221 -0.01239
O22 -0.01138 -0.00172 0.00605
O23 -0.00846 0.00247 0.00643
O24 0.05762 0.00486 -0.00666
Sb1 -0.01327 0.01048 0.01571
Sb2 -0.01185 -0.00155 0.00056
Sb3 0.00600 -0.00036 -0.00525
Sb4 -0.18460 -0.02931 0.05772
Sb5 -0.00718 0.02630 0.00530
Lu1 0.01341 -0.00163 0.00738
Lu2 0.07915 0.00993 -0.01890
Lu3 0.00940 -0.01444 -0.00948

Sb4 moved by -0.01500 0.00001 0.00002
B1 -0.00231 -0.00179 0.00015
B2 -0.01023 0.04543 -0.04970
B3 -0.00423 0.01051 0.00958
B4 -0.02096 -0.01819 0.02143
B5 -0.00055 0.03915 -0.05128
B6 -0.00880 -0.00441 0.01820
B7 0.00340 0.00479 0.00433
B8 -0.00307 -0.00495 -0.00110
O1 -0.00235 0.00428 -0.00830
O2 0.00187 0.00729 -0.00286
O3 -0.01271 -0.00525 0.01581
O4 0.00237 0.00084 -0.00286
O5 0.00112 -0.00167 -0.00107
O6 0.00208 -0.00420 -0.00072
O7 0.02053 0.00204 -0.00444
O8 -0.03747 0.01441 0.03374
O9 0.01024 -0.02249 0.00660
O10 -0.00300 0.00187 0.02322
O11 -0.00162 0.00397 0.00345
O12 0.00441 0.00206 -0.00551
O13 0.02808 -0.01178 0.01292
O14 -0.00234 -0.00676 0.00048
O15 0.01050 -0.00021 -0.00568
O16 -0.05286 -0.03124 0.02958
O17 -0.00934 0.00114 -0.00443
O18 0.00033 -0.00380 0.00214
O19 -0.00998 -0.00947 0.00172
O20 0.00226 0.01299 -0.00702
O21 0.01543 -0.02156 0.01164
O22 0.00575 -0.00049 0.00284
O23 0.00758 -0.00241 -0.00677
O24 -0.05084 -0.01213 0.01446
Sb1 0.01124 -0.01725 -0.01570
Sb2 0.00884 0.00309 -0.00060
Sb3 -0.00522 0.00628 0.01111
Sb4 0.19044 0.02579 -0.06421
Sb5 0.01470 -0.02326 -0.01171
Lu1 -0.01377 0.00538 -0.00363
Lu2 -0.08191 -0.00996 0.01524
Lu3 -0.00758 0.02194 0.00896

Sb4 moved by 0.00460 0.01428 -0.00001
B1 -0.00153 0.00069 -0.00061
B2 -0.00697 -0.00457 0.00496
B3 -0.01378 0.03635 0.02356
B4 0.04901 0.01015 -0.04140
B5 -0.00922 -0.00114 -0.00151
B6 0.00488 0.00066 -0.00817
B7 -0.00466 0.00704 0.00114
B8 0.00058 -0.00215 0.00330
O1 -0.00101 -0.00294 0.00264
O2 0.00477 0.00841 -0.01139
O3 0.00192 -0.00335 0.00092
O4 0.00461 0.00228 -0.00429
O5 0.00176 -0.00286 0.00136
O6 0.00350 -0.01157 -0.01133
O7 -0.02227 0.01355 0.00645
O8 -0.00050 0.03112 0.03624
O9 0.00108 -0.00053 -0.00246
O10 -0.00102 0.00221 -0.00041
O11 -0.00081 -0.00507 0.00196
O12 -0.00433 -0.01491 0.01644
O13 -0.02041 0.01633 -0.01548
O14 0.00402 -0.02136 0.00396
O15 0.00538 0.00337 -0.00157
O16 0.06109 0.10932 -0.06718
O17 -0.00007 0.01483 -0.00128
O18 0.00015 -0.00301 0.00513
O19 -0.00682 -0.01244 0.00264
O20 0.00462 -0.00788 0.00420
O21 -0.00085 0.00018 -0.00173
O22 -0.00621 -0.00201 0.00335
O23 -0.00255 0.00052 -0.00004
O24 0.01997 0.01103 0.00399
Sb1 0.00841 -0.01074 0.02036
Sb2 -0.00603 0.00977 -0.01309
Sb3 -0.00970 -0.00552 0.00837
Sb4 -0.08120 -0.23241 0.03356
Sb5 0.01468 0.05363 0.00016
Lu1 0.00502 0.00966 0.00124
Lu2 0.01473 -0.00906 0.00309
Lu3 -0.01022 0.01242 -0.00705

Sb4 moved by -0.00460 -0.01428 0.00001
B1 0.00361 -0.00377 -0.00253
B2 0.00720 0.00757 -0.00786
B3 0.01318 -0.03139 -0.02444
B4 -0.04784 -0.01178 0.04200
B5 0.00740 -0.00208 0.00398
B6 -0.00492 -0.00444 0.01267
B7 0.01581 -0.01098 -0.01024
B8 -0.00254 -0.00569 -0.00289
O1 -0.00358 0.00623 -0.00719
O2 0.00677 0.00547 -0.00443
O3 0.00373 0.00196 -0.00600
O4 -0.00723 0.00238 0.00271
O5 -0.00058 -0.00076 -0.00110
O6 -0.00930 0.00032 0.01206
O7 0.02423 -0.00920 -0.00489
O8 0.00321 -0.03375 -0.03011
O9 -0.00055 -0.00274 0.00158
O10 -0.00221 0.00051 0.00684
O11 -0.00402 0.00747 0.00118
O12 0.00776 0.01083 -0.01678
O13 0.00322 -0.01428 0.00943
O14 -0.00011 0.01873 -0.00095
O15 0.00073 0.00318 -0.00065
O16 -0.05238 -0.10019 0.05797
O17 -0.00566 -0.00751 0.00426
O18 0.00211 -0.00052 0.00032
O19 -0.00858 0.00545 0.00465
O20 -0.00527 0.01039 -0.00313
O21 0.00096 0.00036 0.00106
O22 0.00051 -0.00003 0.00562
O23 0.00169 -0.00053 -0.00019
O24 -0.01935 -0.01718 0.00147
Sb1 -0.01039 0.00409 -0.01994
Sb2 0.00295 -0.00816 0.01298
Sb3 0.01053 0.01144 -0.00254
Sb4 0.08672 0.22048 -0.03056
Sb5 -0.00751 -0.05010 -0.00649
Lu1 -0.00527 -0.00595 0.00258
Lu2 -0.01731 0.00917 -0.00697
Lu3 0.01229 -0.00501 0.00655

Sb4 moved by 0.00449 0.00336 0.01391
B1 0.00249 -0.00144 -0.00121
B2 0.00933 -0.01839 0.02485
B3 -0.01830 0.06321 0.00955
B4 -0.00702 -0.01173 0.01192
B5 0.01001 -0.03690 0.04359
B6 -0.00069 -0.00370 -0.00179
B7 -0.01787 0.02105 -0.01028
B8 0.00189 -0.00217 0.00115
O1 -0.00258 0.00143 -0.00214
O2 0.00213 0.00685 -0.01580
O3 0.01288 0.00658 -0.02335
O4 0.01002 0.00019 -0.00740
O5 0.00100 -0.00329 -0.00001
O6 0.00637 -0.01841 -0.01727
O7 0.00369 0.00170 0.00198
O8 -0.01744 0.03348 0.11781
O9 -0.00219 0.00650 -0.00471
O10 -0.00111 -0.00206 -0.01131
O11 -0.00293 -0.00094 0.00152
O12 -0.00297 -0.00007 -0.00518
O13 -0.02441 0.00367 0.00448
O14 0.00662 -0.02221 0.02001
O15 0.00254 0.00494 0.00427
O16 -0.00145 -0.00880 0.03505
O17 0.00168 -0.00147 -0.01676
O18 0.00251 -0.00002 0.00372
O19 -0.00734 -0.01013 0.01091
O20 0.00089 0.00236 0.00452
O21 -0.01252 0.01910 -0.01094
O22 -0.00744 -0.00327 0.00723
O23 -0.00048 -0.00311 -0.00409
O24 0.00716 0.00766 0.00918
Sb1 0.01857 0.00156 0.05480
Sb2 -0.00619 -0.00985 0.01190
Sb3 -0.01533 0.00134 0.02339
Sb4 -0.00298 -0.04523 -0.23107
Sb5 0.01397 0.01023 -0.01344
Lu1 0.00416 0.00547 0.01403
Lu2 0.03822 0.00888 -0.02447
Lu3 -0.00487 -0.00302 -0.01465

Sb4 moved by -0.00449 -0.00336 -0.01391
B1 -0.00033 -0.00172 -0.00180
B2 -0.00937 0.02169 -0.02770
B3 0.01768 -0.05907 -0.01001
B4 0.00764 0.00971 -0.01049
B5 -0.01129 0.03317 -0.04092
B6 0.00082 -0.00019 0.00578
B7 0.02848 -0.02443 0.00073
B8 -0.00373 -0.00551 -0.00095
O1 -0.00205 0.00179 -0.00222
O2 0.00922 0.00691 0.00008
O3 -0.00713 -0.00768 0.01810
O4 -0.01244 0.00433 0.00582
O5 0.00023 -0.00024 0.00017
O6 -0.01215 0.00723 0.01791
O7 -0.00137 0.00252 -0.00057
O8 0.02263 -0.04113 -0.11957
O9 0.00281 -0.00991 0.00376
O10 -0.00202 0.00462 0.01762
O11 -0.00199 0.00339 0.00149
O12 0.00637 -0.00388 0.00466
O13 0.00677 -0.00119 -0.01114
O14 -0.00249 0.01961 -0.01744
O15 0.00352 0.00164 -0.00653
O16 0.00493 0.00901 -0.03702
O17 -0.00711 0.00831 0.01937
O18 -0.00023 -0.00356 0.00182
O19 -0.00814 0.00299 -0.00333
O20 -0.00162 0.00023 -0.00324
O21 0.01247 -0.01846 0.01027
O22 0.00173 0.00120 0.00184
O23 -0.00044 0.00326 0.00399
O24 -0.00433 -0.01422 -0.00249
Sb1 -0.02047 -0.00817 -0.05407
Sb2 0.00307 0.01128 -0.01183
Sb3 0.01618 0.00451 -0.01762
Sb4 0.00907 0.04861 0.23403
Sb5 -0.00655 -0.00667 0.00708
Lu1 -0.00444 -0.00168 -0.01015
Lu2 -0.04069 -0.00881 0.02055
Lu3 0.00677 0.01050 0.01401

Sb5 moved by 0.01500 -0.00001 -0.00002
B1 0.01970 -0.01429 0.02738
B2 0.00249 0.00479 0.00117
B3 0.00918 0.03317 -0.04437
B4 0.00707 -0.01127 -0.00663
B5 0.00412 -0.00376 0.00415
B6 0.00156 -0.01210 -0.00836
B7 0.00444 0.03409 -0.06480
B8 0.00456 -0.01773 0.00817
O1 0.00416 0.00209 0.00268
O2 0.01093 0.01214 -0.01326
O3 0.00144 -0.00234 -0.00412
O4 -0.01527 -0.00258 0.02324
O5 -0.00235 0.00082 -0.00668
O6 -0.01280 -0.01002 0.01876
O7 -0.00386 0.00637 0.00132
O8 0.00393 -0.01590 0.00797
O9 -0.00901 -0.00137 -0.00295
O10 -0.00076 0.00103 0.00364
O11 0.06225 -0.02263 0.04953
O12 0.00264 -0.00007 0.00528
O13 -0.00744 -0.00165 -0.00353
O14 -0.03407 -0.01276 0.01243
O15 -0.01228 0.01187 -0.00338
O16 0.00871 0.00995 0.00121
O17 0.01469 -0.01122 0.01241
O18 -0.00083 0.00089 -0.00897
O19 0.09592 0.01505 0.00335
O20 0.04380 -0.03875 -0.00435
O21 -0.00658 0.00481 0.00149
O22 -0.01065 0.00417 0.00364
O23 -0.00538 0.00338 0.00184
O24 -0.00137 -0.00249 0.00090
Sb1 -0.01187 -0.00276 -0.00274
Sb2 -0.01185 0.01355 0.01906
Sb3 0.01333 0.00844 -0.00248
Sb4 -0.00549 0.01391 0.00817
Sb5 -0.25059 0.02994 -0.03878
Lu1 0.00675 -0.00643 -0.00905
Lu2 0.00596 -0.01208 -0.00462
Lu3 0.07480 -0.00826 0.01124

Sb5 moved by -0.01500 0.00001 0.00002
B1 -0.01692 0.01104 -0.03105
B2 -0.00228 -0.00167 -0.00425
B3 -0.00989 -0.02794 0.04325
B4 -0.00640 0.00916 0.00774
B5 -0.00600 0.00023 -0.00133
B6 -0.00123 0.00797 0.01217
B7 0.00667 -0.03819 0.05559
B8 -0.00657 0.00969 -0.00770
O1 -0.00893 0.00125 -0.00679
O2 0.00069 0.00177 -0.00261
O3 0.00437 0.00102 -0.00116
O4 0.01255 0.00730 -0.02460
O5 0.00333 -0.00424 0.00684
O6 0.00676 -0.00113 -0.01764
O7 0.00610 -0.00211 0.00018
O8 -0.00161 0.01332 -0.00024
O9 0.00952 -0.00187 0.00215
O10 -0.00249 0.00167 0.00291
O11 -0.06780 0.02578 -0.04901
O12 0.00083 -0.00393 -0.00556
O13 -0.00963 0.00399 -0.00264
O14 0.03784 0.00974 -0.00931
O15 0.01815 -0.00545 0.00146
O16 -0.00516 -0.00996 -0.00361
O17 -0.02056 0.01816 -0.00972
O18 0.00319 -0.00438 0.01417
O19 -0.12069 -0.02637 0.00717
O20 -0.04427 0.04237 0.00582
O21 0.00657 -0.00415 -0.00228
O22 0.00494 -0.00612 0.00529
O23 0.00431 -0.00302 -0.00183
O24 0.00225 -0.00363 0.00450
Sb1 0.00964 -0.00385 0.00294
Sb2 0.00850 -0.01175 -0.01871
Sb3 -0.01219 -0.00247 0.00801
Sb4 0.01639 -0.01642 -0.01371
Sb5 0.26747 -0.02338 0.03152
Lu1 -0.00682 0.01003 0.01271
Lu2 -0.00818 0.01213 0.00081
Lu3 -0.07245 0.01537 -0.01148

Sb5 moved by 0.00460 0.01428 -0.00001
B1 -0.00435 0.00135 -0.01211
B2 0.00261 0.00569 -0.00148
B3 0.00591 0.01891 -0.01973
B4 -0.02580 -0.00181 0.02246
B5 -0.00077 0.00060 0.00120
B6 -0.01421 0.01944 0.06415
B7 0.01927 0.02521 -0.05711
B8 -0.00357 -0.00911 -0.00108
O1 0.00214 0.01557 -0.02680
O2 0.00891 0.00757 -0.00740
O3 0.00288 -0.00160 -0.00390
O4 -0.01346 -0.00054 0.02139
O5 -0.00165 -0.00542 0.00169
O6 -0.00513 -0.00919 0.00650
O7 0.01336 -0.00428 0.00100
O8 0.00163 -0.01587 0.00210
O9 -0.00381 -0.00064 -0.00384
O10 -0.00079 0.00267 0.00483
O11 -0.00289 0.03083 -0.01098
O12 0.00242 0.00344 -0.00838
O13 -0.01190 -0.00851 0.00073
O14 -0.01066 0.00230 -0.00003
O15 0.00831 0.00720 0.00072
O16 0.00806 -0.01777 -0.00208
O17 0.00672 -0.01325 0.01543
O18 0.00040 0.00204 0.00287
O19 0.04297 0.02781 0.00153
O20 -0.02627 0.09995 -0.00065
O21 0.00242 0.00445 -0.00054
O22 -0.00321 -0.00219 0.00480
O23 0.00602 -0.02061 -0.01531
O24 0.00135 -0.00562 0.00338
Sb1 -0.00689 0.00265 -0.01264
Sb2 0.00764 -0.00543 0.00891
Sb3 0.00287 0.01745 0.00659
Sb4 0.02570 0.04721 -0.00903
Sb5 -0.04656 -0.21838 0.02016
Lu1 -0.00687 -0.01002 0.00265
Lu2 -0.01935 0.02272 -0.01126
Lu3 0.03657 -0.01485 0.01129

Sb5 moved by -0.00460 -0.01428 0.00001
B1 0.00690 -0.00486 0.00913
B2 -0.00253 -0.00233 -0.00167
B3 -0.00653 -0.01464 0.01958
B4 0.02732 -0.00009 -0.02195
B5 -0.00106 -0.00430 0.00167
B6 0.01411 -0.02305 -0.05969
B7 -0.00865 -0.02900 0.04801
B8 0.00161 0.00149 0.00137
O1 -0.00682 -0.01215 0.02236
O2 0.00255 0.00621 -0.00833
O3 0.00288 0.00034 -0.00138
O4 0.01085 0.00518 -0.02279
O5 0.00271 0.00202 -0.00166
O6 -0.00079 -0.00182 -0.00574
O7 -0.01144 0.00864 0.00057
O8 0.00052 0.01392 0.00567
O9 0.00440 -0.00284 0.00295
O10 -0.00244 -0.00002 0.00169
O11 -0.00192 -0.02881 0.01460
O12 0.00093 -0.00766 0.00832
O13 -0.00506 0.01073 -0.00683
O14 0.01507 -0.00473 0.00257
O15 -0.00239 -0.00045 -0.00285
O16 -0.00504 0.01797 -0.00015
O17 -0.01248 0.02020 -0.01290
O18 0.00198 -0.00566 0.00265
O19 -0.06282 -0.03656 0.00753
O20 0.02252 -0.08933 0.00407
O21 -0.00245 -0.00364 -0.00019
O22 -0.00247 0.00002 0.00418
O23 -0.00699 0.02085 0.01526
O24 -0.00062 -0.00034 0.00193
Sb1 0.00484 -0.00933 0.01297
Sb2 -0.01090 0.00710 -0.00894
Sb3 -0.00181 -0.01160 -0.00094
Sb4 -0.01477 -0.05060 0.00354
Sb5 0.06164 0.21581 -0.03134
Lu1 0.00672 0.01375 0.00108
Lu2 0.01696 -0.02270 0.00748
Lu3 -0.03455 0.02227 -0.01183

Sb5 moved by 0.00449 0.00336 0.01391
B1 0.05476 -0.03755 0.02487
B2 0.00140 0.00699 -0.00043
B3 -0.00628 0.00788 -0.00769
B4 -0.01231 0.00484 0.00746
B5 -0.00388 0.00150 0.00230
B6 -0.01436 0.03516 0.02753
B7 -0.00946 -0.00758 -0.00357
B8 0.00422 -0.01156 0.00451
O1 0.00248 -0.00325 -0.02480
O2 0.00707 0.01067 -0.01331
O3 0.00483 -0.00152 -0.00766
O4 -0.00041 0.00181 0.00089
O5 -0.01222 0.00855 -0.01869
O6 -0.00280 -0.00723 0.00177
O7 0.00740 -0.00080 0.00161
O8 0.00230 -0.00524 0.00466
O9 -0.00456 -0.00447 -0.00165
O10 -0.00302 0.00236 0.00089
O11 0.06414 -0.03255 0.13467
O12 0.00348 -0.00395 -0.00789
O13 -0.00875 -0.00245 0.00062
O14 -0.01112 -0.00892 0.01455
O15 -0.01482 0.01651 0.01144
O16 0.00514 -0.00184 0.00997
O17 -0.00194 0.00716 -0.00210
O18 0.00591 -0.00268 -0.00726
O19 0.01918 0.00355 0.01782
O20 0.00090 0.02534 0.02090
O21 0.00407 -0.00066 0.00015
O22 -0.00480 -0.00045 0.00538
O23 0.00387 -0.01464 -0.00772
O24 0.00092 -0.00324 0.00418
Sb1 -0.00294 -0.01139 0.01091
Sb2 0.00724 0.01622 0.04817
Sb3 0.00678 0.00480 0.01405
Sb4 0.01560 0.01418 -0.01478
Sb5 -0.09775 -0.01071 -0.24295
Lu1 -0.01255 -0.00260 0.01454
Lu2 -0.01218 0.00237 -0.01485
Lu3 0.01448 0.00540 -0.00847

Sb5 moved by -0.00449 -0.00336 -0.01391
B1 -0.05295 0.03473 -0.02851
B2 -0.00126 -0.00379 -0.00253
B3 0.00541 -0.00350 0.00783
B4 0.01328 -0.00699 -0.00635
B5 0.00213 -0.00509 0.00040
B6 0.01415 -0.03827 -0.02407
B7 0.02061 0.00384 -0.00632
B8 -0.00606 0.00348 -0.00421
O1 -0.00684 0.00620 0.02035
O2 0.00446 0.00323 -0.00249
O3 0.00085 0.00016 0.00248
O4 -0.00233 0.00288 -0.00215
O5 0.01334 -0.01210 0.01887
O6 -0.00304 -0.00386 -0.00113
O7 -0.00528 0.00513 -0.00014
O8 -0.00006 0.00314 0.00296
O9 0.00519 0.00109 0.00067
O10 -0.00017 0.00035 0.00556
O11 -0.07551 0.03965 -0.14399
O12 -0.00019 -0.00004 0.00759
O13 -0.00834 0.00475 -0.00684
O14 0.01539 0.00626 -0.01163
O15 0.02107 -0.01000 -0.01377
O16 -0.00177 0.00170 -0.01251
O17 -0.00366 -0.00027 0.00496
O18 -0.00358 -0.00076 0.01287
O19 -0.03418 -0.01038 -0.01039
O20 -0.00184 -0.02166 -0.01951
O21 -0.00409 0.00143 -0.00081
O22 -0.00095 -0.00156 0.00371
O23 -0.00482 0.01476 0.00779
O24 -0.00005 -0.00282 0.00128
Sb1 0.00080 0.00473 -0.01069
Sb2 -0.01021 -0.01460 -0.04827
Sb3 -0.00585 0.00117 -0.00837
Sb4 -0.00472 -0.01714 0.00916
Sb5 0.11140 0.00830 0.24995
Lu1 0.01214 0.00620 -0.01064
Lu2 0.00989 -0.00237 0.01101
Lu3 -0.01232 0.00198 0.00788

Lu1 moved by 0.01500 -0.00001 -0.00002
B1 0.00328 0.00180 0.00315
B2 0.01250 -0.02149 0.03418
B3 0.00010 -0.00417 -0.00346
B4 0.01158 0.02354 -0.03635
B5 0.01568 -0.01865 0.00842
B6 -0.00991 0.02969 -0.03130
B7 -0.00969 -0.00697 -0.00162
B8 0.00209 0.00306 -0.00053
O1 0.04542 0.01624 -0.02869
O2 -0.00149 0.00363 -0.00342
O3 -0.00672 0.00650 0.00045
O4 0.01679 0.00811 0.00286
O5 0.00196 -0.00671 -0.00151
O6 0.01176 -0.01024 -0.00052
O7 0.01059 -0.01263 0.01530
O8 -0.00181 -0.00024 0.00317
O9 0.02049 -0.00309 0.00256
O10 0.00693 0.01048 0.00834
O11 -0.00419 0.00194 0.00245
O12 0.03102 -0.00152 -0.01260
O13 -0.01171 0.01082 -0.01624
O14 0.00261 -0.00055 0.00471
O15 0.00543 -0.00003 -0.00471
O16 -0.01076 -0.00361 0.01255
O17 0.00410 0.00325 0.00442
O18 -0.00428 -0.00556 0.00055
O19 -0.00523 -0.00244 -0.00073
O20 0.00013 -0.00157 0.01642
O21 0.00535 0.00464 -0.01126
O22 -0.00118 -0.00290 0.00390
O23 0.00871 -0.01569 0.00169
O24 -0.00544 0.00415 -0.00319
Sb1 0.00955 -0.02579 -0.01336
Sb2 0.06748 -0.00697 0.01573
Sb3 -0.00552 0.02019 0.00978
Sb4 0.01907 -0.00045 -0.00283
Sb5 0.01040 -0.00755 -0.01636
Lu1 -0.22657 -0.00654 0.02081
Lu2 -0.01588 0.00102 -0.00448
Lu3 -0.00259 0.01631 0.02171

Lu1 moved by -0.01500 0.00001 0.00002
B1 -0.00117 -0.00489 -0.00622
B2 -0.01246 0.02474 -0.03670
B3 -0.00072 0.00856 0.00315
B4 -0.01064 -0.02619 0.03806
B5 -0.01739 0.01508 -0.00587
B6 0.01007 -0.03339 0.03529
B7 0.02063 0.00320 -0.00745
B8 -0.00403 -0.01100 0.00081
O1 -0.04581 -0.01113 0.02107
O2 0.01301 0.01024 -0.01235
O3 0.01246 -0.00787 -0.00556
O4 -0.01925 -0.00344 -0.00436
O5 -0.00075 0.00306 0.00173
O6 -0.01745 -0.00075 0.00128
O7 -0.00878 0.01701 -0.01380
O8 0.00399 -0.00178 0.00457
O9 -0.01932 -0.00044 -0.00247
O10 -0.00851 -0.00907 -0.00148
O11 -0.00069 0.00044 0.00055
O12 -0.03240 -0.00311 0.01402
O13 -0.00536 -0.00861 0.01005
O14 0.00143 -0.00213 -0.00189
O15 0.00068 0.00665 0.00248
O16 0.01424 0.00397 -0.01496
O17 -0.00974 0.00372 -0.00171
O18 0.00658 0.00210 0.00507
O19 -0.01018 -0.00452 0.00801
O20 -0.00075 0.00419 -0.01523
O21 -0.00574 -0.00375 0.01013
O22 -0.00454 0.00085 0.00514
O23 -0.00961 0.01568 -0.00185
O24 0.00627 -0.01017 0.00863
Sb1 -0.01159 0.01908 0.01359
Sb2 -0.07121 0.00866 -0.01604
Sb3 0.00637 -0.01434 -0.00404
Sb4 -0.00810 -0.00249 -0.00280
Sb5 -0.00316 0.01111 0.01016
Lu1 0.22558 0.01059 -0.01719
Lu2 0.01343 -0.00091 0.00058
Lu3 0.00462 -0.00896 -0.02240

Lu1 moved by 0.00460 0.01428 -0.00001
B1 0.00653 -0.00032 0.00177
B2 -0.00684 -0.01666 -0.02511
B3 -0.01490 0.01881 0.02977
B4 0.02220 -0.00023 -0.01535
B5 -0.00965 0.00569 -0.00365
B6 0.00601 0.01732 -0.02848
B7 -0.02108 0.00637 0.03100
B8 0.00195 -0.00359 0.00078
O1 0.02772 0.02508 -0.02261
O2 0.00766 0.00574 -0.00789
O3 0.00750 -0.00056 -0.00527
O4 0.00609 0.03022 0.01421
O5 -0.00368 -0.00819 -0.00102
O6 -0.00759 0.00239 0.00342
O7 -0.00582 -0.00900 0.01880
O8 0.00592 -0.01576 -0.00434
O9 0.00271 0.02088 0.00587
O10 0.00419 0.01215 0.00943
O11 -0.00401 0.00322 0.00174
O12 0.00715 0.00972 -0.00903
O13 -0.00883 0.00347 0.00128
O14 0.00668 0.00106 -0.01076
O15 0.00105 0.00075 -0.00315
O16 -0.00786 -0.00126 0.00598
O17 0.00943 -0.00517 -0.00317
O18 -0.00187 0.00052 0.00127
O19 0.00116 0.00574 -0.01016
O20 -0.00175 0.00051 0.01238
O21 0.00520 0.01334 0.00064
O22 -0.00390 -0.00143 0.00337
O23 0.00092 -0.01257 0.00468
O24 0.00084 -0.00686 0.00517
Sb1 -0.01184 0.01405 -0.00204
Sb2 0.02456 -0.01127 0.01101
Sb3 0.02864 0.06771 -0.00705
Sb4 0.00632 0.00777 -0.00020
Sb5 -0.00210 -0.01044 -0.00692
Lu1 -0.07802 -0.17449 0.00310
Lu2 -0.00805 0.01032 -0.01447
Lu3 0.00739 -0.00504 0.01498

Lu1 moved by -0.00460 -0.01428 0.00001
B1 -0.00427 -0.00289 -0.00472
B2 0.00685 0.02046 0.02191
B3 0.01391 -0.01405 -0.02941
B4 -0.02157 -0.00154 0.01637
B5 0.00787 -0.00950 0.00646
B6 -0.00571 -0.02143 0.03243
B7 0.03259 -0.01047 -0.04077
B8 -0.00393 -0.00416 -0.00047
O1 -0.03056 -0.02165 0.01691
O2 0.00393 0.00805 -0.00787
O3 -0.00176 -0.00071 0.00004
O4 -0.00958 -0.02927 -0.01836
O5 0.00474 0.00460 0.00116
O6 0.00135 -0.01032 -0.00171
O7 0.00803 0.01310 -0.01750
O8 -0.00364 0.01355 0.01194
O9 -0.00193 -0.02442 -0.00643
O10 -0.00685 -0.01022 -0.00298
O11 -0.00096 -0.00075 0.00131
O12 -0.00429 -0.01393 0.00911
O13 -0.00825 -0.00139 -0.00729
O14 -0.00254 -0.00364 0.01332
O15 0.00500 0.00589 0.00085
O16 0.01130 0.00147 -0.00822
O17 -0.01530 0.01226 0.00590
O18 0.00417 -0.00413 0.00422
O19 -0.01672 -0.01278 0.01774
O20 0.00113 0.00220 -0.01122
O21 -0.00531 -0.01260 -0.00154
O22 -0.00177 -0.00069 0.00565
O23 -0.00190 0.01272 -0.00471
O24 0.00000 0.00091 0.00016
Sb1 0.00982 -0.02054 0.00242
Sb2 -0.02767 0.01282 -0.01109
Sb3 -0.02763 -0.06147 0.01271
Sb4 0.00464 -0.01062 -0.00538
Sb5 0.00940 0.01402 0.00068
Lu1 0.07720 0.17891 0.00353
Lu2 0.00565 -0.01023 0.01060
Lu3 -0.00543 0.01241 -0.01569

Lu1 moved by 0.00449 0.00336 0.01391
B1 0.00724 0.00358 -0.00132
B2 0.03593 -0.05300 0.01008
B3 -0.00687 0.01654 0.01180
B4 -0.01521 0.00235 -0.00290
B5 0.02551 -0.02856 0.00544
B6 -0.01039 -0.01329 0.01257
B7 -0.02007 0.01763 0.02789
B8 0.00063 0.00204 0.00160
O1 -0.01164 -0.00298 0.01819
O2 0.00413 0.00480 -0.00494
O3 -0.00930 0.00496 0.00579
O4 0.00829 0.02002 0.02448
O5 0.00062 -0.00424 0.00239
O6 -0.00433 -0.01194 0.01407
O7 0.01146 0.01083 -0.00153
O8 0.00275 -0.00862 0.00022
O9 0.01249 0.01151 0.02692
O10 -0.00274 0.01822 0.02851
O11 -0.00614 0.00214 -0.00064
O12 0.01205 -0.00355 0.01149
O13 -0.01613 0.01791 -0.01275
O14 0.00686 -0.00508 -0.00874
O15 0.00088 -0.00072 -0.00660
O16 0.00378 -0.00254 -0.00333
O17 0.01141 -0.00468 0.00191
O18 -0.00411 -0.00478 0.00214
O19 -0.00203 -0.00198 -0.01233
O20 0.00213 0.00195 -0.00389
O21 -0.00983 0.01165 -0.00204
O22 -0.00309 -0.00274 -0.00196
O23 -0.00085 0.00555 0.00114
O24 -0.00875 0.00944 -0.00968
Sb1 -0.00322 -0.01099 -0.01558
Sb2 0.00805 0.00333 -0.01323
Sb3 0.01798 0.03059 -0.01821
Sb4 0.01392 -0.00132 0.00878
Sb5 -0.00619 0.00085 0.00784
Lu1 -0.05364 -0.04647 -0.16774
Lu2 -0.00512 -0.00990 0.01362
Lu3 0.01356 0.02149 0.05055

Lu1 moved by -0.00449 -0.00336 -0.01391
B1 -0.00497 -0.00665 -0.00188
B2 -0.03508 0.05528 -0.01323
B3 0.00609 -0.01184 -0.01216
B4 0.01613 -0.00426 0.00361
B5 -0.02760 0.02515 -0.00279
B6 0.01061 0.00928 -0.00793
B7 0.03154 -0.02208 -0.03739
B8 -0.00264 -0.00986 -0.00120
O1 0.00714 0.00625 -0.02238
O2 0.00743 0.00905 -0.01089
O3 0.01520 -0.00630 -0.01112
O4 -0.01161 -0.01837 -0.02775
O5 0.00056 0.00063 -0.00209
O6 -0.00150 0.00174 -0.01298
O7 -0.00921 -0.00659 0.00326
O8 -0.00056 0.00649 0.00754
O9 -0.00951 -0.01466 -0.02351
O10 -0.00016 -0.01569 -0.02171
O11 0.00117 0.00028 0.00373
O12 -0.00816 -0.00051 -0.01171
O13 -0.00104 -0.01551 0.00664
O14 -0.00264 0.00224 0.01150
O15 0.00511 0.00723 0.00443
O16 -0.00046 0.00276 0.00115
O17 -0.01727 0.01178 0.00077
O18 0.00649 0.00123 0.00330
O19 -0.01360 -0.00497 0.01982
O20 -0.00270 0.00068 0.00489
O21 0.00885 -0.01043 -0.00049
O22 -0.00253 0.00069 0.01089
O23 -0.00016 -0.00535 -0.00137
O24 0.00965 -0.01548 0.01513
Sb1 0.00112 0.00449 0.01595
Sb2 -0.01123 -0.00179 0.01327
Sb3 -0.01709 -0.02481 0.02390
Sb4 -0.00290 -0.00153 -0.01444
Sb5 0.01359 0.00280 -0.01410
Lu1 0.05097 0.05262 0.16991
Lu2 0.00268 0.01000 -0.01750
Lu3 -0.01172 -0.01399 -0.05106

Lu2 moved by 0.01500 -0.00001 -0.00002
B1 -0.01187 -0.00299 0.00371
B2 -0.00930 0.03352 -0.03655
B3 0.00081 0.00478 0.00308
B4 0.02586 -0.02042 0.01182
B5 0.00579 0.02228 -0.03409
B6 0.00479 -0.02075 0.03032
B7 0.00644 -0.00094 0.00047
B8 0.00114 -0.01060 -0.00435
O1 -0.00255 0.00997 -0.01400
O2 0.00147 0.00694 -0.00223
O3 -0.00808 -0.00380 0.01123
O4 0.00146 0.00071 -0.00331
O5 0.00101 -0.00169 -0.00538
O6 -0.00015 -0.00591 -0.00165
O7 0.02011 -0.00547 0.01382
O8 -0.00372 -0.00195 0.00189
O9 0.01044 -0.01456 0.00452
O10 -0.00050 0.00110 0.01850
O11 0.00324 0.00189 0.00442
O12 -0.00444 0.00496 -0.00711
O13 0.01924 0.01256 -0.01909
O14 -0.00195 -0.00341 -0.00032
O15 0.02161 0.00800 -0.00210
O16 -0.01276 0.00559 0.00328
O17 -0.00477 0.00443 0.00159
O18 -0.00147 -0.00149 0.00245
O19 -0.00681 -0.00480 0.00152
O20 0.00443 0.01025 0.00202
O21 0.00911 -0.01171 0.00975
O22 0.01432 -0.00870 0.00196
O23 0.01480 -0.00816 -0.00385
O24 0.02337 -0.00268 -0.01159
Sb1 0.00754 -0.01068 -0.01216
Sb2 0.00950 0.00172 -0.00142
Sb3 -0.00406 0.01737 0.02659
Sb4 0.08590 -0.01054 0.01587
Sb5 0.01073 -0.01962 -0.01215
Lu1 -0.01479 -0.00062 0.00303
Lu2 -0.21274 0.00491 -0.00601
Lu3 -0.00315 0.02049 0.00553

Lu2 moved by -0.01500 0.00001 0.00002
B1 0.01379 0.00004 -0.00661
B2 0.00944 -0.02990 0.03317
B3 -0.00155 -0.00047 -0.00324
B4 -0.02473 0.01841 -0.01103
B5 -0.00766 -0.02642 0.03748
B6 -0.00485 0.01685 -0.02576
B7 0.00471 -0.00292 -0.00971
B8 -0.00282 0.00272 0.00440
O1 -0.00209 -0.00673 0.00951
O2 0.00991 0.00681 -0.01342
O3 0.01393 0.00262 -0.01655
O4 -0.00406 0.00395 0.00179
O5 0.00021 -0.00188 0.00550
O6 -0.00577 -0.00512 0.00243
O7 -0.01837 0.01037 -0.01352
O8 0.00596 -0.00010 0.00586
O9 -0.00979 0.01099 -0.00538
O10 -0.00274 0.00152 -0.01192
O11 -0.00805 0.00049 -0.00134
O12 0.00773 -0.00896 0.00685
O13 -0.03213 -0.00857 0.01090
O14 0.00605 0.00082 0.00307
O15 -0.01539 -0.00164 -0.00026
O16 0.01611 -0.00540 -0.00544
O17 -0.00095 0.00251 0.00106
O18 0.00368 -0.00189 0.00316
O19 -0.00867 -0.00224 0.00585
O20 -0.00395 -0.00850 -0.00057
O21 -0.00936 0.01261 -0.01051
O22 -0.01978 0.00668 0.00707
O23 -0.01537 0.00812 0.00420
O24 -0.02708 -0.00424 0.01880
Sb1 -0.00962 0.00405 0.01239
Sb2 -0.01263 -0.00022 0.00133
Sb3 0.00510 -0.01146 -0.02093
Sb4 -0.07524 0.00773 -0.02165
Sb5 -0.00339 0.02310 0.00585
Lu1 0.01452 0.00429 0.00082
Lu2 0.20986 -0.00481 0.00243
Lu3 0.00507 -0.01321 -0.00609

Lu2 moved by 0.00460 0.01428 -0.00001
B1 -0.02419 0.01756 0.03804
B2 0.00788 0.02081 -0.02976
B3 0.00541 0.00234 0.00168
B4 -0.01348 0.00861 -0.00719
B5 0.01761 0.00106 -0.01810
B6 -0.00932 -0.00978 -0.02325
B7 0.00909 0.00170 -0.00691
B8 -0.02130 0.01879 0.03619
O1 -0.00274 -0.00002 0.00509
O2 0.01483 0.01228 -0.02380
O3 -0.00660 -0.00248 0.00598
O4 -0.00363 -0.00016 -0.00123
O5 0.00194 0.00455 -0.01769
O6 -0.00379 -0.00472 -0.00122
O7 -0.00412 0.02190 -0.01216
O8 -0.00219 0.00130 0.00370
O9 -0.00047 -0.01607 0.00614
O10 -0.00210 0.00129 0.01356
O11 0.01086 -0.00916 -0.00371
O12 0.00399 -0.00693 0.00345
O13 0.01035 0.02310 -0.01675
O14 -0.00094 -0.00578 0.00207
O15 0.01189 0.01272 -0.00129
O16 0.00707 -0.00119 -0.00509
O17 -0.00197 0.00394 0.00398
O18 0.00527 -0.02148 -0.00797
O19 -0.01147 -0.01179 0.00670
O20 0.00782 0.00585 0.00630
O21 -0.00703 -0.01045 0.01389
O22 -0.00031 0.02533 0.00917
O23 0.00239 0.01641 0.00956
O24 0.00526 0.00836 -0.00550
Sb1 -0.00687 -0.01452 -0.00180
Sb2 -0.00301 0.01171 0.00417
Sb3 0.00984 -0.00974 0.01746
Sb4 0.03969 -0.01638 0.01190
Sb5 -0.00562 0.02168 -0.00609
Lu1 -0.00370 0.01104 -0.01067
Lu2 -0.06143 -0.16925 0.00830
Lu3 0.02512 0.05755 -0.00717

Lu2 moved by -0.00460 -0.01428 0.00001
B1 0.02662 -0.02096 -0.04168
B2 -0.00746 -0.01775 0.02647
B3 -0.00625 0.00218 -0.00188
B4 0.01458 -0.01095 0.00827
B5 -0.01976 -0.00440 0.02092
B6 0.00942 0.00632 0.02744
B7 0.00218 -0.00565 -0.00230
B8 0.01915 -0.02620 -0.03546
O1 -0.00191 0.00315 -0.00944
O2 -0.00321 0.00160 0.00785
O3 0.01243 0.00115 -0.01118
O4 0.00095 0.00485 -0.00034
O5 -0.00076 -0.00816 0.01815
O6 -0.00209 -0.00636 0.00201
O7 0.00591 -0.01775 0.01332
O8 0.00446 -0.00352 0.00396
O9 0.00098 0.01268 -0.00686
O10 -0.00114 0.00143 -0.00708
O11 -0.01592 0.01166 0.00682
O12 -0.00067 0.00302 -0.00382
O13 -0.02545 -0.02041 0.00969
O14 0.00516 0.00307 0.00074
O15 -0.00670 -0.00940 -0.00243
O16 -0.00376 0.00149 0.00282
O17 -0.00381 0.00310 -0.00129
O18 -0.00296 0.01787 0.01343
O19 -0.00413 0.00482 0.00062
O20 -0.00799 -0.00389 -0.00511
O21 0.00717 0.01115 -0.01489
O22 -0.00591 -0.02373 0.00154
O23 -0.00333 -0.01647 -0.00961
O24 -0.00510 -0.01462 0.01128
Sb1 0.00473 0.00789 0.00209
Sb2 -0.00012 -0.01014 -0.00418
Sb3 -0.00890 0.01559 -0.01196
Sb4 -0.02872 0.01356 -0.01756
Sb5 0.01306 -0.01807 -0.00009
Lu1 0.00347 -0.00740 0.01451
Lu2 0.05909 0.16938 -0.01144
Lu3 -0.02330 -0.05014 0.00668

Lu2 moved by 0.00449 0.00336 0.01391
B1 -0.01918 0.01972 0.02863
B2 -0.01158 -0.00287 0.00060
B3 0.00231 0.00609 0.00338
B4 0.03693 -0.02876 0.01215
B5 -0.01384 -0.00026 0.00083
B6 0.02447 -0.04676 0.00858
B7 0.00855 0.00066 -0.00514
B8 -0.01206 0.01382 0.02314
O1 -0.00637 0.01538 -0.00991
O2 0.01240 0.00930 -0.02057
O3 0.00464 -0.00233 -0.00465
O4 -0.00273 0.00023 -0.00562
O5 -0.00390 0.00015 -0.01832
O6 -0.00191 -0.00601 -0.00568
O7 0.01567 -0.00682 0.03795
O8 -0.00114 -0.00299 0.00242
O9 0.00195 -0.00190 0.00059
O10 0.00191 -0.00048 0.00128
O11 0.00918 -0.00523 0.00140
O12 -0.00911 0.00995 -0.01449
O13 -0.00711 0.00080 0.01119
O14 -0.00042 -0.00361 0.00306
O15 0.01110 0.00561 0.00942
O16 -0.01461 0.00516 0.00825
O17 -0.00374 0.00372 0.00046
O18 0.00409 -0.01261 -0.00532
O19 -0.00762 -0.00460 0.00642
O20 -0.00342 0.01614 0.01907
O21 0.00717 0.00590 -0.00048
O22 0.00132 0.01021 0.02003
O23 0.01166 0.00014 0.01828
O24 0.00357 -0.00295 0.01507
Sb1 -0.01008 -0.00402 0.00995
Sb2 0.00401 0.00195 0.01248
Sb3 0.01213 0.02288 0.05928
Sb4 0.01594 0.00295 -0.01485
Sb5 0.00051 -0.00662 -0.01594
Lu1 -0.00661 -0.00798 0.01828
Lu2 -0.06761 -0.02853 -0.19280
Lu3 0.01354 0.02455 -0.01838

Lu2 moved by -0.00449 -0.00336 -0.01391
B1 0.02147 -0.02329 -0.03170
B2 0.01174 0.00597 -0.00327
B3 -0.00315 -0.00165 -0.00340
B4 -0.03637 0.02703 -0.01138
B5 0.01202 -0.00327 0.00172
B6 -0.02392 0.04201 -0.00471
B7 0.00274 -0.00455 -0.00422
B8 0.01010 -0.02136 -0.02285
O1 0.00166 -0.01198 0.00558
O2 -0.00083 0.00446 0.00482
O3 0.00106 0.00103 -0.00049
O4 0.00002 0.00436 0.00416
O5 0.00507 -0.00359 0.01857
O6 -0.00390 -0.00498 0.00632
O7 -0.01578 0.01334 -0.03995
O8 0.00347 0.00083 0.00517
O9 -0.00144 -0.00140 -0.00158
O10 -0.00514 0.00313 0.00506
O11 -0.01417 0.00770 0.00160
O12 0.01250 -0.01400 0.01427
O13 -0.01025 0.00129 -0.01705
O14 0.00455 0.00096 -0.00037
O15 -0.00544 -0.00068 -0.01237
O16 0.01819 -0.00495 -0.01063
O17 -0.00203 0.00329 0.00227
O18 -0.00185 0.00907 0.01088
O19 -0.00791 -0.00242 0.00101
O20 0.00324 -0.01380 -0.01751
O21 -0.00710 -0.00518 -0.00008
O22 -0.00711 -0.01092 -0.01051
O23 -0.01075 -0.00005 -0.01472
O24 -0.00209 -0.00304 -0.00991
Sb1 0.00799 -0.00258 -0.00969
Sb2 -0.00713 -0.00036 -0.01260
Sb3 -0.01120 -0.01690 -0.05324
Sb4 -0.00508 -0.00584 0.00931
Sb5 0.00678 0.01037 0.00977
Lu1 0.00640 0.01169 -0.01446
Lu2 0.06522 0.02737 0.18841
Lu3 -0.01158 -0.01715 0.01778

Lu3 moved by 0.01500 -0.00001 -0.00002
B1 0.01856 -0.00097 -0.02606
B2 0.00142 -0.00606 -0.00817
B3 -0.00844 -0.02448 0.03854
B4 0.00200 0.00400 0.00046
B5 -0.01771 0.00059 -0.00455
B6 0.00170 0.00253 0.00645
B7 0.01979 -0.02835 0.03016
B8 0.01800 0.01995 -0.02838
O1 -0.00680 0.00000 -0.00478
O2 -0.00497 -0.00412 0.00502
O3 0.00949 0.00219 -0.00358
O4 0.00469 0.01083 -0.01931
O5 -0.00028 -0.00444 0.01090
O6 0.00785 -0.00141 -0.01473
O7 0.00357 -0.00247 -0.00092
O8 -0.00070 0.01566 -0.00128
O9 0.01792 -0.00225 -0.00534
O10 -0.00530 0.00332 0.00471
O11 -0.01314 0.00563 0.00893
O12 0.00335 -0.00404 -0.00012
O13 -0.00918 0.00564 -0.00350
O14 0.04108 -0.01437 0.02056
O15 0.01067 -0.00122 0.00236
O16 -0.00055 0.00171 0.00016
O17 -0.01597 0.01594 -0.00764
O18 0.00617 0.00433 0.01386
O19 0.02649 -0.02270 0.00446
O20 -0.00567 -0.00064 -0.00166
O21 0.01855 -0.00078 0.00127
O22 0.01397 0.00071 0.00384
O23 0.00231 -0.00367 -0.00127
O24 0.00393 -0.00544 0.00483
Sb1 0.01265 -0.00491 0.00106
Sb2 0.00542 -0.01418 -0.01980
Sb3 -0.01446 -0.00086 0.00261
Sb4 0.01403 -0.01603 -0.00827
Sb5 0.07755 0.01547 -0.01582
Lu1 -0.00372 0.00976 0.01477
Lu2 -0.00536 0.02686 0.00648
Lu3 -0.22889 0.01826 -0.00628

Lu3 moved by -0.01500 0.00001 0.00002
B1 -0.01651 -0.00200 0.02281
B2 -0.00146 0.00960 0.00515
B3 0.00757 0.02914 -0.03897
B4 -0.00101 -0.00608 0.00050
B5 0.01614 -0.00447 0.00719
B6 -0.00164 -0.00633 -0.00213
B7 -0.00847 0.02398 -0.03865
B8 -0.01989 -0.02816 0.02887
O1 0.00219 0.00325 0.00027
O2 0.01647 0.01795 -0.02074
O3 -0.00383 -0.00350 -0.00160
O4 -0.00708 -0.00618 0.01763
O5 0.00148 0.00083 -0.01069
O6 -0.01377 -0.00963 0.01560
O7 -0.00148 0.00676 0.00242
O8 0.00301 -0.01782 0.00899
O9 -0.01748 -0.00124 0.00431
O10 0.00215 -0.00078 0.00165
O11 0.00825 -0.00329 -0.00577
O12 0.00001 -0.00003 -0.00010
O13 -0.00781 -0.00348 -0.00259
O14 -0.04136 0.01363 -0.02076
O15 -0.00420 0.00836 -0.00493
O16 0.00391 -0.00140 -0.00240
O17 0.01011 -0.00886 0.01018
O18 -0.00500 -0.00790 -0.00730
O19 -0.03701 0.01394 0.00365
O20 0.00509 0.00318 0.00278
O21 -0.01859 0.00178 -0.00179
O22 -0.02017 -0.00356 0.00555
O23 -0.00319 0.00374 0.00109
O24 -0.00317 -0.00050 0.00050
Sb1 -0.01471 -0.00169 -0.00075
Sb2 -0.00859 0.01577 0.01976
Sb3 0.01542 0.00677 0.00308
Sb4 -0.00297 0.01311 0.00268
Sb5 -0.06967 -0.01174 0.00939
Lu1 0.00352 -0.00605 -0.01085
Lu2 0.00285 -0.02663 -0.01034
Lu3 0.23093 -0.01050 0.00632

Lu3 moved by 0.00460 0.01428 -0.00001
B1 0.02718 -0.01272 -0.03491
B2 -0.00712 0.02306 0.01065
B3 -0.01078 0.00347 -0.00636
B4 0.00570 -0.00141 0.00316
B5 -0.02465 0.03055 0.01925
B6 0.00441 0.00201 0.00698
B7 -0.00505 -0.00420 -0.00262
B8 0.03427 -0.01086 -0.04912
O1 -0.00511 0.00328 -0.00580
O2 -0.00446 0.00067 0.00907
O3 0.01606 -0.00112 -0.01111
O4 0.00482 0.00605 0.00441
O5 -0.00142 -0.00604 0.01696
O6 -0.00335 -0.00624 0.00095
O7 -0.00231 -0.00463 -0.00149
O8 0.00346 -0.00186 0.00403
O9 0.00514 0.01214 0.00314
O10 0.00027 -0.00479 -0.00326
O11 -0.01509 0.01151 0.00577
O12 0.00132 0.00019 -0.00125
O13 -0.00252 -0.01157 -0.00186
O14 0.00101 0.01219 -0.00410
O15 -0.00022 0.01328 0.00469
O16 -0.00056 -0.00125 0.00050
O17 -0.00316 0.00173 -0.00161
O18 0.00117 0.02411 0.01275
O19 -0.00381 0.00704 0.00010
O20 -0.00629 0.00106 -0.00184
O21 0.00871 0.01071 -0.00086
O22 0.00568 0.02918 0.01015
O23 -0.00029 -0.00650 0.00090
O24 0.00740 -0.02254 0.00578
Sb1 0.00447 0.00676 -0.00135
Sb2 -0.00449 -0.01316 -0.00514
Sb3 -0.00533 0.01542 -0.00991
Sb4 -0.00927 0.00838 -0.00935
Sb5 0.01504 -0.00903 0.00201
Lu1 0.01083 -0.00833 0.02322
Lu2 0.01366 0.05689 0.00504
Lu3 -0.05533 -0.15346 0.00244

Lu3 moved by -0.00460 -0.01428 0.00001
B1 -0.02474 0.00957 0.03155
B2 0.00727 -0.01953 -0.01396
B3 0.00996 0.00063 0.00653
B4 -0.00488 -0.00054 -0.00223
B5 0.02263 -0.03394 -0.01590
B6 -0.00425 -0.00596 -0.00271
B7 0.01619 0.00049 -0.00679
B8 -0.03678 0.00352 0.05022
O1 0.00046 0.00005 0.00132
O2 0.01607 0.01308 -0.02494
O3 -0.01021 -0.00016 0.00578
O4 -0.00750 -0.00154 -0.00580
O5 0.00255 0.00243 -0.01671
O6 -0.00245 -0.00473 -0.00036
O7 0.00453 0.00887 0.00312
O8 -0.00124 -0.00008 0.00362
O9 -0.00446 -0.01599 -0.00496
O10 -0.00343 0.00735 0.00974
O11 0.01004 -0.00899 -0.00267
O12 0.00207 -0.00430 0.00105
O13 -0.01465 0.01380 -0.00410
O14 0.00336 -0.01514 0.00713
O15 0.00767 -0.00458 -0.00826
O16 0.00400 0.00146 -0.00278
O17 -0.00251 0.00517 0.00434
O18 0.00083 -0.02789 -0.00700
O19 -0.01232 -0.01388 0.00726
O20 0.00562 0.00166 0.00300
O21 -0.00828 -0.00878 0.00144
O22 -0.01365 -0.03547 0.00000
O23 -0.00068 0.00666 -0.00113
O24 -0.00638 0.01624 -0.00047
Sb1 -0.00661 -0.01336 0.00159
Sb2 0.00132 0.01459 0.00495
Sb3 0.00626 -0.00952 0.01566
Sb4 0.02013 -0.01126 0.00361
Sb5 -0.00765 0.01248 -0.00825
Lu1 -0.01101 0.01202 -0.01932
Lu2 -0.01596 -0.05690 -0.00903
Lu3 0.05868 0.16244 -0.00451

Lu3 moved by 0.00449 0.00336 0.01391
B1 -0.01033 -0.00733 0.00811
B2 -0.01583 0.04454 0.01291
B3 0.00591 -0.02245 0.02973
B4 0.00629 -0.00322 0.00566
B5 -0.02935 0.04000 0.00308
B6 0.00672 0.00105 0.00086
B7 0.02803 -0.01760 -0.00124
B8 -0.00744 -0.02949 -0.00748
O1 -0.00588 0.00110 -0.00567
O2 0.00619 0.01297 -0.01053
O3 0.01578 -0.00723 -0.01107
O4 -0.01148 0.01474 -0.01827
O5 0.00068 0.00063 -0.00376
O6 0.00038 0.00076 -0.01546
O7 -0.00444 -0.00050 -0.00146
O8 -0.00056 0.01178 0.00038
O9 0.00316 0.00142 0.02147
O10 0.00230 -0.01332 -0.01351
O11 0.00216 -0.00185 0.00131
O12 -0.00221 -0.00072 -0.00892
O13 -0.00187 -0.01450 0.00419
O14 0.03191 -0.01150 0.03350
O15 0.00560 0.00585 0.01225
O16 0.00110 0.00192 -0.00020
O17 -0.01181 0.01001 -0.00142
O18 0.00953 0.00573 0.00795
O19 -0.00772 -0.00941 0.01557
O20 -0.00295 0.00091 0.00359
O21 0.00804 -0.00226 0.00942
O22 0.00054 0.01253 0.02243
O23 -0.00212 -0.00361 -0.00151
O24 0.01005 -0.01618 0.01729
Sb1 -0.00182 0.00230 0.01115
Sb2 -0.01049 0.00338 0.02065
Sb3 -0.00588 -0.00914 0.01550
Sb4 -0.00459 -0.00632 -0.01621
Sb5 0.03355 0.01019 -0.01827
Lu1 0.02221 0.00959 0.05201
Lu2 0.00669 0.01106 -0.01612
Lu3 -0.07003 -0.02585 -0.15789

Lu3 moved by -0.00449 -0.00336 -0.01391
B1 0.01248 0.00426 -0.01092
B2 0.01620 -0.04185 -0.01621
B3 -0.00696 0.02721 -0.02979
B4 -0.00544 0.00115 -0.00461
B5 0.02722 -0.04305 -0.00029
B6 -0.00656 -0.00487 0.00327
B7 -0.01645 0.01358 -0.00843
B8 0.00565 0.02168 0.00735
O1 0.00114 0.00213 0.00131
O2 0.00521 0.00075 -0.00504
O3 -0.00991 0.00587 0.00579
O4 0.00864 -0.00977 0.01680
O5 0.00045 -0.00419 0.00384
O6 -0.00622 -0.01192 0.01622
O7 0.00663 0.00485 0.00291
O8 0.00287 -0.01391 0.00725
O9 -0.00197 -0.00686 -0.02597
O10 -0.00557 0.01608 0.02006
O11 -0.00705 0.00424 0.00171
O12 0.00568 -0.00332 0.00865
O13 -0.01525 0.01694 -0.01046
O14 -0.03039 0.01003 -0.03186
O15 0.00053 0.00091 -0.01445
O16 0.00234 -0.00168 -0.00213
O17 0.00598 -0.00304 0.00420
O18 -0.00776 -0.00908 -0.00155
O19 -0.00736 0.00221 -0.00794
O20 0.00236 0.00178 -0.00232
O21 -0.00733 0.00486 -0.00793
O22 -0.00623 -0.01454 -0.01317
O23 0.00119 0.00368 0.00139
O24 -0.00913 0.01000 -0.01175
Sb1 -0.00017 -0.00899 -0.01097
Sb2 0.00723 -0.00193 -0.02080
Sb3 0.00685 0.01504 -0.00981
Sb4 0.01561 0.00342 0.01059
Sb5 -0.02630 -0.00665 0.01199
Lu1 -0.02233 -0.00594 -0.04820
Lu2 -0.00916 -0.01091 0.01228
Lu3 0.07325 0.03184 0.15900
```

### The modes' shifts

Each relaxed mode's eigenvector was applied to the two cells' dynamical matrices, which gives its frequency in each to first order and keeps the modes paired. The bulk modulus from the two cells is 1.5129/0.02400 = 63.0 GPa. For the highest mode the slope is (1429.21 − 1429.35)/1.5129 = -0.09 cm⁻¹ per GPa, and its Grüneisen parameter, the modulus times the slope over the frequency, is 63.0 × -0.09/1429.3 = -0.00. An error bar is half the difference between the slopes from squeezing and from stretching, so it holds both the noise and the curvature.

| cm⁻¹ | Symmetry | Squeezed | Stretched | Slope (cm⁻¹ per GPa) | Grüneisen parameter | Kinetic energy and motion |
| --- | --- | --- | --- | --- | --- | --- |
| 47.47 | A | 47.91 | 47.93 | -0.01 ± 0.60 | -0.01 | Lu 40%, Sb 29%, O 28% |
| 63.45 | A | 65.50 | 62.66 | 1.88 ± 0.76 | 1.87 | Lu 39%, Sb 36%, O 22% |
| 68.49 | A | 69.63 | 68.41 | 0.80 ± 0.67 | 0.74 | Sb 59%, O 22%, Lu 17% |
| 75.70 | A | 77.24 | 75.13 | 1.40 ± 0.58 | 1.16 | Lu 42%, Sb 42% |
| 80.96 | A | 81.74 | 80.48 | 0.83 ± 0.16 | 0.65 | Sb 53%, Lu 27%, O 17% |
| 85.29 | A | 86.19 | 84.75 | 0.95 ± 0.21 | 0.71 | Sb 58%, Lu 27% |
| 88.76 | A | 90.34 | 87.46 | 1.91 ± 0.10 | 1.35 | Lu 49%, Sb 26%, O 21% |
| 95.85 | A | 97.35 | 94.64 | 1.79 ± 0.13 | 1.18 | Sb 47%, Lu 28%, O 21% |
| 102.04 | A | 103.52 | 100.82 | 1.79 ± 0.10 | 1.10 | Sb 42%, Lu 28%, O 26% |
| 106.63 | A | 107.70 | 105.89 | 1.19 ± 0.17 | 0.70 | Sb 45%, Lu 27%, O 25% |
| 108.99 | A | 110.46 | 107.77 | 1.78 ± 0.10 | 1.03 | Sb 44%, O 28%, Lu 26% |
| 112.82 | A | 114.58 | 111.34 | 2.15 ± 0.11 | 1.20 | Sb 43%, Lu 31%, O 23% |
| 116.71 | A | 118.67 | 115.10 | 2.36 ± 0.14 | 1.27 | Sb 44%, Lu 28%, O 25% |
| 119.65 | A | 121.59 | 117.99 | 2.38 ± 0.09 | 1.26 | Sb 53%, Lu 24%, O 20% |
| 126.76 | A | 127.67 | 126.20 | 0.97 ± 0.20 | 0.48 | Lu 55%, Sb 24%, O 19% |
| 129.90 | A | 130.74 | 129.80 | 0.62 ± 0.47 | 0.30 | Sb 42%, O 41% |
| 131.31 | A | 133.42 | 130.04 | 2.23 ± 0.46 | 1.07 | Sb 41%, O 28%, Lu 28% |
| 136.11 | A | 137.39 | 135.15 | 1.48 ± 0.15 | 0.69 | Sb 46%, O 32%, Lu 18% |
| 145.40 | A | 147.03 | 144.07 | 1.96 ± 0.13 | 0.85 | O 39%, Sb 36%, Lu 21% |
| 151.41 | A | 152.11 | 150.98 | 0.75 ± 0.15 | 0.31 | O 59%, Sb 30% |
| 155.24 | A | 157.19 | 153.59 | 2.38 ± 0.11 | 0.97 | Sb 44%, O 34%, Lu 20% |
| 160.88 | A | 161.54 | 160.59 | 0.63 ± 0.23 | 0.25 | O 64%, Sb 20% |
| 164.94 | A | 167.17 | 163.20 | 2.62 ± 0.21 | 1.00 | O 45%, Sb 35% |
| 165.59 | A | 166.30 | 165.11 | 0.79 ± 0.13 | 0.30 | O 65% |
| 170.52 | A | 170.57 | 170.75 | -0.12 ± 0.20 | -0.05 | O 56%, Sb 32% |
| 176.21 | A | 178.18 | 174.81 | 2.23 ± 0.29 | 0.80 | O 59%, Sb 24% |
| 179.71 | A | 181.66 | 178.22 | 2.27 ± 0.21 | 0.80 | O 48%, Sb 35% |
| 182.82 | A | 184.85 | 181.28 | 2.36 ± 0.23 | 0.81 | O 80% |
| 186.82 | A | 188.90 | 185.07 | 2.53 ± 0.12 | 0.85 | O 57%, Sb 23% |
| 190.06 | A | 191.15 | 189.41 | 1.15 ± 0.25 | 0.38 | O 65%, Sb 20% |
| 194.49 | A | 194.96 | 194.32 | 0.42 ± 0.18 | 0.14 | O 75% |
| 198.78 | A | 200.73 | 197.63 | 2.05 ± 0.44 | 0.65 | O 77% |
| 204.84 | A | 207.51 | 202.79 | 3.12 ± 0.28 | 0.96 | O 82% |
| 206.49 | A | 207.83 | 205.35 | 1.64 ± 0.07 | 0.50 | O 77% |
| 211.08 | A | 211.88 | 210.73 | 0.76 ± 0.27 | 0.23 | O 81% |
| 213.22 | A | 215.17 | 211.78 | 2.24 ± 0.25 | 0.66 | O 82% |
| 216.63 | A | 217.24 | 216.39 | 0.57 ± 0.23 | 0.17 | O 75% |
| 225.60 | A | 226.49 | 224.86 | 1.08 ± 0.06 | 0.30 | O 72% |
| 231.32 | A | 234.28 | 228.90 | 3.56 ± 0.21 | 0.97 | O 80% |
| 232.64 | A | 234.90 | 231.07 | 2.53 ± 0.36 | 0.68 | O 84% |
| 239.03 | A | 240.37 | 238.14 | 1.47 ± 0.24 | 0.39 | O 81% |
| 243.24 | A | 244.93 | 241.89 | 2.01 ± 0.15 | 0.52 | O 85% |
| 247.71 | A | 249.85 | 246.15 | 2.45 ± 0.29 | 0.62 | O 83% |
| 253.29 | A | 254.42 | 252.80 | 1.07 ± 0.39 | 0.27 | O 76% |
| 257.04 | A | 258.96 | 255.48 | 2.31 ± 0.15 | 0.57 | O 82% |
| 259.35 | A | 263.38 | 255.80 | 5.01 ± 0.11 | 1.22 | O 81% |
| 268.66 | A | 271.69 | 265.87 | 3.85 ± 0.01 | 0.90 | O 86% |
| 273.02 | A | 274.54 | 271.82 | 1.80 ± 0.13 | 0.41 | O 84%; turns BO₃ groups |
| 279.02 | A | 280.47 | 277.77 | 1.78 ± 0.06 | 0.40 | O 84%; turns BO₃ groups |
| 284.13 | A | 284.89 | 283.81 | 0.71 ± 0.27 | 0.16 | O 84%; turns BO₃ groups |
| 289.63 | A | 291.82 | 287.78 | 2.67 ± 0.11 | 0.58 | O 85% |
| 302.31 | A | 304.83 | 300.07 | 3.15 ± 0.06 | 0.66 | O 82% |
| 305.56 | A | 307.18 | 304.56 | 1.73 ± 0.35 | 0.36 | O 85%; turns BO₃ groups |
| 315.59 | A | 319.85 | 311.53 | 5.50 ± 0.10 | 1.10 | O 90%; turns BO₃ groups |
| 335.64 | A | 336.51 | 335.04 | 0.97 ± 0.15 | 0.18 | O 81% |
| 335.91 | A | 340.39 | 331.84 | 5.65 ± 0.03 | 1.06 | O 86%; turns BO₃ groups |
| 338.28 | A | 339.86 | 337.25 | 1.73 ± 0.30 | 0.32 | O 83% |
| 343.97 | A | 345.40 | 343.01 | 1.58 ± 0.26 | 0.29 | O 81% |
| 360.07 | A | 362.32 | 358.20 | 2.73 ± 0.14 | 0.48 | O 85%; turns BO₃ groups |
| 362.78 | A | 364.21 | 361.50 | 1.79 ± 0.03 | 0.31 | O 82% |
| 369.25 | A | 370.66 | 368.19 | 1.63 ± 0.17 | 0.28 | O 80% |
| 390.40 | A | 392.12 | 388.95 | 2.09 ± 0.09 | 0.34 | O 85% |
| 401.77 | A | 401.48 | 402.16 | -0.45 ± 0.09 | -0.07 | O 78% |
| 405.97 | A | 407.53 | 404.62 | 1.93 ± 0.07 | 0.30 | O 83% |
| 430.96 | A | 431.26 | 430.84 | 0.28 ± 0.11 | 0.04 | O 80%; stretches Sb–O |
| 445.44 | A | 445.27 | 445.78 | -0.33 ± 0.13 | -0.05 | O 81%; stretches Sb–O |
| 451.10 | A | 451.64 | 450.57 | 0.71 ± 0.04 | 0.10 | O 77%, B 16% |
| 465.97 | A | 467.55 | 464.61 | 1.94 ± 0.06 | 0.26 | O 76%, B 16% |
| 497.43 | A | 495.17 | 499.77 | -3.04 ± 0.18 | -0.39 | O 79%; stretches Sb–O |
| 546.66 | A | 547.61 | 545.67 | 1.28 ± 0.09 | 0.15 | O 91%; bends BO₃ groups |
| 561.39 | A | 560.30 | 562.53 | -1.48 ± 0.10 | -0.17 | O 90%; bends BO₃ groups |
| 563.71 | A | 563.82 | 563.66 | 0.11 ± 0.04 | 0.01 | O 92%; bends BO₃ groups |
| 568.20 | A | 567.69 | 568.64 | -0.63 ± 0.02 | -0.07 | O 91%; bends BO₃ groups |
| 580.71 | A | 579.82 | 581.69 | -1.24 ± 0.11 | -0.13 | O 91%; bends BO₃ groups |
| 585.48 | A | 585.00 | 586.05 | -0.69 ± 0.09 | -0.07 | O 90%; bends BO₃ groups |
| 586.36 | A | 586.28 | 586.46 | -0.12 ± 0.03 | -0.01 | O 89%; bends BO₃ groups |
| 594.52 | A | 594.41 | 594.62 | -0.14 ± 0.01 | -0.01 | O 89%; bends BO₃ groups |
| 648.85 | A | 650.79 | 647.06 | 2.47 ± 0.01 | 0.24 | O 90%; bends BO₃ groups |
| 656.18 | A | 657.46 | 655.01 | 1.62 ± 0.02 | 0.16 | O 80%, B 19%; bends BO₃ groups |
| 659.99 | A | 660.38 | 659.69 | 0.45 ± 0.04 | 0.04 | O 64%, B 36%; bends BO₃ groups |
| 662.30 | A | 662.70 | 662.00 | 0.46 ± 0.04 | 0.04 | O 83%, B 16%; bends BO₃ groups |
| 669.63 | A | 670.28 | 669.07 | 0.80 ± 0.03 | 0.07 | O 71%, B 28%; bends BO₃ groups |
| 670.20 | A | 671.56 | 668.98 | 1.71 ± 0.02 | 0.16 | O 74%, B 25%; bends BO₃ groups |
| 679.63 | A | 679.98 | 679.57 | 0.27 ± 0.19 | 0.02 | B 59%, O 40%; bends BO₃ groups |
| 687.85 | A | 690.44 | 685.39 | 3.34 ± 0.06 | 0.31 | O 76%, B 22%; bends BO₃ groups |
| 695.19 | A | 695.03 | 695.46 | -0.29 ± 0.09 | -0.03 | B 70%, O 29%; bends BO₃ groups |
| 702.67 | A | 702.16 | 703.23 | -0.71 ± 0.06 | -0.06 | B 66%, O 34%; bends BO₃ groups |
| 706.10 | A | 706.22 | 705.94 | 0.19 ± 0.04 | 0.02 | B 51%, O 48%; bends BO₃ groups |
| 711.75 | A | 711.74 | 711.80 | -0.04 ± 0.03 | 0.00 | O 53%, B 46%; bends BO₃ groups |
| 714.48 | A | 714.70 | 714.34 | 0.24 ± 0.04 | 0.02 | O 53%, B 46%; bends BO₃ groups |
| 723.58 | A | 723.48 | 723.73 | -0.16 ± 0.05 | -0.01 | O 56%, B 44%; bends BO₃ groups |
| 725.25 | A | 725.05 | 725.45 | -0.27 ± 0.02 | -0.02 | B 55%, O 45%; bends BO₃ groups |
| 732.57 | A | 733.24 | 731.95 | 0.86 ± 0.01 | 0.07 | B 64%, O 35%; bends BO₃ groups |
| 925.36 | A | 928.84 | 921.69 | 4.72 ± 0.33 | 0.32 | O 97%; stretches B–O symmetrically |
| 930.20 | A | 933.33 | 926.92 | 4.24 ± 0.28 | 0.29 | O 98%; stretches B–O symmetrically |
| 933.68 | A | 936.63 | 930.69 | 3.93 ± 0.19 | 0.27 | O 98%; stretches B–O symmetrically |
| 936.87 | A | 939.56 | 933.96 | 3.70 ± 0.31 | 0.25 | O 97%; stretches B–O symmetrically |
| 937.90 | A | 939.92 | 935.74 | 2.76 ± 0.21 | 0.19 | O 98%; stretches B–O symmetrically |
| 943.18 | A | 945.96 | 940.34 | 3.71 ± 0.20 | 0.25 | O 98%; stretches B–O symmetrically |
| 956.44 | A | 957.20 | 955.65 | 1.03 ± 0.06 | 0.07 | O 98%; stretches B–O symmetrically |
| 973.44 | A | 974.22 | 971.91 | 1.52 ± 0.57 | 0.10 | O 98%; stretches B–O symmetrically |
| 1125.20 | A | 1132.83 | 1117.21 | 10.32 ± 0.67 | 0.58 | B 75%, O 25%; stretches B–O out of phase |
| 1154.38 | A | 1158.95 | 1149.64 | 6.15 ± 0.38 | 0.34 | B 75%, O 25%; stretches B–O out of phase |
| 1162.42 | A | 1169.19 | 1155.30 | 9.18 ± 0.63 | 0.50 | B 73%, O 27%; stretches B–O out of phase |
| 1174.31 | A | 1181.56 | 1166.82 | 9.74 ± 0.58 | 0.52 | B 72%, O 28%; stretches B–O out of phase |
| 1191.57 | A | 1196.88 | 1185.85 | 7.29 ± 0.59 | 0.39 | B 72%, O 28%; stretches B–O out of phase |
| 1201.75 | A | 1208.39 | 1194.78 | 8.99 ± 0.60 | 0.47 | B 73%, O 27%; stretches B–O out of phase |
| 1223.25 | A | 1228.89 | 1217.18 | 7.74 ± 0.61 | 0.40 | B 73%, O 27%; stretches B–O out of phase |
| 1243.31 | A | 1246.75 | 1239.25 | 4.96 ± 0.62 | 0.25 | B 72%, O 28%; stretches B–O out of phase |
| 1316.01 | A | 1316.71 | 1314.95 | 1.17 ± 0.29 | 0.06 | B 73%, O 27%; stretches B–O out of phase |
| 1323.81 | A | 1324.16 | 1323.01 | 0.76 ± 0.34 | 0.04 | B 73%, O 27%; stretches B–O out of phase |
| 1333.93 | A | 1332.68 | 1334.77 | -1.38 ± 0.22 | -0.07 | B 73%, O 27%; stretches B–O out of phase |
| 1354.14 | A | 1352.58 | 1355.37 | -1.85 ± 0.15 | -0.09 | B 73%, O 27%; stretches B–O out of phase |
| 1366.23 | A | 1366.20 | 1365.89 | 0.21 ± 0.26 | 0.01 | B 73%, O 27%; stretches B–O out of phase |
| 1379.12 | A | 1377.55 | 1380.47 | -1.93 ± 0.06 | -0.09 | B 73%, O 27%; stretches B–O out of phase |
| 1394.26 | A | 1393.35 | 1394.79 | -0.95 ± 0.22 | -0.04 | B 72%, O 28%; stretches B–O out of phase |
| 1429.33 | A | 1429.21 | 1429.35 | -0.09 ± 0.06 | 0.00 | B 72%, O 28%; stretches B–O out of phase |

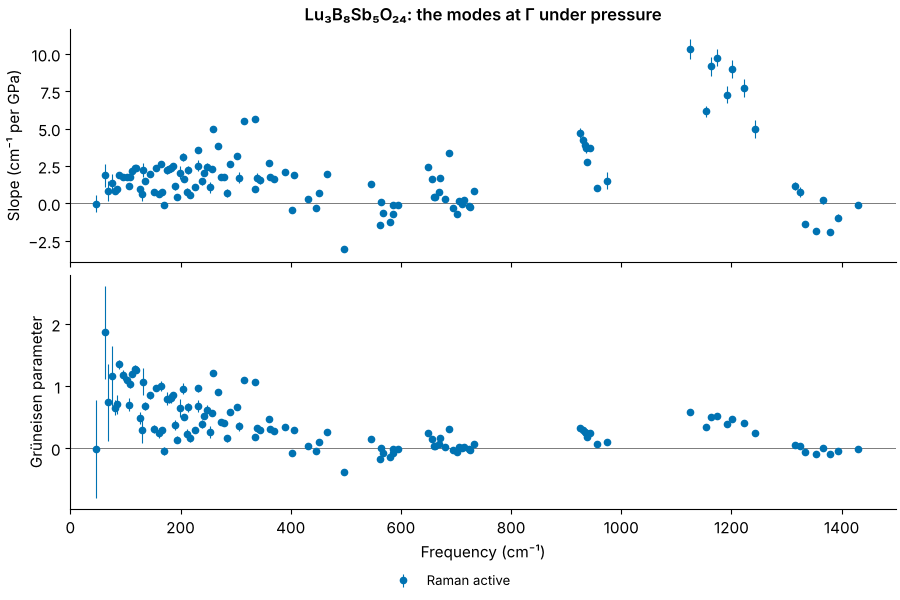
The slope with pressure (top) and the Grüneisen parameter (bottom) of each mode at Γ of polymorph S11 of Lu3B8Sb5O24. An error bar is half the difference between the slopes from squeezing and from stretching.

The error bars are numerical, and rounded up. They leave out the functional's own error, which is usually the larger, and all effects of temperature.


```
Our DFT code, r²SCAN+rVV10, the forces in the squeezed cell: 40 atoms (P1 at rest), 3×3×3 k-points, 500 eV, 4 s (median of 241 runs) on one NVIDIA H100 GPU
Our DFT code, r²SCAN+rVV10, the forces in the stretched cell: 40 atoms (P1 at rest), 3×3×3 k-points, 500 eV, 4 s (median of 241 runs) on one NVIDIA H100 GPU
```

## Thermal expansion and heat capacity of polymorph S11

The phonons here are calculated in the learned interatomic potential that was used for the structure search.

A harmonic crystal doesn't expand. A real one does because its frequencies change with strain, so that straining it can lower the phonons' free energy at the cost of some elastic energy. Two routes are taken. The first expands to first order about the static structure, which gives every direction. The second finds the least of the free energy over several volumes, which also gives the bulk modulus against temperature, but it keeps the static shape of the cell at each volume. Neither includes the change of frequency that the phonons' own amplitudes bring.

### Polymorph S11

The structure (P1, 40 atoms) was taken from DFT and relaxed again in the learned potential, since phonons need a structure at rest in the forces that are used. Its volume went from 11.926 to 11.935 Å³ per atom, a change of 0.1%, and the furthest that an atom moved within the cell was 0.062 Å. The conventional cell is then a = 8.114, b = 8.116 and c = 8.225 Å, with α = 72.1°, β = 72.5° and γ = 72.0°.

The force constants come from moving each of the 40 atoms of the primitive cell by ±0.02 Å along three axes, in a supercell of 3200 atoms whose shortest repeat is 36.9 Å. On a mesh of 8×8×8 wave vectors, which avoids Γ, the frequencies reach 44.10 THz and average 15.14 THz. The lowest is 0.17 THz, so none is imaginary.

The mesh's modes are spread as follows, per atom of the crystal. Each mode is divided among the elements by their shares of its kinetic energy.

| Frequency (THz) | All | B | O | Sb | Lu |
| --- | --- | --- | --- | --- | --- |
| 0.00 to 1.47 | 0.0472 | 0.0022 | 0.0122 | 0.0176 | 0.0152 |
| 1.47 to 2.94 | 0.2225 | 0.0079 | 0.0508 | 0.0933 | 0.0704 |
| 2.94 to 4.41 | 0.2724 | 0.0083 | 0.0734 | 0.1100 | 0.0806 |
| 4.41 to 5.88 | 0.2784 | 0.0146 | 0.1564 | 0.0745 | 0.0328 |
| 5.88 to 7.35 | 0.2739 | 0.0194 | 0.2135 | 0.0301 | 0.0109 |
| 7.35 to 8.82 | 0.2160 | 0.0179 | 0.1803 | 0.0118 | 0.0060 |
| 8.82 to 10.29 | 0.1461 | 0.0142 | 0.1219 | 0.0057 | 0.0042 |
| 10.29 to 11.76 | 0.1327 | 0.0142 | 0.1082 | 0.0076 | 0.0028 |
| 11.76 to 13.23 | 0.0874 | 0.0110 | 0.0686 | 0.0071 | 0.0007 |
| 13.23 to 14.70 | 0.0978 | 0.0134 | 0.0753 | 0.0086 | 0.0005 |
| 14.70 to 16.17 | 0.0257 | 0.0029 | 0.0202 | 0.0026 | 0.0000 |
| 16.17 to 17.64 | 0.1000 | 0.0085 | 0.0907 | 0.0007 | 0.0001 |
| 17.64 to 19.11 | 0.1000 | 0.0090 | 0.0903 | 0.0006 | 0.0001 |
| 19.11 to 20.58 | 0.1249 | 0.0268 | 0.0966 | 0.0014 | 0.0001 |
| 20.58 to 22.05 | 0.1877 | 0.0885 | 0.0975 | 0.0016 | 0.0001 |
| 22.05 to 23.52 | 0.0874 | 0.0466 | 0.0402 | 0.0006 | 0.0001 |
| 26.46 to 27.93 | 0.0184 | 0.0006 | 0.0177 | 0.0001 | 0.0000 |
| 27.93 to 29.41 | 0.1566 | 0.0037 | 0.1523 | 0.0006 | 0.0001 |
| 29.41 to 30.88 | 0.0250 | 0.0003 | 0.0245 | 0.0001 | 0.0000 |
| 32.35 to 33.82 | 0.0006 | 0.0004 | 0.0001 | 0.0000 | 0.0000 |
| 33.82 to 35.29 | 0.0621 | 0.0459 | 0.0161 | 0.0001 | 0.0000 |
| 35.29 to 36.76 | 0.0845 | 0.0611 | 0.0233 | 0.0001 | 0.0000 |
| 36.76 to 38.23 | 0.0528 | 0.0379 | 0.0148 | 0.0000 | 0.0000 |
| 39.70 to 41.17 | 0.0752 | 0.0547 | 0.0204 | 0.0000 | 0.0000 |
| 41.17 to 42.64 | 0.0927 | 0.0672 | 0.0254 | 0.0001 | 0.0000 |
| 42.64 to 44.11 | 0.0321 | 0.0231 | 0.0090 | 0.0000 | 0.0000 |

#### Heat capacity and entropy

With x = hν/kT, a mode adds k·x²eˣ/(eˣ − 1)² to the heat capacity, k[x/(eˣ − 1) − ln(1 − e⁻ˣ)] to the entropy, and hν/2 + kT ln(1 − e⁻ˣ) to the free energy. These are averaged over the mesh, and given per atom. The mean square frequency is 371.62 THz², which corresponds to a Debye temperature of (h/k)·√(5⟨ν²⟩/3) = 1194 K.

| T (K) | Free energy (meV) | Energy (meV) | Entropy (k) | Cv (k) | Cv (J/(g K)) |
| --- | --- | --- | --- | --- | --- |
| 0 | 93.94 | 93.94 | 0.0000 | 0.0000 | 0.0000 |
| 30 | 93.89 | 94.06 | 0.0656 | 0.1570 | 0.0326 |
| 40 | 93.81 | 94.24 | 0.1254 | 0.2662 | 0.0552 |
| 50 | 93.67 | 94.52 | 0.1972 | 0.3813 | 0.0791 |
| 75 | 93.03 | 95.65 | 0.4053 | 0.6593 | 0.1367 |
| 100 | 91.91 | 97.33 | 0.6287 | 0.8982 | 0.1862 |
| 125 | 90.32 | 99.49 | 0.8512 | 1.0979 | 0.2276 |
| 150 | 88.25 | 102.04 | 1.0668 | 1.2678 | 0.2628 |
| 200 | 82.77 | 108.13 | 1.4714 | 1.5469 | 0.3207 |
| 250 | 75.62 | 115.29 | 1.8414 | 1.7700 | 0.3670 |
| 300 | 66.95 | 123.32 | 2.1808 | 1.9527 | 0.4048 |
| 350 | 56.87 | 132.07 | 2.4935 | 2.1037 | 0.4362 |
| 400 | 45.49 | 141.42 | 2.7829 | 2.2291 | 0.4621 |
| 450 | 32.92 | 151.25 | 3.0516 | 2.3334 | 0.4838 |
| 500 | 19.22 | 161.50 | 3.3021 | 2.4204 | 0.5018 |
| 600 | −11.23 | 182.97 | 3.7559 | 2.5542 | 0.5296 |
| 700 | −45.36 | 205.41 | 4.1572 | 2.6495 | 0.5493 |
| 800 | −82.76 | 228.56 | 4.5158 | 2.7188 | 0.5637 |
| 900 | −123.09 | 252.22 | 4.8391 | 2.7702 | 0.5743 |
| 1000 | −166.07 | 276.26 | 5.1331 | 2.8092 | 0.5824 |

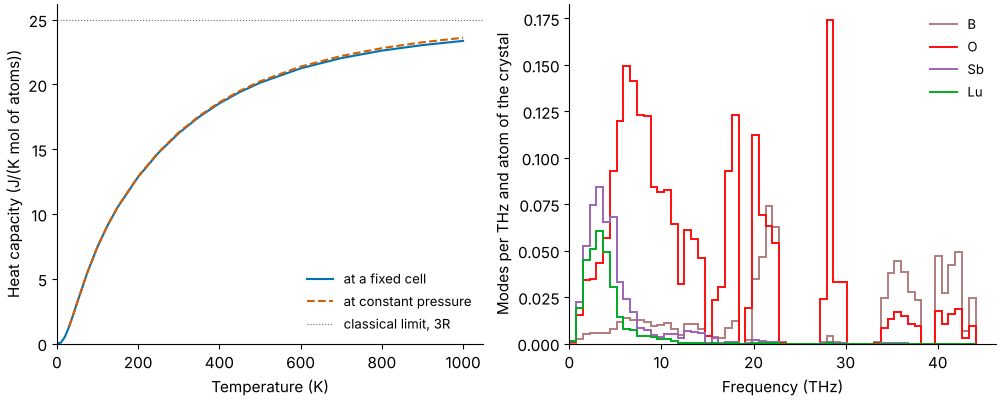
The lattice's heat capacity in S11 (left), and the density of the phonons from which it comes, divided among the elements by their shares of each mode's kinetic energy (right).

#### Stiffness

The cell was strained by ±0.6% in each of the six Voigt directions, with shears as engineering strains, and its atoms were relaxed each time. x, y and z are the Cartesian axes in which the conventional cell's unit vectors are a = (1.000, 0.000, 0.000), b = (0.309, 0.951, 0.000), c = (0.301, 0.225, 0.927). Stresses are in GPa, and positive in tension.

| Strain | xx | yy | zz | yz | xz | xy | Energy (meV/atom) | Largest shift (Å) |
| --- | --- | --- | --- | --- | --- | --- | --- | --- |
| +xx | 0.449 | 0.130 | 0.262 | −0.085 | 0.034 | 0.031 | 0.101 | 0.024 |
| −xx | −0.489 | −0.149 | −0.285 | 0.091 | −0.038 | −0.032 | 0.107 | 0.024 |
| +yy | 0.134 | 0.568 | 0.371 | 0.128 | 0.032 | −0.076 | 0.128 | 0.027 |
| −yy | −0.144 | −0.603 | −0.387 | −0.137 | −0.033 | 0.076 | 0.133 | 0.025 |
| +zz | 0.264 | 0.368 | 0.766 | 0.009 | −0.009 | −0.014 | 0.172 | 0.018 |
| −zz | −0.279 | −0.388 | −0.782 | −0.010 | 0.010 | 0.014 | 0.174 | 0.018 |
| +yz | −0.089 | 0.127 | 0.007 | 0.415 | −0.091 | −0.030 | 0.098 | 0.012 |
| −yz | 0.085 | −0.138 | −0.013 | −0.417 | 0.091 | 0.029 | 0.098 | 0.012 |
| +xz | 0.030 | 0.029 | −0.011 | −0.090 | 0.281 | −0.088 | 0.068 | 0.015 |
| −xz | −0.043 | −0.036 | 0.008 | 0.092 | −0.282 | 0.089 | 0.068 | 0.016 |
| +xy | 0.026 | −0.078 | −0.017 | −0.028 | −0.088 | 0.236 | 0.057 | 0.011 |
| −xy | −0.036 | 0.073 | 0.012 | 0.030 | 0.089 | −0.237 | 0.058 | 0.011 |

Each column of the stiffness is the difference between two such stresses over 0.012. So C₁₁ = (0.449 − (−0.489))/0.012 = 78.2 GPa. Making the matrix symmetric and giving it the relaxed structure's symmetry changes no entry by more than 0.2 GPa.

| C (GPa) | xx | yy | zz | yz | xz | xy |
| --- | --- | --- | --- | --- | --- | --- |
| xx | 78.2 | 23.2 | 45.5 | −14.6 | 6.0 | 5.2 |
| yy | 23.2 | 97.6 | 63.0 | 22.1 | 5.5 | −12.6 |
| zz | 45.5 | 63.0 | 129.0 | 1.6 | −1.6 | −2.4 |
| yz | −14.6 | 22.1 | 1.6 | 69.4 | −15.1 | −4.9 |
| xz | 6.0 | 5.5 | −1.6 | −15.1 | 46.9 | −14.8 |
| xy | 5.2 | −12.6 | −2.4 | −4.9 | −14.8 | 39.4 |

Its least eigenvalue is 23.1 GPa, so it resists every strain. Its inverse is the compliance S, and one over the sum of S's upper left nine entries is the static bulk modulus under even pressure, 54.0 GPa.

#### Grüneisen parameters

The force constants were calculated again in each of the twelve strained cells. A mode with eigenvector e and angular frequency ω then has γᵢ = −⟨e|∂D/∂εᵢ|e⟩/(2ω²) = −∂ln ω/∂εᵢ, where D is the dynamical matrix, and its volume parameter is the mean of γ along x, y and z. The optical modes at Γ are these. Modes within 0.005 THz share their mean. No separate long-range electric term is added to the phonons, so the splitting of longitudinal from transverse optical modes is missing at Γ and rough near it.

| Mode | THz | Mostly | γ xx | γ yy | γ zz | γ volume |
| --- | --- | --- | --- | --- | --- | --- |
| 4 | 1.43 | Lu 40% | 0.67 | −1.85 | −3.36 | −1.51 |
| 5 | 1.84 | Lu 41% | 2.52 | 2.90 | −3.29 | 0.71 |
| 6 | 2.15 | Sb 60% | −1.16 | 1.11 | −0.83 | −0.29 |
| 7 | 2.36 | Lu 42% | −0.34 | 0.97 | 0.63 | 0.42 |
| 8 | 2.47 | Sb 55% | −0.21 | 1.27 | 2.09 | 1.05 |
| 9 | 2.60 | Sb 52% | 0.23 | 0.69 | 1.18 | 0.70 |
| 10 | 2.68 | Lu 49% | 1.36 | 1.02 | 1.44 | 1.27 |
| 11 | 2.90 | Sb 48% | 0.84 | 1.44 | 1.16 | 1.15 |
| 12 | 3.07 | Sb 37% | 0.80 | 1.01 | 0.71 | 0.84 |
| 13 | 3.23 | Sb 42% | 0.76 | 1.20 | 0.71 | 0.89 |
| 14 | 3.29 | Sb 48% | 2.07 | 0.30 | 1.45 | 1.28 |
| 15 | 3.40 | Sb 38% | 1.02 | 1.01 | 0.49 | 0.84 |
| 16 | 3.50 | Sb 39% | 1.64 | 0.79 | 0.72 | 1.05 |
| 17 | 3.61 | Sb 58% | 0.91 | 1.13 | 1.70 | 1.25 |
| 18 | 3.85 | Lu 56% | 0.00 | 1.26 | 1.25 | 0.84 |
| 19 | 3.94 | Sb 45% | 0.47 | 0.85 | 0.41 | 0.58 |
| 20 | 4.01 | Sb 42% | 0.44 | 0.49 | 0.34 | 0.42 |
| 21 | 4.14 | Sb 48% | 0.02 | 1.05 | 0.39 | 0.49 |
| 22 | 4.40 | O 44% | 0.19 | 1.34 | −0.49 | 0.34 |
| 23 | 4.60 | O 55% | 0.84 | 0.09 | −0.21 | 0.24 |
| 24 | 4.67 | Sb 40% | 0.59 | 1.48 | 0.15 | 0.74 |
| 25 | 4.85 | O 64% | 0.41 | 0.16 | 0.43 | 0.33 |
| 26 | 4.94 | O 46% | 0.60 | 0.97 | 1.07 | 0.88 |
| 27 | 5.04 | O 57% | 0.22 | 0.50 | 0.01 | 0.24 |
| 28 | 5.20 | O 53% | 0.29 | 0.67 | 1.43 | 0.80 |
| 29 | 5.39 | O 50% | −0.10 | 0.53 | 0.55 | 0.33 |
| 30 | 5.46 | O 63% | 0.49 | 0.64 | 1.00 | 0.71 |
| 31 | 5.55 | O 78% | 1.04 | 0.35 | −0.22 | 0.39 |
| 32 | 5.67 | O 66% | 0.56 | 0.66 | 0.40 | 0.54 |
| 33 | 5.83 | O 64% | −0.04 | 0.76 | 0.34 | 0.36 |
| 34 | 6.00 | O 75% | 0.12 | 0.13 | 1.24 | 0.50 |
| 35 | 6.08 | O 70% | 0.86 | 0.67 | 0.47 | 0.67 |
| 36 | 6.28 | O 82% | 0.55 | 0.25 | 0.88 | 0.56 |
| 37 | 6.34 | O 77% | 0.33 | 0.62 | 1.02 | 0.66 |
| 38 | 6.48 | O 82% | 0.26 | 0.12 | 1.10 | 0.49 |
| 39 | 6.52 | O 77% | −0.08 | 0.49 | 0.77 | 0.39 |
| 40 | 6.74 | O 71% | −0.77 | 0.49 | 0.59 | 0.10 |
| 41 | 6.86 | O 74% | 0.39 | 0.18 | 0.92 | 0.50 |
| 42 | 7.00 | O 81% | 0.71 | 0.81 | 0.55 | 0.69 |
| 43 | 7.13 | O 83% | 1.28 | 0.29 | 0.48 | 0.68 |
| 44 | 7.37 | O 81% | 0.08 | 0.15 | 0.63 | 0.29 |
| 45 | 7.45 | O 86% | 0.40 | 0.50 | 1.37 | 0.76 |
| 46 | 7.55 | O 82% | 0.36 | 0.78 | 1.07 | 0.73 |
| 47 | 7.85 | O 80% | 0.37 | 1.15 | 0.72 | 0.75 |
| 48 | 7.94 | O 79% | 0.03 | 0.28 | 0.81 | 0.37 |
| 49 | 7.95 | O 83% | 0.04 | 0.49 | 1.36 | 0.63 |
| 50 | 8.11 | O 84% | 0.65 | 0.94 | 0.75 | 0.78 |
| 51 | 8.37 | O 85% | 0.13 | 0.56 | 0.56 | 0.42 |
| 52 | 8.54 | O 85% | 0.50 | 0.50 | 0.17 | 0.39 |
| 53 | 8.80 | O 84% | −0.09 | 0.26 | 0.07 | 0.08 |
| 54 | 8.91 | O 82% | −0.06 | 0.34 | 1.13 | 0.47 |
| 55 | 9.26 | O 81% | 0.36 | 0.31 | 0.87 | 0.51 |
| 56 | 9.43 | O 83% | 0.36 | 0.38 | 0.56 | 0.43 |
| 57 | 9.60 | O 89% | 0.84 | 0.92 | 1.16 | 0.97 |
| 58 | 10.17 | O 87% | 0.46 | 1.62 | 0.87 | 0.98 |
| 59 | 10.38 | O 81% | −0.05 | 0.24 | −0.26 | −0.02 |
| 60 | 10.49 | O 82% | −0.27 | 0.15 | 0.64 | 0.17 |
| 61 | 10.64 | O 80% | 0.01 | 0.10 | 0.77 | 0.30 |
| 62 | 11.04 | O 85% | −0.04 | 0.45 | 0.18 | 0.20 |
| 63 | 11.17 | O 82% | −0.05 | 0.47 | 0.72 | 0.38 |
| 64 | 11.44 | O 82% | 0.53 | 0.54 | 0.33 | 0.47 |
| 65 | 12.17 | O 82% | −0.45 | 0.65 | 1.35 | 0.52 |
| 66 | 12.55 | O 77% | −0.51 | 0.18 | 0.87 | 0.18 |
| 67 | 12.62 | O 82% | −0.02 | 0.18 | 0.43 | 0.20 |
| 68 | 13.31 | O 77% | −0.20 | 0.52 | 0.37 | 0.23 |
| 69 | 13.92 | O 76% | 0.32 | −0.14 | 0.17 | 0.12 |
| 70 | 13.96 | O 82% | −1.02 | 0.27 | 0.81 | 0.02 |
| 71 | 14.33 | O 75% | 0.23 | 0.07 | 0.24 | 0.18 |
| 72 | 15.59 | O 79% | −0.29 | −0.55 | 0.19 | −0.22 |
| 73 | 16.58 | O 90% | 0.15 | 0.09 | 0.14 | 0.12 |
| 74 | 17.12 | O 91% | −0.06 | −0.01 | 0.15 | 0.03 |
| 75 | 17.19 | O 90% | −0.11 | −0.29 | −0.04 | −0.15 |
| 76 | 17.36 | O 91% | −0.17 | 0.03 | 0.16 | 0.01 |
| 77 | 17.80 | O 90% | −0.17 | −0.06 | 0.05 | −0.06 |
| 78 | 17.90 | O 89% | −0.04 | 0.06 | −0.05 | −0.01 |
| 79 | 17.95 | O 90% | −0.16 | −0.10 | 0.14 | −0.04 |
| 80 | 18.18 | O 90% | −0.09 | −0.06 | 0.17 | 0.01 |
| 81 | 19.83 | O 90% | 0.03 | 0.22 | 0.62 | 0.29 |
| 82 | 20.08 | O 85% | −0.03 | 0.27 | 0.47 | 0.23 |
| 83 | 20.24 | O 61% | −0.07 | 0.05 | 0.27 | 0.08 |
| 84 | 20.34 | O 81% | −0.08 | 0.11 | 0.46 | 0.16 |
| 85 | 20.50 | O 61% | 0.01 | 0.12 | 0.30 | 0.14 |
| 86 | 20.52 | O 81% | 0.11 | 0.07 | 0.34 | 0.18 |
| 87 | 20.83 | B 54% | 0.06 | 0.09 | 0.08 | 0.07 |
| 88 | 21.04 | O 71% | 0.19 | 0.23 | 0.37 | 0.26 |
| 89 | 21.26 | B 69% | 0.02 | 0.02 | 0.13 | 0.05 |
| 90 | 21.52 | B 67% | −0.05 | −0.08 | 0.19 | 0.02 |
| 91 | 21.61 | B 50% | −0.13 | 0.14 | 0.21 | 0.07 |
| 92 | 21.84 | O 54% | −0.19 | 0.15 | 0.27 | 0.07 |
| 93 | 21.93 | O 52% | −0.12 | 0.15 | 0.32 | 0.11 |
| 94 | 22.22 | O 58% | −0.16 | 0.17 | 0.31 | 0.11 |
| 95 | 22.26 | B 61% | −0.06 | 0.03 | 0.13 | 0.03 |
| 96 | 22.43 | B 56% | −0.07 | 0.16 | 0.14 | 0.08 |
| 97 | 27.89 | O 96% | 0.32 | 0.25 | 0.50 | 0.36 |
| 98 | 28.07 | O 97% | 0.30 | 0.18 | 0.47 | 0.32 |
| 99 | 28.15 | O 97% | 0.12 | 0.35 | 0.34 | 0.27 |
| 100 | 28.32 | O 96% | 0.14 | 0.42 | 0.45 | 0.34 |
| 101 | 28.37 | O 98% | 0.23 | 0.04 | 0.09 | 0.12 |
| 102 | 28.48 | O 97% | 0.19 | 0.18 | 0.38 | 0.25 |
| 103 | 29.02 | O 98% | −0.18 | 0.27 | 0.33 | 0.14 |
| 104 | 29.53 | O 98% | −0.15 | 0.32 | 0.41 | 0.20 |
| 105 | 33.78 | B 75% | 0.54 | 0.35 | 0.69 | 0.53 |
| 106 | 34.86 | B 75% | 0.36 | 0.33 | 0.16 | 0.28 |
| 107 | 34.93 | B 73% | 0.47 | 0.50 | 0.60 | 0.52 |
| 108 | 35.28 | B 71% | 0.38 | 0.53 | 0.52 | 0.48 |
| 109 | 35.92 | B 72% | 0.33 | 0.43 | 0.48 | 0.41 |
| 110 | 36.20 | B 72% | 0.35 | 0.46 | 0.49 | 0.43 |
| 111 | 36.95 | B 73% | 0.24 | 0.36 | 0.37 | 0.32 |
| 112 | 37.68 | B 72% | 0.14 | 0.30 | 0.35 | 0.27 |
| 113 | 39.83 | B 73% | −0.02 | 0.08 | 0.27 | 0.11 |
| 114 | 40.19 | B 73% | −0.17 | 0.07 | 0.23 | 0.04 |
| 115 | 40.56 | B 73% | −0.11 | 0.02 | 0.30 | 0.07 |
| 116 | 41.24 | B 72% | −0.09 | −0.13 | 0.11 | −0.03 |
| 117 | 41.59 | B 74% | −0.31 | 0.14 | 0.27 | 0.03 |
| 118 | 42.12 | B 72% | −0.22 | −0.05 | 0.18 | −0.03 |
| 119 | 42.51 | B 72% | −0.14 | −0.05 | 0.25 | 0.02 |
| 120 | 43.59 | B 72% | −0.22 | 0.20 | 0.20 | 0.06 |

Over the whole mesh, with the branches numbered by frequency at each wave vector:

| Branch | Range (THz) | Mean γ | Its standard deviation | Heat capacity at 300 K (k) | Mostly |
| --- | --- | --- | --- | --- | --- |
| 1 | 0.17 to 1.45 | 0.94 | 0.86 | 0.997 | Sb 37% |
| 2 | 0.33 to 1.68 | 1.17 | 0.75 | 0.996 | Sb 37% |
| 3 | 0.42 to 1.88 | 1.30 | 0.92 | 0.995 | Sb 36% |
| 4 | 1.44 to 2.01 | 0.88 | 0.79 | 0.993 | Sb 37% |
| 5 | 1.76 to 2.15 | 1.02 | 0.49 | 0.992 | Sb 39% |
| 6 | 1.92 to 2.31 | 0.87 | 0.43 | 0.990 | Sb 43% |
| 7 | 2.14 to 2.50 | 0.94 | 0.28 | 0.989 | Sb 46% |
| 8 | 2.29 to 2.59 | 0.94 | 0.32 | 0.987 | Sb 46% |
| 9 | 2.48 to 2.73 | 0.86 | 0.30 | 0.985 | Sb 46% |
| 10 | 2.61 to 2.88 | 0.92 | 0.29 | 0.984 | Sb 43% |
| 11 | 2.78 to 3.06 | 0.94 | 0.22 | 0.982 | Sb 44% |
| 12 | 2.91 to 3.14 | 0.91 | 0.20 | 0.981 | Sb 46% |
| 13 | 3.00 to 3.25 | 0.92 | 0.20 | 0.979 | Sb 44% |
| 14 | 3.13 to 3.39 | 0.90 | 0.24 | 0.978 | Sb 44% |
| 15 | 3.28 to 3.51 | 0.85 | 0.22 | 0.976 | Sb 44% |
| 16 | 3.38 to 3.64 | 0.94 | 0.20 | 0.974 | Sb 43% |
| 17 | 3.52 to 3.80 | 0.85 | 0.23 | 0.972 | Lu 34% |
| 18 | 3.67 to 3.92 | 0.81 | 0.17 | 0.969 | Lu 34% |
| 19 | 3.83 to 4.04 | 0.78 | 0.18 | 0.967 | Sb 35% |
| 20 | 3.98 to 4.22 | 0.68 | 0.15 | 0.965 | Sb 38% |
| 21 | 4.11 to 4.36 | 0.59 | 0.16 | 0.962 | Sb 42% |
| 22 | 4.31 to 4.49 | 0.58 | 0.16 | 0.960 | Sb 43% |
| 23 | 4.42 to 4.62 | 0.51 | 0.15 | 0.957 | Sb 40% |
| 24 | 4.54 to 4.73 | 0.53 | 0.13 | 0.955 | O 40% |
| 25 | 4.70 to 4.89 | 0.48 | 0.16 | 0.953 | O 49% |
| 26 | 4.77 to 5.00 | 0.42 | 0.18 | 0.951 | O 50% |
| 27 | 4.93 to 5.12 | 0.50 | 0.10 | 0.948 | O 56% |
| 28 | 5.05 to 5.26 | 0.56 | 0.09 | 0.945 | O 53% |
| 29 | 5.16 to 5.41 | 0.64 | 0.14 | 0.943 | O 60% |
| 30 | 5.33 to 5.56 | 0.44 | 0.15 | 0.939 | O 69% |
| 31 | 5.48 to 5.69 | 0.43 | 0.12 | 0.936 | O 67% |
| 32 | 5.53 to 5.77 | 0.46 | 0.14 | 0.934 | O 73% |
| 33 | 5.72 to 5.95 | 0.54 | 0.15 | 0.930 | O 72% |
| 34 | 5.82 to 6.10 | 0.51 | 0.18 | 0.927 | O 75% |
| 35 | 5.97 to 6.21 | 0.55 | 0.14 | 0.924 | O 77% |
| 36 | 6.15 to 6.35 | 0.46 | 0.14 | 0.921 | O 77% |
| 37 | 6.23 to 6.48 | 0.55 | 0.14 | 0.918 | O 77% |
| 38 | 6.39 to 6.61 | 0.56 | 0.14 | 0.915 | O 79% |
| 39 | 6.50 to 6.76 | 0.53 | 0.16 | 0.912 | O 78% |
| 40 | 6.63 to 6.89 | 0.71 | 0.21 | 0.907 | O 77% |
| 41 | 6.85 to 7.04 | 0.50 | 0.17 | 0.904 | O 78% |
| 42 | 6.96 to 7.13 | 0.38 | 0.17 | 0.901 | O 80% |
| 43 | 7.08 to 7.27 | 0.48 | 0.15 | 0.897 | O 81% |
| 44 | 7.23 to 7.41 | 0.64 | 0.17 | 0.893 | O 82% |
| 45 | 7.37 to 7.57 | 0.78 | 0.19 | 0.889 | O 84% |
| 46 | 7.51 to 7.73 | 0.71 | 0.16 | 0.885 | O 83% |
| 47 | 7.64 to 7.99 | 0.75 | 0.13 | 0.879 | O 82% |
| 48 | 7.86 to 8.18 | 0.69 | 0.14 | 0.873 | O 84% |
| 49 | 8.01 to 8.29 | 0.62 | 0.12 | 0.870 | O 83% |
| 50 | 8.12 to 8.36 | 0.57 | 0.14 | 0.867 | O 84% |
| 51 | 8.33 to 8.66 | 0.52 | 0.13 | 0.859 | O 85% |
| 52 | 8.48 to 8.80 | 0.41 | 0.15 | 0.854 | O 85% |
| 53 | 8.60 to 9.03 | 0.26 | 0.30 | 0.849 | O 82% |
| 54 | 8.90 to 9.25 | 0.33 | 0.22 | 0.843 | O 82% |
| 55 | 9.18 to 9.50 | 0.54 | 0.19 | 0.834 | O 84% |
| 56 | 9.39 to 9.71 | 0.64 | 0.23 | 0.826 | O 83% |
| 57 | 9.62 to 9.98 | 0.71 | 0.22 | 0.817 | O 85% |
| 58 | 9.97 to 10.29 | 0.49 | 0.26 | 0.809 | O 84% |
| 59 | 10.15 to 10.54 | 0.45 | 0.18 | 0.800 | O 82% |
| 60 | 10.40 to 10.77 | 0.21 | 0.21 | 0.791 | O 81% |
| 61 | 10.66 to 11.02 | 0.18 | 0.08 | 0.782 | O 82% |
| 62 | 10.90 to 11.23 | 0.11 | 0.08 | 0.776 | O 82% |
| 63 | 11.17 to 11.55 | 0.53 | 0.09 | 0.764 | O 82% |
| 64 | 11.47 to 12.06 | 0.38 | 0.13 | 0.751 | O 81% |
| 65 | 12.21 to 12.64 | 0.39 | 0.07 | 0.727 | O 79% |
| 66 | 12.49 to 12.89 | 0.36 | 0.09 | 0.717 | O 78% |
| 67 | 12.66 to 13.18 | 0.27 | 0.07 | 0.706 | O 77% |
| 68 | 13.13 to 13.65 | 0.27 | 0.05 | 0.692 | O 77% |
| 69 | 13.56 to 13.93 | 0.17 | 0.07 | 0.678 | O 77% |
| 70 | 13.85 to 14.30 | 0.15 | 0.07 | 0.667 | O 77% |
| 71 | 14.19 to 14.79 | 0.09 | 0.05 | 0.652 | O 77% |
| 72 | 15.32 to 15.90 | −0.24 | 0.05 | 0.610 | O 79% |
| 73 | 16.52 to 16.71 | 0.13 | 0.01 | 0.573 | O 90% |
| 74 | 17.10 to 17.22 | −0.05 | 0.07 | 0.553 | O 91% |
| 75 | 17.15 to 17.27 | −0.06 | 0.05 | 0.550 | O 90% |
| 76 | 17.33 to 17.41 | 0.03 | 0.02 | 0.545 | O 91% |
| 77 | 17.73 to 17.84 | −0.02 | 0.03 | 0.530 | O 91% |
| 78 | 17.83 to 17.92 | 0.00 | 0.05 | 0.527 | O 90% |
| 79 | 17.93 to 18.04 | −0.03 | 0.05 | 0.523 | O 90% |
| 80 | 18.03 to 18.23 | −0.03 | 0.03 | 0.518 | O 90% |
| 81 | 19.76 to 19.96 | 0.24 | 0.03 | 0.459 | O 90% |
| 82 | 20.03 to 20.18 | 0.15 | 0.03 | 0.450 | O 78% |
| 83 | 20.16 to 20.31 | 0.09 | 0.03 | 0.446 | O 64% |
| 84 | 20.29 to 20.42 | 0.15 | 0.03 | 0.442 | O 78% |
| 85 | 20.41 to 20.64 | 0.15 | 0.03 | 0.437 | O 77% |
| 86 | 20.52 to 20.82 | 0.25 | 0.04 | 0.431 | O 71% |
| 87 | 20.77 to 20.95 | 0.20 | 0.04 | 0.426 | O 63% |
| 88 | 20.91 to 21.12 | 0.16 | 0.04 | 0.420 | O 52% |
| 89 | 21.24 to 21.44 | 0.07 | 0.02 | 0.411 | B 63% |
| 90 | 21.38 to 21.65 | 0.03 | 0.02 | 0.404 | B 60% |
| 91 | 21.56 to 21.80 | 0.05 | 0.02 | 0.399 | B 61% |
| 92 | 21.84 to 21.95 | 0.12 | 0.02 | 0.393 | O 62% |
| 93 | 21.93 to 22.14 | 0.12 | 0.03 | 0.388 | O 52% |
| 94 | 22.13 to 22.31 | 0.06 | 0.02 | 0.382 | B 58% |
| 95 | 22.26 to 22.53 | 0.09 | 0.03 | 0.378 | O 50% |
| 96 | 22.43 to 22.93 | 0.10 | 0.01 | 0.372 | B 57% |
| 97 | 27.89 to 27.95 | 0.36 | 0.00 | 0.234 | O 96% |
| 98 | 28.03 to 28.09 | 0.31 | 0.00 | 0.232 | O 98% |
| 99 | 28.14 to 28.19 | 0.27 | 0.00 | 0.229 | O 97% |
| 100 | 28.29 to 28.35 | 0.32 | 0.02 | 0.226 | O 96% |
| 101 | 28.37 to 28.42 | 0.13 | 0.02 | 0.224 | O 98% |
| 102 | 28.47 to 28.52 | 0.25 | 0.01 | 0.222 | O 97% |
| 103 | 28.99 to 29.04 | 0.13 | 0.00 | 0.212 | O 98% |
| 104 | 29.49 to 29.57 | 0.20 | 0.00 | 0.202 | O 98% |
| 105 | 33.79 to 34.29 | 0.52 | 0.01 | 0.129 | B 74% |
| 106 | 34.86 to 35.19 | 0.37 | 0.06 | 0.117 | B 74% |
| 107 | 34.95 to 35.49 | 0.46 | 0.04 | 0.114 | B 73% |
| 108 | 35.29 to 35.94 | 0.46 | 0.04 | 0.110 | B 72% |
| 109 | 35.85 to 36.27 | 0.44 | 0.03 | 0.105 | B 72% |
| 110 | 36.20 to 36.92 | 0.40 | 0.03 | 0.099 | B 72% |
| 111 | 36.74 to 37.27 | 0.28 | 0.04 | 0.095 | B 72% |
| 112 | 37.44 to 38.11 | 0.30 | 0.02 | 0.088 | B 71% |
| 113 | 39.84 to 40.24 | 0.10 | 0.03 | 0.068 | B 73% |
| 114 | 40.20 to 40.49 | 0.06 | 0.03 | 0.066 | B 73% |
| 115 | 40.49 to 41.05 | 0.11 | 0.04 | 0.063 | B 72% |
| 116 | 41.16 to 41.70 | 0.00 | 0.03 | 0.059 | B 72% |
| 117 | 41.54 to 42.08 | −0.01 | 0.03 | 0.056 | B 73% |
| 118 | 41.87 to 42.50 | 0.00 | 0.03 | 0.054 | B 72% |
| 119 | 42.17 to 43.28 | −0.01 | 0.03 | 0.051 | B 72% |
| 120 | 43.43 to 44.10 | 0.06 | 0.01 | 0.045 | B 72% |

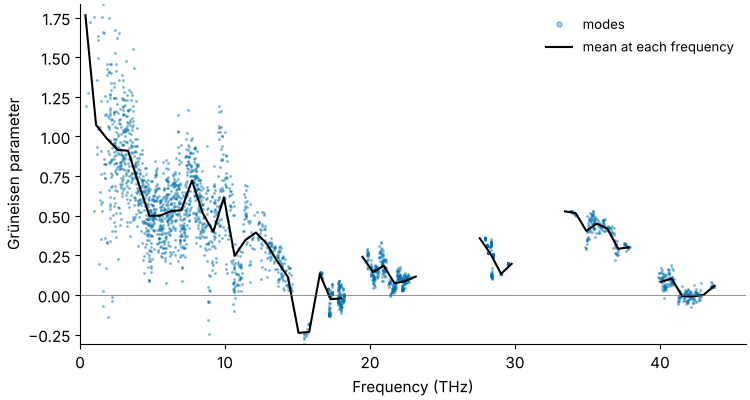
The volume Grüneisen parameters of 2,500 modes of S11 picked at random from the mesh, of which 26 lie outside the plot. A positive one softens as the crystal swells. Modes with a negative one hold 5.2% of the heat capacity at 300 K.

#### Expansion to first order

Warming at a fixed cell builds up a thermal pressure, positive in compression, whose slope with temperature is Σ c·γᵢ/V over the modes, where c is a mode's heat capacity. Letting the cell yield turns that into α = S·Σ c·γ/V. At 300 K, Cv = 1.9527 k per atom and V = 11.935 Å³ per atom, so Cv/V = 2.2588 MPa/K.

| Direction | γ, weighted by heat capacity | Thermal pressure's slope (MPa/K) | α (10⁻⁶/K) |
| --- | --- | --- | --- |
| xx | 0.427 | 0.965 | 8.52 |
| yy | 0.606 | 1.368 | 12.68 |
| zz | 0.532 | 1.202 | 0.12 |
| yz | 0.064 | 0.145 | −0.97 |
| xz | −0.047 | −0.107 | −4.44 |
| xy | 0.020 | 0.045 | 2.30 |

The first three add up to a volume coefficient of 21.3×10⁻⁶/K, and the shears are engineering strains. The tensor's principal values are −0.4, 8.7, 13.1×10⁻⁶/K. Zero-point motion alone swells the static cell by 0.40% in volume. The heat capacity at constant pressure adds T·V·α·C·α, which is 0.0068 k per atom at 300 K.

| T (K) | γ = αBV/Cv | α along a (10⁻⁶/K) | along b | along c | α volume | Volume over the static one (%) | Cp (J/(K mol of atoms)) |
| --- | --- | --- | --- | --- | --- | --- | --- |
| 30 | 1.395 | 3.77 | 3.98 | −3.04 | 4.69 | 0.408 | 1.306 |
| 40 | 1.201 | 5.11 | 5.38 | −3.60 | 6.85 | 0.413 | 2.215 |
| 50 | 1.073 | 6.17 | 6.52 | −3.86 | 8.77 | 0.421 | 3.172 |
| 75 | 0.888 | 7.89 | 8.61 | −3.78 | 12.55 | 0.448 | 5.487 |
| 100 | 0.788 | 8.73 | 10.02 | −3.25 | 15.18 | 0.483 | 7.478 |
| 125 | 0.721 | 9.08 | 10.98 | −2.62 | 16.97 | 0.523 | 9.143 |
| 150 | 0.670 | 9.16 | 11.63 | −2.03 | 18.21 | 0.567 | 10.562 |
| 200 | 0.596 | 9.01 | 12.38 | −1.04 | 19.75 | 0.663 | 12.894 |
| 250 | 0.545 | 8.76 | 12.75 | −0.32 | 20.68 | 0.764 | 14.761 |
| 300 | 0.509 | 8.52 | 12.96 | 0.23 | 21.31 | 0.869 | 16.292 |
| 350 | 0.483 | 8.32 | 13.09 | 0.65 | 21.80 | 0.977 | 17.560 |
| 400 | 0.464 | 8.16 | 13.17 | 0.97 | 22.18 | 1.087 | 18.616 |
| 450 | 0.450 | 8.02 | 13.23 | 1.23 | 22.49 | 1.199 | 19.496 |
| 500 | 0.438 | 7.92 | 13.27 | 1.44 | 22.74 | 1.312 | 20.233 |
| 600 | 0.422 | 7.75 | 13.32 | 1.75 | 23.12 | 1.541 | 21.373 |
| 700 | 0.412 | 7.63 | 13.35 | 1.96 | 23.39 | 1.774 | 22.192 |
| 800 | 0.404 | 7.55 | 13.37 | 2.11 | 23.58 | 2.009 | 22.795 |
| 900 | 0.399 | 7.48 | 13.38 | 2.22 | 23.71 | 2.245 | 23.249 |
| 1000 | 0.395 | 7.43 | 13.38 | 2.31 | 23.82 | 2.483 | 23.600 |

Under 30 K the mesh is too coarse for the few modes that count.

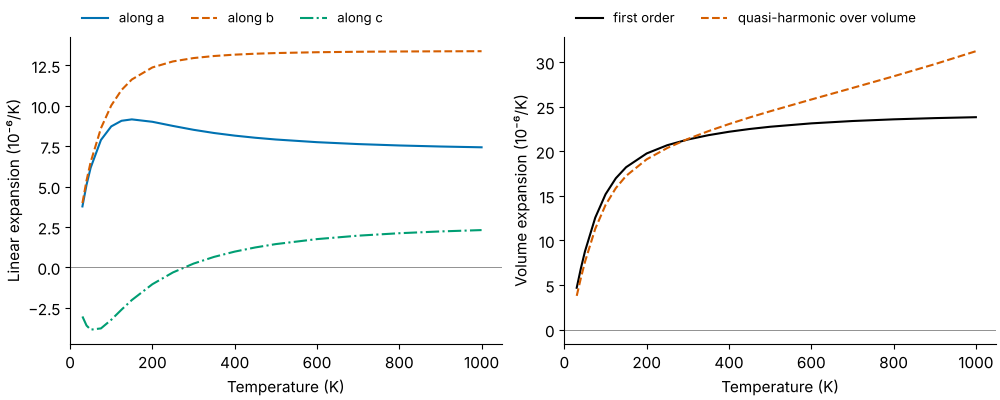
The coefficients of thermal expansion of S11, along the conventional cell's axes to first order (left) and of its volume (right). The quasi-harmonic curve ends where its least free energy leaves the volumes in the fit, or at 1,000 K.

#### The quasi-harmonic approximation over volume

At each of these volumes the cell's shape and the atoms were relaxed in the static potential, and the phonons were calculated again. Energies are in meV per atom, the static one being measured from the static minimum.

| Change (%) | Volume (Å³/atom) | Static energy | Static pressure (GPa) | Lowest mode (THz) | Mean (THz) | Phonons' free energy at 0 K | 300 K | 600 K | 900 K | In the fit |
| --- | --- | --- | --- | --- | --- | --- | --- | --- | --- | --- |
| −3.5 | 11.518 | 2.86 | 2.365 | 0.21 | 15.273 | 94.75 | 68.54 | −8.45 | −119.06 | no |
| −2.0 | 11.697 | 0.87 | 1.225 | 0.20 | 15.207 | 94.34 | 67.77 | −9.78 | −120.98 | yes |
| −1.0 | 11.816 | 0.21 | 0.571 | 0.19 | 15.171 | 94.11 | 67.32 | −10.58 | −122.14 | yes |
| 0.0 | 11.935 | 0.00 | 0.000 | 0.18 | 15.143 | 93.94 | 66.95 | −11.23 | −123.09 | yes |
| 1.0 | 12.055 | 0.19 | −0.510 | 0.17 | 15.119 | 93.79 | 66.64 | −11.78 | −123.89 | yes |
| 2.0 | 12.174 | 0.75 | −0.983 | 0.17 | 15.097 | 93.65 | 66.35 | −12.28 | −124.61 | yes |
| 3.5 | 12.353 | 2.21 | −1.637 | 0.17 | 15.070 | 93.49 | 66.00 | −12.90 | −125.52 | yes |
| 5.0 | 12.532 | 4.35 | −2.173 | 0.14 | 15.031 | 93.25 | 65.36 | −14.09 | −127.27 | yes |
| 7.0 | 12.771 | 8.04 | −2.751 | 0.13 | 14.994 | 93.01 | 64.65 | −15.43 | −129.26 | yes |
| 9.5 | 13.069 | 13.64 | −3.220 | 0.06i | 14.964 | 92.83 | 63.72 | −17.24 | −131.96 | no |

Modes that are imaginary or under 0.1 THz are left out of the sums, and take their entropy with them. So the fit uses the longest run of volumes round the static one in which a real lowest mode keeps a third of its frequency, the share that is left out changes by under 0.05%, the cell relaxed, and the results lie on smooth curves.

The static energy is fitted by a third-order Birch–Murnaghan curve, which gives the calculated pressures within 0.03 GPa, and the phonons' free energy by a parabola, which misses it at 300 K by at most 0.136 meV per atom. Their sum F is least at the equilibrium volume. There B = V·∂²F/∂V², α = (∂s/∂V)/B with s the entropy, and Cp = Cv + T·V·B·α².

| T (K) | Volume (Å³/atom) | B (GPa) | α volume (10⁻⁶/K) | The same to first order | Cp (J/(K mol of atoms)) |
| --- | --- | --- | --- | --- | --- |
| 0 | 11.9846 | 53.9 | 0.0 | 0.0 | 0.000 |
| 50 | 11.9865 | 53.7 | 7.6 | 8.8 | 3.178 |
| 75 | 11.9895 | 53.5 | 11.3 | 12.6 | 5.495 |
| 100 | 11.9932 | 53.2 | 14.0 | 15.2 | 7.485 |
| 125 | 11.9978 | 52.9 | 15.9 | 17.0 | 9.149 |
| 150 | 12.0026 | 52.6 | 17.2 | 18.2 | 10.566 |
| 200 | 12.0136 | 52.0 | 19.1 | 19.8 | 12.897 |
| 250 | 12.0254 | 51.4 | 20.4 | 20.7 | 14.763 |
| 300 | 12.0381 | 50.7 | 21.4 | 21.3 | 16.294 |
| 350 | 12.0512 | 50.0 | 22.3 | 21.8 | 17.563 |
| 400 | 12.0649 | 49.4 | 23.0 | 22.2 | 18.620 |
| 450 | 12.0792 | 48.7 | 23.8 | 22.5 | 19.501 |
| 500 | 12.0937 | 48.0 | 24.5 | 22.7 | 20.239 |
| 600 | 12.1240 | 46.6 | 25.8 | 23.1 | 21.383 |
| 700 | 12.1562 | 45.2 | 27.1 | 23.4 | 22.209 |
| 800 | 12.1901 | 43.7 | 28.4 | 23.6 | 22.821 |
| 900 | 12.2255 | 42.2 | 29.8 | 23.7 | 23.289 |
| 1000 | 12.2628 | 40.7 | 31.2 | 23.8 | 23.658 |

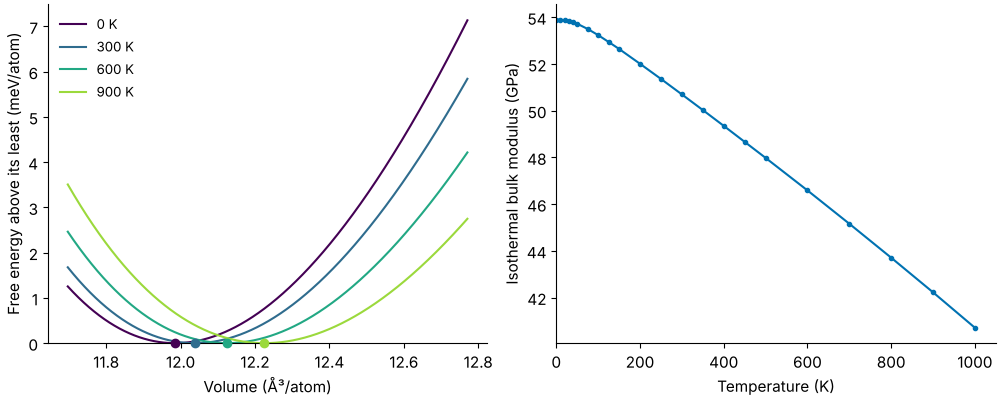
The fitted quasi-harmonic free energy of S11 against volume, each curve measured from its own lowest value, with a dot on each minimum that lies inside the range (left). The bulk modulus is the curvature at the minimum (right).

#### Error bars

The first-order calculation was repeated with a supercell of 1720 atoms, a mesh of 6×6×6 and strains of ±1.0%. Its lowest mode is 0.31 THz. At 300 K the two runs give the following.

| Run | α along a (10⁻⁶/K) | along b | along c | α volume | γ = αBV/Cv | Static B (GPa) | Cp (J/(K mol of atoms)) | Entropy (J/(K mol of atoms)) |
| --- | --- | --- | --- | --- | --- | --- | --- | --- |
| Main | 8.52 | 12.96 | 0.23 | 21.31 | 0.51 | 53.96 | 16.29 | 18.13 |
| Repeated | 9.30 | 11.44 | 0.18 | 21.18 | 0.51 | 54.51 | 16.29 | 18.14 |

The fit over volume was repeated without an outer volume.

| Fit | B (GPa) | α volume (10⁻⁶/K) |
| --- | --- | --- |
| All volumes | 50.70 | 21.38 |
| Without the smallest | 49.46 | 19.32 |
| Without the largest | 52.22 | 20.88 |

The potential was tested against r²SCAN+rVV10 in a cell of 40 atoms of S11, at rest and with every atom moved at random by about 0.06 Å along each axis, one way and then the opposite way. The part of the forces that changes sign is harmonic, and the part that keeps its sign is anharmonic.

| Part | DFT's rms force (eV/Å) | The potential's over DFT's, by least squares | Rms miss |
| --- | --- | --- | --- |
| Harmonic | 1.5117 | 1.02 | 3% |
| Anharmonic | 0.3322 | 1.02 | 4% |

Scaling each set of constants to match DFT gives a further row. The expansion goes as the cubic constants over the square of the harmonic ones, γ as their plain ratio, B as the harmonic ones, and the entropy as −1.5R times their logarithm.

| Value | Source | Arithmetic | Change |
| --- | --- | --- | --- |
| Volume expansion, first order (10⁻⁶/K) | supercell, mesh and strain | 21.18 − 21.31 | −0.13 |
| Volume expansion, first order (10⁻⁶/K) | the two theories | 21.38 − 21.31 | 0.07 |
| Volume expansion, first order (10⁻⁶/K) | the potential against DFT | 21.31 × (1.02²/1.02 − 1) | 0.43 |
| Volume expansion, quasi-harmonic over volume (10⁻⁶/K) | the two theories | 21.31 − 21.38 | −0.07 |
| Volume expansion, quasi-harmonic over volume (10⁻⁶/K) | the fit's range | 19.32 − 21.38 | −2.06 |
| Volume expansion, quasi-harmonic over volume (10⁻⁶/K) | the potential against DFT | 21.38 × (1.02²/1.02 − 1) | 0.43 |
| Grüneisen parameter, αBV/Cv | supercell, mesh and strain | 0.51 − 0.51 | 0.00 |
| Grüneisen parameter, αBV/Cv | the two theories | 0.07 × 0.0239, which is BV/Cv in 10⁶ K | 0.00 |
| Grüneisen parameter, αBV/Cv | the potential against DFT | 0.51 × (1.02/1.02 − 1) | 0.00 |
| Cp (J/(K mol of atoms)) | supercell, mesh and strain | 16.29 − 16.29 | 0.00 |
| Cp (J/(K mol of atoms)) | the expansion's bar | 2 × 0.45/22.19 × 0.06, which is Cp − Cv; 22.19 is the sum of the principal expansions without their signs | 0.00 |
| Vibrational entropy (J/(K mol of atoms)) | supercell, mesh and strain | 18.14 − 18.13 | 0.01 |
| Vibrational entropy (J/(K mol of atoms)) | the potential against DFT | 1.5R × ln 1.02 | 0.25 |
| Static bulk modulus (GPa) | supercell, mesh and strain | 54.51 − 53.96 | 0.55 |
| Static bulk modulus (GPa) | the potential against DFT | 53.96 × (1/1.02 − 1) | −1.06 |
| Bulk modulus, quasi-harmonic over volume (GPa) | the fit's range | 52.22 − 50.70 | 1.52 |
| Bulk modulus, quasi-harmonic over volume (GPa) | the potential against DFT | 50.70 × (1/1.02 − 1) | −0.99 |

A value's bar is the root of the sum of the squares of its changes, and at least one in the last place that is printed.

### The polymorph's values

| At 300 K | Value | Error bar | The bar covers |
| --- | --- | --- | --- |
| Volume expansion, first order (10⁻⁶/K) | 21.3 | ±0.5 | supercell, mesh and strain; the two theories; the potential against DFT |
| Volume expansion, quasi-harmonic over volume (10⁻⁶/K) | 21.4 | ±2.1 | the two theories; the fit's range; the potential against DFT |
| Grüneisen parameter, αBV/Cv | 0.51 | ±0.01 | supercell, mesh and strain; the two theories; the potential against DFT |
| Cp (J/(K mol of atoms)) | 16.29 | ±0.01 | supercell, mesh and strain; the expansion's bar |
| Vibrational entropy (J/(K mol of atoms)) | 18.13 | ±0.25 | supercell, mesh and strain; the potential against DFT |
| Static bulk modulus (GPa) | 54.0 | ±1.2 | supercell, mesh and strain; the potential against DFT |
| Bulk modulus, quasi-harmonic over volume (GPa) | 50.7 | ±1.8 | the fit's range; the potential against DFT |
| Cp (J/(g K)) | 0.406 | ±0.001 | supercell, mesh and strain; the expansion's bar |
| Debye temperature of the hot limit, from the mean square frequency (K) | 1194 | not calculated | nothing |

The linear expansion of S11 at 300 K, to first order and in 10⁻⁶/K, is:

| Run | Along a | Along b | Along c | Least principal value | Middle | Greatest |
| --- | --- | --- | --- | --- | --- | --- |
| Main | 8.5 | 13.0 | 0.2 | −0.4 | 8.7 | 13.1 |
| Repeated with other settings | 9.3 | 11.4 | 0.2 | −0.3 | 9.9 | 11.6 |

No bar covers anharmonicity beyond the quasi-harmonic level or the functional's error. The test against DFT enters only as overall ratios of the forces in a fixed cell, and strains nothing, so the potential's error can be far over these bars, most of all in the bulk modulus. No separate long-range electric term is added to the phonons, so the splitting of longitudinal from transverse optical modes is missing at Γ and rough near it. Values above room temperature assume that the phase survives.

The route over volume fits a parabola to the phonons' free energy and entropy. On the same volumes, other polynomials give:

| T (K) | Fit | Volume expansion (10⁻⁶/K) | Bulk modulus (GPa) |
| --- | --- | --- | --- |
| 300 | Parabola, as above | 21.4 | 50.7 |
| 300 | Cubic | 18.1 | 55.0 |
| 300 | Quartic | 15.9 | 54.9 |

So these quasi-harmonic values hang on the fit's order, which no bar covers. The higher orders also follow the noise more, so they don't replace the parabola's.

## Optical properties of Lu3B8Sb5O24 in polymorph S11

It is one ordered structure, in space group P1.

#### Set-up

The cell has 40 atoms, and these vectors in Å, which fix the axes x, y and z and all fractional coordinates: a₁ = (8.0787, -0.0038, 0.0060); a₂ = (2.4894, 7.6974, 0.0039); a₃ = (2.4699, 1.8478, 7.6723). The ground state is that of r²SCAN+rVV10 in VASP, at 600 eV on a 3×3×2 mesh, with 318 valence electrons.

```
       N       E                     dE             d eps       ncg     rms          rms(c)
DAV:   1    -0.533928195931E+03   -0.53393E+03   -0.59855E+00  6136   0.529E+01    0.244E+00
DAV:   2    -0.534078212004E+03   -0.15002E+00   -0.30771E+00  6488   0.276E+01    0.127E+00
DAV:   3    -0.534249298159E+03   -0.17109E+00   -0.18579E+00  7000   0.100E+01    0.138E+00
DAV:   4    -0.534297181509E+03   -0.47883E-01   -0.59270E-01  6552   0.839E+00    0.837E-01
DAV:   5    -0.534326481171E+03   -0.29300E-01   -0.33584E-01  7144   0.541E+00    0.623E-01
DAV:   6    -0.534341259496E+03   -0.14778E-01   -0.19122E-01  6720   0.500E+00    0.184E-01
DAV:   7    -0.534359377155E+03   -0.18118E-01   -0.18729E-01  7688   0.191E+00    0.234E-01
DAV:   8    -0.534366524030E+03   -0.71469E-02   -0.72140E-02  7528   0.155E+00    0.263E-01
DAV:   9    -0.534367942018E+03   -0.14180E-02   -0.16429E-02  6744   0.886E-01    0.203E-01
DAV:  10    -0.534368429255E+03   -0.48724E-03   -0.87194E-03  6664   0.655E-01    0.138E-01
DAV:  11    -0.534367808367E+03    0.62089E-03   -0.20095E-03  6888   0.869E-01    0.798E-02
DAV:  12    -0.534368101452E+03   -0.29309E-03   -0.30725E-03  6424   0.597E-01    0.771E-02
DAV:  13    -0.534368541735E+03   -0.44028E-03   -0.40228E-03  6368   0.269E-01    0.536E-02
DAV:  14    -0.534368648940E+03   -0.10720E-03   -0.10689E-03  5176   0.208E-01    0.518E-02
DAV:  15    -0.534368626491E+03    0.22449E-04   -0.20396E-04  4248   0.212E-01    0.523E-02
DAV:  16    -0.534368521976E+03    0.10451E-03   -0.47882E-05  3944   0.455E-01    0.656E-02
DAV:  17    -0.534368532606E+03   -0.10629E-04   -0.59882E-05  4040   0.214E-01
   1 F= -.53436853E+03 E0= -.53436853E+03  d E =-.470198E-26
```

Its density was then held while many empty bands were found on other meshes. ε₂ is the sum of the squared dipoles of all the vertical transitions at each energy, integrated by tetrahedra, and ε₁ follows from it by the Kramers–Kronig relation. This treats electrons and holes as independent, so it has no excitons, no local fields and no transitions that need a phonon. These are the optical run's main settings.

```
ENCUT = 600
NBANDS = 303
ISMEAR = -5
SIGMA = 0.03
METAGGA = R2SCAN
LUSE_VDW = True
BPARAM = 11.95
CPARAM = 0.0093
ICHARG = 11
LOPTICS = True
OMEGAMAX = 120
NEDOS = 12001
CSHIFT = 1e-06
```

#### Convergence

On the 2×2×2 mesh VASP's real part begins with the static tensor:

```
  frequency dependent      REAL DIELECTRIC FUNCTION (independent particle, no local field effects) density-density
     E(ev)        X           Y           Z          XY          YZ          ZX
    0.000000    3.815870    3.835637    3.888141   -0.117633   -0.029636   -0.058917
```

On the 3×3×3 mesh VASP's real part begins with the static tensor:

```
  frequency dependent      REAL DIELECTRIC FUNCTION (independent particle, no local field effects) density-density
     E(ev)        X           Y           Z          XY          YZ          ZX
    0.000000    3.813873    3.834686    3.891261   -0.118495   -0.029257   -0.058050
```

| Mesh | Distinct points | Bands | Complete to (eV) | Least direct gap (eV) | ε₁(0) along x | Along y | Along z | Mean |
| --- | --- | --- | --- | --- | --- | --- | --- | --- |
| 2×2×2 | 8 | 304 | 23.74 | 4.174 | 3.816 | 3.836 | 3.888 | 3.847 |
| 3×3×3 | 14 | 304 | 23.46 | 4.174 | 3.814 | 3.835 | 3.891 | 3.847 |

A run is complete up to its top band's lowest level, measured from the valence top. VASP rounds the number of bands up to suit its processors, so two meshes can have unlike numbers. The finer mesh is the one used from here on. As a check, the static limit was also summed directly from the dipoles at the mesh's points, as ε = 1 + (8π e²/V) Σ w r²/ΔE, where r² is the squared dipole as a mean over x, y and z, with e² = 14.400 eV Å, V = 477.03 Å³ and w each point's weight with its spins. That gives 3.845, against 3.847 from VASP. Up to 21 eV, where both runs are complete, this sum is 3.667 on the coarser mesh and 3.664 on the finer. The table shows how this sum and the oscillator strengths build up with the transitions' energy.

| Up to (eV) | ε₁(0) so far | Electrons' worth of strength |
| --- | --- | --- |
| 5 | 1.186 | 1.42 |
| 6 | 1.522 | 5.02 |
| 7 | 1.891 | 10.42 |
| 8 | 2.243 | 17.27 |
| 9 | 2.518 | 24.12 |
| 10 | 2.737 | 30.94 |
| 11 | 2.905 | 37.35 |
| 12 | 3.043 | 43.65 |
| 14 | 3.257 | 56.08 |
| 16 | 3.412 | 68.04 |
| 18 | 3.528 | 79.64 |
| 20 | 3.625 | 91.73 |
| 22 | 3.695 | 102.39 |
| 24 | 3.739 | 110.33 |
| 26 | 3.763 | 115.34 |
| 28 | 3.773 | 118.07 |
| 30 | 3.778 | 119.39 |
| all | 3.845 | 151.01 |

A complete set of bands would give about the cell's 318 electrons, so 167 are missing, all in transitions above 23.46 eV. One electron's strength at the energy ΔE adds (4π e² ħ²/mV)/ΔE² = 2.89 eV²/ΔE² to the static permittivity. So the permittivity here is too low, by at most 167 × 2.89/23.46² = 0.88, and by less as far as those transitions lie higher.

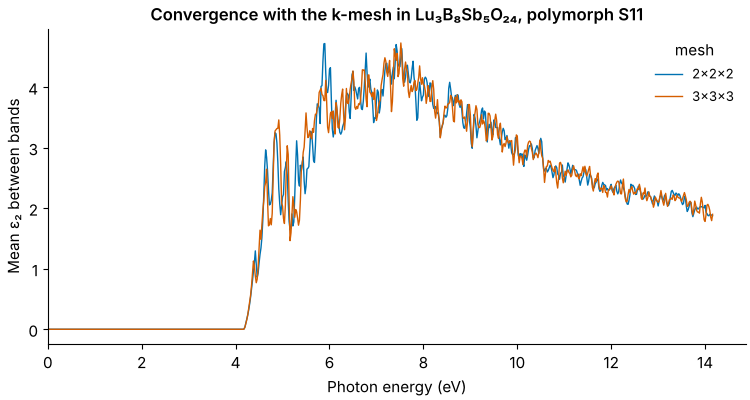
The mean ε₂ of transitions between bands on each k-mesh, as calculated, with no shift and no further smoothing.

#### The gap

The band edges were sought on the finer mesh and in a further run at the held density, at Γ and at the band edges' own points. These are VASP's levels in eV round the gap, where the edges and the least direct gap lie.

```
 k-point     2 :       0.0000    0.3333    0.0000
  band No.  band energies     occupation
    158       2.6288      2.00000
    159       2.9997      2.00000
    160       7.2565      0.00000
    161       7.3656      0.00000
 k-point     3 :       0.3333    0.0000    0.0000
  band No.  band energies     occupation
    158       2.6512      2.00000
    159       2.9196      2.00000
    160       7.1151      0.00000
    161       7.2458      0.00000
 k-point     1 :       0.0000    0.0000    0.0000
  band No.  band energies     occupation
    158       2.5959      2.00000
    159       2.9623      2.00000
    160       7.1363      0.00000
    161       7.1999      0.00000
```

So r²SCAN+rVV10 has the valence top at (0, 0.333, 0) and the conduction bottom at (0.333, 0, 0), and its gap is 7.1151 − 2.9997 = 4.115 eV. The least direct gap is 4.174 eV, at Γ.

A semilocal functional tends to make gaps too narrow, so the levels were calculated again in the hybrid HSE06. A gap needs fewer k-points than a spectrum does. It was run at 500 eV on a 2×2×2 mesh, with the band edges' own points added at no weight where the mesh lacks them. r²SCAN was run first with the same settings and no rVV10, to give the starting orbitals and a gap to compare with.

```
 k-point     3 :       0.0000    0.5000    0.0000
  band No.  band energies     occupation
    158       2.6552      2.00000
    159       3.0198      2.00000
    160       7.3365      0.00000
    161       7.4637      0.00000
 k-point     2 :       0.5000    0.0000    0.0000
  band No.  band energies     occupation
    158       2.6923      2.00000
    159       2.9125      2.00000
    160       7.1546      0.00000
    161       7.2935      0.00000
 k-point     1 :       0.0000    0.0000    0.0000
  band No.  band energies     occupation
    158       2.6074      2.00000
    159       2.9741      2.00000
    160       7.1877      0.00000
    161       7.2483      0.00000
```

Its gap is 7.1546 − 3.0198 = 4.135 eV, and its least direct gap among these few points 4.214 eV. The hybrid then took these settings and cycles.

```
ENCUT = 500
NBANDS = 184
GGA = PE
LHFCALC = True
HFSCREEN = 0.20787
PRECFOCK = Fast
```

```
       N       E                     dE             d eps       ncg     rms          rms(c)
DAV:   1    -0.361469205123E+03   -0.36147E+03   -0.40248E+00  5624   0.819E+01    0.207E+00
DAV:   2    -0.361728547279E+03   -0.25934E+00   -0.25949E+00  6992   0.106E+01    0.124E+00
DAV:   3    -0.361759532164E+03   -0.30985E-01   -0.35008E-01  6072   0.367E+00    0.130E+00
DAV:   4    -0.361755689074E+03    0.38431E-02   -0.49262E-02  6176   0.149E+00    0.954E-01
DAV:   5    -0.361754547074E+03    0.11420E-02   -0.26922E-02  5280   0.122E+00    0.723E-01
DAV:   6    -0.361753439622E+03    0.11075E-02   -0.80974E-03  4360   0.888E-01    0.548E-01
DAV:   7    -0.361752784443E+03    0.65518E-03   -0.41611E-03  3736   0.707E-01    0.416E-01
DAV:   8    -0.361752376743E+03    0.40770E-03   -0.17962E-03  2760   0.559E-01    0.313E-01
DAV:   9    -0.361752148298E+03    0.22845E-03   -0.99090E-04  2368   0.543E-01
   1 F= -.36175215E+03 E0= -.36175215E+03  d E =-.108022E-55
```

These are its levels at every point that was run.

```
 k-point     1 :       0.0000    0.0000    0.0000
  band No.  band energies     occupation
    158       2.0471      2.00000
    159       2.4408      2.00000
    160       7.4622      0.00000
    161       7.5142      0.00000
 k-point     2 :       0.5000    0.0000    0.0000
  band No.  band energies     occupation
    158       2.1273      2.00000
    159       2.3790      2.00000
    160       7.4239      0.00000
    161       7.5669      0.00000
 k-point     3 :       0.0000    0.5000    0.0000
  band No.  band energies     occupation
    158       2.0705      2.00000
    159       2.4930      2.00000
    160       7.6027      0.00000
    161       7.7407      0.00000
 k-point     4 :       0.5000    0.5000    0.0000
  band No.  band energies     occupation
    158       2.1452      2.00000
    159       2.2795      2.00000
    160       7.5850      0.00000
    161       7.6213      0.00000
 k-point     5 :       0.0000    0.0000    0.5000
  band No.  band energies     occupation
    158       2.0579      2.00000
    159       2.3561      2.00000
    160       7.6298      0.00000
    161       7.6989      0.00000
 k-point     6 :       0.5000    0.0000    0.5000
  band No.  band energies     occupation
    158       2.0907      2.00000
    159       2.2920      2.00000
    160       7.5947      0.00000
    161       7.7278      0.00000
 k-point     7 :       0.0000    0.5000    0.5000
  band No.  band energies     occupation
    158       2.0146      2.00000
    159       2.3908      2.00000
    160       7.6716      0.00000
    161       7.8096      0.00000
 k-point     8 :       0.5000    0.5000    0.5000
  band No.  band energies     occupation
    158       2.0339      2.00000
    159       2.3560      2.00000
    160       7.6353      0.00000
    161       7.8383      0.00000
 k-point     9 :       0.0000    0.3333    0.0000
  band No.  band energies     occupation
    158       2.0628      2.00000
    159       2.4830      2.00000
    160       7.5722      0.00000
    161       7.6872      0.00000
 k-point    10 :       0.3333    0.0000    0.0000
  band No.  band energies     occupation
    158       2.0980      2.00000
    159       2.3992      2.00000
    160       7.4361      0.00000
    161       7.5676      0.00000
```

The valence top lies at (0, 0.5, 0) and the conduction bottom at (0.5, 0, 0), so the gap is 7.4239 − 2.4930 = 4.931 eV. Among these points the least direct gap is 5.021 eV, at Γ. At the same settings the hybrid thus changes the gap by +0.796 eV. Those settings, with no rVV10, a lower cutoff and fewer points, take the gap from r²SCAN+rVV10's 4.115 to 4.135 eV, which no error bar here covers. Against the gap of the spectrum's own bands, HSE06's lies 4.9309 − 4.1154 = 0.8155 eV higher. Moving all their empty levels up by that puts their least direct gap at 4.174 + 0.816 = 4.99 eV.

For an error bar both were run again on a 1×1×1 mesh. First r²SCAN, then HSE06:

```
 k-point     2 :       0.0000    0.3333    0.0000
  band No.  band energies     occupation
    158       2.6410      2.00000
    159       3.0139      2.00000
    160       7.3012      0.00000
    161       7.4117      0.00000
 k-point     3 :       0.3333    0.0000    0.0000
  band No.  band energies     occupation
    158       2.6599      2.00000
    159       2.9328      2.00000
    160       7.1627      0.00000
    161       7.2938      0.00000
```

```
 k-point     2 :       0.0000    0.3333    0.0000
  band No.  band energies     occupation
    158       2.0232      2.00000
    159       2.4503      2.00000
    160       7.5748      0.00000
    161       7.6971      0.00000
 k-point     3 :       0.3333    0.0000    0.0000
  band No.  band energies     occupation
    158       2.0659      2.00000
    159       2.3705      2.00000
    160       7.4422      0.00000
    161       7.5742      0.00000
```

Here the gaps are 7.1627 − 3.0139 = 4.149 eV and 7.4422 − 2.4503 = 4.992 eV, so the hybrid's change is +0.843 eV. HSE06's gaps on the two meshes differ by |4.9309 − 4.9919| = 0.0610 eV.

Heavy atoms' orbitals make up part of the band edges, so r²SCAN was also run with spinors and spin–orbit coupling, self-consistently on a 2×2×2 mesh with the band edges' own points added. These are the edges without the coupling, and then with it, where each level holds one electron.

```
 k-point     3 :       0.0000    0.5000    0.0000
  band No.  band energies     occupation
    158       2.6551      2.00000
    159       3.0197      2.00000
    160       7.3364      0.00000
    161       7.4637      0.00000
 k-point     2 :       0.5000    0.0000    0.0000
  band No.  band energies     occupation
    158       2.6921      2.00000
    159       2.9124      2.00000
    160       7.1546      0.00000
    161       7.2934      0.00000
```

```
 k-point     3 :       0.0000    0.5000    0.0000
  band No.  band energies     occupation
    315       2.6546      1.00000
    316       2.6546      1.00000
    317       3.0198      1.00000
    318       3.0198      1.00000
    319       7.2883      0.00000
    320       7.2883      0.00000
    321       7.3927      0.00000
    322       7.3927      0.00000
 k-point     2 :       0.5000    0.0000    0.0000
  band No.  band energies     occupation
    315       2.6944      1.00000
    316       2.6944      1.00000
    317       2.9125      1.00000
    318       2.9125      1.00000
    319       7.1152      0.00000
    320       7.1152      0.00000
    321       7.2512      0.00000
    322       7.2512      0.00000
```

The gap goes from 7.1546 − 3.0197 = 4.135 eV to 7.1152 − 3.0198 = 4.095 eV, a change of -0.040 eV. Added to HSE06's gap, that gives 4.89 eV. The spectrum below leaves the coupling out.

#### Which transitions are allowed

A transition's oscillator strength along an axis is f = ΔE |r|² / (ħ²/2m), with r the dipole between its two states, read from VASP's file WAVEDER. It is added up over degenerate levels, for one spin. ħ²/2m is 3.810 eV Å². Here and below, physical constants are CODATA's. V1 is the highest filled band and C1 the lowest empty one. Here a transition counts as allowed if f reaches 0.05 along some axis, as forbidden if it stays under 0.001, and as weak in between. These are the lowest at the points of the further run, among those from at most the 11 highest filled bands to at most the 7 lowest empty ones, with r²SCAN+rVV10's own energies.

At Γ:

| ΔE (eV) | From | To | r² along x, y, z (Å²) | f along x | f along y | f along z | Kind |
| --- | --- | --- | --- | --- | --- | --- | --- |
| 4.174 | V1 (O p 64% and Sb s 20%) | C1 (Sb p 48%, O p 25% and O s 11%) | 0.0019, 0.0016, 0.0012 | 0.0021 | 0.0018 | 0.0013 | weak |
| 4.238 | V1 (O p 64% and Sb s 20%) | C2 (Sb p 49%, O p 23% and O s 12%) | 0.0876, 0.0087, 0.1884 | 0.0974 | 0.0097 | 0.2095 | allowed |
| 4.436 | V1 (O p 64% and Sb s 20%) | C3 (Sb p 51%, O p 26% and O s 11%) | 0.3808, 0.0389, 0.0510 | 0.4434 | 0.0453 | 0.0594 | allowed |
| 4.540 | V2 (O p 62%, Sb s 17% and Sb p 14%) | C1 (Sb p 48%, O p 25% and O s 11%) | 0.0136, 0.0026, 0.0001 | 0.0162 | 0.0031 | 0.0001 | weak |
| 4.560 | V3 (O p 65% and Sb s 18%) | C1 (Sb p 48%, O p 25% and O s 11%) | 0.0011, 0.4149, 0.0133 | 0.0013 | 0.4966 | 0.0159 | allowed |
| 4.604 | V2 (O p 62%, Sb s 17% and Sb p 14%) | C2 (Sb p 49%, O p 23% and O s 12%) | 0.0107, 0.0027, 0.0367 | 0.0130 | 0.0033 | 0.0444 | weak |
| 4.623 | V3 (O p 65% and Sb s 18%) | C2 (Sb p 49%, O p 23% and O s 12%) | 0.0157, 0.0688, 0.0583 | 0.0190 | 0.0835 | 0.0707 | allowed |
| 4.658 | V4 (O p 62%, Sb s 19% and Sb p 11%) | C1 (Sb p 48%, O p 25% and O s 11%) | 0.0039, 0.1623, 0.0085 | 0.0048 | 0.1984 | 0.0104 | allowed |
| 4.722 | V4 (O p 62%, Sb s 19% and Sb p 11%) | C2 (Sb p 49%, O p 23% and O s 12%) | 0.0000, 0.0137, 0.3024 | 0.0000 | 0.0170 | 0.3748 | allowed |
| 4.803 | V2 (O p 62%, Sb s 17% and Sb p 14%) | C3 (Sb p 51%, O p 26% and O s 11%) | 0.0877, 0.1090, 0.0888 | 0.1105 | 0.1374 | 0.1120 | allowed |
| 4.822 | V3 (O p 65% and Sb s 18%) | C3 (Sb p 51%, O p 26% and O s 11%) | 0.0042, 0.0048, 0.0031 | 0.0054 | 0.0061 | 0.0040 | weak |
| 4.906 | V1 (O p 64% and Sb s 20%) | C4 (Sb p 49% and O p 26%) | 0.0439, 0.0078, 0.0028 | 0.0565 | 0.0100 | 0.0037 | allowed |

At (0, 0.333, 0):

| ΔE (eV) | From | To | r² along x, y, z (Å²) | f along x | f along y | f along z | Kind |
| --- | --- | --- | --- | --- | --- | --- | --- |
| 4.257 | V1 (O p 64%, Sb s 19% and Sb p 10%) | C1 (Sb p 52%, O p 23% and O s 10%) | 0.0310, 0.0286, 0.0990 | 0.0346 | 0.0319 | 0.1106 | allowed |
| 4.366 | V1 (O p 64%, Sb s 19% and Sb p 10%) | C2 (Sb p 51%, O p 23% and O s 10%) | 0.1206, 0.0063, 0.0632 | 0.1383 | 0.0072 | 0.0725 | allowed |
| 4.467 | V1 (O p 64%, Sb s 19% and Sb p 10%) | C3 (Sb p 51% and O p 24%) | 0.1048, 0.0192, 0.0640 | 0.1229 | 0.0225 | 0.0750 | allowed |
| 4.628 | V2 (O p 66%, Sb s 16% and Sb p 11%) | C1 (Sb p 52%, O p 23% and O s 10%) | 0.0113, 0.0723, 0.0706 | 0.0137 | 0.0878 | 0.0857 | allowed |
| 4.729 | V3 (O p 64%, Sb s 17% and Sb p 11%) | C1 (Sb p 52%, O p 23% and O s 10%) | 0.0054, 0.1510, 0.0205 | 0.0067 | 0.1874 | 0.0255 | allowed |
| 4.737 | V2 (O p 66%, Sb s 16% and Sb p 11%) | C2 (Sb p 51%, O p 23% and O s 10%) | 0.0345, 0.0220, 0.0114 | 0.0430 | 0.0273 | 0.0142 | weak |
| 4.767 | V1 (O p 64%, Sb s 19% and Sb p 10%) | C4 (Sb p 50% and O p 24%) | 0.0524, 0.0092, 0.0664 | 0.0656 | 0.0115 | 0.0831 | allowed |
| 4.838 | V2 (O p 66%, Sb s 16% and Sb p 11%) | C3 (Sb p 51% and O p 24%) | 0.0278, 0.0314, 0.1044 | 0.0353 | 0.0399 | 0.1326 | allowed |
| 4.838 | V3 (O p 64%, Sb s 17% and Sb p 11%) | C2 (Sb p 51%, O p 23% and O s 10%) | 0.0041, 0.0225, 0.1260 | 0.0052 | 0.0286 | 0.1600 | allowed |
| 4.849 | V4 (O p 64% and Sb s 17%) | C1 (Sb p 52%, O p 23% and O s 10%) | 0.0153, 0.1437, 0.0743 | 0.0195 | 0.1830 | 0.0946 | allowed |
| 4.938 | V3 (O p 64%, Sb s 17% and Sb p 11%) | C3 (Sb p 51% and O p 24%) | 0.0004, 0.1474, 0.0075 | 0.0005 | 0.1910 | 0.0097 | allowed |
| 4.958 | V4 (O p 64% and Sb s 17%) | C2 (Sb p 51%, O p 23% and O s 10%) | 0.0138, 0.0918, 0.0858 | 0.0180 | 0.1194 | 0.1116 | allowed |

At (0.333, 0, 0):

| ΔE (eV) | From | To | r² along x, y, z (Å²) | f along x | f along y | f along z | Kind |
| --- | --- | --- | --- | --- | --- | --- | --- |
| 4.196 | V1 (O p 64%, Sb s 19% and Sb p 11%) | C1 (Sb p 50%, O p 23% and O s 10%) | 0.0106, 0.1455, 0.0311 | 0.0116 | 0.1603 | 0.0342 | allowed |
| 4.326 | V1 (O p 64%, Sb s 19% and Sb p 11%) | C2 (Sb p 48%, O p 23% and O s 11%) | 0.0016, 0.0098, 0.0455 | 0.0018 | 0.0111 | 0.0517 | allowed |
| 4.464 | V2 (O p 65%, Sb s 17% and Sb p 10%) | C1 (Sb p 50%, O p 23% and O s 10%) | 0.0093, 0.0575, 0.0140 | 0.0109 | 0.0673 | 0.0164 | allowed |
| 4.537 | V1 (O p 64%, Sb s 19% and Sb p 11%) | C3 (Sb p 51%, O p 22% and O s 10%) | 0.1238, 0.0115, 0.0186 | 0.1475 | 0.0136 | 0.0221 | allowed |
| 4.545 | V3 (O p 65%, Sb s 17% and Sb p 11%) | C1 (Sb p 50%, O p 23% and O s 10%) | 0.0215, 0.2125, 0.0232 | 0.0257 | 0.2535 | 0.0277 | allowed |
| 4.595 | V2 (O p 65%, Sb s 17% and Sb p 10%) | C2 (Sb p 48%, O p 23% and O s 11%) | 0.0016, 0.0195, 0.2738 | 0.0019 | 0.0235 | 0.3301 | allowed |
| 4.675 | V3 (O p 65%, Sb s 17% and Sb p 11%) | C2 (Sb p 48%, O p 23% and O s 11%) | 0.0013, 0.0154, 0.0013 | 0.0016 | 0.0189 | 0.0016 | weak |
| 4.703 | V4 (O p 63% and Sb s 18%) | C1 (Sb p 50%, O p 23% and O s 10%) | 0.0138, 0.0877, 0.0039 | 0.0171 | 0.1083 | 0.0049 | allowed |
| 4.806 | V2 (O p 65%, Sb s 17% and Sb p 10%) | C3 (Sb p 51%, O p 22% and O s 10%) | 0.0206, 0.0005, 0.0124 | 0.0259 | 0.0006 | 0.0156 | weak |
| 4.814 | V1 (O p 64%, Sb s 19% and Sb p 11%) | C4 (Sb p 47%, O p 22% and O s 12%) | 0.0297, 0.0414, 0.1184 | 0.0375 | 0.0523 | 0.1496 | allowed |
| 4.834 | V4 (O p 63% and Sb s 18%) | C2 (Sb p 48%, O p 23% and O s 11%) | 0.0309, 0.0090, 0.1122 | 0.0392 | 0.0114 | 0.1424 | allowed |
| 4.886 | V3 (O p 65%, Sb s 17% and Sb p 11%) | C3 (Sb p 51%, O p 22% and O s 10%) | 0.0094, 0.1463, 0.0190 | 0.0121 | 0.1876 | 0.0244 | allowed |

The lowest transition, at Γ, goes from O p 64% and Sb s 20% to Sb p 48%, O p 25% and O s 11%. It is weak, with f = 0.002 along x. The lowest allowed one at the points listed lies 0.022 eV higher, at (0.333, 0, 0).

#### The spectrum

These are rows of VASP's imaginary part, every 0.1 eV and then every 0.5, on the 3×3×3 mesh, from just under the gap, before any shift.

```
  frequency dependent IMAGINARY DIELECTRIC FUNCTION (independent particle, no local field effects) density-density
     E(ev)      X         Y         Z        XY        YZ        ZX
    3.900000    0.000000    0.000000    0.000000    0.000000    0.000000    0.000000
    4.000000    0.000000    0.000000    0.000000    0.000000    0.000000    0.000000
    4.100000    0.000000    0.000000    0.000000    0.000000    0.000000    0.000000
    4.200000    0.024069    0.054849    0.033830   -0.023641    0.016707   -0.006235
    4.300000    0.376175    0.478295    0.493945   -0.242181    0.120102    0.002197
    4.400000    1.187537    0.682309    1.268486   -0.479238    0.025584    0.270115
    4.500000    1.685837    0.692759    1.445402   -0.556239   -0.032343    0.299078
    4.600000    1.366977    3.515081    1.421930   -0.658951   -0.224749    0.117100
    4.700000    0.608172    3.396995    1.047491   -0.554982   -0.062781    0.014686
    4.800000    1.610038    2.738736    3.147030   -0.404785    0.133693   -0.071296
    4.900000    1.536465    3.163293    4.974617   -0.090346    0.248634   -0.353228
    5.000000    1.225906    2.026478    2.813013   -0.274265    0.160788   -0.379801
    5.100000    2.929054    2.301851    4.025335   -0.548160    0.221161   -1.166144
    5.200000    1.454879    1.980891    2.211797   -0.525066    0.544949   -0.398574
    5.300000    2.109157    1.302620    2.395097   -0.199271    0.263858   -0.029093
    5.400000    2.135322    2.398518    3.128691   -0.182887    0.341690    0.303734
    5.500000    3.648069    3.641759    3.569152   -0.007721    0.178388   -0.439558
    5.600000    3.676390    3.257975    2.685620   -0.197646   -0.067119    0.042806
    5.700000    3.941358    4.203253    2.642319    0.689488    0.516854    0.368707
    5.800000    4.161697    3.812815    3.893852    0.737434    1.002115    0.986295
    5.900000    4.312962    3.585172    3.398262    0.909236    0.584156    1.340592
    6.000000    4.453910    2.861167    2.923070    0.393063    0.174697    0.790822
    6.100000    4.546949    2.457331    2.966210    0.090810    0.541539    0.513605
    6.200000    4.415620    2.814490    2.537213    0.522910    0.533161    0.253189
    6.300000    4.629069    2.900506    2.762517    0.122504    0.535205    0.423978
    6.400000    4.712692    3.346831    2.883079   -0.336624    0.548102   -0.081890
    6.500000    4.490238    4.406328    3.928997    0.096737    0.662025    0.458470
    6.600000    3.847135    3.584055    3.532325   -0.236629    0.532160    0.101134
    6.700000    5.591579    3.675778    3.729104    0.047470    0.586902   -0.361938
    6.800000    4.074936    3.373652    3.346152    0.095840   -0.025626   -0.684771
    6.900000    4.125254    3.408498    3.735032   -0.278833   -0.108690   -0.551071
    7.000000    3.474042    3.381628    3.318828   -0.520615   -0.599653   -0.229415
    7.100000    3.672540    4.392273    4.139673   -0.600890   -0.303364   -0.429577
    7.200000    4.362976    4.628305    4.372667   -0.664327   -0.198900   -0.580602
    7.300000    3.786101    4.217584    3.902661   -0.334121   -0.385816   -0.501586
    7.400000    4.489135    4.418996    4.800005   -0.691033   -0.529429   -0.825387
    7.500000    4.139123    4.579953    4.487477   -0.482643   -0.574714   -0.677243
    7.600000    4.181954    4.155844    4.702374   -0.699018   -0.833644   -0.491080
    7.700000    3.624532    3.651088    4.095319   -0.532295   -0.685041   -0.399256
    7.800000    3.445107    4.306012    4.414877   -0.377680   -0.853398   -0.311620
    7.900000    3.644270    4.211179    4.412581   -0.413717   -0.515463   -0.290748
    8.000000    3.740300    4.246764    4.234020   -0.574581   -0.766545   -0.385544
    8.100000    3.837251    3.899652    4.127125   -0.477712   -0.582962   -0.246102
    8.200000    3.931680    4.039904    4.441404   -0.766847   -0.641271   -0.207088
    8.300000    3.836599    3.866076    3.829938   -0.420806   -0.278441   -0.262435
    8.400000    3.259854    3.310080    3.556201   -0.324602   -0.358878   -0.216660
    8.500000    3.444018    3.579005    3.834333   -0.339937   -0.366215   -0.280324
    8.600000    3.505202    4.017402    4.061409   -0.157023   -0.291601   -0.097047
    8.700000    3.800870    3.549896    3.748408   -0.068836   -0.101643   -0.460779
    8.800000    3.792397    3.712172    3.913749   -0.368367   -0.350308   -0.321437
    8.900000    3.344565    3.265501    3.563696   -0.028246   -0.179533   -0.239512
    9.000000    3.357349    3.457514    3.964914    0.073845   -0.333634   -0.280974
    9.100000    3.379406    3.661642    3.635841    0.100046   -0.206374   -0.341701
    9.200000    3.091667    3.402375    3.555846   -0.073207   -0.221124   -0.301711
    9.300000    3.080419    3.514324    3.632298   -0.162303   -0.290036   -0.311172
    9.400000    2.911140    3.713957    3.799333    0.058926   -0.337355    0.051707
    9.500000    3.022780    3.563358    3.411335   -0.230165   -0.283685   -0.239085
    9.600000    2.723283    3.323402    3.380865   -0.264093   -0.183907   -0.177729
    9.700000    2.502654    3.261053    3.481897   -0.158851   -0.218820   -0.158844
    9.800000    2.680421    3.170771    3.355224   -0.175179   -0.357729   -0.082250
    9.900000    2.680154    2.911366    3.100296   -0.078174   -0.126570   -0.105186
   10.000000    3.094799    3.193173    3.358657    0.018725   -0.152580    0.058512
   10.100000    2.598746    2.967939    3.112065   -0.258286   -0.203653   -0.168676
   10.200000    2.399065    2.735614    3.297969   -0.082888   -0.024621   -0.079427
   10.300000    2.524674    2.954304    3.396599    0.042858   -0.121050    0.026708
   10.400000    2.636006    2.799508    3.343780    0.075296   -0.234009    0.169246
   10.500000    2.698969    3.189532    3.079787   -0.089903   -0.289721    0.109525
   10.600000    2.458982    2.658063    2.559865    0.054752   -0.085712    0.047011
   10.700000    2.752329    2.972841    2.644062    0.114093    0.025345    0.082600
   10.800000    2.891848    2.624817    2.629562   -0.210599   -0.109641   -0.053105
   10.900000    2.876158    2.841795    2.696704   -0.061570    0.123343   -0.128508
   11.000000    2.481206    2.494706    2.549663    0.020596   -0.101083   -0.005551
   11.100000    2.630836    2.658893    2.505681    0.117624   -0.169397    0.014865
   11.200000    2.740203    2.809892    2.638861    0.135796   -0.323875   -0.133884
   11.300000    2.575754    2.536868    2.397259    0.252077   -0.206369   -0.155061
   11.400000    2.736384    2.762749    2.698178    0.405070   -0.180650    0.036704
   11.500000    2.819315    2.456558    2.519778    0.212035   -0.251498   -0.053960
   11.600000    2.486308    2.094896    2.433444    0.156718   -0.006353    0.192212
   11.700000    2.628309    2.350354    2.612934    0.299253   -0.149139    0.138587
   11.800000    2.451118    2.261240    2.383137    0.303039   -0.122040    0.122999
   11.900000    2.411885    2.026613    2.337448    0.381811   -0.061374    0.108912
   12.000000    2.601203    2.183229    2.351274    0.267429    0.005700    0.075568
   12.100000    2.639291    2.297260    2.228581    0.164840    0.001548    0.068452
   12.200000    2.566674    2.101916    1.975664    0.262739   -0.064549   -0.016663
   12.300000    2.413308    2.009309    2.036312    0.281289    0.066421    0.005198
   12.400000    2.528566    2.082460    2.063894    0.156996    0.048234    0.028818
   12.500000    2.529292    2.097229    2.177811    0.301899    0.038825   -0.076699
   12.600000    2.659902    2.198914    2.343787    0.217552    0.103829    0.072882
   12.700000    2.446880    2.036407    2.194579    0.132168    0.119827   -0.015375
   12.800000    2.549577    2.153277    2.125005    0.269426    0.020269    0.100075
   12.900000    2.067953    2.008424    1.920707    0.076536    0.137726    0.179716
   13.000000    2.311239    1.987188    2.011848    0.087394    0.114771    0.166387
   13.100000    2.256739    2.000684    2.007005    0.143261    0.198426    0.291048
   13.200000    2.138665    2.080283    1.847180    0.073864    0.249533    0.246052
   13.300000    2.268511    2.095891    2.006197    0.026956    0.217101    0.130039
   13.400000    2.473640    2.179176    2.010472   -0.000055    0.174958    0.081554
   13.500000    2.193502    2.136347    1.962442    0.084445    0.159671    0.179571
   13.600000    2.353752    2.224744    1.969426    0.171750    0.177253    0.145221
   13.700000    2.290432    2.106270    1.817672    0.063629    0.145953    0.141692
   13.800000    2.136096    2.151833    1.833110    0.009495    0.122054    0.043040
   13.900000    2.308605    2.175103    1.746107   -0.076193    0.124762    0.035421
   14.000000    1.969597    1.708689    1.588588    0.036810    0.122948   -0.012272
   14.100000    2.144685    1.935165    1.819256    0.036873    0.123505    0.058964
   14.500000    2.237323    1.869602    1.841594    0.170980    0.175331    0.132855
   15.000000    1.974503    1.815116    1.826591    0.059410   -0.035550    0.123403
   15.500000    1.675607    1.566193    1.540648   -0.087720    0.045404   -0.053995
   16.000000    1.651817    1.515566    1.533000   -0.161928   -0.033025   -0.147884
   16.500000    1.495927    1.417061    1.594064   -0.087347   -0.035925   -0.170989
   17.000000    1.452338    1.423531    1.672450   -0.173095   -0.074516   -0.135805
   17.500000    1.512533    1.666366    1.795315   -0.173522   -0.118663   -0.149499
   18.000000    1.366862    1.643897    1.628070   -0.248576   -0.141812   -0.107201
   18.500000    1.358363    1.632991    1.687955   -0.241669   -0.079624   -0.112064
   19.000000    1.319171    1.490545    1.656157   -0.213425   -0.031113   -0.125178
   19.500000    1.146528    1.431383    1.519444   -0.132409   -0.020570   -0.145451
   20.000000    1.185327    1.435970    1.487055   -0.196337   -0.040858   -0.089060
   20.500000    1.087339    1.360611    1.400636   -0.133915   -0.110732   -0.079340
   21.000000    1.009526    1.241708    1.218624   -0.119626    0.000217   -0.036514
   21.500000    0.900862    1.099704    1.129049   -0.086752    0.018651   -0.038702
   22.000000    0.866714    1.013565    0.986456   -0.073737   -0.082599   -0.054741
   22.500000    0.796389    0.924071    0.998175   -0.074036   -0.034557   -0.041554
   23.000000    0.692335    0.747857    0.734818   -0.044129   -0.040854    0.001775
```

Every transition under 30 eV was moved up by the 0.816 eV that brings the gap to HSE06's, with its dipole kept, and ε₁ was found again. That takes the mean static permittivity from 3.85 to 3.60, with principal values from 3.46 to 3.69.

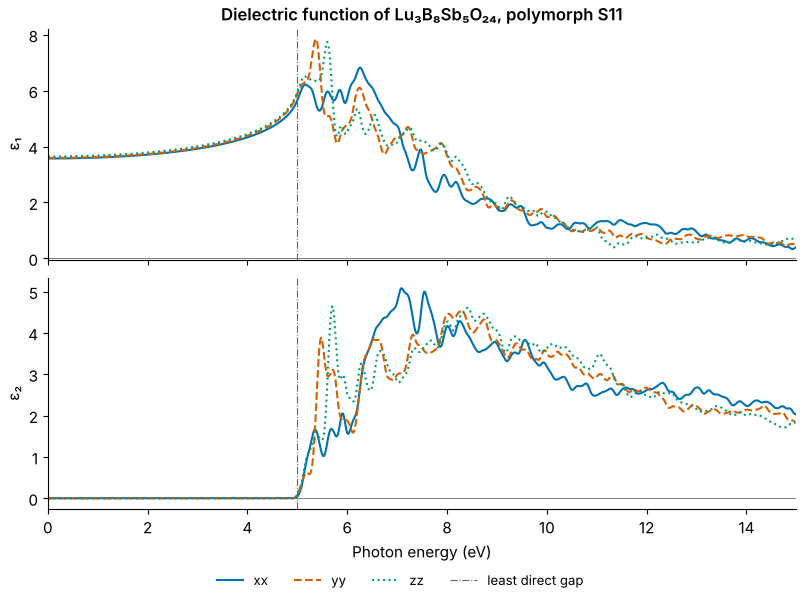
The real (top) and imaginary (bottom) diagonal parts of the dielectric tensor from independent transitions in r²SCAN+rVV10, moved up by 0.82 eV to HSE06's gap, smoothed by 0.05 eV.

The table gives the tensor that results, in the axes above, each value as a mean over 0.02 eV. The complex index is n + ik = √ε, the absorption coefficient is α = 4πk/λ, and the reflectance face on is |(√ε − 1)/(√ε + 1)|². In the table n, k and α are those of the mean of the tensor's diagonal, and R is the mean over its three principal polarisations.

| Energy (eV) | ε₁ xx | ε₁ yy | ε₁ zz | ε₁ xy | ε₁ xz | ε₁ yz | ε₂ xx | ε₂ yy | ε₂ zz | ε₂ xy | ε₂ xz | ε₂ yz | n | k | α (1/µm) | R (%) |
| --- | --- | --- | --- | --- | --- | --- | --- | --- | --- | --- | --- | --- | --- | --- | --- | --- |
| 0.0 | 3.57 | 3.59 | 3.64 | -0.11 | -0.05 | -0.03 | 0.00 | 0.00 | 0.00 | 0.00 | 0.00 | 0.00 | 1.898 | 0.000 | 0.00 | 9.6 |
| 0.5 | 3.58 | 3.60 | 3.65 | -0.11 | -0.05 | -0.03 | 0.00 | 0.00 | 0.00 | 0.00 | 0.00 | 0.00 | 1.900 | 0.000 | 0.00 | 9.6 |
| 1.0 | 3.61 | 3.62 | 3.68 | -0.11 | -0.05 | -0.03 | 0.00 | 0.00 | 0.00 | 0.00 | 0.00 | 0.00 | 1.907 | 0.000 | 0.00 | 9.7 |
| 1.5 | 3.65 | 3.67 | 3.72 | -0.11 | -0.05 | -0.03 | 0.00 | 0.00 | 0.00 | 0.00 | 0.00 | 0.00 | 1.918 | 0.000 | 0.00 | 9.9 |
| 2.0 | 3.71 | 3.73 | 3.79 | -0.12 | -0.06 | -0.03 | 0.00 | 0.00 | 0.00 | 0.00 | 0.00 | 0.00 | 1.935 | 0.000 | 0.00 | 10.1 |
| 2.5 | 3.80 | 3.82 | 3.88 | -0.12 | -0.06 | -0.03 | 0.00 | 0.00 | 0.00 | 0.00 | 0.00 | 0.00 | 1.958 | 0.000 | 0.00 | 10.5 |
| 3.0 | 3.92 | 3.95 | 4.01 | -0.13 | -0.06 | -0.02 | 0.00 | 0.00 | 0.00 | 0.00 | 0.00 | 0.00 | 1.990 | 0.000 | 0.00 | 11.0 |
| 3.5 | 4.09 | 4.13 | 4.19 | -0.14 | -0.06 | -0.02 | 0.00 | 0.00 | 0.00 | 0.00 | 0.00 | 0.00 | 2.033 | 0.000 | 0.00 | 11.6 |
| 4.0 | 4.33 | 4.38 | 4.44 | -0.17 | -0.06 | -0.01 | 0.00 | 0.00 | 0.00 | 0.00 | 0.00 | 0.00 | 2.094 | 0.000 | 0.00 | 12.5 |
| 4.1 | 4.39 | 4.45 | 4.51 | -0.18 | -0.06 | -0.01 | 0.00 | 0.00 | 0.00 | 0.00 | 0.00 | 0.00 | 2.110 | 0.000 | 0.00 | 12.7 |
| 4.2 | 4.46 | 4.52 | 4.59 | -0.18 | -0.06 | -0.01 | 0.00 | 0.00 | 0.00 | 0.00 | 0.00 | 0.00 | 2.127 | 0.000 | 0.00 | 13.0 |
| 4.3 | 4.53 | 4.61 | 4.67 | -0.19 | -0.06 | 0.00 | 0.00 | 0.00 | 0.00 | 0.00 | 0.00 | 0.00 | 2.145 | 0.000 | 0.00 | 13.3 |
| 4.4 | 4.62 | 4.70 | 4.76 | -0.20 | -0.06 | 0.00 | 0.00 | 0.00 | 0.00 | 0.00 | 0.00 | 0.00 | 2.166 | 0.000 | 0.00 | 13.6 |
| 4.5 | 4.71 | 4.80 | 4.87 | -0.22 | -0.06 | 0.00 | 0.00 | 0.00 | 0.00 | 0.00 | 0.00 | 0.00 | 2.189 | 0.000 | 0.00 | 13.9 |
| 4.6 | 4.82 | 4.93 | 4.99 | -0.24 | -0.05 | 0.01 | 0.00 | 0.00 | 0.00 | 0.00 | 0.00 | 0.00 | 2.216 | 0.000 | 0.00 | 14.3 |
| 4.7 | 4.95 | 5.07 | 5.13 | -0.26 | -0.05 | 0.02 | 0.00 | 0.00 | 0.00 | 0.00 | 0.00 | 0.00 | 2.247 | 0.000 | 0.00 | 14.7 |
| 4.8 | 5.10 | 5.25 | 5.31 | -0.29 | -0.05 | 0.02 | 0.00 | 0.00 | 0.00 | 0.00 | 0.00 | 0.00 | 2.285 | 0.000 | 0.00 | 15.3 |
| 4.9 | 5.30 | 5.49 | 5.55 | -0.34 | -0.04 | 0.04 | 0.00 | 0.00 | 0.00 | 0.00 | 0.00 | 0.00 | 2.334 | 0.000 | 0.00 | 16.0 |
| 5.0 | 5.63 | 5.89 | 5.93 | -0.46 | -0.03 | 0.08 | 0.01 | 0.02 | 0.01 | -0.01 | 0.00 | 0.01 | 2.412 | 0.002 | 0.13 | 17.1 |
| 5.1 | 6.15 | 6.24 | 6.49 | -0.58 | 0.08 | 0.04 | 0.29 | 0.43 | 0.39 | -0.21 | -0.02 | 0.12 | 2.510 | 0.074 | 3.83 | 18.5 |
| 5.2 | 6.16 | 6.22 | 6.39 | -0.42 | 0.09 | -0.08 | 1.17 | 0.84 | 1.31 | -0.53 | 0.22 | 0.07 | 2.511 | 0.221 | 11.63 | 18.9 |
| 5.3 | 6.29 | 7.28 | 6.65 | -0.54 | -0.27 | 0.03 | 1.50 | 0.52 | 1.30 | -0.48 | 0.35 | -0.04 | 2.605 | 0.212 | 11.41 | 20.1 |
| 5.4 | 5.18 | 8.36 | 6.36 | -0.27 | -0.19 | -0.12 | 1.57 | 2.99 | 1.42 | -0.64 | 0.08 | -0.15 | 2.603 | 0.383 | 20.96 | 20.4 |
| 5.5 | 5.18 | 4.93 | 6.38 | 0.29 | -0.40 | 0.37 | 0.83 | 4.12 | 1.18 | -0.78 | 0.07 | -0.19 | 2.384 | 0.428 | 23.89 | 19.1 |
| 5.6 | 6.30 | 5.17 | 8.54 | 0.29 | -0.37 | 0.59 | 1.26 | 2.61 | 2.30 | -0.40 | -0.11 | 0.03 | 2.612 | 0.393 | 22.32 | 20.9 |
| 5.7 | 5.63 | 5.07 | 5.80 | 0.23 | -0.56 | 0.01 | 1.65 | 3.16 | 5.14 | -0.15 | -0.28 | 0.35 | 2.441 | 0.679 | 39.25 | 20.8 |
| 5.8 | 5.76 | 3.65 | 3.94 | -0.04 | -0.32 | 0.01 | 1.16 | 2.26 | 2.81 | -0.26 | -0.32 | 0.20 | 2.163 | 0.480 | 28.21 | 16.0 |
| 5.9 | 6.07 | 4.88 | 5.53 | -0.10 | -0.07 | 0.26 | 2.75 | 2.04 | 3.41 | -0.51 | -1.02 | 0.19 | 2.411 | 0.566 | 33.86 | 19.4 |
| 6.0 | 5.89 | 5.02 | 4.78 | 0.31 | 0.53 | 0.11 | 1.29 | 1.77 | 1.92 | -0.48 | -0.39 | 0.48 | 2.314 | 0.359 | 21.80 | 17.0 |
| 6.1 | 6.42 | 4.98 | 4.69 | 0.37 | 0.51 | -0.03 | 2.03 | 1.42 | 2.46 | -0.11 | 0.01 | 0.29 | 2.354 | 0.419 | 25.88 | 17.6 |
| 6.2 | 6.78 | 6.23 | 5.89 | 0.26 | 0.23 | 0.06 | 1.94 | 2.17 | 2.62 | -0.11 | 0.35 | 0.30 | 2.548 | 0.440 | 27.66 | 20.3 |
| 6.3 | 6.84 | 6.27 | 4.66 | 0.70 | 0.10 | -0.40 | 3.37 | 3.19 | 3.46 | -0.13 | -0.37 | 0.33 | 2.523 | 0.662 | 42.29 | 21.6 |
| 6.4 | 6.33 | 5.27 | 4.46 | 0.39 | 0.36 | 0.26 | 3.72 | 3.33 | 2.73 | -0.11 | 0.18 | -0.21 | 2.410 | 0.676 | 43.85 | 20.1 |
| 6.5 | 6.18 | 5.02 | 5.10 | 0.70 | 0.92 | 0.43 | 3.79 | 4.09 | 2.54 | 0.43 | 0.19 | 0.46 | 2.437 | 0.712 | 46.91 | 20.7 |
| 6.6 | 5.63 | 4.60 | 5.14 | 0.13 | 0.56 | 0.22 | 4.25 | 3.78 | 3.74 | 0.89 | 1.00 | 0.86 | 2.406 | 0.815 | 54.51 | 21.3 |
| 6.7 | 5.48 | 3.82 | 4.42 | -0.11 | 0.19 | -0.52 | 4.31 | 3.60 | 3.43 | 0.84 | 1.27 | 0.67 | 2.292 | 0.825 | 56.00 | 20.4 |
| 6.8 | 5.29 | 4.06 | 3.85 | -0.37 | -1.01 | -0.21 | 4.14 | 2.65 | 3.06 | 0.26 | 0.94 | 0.12 | 2.224 | 0.738 | 50.89 | 19.1 |
| 6.9 | 4.85 | 3.94 | 4.03 | -0.43 | -0.40 | -0.10 | 4.66 | 2.78 | 3.19 | 0.14 | 0.28 | 0.52 | 2.216 | 0.800 | 55.92 | 19.3 |
| 7.0 | 4.72 | 4.20 | 3.99 | -0.28 | -0.53 | -0.30 | 4.44 | 2.92 | 2.64 | 0.45 | 0.22 | 0.55 | 2.208 | 0.755 | 53.56 | 18.8 |
| 7.1 | 3.67 | 4.26 | 4.39 | -0.72 | -0.70 | -0.36 | 5.52 | 3.00 | 3.12 | 0.16 | 0.74 | 0.52 | 2.208 | 0.878 | 63.19 | 20.9 |
| 7.2 | 3.53 | 4.72 | 4.48 | -0.58 | -0.71 | -0.46 | 4.99 | 3.24 | 3.00 | -0.34 | -0.10 | 0.58 | 2.224 | 0.841 | 61.39 | 20.4 |
| 7.3 | 3.04 | 4.45 | 4.71 | -0.45 | -0.69 | -0.46 | 4.50 | 4.30 | 3.73 | 0.18 | 0.49 | 0.62 | 2.224 | 0.939 | 69.48 | 21.8 |
| 7.4 | 3.51 | 3.96 | 4.17 | -0.53 | -1.19 | -0.77 | 3.87 | 3.57 | 3.59 | -0.27 | 0.16 | 0.48 | 2.147 | 0.856 | 64.17 | 20.1 |
| 7.5 | 4.46 | 3.69 | 4.31 | -0.26 | -0.94 | -1.00 | 4.95 | 3.67 | 3.51 | 0.06 | -0.42 | 0.52 | 2.230 | 0.906 | 68.90 | 21.2 |
| 7.6 | 2.63 | 3.81 | 4.04 | -0.41 | -0.86 | -1.24 | 4.31 | 3.45 | 3.57 | -0.02 | -0.67 | -0.02 | 2.078 | 0.908 | 69.97 | 20.0 |
| 7.7 | 2.44 | 3.91 | 3.84 | -0.82 | -0.39 | -1.08 | 4.37 | 3.45 | 3.83 | -0.22 | -0.56 | -0.05 | 2.068 | 0.939 | 73.28 | 20.4 |
| 7.8 | 2.10 | 3.83 | 3.77 | -0.52 | -0.06 | -0.97 | 3.84 | 3.52 | 3.46 | -0.56 | -0.47 | -0.55 | 2.009 | 0.898 | 70.98 | 18.7 |
| 7.9 | 2.98 | 4.24 | 4.25 | -0.37 | -0.53 | -0.54 | 3.52 | 4.08 | 3.91 | -0.58 | -0.35 | -0.33 | 2.150 | 0.893 | 71.49 | 19.7 |
| 8.0 | 2.76 | 3.64 | 3.73 | -0.35 | -0.34 | -0.62 | 4.34 | 4.65 | 4.43 | -0.57 | -0.62 | -0.32 | 2.119 | 1.055 | 85.57 | 21.8 |
| 8.1 | 2.35 | 3.08 | 3.22 | -0.15 | -0.15 | -0.72 | 4.07 | 4.78 | 4.20 | -0.42 | -0.59 | -0.48 | 2.012 | 1.080 | 88.67 | 21.3 |
| 8.2 | 2.94 | 3.18 | 3.85 | -0.23 | -0.27 | -0.67 | 4.42 | 4.68 | 4.73 | -0.78 | -0.79 | -0.57 | 2.122 | 1.087 | 90.33 | 22.1 |
| 8.3 | 2.32 | 2.99 | 3.61 | 0.04 | -0.10 | -0.71 | 4.16 | 4.40 | 4.29 | -0.48 | -0.64 | -0.51 | 2.023 | 1.058 | 89.00 | 21.1 |
| 8.4 | 2.25 | 2.38 | 3.22 | 0.01 | 0.09 | -0.62 | 3.75 | 4.08 | 4.41 | -0.59 | -0.40 | -0.83 | 1.932 | 1.056 | 89.91 | 20.3 |
| 8.5 | 1.92 | 2.32 | 2.43 | 0.01 | 0.11 | -0.25 | 3.68 | 3.84 | 4.19 | -0.52 | -0.36 | -0.74 | 1.833 | 1.066 | 91.80 | 19.8 |
| 8.6 | 1.99 | 2.67 | 2.81 | 0.17 | 0.06 | -0.21 | 3.54 | 4.11 | 4.32 | -0.47 | -0.23 | -0.83 | 1.896 | 1.052 | 91.71 | 20.0 |
| 8.7 | 2.21 | 2.46 | 2.71 | -0.09 | 0.18 | -0.07 | 3.64 | 4.27 | 4.35 | -0.43 | -0.28 | -0.54 | 1.901 | 1.075 | 94.77 | 20.4 |
| 8.8 | 2.26 | 1.77 | 2.15 | -0.04 | 0.04 | -0.01 | 3.68 | 4.42 | 4.30 | -0.57 | -0.36 | -0.78 | 1.827 | 1.130 | 100.81 | 20.9 |
| 8.9 | 2.19 | 2.16 | 1.96 | 0.08 | 0.10 | 0.18 | 3.73 | 3.71 | 4.20 | -0.47 | -0.19 | -0.71 | 1.806 | 1.075 | 96.93 | 19.9 |
| 9.0 | 1.83 | 1.96 | 2.20 | 0.16 | -0.04 | 0.16 | 3.91 | 3.94 | 4.22 | -0.70 | -0.12 | -0.64 | 1.801 | 1.117 | 101.89 | 20.6 |
| 9.1 | 1.88 | 1.88 | 1.79 | 0.44 | 0.01 | 0.24 | 3.58 | 3.71 | 3.68 | -0.49 | -0.29 | -0.26 | 1.725 | 1.061 | 97.82 | 19.5 |
| 9.2 | 1.89 | 1.93 | 2.27 | 0.37 | 0.00 | -0.05 | 3.19 | 3.30 | 3.39 | -0.40 | -0.23 | -0.29 | 1.717 | 0.960 | 89.47 | 17.4 |
| 9.3 | 1.93 | 2.10 | 2.07 | 0.33 | 0.06 | 0.21 | 3.48 | 3.58 | 3.92 | -0.33 | -0.30 | -0.43 | 1.763 | 1.037 | 97.79 | 19.1 |
| 9.4 | 1.71 | 1.87 | 1.94 | 0.38 | 0.17 | 0.14 | 3.59 | 3.97 | 4.02 | -0.17 | -0.22 | -0.27 | 1.748 | 1.103 | 105.12 | 20.4 |
| 9.5 | 2.07 | 1.82 | 1.94 | 0.21 | -0.08 | 0.20 | 3.91 | 3.66 | 3.88 | 0.05 | -0.45 | -0.16 | 1.764 | 1.081 | 104.13 | 19.9 |
| 9.6 | 1.35 | 1.68 | 1.75 | 0.11 | 0.12 | -0.15 | 3.72 | 3.65 | 3.79 | -0.33 | -0.34 | -0.25 | 1.680 | 1.107 | 107.75 | 20.1 |
| 9.7 | 1.11 | 1.53 | 1.70 | 0.43 | 0.11 | 0.20 | 3.44 | 3.36 | 3.65 | -0.13 | -0.29 | -0.27 | 1.616 | 1.078 | 106.00 | 19.5 |
| 9.8 | 1.14 | 1.47 | 1.43 | 0.46 | 0.12 | -0.11 | 3.45 | 3.61 | 3.96 | -0.04 | -0.25 | -0.23 | 1.621 | 1.133 | 112.55 | 20.6 |
| 9.9 | 1.46 | 2.00 | 1.79 | 0.26 | 0.08 | 0.05 | 3.37 | 3.57 | 3.55 | 0.12 | -0.33 | -0.19 | 1.683 | 1.040 | 104.31 | 18.7 |
| 10.0 | 1.08 | 1.39 | 1.72 | 0.00 | 0.25 | -0.09 | 3.08 | 3.40 | 3.52 | -0.01 | -0.25 | -0.16 | 1.583 | 1.053 | 106.74 | 18.7 |
| 10.1 | 1.04 | 1.55 | 1.39 | 0.09 | 0.23 | 0.08 | 3.04 | 3.49 | 3.79 | -0.11 | -0.32 | -0.29 | 1.584 | 1.086 | 111.18 | 19.3 |
| 10.2 | 1.32 | 1.62 | 1.61 | 0.11 | 0.26 | 0.11 | 2.95 | 3.87 | 3.88 | -0.02 | 0.06 | -0.40 | 1.642 | 1.087 | 112.36 | 19.5 |
| 10.3 | 1.32 | 1.49 | 1.37 | -0.08 | -0.01 | 0.17 | 2.97 | 3.28 | 3.42 | -0.13 | -0.21 | -0.29 | 1.566 | 1.029 | 107.45 | 18.0 |
| 10.4 | 0.97 | 1.09 | 1.04 | 0.08 | 0.31 | 0.06 | 2.81 | 3.37 | 3.44 | -0.28 | -0.22 | -0.09 | 1.484 | 1.080 | 113.83 | 19.1 |
| 10.5 | 1.13 | 0.85 | 1.03 | 0.24 | 0.27 | 0.15 | 2.42 | 3.15 | 3.30 | -0.11 | -0.17 | -0.17 | 1.436 | 1.029 | 109.48 | 17.9 |
| 10.6 | 1.21 | 1.12 | 1.03 | 0.20 | 0.14 | -0.06 | 2.83 | 3.20 | 3.47 | -0.22 | -0.05 | -0.27 | 1.496 | 1.058 | 113.65 | 18.6 |
| 10.7 | 1.23 | 0.80 | 0.75 | 0.18 | 0.20 | 0.26 | 2.77 | 3.12 | 3.33 | -0.11 | -0.10 | -0.21 | 1.437 | 1.068 | 115.87 | 19.0 |
| 10.8 | 1.22 | 1.11 | 1.05 | 0.30 | 0.25 | 0.11 | 3.05 | 3.20 | 3.38 | -0.08 | 0.05 | -0.15 | 1.504 | 1.067 | 116.76 | 18.9 |
| 10.9 | 1.15 | 0.92 | 1.11 | 0.23 | 0.10 | 0.11 | 2.51 | 2.98 | 3.08 | -0.22 | -0.11 | -0.17 | 1.433 | 0.996 | 110.02 | 17.1 |
| 11.0 | 1.25 | 1.05 | 1.11 | 0.36 | 0.31 | 0.28 | 2.48 | 2.94 | 3.38 | -0.07 | -0.14 | -0.15 | 1.464 | 1.002 | 111.71 | 17.5 |
| 11.1 | 1.30 | 0.87 | 0.63 | 0.26 | 0.22 | 0.06 | 2.59 | 3.10 | 3.53 | 0.01 | 0.04 | -0.16 | 1.440 | 1.067 | 120.05 | 18.9 |
| 11.2 | 1.34 | 0.93 | 0.71 | 0.28 | 0.27 | 0.13 | 2.64 | 2.82 | 3.23 | 0.05 | 0.12 | -0.28 | 1.424 | 1.017 | 115.45 | 17.8 |
| 11.3 | 1.22 | 1.01 | 0.41 | 0.08 | 0.06 | 0.20 | 2.80 | 3.26 | 3.22 | -0.02 | 0.12 | -0.29 | 1.431 | 1.081 | 123.76 | 19.2 |
| 11.4 | 1.31 | 0.74 | 0.49 | 0.34 | 0.09 | 0.34 | 2.31 | 2.55 | 2.51 | -0.03 | 0.03 | -0.16 | 1.312 | 0.937 | 108.24 | 16.3 |
| 11.5 | 1.38 | 0.88 | 0.42 | 0.26 | 0.05 | 0.20 | 2.69 | 2.85 | 2.76 | 0.11 | 0.09 | 0.01 | 1.378 | 1.003 | 116.96 | 17.7 |
| 11.6 | 1.32 | 0.74 | 0.50 | 0.17 | 0.07 | 0.14 | 2.76 | 2.56 | 2.56 | -0.17 | -0.05 | -0.12 | 1.344 | 0.976 | 114.76 | 16.9 |
| 11.7 | 1.42 | 1.05 | 0.92 | 0.25 | 0.01 | 0.15 | 2.62 | 2.62 | 2.43 | 0.01 | -0.05 | 0.09 | 1.401 | 0.912 | 108.10 | 15.3 |
| 11.8 | 1.20 | 0.77 | 0.83 | 0.33 | 0.11 | -0.05 | 2.36 | 2.50 | 2.46 | 0.04 | -0.03 | -0.07 | 1.332 | 0.916 | 109.55 | 15.4 |
| 11.9 | 1.28 | 0.87 | 0.63 | 0.31 | 0.03 | 0.08 | 2.56 | 2.68 | 2.63 | 0.11 | -0.01 | -0.23 | 1.362 | 0.964 | 116.23 | 16.5 |
| 12.0 | 1.34 | 0.77 | 0.81 | 0.30 | 0.07 | -0.06 | 2.62 | 2.79 | 2.55 | 0.13 | -0.15 | -0.25 | 1.379 | 0.963 | 117.17 | 16.4 |
| 12.1 | 1.18 | 0.69 | 0.76 | 0.31 | 0.15 | 0.14 | 2.63 | 2.59 | 2.44 | 0.21 | -0.16 | -0.20 | 1.337 | 0.955 | 117.11 | 16.3 |
| 12.2 | 1.19 | 0.71 | 0.94 | 0.29 | 0.24 | 0.17 | 2.69 | 2.62 | 2.56 | 0.31 | 0.05 | -0.20 | 1.367 | 0.960 | 118.74 | 16.4 |
| 12.3 | 1.12 | 0.62 | 0.69 | 0.09 | 0.26 | 0.26 | 2.73 | 2.39 | 2.51 | 0.22 | -0.02 | -0.24 | 1.319 | 0.963 | 120.08 | 16.6 |
| 12.4 | 0.75 | 0.41 | 0.66 | 0.14 | 0.23 | 0.25 | 2.65 | 2.20 | 2.52 | 0.16 | 0.19 | 0.02 | 1.252 | 0.982 | 123.38 | 17.3 |
| 12.5 | 0.98 | 0.77 | 0.64 | 0.25 | 0.08 | 0.18 | 2.56 | 2.25 | 2.58 | 0.26 | 0.16 | -0.15 | 1.301 | 0.946 | 119.91 | 16.1 |
| 12.6 | 0.86 | 0.75 | 0.52 | 0.17 | -0.04 | 0.18 | 2.42 | 2.20 | 2.38 | 0.29 | 0.16 | -0.09 | 1.254 | 0.929 | 118.68 | 15.7 |
| 12.7 | 1.02 | 0.59 | 0.55 | 0.05 | 0.12 | 0.32 | 2.37 | 2.08 | 2.34 | 0.41 | 0.08 | -0.08 | 1.244 | 0.909 | 116.98 | 15.3 |
| 12.8 | 1.02 | 0.85 | 0.64 | -0.10 | 0.02 | 0.23 | 2.62 | 2.12 | 2.26 | 0.31 | 0.08 | 0.00 | 1.287 | 0.906 | 117.55 | 15.0 |
| 12.9 | 1.20 | 0.91 | 0.61 | 0.03 | 0.00 | 0.24 | 2.55 | 2.28 | 2.20 | 0.16 | 0.11 | -0.03 | 1.308 | 0.896 | 117.21 | 14.9 |
| 13.0 | 0.91 | 0.63 | 0.43 | 0.00 | 0.04 | 0.25 | 2.62 | 2.22 | 2.14 | 0.28 | -0.04 | -0.07 | 1.240 | 0.938 | 123.57 | 16.1 |
| 13.1 | 0.59 | 0.53 | 0.59 | -0.06 | 0.07 | 0.31 | 2.54 | 2.13 | 2.10 | 0.27 | 0.04 | 0.04 | 1.204 | 0.938 | 124.57 | 16.2 |
| 13.2 | 0.91 | 0.86 | 0.71 | -0.11 | -0.02 | 0.20 | 2.65 | 2.10 | 2.15 | 0.22 | 0.10 | 0.08 | 1.279 | 0.899 | 120.33 | 14.8 |
| 13.3 | 0.65 | 0.81 | 0.75 | 0.00 | 0.02 | 0.25 | 2.53 | 2.07 | 2.13 | 0.23 | -0.05 | 0.03 | 1.245 | 0.900 | 121.29 | 14.9 |
| 13.4 | 0.79 | 0.72 | 0.70 | -0.15 | 0.15 | 0.24 | 2.54 | 2.17 | 2.28 | 0.22 | 0.09 | 0.10 | 1.260 | 0.924 | 125.43 | 15.6 |
| 13.5 | 0.68 | 0.83 | 0.67 | -0.17 | 0.02 | 0.15 | 2.46 | 2.03 | 2.26 | 0.15 | 0.02 | 0.15 | 1.243 | 0.904 | 123.74 | 15.0 |
| 13.6 | 0.67 | 0.88 | 0.59 | -0.12 | 0.19 | 0.20 | 2.44 | 2.04 | 2.10 | 0.25 | 0.07 | 0.01 | 1.229 | 0.893 | 123.05 | 14.8 |
| 13.7 | 0.53 | 0.80 | 0.55 | -0.20 | 0.16 | 0.17 | 2.19 | 2.10 | 2.02 | 0.10 | 0.18 | 0.14 | 1.187 | 0.885 | 122.93 | 15.0 |
| 13.8 | 0.72 | 0.72 | 0.67 | -0.17 | 0.12 | 0.12 | 2.26 | 2.04 | 2.04 | 0.13 | 0.18 | 0.15 | 1.210 | 0.873 | 122.08 | 14.4 |
| 13.9 | 0.54 | 0.76 | 0.53 | -0.17 | 0.01 | 0.23 | 2.35 | 2.09 | 2.12 | 0.15 | 0.32 | 0.15 | 1.198 | 0.911 | 128.34 | 15.5 |
| 14.0 | 0.57 | 0.73 | 0.53 | -0.13 | -0.11 | 0.17 | 2.21 | 2.19 | 1.93 | 0.06 | 0.28 | 0.26 | 1.185 | 0.891 | 126.42 | 14.9 |
| 14.1 | 0.74 | 0.80 | 0.59 | -0.20 | -0.15 | 0.01 | 2.32 | 2.09 | 2.09 | 0.06 | 0.15 | 0.20 | 1.222 | 0.885 | 126.49 | 14.6 |
| 14.2 | 0.70 | 0.78 | 0.58 | -0.14 | -0.05 | 0.04 | 2.37 | 2.11 | 2.00 | 0.01 | 0.09 | 0.16 | 1.215 | 0.890 | 128.04 | 14.7 |
| 14.3 | 0.55 | 0.74 | 0.51 | -0.06 | -0.02 | 0.05 | 2.25 | 2.15 | 2.02 | 0.08 | 0.16 | 0.17 | 1.188 | 0.901 | 130.55 | 15.1 |
| 14.4 | 0.49 | 0.44 | 0.47 | -0.09 | -0.08 | 0.02 | 2.36 | 2.26 | 1.94 | 0.11 | 0.09 | 0.16 | 1.164 | 0.941 | 137.36 | 16.4 |
| 14.5 | 0.45 | 0.56 | 0.46 | -0.17 | -0.12 | -0.02 | 2.32 | 2.10 | 1.90 | 0.06 | 0.16 | 0.16 | 1.152 | 0.915 | 134.54 | 15.7 |
| 14.6 | 0.48 | 0.63 | 0.54 | -0.20 | -0.15 | -0.03 | 2.21 | 2.19 | 1.91 | 0.10 | 0.09 | 0.18 | 1.167 | 0.901 | 133.33 | 15.3 |
| 14.7 | 0.58 | 0.70 | 0.66 | -0.19 | -0.12 | 0.05 | 2.18 | 2.01 | 1.67 | -0.04 | 0.02 | 0.10 | 1.162 | 0.840 | 125.22 | 13.7 |
| 14.8 | 0.39 | 0.32 | 0.68 | -0.06 | -0.08 | -0.01 | 1.99 | 1.81 | 1.61 | 0.02 | -0.03 | 0.14 | 1.078 | 0.836 | 125.37 | 14.1 |
| 14.9 | 0.23 | 0.49 | 0.65 | -0.09 | 0.01 | -0.06 | 2.22 | 1.97 | 1.85 | 0.06 | 0.02 | 0.16 | 1.122 | 0.897 | 135.45 | 15.4 |
| 15.0 | 0.39 | 0.56 | 0.66 | -0.11 | -0.06 | -0.04 | 2.08 | 1.88 | 1.91 | 0.09 | 0.13 | 0.12 | 1.133 | 0.864 | 131.34 | 14.4 |
| 15.5 | 0.53 | 0.58 | 0.73 | -0.19 | -0.10 | -0.04 | 2.12 | 1.83 | 1.83 | 0.14 | 0.13 | 0.12 | 1.149 | 0.839 | 131.82 | 13.7 |
| 16.0 | 0.20 | 0.49 | 0.58 | -0.30 | -0.24 | -0.08 | 2.09 | 1.70 | 1.68 | -0.02 | 0.04 | 0.07 | 1.070 | 0.851 | 138.07 | 14.9 |
| 16.5 | 0.25 | 0.55 | 0.63 | -0.22 | -0.27 | -0.11 | 1.73 | 1.72 | 1.84 | -0.12 | -0.05 | 0.01 | 1.073 | 0.821 | 137.34 | 14.4 |
| 17.0 | 0.28 | 0.43 | 0.56 | -0.16 | -0.19 | -0.03 | 1.66 | 1.63 | 1.57 | -0.15 | -0.20 | -0.04 | 1.026 | 0.791 | 136.33 | 13.7 |
| 17.5 | 0.20 | 0.48 | 0.65 | -0.10 | -0.06 | -0.15 | 1.48 | 1.42 | 1.59 | -0.10 | -0.17 | -0.01 | 1.000 | 0.748 | 132.69 | 12.7 |
| 18.0 | 0.23 | 0.56 | 0.61 | -0.14 | -0.04 | -0.05 | 1.42 | 1.50 | 1.63 | -0.17 | -0.11 | -0.06 | 1.013 | 0.748 | 136.49 | 12.5 |
| 18.5 | 0.25 | 0.52 | 0.55 | -0.13 | 0.00 | -0.07 | 1.32 | 1.52 | 1.71 | -0.16 | -0.12 | -0.06 | 1.005 | 0.755 | 141.62 | 12.8 |
| 19.0 | 0.24 | 0.46 | 0.37 | -0.03 | -0.04 | 0.02 | 1.40 | 1.45 | 1.67 | -0.19 | -0.15 | -0.10 | 0.977 | 0.771 | 148.57 | 13.3 |
| 19.5 | 0.22 | 0.43 | 0.34 | -0.06 | 0.04 | 0.02 | 1.28 | 1.49 | 1.54 | -0.17 | -0.15 | -0.12 | 0.949 | 0.757 | 149.64 | 13.3 |
| 20.0 | 0.15 | 0.33 | 0.27 | 0.02 | 0.03 | -0.01 | 1.15 | 1.52 | 1.51 | -0.15 | -0.11 | -0.06 | 0.913 | 0.764 | 154.81 | 14.0 |
| 20.5 | 0.16 | 0.21 | 0.09 | 0.05 | 0.09 | -0.05 | 1.20 | 1.41 | 1.55 | -0.21 | -0.10 | -0.08 | 0.879 | 0.787 | 163.60 | 15.3 |
| 21.0 | 0.11 | 0.12 | -0.03 | 0.05 | 0.08 | 0.06 | 1.08 | 1.30 | 1.51 | -0.12 | -0.09 | -0.16 | 0.826 | 0.784 | 166.90 | 16.2 |
| 21.5 | 0.08 | 0.03 | -0.02 | 0.12 | 0.08 | 0.04 | 1.11 | 1.24 | 1.27 | -0.12 | -0.10 | -0.02 | 0.785 | 0.766 | 166.82 | 16.7 |
| 22.0 | 0.07 | -0.05 | -0.03 | 0.09 | 0.05 | 0.04 | 0.94 | 1.24 | 1.26 | -0.11 | -0.04 | -0.07 | 0.755 | 0.757 | 168.88 | 17.2 |
| 22.5 | 0.05 | -0.07 | -0.11 | 0.09 | 0.04 | 0.02 | 0.84 | 1.01 | 1.04 | 0.00 | -0.04 | -0.01 | 0.678 | 0.710 | 161.92 | 18.3 |
| 23.0 | 0.07 | -0.04 | -0.06 | 0.09 | 0.05 | -0.02 | 0.85 | 1.00 | 1.01 | -0.03 | -0.01 | -0.05 | 0.688 | 0.693 | 161.60 | 17.4 |
| 23.5 | 0.02 | -0.07 | -0.18 | 0.08 | 0.08 | 0.04 | 0.76 | 0.84 | 0.85 | -0.04 | 0.01 | -0.06 | 0.610 | 0.669 | 159.31 | 19.7 |
| 24.0 | 0.05 | -0.10 | -0.17 | 0.06 | 0.03 | 0.05 | 0.69 | 0.76 | 0.73 | -0.03 | -0.04 | -0.05 | 0.574 | 0.633 | 154.04 | 20.2 |

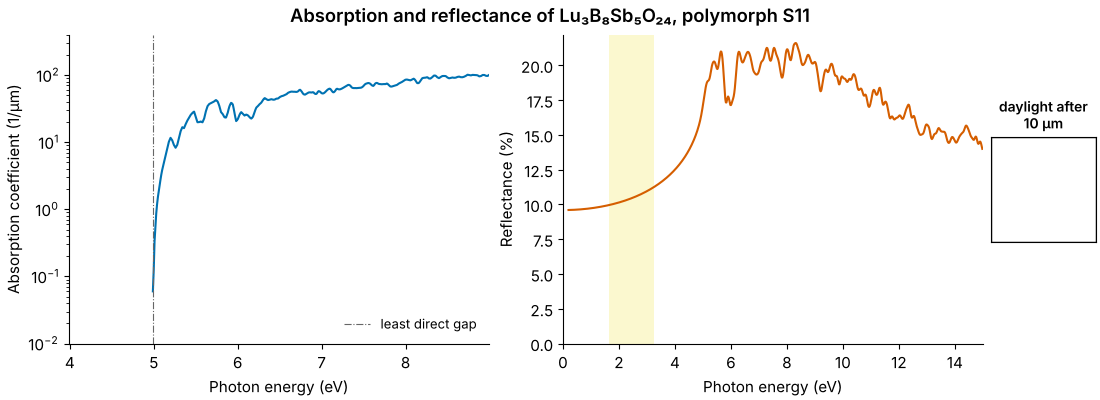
The absorption coefficient of the mean permittivity (left), and the reflectance face on as a mean over polarisations, smoothed by 0.05 eV (middle), moved up by 0.82 eV to HSE06's gap. Yellow marks the visible range. The square is the colour of daylight after 10 µm of the crystal, with no loss to reflection.

Daylight that has passed 10 µm of the crystal has the CIELAB coordinates L* 100, a* 0, b* 0, which is colourless. With no shift it has L* 100, a* 0, b* 0, which is colourless. Daylight and the eye are the CIE's standards, D65 and the observer of 1931.

These are the most prominent peaks of the mean ε₂ between bands below 15 eV, after smoothing by 0.1 eV. The shares are those of the transitions within 0.25 eV of each, by the shells on which they start and end.

| Energy (eV) | ε₂ | Largest shares |
| --- | --- | --- |
| 5.70 | 2.73 | O p → Sb p 34%, O p → O p 14% and Sb s → Sb p 9% |
| 8.30 | 4.33 | O p → Sb p 24%, O p → O p 14% and O p → Lu d 12% |

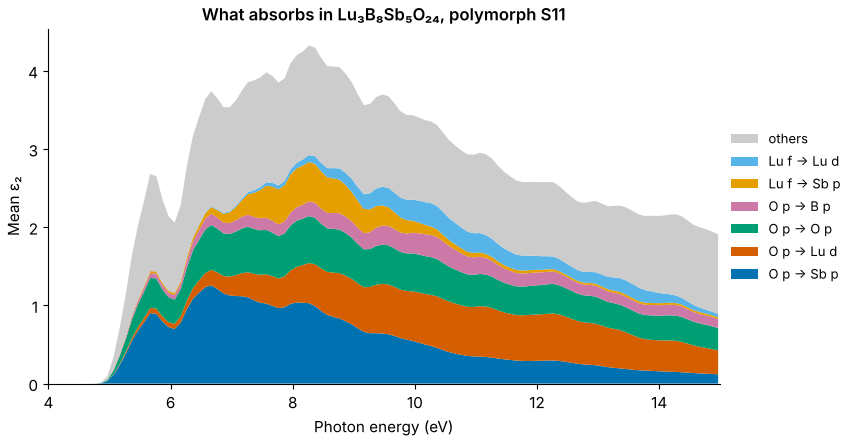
The mean ε₂, moved up by 0.82 eV to HSE06's gap, smoothed by 0.1 eV and split by the shells on which its transitions start and end. The shares are those at the coarser mesh's points, by the states' weights in the atoms' spheres.

#### Energy loss and films

A fast electron loses energy in proportion to −Im(1/ε), which peaks at a plasmon, where ε₁ passes through zero. A peak at which ε₁ stays far from zero comes from transitions between bands, and the main plasmon can lie above the range shown. Local fields, which are left out, move such peaks, and transitions above 30 eV count here only by their static part. The curve is highest near the end of its range, and isn't reliable there, since local fields can damp such a rise strongly and the calculated bands are running out.

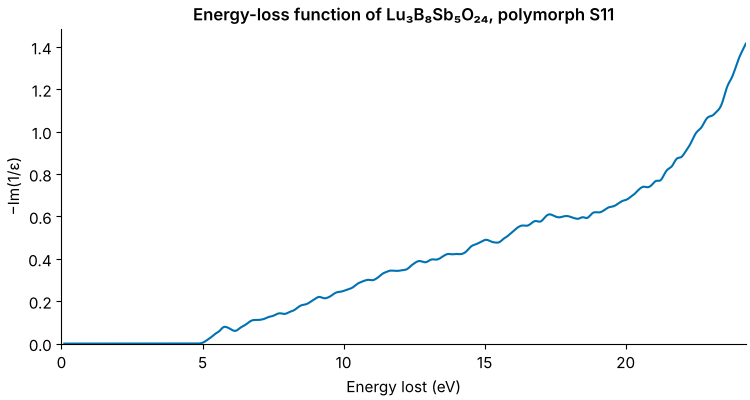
The loss function of the mean permittivity, as fast electrons would see it at small angles, moved up by 0.82 eV to HSE06's gap, smoothed by 0.1 eV.

A free-standing film of thickness d passes the share |(1 − r²) e^(iδ) / (1 − r² e^(2iδ))|² of the light, with r = (√ε − 1)/(√ε + 1) and δ = 2π √ε d/λ. The table gives it in %, for the mean permittivity.

| Wavelength (nm) | 50 nm | 200 nm | 1000 nm |
| --- | --- | --- | --- |
| 193 | 7.8 | 0.0 | 0.0 |
| 248 | 98.4 | 86.9 | 46.5 |
| 355 | 64.0 | 73.0 | 63.4 |
| 405 | 64.2 | 99.5 | 89.6 |
| 486 | 67.6 | 68.4 | 97.6 |
| 589 | 72.8 | 73.7 | 67.9 |
| 656 | 75.9 | 87.8 | 94.2 |
| 1064 | 87.9 | 77.6 | 69.3 |
| 1550 | 93.7 | 67.8 | 68.2 |
| 2500 | 97.4 | 76.1 | 68.0 |

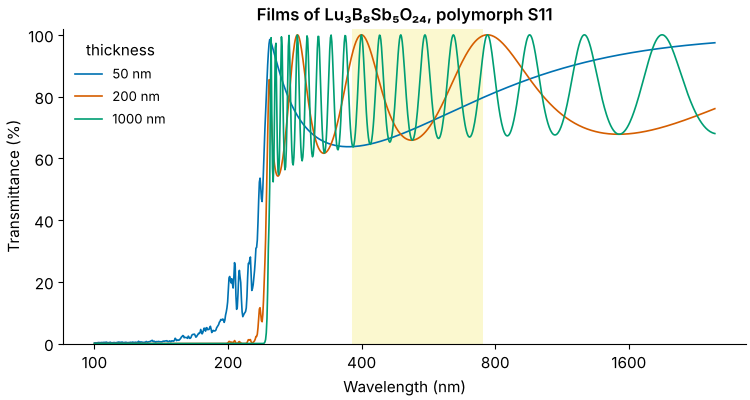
The transmittance of free-standing films of fine grains, with their interference fringes, moved up by 0.82 eV to HSE06's gap. Yellow marks the visible range.

#### Refractive index

Under the gap the principal indices are the roots of the tensor's eigenvalues, and the birefringence is the greatest less the least. The lattice's part, which lowers the index in the infrared, is left out.

| Wavelength (nm) | Least | Middle | Greatest | Mean | Birefringence |
| --- | --- | --- | --- | --- | --- |
| 355 | 1.986 | 2.046 | 2.064 | 2.032 | 0.077 |
| 405 | 1.951 | 2.008 | 2.023 | 1.994 | 0.073 |
| 486 | 1.919 | 1.975 | 1.988 | 1.961 | 0.069 |
| 589 | 1.898 | 1.953 | 1.965 | 1.939 | 0.067 |
| 656 | 1.890 | 1.945 | 1.956 | 1.930 | 0.066 |
| 1064 | 1.870 | 1.924 | 1.934 | 1.910 | 0.064 |
| 1550 | 1.864 | 1.918 | 1.928 | 1.903 | 0.064 |
| 2500 | 1.861 | 1.914 | 1.924 | 1.900 | 0.063 |
| 5000 | 1.859 | 1.913 | 1.923 | 1.898 | 0.063 |

The Abbe number is (n₅₈₉ − 1)/(n₄₈₆ − n₆₅₆) = 0.9389/0.03033 = 31. Infrared phonons and excitons, which are missing, would both lower it.

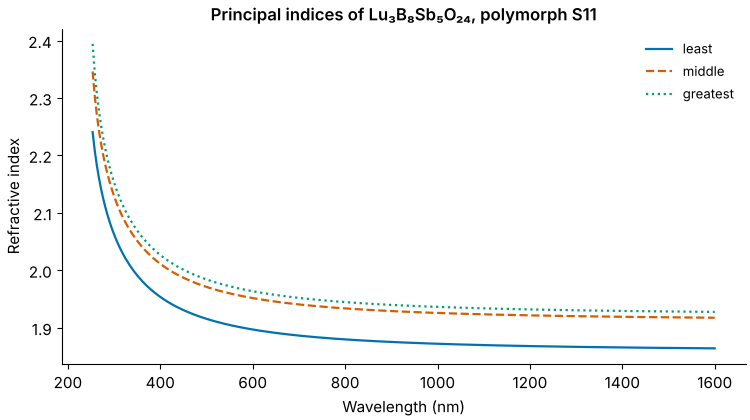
The three principal refractive indices where the crystal doesn't absorb by direct transitions, moved up by 0.82 eV to HSE06's gap. The lattice's part is left out.

Up to 3.74 eV the mean permittivity fits Sellmeier's form n² = 2.0743 + 1.5281 λ²/(λ² − 0.03237), with λ in µm, and misses by 4.2e-04 as a root mean square. From it come the group index, n − λ dn/dλ, and the dispersion of the group velocity, λ³/(2πc²) d²n/dλ². The lattice's part, which turns the dispersion negative in the infrared, is left out.

| Wavelength (nm) | Index | Group index | Dispersion (fs²/mm) |
| --- | --- | --- | --- |
| 355 | 2.032 | 2.382 | 926 |
| 405 | 1.995 | 2.229 | 651 |
| 486 | 1.961 | 2.104 | 440 |
| 589 | 1.939 | 2.028 | 314 |
| 656 | 1.930 | 2.000 | 266 |
| 1064 | 1.910 | 1.934 | 142 |
| 1550 | 1.903 | 1.915 | 93 |
| 2500 | 1.900 | 1.904 | 56 |

#### Excitons

The gap is indirect, so this is the exciton between the two band edges, and not the one that light makes directly. The band structure's run gave the edges' curvatures along x, y and z, as inverse masses in units of the free electron's: 0.483, 0.189, 0.304 for holes and 0.142, 0.430, 0.546 for electrons. Their means are 0.325 and 0.373, so the reduced mass is μ = 1/(0.325 + 0.373) = 1.433. With the electronic permittivity ε = 3.60, the hydrogen model binds an exciton by 13.606 eV × μ/ε² = 1502 meV, at a radius of 0.529 Å × ε/μ = 1.3 Å. That radius is under 8 Å, the least at which the model is trusted here, so the number only says that the exciton is tightly bound.

#### Error bars

Each value was found again from the coarser mesh's spectrum, and with the gap raised by its own error bar. Its error bar is the root of the sum of the two changes' squares. That covers the sampling of the Brillouin zone alone. The last column has each value with r²SCAN+rVV10's own gap, and so shows how much it hangs on the functional. Neither covers excitons, local fields or the lattice's motion.

|  | Finer mesh | Coarser mesh | Gap raised by its error bar | ± | With no shift |
| --- | --- | --- | --- | --- | --- |
| Mean electronic permittivity after the shift | 3.602 | 3.602 | 3.586 | 0.016 | 3.847 |
| Least principal permittivity | 3.456 | 3.457 | 3.440 | 0.015 | 3.686 |
| Greatest principal permittivity | 3.694 | 3.695 | 3.677 | 0.017 | 3.950 |
| Mean index at 589 nm | 1.9389 | 1.9390 | 1.9336 | 0.0053 | 2.0194 |
| Birefringence at 589 nm without local fields | 0.0668 | 0.0667 | 0.0664 | 0.0004 | 0.0738 |
| Abbe number | 31.0 | 30.9 | 31.6 | 0.6 | 22.6 |
| Energy at which absorption first reaches 1 per µm (eV) | 5.034 | 5.033 | 5.094 | 0.061 | 4.225 |
| Absorption 0.5 eV above the least direct gap (1/µm) | 26.48 | 30.40 | 26.79 | 3.93 | 22.39 |
| Absorption 1 eV above the least direct gap (1/µm) | 21.13 | 22.18 | 21.32 | 1.07 | 17.85 |
| Reflectance at 589 nm (%) | 10.21 | 10.21 | 10.13 | 0.08 | 11.40 |

The error bar of HSE06's gaps is the 0.0610 eV between its two meshes, and covers the mesh alone.

#### Limits

The least gap is 0.06 eV under the least direct one, and absorption between the two, which needs a phonon, is left out.

The shift rests on HSE06. Another hybrid can give another gap, which the error bars don't cover.

The exciton's radius is too small for the hydrogen model, so its binding is only a rough size.

Local fields differ between the axes, so they can change the birefringence by far more than its error bar here. A self-consistent response to a field includes them, and this spectrum doesn't.



Further known sources of error: the limited number of empty bands.

## The gap against temperature of Lu3B8Sb5O24 in polymorph S11

Structure: S11 (P1), 40 atoms

Atoms move even at 0 K, and that moves the band edges. The shift is found here by freezing the motion. In a supercell every phonon is given its root mean square amplitude at a temperature, with a random sign, and DFT gives the levels of that one arrangement. Each pattern of signs is calculated forward and reversed, which cancels every term that is odd in the displacements, and several patterns show how much is left of the cross terms between modes. The same signs serve at every temperature. Freezing the atoms is sound between levels that lie far more than a phonon's energy apart, and is rough for closer ones.

The levels are from VASP with r²SCAN+rVV10 at a cutoff of 500 eV. The density is summed at the one wave vector (¼, ¼, ¼) of the supercell, which can split degenerate levels a little, and the wave vectors of the band edges are added with no weight. The weighted point alone sets the Fermi level, so the occupations that VASP prints at the others mean nothing, and the edges are found by counting bands. Only differences from the same supercell at rest are used. A single edge's shift is measured from the cell's mean electrostatic potential, and only the gap's is free of that reference.

### The supercells and their phonons

A displaced supercell samples only the phonons whose waves fit it, so it should be wide in every direction. Among the multiples of the cell of its size, the roundest was taken, and a smaller one to show how much the size matters.

| Supercell | Atoms | Rows, in the cell's vectors | Lengths (Å) | Volume (Å³) |
| --- | --- | --- | --- | --- |
| Main | 160 | −1 −1 1; −1 1 1; −1 0 −1 | 12.59, 12.64, 13.18 | 1908 |
| Small | 80 | −1 1 0; 0 1 −1; −1 −1 0 | 9.52, 9.64, 13.07 | 954 |

The phonons come from PET-MAD, a potential learned from r²SCAN, which is the one meant here unless another is named, by displacements of 0.02 Å at DFT's lattice. Its atoms were first relaxed, and moved by at most 0.034 Å. The modes are then laid on DFT's own positions. The main supercell has 477 modes besides the translations, all real. Their frequencies in THz are:

```
1.29 1.29 1.39 1.45 1.45 1.47 1.52 1.61 1.61 1.63 1.78 1.79 1.79 1.81 1.86 1.88
1.94 1.94 1.99 2.02 2.02 2.15 2.16 2.16 2.25 2.25 2.28 2.31 2.39 2.39 2.46 2.47
2.49 2.55 2.55 2.59 2.61 2.80 2.81 2.81 2.90 2.93 2.95 2.95 2.98 3.00 3.06 3.06
3.09 3.14 3.14 3.17 3.19 3.26 3.26 3.28 3.28 3.37 3.38 3.48 3.48 3.48 3.50 3.58
3.58 3.60 3.60 3.62 3.72 3.76 3.80 3.84 3.87 3.87 3.89 3.90 3.93 3.93 4.08 4.09
4.09 4.14 4.18 4.21 4.21 4.26 4.26 4.33 4.35 4.37 4.37 4.43 4.47 4.50 4.56 4.56
4.61 4.63 4.69 4.69 4.74 4.77 4.80 4.80 4.80 4.89 4.89 4.89 4.95 5.03 5.04 5.04
5.11 5.17 5.17 5.19 5.19 5.23 5.23 5.23 5.29 5.32 5.32 5.35 5.40 5.48 5.54 5.58
5.58 5.60 5.61 5.66 5.66 5.72 5.72 5.72 5.79 5.90 5.90 5.92 5.92 5.96 6.01 6.03
6.03 6.08 6.12 6.13 6.15 6.15 6.26 6.26 6.28 6.38 6.38 6.39 6.49 6.49 6.49 6.50
6.58 6.64 6.64 6.66 6.66 6.69 6.71 6.81 6.81 6.81 6.87 6.89 6.89 6.98 7.03 7.04
7.04 7.14 7.15 7.22 7.22 7.34 7.34 7.34 7.39 7.47 7.50 7.60 7.61 7.61 7.66 7.67
7.67 7.78 7.80 7.82 7.82 7.83 7.96 8.01 8.02 8.02 8.09 8.09 8.13 8.18 8.19 8.19
8.30 8.30 8.46 8.46 8.47 8.64 8.64 8.70 8.73 8.80 9.02 9.03 9.04 9.04 9.27 9.27
9.29 9.37 9.37 9.54 9.66 9.66 9.69 9.69 9.70 9.75 9.95 9.95 10.01 10.01 10.16 10.16
10.30 10.41 10.45 10.45 10.47 10.55 10.76 10.79 10.79 10.92 11.00 11.23 11.23 11.27 11.43 11.58
11.58 11.67 11.77 11.85 11.91 11.91 12.32 12.32 12.34 12.44 12.44 12.50 12.74 12.80 12.80 12.86
12.87 13.06 13.06 13.08 13.18 13.46 13.55 13.55 13.60 14.31 14.55 14.72 14.72 15.90 15.90 15.93
15.99 16.36 16.37 16.37 16.38 16.40 16.45 16.45 16.48 16.54 16.56 16.56 16.63 16.90 16.93 16.97
16.97 16.99 17.01 17.01 17.04 17.08 17.10 17.13 17.13 17.20 17.25 17.25 17.27 18.82 18.86 18.95
18.95 19.15 19.15 19.16 19.23 19.30 19.30 19.30 19.31 19.34 19.42 19.42 19.48 19.49 19.53 19.53
19.61 19.62 19.62 19.62 19.70 19.74 19.84 19.85 19.85 19.94 19.94 19.95 20.01 20.11 20.21 20.24
20.24 20.34 20.36 20.38 20.38 20.50 20.52 20.52 20.57 20.66 20.67 20.72 20.78 20.78 20.86 20.90
20.90 20.97 21.00 21.00 21.01 21.06 21.13 21.13 21.18 21.19 21.25 21.30 21.30 26.95 26.99 26.99
27.03 27.06 27.11 27.11 27.11 27.36 27.42 27.43 27.43 27.44 27.50 27.52 27.52 27.53 27.56 27.56
27.58 27.60 27.61 27.61 27.63 28.12 28.14 28.16 28.16 28.40 28.44 28.44 28.44 32.82 33.09 33.09
33.11 33.72 33.86 33.89 33.99 33.99 34.16 34.16 34.23 34.35 34.48 34.48 34.62 34.74 34.88 34.89
34.89 35.01 35.22 35.23 35.23 35.57 35.64 35.72 35.72 36.22 36.32 36.53 36.53 38.10 38.25 38.27
38.39 38.39 38.43 38.55 38.55 38.70 38.70 38.72 39.06 39.25 39.29 39.45 39.45 39.64 39.66 39.66
39.94 40.10 40.12 40.14 40.14 40.40 40.47 40.59 40.59 41.62 41.64 41.75 41.75
```

A mode of angular frequency ω has the mean square amplitude σ² = (ħ/2ω) coth(ħω/2kT), in coordinates weighted by the square root of the mass. Summed over the modes, that gives each element's root mean square displacement along one axis, in pm:

| T (K) | B | O | Sb | Lu |
| --- | --- | --- | --- | --- |
| 0 | 5.4 | 6.1 | 3.5 | 3.1 |
| 75 | 5.8 | 6.6 | 4.3 | 3.9 |
| 150 | 6.6 | 7.8 | 5.6 | 5.1 |
| 300 | 8.2 | 10.1 | 7.7 | 7.0 |
| 600 | 11.0 | 13.9 | 10.9 | 9.9 |

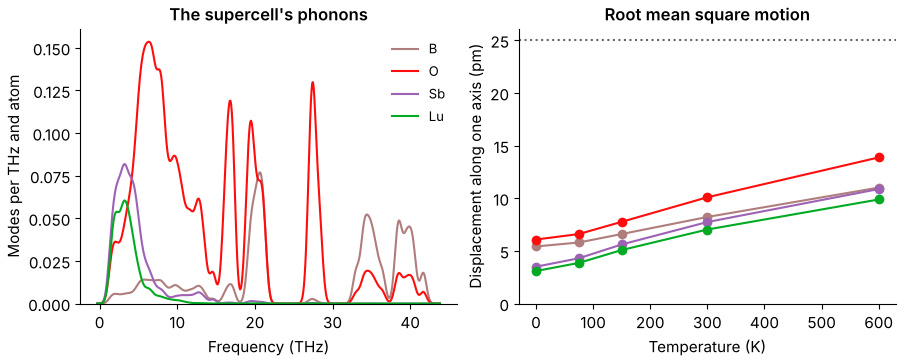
The phonons from which the supercell of 160 atoms is displaced, divided among the elements by their shares of each mode's kinetic energy (left), and each element's harmonic motion (right). Temperatures at which any element passes the dotted line aren't used.

Harmonic motion is taken as a guide only up to 25 pm, and the supercells are displaced as at 0, 300 and 600 K.

### The main supercell, of 160 atoms

At rest its 1272 electrons fill 636 bands. VASP's settings, its cycles and its levels round the gap were:

```
ENCUT = 500
EDIFF = 4.8e-05
NBANDS = 780
ISMEAR = 0
SIGMA = 0.02
METAGGA = R2SCAN
LUSE_VDW = True
BPARAM = 11.95
CPARAM = 0.0093
ISYM = -1
```

```
       N       E                     dE             d eps       ncg     rms          rms(c)
DAV:   1    -0.213631538095E+04   -0.21363E+04   -0.25466E+01  6885   0.329E+01    0.472E+00
DAV:   2    -0.213687168201E+04   -0.55630E+00   -0.87367E+00  7590   0.225E+01    0.264E+00
DAV:   3    -0.213717356222E+04   -0.30188E+00   -0.32672E+00  8145   0.657E+00    0.225E+00
DAV:   4    -0.213728413687E+04   -0.11057E+00   -0.12794E+00  7605   0.858E+00    0.142E+00
DAV:   5    -0.213731649353E+04   -0.32357E-01   -0.36798E-01  8070   0.375E+00    0.396E-01
DAV:   6    -0.213736552835E+04   -0.49035E-01   -0.51267E-01  8910   0.184E+00    0.585E-01
DAV:   7    -0.213737724911E+04   -0.11721E-01   -0.11660E-01  7710   0.143E+00    0.423E-01
DAV:   8    -0.213738109043E+04   -0.38413E-02   -0.28118E-02  7635   0.102E+00    0.246E-01
DAV:   9    -0.213738441245E+04   -0.33220E-02   -0.31264E-02  6930   0.741E-01    0.230E-01
DAV:  10    -0.213738630190E+04   -0.18895E-02   -0.18389E-02  6825   0.550E-01    0.186E-01
DAV:  11    -0.213738704676E+04   -0.74486E-03   -0.60066E-03  6330   0.544E-01    0.753E-02
DAV:  12    -0.213738905872E+04   -0.20120E-02   -0.20181E-02  6510   0.270E-01    0.131E-01
DAV:  13    -0.213738962282E+04   -0.56411E-03   -0.61714E-03  5835   0.213E-01    0.114E-01
DAV:  14    -0.213738987294E+04   -0.25011E-03   -0.26310E-03  5670   0.122E-01    0.151E-01
DAV:  15    -0.213738990299E+04   -0.30054E-04   -0.24360E-04  4755   0.937E-02
   1 F= -.21373899E+04 E0= -.21373899E+04  d E =-.597201E-11
```

```
 k-point     2 :      -0.3333    0.3333    0.0000
  band No.  band energies     occupation
    631       2.6300      2.00000
    632       2.6544      2.00000
    633       2.8630      2.00000
    634       2.8689      2.00000
    635       2.9241      2.00000
    636       3.0010      1.99999
    637       7.2053      0.00000
    638       7.2567      0.00000
    639       7.2742      0.00000
    640       7.2855      0.00000
    641       7.3378      0.00000
    642       7.3598      0.00000
 k-point     3 :      -0.3333   -0.3333   -0.3333
  band No.  band energies     occupation
    631       2.6526      2.00000
    632       2.6545      2.00000
    633       2.8685      2.00000
    634       2.8868      2.00000
    635       2.9207      2.00000
    636       2.9851      2.00000
    637       7.1156      0.00000
    638       7.2459      0.00000
    639       7.2775      0.00000
    640       7.2982      0.00000
    641       7.3008      0.00000
    642       7.3756      0.00000
```

In the supercell's zone the valence edge lies at (−0.333, 0.333, 0), and the conduction edge at (−0.333, −0.333, −0.333). The gap at rest is 7.1156 − 3.0010 = 4.1146 eV, the energy is −2137.3899 eV, and the root mean square force 0.010 eV/Å.

Vibrations mix levels that are closer than a phonon's energy, which here reaches 173 meV. So each edge is followed as the mean of a group of levels, cut off at the widest spacing that starts within 100 meV of the edge and ends beyond 35 meV. That is one level for the valence edge, at 3.0010 eV, and one level for the conduction edge, at 7.1156 eV. Their separation at rest is 4.1146 eV, and its change is taken as the gap's shift.

#### Main supercell at 0 K

Pattern 1, forward: 16 cycles, energy −2129.9278 eV, root mean square force 1.159 eV/Å.

```
 k-point     2 :      -0.3333    0.3333    0.0000
  band No.  band energies     occupation
    631       2.8611      2.00000
    632       2.8853      2.00000
    633       2.9370      2.00000
    634       3.0317      2.00000
    635       3.0996      2.00000
    636       3.2620      2.00000
    637       6.8695      0.00000
    638       7.0276      0.00000
    639       7.1648      0.00000
    640       7.2538      0.00000
    641       7.3041      0.00000
    642       7.3511      0.00000
 k-point     3 :      -0.3333   -0.3333   -0.3333
  band No.  band energies     occupation
    631       2.8487      2.00000
    632       2.8939      2.00000
    633       2.9391      2.00000
    634       3.0395      2.00000
    635       3.0902      2.00000
    636       3.2604      2.00000
    637       6.8596      0.00000
    638       6.9814      0.00000
    639       7.1813      0.00000
    640       7.2366      0.00000
    641       7.2785      0.00000
    642       7.3590      0.00000
```

Pattern 1, reversed: 17 cycles, energy −2129.8143 eV, root mean square force 1.153 eV/Å.

```
 k-point     2 :      -0.3333    0.3333    0.0000
  band No.  band energies     occupation
    631       2.7725      2.00000
    632       2.8324      2.00000
    633       2.8545      2.00000
    634       2.9102      2.00000
    635       2.9726      2.00000
    636       3.1274      2.00000
    637       6.8128      0.00000
    638       6.9595      0.00000
    639       7.0113      0.00000
    640       7.0779      0.00000
    641       7.1538      0.00000
    642       7.2331      0.00000
 k-point     3 :      -0.3333   -0.3333   -0.3333
  band No.  band energies     occupation
    631       2.7809      2.00000
    632       2.8141      2.00000
    633       2.8629      2.00000
    634       2.9099      2.00000
    635       2.9755      2.00000
    636       3.1247      2.00000
    637       6.7905      0.00000
    638       6.9591      0.00000
    639       7.0131      0.00000
    640       7.0413      0.00000
    641       7.1649      0.00000
    642       7.2305      0.00000
```

Pattern 2, forward: 15 cycles, energy −2130.0077 eV, root mean square force 1.115 eV/Å.

```
 k-point     2 :      -0.3333    0.3333    0.0000
  band No.  band energies     occupation
    631       2.8194      2.00000
    632       2.8769      2.00000
    633       2.9138      2.00000
    634       2.9841      2.00000
    635       3.0666      2.00000
    636       3.1809      2.00000
    637       7.1651      0.00000
    638       7.2262      0.00000
    639       7.2507      0.00000
    640       7.2881      0.00000
    641       7.3306      0.00000
    642       7.3731      0.00000
 k-point     3 :      -0.3333   -0.3333   -0.3333
  band No.  band energies     occupation
    631       2.8112      2.00000
    632       2.8810      2.00000
    633       2.9148      2.00000
    634       3.0075      2.00000
    635       3.0662      2.00000
    636       3.1662      2.00000
    637       7.0848      0.00000
    638       7.1923      0.00000
    639       7.2305      0.00000
    640       7.2798      0.00000
    641       7.3540      0.00000
    642       7.4368      0.00000
```

Pattern 2, reversed: 17 cycles, energy −2129.6749 eV, root mean square force 1.194 eV/Å.

```
 k-point     2 :      -0.3333    0.3333    0.0000
  band No.  band energies     occupation
    631       2.6890      2.00000
    632       2.7380      2.00000
    633       2.8112      2.00000
    634       2.8477      2.00000
    635       2.9297      2.00000
    636       2.9859      2.00000
    637       6.9299      0.00000
    638       7.0510      0.00000
    639       7.0707      0.00000
    640       7.1377      0.00000
    641       7.1849      0.00000
    642       7.1949      0.00000
 k-point     3 :      -0.3333   -0.3333   -0.3333
  band No.  band energies     occupation
    631       2.7070      2.00000
    632       2.7389      2.00000
    633       2.8153      2.00000
    634       2.8530      2.00000
    635       2.9271      2.00000
    636       2.9838      2.00000
    637       6.9255      0.00000
    638       7.0110      0.00000
    639       7.0700      0.00000
    640       7.1272      0.00000
    641       7.1773      0.00000
    642       7.2143      0.00000
```

Pattern 3, forward: 16 cycles, energy −2129.9062 eV, root mean square force 1.151 eV/Å.

```
 k-point     2 :      -0.3333    0.3333    0.0000
  band No.  band energies     occupation
    631       2.7951      2.00000
    632       2.8383      2.00000
    633       2.8870      2.00000
    634       2.9241      2.00000
    635       2.9744      2.00000
    636       3.0412      2.00000
    637       6.9735      0.00000
    638       7.0219      0.00000
    639       7.0779      0.00000
    640       7.1711      0.00000
    641       7.2031      0.00000
    642       7.2598      0.00000
 k-point     3 :      -0.3333   -0.3333   -0.3333
  band No.  band energies     occupation
    631       2.7870      2.00000
    632       2.8540      2.00000
    633       2.8800      2.00000
    634       2.9333      2.00000
    635       2.9614      2.00000
    636       3.0390      2.00000
    637       6.9185      0.00000
    638       7.0333      0.00000
    639       7.0773      0.00000
    640       7.1401      0.00000
    641       7.2260      0.00000
    642       7.2687      0.00000
```

Pattern 3, reversed: 23 cycles, energy −2129.6970 eV, root mean square force 1.185 eV/Å.

```
 k-point     2 :      -0.3333    0.3333    0.0000
  band No.  band energies     occupation
    631       2.8183      2.00000
    632       2.8777      2.00000
    633       2.9209      2.00000
    634       3.0000      2.00000
    635       3.0795      2.00000
    636       3.1540      2.00000
    637       7.0243      0.00000
    638       7.0707      0.00000
    639       7.1145      0.00000
    640       7.1615      0.00000
    641       7.2362      0.00000
    642       7.2951      0.00000
 k-point     3 :      -0.3333   -0.3333   -0.3333
  band No.  band energies     occupation
    631       2.8207      2.00000
    632       2.8838      2.00000
    633       2.9196      2.00000
    634       3.0154      2.00000
    635       3.0830      2.00000
    636       3.1366      2.00000
    637       6.9824      0.00000
    638       7.0730      0.00000
    639       7.1350      0.00000
    640       7.1697      0.00000
    641       7.1896      0.00000
    642       7.2949      0.00000
```

| Pattern | Separation, forward (eV) | Reversed (eV) | Their mean (eV) | Less that at rest (meV) | Valence edge's shift (meV) | Conduction edge's shift (meV) |
| --- | --- | --- | --- | --- | --- | --- |
| 1 | 3.5976 | 3.6631 | 3.6303 | −484.2 | +193.7 | −290.5 |
| 2 | 3.9039 | 3.9396 | 3.9218 | −192.8 | +82.4 | −110.4 |
| 3 | 3.8773 | 3.8284 | 3.8529 | −261.7 | +96.6 | −165.1 |

The mean shift of the gap is −312.9 meV, with a standard error of 87.9 meV over the 3 patterns.

#### Main supercell at 300 K

Pattern 1, forward: 16 cycles, energy −2127.3223 eV, root mean square force 1.186 eV/Å.

```
 k-point     2 :      -0.3333    0.3333    0.0000
  band No.  band energies     occupation
    631       2.8932      2.00000
    632       2.9510      2.00000
    633       3.0141      2.00000
    634       3.0485      2.00000
    635       3.1033      2.00000
    636       3.1901      2.00000
    637       6.7562      0.00000
    638       6.9105      0.00000
    639       7.0122      0.00000
    640       7.1823      0.00000
    641       7.2208      0.00000
    642       7.2617      0.00000
 k-point     3 :      -0.3333   -0.3333   -0.3333
  band No.  band energies     occupation
    631       2.8904      2.00000
    632       2.9431      2.00000
    633       3.0337      2.00000
    634       3.0459      2.00000
    635       3.0954      2.00000
    636       3.1901      2.00000
    637       6.7539      0.00000
    638       6.8468      0.00000
    639       7.0408      0.00000
    640       7.1729      0.00000
    641       7.2029      0.00000
    642       7.2434      0.00000
```

Pattern 1, reversed: 15 cycles, energy −2127.0464 eV, root mean square force 1.194 eV/Å.

```
 k-point     2 :      -0.3333    0.3333    0.0000
  band No.  band energies     occupation
    631       2.7898      2.00000
    632       2.8399      2.00000
    633       2.8897      2.00000
    634       2.9602      2.00000
    635       3.0074      2.00000
    636       3.1423      2.00000
    637       6.8355      0.00000
    638       6.8772      0.00000
    639       6.9390      0.00000
    640       6.9860      0.00000
    641       7.0553      0.00000
    642       7.1271      0.00000
 k-point     3 :      -0.3333   -0.3333   -0.3333
  band No.  band energies     occupation
    631       2.7922      2.00000
    632       2.8412      2.00000
    633       2.8857      2.00000
    634       2.9609      2.00000
    635       3.0080      2.00000
    636       3.1411      2.00000
    637       6.7970      0.00000
    638       6.8829      0.00000
    639       6.9227      0.00000
    640       6.9909      0.00000
    641       7.0681      0.00000
    642       7.1112      0.00000
```

Pattern 2, forward: 16 cycles, energy −2127.4237 eV, root mean square force 1.154 eV/Å.

```
 k-point     2 :      -0.3333    0.3333    0.0000
  band No.  band energies     occupation
    631       2.8573      2.00000
    632       2.9081      2.00000
    633       2.9829      2.00000
    634       3.0746      2.00000
    635       3.1518      2.00000
    636       3.2432      2.00000
    637       7.1062      0.00000
    638       7.1543      0.00000
    639       7.1827      0.00000
    640       7.2130      0.00000
    641       7.2869      0.00000
    642       7.3378      0.00000
 k-point     3 :      -0.3333   -0.3333   -0.3333
  band No.  band energies     occupation
    631       2.8619      2.00000
    632       2.9160      2.00000
    633       2.9748      2.00000
    634       3.0949      2.00000
    635       3.1455      2.00000
    636       3.2370      2.00000
    637       7.0178      0.00000
    638       7.1303      0.00000
    639       7.1736      0.00000
    640       7.2005      0.00000
    641       7.3286      0.00000
    642       7.3841      0.00000
```

Pattern 2, reversed: 16 cycles, energy −2127.0270 eV, root mean square force 1.227 eV/Å.

```
 k-point     2 :      -0.3333    0.3333    0.0000
  band No.  band energies     occupation
    631       2.7144      2.00000
    632       2.7743      2.00000
    633       2.8463      2.00000
    634       2.8669      2.00000
    635       2.9769      2.00000
    636       3.0274      2.00000
    637       6.7353      0.00000
    638       6.9448      0.00000
    639       6.9884      0.00000
    640       7.0390      0.00000
    641       7.0863      0.00000
    642       7.1369      0.00000
 k-point     3 :      -0.3333   -0.3333   -0.3333
  band No.  band energies     occupation
    631       2.7289      2.00000
    632       2.7839      2.00000
    633       2.8425      2.00000
    634       2.8708      2.00000
    635       2.9689      2.00000
    636       3.0352      2.00000
    637       6.7360      0.00000
    638       6.9300      0.00000
    639       6.9662      0.00000
    640       7.0335      0.00000
    641       7.1111      0.00000
    642       7.1525      0.00000
```

Pattern 3, forward: 21 cycles, energy −2127.5149 eV, root mean square force 1.161 eV/Å.

```
 k-point     2 :      -0.3333    0.3333    0.0000
  band No.  band energies     occupation
    631       2.8042      2.00000
    632       2.8559      2.00000
    633       2.9558      2.00000
    634       2.9810      2.00000
    635       3.0141      2.00000
    636       3.1431      2.00000
    637       6.8658      0.00000
    638       6.9382      0.00000
    639       7.0133      0.00000
    640       7.0688      0.00000
    641       7.1311      0.00000
    642       7.1815      0.00000
 k-point     3 :      -0.3333   -0.3333   -0.3333
  band No.  band energies     occupation
    631       2.8160      2.00000
    632       2.8443      2.00000
    633       2.9583      2.00000
    634       2.9790      2.00000
    635       3.0097      2.00000
    636       3.1422      2.00000
    637       6.8327      0.00000
    638       6.9336      0.00000
    639       7.0159      0.00000
    640       7.0538      0.00000
    641       7.1504      0.00000
    642       7.1997      0.00000
```

Pattern 3, reversed: 15 cycles, energy −2126.8786 eV, root mean square force 1.230 eV/Å.

```
 k-point     2 :      -0.3333    0.3333    0.0000
  band No.  band energies     occupation
    631       2.8315      2.00000
    632       2.9259      2.00000
    633       2.9746      2.00000
    634       3.0236      2.00000
    635       3.1641      2.00000
    636       3.2241      2.00000
    637       6.8983      0.00000
    638       6.9849      0.00000
    639       7.0095      0.00000
    640       7.1269      0.00000
    641       7.2337      0.00000
    642       7.2514      0.00000
 k-point     3 :      -0.3333   -0.3333   -0.3333
  band No.  band energies     occupation
    631       2.8319      2.00000
    632       2.9257      2.00000
    633       2.9849      2.00000
    634       3.0352      2.00000
    635       3.1686      2.00000
    636       3.2089      2.00000
    637       6.8761      0.00000
    638       6.9835      0.00000
    639       7.0252      0.00000
    640       7.1145      0.00000
    641       7.1726      0.00000
    642       7.2466      0.00000
```

| Pattern | Separation, forward (eV) | Reversed (eV) | Their mean (eV) | Less that at rest (meV) | Valence edge's shift (meV) | Conduction edge's shift (meV) |
| --- | --- | --- | --- | --- | --- | --- |
| 1 | 3.5638 | 3.6547 | 3.6092 | −505.3 | +165.2 | −340.2 |
| 2 | 3.7746 | 3.7086 | 3.7416 | −373.0 | +134.3 | −238.7 |
| 3 | 3.6896 | 3.6520 | 3.6708 | −443.8 | +182.6 | −261.2 |

The mean shift of the gap is −440.7 meV, with a standard error of 38.2 meV over the 3 patterns.

#### Main supercell at 600 K

Pattern 1, forward: 15 cycles, energy −2121.9392 eV, root mean square force 1.320 eV/Å.

```
 k-point     2 :      -0.3333    0.3333    0.0000
  band No.  band energies     occupation
    631       2.9953      2.00000
    632       3.0198      2.00000
    633       3.0822      2.00000
    634       3.1606      2.00000
    635       3.2237      2.00000
    636       3.2584      2.00000
    637       6.5832      0.00000
    638       6.7307      0.00000
    639       6.8886      0.00000
    640       7.0074      0.00000
    641       7.0787      0.00000
    642       7.1596      0.00000
 k-point     3 :      -0.3333   -0.3333   -0.3333
  band No.  band energies     occupation
    631       2.9878      2.00000
    632       3.0209      2.00000
    633       3.0869      2.00000
    634       3.1572      2.00000
    635       3.2309      2.00000
    636       3.2569      2.00000
    637       6.5835      0.00000
    638       6.6821      0.00000
    639       6.8919      0.00000
    640       7.0161      0.00000
    641       7.0584      0.00000
    642       7.1488      0.00000
```

Pattern 1, reversed: 17 cycles, energy −2121.2111 eV, root mean square force 1.358 eV/Å.

```
 k-point     2 :      -0.3333    0.3333    0.0000
  band No.  band energies     occupation
    631       2.8176      2.00000
    632       2.8732      2.00000
    633       2.9218      2.00000
    634       3.0429      2.00000
    635       3.1167      2.00000
    636       3.2715      2.00000
    637       6.7023      0.00000
    638       6.7577      0.00000
    639       6.8473      0.00000
    640       6.8674      0.00000
    641       6.9255      0.00000
    642       6.9766      0.00000
 k-point     3 :      -0.3333   -0.3333   -0.3333
  band No.  band energies     occupation
    631       2.8146      2.00000
    632       2.8862      2.00000
    633       2.9165      2.00000
    634       3.0421      2.00000
    635       3.1153      2.00000
    636       3.2715      2.00000
    637       6.6782      0.00000
    638       6.7516      0.00000
    639       6.8106      0.00000
    640       6.9021      0.00000
    641       6.9344      0.00000
    642       6.9539      0.00000
```

Pattern 2, forward: 16 cycles, energy −2122.2194 eV, root mean square force 1.298 eV/Å.

```
 k-point     2 :      -0.3333    0.3333    0.0000
  band No.  band energies     occupation
    631       2.8665      2.00000
    632       2.9997      2.00000
    633       3.0636      2.00000
    634       3.1989      2.00000
    635       3.2703      2.00000
    636       3.3649      2.00000
    637       6.9986      0.00000
    638       7.0292      0.00000
    639       7.0645      0.00000
    640       7.1516      0.00000
    641       7.2407      0.00000
    642       7.2891      0.00000
 k-point     3 :      -0.3333   -0.3333   -0.3333
  band No.  band energies     occupation
    631       2.8684      2.00000
    632       3.0050      2.00000
    633       3.0587      2.00000
    634       3.2081      2.00000
    635       3.2669      2.00000
    636       3.3636      2.00000
    637       6.9141      0.00000
    638       7.0269      0.00000
    639       7.0604      0.00000
    640       7.1383      0.00000
    641       7.2824      0.00000
    642       7.3198      0.00000
```

Pattern 2, reversed: 16 cycles, energy −2121.5099 eV, root mean square force 1.385 eV/Å.

```
 k-point     2 :      -0.3333    0.3333    0.0000
  band No.  band energies     occupation
    631       2.7598      2.00000
    632       2.8063      2.00000
    633       2.8652      2.00000
    634       2.9089      2.00000
    635       3.0157      2.00000
    636       3.1365      2.00000
    637       6.5078      0.00000
    638       6.8008      0.00000
    639       6.8813      0.00000
    640       6.9240      0.00000
    641       6.9559      0.00000
    642       7.0291      0.00000
 k-point     3 :      -0.3333   -0.3333   -0.3333
  band No.  band energies     occupation
    631       2.7579      2.00000
    632       2.8081      2.00000
    633       2.8722      2.00000
    634       2.9099      2.00000
    635       3.0090      2.00000
    636       3.1443      2.00000
    637       6.5098      0.00000
    638       6.7935      0.00000
    639       6.8659      0.00000
    640       6.9134      0.00000
    641       6.9769      0.00000
    642       7.0218      0.00000
```

Pattern 3, forward: 27 cycles, energy −2122.5072 eV, root mean square force 1.278 eV/Å.

```
 k-point     2 :      -0.3333    0.3333    0.0000
  band No.  band energies     occupation
    631       2.8115      2.00000
    632       2.8734      2.00000
    633       3.0013      2.00000
    634       3.0582      2.00000
    635       3.1334      2.00000
    636       3.2987      2.00000
    637       6.6902      0.00000
    638       6.7823      0.00000
    639       6.9124      0.00000
    640       6.9603      0.00000
    641       7.0517      0.00000
    642       7.0988      0.00000
 k-point     3 :      -0.3333   -0.3333   -0.3333
  band No.  band energies     occupation
    631       2.8268      2.00000
    632       2.8546      2.00000
    633       2.9991      2.00000
    634       3.0592      2.00000
    635       3.1335      2.00000
    636       3.2983      2.00000
    637       6.6762      0.00000
    638       6.7731      0.00000
    639       6.9144      0.00000
    640       6.9530      0.00000
    641       7.0740      0.00000
    642       7.0988      0.00000
```

Pattern 3, reversed: 15 cycles, energy −2121.1846 eV, root mean square force 1.388 eV/Å.

```
 k-point     2 :      -0.3333    0.3333    0.0000
  band No.  band energies     occupation
    631       2.8880      2.00000
    632       3.0027      2.00000
    633       3.0512      2.00000
    634       3.0885      2.00000
    635       3.2857      2.00000
    636       3.3459      2.00000
    637       6.6930      0.00000
    638       6.7946      0.00000
    639       6.8786      0.00000
    640       7.0541      0.00000
    641       7.1685      0.00000
    642       7.2001      0.00000
 k-point     3 :      -0.3333   -0.3333   -0.3333
  band No.  band energies     occupation
    631       2.8828      2.00000
    632       3.0025      2.00000
    633       3.0639      2.00000
    634       3.0949      2.00000
    635       3.2923      2.00000
    636       3.3330      2.00000
    637       6.6871      0.00000
    638       6.7850      0.00000
    639       6.8828      0.00000
    640       7.0544      0.00000
    641       7.0979      0.00000
    642       7.1832      0.00000
```

| Pattern | Separation, forward (eV) | Reversed (eV) | Their mean (eV) | Less that at rest (meV) | Valence edge's shift (meV) | Conduction edge's shift (meV) |
| --- | --- | --- | --- | --- | --- | --- |
| 1 | 3.3251 | 3.4067 | 3.3659 | −748.7 | +263.9 | −484.7 |
| 2 | 3.5492 | 3.3733 | 3.4613 | −653.3 | +249.7 | −403.6 |
| 3 | 3.3775 | 3.3412 | 3.3594 | −755.2 | +321.3 | −434.0 |

The mean shift of the gap is −719.1 meV, with a standard error of 32.9 meV over the 3 patterns.

### The small supercell, of 80 atoms

At rest its 636 electrons fill 318 bands. VASP's settings, its cycles and its levels round the gap were:

```
ENCUT = 500
EDIFF = 2.4e-05
NBANDS = 390
ISMEAR = 0
SIGMA = 0.02
METAGGA = R2SCAN
LUSE_VDW = True
BPARAM = 11.95
CPARAM = 0.0093
ISYM = -1
```

```
       N       E                     dE             d eps       ncg     rms          rms(c)
DAV:   1    -0.106846304260E+04   -0.10685E+04   -0.13534E+01  4035   0.291E+01    0.342E+00
DAV:   2    -0.106849586268E+04   -0.32820E-01   -0.28076E+00  3975   0.202E+01    0.175E+00
DAV:   3    -0.106854476026E+04   -0.48898E-01   -0.82869E-01  3990   0.992E+00    0.116E+00
DAV:   4    -0.106860379443E+04   -0.59034E-01   -0.60728E-01  3960   0.580E+00    0.865E-01
DAV:   5    -0.106862287443E+04   -0.19080E-01   -0.25102E-01  3885   0.585E+00    0.526E-01
DAV:   6    -0.106863463236E+04   -0.11758E-01   -0.13553E-01  3885   0.351E+00    0.245E-01
DAV:   7    -0.106866334886E+04   -0.28717E-01   -0.28704E-01  4680   0.137E+00    0.263E-01
DAV:   8    -0.106866788650E+04   -0.45376E-02   -0.45575E-02  4530   0.628E-01    0.295E-01
DAV:   9    -0.106866839969E+04   -0.51320E-03   -0.32062E-03  3645   0.792E-01    0.335E-01
DAV:  10    -0.106866834729E+04    0.52403E-04   -0.65021E-03  2835   0.275E+00    0.266E-01
DAV:  11    -0.106866837658E+04   -0.29294E-04   -0.14492E-03  2610   0.139E+00    0.267E-01
DAV:  12    -0.106867097699E+04   -0.26004E-02   -0.78693E-03  3060   0.444E+00    0.509E-01
DAV:  13    -0.106867462749E+04   -0.36505E-02   -0.45143E-03  3390   0.254E+00    0.721E-01
DAV:  14    -0.106867748109E+04   -0.28536E-02   -0.25073E-03  3540   0.140E+00    0.857E-01
DAV:  15    -0.106867843349E+04   -0.95239E-03   -0.74614E-03  3840   0.368E-01    0.870E-01
DAV:  16    -0.106867690632E+04    0.15272E-02   -0.15386E-03  2565   0.845E-01    0.778E-01
DAV:  17    -0.106867611280E+04    0.79352E-03   -0.22060E-04  2850   0.459E-01    0.730E-01
DAV:  18    -0.106867298762E+04    0.31252E-02   -0.17910E-03  3090   0.205E+00    0.531E-01
DAV:  19    -0.106867107214E+04    0.19155E-02   -0.20780E-03  3315   0.178E+00    0.354E-01
DAV:  20    -0.106867122421E+04   -0.15207E-03   -0.25371E-03  3675   0.216E-01    0.310E-01
DAV:  21    -0.106867144875E+04   -0.22454E-03   -0.19636E-03  3405   0.139E-01    0.334E-01
DAV:  22    -0.106867145262E+04   -0.38615E-05   -0.22150E-04  2370   0.812E-02
   1 F= -.10686715E+04 E0= -.10686715E+04  d E =-.153469E-58
```

```
 k-point     2 :       0.3333    0.3333   -0.3333
  band No.  band energies     occupation
    313       2.5279      2.00000
    314       2.5746      2.00000
    315       2.6309      2.00000
    316       2.6582      2.00000
    317       2.8365      2.00000
    318       3.0012      2.00000
    319       7.2574      0.00000
    320       7.2755      0.00000
    321       7.3652      0.00000
    322       7.4172      0.00000
    323       7.4660      0.00000
    324       7.4817      0.00000
 k-point     3 :      -0.3333    0.0000   -0.3333
  band No.  band energies     occupation
    313       2.5045      2.00000
    314       2.5702      2.00000
    315       2.5888      2.00000
    316       2.6532      2.00000
    317       2.9198      2.00000
    318       2.9207      2.00000
    319       7.1156      0.00000
    320       7.2458      0.00000
    321       7.3425      0.00000
    322       7.4561      0.00000
    323       7.4869      0.00000
    324       7.6315      0.00000
```

In the supercell's zone the valence edge lies at (0.333, 0.333, −0.333), and the conduction edge at (−0.333, 0, −0.333). The gap at rest is 7.1156 − 3.0012 = 4.1144 eV, the energy is −1068.6715 eV, and the root mean square force 0.013 eV/Å.

Vibrations mix levels that are closer than a phonon's energy, which here reaches 172 meV. So each edge is followed as the mean of a group of levels, cut off at the widest spacing that starts within 100 meV of the edge and ends beyond 35 meV. That is one level for the valence edge, at 3.0012 eV, and one level for the conduction edge, at 7.1156 eV. Their separation at rest is 4.1144 eV, and its change is taken as the gap's shift.

#### Small supercell at 300 K

Pattern 1, forward: 20 cycles, energy −1063.5707 eV, root mean square force 1.158 eV/Å.

```
 k-point     2 :       0.3333    0.3333   -0.3333
  band No.  band energies     occupation
    313       2.5987      2.00000
    314       2.6294      2.00000
    315       2.6696      2.00000
    316       2.8834      2.00000
    317       2.9412      2.00000
    318       3.2156      2.00000
    319       6.9761      0.00000
    320       7.1089      0.00000
    321       7.1955      0.00000
    322       7.2526      0.00000
    323       7.3620      0.00000
    324       7.4567      0.00000
 k-point     3 :      -0.3333    0.0000   -0.3333
  band No.  band energies     occupation
    313       2.5896      2.00000
    314       2.6417      2.00000
    315       2.7140      2.00000
    316       2.9103      2.00000
    317       2.9604      2.00000
    318       3.1349      2.00000
    319       6.8903      0.00000
    320       7.0427      0.00000
    321       7.1880      0.00000
    322       7.2983      0.00000
    323       7.3634      0.00000
    324       7.4724      0.00000
```

Pattern 1, reversed: 25 cycles, energy −1063.5670 eV, root mean square force 1.184 eV/Å.

```
 k-point     2 :       0.3333    0.3333   -0.3333
  band No.  band energies     occupation
    313       2.6591      2.00000
    314       2.7360      2.00000
    315       2.7717      2.00000
    316       2.8381      2.00000
    317       2.9237      2.00000
    318       3.0858      2.00000
    319       6.9443      0.00000
    320       7.0290      0.00000
    321       7.2315      0.00000
    322       7.3235      0.00000
    323       7.3980      0.00000
    324       7.5615      0.00000
 k-point     3 :      -0.3333    0.0000   -0.3333
  band No.  band energies     occupation
    313       2.6379      2.00000
    314       2.6837      2.00000
    315       2.7299      2.00000
    316       2.8652      2.00000
    317       2.9368      2.00000
    318       3.0472      2.00000
    319       6.8963      0.00000
    320       7.0162      0.00000
    321       7.1842      0.00000
    322       7.3560      0.00000
    323       7.4018      0.00000
    324       7.5252      0.00000
```

Pattern 2, forward: 19 cycles, energy −1063.4727 eV, root mean square force 1.234 eV/Å.

```
 k-point     2 :       0.3333    0.3333   -0.3333
  band No.  band energies     occupation
    313       2.6345      2.00000
    314       2.7336      2.00000
    315       2.7894      2.00000
    316       2.8701      2.00000
    317       2.9256      2.00000
    318       3.0536      2.00000
    319       6.9253      0.00000
    320       7.0269      0.00000
    321       7.1969      0.00000
    322       7.3007      0.00000
    323       7.3702      0.00000
    324       7.5251      0.00000
 k-point     3 :      -0.3333    0.0000   -0.3333
  band No.  band energies     occupation
    313       2.6301      2.00000
    314       2.7185      2.00000
    315       2.8003      2.00000
    316       2.9188      2.00000
    317       2.9491      2.00000
    318       3.0113      2.00000
    319       6.8616      0.00000
    320       7.0334      0.00000
    321       7.1340      0.00000
    322       7.2898      0.00000
    323       7.3948      0.00000
    324       7.5259      0.00000
```

Pattern 2, reversed: 21 cycles, energy −1063.7213 eV, root mean square force 1.068 eV/Å.

```
 k-point     2 :       0.3333    0.3333   -0.3333
  band No.  band energies     occupation
    313       2.5015      2.00000
    314       2.6062      2.00000
    315       2.6829      2.00000
    316       2.7642      2.00000
    317       2.9704      2.00000
    318       3.4244      2.00000
    319       6.8822      0.00000
    320       6.9594      0.00000
    321       7.1032      0.00000
    322       7.2054      0.00000
    323       7.2733      0.00000
    324       7.5093      0.00000
 k-point     3 :      -0.3333    0.0000   -0.3333
  band No.  band energies     occupation
    313       2.5381      2.00000
    314       2.5997      2.00000
    315       2.6757      2.00000
    316       2.7809      2.00000
    317       3.0071      2.00000
    318       3.3597      2.00000
    319       6.8207      0.00000
    320       6.9405      0.00000
    321       7.0993      0.00000
    322       7.1813      0.00000
    323       7.3566      0.00000
    324       7.5851      0.00000
```

| Pattern | Separation, forward (eV) | Reversed (eV) | Their mean (eV) | Less that at rest (meV) | Valence edge's shift (meV) | Conduction edge's shift (meV) |
| --- | --- | --- | --- | --- | --- | --- |
| 1 | 3.6747 | 3.8105 | 3.7426 | −371.8 | +149.5 | −222.3 |
| 2 | 3.8080 | 3.3963 | 3.6022 | −512.2 | +237.8 | −274.4 |

The mean shift of the gap is −442.0 meV, with a standard error of 70.2 meV over the 2 patterns.

### Wider groups of levels

Displacements also make the edge's levels repel those a little further out. That narrows the gap in the real crystal too, but a supercell holds only a few of those levels, and one that happens to lie close can push far too hard. In a flat band the outermost level is also just that of the site which the displacements favour most. The mean of a wider group, cut off at the widest spacing between 0.15 and 0.35 eV from the edge, has none of these effects among its own levels, real or not, though it keeps those with deeper ones, and may take in other bands that move differently. Its difference from the edge's own shift is counted as an error. In the main supercell the wide groups have 4 and 5 of the valence and conduction levels, whose means lie 4.3334 eV apart at rest. In the small supercell the wide groups have 2 and 3 of the valence and conduction levels, whose means lie 4.3158 eV apart at rest.

| Supercell | T (K) | Pattern | Separation, forward (eV) | Reversed (eV) | Their mean less that at rest (meV) |
| --- | --- | --- | --- | --- | --- |
| Main | 0 | 1 | 4.0249 | 4.0276 | −307.1 |
| Main | 0 | 2 | 4.1919 | 4.1686 | −153.1 |
| Main | 0 | 3 | 4.1224 | 4.0713 | −236.5 |
| Main | 300 | 1 | 3.9145 | 3.9324 | −409.9 |
| Main | 300 | 2 | 4.0570 | 4.0260 | −291.8 |
| Main | 300 | 3 | 3.9738 | 3.9378 | −377.6 |
| Main | 600 | 1 | 3.6652 | 3.7272 | −637.2 |
| Main | 600 | 2 | 3.8600 | 3.8303 | −488.2 |
| Main | 600 | 3 | 3.7552 | 3.7086 | −601.4 |
| Small | 300 | 1 | 3.9619 | 4.0275 | −321.1 |
| Small | 300 | 2 | 4.0201 | 3.7561 | −427.7 |

### The amplitudes against DFT's forces

The displaced supercells also test the amplitudes. DFT's forces F do the work W = −F·u against the displacements u, which for harmonic motion is twice the energy E above rest. So 2E − W/2 is the quadratic part of DFT's energy, which should equal the potential's harmonic energy, and W/2 − E is the quartic part.

| T (K) | Pattern | Potential's harmonic energy (eV) | E, mean of the pair (eV) | W, mean of the pair (eV) | Quadratic part (eV) | Quartic part (eV) |
| --- | --- | --- | --- | --- | --- | --- |
| 0 | 1 | 7.161 | 7.519 | 15.076 | 7.500 | 0.019 |
| 0 | 2 | 7.161 | 7.549 | 15.162 | 7.516 | 0.033 |
| 0 | 3 | 7.161 | 7.588 | 15.209 | 7.572 | 0.016 |
| 300 | 1 | 9.567 | 10.206 | 20.744 | 10.039 | 0.167 |
| 300 | 2 | 9.567 | 10.165 | 20.471 | 10.094 | 0.071 |
| 300 | 3 | 9.567 | 10.193 | 20.500 | 10.136 | 0.057 |
| 600 | 1 | 14.383 | 15.815 | 32.866 | 15.197 | 0.618 |
| 600 | 2 | 14.383 | 15.525 | 31.621 | 15.240 | 0.285 |
| 600 | 3 | 14.383 | 15.544 | 31.618 | 15.279 | 0.265 |

The mean work over twice the potential's mean harmonic energy is r = 1.058 at 0 K, r = 1.075 at 300 K and r = 1.114 at 600 K. A ratio above 1, from either part, means that DFT's own amplitudes would be smaller. Their squares, and with them the shift, go as 1/√r at 0 K and nearer to 1/r when warm.

### Polar waves longer than the supercell

A periodic supercell holds no wave longer than itself, and so misses the long-range field of those longitudinal optical phonons, which binds a free electron and a free hole. That part is added by Fröhlich's model, to lowest order, over a sphere of wave vectors with the volume of the supercell's zone. Its radius is q = (6π²/1908)^(1/3) = 0.3143 Å⁻¹. A phonon of energy ħω and strength s moves an edge of mass m into the gap by s (e²k/π) [(n + 1) arctan(q/k) + (n/2) ln|(q − k)/(q + k)|], where k = √(2mω/ħ), n is its Bose occupation and e² = 14.400 eV Å. The second term, for absorption, works against the first, so this part need not grow on warming. Its singularity at q = k is rounded off over a tenth of k.

The phonons and strengths are the poles of the inverse of the direction-averaged permittivity, from this structure's Born charges, modes at Γ and electronic permittivity, ε∞ = 3.815. Those three are taken from the calculation of the permittivity and Born charges, by perturbation theory and finite displacements. The strengths add up to 0.1853, which is 1/ε∞ less the inverse of the static permittivity. The bands' curvatures are second differences of VASP's r²SCAN levels in the relaxed structure, at each edge and 0.05 Å⁻¹ to either side of it:

| Inverse mass (1/mₑ) | Along x | Along y | Along z |
| --- | --- | --- | --- |
| Holes | 0.483 | 0.189 | 0.304 |
| Electrons | 0.142 | 0.430 | 0.546 |

The masses are the inverses of these. The formula is averaged over 400 directions d, along each of which the inverse mass is the sum of d²/m over x, y and z.

| Phonon (meV) | Strength s | Hole at 0 K (meV) | Electron at 0 K (meV) | Hole at 300 K (meV) | Electron at 300 K (meV) | Hole at 600 K (meV) | Electron at 600 K (meV) |
| --- | --- | --- | --- | --- | --- | --- | --- |
| 5.91 | 0.0005 | 0.2 | 0.2 | 0.9 | 0.9 | 1.7 | 1.6 |
| 8.02 | 0.0025 | 1.2 | 1.2 | 3.9 | 3.8 | 7.1 | 6.8 |
| 8.51 | 0.0003 | 0.1 | 0.1 | 0.4 | 0.4 | 0.8 | 0.8 |
| 9.52 | 0.0021 | 1.1 | 1.1 | 3.1 | 3.0 | 5.4 | 5.2 |
| 10.59 | 0.0002 | 0.1 | 0.1 | 0.3 | 0.3 | 0.6 | 0.6 |
| 11.03 | 0.0003 | 0.2 | 0.2 | 0.4 | 0.4 | 0.7 | 0.7 |
| 13.24 | 0.0001 | 0.1 | 0.1 | 0.2 | 0.1 | 0.3 | 0.3 |
| 13.55 | 0.0003 | 0.2 | 0.2 | 0.4 | 0.4 | 0.6 | 0.6 |
| 14.04 | 0.0004 | 0.3 | 0.2 | 0.5 | 0.5 | 0.8 | 0.8 |
| 14.54 | 0.0005 | 0.3 | 0.3 | 0.6 | 0.6 | 1.0 | 1.0 |
| 14.90 | 0.0006 | 0.4 | 0.4 | 0.8 | 0.7 | 1.2 | 1.2 |
| 15.74 | 0.0002 | 0.1 | 0.1 | 0.2 | 0.2 | 0.3 | 0.3 |
| 16.17 | 0.0003 | 0.2 | 0.2 | 0.4 | 0.3 | 0.6 | 0.6 |
| 16.37 | 0.0010 | 0.6 | 0.6 | 1.1 | 1.1 | 1.8 | 1.7 |
| 16.89 | 0.0001 | 0.1 | 0.1 | 0.2 | 0.2 | 0.3 | 0.3 |
| 18.05 | 0.0001 | 0.1 | 0.1 | 0.2 | 0.2 | 0.2 | 0.2 |
| 18.84 | 0.0003 | 0.2 | 0.2 | 0.3 | 0.3 | 0.5 | 0.5 |
| 19.33 | 0.0004 | 0.3 | 0.3 | 0.4 | 0.4 | 0.6 | 0.6 |
| 20.07 | 0.0004 | 0.3 | 0.3 | 0.4 | 0.4 | 0.6 | 0.6 |
| 20.79 | 0.0010 | 0.7 | 0.7 | 1.1 | 1.1 | 1.6 | 1.6 |
| 21.32 | 0.0010 | 0.7 | 0.7 | 1.0 | 1.0 | 1.5 | 1.5 |
| 21.97 | 0.0005 | 0.3 | 0.3 | 0.5 | 0.5 | 0.7 | 0.7 |
| 22.50 | 0.0010 | 0.7 | 0.7 | 1.0 | 1.0 | 1.5 | 1.5 |
| 22.69 | 0.0002 | 0.1 | 0.1 | 0.2 | 0.2 | 0.2 | 0.2 |
| 23.27 | 0.0003 | 0.2 | 0.2 | 0.3 | 0.3 | 0.4 | 0.4 |
| 23.93 | 0.0009 | 0.7 | 0.7 | 1.0 | 0.9 | 1.4 | 1.3 |
| 24.25 | 0.0008 | 0.6 | 0.6 | 0.8 | 0.8 | 1.2 | 1.1 |
| 25.06 | 0.0015 | 1.2 | 1.1 | 1.5 | 1.5 | 2.2 | 2.1 |
| 25.56 | 0.0002 | 0.2 | 0.2 | 0.2 | 0.2 | 0.3 | 0.3 |
| 25.86 | 0.0022 | 1.6 | 1.6 | 2.2 | 2.1 | 3.0 | 2.9 |
| 26.32 | 0.0010 | 0.8 | 0.7 | 1.0 | 1.0 | 1.4 | 1.4 |
| 26.50 | 0.0007 | 0.6 | 0.5 | 0.7 | 0.7 | 1.0 | 1.0 |
| 27.19 | 0.0030 | 2.3 | 2.2 | 2.9 | 2.9 | 4.0 | 4.0 |
| 28.06 | 0.0006 | 0.5 | 0.4 | 0.6 | 0.6 | 0.8 | 0.8 |
| 29.20 | 0.0017 | 1.3 | 1.3 | 1.7 | 1.6 | 2.2 | 2.2 |
| 29.76 | 0.0008 | 0.6 | 0.6 | 0.8 | 0.8 | 1.0 | 1.0 |
| 30.24 | 0.0005 | 0.4 | 0.4 | 0.5 | 0.4 | 0.6 | 0.6 |
| 31.79 | 0.0002 | 0.1 | 0.1 | 0.2 | 0.2 | 0.2 | 0.2 |
| 32.06 | 0.0002 | 0.2 | 0.2 | 0.2 | 0.2 | 0.3 | 0.3 |
| 33.19 | 0.0020 | 1.7 | 1.6 | 2.0 | 1.9 | 2.5 | 2.5 |
| 33.46 | 0.0020 | 1.7 | 1.6 | 1.9 | 1.9 | 2.5 | 2.4 |
| 34.49 | 0.0027 | 2.3 | 2.2 | 2.6 | 2.5 | 3.3 | 3.2 |
| 34.72 | 0.0031 | 2.6 | 2.5 | 3.0 | 2.9 | 3.7 | 3.6 |
| 35.45 | 0.0018 | 1.6 | 1.5 | 1.8 | 1.7 | 2.2 | 2.2 |
| 36.43 | 0.0047 | 4.0 | 3.9 | 4.5 | 4.4 | 5.5 | 5.4 |
| 37.85 | 0.0003 | 0.2 | 0.2 | 0.2 | 0.2 | 0.3 | 0.3 |
| 38.49 | 0.0071 | 6.2 | 5.9 | 6.8 | 6.6 | 8.2 | 8.0 |
| 39.41 | 0.0044 | 3.8 | 3.7 | 4.2 | 4.1 | 5.0 | 4.9 |
| 42.42 | 0.0016 | 1.5 | 1.4 | 1.6 | 1.5 | 1.8 | 1.8 |
| 43.41 | 0.0091 | 8.2 | 7.9 | 8.7 | 8.5 | 10.0 | 9.8 |
| 44.69 | 0.0003 | 0.3 | 0.2 | 0.3 | 0.3 | 0.3 | 0.3 |
| 45.18 | 0.0014 | 1.2 | 1.2 | 1.3 | 1.3 | 1.5 | 1.4 |
| 46.49 | 0.0065 | 5.9 | 5.7 | 6.2 | 6.1 | 6.9 | 6.8 |
| 49.22 | 0.0041 | 3.8 | 3.7 | 3.9 | 3.8 | 4.3 | 4.2 |
| 49.96 | 0.0008 | 0.7 | 0.7 | 0.7 | 0.7 | 0.8 | 0.8 |
| 51.72 | 0.0170 | 16.0 | 15.5 | 16.4 | 16.0 | 17.5 | 17.3 |
| 53.68 | 0.0036 | 3.4 | 3.3 | 3.4 | 3.3 | 3.6 | 3.6 |
| 55.66 | 0.0034 | 3.2 | 3.1 | 3.3 | 3.2 | 3.4 | 3.4 |
| 56.11 | 0.0039 | 3.7 | 3.6 | 3.8 | 3.7 | 3.9 | 3.9 |
| 58.23 | 0.0058 | 5.6 | 5.5 | 5.7 | 5.5 | 5.8 | 5.7 |
| 62.61 | 0.0105 | 10.3 | 10.0 | 10.3 | 10.0 | 10.2 | 10.2 |
| 67.83 | 0.0005 | 0.5 | 0.5 | 0.5 | 0.5 | 0.5 | 0.5 |
| 69.92 | 0.0002 | 0.2 | 0.2 | 0.2 | 0.2 | 0.2 | 0.2 |
| 70.48 | 0.0002 | 0.2 | 0.2 | 0.2 | 0.2 | 0.2 | 0.2 |
| 72.02 | 0.0001 | 0.1 | 0.1 | 0.1 | 0.1 | 0.1 | 0.1 |
| 72.68 | 0.0002 | 0.2 | 0.2 | 0.2 | 0.2 | 0.2 | 0.2 |
| 72.75 | 0.0008 | 0.8 | 0.8 | 0.8 | 0.8 | 0.8 | 0.8 |
| 73.82 | 0.0008 | 0.9 | 0.8 | 0.9 | 0.8 | 0.8 | 0.8 |
| 80.57 | 0.0004 | 0.4 | 0.4 | 0.4 | 0.4 | 0.4 | 0.4 |
| 81.56 | 0.0006 | 0.7 | 0.6 | 0.6 | 0.6 | 0.6 | 0.6 |
| 81.90 | 0.0003 | 0.3 | 0.3 | 0.3 | 0.3 | 0.3 | 0.3 |
| 82.21 | 0.0005 | 0.5 | 0.5 | 0.5 | 0.5 | 0.5 | 0.5 |
| 83.44 | 0.0019 | 2.0 | 2.0 | 2.0 | 1.9 | 1.8 | 1.9 |
| 84.41 | 0.0009 | 0.9 | 0.9 | 0.9 | 0.9 | 0.8 | 0.8 |
| 85.45 | 0.0008 | 0.9 | 0.9 | 0.9 | 0.9 | 0.8 | 0.8 |
| 86.45 | 0.0013 | 1.4 | 1.3 | 1.4 | 1.3 | 1.2 | 1.3 |
| 87.29 | 0.0008 | 0.8 | 0.8 | 0.8 | 0.8 | 0.7 | 0.7 |
| 87.71 | 0.0014 | 1.5 | 1.4 | 1.4 | 1.4 | 1.3 | 1.3 |
| 88.33 | 0.0006 | 0.7 | 0.6 | 0.6 | 0.6 | 0.6 | 0.6 |
| 88.61 | 0.0002 | 0.3 | 0.3 | 0.3 | 0.2 | 0.2 | 0.2 |
| 89.81 | 0.0002 | 0.2 | 0.2 | 0.2 | 0.2 | 0.2 | 0.2 |
| 90.25 | 0.0020 | 2.1 | 2.1 | 2.1 | 2.1 | 1.9 | 2.0 |
| 91.26 | 0.0047 | 5.1 | 4.9 | 5.0 | 4.9 | 4.6 | 4.7 |
| 114.77 | 0.0002 | 0.2 | 0.2 | 0.2 | 0.2 | 0.2 | 0.2 |
| 116.20 | 0.0001 | 0.2 | 0.2 | 0.2 | 0.2 | 0.1 | 0.1 |
| 116.30 | 0.0001 | 0.1 | 0.1 | 0.1 | 0.1 | 0.1 | 0.1 |
| 116.97 | 0.0001 | 0.1 | 0.1 | 0.1 | 0.1 | 0.1 | 0.1 |
| 118.61 | 0.0001 | 0.1 | 0.1 | 0.1 | 0.1 | 0.1 | 0.1 |
| 120.76 | 0.0002 | 0.3 | 0.3 | 0.3 | 0.3 | 0.3 | 0.2 |
| 140.22 | 0.0011 | 1.3 | 1.3 | 1.3 | 1.3 | 1.2 | 1.2 |
| 143.40 | 0.0002 | 0.3 | 0.3 | 0.3 | 0.3 | 0.3 | 0.3 |
| 144.85 | 0.0008 | 0.9 | 0.9 | 0.9 | 0.9 | 0.8 | 0.8 |
| 146.37 | 0.0014 | 1.6 | 1.6 | 1.6 | 1.6 | 1.6 | 1.5 |
| 148.79 | 0.0006 | 0.7 | 0.7 | 0.7 | 0.7 | 0.7 | 0.7 |
| 150.34 | 0.0075 | 8.8 | 8.6 | 8.8 | 8.6 | 8.5 | 8.3 |
| 151.70 | 0.0003 | 0.3 | 0.3 | 0.3 | 0.3 | 0.3 | 0.3 |
| 154.72 | 0.0025 | 2.9 | 2.9 | 2.9 | 2.9 | 2.8 | 2.8 |
| 163.78 | 0.0003 | 0.4 | 0.4 | 0.4 | 0.4 | 0.4 | 0.4 |
| 164.79 | 0.0009 | 1.0 | 1.0 | 1.0 | 1.0 | 1.0 | 1.0 |
| 166.47 | 0.0029 | 3.4 | 3.4 | 3.4 | 3.4 | 3.3 | 3.3 |
| 168.42 | 0.0011 | 1.3 | 1.3 | 1.3 | 1.3 | 1.3 | 1.3 |
| 170.92 | 0.0005 | 0.7 | 0.6 | 0.7 | 0.6 | 0.6 | 0.6 |
| 172.14 | 0.0110 | 13.2 | 12.9 | 13.1 | 12.9 | 12.8 | 12.6 |
| 173.12 | 0.0048 | 5.7 | 5.6 | 5.7 | 5.6 | 5.6 | 5.5 |
| 177.74 | 0.0038 | 4.5 | 4.5 | 4.5 | 4.5 | 4.4 | 4.4 |
| Sum | 0.1853 | 176.5 | 171.5 | 193.9 | 189.2 | 219.3 | 215.9 |

Both edges move into the gap, so its shift is minus their sum. A band isn't parabolic over the whole sphere, so the sum is repeated with every mass halved and doubled, and the larger change is its error bar.

| T (K) | Shift of the gap (meV) | With the masses halved | Doubled | Error bar |
| --- | --- | --- | --- | --- |
| 0 | −348.0 | −287.4 | −404.0 | 60.6 |
| 300 | −383.1 | −327.7 | −410.5 | 55.4 |
| 600 | −435.2 | −401.0 | −395.2 | 40.0 |

Fröhlich's coupling constant, the sum of s e²k/2ħω averaged over directions, is 5.49 for holes and 5.23 for electrons with these masses. The carriers' calculation uses its own bands' thermally averaged masses and one effective phonon, so its constants differ.

### Thermal expansion

The supercells keep the static lattice. In the calculation of compression and biaxial strain, VASP's relaxations under pressure changed this polymorph's gap by dE/d ln V = 3.02 eV. The calculation of thermal expansion and heat capacity works to first order in the phonons' Grüneisen tensors, in the structure search's learned potential, which isn't PET-MAD. It gave the volume's expansion coefficient, in 10⁻⁶/K, as 15.2 at 100 K, 19.8 at 200 K, 21.3 at 300 K, 22.2 at 400 K and 23.1 at 600 K. That is joined by straight lines from zero at 0 K and integrated. This leaves out the expansion by zero-point motion, and takes the cell to swell in the shape in which it shrinks under pressure.

| T (K) | ΔV/V | Shift of the gap (meV) |
| --- | --- | --- |
| 300 | 0.00456 | 3.02 eV × 0.00456 = +13.8 |
| 600 | 0.01127 | 3.02 eV × 0.01127 = +34.0 |

### Error bars and the sum

The sampling error is the standard error over the patterns. The error from the choice of levels is the difference from the wide groups' mean shifts, of −232.2 meV at 0 K, −359.8 meV at 300 K and −575.6 meV at 600 K. The error from the size is the difference between the two supercells' wide groups at 300 K, |−359.8 − (−374.4)| = 14.6 meV, or that difference's standard error of 63.9 meV if it is more. It includes the smaller supercell's sampling noise and its coarser sum over the electrons' wave vectors, and tests no direction in which the two are equally long. At another temperature it is multiplied by the ratio of the wide groups' shifts, capped at 2. The error from the amplitudes is the shift times |1/√r − 1| at 0 K, and times |1/r − 1| above.

| T (K) | Sampling (meV) | Choice of levels (meV) | Supercell's size, by the wider groups (meV) | Amplitudes (meV) | In quadrature (meV) | DFT's restoring work over the harmonic one |
| --- | --- | --- | --- | --- | --- | --- |
| 0 | 87.9 | 80.7 | 41.2 | 8.7 | 126.6 | 1.06 |
| 300 | 38.2 | 80.9 | 63.9 | 30.8 | 114.2 | 1.08 |
| 600 | 32.9 | 143.5 | 102.2 | 73.4 | 193.7 | 1.11 |

The parts add up as follows, and their bars in quadrature.

| T (K) | In the supercell (meV) | By longer polar waves (meV) | By expansion (meV) | In all (meV) |
| --- | --- | --- | --- | --- |
| 0 | −313 ± 127 | −348 ± 61 | 0 | −661 ± 140 |
| 300 | −441 ± 114 | −383 ± 55 | +14 | −810 ± 127 |
| 600 | −719 ± 194 | −435 ± 40 | +34 | −1120 ± 198 |

Between 300 and 600 K the slope is (−1120 − (−810))/300 = −1.033 meV/K. The patterns' own slopes in the supercell are −0.811, −0.934 and −1.038 meV/K, with a standard error of 0.066. The errors from the levels, the size and the amplitudes change between those temperatures by 0.209, 0.128 and 0.142 meV/K, and all four in quadrature give ±0.290 meV/K.

If one phonon of energy E did it all, the supercell's shift would be A coth(E/2kT). A least-squares fit to the three temperatures gives A = −317.2 meV and E = 48.7 meV, and misses by at most 9.6 meV. Fitted one at a time, the patterns give 77.8, 31.8 and 37.9 meV, a standard error of 14.4. Fitted in the same way, the wider groups of levels give 45.2. The supercell's mean phonon has 60.0 meV.

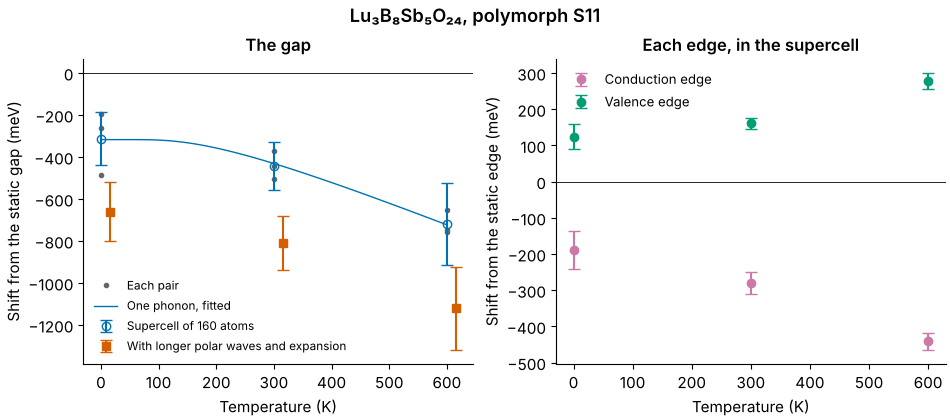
The gap's shift from its value with the atoms at rest, with its error bars (left), and each edge's shift in the main supercell, with its standard error (right). Points of one temperature are set a little apart.

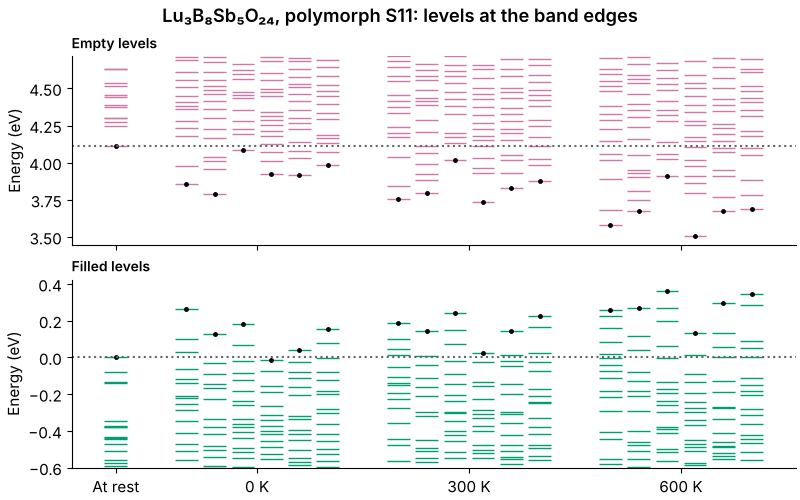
The levels at each band edge's wave vector in the main supercell, at rest and in each displaced arrangement that is used, measured from the highest filled level at rest. Black dots are the means that stand for the edges, and the dotted lines are those at rest.

### Limits

No bar covers the functional's error in the coupling, or the error of the expansion's part. Self-trapping and spin–orbit coupling are left out. Each edge is followed at one wave vector, and another may pass it.

Fröhlich's coupling constant is 5.5 for holes and 5.2 for electrons, from the masses at the very edges and summed over all polar phonons (thermally averaged masses and one effective phonon, as used for mobility, give other values). The longer polar waves are taken only to lowest order, which no bar covers.

The longer polar waves' part is for a free electron and a free hole, and would be smaller for a bound pair. Its bar is from halving and doubling the masses.

The expansion by zero-point motion is left out.

### Wall time and hardware

Phonons by finite displacements in PET-MAD, supercells of 160 and 80 atoms: 187 s of wall time on 16 virtual x86-64 CPUs (Intel(R) Xeon(R) Processor), loading included

## Molecular dynamics of Lu3B8Sb5O24, polymorph S11

Classical molecular dynamics in a learned interatomic potential, by velocity Verlet with stochastic rescaling of the velocities and of the cell, which sample the constant-temperature, constant-pressure ensemble. It asks whether the structure survives heat, where it melts, and how its atoms move. The nuclei are classical, which overstates the heat capacity and the expansion of light or stiffly bound atoms near room temperature, and understates their motion. The potential has no explicit electrons. The runs last tens of picoseconds in small boxes, so surviving them shows that nothing happens quickly, and says nothing of slow decomposition.

### The box

Relaxed again in the learned potential, the cell has 40 atoms, with a = 8.113, b = 8.114 and c = 8.227 Å, α = 72.1°, β = 72.5° and γ = 72.0°. Its volume is 11.934 Å³ per atom, 0.1% more than in r²SCAN+rVV10. This is the smallest cell with its shortest edges, and all directions below refer to it.

| Atom | Element | x | y | z |
| --- | --- | --- | --- | --- |
| 1 | B | 0.2710 | 0.7826 | 0.2857 |
| 2 | B | 0.2770 | 0.3046 | 0.2975 |
| 3 | B | 0.8214 | 0.8045 | 0.3000 |
| 4 | B | 0.8133 | 0.3070 | 0.2942 |
| 5 | B | 0.8189 | 0.8067 | 0.7878 |
| 6 | B | 0.2688 | 0.7846 | 0.7835 |
| 7 | B | 0.2923 | 0.3148 | 0.7820 |
| 8 | B | 0.8048 | 0.3043 | 0.7940 |
| 9 | O | 0.3027 | 0.6330 | 0.9023 |
| 10 | O | 0.7330 | 0.1780 | 0.9280 |
| 11 | O | 0.6575 | 0.7897 | 0.9051 |
| 12 | O | 0.1372 | 0.3159 | 0.8994 |
| 13 | O | 0.2717 | 0.8803 | 0.1148 |
| 14 | O | 0.9423 | 0.7829 | 0.1410 |
| 15 | O | 0.9743 | 0.2075 | 0.3143 |
| 16 | O | 0.7275 | 0.9790 | 0.3020 |
| 17 | O | 0.1588 | 0.4607 | 0.3207 |
| 18 | O | 0.3514 | 0.3044 | 0.1187 |
| 19 | O | 0.4401 | 0.6825 | 0.3101 |
| 20 | O | 0.8055 | 0.4594 | 0.1530 |
| 21 | O | 0.3127 | 0.1530 | 0.4219 |
| 22 | O | 0.7986 | 0.6715 | 0.4427 |
| 23 | O | 0.1219 | 0.7952 | 0.4153 |
| 24 | O | 0.6493 | 0.2804 | 0.4018 |
| 25 | O | 0.4533 | 0.2007 | 0.8059 |
| 26 | O | 0.7548 | 0.4808 | 0.8063 |
| 27 | O | 0.2949 | 0.4405 | 0.6206 |
| 28 | O | 0.3411 | 0.7974 | 0.6059 |
| 29 | O | 0.9742 | 0.6854 | 0.8003 |
| 30 | O | 0.9390 | 0.2698 | 0.6556 |
| 31 | O | 0.1529 | 0.9458 | 0.8125 |
| 32 | O | 0.8148 | 0.9553 | 0.6461 |
| 33 | Sb | 0.5149 | 0.0857 | 0.0393 |
| 34 | Sb | 0.5969 | 0.5563 | 0.0287 |
| 35 | Sb | 0.0405 | 0.0124 | 0.0451 |
| 36 | Sb | 0.5909 | 0.0452 | 0.5299 |
| 37 | Sb | 0.4976 | 0.5664 | 0.5423 |
| 38 | Lu | 0.0819 | 0.5133 | 0.0593 |
| 39 | Lu | 0.0810 | 0.0306 | 0.5401 |
| 40 | Lu | 0.0150 | 0.5391 | 0.5778 |

It was repeated 2×2×2 times, which gives 320 atoms and a box 15.0 Å wide at its narrowest. The time step was 2 fs, set by the lightest atom.

### Heating until it flows

Three independent runs began at 100 K and were heated at 20 K/ps at zero pressure, with the cell free to change size and shape. The first run's table has every element. Each row is a mean over 2 ps. An element's order is the projection of its 20 strongest Bragg amplitudes on those of the crystal at rest, Re Σ F(hkl) F₀(hkl)* / Σ |F₀(hkl)|². Vibration lowers it gently, and melting takes it to 0. Its move is the mean squared shift, in Å², of its atoms' mean positions since two rows before. The order counts as lost from where its mean over the atoms stays under 0.25, which sliding layers or turning groups can bring about too. The box flows from where every element's move stays over 1.5 Å².

| T (K) | Enthalpy (meV/atom) | V (Å³/atom) | B order | O order | Sb order | Lu order | Mean order | B move | O move | Sb move | Lu move |
| --- | --- | --- | --- | --- | --- | --- | --- | --- | --- | --- | --- |
| 120 | 0.0 | 11.955 | 0.99 | 0.99 | 0.99 | 1.00 | 0.99 | 0.00 | 0.00 | 0.00 | 0.00 |
| 160 | 9.8 | 11.980 | 0.99 | 0.98 | 0.99 | 0.99 | 0.99 | 0.00 | 0.00 | 0.00 | 0.00 |
| 200 | 21.1 | 11.986 | 0.99 | 0.98 | 0.99 | 1.00 | 0.98 | 0.00 | 0.00 | 0.00 | 0.00 |
| 240 | 30.6 | 12.009 | 0.99 | 0.97 | 0.99 | 0.99 | 0.98 | 0.00 | 0.00 | 0.00 | 0.00 |
| 280 | 39.5 | 12.015 | 0.98 | 0.97 | 0.99 | 0.99 | 0.98 | 0.00 | 0.00 | 0.00 | 0.00 |
| 320 | 51.7 | 11.980 | 0.98 | 0.97 | 0.99 | 0.99 | 0.97 | 0.00 | 0.00 | 0.00 | 0.00 |
| 360 | 65.5 | 12.035 | 0.97 | 0.96 | 0.98 | 0.99 | 0.97 | 0.00 | 0.00 | 0.00 | 0.00 |
| 400 | 77.2 | 12.109 | 0.97 | 0.95 | 0.98 | 0.99 | 0.96 | 0.00 | 0.00 | 0.00 | 0.00 |
| 440 | 84.6 | 12.024 | 0.98 | 0.96 | 0.98 | 0.99 | 0.96 | 0.00 | 0.00 | 0.00 | 0.00 |
| 480 | 95.5 | 12.102 | 0.97 | 0.95 | 0.98 | 0.99 | 0.96 | 0.00 | 0.00 | 0.00 | 0.00 |
| 520 | 107.3 | 12.051 | 0.97 | 0.95 | 0.98 | 0.99 | 0.96 | 0.00 | 0.00 | 0.00 | 0.00 |
| 560 | 117.0 | 12.093 | 0.97 | 0.94 | 0.97 | 0.98 | 0.96 | 0.00 | 0.00 | 0.00 | 0.00 |
| 600 | 134.2 | 12.127 | 0.96 | 0.93 | 0.97 | 0.99 | 0.94 | 0.00 | 0.00 | 0.00 | 0.00 |
| 640 | 144.4 | 12.111 | 0.96 | 0.92 | 0.97 | 0.98 | 0.94 | 0.00 | 0.00 | 0.00 | 0.00 |
| 680 | 153.4 | 12.193 | 0.95 | 0.91 | 0.96 | 0.98 | 0.93 | 0.00 | 0.00 | 0.00 | 0.00 |
| 720 | 164.7 | 12.160 | 0.95 | 0.91 | 0.96 | 0.98 | 0.93 | 0.00 | 0.01 | 0.00 | 0.00 |
| 760 | 171.2 | 12.147 | 0.95 | 0.90 | 0.96 | 0.98 | 0.92 | 0.00 | 0.01 | 0.00 | 0.00 |
| 800 | 185.0 | 12.337 | 0.94 | 0.89 | 0.94 | 0.97 | 0.91 | 0.00 | 0.00 | 0.00 | 0.00 |
| 840 | 201.7 | 12.264 | 0.94 | 0.87 | 0.94 | 0.98 | 0.90 | 0.00 | 0.01 | 0.01 | 0.00 |
| 880 | 202.5 | 12.258 | 0.94 | 0.90 | 0.94 | 0.96 | 0.92 | 0.00 | 0.01 | 0.00 | 0.01 |
| 920 | 216.8 | 12.221 | 0.94 | 0.88 | 0.94 | 0.97 | 0.91 | 0.00 | 0.01 | 0.00 | 0.00 |
| 960 | 227.0 | 12.319 | 0.93 | 0.88 | 0.93 | 0.96 | 0.90 | 0.00 | 0.01 | 0.00 | 0.00 |
| 1000 | 237.3 | 12.326 | 0.93 | 0.87 | 0.95 | 0.96 | 0.90 | 0.01 | 0.01 | 0.01 | 0.00 |
| 1040 | 244.5 | 12.334 | 0.93 | 0.86 | 0.93 | 0.96 | 0.89 | 0.01 | 0.02 | 0.01 | 0.01 |
| 1080 | 259.6 | 12.349 | 0.92 | 0.84 | 0.93 | 0.96 | 0.88 | 0.01 | 0.02 | 0.01 | 0.01 |
| 1120 | 270.2 | 12.476 | 0.91 | 0.82 | 0.92 | 0.95 | 0.86 | 0.01 | 0.01 | 0.01 | 0.01 |
| 1160 | 279.2 | 12.322 | 0.91 | 0.85 | 0.93 | 0.96 | 0.88 | 0.01 | 0.01 | 0.01 | 0.01 |
| 1200 | 288.2 | 12.266 | 0.92 | 0.85 | 0.94 | 0.96 | 0.88 | 0.01 | 0.01 | 0.01 | 0.01 |
| 1240 | 296.5 | 12.377 | 0.92 | 0.85 | 0.92 | 0.96 | 0.88 | 0.01 | 0.01 | 0.01 | 0.01 |
| 1280 | 324.4 | 12.445 | 0.90 | 0.81 | 0.91 | 0.94 | 0.85 | 0.01 | 0.02 | 0.01 | 0.01 |
| 1320 | 327.2 | 12.480 | 0.89 | 0.78 | 0.88 | 0.94 | 0.83 | 0.01 | 0.04 | 0.03 | 0.01 |
| 1360 | 351.0 | 12.744 | 0.85 | 0.68 | 0.81 | 0.91 | 0.74 | 0.03 | 0.10 | 0.06 | 0.04 |
| 1400 | 376.6 | 12.745 | 0.83 | 0.67 | 0.82 | 0.90 | 0.74 | 0.05 | 0.14 | 0.03 | 0.04 |
| 1440 | 397.8 | 12.688 | 0.85 | 0.71 | 0.82 | 0.92 | 0.77 | 0.06 | 0.19 | 0.10 | 0.03 |
| 1480 | 391.6 | 12.673 | 0.85 | 0.71 | 0.85 | 0.91 | 0.77 | 0.06 | 0.13 | 0.05 | 0.04 |
| 1520 | 395.5 | 12.541 | 0.85 | 0.70 | 0.84 | 0.91 | 0.77 | 0.06 | 0.21 | 0.08 | 0.03 |
| 1560 | 406.7 | 12.634 | 0.83 | 0.68 | 0.82 | 0.90 | 0.75 | 0.03 | 0.09 | 0.06 | 0.03 |
| 1600 | 425.7 | 12.559 | 0.82 | 0.65 | 0.82 | 0.90 | 0.72 | 0.03 | 0.13 | 0.04 | 0.02 |
| 1640 | 437.8 | 12.675 | 0.79 | 0.57 | 0.78 | 0.87 | 0.66 | 0.11 | 0.55 | 0.10 | 0.11 |
| 1680 | 465.4 | 12.994 | 0.72 | 0.46 | 0.70 | 0.79 | 0.57 | 0.14 | 0.90 | 0.18 | 0.16 |
| 1720 | 489.6 | 13.028 | 0.67 | 0.39 | 0.70 | 0.79 | 0.52 | 0.24 | 1.09 | 0.27 | 0.25 |
| 1760 | 510.9 | 13.355 | 0.62 | 0.23 | 0.62 | 0.68 | 0.39 | 0.27 | 1.22 | 0.40 | 0.33 |
| 1800 | 524.0 | 13.892 | 0.49 | 0.13 | 0.46 | 0.56 | 0.27 | 0.62 | 1.75 | 0.85 | 0.66 |
| 1840 | 549.6 | 14.164 | 0.31 | 0.05 | 0.30 | 0.40 | 0.16 | 1.21 | 2.48 | 1.16 | 1.29 |
| 1880 | 563.6 | 14.234 | 0.26 | 0.08 | 0.23 | 0.38 | 0.16 | 1.18 | 2.35 | 1.21 | 0.93 |
| 1920 | 572.2 | 14.331 | 0.17 | 0.05 | 0.18 | 0.34 | 0.11 | 1.67 | 2.65 | 1.52 | 1.49 |
| 1960 | 600.2 | 14.719 | 0.12 | 0.02 | 0.15 | 0.29 | 0.08 | 2.12 | 3.06 | 1.35 | 1.43 |
| 2000 | 642.6 | 15.061 | 0.06 | 0.03 | 0.08 | 0.19 | 0.06 | 2.09 | 3.59 | 1.31 | 1.75 |
| 2040 | 665.4 | 15.125 | 0.02 | 0.01 | 0.01 | 0.14 | 0.02 | 3.38 | 4.60 | 2.92 | 3.04 |
| 2080 | 661.4 | 15.187 | 0.02 | 0.01 | 0.01 | 0.07 | 0.02 | 3.64 | 5.02 | 4.82 | 2.99 |
| 2120 | 672.9 | 15.665 | 0.01 | -0.01 | -0.01 | 0.06 | 0.00 | 3.40 | 4.86 | 4.68 | 2.56 |
| 2160 | 692.2 | 15.930 | -0.01 | 0.00 | -0.01 | 0.04 | 0.00 | 4.06 | 5.32 | 3.75 | 2.43 |
| 2200 | 718.9 | 15.748 | 0.01 | 0.00 | 0.01 | 0.02 | 0.01 | 5.65 | 7.06 | 5.27 | 4.04 |

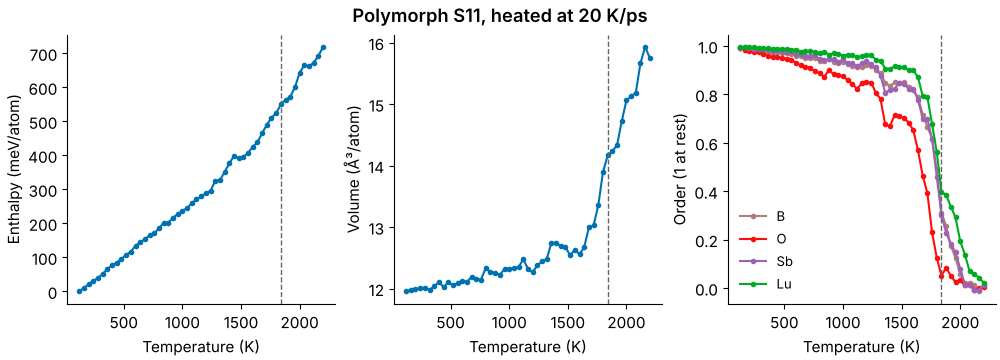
The enthalpy (from the first point), volume and each element's order as polymorph S11 is heated at 20 K/ps in the learned potential. The dashed line, at 1840 K, is where the order's mean over the atoms falls under 0.25 for good.

Heated at 20 K/ps, the crystal lost its order at about 1840 K, and all its atoms flowed from about 2040 K. A perfect crystal with no surface superheats at this rate, so it would melt below where it flowed.

Another run, with the order's mean over the atoms, and the least move among the elements:

| T (K) | Enthalpy (meV/atom) | V (Å³/atom) | Mean order | Move |
| --- | --- | --- | --- | --- |
| 120 | 0.0 | 11.979 | 0.99 | 0.00 |
| 160 | 8.9 | 11.998 | 0.99 | 0.00 |
| 200 | 19.8 | 11.992 | 0.98 | 0.00 |
| 240 | 30.8 | 12.034 | 0.98 | 0.00 |
| 280 | 41.2 | 12.019 | 0.98 | 0.00 |
| 320 | 54.1 | 12.031 | 0.97 | 0.00 |
| 360 | 61.8 | 12.088 | 0.97 | 0.00 |
| 400 | 72.8 | 12.068 | 0.96 | 0.00 |
| 440 | 85.1 | 12.088 | 0.96 | 0.00 |
| 480 | 93.9 | 12.042 | 0.96 | 0.00 |
| 520 | 109.2 | 12.112 | 0.95 | 0.00 |
| 560 | 119.4 | 12.118 | 0.95 | 0.00 |
| 600 | 124.9 | 12.014 | 0.95 | 0.00 |
| 640 | 144.7 | 12.068 | 0.94 | 0.00 |
| 680 | 150.1 | 12.225 | 0.94 | 0.00 |
| 720 | 155.2 | 12.216 | 0.94 | 0.00 |
| 760 | 174.2 | 12.217 | 0.93 | 0.00 |
| 800 | 182.9 | 12.194 | 0.92 | 0.00 |
| 840 | 193.4 | 12.382 | 0.91 | 0.00 |
| 880 | 200.9 | 12.360 | 0.90 | 0.00 |
| 920 | 218.5 | 12.342 | 0.89 | 0.00 |
| 960 | 230.1 | 12.287 | 0.90 | 0.00 |
| 1000 | 238.1 | 12.305 | 0.90 | 0.00 |
| 1040 | 248.8 | 12.235 | 0.90 | 0.00 |
| 1080 | 251.0 | 12.267 | 0.89 | 0.00 |
| 1120 | 270.1 | 12.289 | 0.90 | 0.00 |
| 1160 | 279.2 | 12.296 | 0.88 | 0.01 |
| 1200 | 300.4 | 12.397 | 0.87 | 0.01 |
| 1240 | 298.5 | 12.384 | 0.87 | 0.01 |
| 1280 | 313.5 | 12.444 | 0.86 | 0.01 |
| 1320 | 325.4 | 12.401 | 0.87 | 0.01 |
| 1360 | 330.9 | 12.403 | 0.85 | 0.01 |
| 1400 | 339.4 | 12.340 | 0.85 | 0.01 |
| 1440 | 376.3 | 12.406 | 0.82 | 0.02 |
| 1480 | 393.0 | 12.526 | 0.76 | 0.04 |
| 1520 | 402.5 | 12.467 | 0.76 | 0.03 |
| 1560 | 411.0 | 12.541 | 0.78 | 0.04 |
| 1600 | 435.3 | 12.762 | 0.74 | 0.05 |
| 1640 | 435.1 | 12.884 | 0.74 | 0.03 |
| 1680 | 458.2 | 12.809 | 0.71 | 0.04 |
| 1720 | 474.5 | 12.598 | 0.74 | 0.03 |
| 1760 | 470.3 | 12.684 | 0.73 | 0.06 |
| 1800 | 518.6 | 13.102 | 0.49 | 0.15 |
| 1840 | 546.5 | 13.292 | 0.32 | 0.26 |
| 1880 | 575.6 | 13.902 | 0.26 | 0.44 |
| 1920 | 586.7 | 14.169 | 0.18 | 0.78 |
| 1960 | 615.3 | 14.802 | 0.11 | 1.47 |
| 2000 | 620.7 | 15.317 | 0.07 | 1.88 |
| 2040 | 650.6 | 15.884 | 0.01 | 3.14 |
| 2080 | 681.0 | 15.840 | 0.02 | 3.16 |
| 2120 | 678.2 | 15.852 | 0.00 | 4.40 |
| 2160 | 676.7 | 16.081 | 0.02 | 3.42 |

Another run, with the order's mean over the atoms, and the least move among the elements:

| T (K) | Enthalpy (meV/atom) | V (Å³/atom) | Mean order | Move |
| --- | --- | --- | --- | --- |
| 120 | 0.0 | 11.995 | 0.99 | 0.00 |
| 160 | 8.5 | 11.992 | 0.99 | 0.00 |
| 200 | 18.9 | 12.005 | 0.98 | 0.00 |
| 240 | 31.6 | 11.995 | 0.98 | 0.00 |
| 280 | 39.4 | 12.026 | 0.98 | 0.00 |
| 320 | 52.3 | 12.051 | 0.97 | 0.00 |
| 360 | 60.8 | 12.038 | 0.97 | 0.00 |
| 400 | 70.9 | 12.071 | 0.96 | 0.00 |
| 440 | 83.6 | 12.015 | 0.96 | 0.00 |
| 480 | 94.5 | 12.066 | 0.96 | 0.00 |
| 520 | 103.8 | 12.144 | 0.95 | 0.00 |
| 560 | 111.9 | 12.198 | 0.94 | 0.00 |
| 600 | 125.0 | 12.134 | 0.94 | 0.00 |
| 640 | 140.8 | 12.138 | 0.94 | 0.00 |
| 680 | 151.4 | 12.153 | 0.93 | 0.00 |
| 720 | 165.7 | 12.231 | 0.93 | 0.00 |
| 760 | 173.9 | 12.316 | 0.92 | 0.00 |
| 800 | 179.7 | 12.223 | 0.92 | 0.00 |
| 840 | 196.3 | 12.296 | 0.90 | 0.00 |
| 880 | 206.1 | 12.213 | 0.92 | 0.00 |
| 920 | 212.3 | 12.301 | 0.91 | 0.00 |
| 960 | 222.2 | 12.191 | 0.91 | 0.00 |
| 1000 | 237.4 | 12.185 | 0.91 | 0.00 |
| 1040 | 251.6 | 12.209 | 0.89 | 0.01 |
| 1080 | 256.6 | 12.264 | 0.89 | 0.01 |
| 1120 | 277.7 | 12.325 | 0.88 | 0.01 |
| 1160 | 293.2 | 12.219 | 0.89 | 0.01 |
| 1200 | 295.1 | 12.379 | 0.88 | 0.01 |
| 1240 | 306.7 | 12.299 | 0.86 | 0.01 |
| 1280 | 325.0 | 12.396 | 0.84 | 0.01 |
| 1320 | 333.4 | 12.407 | 0.85 | 0.01 |
| 1360 | 355.9 | 12.485 | 0.83 | 0.01 |
| 1400 | 343.0 | 12.421 | 0.84 | 0.01 |
| 1440 | 369.9 | 12.645 | 0.81 | 0.01 |
| 1480 | 389.2 | 12.587 | 0.80 | 0.01 |
| 1520 | 388.1 | 12.480 | 0.82 | 0.02 |
| 1560 | 411.3 | 12.598 | 0.79 | 0.02 |
| 1600 | 411.7 | 12.730 | 0.78 | 0.03 |
| 1640 | 435.9 | 12.724 | 0.77 | 0.02 |
| 1680 | 430.7 | 12.562 | 0.81 | 0.02 |
| 1720 | 461.6 | 12.589 | 0.76 | 0.02 |
| 1760 | 482.6 | 12.976 | 0.69 | 0.04 |
| 1800 | 501.3 | 12.917 | 0.63 | 0.06 |
| 1840 | 534.9 | 13.191 | 0.52 | 0.11 |
| 1880 | 571.9 | 13.818 | 0.33 | 0.36 |
| 1920 | 592.6 | 14.171 | 0.16 | 1.10 |
| 1960 | 594.7 | 14.244 | 0.14 | 0.81 |
| 2000 | 624.7 | 14.649 | 0.09 | 1.83 |
| 2040 | 634.7 | 15.242 | 0.06 | 2.20 |
| 2080 | 651.6 | 15.671 | 0.06 | 2.82 |
| 2120 | 662.5 | 15.634 | 0.03 | 1.65 |
| 2160 | 670.2 | 15.452 | 0.02 | 1.71 |
| 2200 | 706.2 | 15.439 | 0.01 | 2.42 |

Read in the same way, the runs give:

| Run | Order lost (K) | Flows (K) |
| --- | --- | --- |
| 1 | 1840 | 2040 |
| 2 | 1920 | 2000 |
| 3 | 1920 | 2000 |

Over 3 independent heating runs the order was lost at 1893 ± 27 K. That error is the runs' scatter, and leaves out the potential's own. It is the standard error of the mean, or half the step between rows if that is larger.

### The crystal beside its own melt

A second copy of the box was melted, and cooled to 1400 K. That melt and the crystal were each followed there for 8 ps at zero pressure. The enthalpy is from the crystal at rest. Errors are from five blocks, and are doubled, since blocks so short are correlated.

|  | Enthalpy (meV/atom) | V (Å³/atom) |
| --- | --- | --- |
| Crystal | 381.1 ± 1.9 | 12.457 ± 0.065 |
| Melt | 458.0 ± 8.4 | 15.468 ± 0.275 |

So the heat of melting at that temperature is 458.0 − 381.1 = 77 ± 9 meV per atom, and the volume changes by 15.468/12.457 − 1 = 24%. A melt that is thick at that temperature may not have had time to settle, which those errors leave out.

A surface takes away the barrier to melting, so such a melt was stacked on a slab of the crystal 29.7 Å thick, cut across the a axis where that leaves the least dipole. That gave 960 atoms, 48.5 Å long, with two interfaces of 274 Å². Copies settled for 4 ps at each temperature and then ran for 40 ps at zero pressure. Melting takes up heat and freezing gives it out, so the enthalpy shows which side grows. The table has it in meV per atom, from the mean of each run's first three values.

| Time (ps) | 1120 K | 1260 K | 1400 K | 1540 K | 1680 K | 1820 K |
| --- | --- | --- | --- | --- | --- | --- |
| 1 | 0.5 | 0.7 | 2.0 | 1.4 | 2.4 | -1.5 |
| 3 | 3.2 | 0.2 | 3.5 | -2.1 | -2.6 | -2.5 |
| 5 | -3.7 | -0.9 | -5.5 | 0.7 | 0.2 | 4.0 |
| 7 | 1.8 | -8.0 | 2.4 | -0.8 | 1.6 | 10.4 |
| 9 | -8.2 | -7.0 | 7.2 | -2.0 | -1.1 | 19.5 |
| 11 | -0.2 | -2.0 | 5.5 | 4.8 | 16.1 | 16.4 |
| 13 | 4.1 | -8.7 | 6.1 | 9.0 | 16.4 | 10.4 |
| 15 | -1.0 | -10.6 | -5.8 | 12.8 | 18.2 | 18.0 |
| 17 | -2.6 | -6.5 | -3.3 | 10.2 | 15.7 | 13.4 |
| 19 | 0.5 | -5.4 | -0.2 | 1.9 | 18.8 | 13.2 |
| 21 | -1.1 | -4.2 | 0.9 | 25.1 | 15.8 | 13.4 |
| 23 | -0.8 | -4.1 | 9.1 | 16.8 | 8.5 | 20.7 |
| 25 | -3.6 | -2.6 | 15.7 | 14.6 | 6.6 | 15.1 |
| 27 | -5.8 | 1.0 | -0.5 | 17.3 | 5.6 | 17.8 |
| 29 | -2.6 | 1.8 | -2.3 | 21.5 | 18.6 | 23.9 |
| 31 | 4.5 | -9.4 | 2.4 | 6.2 | 25.6 | 15.4 |
| 33 | -5.9 | -9.5 | 8.7 | 7.4 | 14.0 | 18.6 |
| 35 | -0.6 | -8.4 | 8.5 | 22.4 | 15.9 | 27.8 |
| 37 | -4.9 | -7.0 | 2.7 | 8.1 | 18.4 | 23.0 |
| 39 | 3.5 | -13.7 | -2.2 | 13.0 | 17.9 | 25.9 |

The mean of the last three values, over the heat of melting of 77 meV per atom, is the run's rise, which is about the share of the box that melted between those times. It misses what melted sooner, so it can be small in a hot run whose slab has gone. Its error is from the scatter between successive values, taken 1.6 times since they are correlated. The table also gives the share of each element's atoms in the slab that ended within 1.5 Å of where they began, and the share of the melt's atoms within 0.7 Å of the crystal's lattice, carried on beyond its faces, at the start and at the end. A run melts if its rise is over 6% and over twice its error. If instead no element kept 30% of its places, its slab counts as gone, by melting while it settled, provided that a colder run melted. Otherwise it has only left its places, as sliding would do too. It grows if half the melt ends on the lattice, or if the enthalpy fell by 6% and the share on the lattice rose by 10 points, since a cold melt also gives out heat by relaxing.

| T (K) | Rise (%) | B kept (%) | O kept (%) | Sb kept (%) | Lu kept (%) | Melt on the lattice (%) | Verdict |
| --- | --- | --- | --- | --- | --- | --- | --- |
| 1120 | -1 ± 7 | 95 | 83 | 92 | 96 | 6 to 8 | steady |
| 1260 | -13 ± 5 | 84 | 70 | 82 | 79 | 8 to 4 | steady |
| 1400 | 4 ± 8 | 85 | 51 | 79 | 81 | 6 to 2 | steady |
| 1540 | 19 ± 11 | 20 | 11 | 21 | 27 | 5 to 2 | left its places |
| 1680 | 23 ± 8 | 9 | 7 | 8 | 2 | 5 to 4 | melts |
| 1820 | 33 ± 7 | 3 | 2 | 9 | 0 | 4 to 4 | melts |

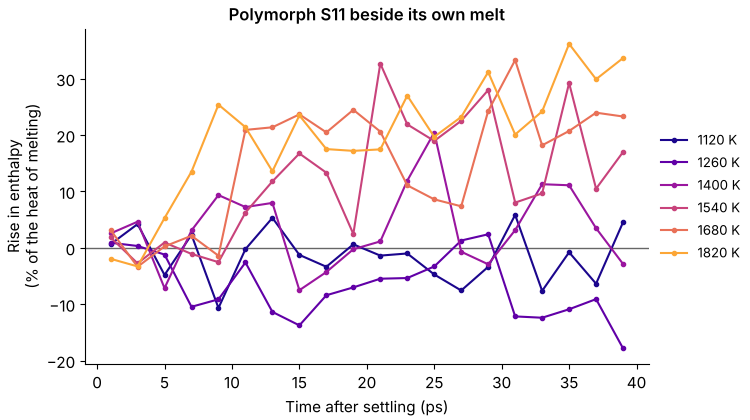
The enthalpy of a box of polymorph S11 and its melt against time, at 6 temperatures, from each run's start and as a share of the heat of melting. A rising line is melting, and a falling one is growth or a relaxing melt. A level line is a slab that neither melts nor grows, or one that has already gone.

Beside its own melt it melted from 1680 K, and at 1540 K did not clearly melt in 40 ps. It was never seen to grow, so the melting point may be well below 1680 K, and below runs in which the slab stood. A complex crystal grows far more slowly than it melts, and a slab this thin can melt a little below the bulk. This is melting to a liquid of the same composition, and a real sample may first split into other compounds, which takes longer than any of these runs.

### Runs at fixed temperatures

Independent runs began from the crystal at rest. Each settled for 10 ps and was measured for 20 ps at zero pressure, and then ran for 20 ps in its mean cell with a weak thermostat, so that the vibrations are undisturbed. The temperatures were chosen from the runs above. The enthalpy is measured from the crystal at rest, and errors are from five blocks.

| T set (K) | T found (K) | Enthalpy (meV/atom) | V (Å³/atom) | a (Å) | b (Å) | c (Å) | α (°) | β (°) | γ (°) |
| --- | --- | --- | --- | --- | --- | --- | --- | --- | --- |
| 300 | 299 | 78.5 ± 0.4 | 12.017 ± 0.008 | 8.122 ± 0.007 | 8.131 ± 0.006 | 8.257 ± 0.009 | 72.15 ± 0.03 | 72.45 ± 0.06 | 72.06 ± 0.04 |
| 575 | 577 | 153.0 ± 1.7 | 12.128 ± 0.011 | 8.168 ± 0.009 | 8.175 ± 0.020 | 8.231 ± 0.012 | 72.20 ± 0.09 | 72.54 ± 0.09 | 72.23 ± 0.09 |
| 850 | 848 | 227.7 ± 2.2 | 12.223 ± 0.019 | 8.142 ± 0.019 | 8.215 ± 0.018 | 8.274 ± 0.008 | 72.37 ± 0.13 | 72.62 ± 0.20 | 72.17 ± 0.09 |
| 1150 | 1153 | 313.8 ± 2.1 | 12.369 ± 0.023 | 8.206 ± 0.018 | 8.228 ± 0.024 | 8.276 ± 0.022 | 72.42 ± 0.07 | 72.72 ± 0.17 | 72.53 ± 0.13 |
| 1425 | 1413 | 401.3 ± 1.5 | 12.592 ± 0.055 | 8.314 ± 0.037 | 8.210 ± 0.032 | 8.245 ± 0.025 | 73.46 ± 0.09 | 73.45 ± 0.18 | 73.22 ± 0.18 |

A run that is still changing shows a drift. These are successive tenths of each measured stretch, as the enthalpy in meV per atom and V in Å³ per atom.

| Tenth | 300 K | 575 K | 850 K | 1150 K | 1425 K |
| --- | --- | --- | --- | --- | --- |
| 1 | 78.3, 12.007 | 151.0, 12.109 | 224.3, 12.279 | 314.0, 12.318 | 405.2, 12.627 |
| 2 | 76.5, 11.985 | 151.4, 12.140 | 227.5, 12.236 | 315.6, 12.332 | 390.3, 12.440 |
| 3 | 78.0, 12.051 | 151.9, 12.120 | 233.6, 12.219 | 313.2, 12.345 | 393.0, 12.440 |
| 4 | 77.2, 12.013 | 157.9, 12.071 | 233.4, 12.252 | 306.0, 12.438 | 406.2, 12.380 |
| 5 | 78.5, 12.008 | 161.7, 12.121 | 227.1, 12.279 | 306.0, 12.370 | 406.4, 12.639 |
| 6 | 79.1, 12.049 | 155.0, 12.121 | 230.9, 12.218 | 319.4, 12.496 | 405.3, 12.616 |
| 7 | 79.3, 11.987 | 152.8, 12.142 | 231.3, 12.194 | 318.9, 12.395 | 404.6, 12.690 |
| 8 | 80.1, 12.017 | 151.3, 12.138 | 228.5, 12.245 | 323.7, 12.379 | 394.5, 12.661 |
| 9 | 78.6, 12.006 | 149.1, 12.085 | 220.4, 12.196 | 313.0, 12.330 | 405.1, 12.689 |
| 10 | 79.0, 12.051 | 147.5, 12.235 | 219.9, 12.110 | 308.0, 12.291 | 402.3, 12.738 |

Straight lines were put through the runs at 300, 575, 850 and 1150 K. They take the two coldest runs, and further ones for as long as the framework stands, no element diffuses and the relaxed frame stays within 3 meV per atom of the coldest's (below). A line's slope is Σ (T − T̄) y / Σ (T − T̄)², where T is the temperature found and Σ (T − T̄)² = 401561 K². With y = ln V, the volume's expansion is 13.404/401561 = 33 ± 2 × 10⁻⁶/K. The same for a, b and c gives 10 ± 5, 14 ± 3 and 4 ± 4 × 10⁻⁶/K. With y the enthalpy in meV, the heat capacity is 110683/401561 = 0.2756 meV/K per atom, or 3.20 ± 0.03 k. The errors are from the blocks' errors, or from the points' scatter about the line where that is larger. These are means over that range with classical nuclei, and a classical harmonic crystal has exactly 3 k.

### Whether it survives

The last frame of each run was relaxed at 0 K, cell and all. A crystal that only vibrated returns to its starting energy, one that gathered defects ends above it, and an end below it is a lower structure or distortion that this box can hold. The framework counts as standing if the order's mean over the atoms is over 0.2 and some element's is over 0.3.

| T (K) | B order | O order | Sb order | Lu order | Mean order | Relaxed energy (meV/atom) | Relaxed V (Å³/atom) | Atoms off their sites |
| --- | --- | --- | --- | --- | --- | --- | --- | --- |
| 300 | 0.98 | 0.97 | 0.98 | 0.99 | 0.97 | 0.0 | 11.939 | 0 |
| 575 | 0.97 | 0.94 | 0.97 | 0.99 | 0.95 | 0.0 | 11.938 | 0 |
| 850 | 0.94 | 0.90 | 0.95 | 0.97 | 0.92 | 0.0 | 11.934 | 0 |
| 1150 | 0.91 | 0.84 | 0.93 | 0.95 | 0.88 | 0.0 | 11.937 | 0 |
| 1425 | 0.86 | 0.71 | 0.87 | 0.91 | 0.77 | 7.0 | 12.021 | 5 O |

The framework stood for 50 ps at 300, 575, 850, 1150 and 1425 K. Relaxed at 0 K, the last frame from 300, 575, 850 and 1150 K returned to the starting structure. That from 1425 K ended 7.0 meV per atom above the starting structure, with 5 atoms more than 0.7 Å from any starting site of their element. O changed place at 1425 K without travelling far, whether by hops, by groups that turn or by a part that slid.

### Thermal motion

The atoms' paths were followed over the last 40 ps of each run.

The mean squared displacement of B, in Å²:

| Time (ps) | 300 K | 575 K | 850 K | 1150 K | 1425 K |
| --- | --- | --- | --- | --- | --- |
| 0.05 | 0.021 | 0.040 | 0.061 | 0.084 | 0.105 |
| 0.10 | 0.033 | 0.062 | 0.096 | 0.136 | 0.177 |
| 0.15 | 0.039 | 0.071 | 0.109 | 0.157 | 0.213 |
| 0.25 | 0.048 | 0.089 | 0.135 | 0.196 | 0.262 |
| 0.45 | 0.038 | 0.073 | 0.115 | 0.176 | 0.265 |
| 0.75 | 0.033 | 0.062 | 0.101 | 0.154 | 0.246 |
| 1.35 | 0.034 | 0.063 | 0.107 | 0.165 | 0.267 |
| 2.30 | 0.037 | 0.070 | 0.109 | 0.163 | 0.279 |
| 4.00 | 0.037 | 0.069 | 0.109 | 0.170 | 0.289 |
| 6.00 | 0.036 | 0.068 | 0.113 | 0.166 | 0.303 |
| 8.00 | 0.037 | 0.072 | 0.108 | 0.169 | 0.301 |
| 10.00 | 0.036 | 0.068 | 0.109 | 0.170 | 0.310 |
| 12.00 | 0.038 | 0.067 | 0.111 | 0.171 | 0.320 |
| 14.00 | 0.038 | 0.073 | 0.108 | 0.155 | 0.327 |
| 16.00 | 0.036 | 0.071 | 0.100 | 0.176 | 0.317 |

The mean squared displacement of O, in Å²:

| Time (ps) | 300 K | 575 K | 850 K | 1150 K | 1425 K |
| --- | --- | --- | --- | --- | --- |
| 0.05 | 0.042 | 0.080 | 0.122 | 0.169 | 0.214 |
| 0.10 | 0.060 | 0.116 | 0.183 | 0.266 | 0.360 |
| 0.15 | 0.062 | 0.118 | 0.188 | 0.281 | 0.412 |
| 0.25 | 0.075 | 0.140 | 0.222 | 0.330 | 0.494 |
| 0.45 | 0.061 | 0.121 | 0.197 | 0.309 | 0.534 |
| 0.75 | 0.055 | 0.106 | 0.177 | 0.281 | 0.549 |
| 1.35 | 0.056 | 0.108 | 0.187 | 0.297 | 0.622 |
| 2.30 | 0.060 | 0.117 | 0.189 | 0.294 | 0.692 |
| 4.00 | 0.060 | 0.117 | 0.190 | 0.300 | 0.795 |
| 6.00 | 0.058 | 0.116 | 0.194 | 0.297 | 0.912 |
| 8.00 | 0.059 | 0.118 | 0.189 | 0.299 | 0.987 |
| 10.00 | 0.059 | 0.115 | 0.197 | 0.304 | 1.069 |
| 12.00 | 0.060 | 0.116 | 0.193 | 0.301 | 1.149 |
| 14.00 | 0.065 | 0.120 | 0.196 | 0.281 | 1.224 |
| 16.00 | 0.059 | 0.119 | 0.177 | 0.309 | 1.269 |

The mean squared displacement of Sb, in Å²:

| Time (ps) | 300 K | 575 K | 850 K | 1150 K | 1425 K |
| --- | --- | --- | --- | --- | --- |
| 0.05 | 0.013 | 0.024 | 0.036 | 0.050 | 0.063 |
| 0.10 | 0.035 | 0.064 | 0.099 | 0.137 | 0.175 |
| 0.15 | 0.048 | 0.089 | 0.140 | 0.197 | 0.262 |
| 0.25 | 0.053 | 0.097 | 0.157 | 0.228 | 0.322 |
| 0.45 | 0.038 | 0.075 | 0.120 | 0.188 | 0.304 |
| 0.75 | 0.035 | 0.064 | 0.108 | 0.168 | 0.287 |
| 1.35 | 0.034 | 0.064 | 0.113 | 0.179 | 0.315 |
| 2.30 | 0.039 | 0.075 | 0.119 | 0.180 | 0.332 |
| 4.00 | 0.037 | 0.072 | 0.118 | 0.187 | 0.344 |
| 6.00 | 0.037 | 0.074 | 0.121 | 0.190 | 0.368 |
| 8.00 | 0.038 | 0.076 | 0.120 | 0.190 | 0.354 |
| 10.00 | 0.038 | 0.071 | 0.117 | 0.182 | 0.379 |
| 12.00 | 0.039 | 0.071 | 0.126 | 0.194 | 0.389 |
| 14.00 | 0.038 | 0.076 | 0.121 | 0.175 | 0.415 |
| 16.00 | 0.037 | 0.074 | 0.116 | 0.196 | 0.375 |

The mean squared displacement of Lu, in Å²:

| Time (ps) | 300 K | 575 K | 850 K | 1150 K | 1425 K |
| --- | --- | --- | --- | --- | --- |
| 0.05 | 0.010 | 0.018 | 0.027 | 0.038 | 0.047 |
| 0.10 | 0.028 | 0.053 | 0.080 | 0.113 | 0.138 |
| 0.15 | 0.042 | 0.079 | 0.123 | 0.177 | 0.221 |
| 0.25 | 0.046 | 0.088 | 0.141 | 0.220 | 0.299 |
| 0.45 | 0.036 | 0.070 | 0.110 | 0.180 | 0.283 |
| 0.75 | 0.029 | 0.054 | 0.091 | 0.144 | 0.247 |
| 1.35 | 0.030 | 0.056 | 0.100 | 0.162 | 0.273 |
| 2.30 | 0.034 | 0.066 | 0.106 | 0.167 | 0.275 |
| 4.00 | 0.032 | 0.064 | 0.100 | 0.170 | 0.279 |
| 6.00 | 0.033 | 0.064 | 0.107 | 0.161 | 0.298 |
| 8.00 | 0.033 | 0.067 | 0.105 | 0.167 | 0.292 |
| 10.00 | 0.034 | 0.066 | 0.100 | 0.156 | 0.316 |
| 12.00 | 0.034 | 0.065 | 0.104 | 0.170 | 0.314 |
| 14.00 | 0.035 | 0.063 | 0.103 | 0.165 | 0.339 |
| 16.00 | 0.034 | 0.062 | 0.098 | 0.177 | 0.307 |

U is the variance of an atom's position along one direction, for the atoms that kept to one site, with their mean position over each picosecond within 1 Å of it, and B = 8π²U is the thermal factor that diffraction would measure. Their errors are from the scatter among copies of one site, and from how far the run was off its temperature, and are doubled, since the copies don't move independently. The counts and the furthest move compare an atom's mean position in the last picosecond with that in the first, so they leave out vibration and fast turning. D is a sixth of the slope of the mean squared displacement, between a tenth and four tenths of the run. It is resolved if it's over three times its error, from resampling the atoms, and ten atoms went beyond 2 Å, or if it's over twice its error and five went beyond 6 Å. The element then diffuses if two went beyond 6 Å, and otherwise D is an upper limit. Short of that, it changes place if any atom went beyond 2 Å, and strays if over a quarter of its atoms didn't keep to one site. Otherwise it vibrates, off its site if half its atoms ended over 0.5 Å from any.

| T (K) | Element | Atoms | Kept one site | Median from a site (Å) | U (Å²) | B (Å²) | Over 2 Å | Over 6 Å | Furthest (Å) | D (cm²/s) | Verdict |
| --- | --- | --- | --- | --- | --- | --- | --- | --- | --- | --- | --- |
| 300 | B | 64 | 64 | 0.03 | 0.0060 ± 0.0001 | 0.48 ± 0.01 | 0 | 0 | 0.1 | not resolved | vibrates |
| 300 | O | 192 | 192 | 0.03 | 0.0098 ± 0.0001 | 0.78 ± 0.01 | 0 | 0 | 0.1 | not resolved | vibrates |
| 300 | Sb | 40 | 40 | 0.03 | 0.0063 ± 0.0001 | 0.50 ± 0.01 | 0 | 0 | 0.1 | not resolved | vibrates |
| 300 | Lu | 24 | 24 | 0.03 | 0.0055 ± 0.0001 | 0.44 ± 0.01 | 0 | 0 | 0.1 | not resolved | vibrates |
| 575 | B | 64 | 64 | 0.04 | 0.0115 ± 0.0002 | 0.91 ± 0.01 | 0 | 0 | 0.1 | not resolved | vibrates |
| 575 | O | 192 | 192 | 0.04 | 0.0193 ± 0.0002 | 1.52 ± 0.01 | 0 | 0 | 0.1 | not resolved | vibrates |
| 575 | Sb | 40 | 40 | 0.04 | 0.0122 ± 0.0002 | 0.96 ± 0.02 | 0 | 0 | 0.1 | not resolved | vibrates |
| 575 | Lu | 24 | 24 | 0.03 | 0.0107 ± 0.0002 | 0.85 ± 0.02 | 0 | 0 | 0.1 | not resolved | vibrates |
| 850 | B | 64 | 64 | 0.05 | 0.0184 ± 0.0002 | 1.45 ± 0.02 | 0 | 0 | 0.2 | not resolved | vibrates |
| 850 | O | 192 | 192 | 0.07 | 0.0319 ± 0.0003 | 2.52 ± 0.02 | 0 | 0 | 0.5 | not resolved | vibrates |
| 850 | Sb | 40 | 40 | 0.07 | 0.0200 ± 0.0004 | 1.58 ± 0.03 | 0 | 0 | 0.2 | not resolved | vibrates |
| 850 | Lu | 24 | 24 | 0.06 | 0.0175 ± 0.0004 | 1.38 ± 0.03 | 0 | 0 | 0.2 | not resolved | vibrates |
| 1150 | B | 64 | 64 | 0.10 | 0.0279 ± 0.0004 | 2.21 ± 0.03 | 0 | 0 | 0.3 | not resolved | vibrates |
| 1150 | O | 192 | 191 | 0.12 | 0.0500 ± 0.0005 | 3.95 ± 0.04 | 0 | 0 | 1.2 | not resolved | vibrates |
| 1150 | Sb | 40 | 40 | 0.11 | 0.0305 ± 0.0004 | 2.41 ± 0.03 | 0 | 0 | 0.4 | not resolved | vibrates |
| 1150 | Lu | 24 | 24 | 0.10 | 0.0279 ± 0.0007 | 2.20 ± 0.06 | 0 | 0 | 0.3 | not resolved | vibrates |
| 1425 | B | 64 | 63 | 0.18 | 0.0501 ± 0.0022 | 3.95 ± 0.17 | 0 | 0 | 0.9 | not resolved | vibrates |
| 1425 | O | 192 | 83 | 0.27 | 0.0841 ± 0.0030 | 6.64 ± 0.24 | 25 | 0 | 3.3 | at most 6.57e-7 ± 9.41e-8 | changes place |
| 1425 | Sb | 40 | 40 | 0.21 | 0.0609 ± 0.0040 | 4.80 ± 0.31 | 0 | 0 | 1.0 | not resolved | vibrates |
| 1425 | Lu | 24 | 21 | 0.26 | 0.0492 ± 0.0027 | 3.89 ± 0.21 | 0 | 0 | 0.9 | not resolved | vibrates |

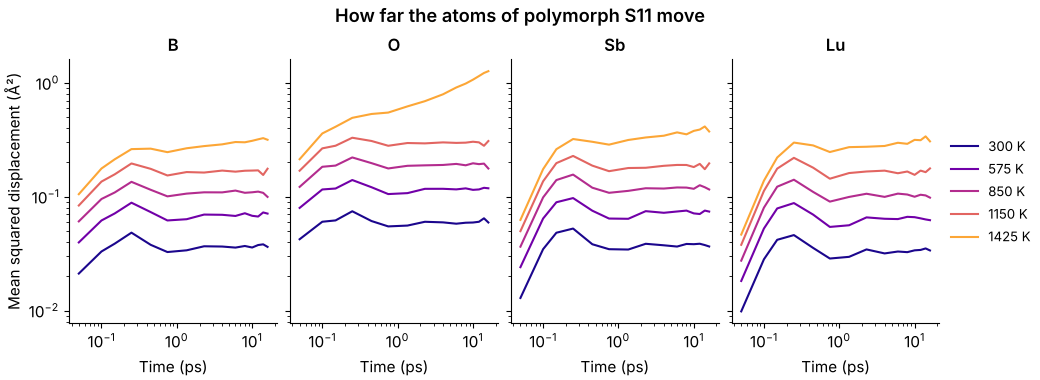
Each element's mean squared displacement against time in polymorph S11, with no defects put in. A level line is bounded motion, such as vibration or a group's turning, and one that keeps rising is hopping, diffusion or the sliding of layers or chains.

### Radial distributions

g(r) is the density of one element's atoms at a distance r from another's, over their mean density. It was gathered in the mean cell in steps of 0.05 Å, and is printed in steps of 0.1 Å from the first that isn't empty.

At 300 K:

| r (Å) | B–B | B–O | B–Sb | B–Lu | O–O | O–Sb | O–Lu | Sb–Sb | Sb–Lu | Lu–Lu |
| --- | --- | --- | --- | --- | --- | --- | --- | --- | --- | --- |
| 1.25 | 0 | 0.53 | 0 | 0 | 0 | 0 | 0 | 0 | 0 | 0 |
| 1.35 | 0 | 17.67 | 0 | 0 | 0 | 0 | 0 | 0 | 0 | 0 |
| 1.45 | 0 | 6.99 | 0 | 0 | 0 | 0 | 0 | 0 | 0 | 0 |
| 1.55 | 0 | 0.03 | 0 | 0 | 0 | 0 | 0 | 0 | 0 | 0 |
| 1.65 | 0 | 0 | 0 | 0 | 0 | 0 | 0 | 0 | 0 | 0 |
| 1.75 | 0 | 0 | 0 | 0 | 0 | 0 | 0 | 0 | 0 | 0 |
| 1.85 | 0 | 0 | 0 | 0 | 0 | 0.06 | 0 | 0 | 0 | 0 |
| 1.95 | 0 | 0 | 0 | 0 | 0 | 3.96 | 0 | 0 | 0 | 0 |
| 2.05 | 0 | 0 | 0 | 0 | 0 | 5.99 | 0.28 | 0 | 0 | 0 |
| 2.15 | 0 | 0 | 0 | 0 | 0 | 1.29 | 3.37 | 0 | 0 | 0 |
| 2.25 | 0 | 0 | 0 | 0 | 0.57 | 0.29 | 7.39 | 0 | 0 | 0 |
| 2.35 | 0 | 0 | 0 | 0 | 2.90 | 0.20 | 6.21 | 0 | 0 | 0 |
| 2.45 | 0 | 0.01 | 0 | 0 | 2.05 | 0.35 | 2.55 | 0 | 0 | 0 |
| 2.55 | 0 | 0.05 | 0 | 0.05 | 0.26 | 0.71 | 0.94 | 0 | 0 | 0 |
| 2.65 | 0 | 0.18 | 0.02 | 0.82 | 0.60 | 1.28 | 0.32 | 0 | 0 | 0 |
| 2.75 | 0 | 0.39 | 0.60 | 2.69 | 1.05 | 1.32 | 0.24 | 0 | 0 | 0 |
| 2.85 | 0 | 0.58 | 2.00 | 3.27 | 1.54 | 1.09 | 0.25 | 0 | 0 | 0 |
| 2.95 | 0 | 0.62 | 5.05 | 4.90 | 2.03 | 0.90 | 0.31 | 0 | 0 | 0 |
| 3.05 | 0 | 0.54 | 5.79 | 6.66 | 2.13 | 0.98 | 0.38 | 0 | 0 | 0 |
| 3.15 | 0 | 0.69 | 2.67 | 3.71 | 1.79 | 1.02 | 0.32 | 0 | 0 | 0 |
| 3.25 | 0 | 1.12 | 1.93 | 3.24 | 1.39 | 1.20 | 0.21 | 0 | 0 | 0 |
| 3.35 | 0.06 | 1.52 | 2.80 | 3.24 | 1.04 | 1.06 | 0.25 | 0 | 0 | 0 |
| 3.45 | 0.34 | 1.52 | 3.19 | 1.42 | 0.79 | 0.87 | 0.41 | 0 | 0 | 0 |
| 3.55 | 0.69 | 1.39 | 2.41 | 0.34 | 0.64 | 0.72 | 0.83 | 0 | 0 | 0 |
| 3.65 | 0.99 | 1.10 | 1.14 | 0.04 | 0.57 | 0.56 | 1.27 | 0 | 0 | 0 |
| 3.75 | 1.11 | 0.96 | 0.39 | 0.01 | 0.53 | 0.51 | 1.37 | 0.02 | 0.26 | 0.01 |
| 3.85 | 1.24 | 1.00 | 0.06 | 0.02 | 0.56 | 0.53 | 1.53 | 0.31 | 1.97 | 0.30 |
| 3.95 | 1.91 | 1.26 | 0.08 | 0.10 | 0.59 | 0.75 | 1.42 | 2.02 | 3.79 | 2.26 |
| 4.05 | 3.09 | 1.57 | 0.19 | 0.36 | 0.61 | 1.03 | 1.20 | 4.88 | 3.61 | 5.56 |
| 4.15 | 3.16 | 1.62 | 0.25 | 0.79 | 0.61 | 1.84 | 0.89 | 5.63 | 3.87 | 7.00 |
| 4.25 | 2.11 | 1.54 | 0.32 | 0.95 | 0.66 | 2.17 | 0.79 | 3.37 | 3.93 | 3.93 |
| 4.35 | 1.05 | 1.46 | 0.41 | 1.19 | 0.82 | 1.41 | 1.02 | 1.34 | 2.13 | 0.87 |
| 4.45 | 0.94 | 1.31 | 0.49 | 0.95 | 1.08 | 1.40 | 1.27 | 0.70 | 1.13 | 0.40 |
| 4.55 | 1.45 | 1.06 | 0.54 | 0.55 | 1.29 | 1.29 | 1.33 | 0.92 | 1.34 | 0.85 |
| 4.65 | 2.28 | 0.91 | 0.62 | 0.18 | 1.46 | 0.97 | 1.02 | 1.50 | 1.28 | 1.38 |
| 4.75 | 2.73 | 0.79 | 0.64 | 0.02 | 1.54 | 0.76 | 0.85 | 2.26 | 0.82 | 1.02 |
| 4.85 | 2.80 | 0.68 | 0.55 | 0 | 1.48 | 0.70 | 0.92 | 2.22 | 0.81 | 0.92 |
| 4.95 | 2.05 | 0.74 | 0.33 | 0 | 1.30 | 0.59 | 0.95 | 1.43 | 0.76 | 1.13 |
| 5.05 | 1.12 | 0.86 | 0.16 | 0 | 1.13 | 0.51 | 0.84 | 0.89 | 0.86 | 1.19 |
| 5.15 | 0.47 | 0.90 | 0.23 | 0.01 | 1.11 | 0.50 | 0.81 | 0.55 | 1.12 | 0.39 |
| 5.25 | 0.12 | 0.97 | 0.50 | 0.08 | 1.18 | 0.58 | 0.79 | 0.26 | 0.98 | 0.09 |
| 5.35 | 0.01 | 1.06 | 0.66 | 0.33 | 1.14 | 0.69 | 0.77 | 0.11 | 0.87 | 0.01 |
| 5.45 | 0 | 1.22 | 0.55 | 0.77 | 1.02 | 0.75 | 0.69 | 0.01 | 0.85 | 0 |
| 5.55 | 0 | 1.22 | 0.62 | 1.03 | 0.90 | 0.76 | 0.59 | 0 | 0.45 | 0 |
| 5.65 | 0 | 1.10 | 0.91 | 1.04 | 0.76 | 0.78 | 0.54 | 0.01 | 0.16 | 0 |
| 5.75 | 0.02 | 0.95 | 1.33 | 1.07 | 0.70 | 1.02 | 0.59 | 0.04 | 0.08 | 0 |
| 5.85 | 0.13 | 0.84 | 1.76 | 1.11 | 0.71 | 1.31 | 0.73 | 0.44 | 0.36 | 0 |
| 5.95 | 0.54 | 0.77 | 1.73 | 1.12 | 0.78 | 1.56 | 0.95 | 1.09 | 1.10 | 0 |

At 575 K:

| r (Å) | B–B | B–O | B–Sb | B–Lu | O–O | O–Sb | O–Lu | Sb–Sb | Sb–Lu | Lu–Lu |
| --- | --- | --- | --- | --- | --- | --- | --- | --- | --- | --- |
| 1.25 | 0 | 1.06 | 0 | 0 | 0 | 0 | 0 | 0 | 0 | 0 |
| 1.35 | 0 | 16.57 | 0 | 0 | 0 | 0 | 0 | 0 | 0 | 0 |
| 1.45 | 0 | 7.54 | 0 | 0 | 0 | 0 | 0 | 0 | 0 | 0 |
| 1.55 | 0 | 0.22 | 0 | 0 | 0 | 0 | 0 | 0 | 0 | 0 |
| 1.65 | 0 | 0 | 0 | 0 | 0 | 0 | 0 | 0 | 0 | 0 |
| 1.75 | 0 | 0 | 0 | 0 | 0 | 0 | 0 | 0 | 0 | 0 |
| 1.85 | 0 | 0 | 0 | 0 | 0 | 0.23 | 0 | 0 | 0 | 0 |
| 1.95 | 0 | 0 | 0 | 0 | 0 | 4.08 | 0.01 | 0 | 0 | 0 |
| 2.05 | 0 | 0 | 0 | 0 | 0 | 5.21 | 0.60 | 0 | 0 | 0 |
| 2.15 | 0 | 0 | 0 | 0 | 0.03 | 1.69 | 3.75 | 0 | 0 | 0 |
| 2.25 | 0 | 0 | 0 | 0 | 0.69 | 0.42 | 6.57 | 0 | 0 | 0 |
| 2.35 | 0 | 0 | 0 | 0 | 2.68 | 0.28 | 5.33 | 0 | 0 | 0 |
| 2.45 | 0 | 0.02 | 0 | 0 | 2.03 | 0.41 | 2.74 | 0 | 0 | 0 |
| 2.55 | 0 | 0.06 | 0.01 | 0.05 | 0.48 | 0.70 | 1.28 | 0 | 0 | 0 |
| 2.65 | 0 | 0.19 | 0.08 | 0.89 | 0.61 | 1.07 | 0.60 | 0 | 0 | 0 |
| 2.75 | 0 | 0.34 | 0.73 | 2.57 | 1.10 | 1.20 | 0.34 | 0 | 0 | 0 |
| 2.85 | 0 | 0.54 | 2.20 | 3.27 | 1.51 | 1.17 | 0.33 | 0 | 0 | 0 |
| 2.95 | 0 | 0.61 | 4.79 | 4.79 | 1.86 | 1.02 | 0.31 | 0 | 0 | 0 |
| 3.05 | 0 | 0.62 | 5.12 | 5.53 | 1.90 | 1.01 | 0.31 | 0 | 0 | 0 |
| 3.15 | 0 | 0.75 | 3.14 | 4.48 | 1.75 | 1.04 | 0.27 | 0 | 0 | 0 |
| 3.25 | 0.02 | 1.09 | 2.32 | 3.62 | 1.42 | 1.07 | 0.30 | 0 | 0 | 0 |
| 3.35 | 0.11 | 1.39 | 2.45 | 2.86 | 1.09 | 1.06 | 0.34 | 0 | 0 | 0 |
| 3.45 | 0.31 | 1.46 | 2.74 | 1.67 | 0.88 | 0.91 | 0.57 | 0 | 0 | 0 |
| 3.55 | 0.63 | 1.34 | 2.19 | 0.50 | 0.73 | 0.72 | 0.80 | 0 | 0.01 | 0 |
| 3.65 | 0.78 | 1.19 | 1.38 | 0.16 | 0.61 | 0.61 | 1.12 | 0.01 | 0.10 | 0 |
| 3.75 | 1.15 | 1.02 | 0.66 | 0.05 | 0.60 | 0.52 | 1.29 | 0.10 | 0.49 | 0.21 |
| 3.85 | 1.46 | 1.07 | 0.29 | 0.04 | 0.58 | 0.61 | 1.35 | 0.75 | 1.93 | 0.58 |
| 3.95 | 2.06 | 1.25 | 0.15 | 0.16 | 0.55 | 0.75 | 1.36 | 2.42 | 3.26 | 2.66 |
| 4.05 | 2.92 | 1.46 | 0.20 | 0.38 | 0.59 | 1.14 | 1.20 | 3.80 | 3.61 | 5.09 |
| 4.15 | 2.86 | 1.54 | 0.24 | 0.70 | 0.63 | 1.74 | 1.04 | 4.80 | 3.58 | 5.83 |
| 4.25 | 2.09 | 1.52 | 0.33 | 0.88 | 0.70 | 1.94 | 0.96 | 3.34 | 3.24 | 3.89 |
| 4.35 | 1.31 | 1.46 | 0.43 | 1.07 | 0.86 | 1.53 | 1.04 | 1.91 | 2.34 | 1.68 |
| 4.45 | 1.00 | 1.34 | 0.47 | 0.91 | 1.03 | 1.29 | 1.22 | 1.16 | 1.75 | 0.73 |
| 4.55 | 1.36 | 1.12 | 0.56 | 0.55 | 1.22 | 1.20 | 1.24 | 1.01 | 1.36 | 0.77 |
| 4.65 | 2.19 | 0.94 | 0.60 | 0.28 | 1.40 | 1.02 | 1.09 | 1.54 | 1.29 | 1.16 |
| 4.75 | 2.61 | 0.81 | 0.59 | 0.12 | 1.49 | 0.87 | 0.93 | 1.92 | 0.92 | 1.01 |
| 4.85 | 2.57 | 0.71 | 0.47 | 0.03 | 1.45 | 0.72 | 0.87 | 1.98 | 0.91 | 1.18 |
| 4.95 | 2.01 | 0.75 | 0.36 | 0 | 1.33 | 0.62 | 0.88 | 1.52 | 0.89 | 1.00 |
| 5.05 | 1.33 | 0.84 | 0.24 | 0.01 | 1.19 | 0.57 | 0.83 | 1.05 | 0.90 | 0.93 |
| 5.15 | 0.68 | 0.91 | 0.24 | 0.04 | 1.12 | 0.54 | 0.79 | 0.62 | 0.97 | 0.47 |
| 5.25 | 0.28 | 0.99 | 0.43 | 0.13 | 1.14 | 0.59 | 0.78 | 0.36 | 0.91 | 0.23 |
| 5.35 | 0.06 | 1.07 | 0.58 | 0.35 | 1.13 | 0.61 | 0.75 | 0.17 | 0.86 | 0.10 |
| 5.45 | 0.02 | 1.14 | 0.63 | 0.68 | 1.02 | 0.73 | 0.70 | 0.05 | 0.77 | 0 |
| 5.55 | 0 | 1.16 | 0.72 | 0.81 | 0.92 | 0.75 | 0.59 | 0.02 | 0.55 | 0 |
| 5.65 | 0.01 | 1.08 | 0.93 | 1.01 | 0.82 | 0.88 | 0.59 | 0.02 | 0.29 | 0 |
| 5.75 | 0.05 | 0.99 | 1.23 | 1.09 | 0.74 | 1.03 | 0.66 | 0.15 | 0.25 | 0 |
| 5.85 | 0.18 | 0.88 | 1.52 | 1.16 | 0.73 | 1.24 | 0.77 | 0.44 | 0.47 | 0 |
| 5.95 | 0.53 | 0.80 | 1.54 | 1.13 | 0.77 | 1.42 | 0.94 | 0.88 | 1.06 | 0 |

At 850 K:

| r (Å) | B–B | B–O | B–Sb | B–Lu | O–O | O–Sb | O–Lu | Sb–Sb | Sb–Lu | Lu–Lu |
| --- | --- | --- | --- | --- | --- | --- | --- | --- | --- | --- |
| 1.25 | 0 | 1.69 | 0 | 0 | 0 | 0 | 0 | 0 | 0 | 0 |
| 1.35 | 0 | 15.11 | 0 | 0 | 0 | 0 | 0 | 0 | 0 | 0 |
| 1.45 | 0 | 8.05 | 0 | 0 | 0 | 0 | 0 | 0 | 0 | 0 |
| 1.55 | 0 | 0.62 | 0 | 0 | 0 | 0 | 0 | 0 | 0 | 0 |
| 1.65 | 0 | 0.01 | 0 | 0 | 0 | 0 | 0 | 0 | 0 | 0 |
| 1.75 | 0 | 0 | 0 | 0 | 0 | 0.01 | 0 | 0 | 0 | 0 |
| 1.85 | 0 | 0 | 0 | 0 | 0 | 0.51 | 0 | 0 | 0 | 0 |
| 1.95 | 0 | 0 | 0 | 0 | 0 | 3.75 | 0.07 | 0 | 0 | 0 |
| 2.05 | 0 | 0 | 0 | 0 | 0 | 4.44 | 1.11 | 0 | 0 | 0 |
| 2.15 | 0 | 0 | 0 | 0 | 0.06 | 2.02 | 3.90 | 0 | 0 | 0 |
| 2.25 | 0 | 0 | 0 | 0 | 0.86 | 0.76 | 5.69 | 0 | 0 | 0 |
| 2.35 | 0 | 0.01 | 0 | 0 | 2.37 | 0.49 | 4.73 | 0 | 0 | 0 |
| 2.45 | 0 | 0.04 | 0 | 0.01 | 1.99 | 0.50 | 2.66 | 0 | 0 | 0 |
| 2.55 | 0 | 0.07 | 0.01 | 0.14 | 0.73 | 0.74 | 1.48 | 0 | 0 | 0 |
| 2.65 | 0 | 0.18 | 0.15 | 0.80 | 0.66 | 0.99 | 0.74 | 0 | 0 | 0 |
| 2.75 | 0 | 0.33 | 0.83 | 2.07 | 1.05 | 1.15 | 0.48 | 0 | 0 | 0 |
| 2.85 | 0 | 0.46 | 2.08 | 3.21 | 1.45 | 1.12 | 0.39 | 0 | 0 | 0 |
| 2.95 | 0 | 0.59 | 4.13 | 4.36 | 1.71 | 1.08 | 0.34 | 0 | 0 | 0 |
| 3.05 | 0 | 0.67 | 5.24 | 5.21 | 1.81 | 0.98 | 0.31 | 0 | 0 | 0 |
| 3.15 | 0.01 | 0.85 | 3.53 | 4.72 | 1.65 | 1.01 | 0.34 | 0 | 0 | 0 |
| 3.25 | 0.05 | 1.02 | 2.81 | 4.01 | 1.46 | 1.02 | 0.35 | 0 | 0 | 0 |
| 3.35 | 0.16 | 1.20 | 2.60 | 3.01 | 1.18 | 1.02 | 0.47 | 0 | 0 | 0 |
| 3.45 | 0.28 | 1.39 | 2.42 | 1.59 | 0.95 | 0.95 | 0.65 | 0.01 | 0.01 | 0.02 |
| 3.55 | 0.54 | 1.40 | 1.97 | 0.77 | 0.78 | 0.80 | 0.82 | 0.01 | 0.03 | 0 |
| 3.65 | 0.82 | 1.26 | 1.32 | 0.24 | 0.67 | 0.70 | 1.05 | 0.09 | 0.23 | 0.02 |
| 3.75 | 1.17 | 1.11 | 0.74 | 0.12 | 0.62 | 0.62 | 1.11 | 0.35 | 0.91 | 0.43 |
| 3.85 | 1.56 | 1.08 | 0.37 | 0.11 | 0.58 | 0.64 | 1.18 | 1.12 | 1.81 | 1.02 |
| 3.95 | 2.03 | 1.26 | 0.21 | 0.20 | 0.57 | 0.79 | 1.22 | 2.20 | 2.84 | 2.96 |
| 4.05 | 2.53 | 1.39 | 0.20 | 0.33 | 0.59 | 1.10 | 1.20 | 3.68 | 3.40 | 4.07 |
| 4.15 | 2.52 | 1.51 | 0.25 | 0.60 | 0.63 | 1.54 | 1.14 | 4.00 | 3.39 | 4.50 |
| 4.25 | 2.21 | 1.53 | 0.34 | 0.86 | 0.70 | 1.78 | 1.07 | 3.10 | 3.05 | 3.73 |
| 4.35 | 1.65 | 1.45 | 0.42 | 0.90 | 0.82 | 1.53 | 1.13 | 2.09 | 2.22 | 2.20 |
| 4.45 | 1.31 | 1.34 | 0.55 | 0.77 | 1.00 | 1.27 | 1.23 | 1.36 | 1.75 | 1.33 |
| 4.55 | 1.48 | 1.13 | 0.58 | 0.66 | 1.17 | 1.19 | 1.21 | 1.31 | 1.33 | 0.92 |
| 4.65 | 1.90 | 0.95 | 0.61 | 0.41 | 1.34 | 1.06 | 1.11 | 1.48 | 1.27 | 0.85 |
| 4.75 | 2.20 | 0.83 | 0.56 | 0.20 | 1.43 | 0.91 | 1.00 | 1.74 | 1.26 | 1.13 |
| 4.85 | 2.56 | 0.75 | 0.46 | 0.08 | 1.43 | 0.77 | 0.91 | 1.78 | 1.23 | 1.20 |
| 4.95 | 2.16 | 0.78 | 0.32 | 0.03 | 1.38 | 0.70 | 0.85 | 1.51 | 1.18 | 1.05 |
| 5.05 | 1.43 | 0.82 | 0.24 | 0.02 | 1.29 | 0.61 | 0.82 | 1.19 | 1.06 | 0.99 |
| 5.15 | 0.78 | 0.91 | 0.27 | 0.06 | 1.18 | 0.58 | 0.78 | 0.77 | 1.10 | 0.51 |
| 5.25 | 0.37 | 1.00 | 0.36 | 0.17 | 1.15 | 0.60 | 0.76 | 0.51 | 0.87 | 0.42 |
| 5.35 | 0.13 | 1.04 | 0.49 | 0.35 | 1.10 | 0.62 | 0.70 | 0.21 | 0.79 | 0.12 |
| 5.45 | 0.04 | 1.11 | 0.66 | 0.58 | 0.99 | 0.66 | 0.64 | 0.07 | 0.61 | 0.02 |
| 5.55 | 0.01 | 1.12 | 0.77 | 0.78 | 0.90 | 0.73 | 0.63 | 0.03 | 0.44 | 0.01 |
| 5.65 | 0.02 | 1.07 | 0.99 | 0.93 | 0.82 | 0.87 | 0.60 | 0.05 | 0.33 | 0 |
| 5.75 | 0.06 | 1.00 | 1.21 | 1.06 | 0.77 | 1.02 | 0.65 | 0.14 | 0.30 | 0 |
| 5.85 | 0.20 | 0.91 | 1.36 | 1.24 | 0.75 | 1.18 | 0.78 | 0.41 | 0.57 | 0 |
| 5.95 | 0.46 | 0.82 | 1.35 | 1.14 | 0.77 | 1.31 | 0.96 | 0.67 | 0.86 | 0 |

At 1150 K:

| r (Å) | B–B | B–O | B–Sb | B–Lu | O–O | O–Sb | O–Lu | Sb–Sb | Sb–Lu | Lu–Lu |
| --- | --- | --- | --- | --- | --- | --- | --- | --- | --- | --- |
| 1.15 | 0 | 0.01 | 0 | 0 | 0 | 0 | 0 | 0 | 0 | 0 |
| 1.25 | 0 | 2.32 | 0 | 0 | 0 | 0 | 0 | 0 | 0 | 0 |
| 1.35 | 0 | 13.97 | 0 | 0 | 0 | 0 | 0 | 0 | 0 | 0 |
| 1.45 | 0 | 8.20 | 0 | 0 | 0 | 0 | 0 | 0 | 0 | 0 |
| 1.55 | 0 | 1.12 | 0 | 0 | 0 | 0 | 0 | 0 | 0 | 0 |
| 1.65 | 0 | 0.08 | 0 | 0 | 0 | 0 | 0 | 0 | 0 | 0 |
| 1.75 | 0 | 0 | 0 | 0 | 0 | 0.02 | 0 | 0 | 0 | 0 |
| 1.85 | 0 | 0 | 0 | 0 | 0 | 0.78 | 0 | 0 | 0 | 0 |
| 1.95 | 0 | 0 | 0 | 0 | 0 | 3.56 | 0.19 | 0 | 0 | 0 |
| 2.05 | 0 | 0 | 0 | 0 | 0 | 3.97 | 1.71 | 0 | 0 | 0 |
| 2.15 | 0 | 0 | 0 | 0 | 0.12 | 2.17 | 3.93 | 0 | 0 | 0 |
| 2.25 | 0 | 0 | 0 | 0 | 0.96 | 0.99 | 5.03 | 0 | 0 | 0 |
| 2.35 | 0 | 0.01 | 0 | 0 | 2.16 | 0.55 | 4.10 | 0 | 0 | 0 |
| 2.45 | 0 | 0.04 | 0 | 0.03 | 1.94 | 0.58 | 2.64 | 0 | 0 | 0 |
| 2.55 | 0 | 0.09 | 0.03 | 0.18 | 0.96 | 0.75 | 1.56 | 0 | 0 | 0 |
| 2.65 | 0 | 0.15 | 0.21 | 0.97 | 0.74 | 0.93 | 0.94 | 0 | 0 | 0 |
| 2.75 | 0 | 0.31 | 0.92 | 1.78 | 1.02 | 1.03 | 0.56 | 0 | 0 | 0 |
| 2.85 | 0 | 0.42 | 2.26 | 3.17 | 1.37 | 1.06 | 0.40 | 0 | 0 | 0 |
| 2.95 | 0 | 0.58 | 3.91 | 3.89 | 1.63 | 1.08 | 0.39 | 0 | 0 | 0 |
| 3.05 | 0.02 | 0.70 | 4.64 | 4.78 | 1.66 | 1.00 | 0.37 | 0 | 0 | 0 |
| 3.15 | 0.02 | 0.87 | 3.85 | 4.94 | 1.60 | 1.05 | 0.39 | 0 | 0 | 0 |
| 3.25 | 0.06 | 1.02 | 2.98 | 4.27 | 1.43 | 1.04 | 0.43 | 0 | 0 | 0 |
| 3.35 | 0.18 | 1.16 | 2.45 | 3.04 | 1.21 | 0.99 | 0.52 | 0 | 0 | 0 |
| 3.45 | 0.29 | 1.32 | 2.24 | 1.66 | 0.96 | 0.91 | 0.69 | 0 | 0.02 | 0 |
| 3.55 | 0.50 | 1.33 | 1.77 | 0.91 | 0.85 | 0.93 | 0.78 | 0.06 | 0.11 | 0.05 |
| 3.65 | 0.79 | 1.25 | 1.41 | 0.39 | 0.72 | 0.76 | 0.93 | 0.22 | 0.29 | 0.39 |
| 3.75 | 1.22 | 1.20 | 0.92 | 0.22 | 0.67 | 0.66 | 1.08 | 0.61 | 1.06 | 0.75 |
| 3.85 | 1.62 | 1.18 | 0.53 | 0.17 | 0.62 | 0.72 | 1.10 | 1.27 | 1.93 | 1.66 |
| 3.95 | 1.92 | 1.25 | 0.35 | 0.23 | 0.60 | 0.82 | 1.15 | 2.30 | 2.54 | 2.37 |
| 4.05 | 2.41 | 1.36 | 0.28 | 0.39 | 0.61 | 1.09 | 1.26 | 3.18 | 2.91 | 3.65 |
| 4.15 | 2.35 | 1.42 | 0.29 | 0.60 | 0.65 | 1.44 | 1.17 | 3.24 | 2.94 | 3.99 |
| 4.25 | 2.16 | 1.46 | 0.37 | 0.75 | 0.71 | 1.58 | 1.25 | 2.96 | 2.64 | 3.49 |
| 4.35 | 1.72 | 1.42 | 0.42 | 0.75 | 0.81 | 1.49 | 1.20 | 2.36 | 2.21 | 2.48 |
| 4.45 | 1.47 | 1.31 | 0.57 | 0.76 | 0.99 | 1.26 | 1.22 | 1.69 | 1.78 | 1.61 |
| 4.55 | 1.45 | 1.16 | 0.62 | 0.62 | 1.13 | 1.16 | 1.16 | 1.42 | 1.72 | 1.22 |
| 4.65 | 1.84 | 1.00 | 0.57 | 0.48 | 1.27 | 1.10 | 1.09 | 1.62 | 1.47 | 0.92 |
| 4.75 | 2.20 | 0.88 | 0.46 | 0.26 | 1.34 | 0.96 | 0.95 | 1.58 | 1.38 | 1.00 |
| 4.85 | 2.31 | 0.80 | 0.41 | 0.15 | 1.39 | 0.85 | 0.94 | 1.59 | 1.41 | 0.86 |
| 4.95 | 2.01 | 0.81 | 0.33 | 0.06 | 1.37 | 0.75 | 0.89 | 1.45 | 1.24 | 1.12 |
| 5.05 | 1.48 | 0.84 | 0.26 | 0.08 | 1.31 | 0.64 | 0.82 | 1.19 | 1.22 | 0.82 |
| 5.15 | 0.97 | 0.91 | 0.28 | 0.10 | 1.22 | 0.62 | 0.74 | 0.92 | 0.99 | 0.53 |
| 5.25 | 0.57 | 0.96 | 0.34 | 0.19 | 1.15 | 0.60 | 0.75 | 0.53 | 0.93 | 0.45 |
| 5.35 | 0.27 | 1.03 | 0.49 | 0.31 | 1.09 | 0.61 | 0.65 | 0.34 | 0.68 | 0.31 |
| 5.45 | 0.12 | 1.07 | 0.63 | 0.47 | 1.00 | 0.68 | 0.64 | 0.15 | 0.61 | 0.09 |
| 5.55 | 0.06 | 1.07 | 0.82 | 0.68 | 0.93 | 0.75 | 0.66 | 0.10 | 0.53 | 0.05 |
| 5.65 | 0.05 | 1.04 | 0.96 | 0.93 | 0.86 | 0.87 | 0.67 | 0.10 | 0.45 | 0.01 |
| 5.75 | 0.10 | 1.02 | 1.09 | 1.06 | 0.80 | 1.01 | 0.70 | 0.17 | 0.47 | 0.01 |
| 5.85 | 0.24 | 0.93 | 1.23 | 1.16 | 0.77 | 1.13 | 0.80 | 0.41 | 0.63 | 0 |
| 5.95 | 0.42 | 0.87 | 1.32 | 1.20 | 0.79 | 1.22 | 0.92 | 0.59 | 0.86 | 0 |

At 1425 K:

| r (Å) | B–B | B–O | B–Sb | B–Lu | O–O | O–Sb | O–Lu | Sb–Sb | Sb–Lu | Lu–Lu |
| --- | --- | --- | --- | --- | --- | --- | --- | --- | --- | --- |
| 1.15 | 0 | 0.01 | 0 | 0 | 0 | 0 | 0 | 0 | 0 | 0 |
| 1.25 | 0 | 2.86 | 0 | 0 | 0 | 0 | 0 | 0 | 0 | 0 |
| 1.35 | 0 | 13.22 | 0 | 0 | 0 | 0 | 0 | 0 | 0 | 0 |
| 1.45 | 0 | 8.24 | 0 | 0 | 0 | 0 | 0 | 0 | 0 | 0 |
| 1.55 | 0 | 1.54 | 0 | 0 | 0 | 0 | 0 | 0 | 0 | 0 |
| 1.65 | 0 | 0.20 | 0 | 0 | 0 | 0 | 0 | 0 | 0 | 0 |
| 1.75 | 0 | 0.02 | 0 | 0 | 0 | 0.04 | 0 | 0 | 0 | 0 |
| 1.85 | 0 | 0 | 0 | 0 | 0 | 1.02 | 0.04 | 0 | 0 | 0 |
| 1.95 | 0 | 0 | 0 | 0 | 0 | 3.25 | 0.41 | 0 | 0 | 0 |
| 2.05 | 0 | 0.01 | 0 | 0 | 0.01 | 3.72 | 2.13 | 0 | 0 | 0 |
| 2.15 | 0 | 0 | 0 | 0 | 0.17 | 2.23 | 4.14 | 0 | 0 | 0 |
| 2.25 | 0 | 0.02 | 0 | 0 | 0.98 | 1.22 | 4.63 | 0 | 0 | 0 |
| 2.35 | 0.01 | 0.04 | 0.01 | 0 | 2.15 | 0.84 | 3.53 | 0 | 0 | 0 |
| 2.45 | 0.02 | 0.07 | 0.05 | 0.05 | 1.93 | 0.76 | 2.38 | 0 | 0 | 0 |
| 2.55 | 0.02 | 0.12 | 0.21 | 0.26 | 1.18 | 0.76 | 1.40 | 0 | 0 | 0 |
| 2.65 | 0.01 | 0.18 | 0.49 | 0.65 | 0.87 | 0.84 | 0.90 | 0 | 0 | 0 |
| 2.75 | 0.01 | 0.31 | 1.08 | 1.36 | 1.09 | 0.89 | 0.60 | 0 | 0 | 0 |
| 2.85 | 0.02 | 0.41 | 1.89 | 2.41 | 1.28 | 0.91 | 0.46 | 0 | 0 | 0 |
| 2.95 | 0.03 | 0.54 | 3.57 | 3.16 | 1.44 | 0.90 | 0.44 | 0 | 0 | 0 |
| 3.05 | 0.05 | 0.67 | 4.29 | 4.36 | 1.50 | 0.97 | 0.44 | 0 | 0 | 0 |
| 3.15 | 0.08 | 0.80 | 3.89 | 5.09 | 1.40 | 0.98 | 0.44 | 0.01 | 0.01 | 0 |
| 3.25 | 0.16 | 0.93 | 3.11 | 4.83 | 1.25 | 1.00 | 0.48 | 0.02 | 0.01 | 0 |
| 3.35 | 0.31 | 1.11 | 2.38 | 3.47 | 1.14 | 1.02 | 0.64 | 0.05 | 0.03 | 0.08 |
| 3.45 | 0.44 | 1.19 | 1.92 | 2.05 | 1.01 | 1.00 | 0.65 | 0.11 | 0.16 | 0.33 |
| 3.55 | 0.69 | 1.26 | 1.66 | 1.22 | 0.92 | 0.92 | 0.77 | 0.27 | 0.48 | 0.83 |
| 3.65 | 0.90 | 1.31 | 1.33 | 0.58 | 0.80 | 0.90 | 0.87 | 0.67 | 0.66 | 1.07 |
| 3.75 | 1.26 | 1.32 | 1.11 | 0.33 | 0.70 | 0.86 | 1.01 | 1.13 | 1.19 | 1.84 |
| 3.85 | 1.60 | 1.37 | 0.83 | 0.32 | 0.71 | 0.88 | 1.01 | 1.61 | 1.61 | 2.21 |
| 3.95 | 1.78 | 1.42 | 0.59 | 0.28 | 0.70 | 0.93 | 1.09 | 2.28 | 1.90 | 2.76 |
| 4.05 | 1.98 | 1.37 | 0.53 | 0.41 | 0.71 | 1.18 | 1.22 | 2.67 | 2.27 | 2.88 |
| 4.15 | 1.92 | 1.39 | 0.50 | 0.51 | 0.75 | 1.29 | 1.31 | 2.51 | 2.24 | 2.65 |
| 4.25 | 1.81 | 1.31 | 0.51 | 0.67 | 0.79 | 1.38 | 1.39 | 2.32 | 2.05 | 2.28 |
| 4.35 | 1.70 | 1.31 | 0.61 | 0.71 | 0.89 | 1.29 | 1.43 | 2.01 | 1.84 | 1.70 |
| 4.45 | 1.59 | 1.20 | 0.53 | 0.65 | 0.99 | 1.18 | 1.37 | 1.91 | 1.85 | 1.31 |
| 4.55 | 1.66 | 1.11 | 0.53 | 0.57 | 1.08 | 1.11 | 1.26 | 1.51 | 1.66 | 1.20 |
| 4.65 | 1.73 | 0.96 | 0.48 | 0.46 | 1.19 | 1.05 | 1.06 | 1.55 | 1.57 | 1.02 |
| 4.75 | 1.80 | 0.92 | 0.43 | 0.35 | 1.24 | 0.96 | 0.96 | 1.47 | 1.64 | 1.11 |
| 4.85 | 1.81 | 0.86 | 0.36 | 0.24 | 1.27 | 0.91 | 0.87 | 1.45 | 1.81 | 1.12 |
| 4.95 | 1.87 | 0.84 | 0.34 | 0.19 | 1.26 | 0.83 | 0.80 | 1.39 | 1.63 | 1.00 |
| 5.05 | 1.50 | 0.84 | 0.27 | 0.14 | 1.24 | 0.78 | 0.73 | 1.27 | 1.54 | 0.83 |
| 5.15 | 1.17 | 0.90 | 0.31 | 0.18 | 1.16 | 0.69 | 0.67 | 0.94 | 1.36 | 0.80 |
| 5.25 | 0.91 | 0.95 | 0.35 | 0.28 | 1.15 | 0.68 | 0.67 | 0.74 | 1.07 | 0.63 |
| 5.35 | 0.58 | 0.99 | 0.43 | 0.34 | 1.06 | 0.68 | 0.65 | 0.53 | 0.85 | 0.41 |
| 5.45 | 0.39 | 1.01 | 0.58 | 0.47 | 0.99 | 0.71 | 0.68 | 0.36 | 0.59 | 0.20 |
| 5.55 | 0.27 | 1.06 | 0.69 | 0.58 | 0.93 | 0.78 | 0.65 | 0.25 | 0.51 | 0.15 |
| 5.65 | 0.18 | 1.04 | 0.86 | 0.81 | 0.87 | 0.86 | 0.68 | 0.23 | 0.40 | 0.12 |
| 5.75 | 0.21 | 1.01 | 0.99 | 0.88 | 0.86 | 0.93 | 0.78 | 0.28 | 0.50 | 0.06 |
| 5.85 | 0.30 | 0.96 | 1.09 | 1.06 | 0.85 | 1.05 | 0.83 | 0.37 | 0.61 | 0.06 |
| 5.95 | 0.44 | 0.93 | 1.15 | 1.15 | 0.85 | 1.10 | 0.94 | 0.50 | 0.90 | 0.07 |

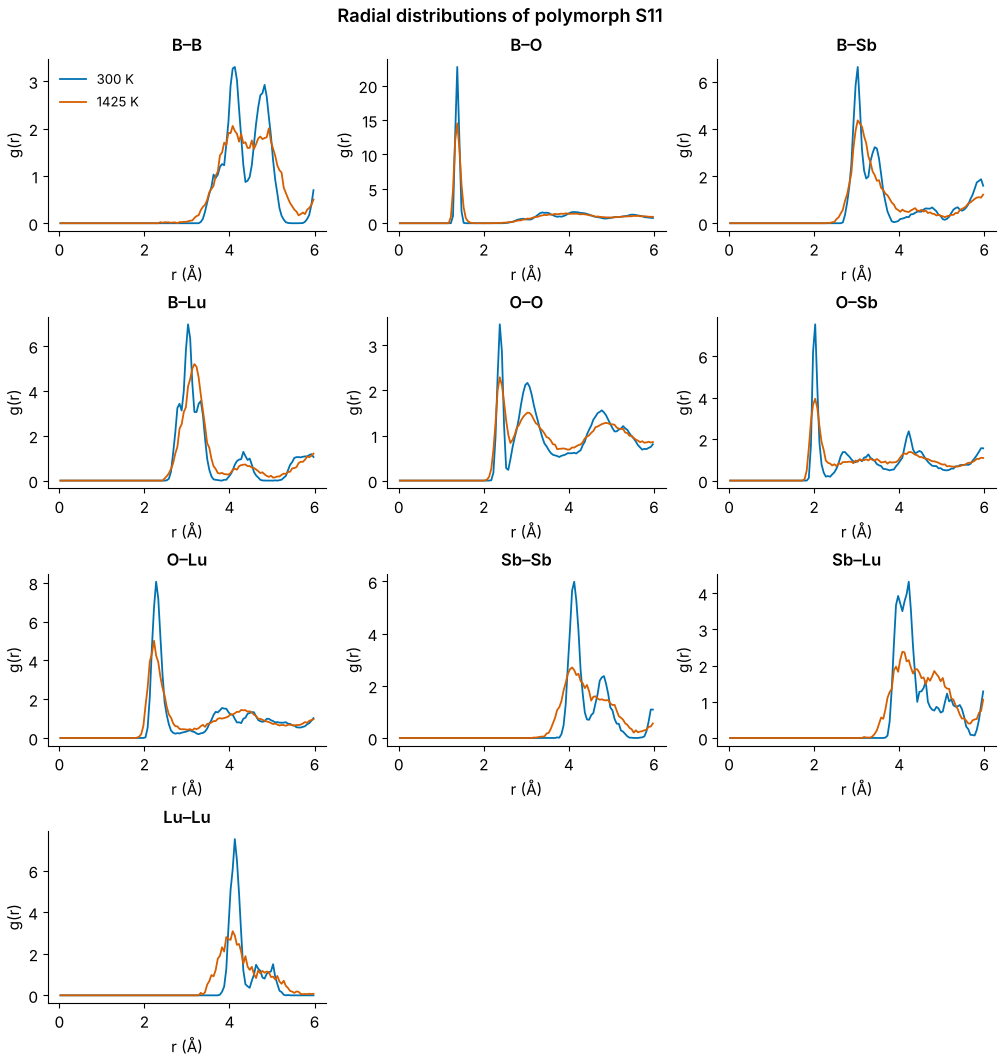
The radial distribution of each pair of elements in polymorph S11, at 300 and 1425 K.

The number of neighbours is the integral of 4πr²ρ g(r) out to the minimum after the first peak, on the finer steps. A peak under 0.8 doesn't count, and a pair is left out unless g(r), smoothed, then falls to under 1 and under 0.6 of the peak within the range gathered.

| T (K) | Pair | Peak (Å) | Height | Minimum (Å) | Of the second round the first | Of the first round the second |
| --- | --- | --- | --- | --- | --- | --- |
| 300 | B–B | 4.12 | 3.3 | 4.45 | 5.49 | 5.49 |
| 1425 | B–B | 4.08 | 2.1 | 5.70 | 12.01 | 12.01 |
| 300 | B–O | 1.38 | 22.7 | 1.70 | 3.00 | 1.00 |
| 575 | B–O | 1.38 | 20.4 | 1.80 | 3.00 | 1.00 |
| 850 | B–O | 1.38 | 17.8 | 1.80 | 3.00 | 1.00 |
| 1150 | B–O | 1.38 | 15.6 | 1.90 | 3.00 | 1.00 |
| 1425 | B–O | 1.38 | 14.5 | 2.00 | 3.00 | 1.00 |
| 575 | B–Sb | 3.03 | 5.6 | 4.00 | 3.77 | 6.03 |
| 850 | B–Sb | 3.03 | 5.3 | 4.05 | 3.79 | 6.06 |
| 1150 | B–Sb | 3.08 | 4.6 | 5.10 | 4.97 | 7.94 |
| 1425 | B–Sb | 3.03 | 4.4 | 5.10 | 4.99 | 7.98 |
| 300 | B–Lu | 3.03 | 7.0 | 3.80 | 2.25 | 6.00 |
| 575 | B–Lu | 3.03 | 5.7 | 3.85 | 2.25 | 6.01 |
| 850 | B–Lu | 3.03 | 5.3 | 3.85 | 2.25 | 6.01 |
| 1150 | B–Lu | 3.18 | 5.0 | 3.90 | 2.25 | 6.01 |
| 1425 | B–Lu | 3.18 | 5.2 | 5.05 | 3.01 | 8.02 |
| 300 | O–O | 2.38 | 3.5 | 2.60 | 2.06 | 2.06 |
| 575 | O–O | 2.38 | 3.0 | 2.65 | 2.20 | 2.20 |
| 850 | O–O | 2.38 | 2.6 | 2.65 | 2.25 | 2.25 |
| 1150 | O–O | 2.38 | 2.4 | 2.65 | 2.29 | 2.29 |
| 1425 | O–O | 2.38 | 2.3 | 2.70 | 2.58 | 2.58 |
| 300 | O–Sb | 2.02 | 7.5 | 2.35 | 0.63 | 3.04 |
| 575 | O–Sb | 2.02 | 6.2 | 2.40 | 0.64 | 3.09 |
| 850 | O–Sb | 2.02 | 4.9 | 2.40 | 0.65 | 3.12 |
| 1150 | O–Sb | 2.02 | 4.4 | 2.45 | 0.67 | 3.21 |
| 1425 | O–Sb | 2.02 | 3.9 | 2.55 | 0.74 | 3.56 |
| 300 | O–Lu | 2.27 | 8.1 | 3.30 | 1.00 | 8.01 |
| 575 | O–Lu | 2.27 | 6.9 | 3.20 | 0.97 | 7.78 |
| 850 | O–Lu | 2.27 | 5.7 | 3.10 | 0.93 | 7.48 |
| 1150 | O–Lu | 2.23 | 5.2 | 3.05 | 0.91 | 7.26 |
| 1425 | O–Lu | 2.23 | 5.0 | 3.05 | 0.87 | 6.97 |
| 300 | Sb–Sb | 4.12 | 6.0 | 4.50 | 4.10 | 4.10 |
| 1150 | Sb–Sb | 4.08 | 3.3 | 5.65 | 7.21 | 7.21 |
| 1425 | Sb–Sb | 4.08 | 2.7 | 5.65 | 7.18 | 7.18 |
| 300 | Sb–Lu | 4.23 | 4.3 | 5.75 | 4.80 | 8.00 |
| 575 | Sb–Lu | 4.03 | 3.7 | 5.75 | 4.80 | 8.00 |
| 850 | Sb–Lu | 4.12 | 3.5 | 5.70 | 4.78 | 7.96 |
| 1150 | Sb–Lu | 4.12 | 3.0 | 5.70 | 4.76 | 7.94 |
| 1425 | Sb–Lu | 4.08 | 2.4 | 5.70 | 4.75 | 7.92 |
| 300 | Lu–Lu | 4.12 | 7.5 | 4.50 | 2.72 | 2.72 |
| 575 | Lu–Lu | 4.12 | 6.0 | 5.55 | 4.00 | 4.00 |
| 850 | Lu–Lu | 4.17 | 4.8 | 5.70 | 4.00 | 4.00 |
| 1425 | Lu–Lu | 4.08 | 3.1 | 5.80 | 3.99 | 3.99 |

### Vibrational spectra

Each element's spectrum is the power of the Fourier transform of its velocities, in overlapping windows of 4 ps, with the frequencies corrected for the time step. For comparison the 960 harmonic modes of the same box were found at 0 K by finite displacements, up to 43.8 THz, and none is imaginary beyond 0.3i THz. The difference between the two is from expansion and anharmonic motion.

The spectrum of B in 1/THz, smoothed by a Gaussian of σ = 0.45 THz, up to 49.9 THz and without the empty rows:

| THz | Harmonic | 300 K | 575 K | 850 K | 1150 K | 1425 K |
| --- | --- | --- | --- | --- | --- | --- |
| 0.38 | 0.001 | 0.000 | 0.000 | 0.001 | 0.001 | 0.001 |
| 1.12 | 0.004 | 0.005 | 0.004 | 0.004 | 0.005 | 0.006 |
| 1.88 | 0.009 | 0.010 | 0.009 | 0.009 | 0.010 | 0.010 |
| 2.62 | 0.009 | 0.010 | 0.010 | 0.010 | 0.010 | 0.012 |
| 3.38 | 0.010 | 0.010 | 0.010 | 0.010 | 0.012 | 0.014 |
| 4.12 | 0.010 | 0.010 | 0.012 | 0.012 | 0.015 | 0.016 |
| 4.88 | 0.014 | 0.016 | 0.018 | 0.018 | 0.019 | 0.019 |
| 5.62 | 0.020 | 0.021 | 0.022 | 0.021 | 0.021 | 0.021 |
| 6.38 | 0.022 | 0.021 | 0.022 | 0.022 | 0.022 | 0.021 |
| 7.12 | 0.022 | 0.021 | 0.022 | 0.022 | 0.021 | 0.020 |
| 7.88 | 0.021 | 0.022 | 0.021 | 0.019 | 0.019 | 0.019 |
| 8.62 | 0.018 | 0.018 | 0.020 | 0.017 | 0.017 | 0.016 |
| 9.38 | 0.016 | 0.017 | 0.017 | 0.017 | 0.016 | 0.015 |
| 10.12 | 0.017 | 0.017 | 0.017 | 0.015 | 0.014 | 0.014 |
| 10.88 | 0.017 | 0.015 | 0.015 | 0.013 | 0.013 | 0.014 |
| 11.62 | 0.011 | 0.011 | 0.012 | 0.013 | 0.013 | 0.013 |
| 12.38 | 0.012 | 0.013 | 0.013 | 0.013 | 0.012 | 0.013 |
| 13.12 | 0.016 | 0.015 | 0.014 | 0.013 | 0.011 | 0.011 |
| 13.88 | 0.015 | 0.013 | 0.011 | 0.010 | 0.009 | 0.009 |
| 14.62 | 0.008 | 0.007 | 0.008 | 0.007 | 0.007 | 0.007 |
| 15.38 | 0.004 | 0.006 | 0.006 | 0.006 | 0.006 | 0.007 |
| 16.12 | 0.004 | 0.006 | 0.007 | 0.008 | 0.008 | 0.010 |
| 16.88 | 0.010 | 0.011 | 0.012 | 0.013 | 0.014 | 0.014 |
| 17.62 | 0.017 | 0.015 | 0.017 | 0.015 | 0.015 | 0.017 |
| 18.38 | 0.009 | 0.008 | 0.010 | 0.010 | 0.012 | 0.018 |
| 19.12 | 0.003 | 0.008 | 0.011 | 0.014 | 0.018 | 0.023 |
| 19.88 | 0.031 | 0.031 | 0.033 | 0.035 | 0.038 | 0.043 |
| 20.62 | 0.072 | 0.071 | 0.079 | 0.085 | 0.089 | 0.092 |
| 21.38 | 0.105 | 0.114 | 0.118 | 0.122 | 0.120 | 0.107 |
| 22.12 | 0.108 | 0.101 | 0.094 | 0.077 | 0.066 | 0.055 |
| 22.88 | 0.040 | 0.034 | 0.025 | 0.019 | 0.018 | 0.018 |
| 23.62 | 0.002 | 0.004 | 0.004 | 0.005 | 0.007 | 0.009 |
| 24.38 | 0.000 | 0.001 | 0.002 | 0.003 | 0.005 | 0.007 |
| 25.12 | 0.000 | 0.001 | 0.002 | 0.003 | 0.004 | 0.006 |
| 25.88 | 0.000 | 0.001 | 0.002 | 0.003 | 0.005 | 0.007 |
| 26.62 | 0.000 | 0.001 | 0.002 | 0.004 | 0.006 | 0.008 |
| 27.38 | 0.001 | 0.003 | 0.004 | 0.006 | 0.007 | 0.009 |
| 28.12 | 0.005 | 0.005 | 0.006 | 0.006 | 0.007 | 0.009 |
| 28.88 | 0.003 | 0.003 | 0.004 | 0.005 | 0.006 | 0.009 |
| 29.62 | 0.001 | 0.002 | 0.003 | 0.004 | 0.007 | 0.011 |
| 30.38 | 0.000 | 0.001 | 0.003 | 0.006 | 0.009 | 0.013 |
| 31.12 | 0.000 | 0.002 | 0.004 | 0.008 | 0.012 | 0.018 |
| 31.88 | 0.000 | 0.003 | 0.007 | 0.012 | 0.019 | 0.023 |
| 32.62 | 0.000 | 0.007 | 0.014 | 0.021 | 0.031 | 0.031 |
| 33.38 | 0.011 | 0.024 | 0.031 | 0.037 | 0.041 | 0.036 |
| 34.12 | 0.032 | 0.042 | 0.049 | 0.050 | 0.045 | 0.039 |
| 34.88 | 0.060 | 0.063 | 0.059 | 0.054 | 0.044 | 0.039 |
| 35.62 | 0.076 | 0.064 | 0.055 | 0.049 | 0.041 | 0.038 |
| 36.38 | 0.064 | 0.053 | 0.044 | 0.040 | 0.037 | 0.038 |
| 37.12 | 0.049 | 0.039 | 0.032 | 0.031 | 0.036 | 0.039 |
| 37.88 | 0.027 | 0.021 | 0.021 | 0.031 | 0.039 | 0.041 |
| 38.62 | 0.004 | 0.014 | 0.028 | 0.042 | 0.045 | 0.039 |
| 39.38 | 0.014 | 0.039 | 0.049 | 0.054 | 0.049 | 0.037 |
| 40.12 | 0.064 | 0.062 | 0.057 | 0.055 | 0.045 | 0.034 |
| 40.88 | 0.062 | 0.063 | 0.053 | 0.045 | 0.036 | 0.029 |
| 41.62 | 0.070 | 0.058 | 0.042 | 0.032 | 0.025 | 0.023 |
| 42.38 | 0.058 | 0.036 | 0.029 | 0.021 | 0.016 | 0.016 |
| 43.12 | 0.029 | 0.027 | 0.018 | 0.011 | 0.009 | 0.011 |
| 43.88 | 0.022 | 0.009 | 0.006 | 0.006 | 0.006 | 0.007 |
| 44.62 | 0.002 | 0.002 | 0.003 | 0.003 | 0.004 | 0.005 |
| 45.38 | 0.000 | 0.001 | 0.002 | 0.002 | 0.003 | 0.003 |
| 46.12 | 0.000 | 0.001 | 0.001 | 0.002 | 0.002 | 0.002 |
| 46.88 | 0.000 | 0.001 | 0.001 | 0.001 | 0.001 | 0.002 |
| 47.62 | 0.000 | 0.000 | 0.001 | 0.001 | 0.001 | 0.001 |
| 48.38 | 0.000 | 0.000 | 0.000 | 0.001 | 0.001 | 0.001 |
| 49.12 | 0.000 | 0.000 | 0.000 | 0.000 | 0.001 | 0.001 |
| 49.88 | 0.000 | 0.000 | 0.000 | 0.000 | 0.000 | 0.001 |

The spectrum of O in 1/THz, smoothed by a Gaussian of σ = 0.45 THz, up to 49.9 THz and without the empty rows:

| THz | Harmonic | 300 K | 575 K | 850 K | 1150 K | 1425 K |
| --- | --- | --- | --- | --- | --- | --- |
| 0.38 | 0.001 | 0.001 | 0.001 | 0.002 | 0.002 | 0.005 |
| 1.12 | 0.008 | 0.011 | 0.009 | 0.010 | 0.012 | 0.016 |
| 1.88 | 0.018 | 0.021 | 0.019 | 0.020 | 0.023 | 0.028 |
| 2.62 | 0.020 | 0.023 | 0.023 | 0.026 | 0.028 | 0.034 |
| 3.38 | 0.026 | 0.027 | 0.029 | 0.031 | 0.036 | 0.043 |
| 4.12 | 0.034 | 0.036 | 0.042 | 0.043 | 0.051 | 0.054 |
| 4.88 | 0.052 | 0.058 | 0.061 | 0.062 | 0.065 | 0.064 |
| 5.62 | 0.070 | 0.074 | 0.077 | 0.077 | 0.074 | 0.070 |
| 6.38 | 0.078 | 0.077 | 0.078 | 0.079 | 0.077 | 0.070 |
| 7.12 | 0.078 | 0.073 | 0.074 | 0.076 | 0.073 | 0.067 |
| 7.88 | 0.071 | 0.074 | 0.071 | 0.067 | 0.064 | 0.061 |
| 8.62 | 0.061 | 0.061 | 0.061 | 0.056 | 0.053 | 0.052 |
| 9.38 | 0.048 | 0.051 | 0.049 | 0.048 | 0.045 | 0.044 |
| 10.12 | 0.045 | 0.045 | 0.043 | 0.041 | 0.039 | 0.039 |
| 10.88 | 0.042 | 0.038 | 0.037 | 0.033 | 0.033 | 0.035 |
| 11.62 | 0.029 | 0.028 | 0.029 | 0.030 | 0.030 | 0.032 |
| 12.38 | 0.027 | 0.028 | 0.028 | 0.029 | 0.027 | 0.028 |
| 13.12 | 0.031 | 0.031 | 0.027 | 0.027 | 0.023 | 0.023 |
| 13.88 | 0.029 | 0.025 | 0.022 | 0.020 | 0.019 | 0.019 |
| 14.62 | 0.016 | 0.015 | 0.015 | 0.015 | 0.016 | 0.016 |
| 15.38 | 0.010 | 0.013 | 0.014 | 0.015 | 0.016 | 0.018 |
| 16.12 | 0.013 | 0.017 | 0.019 | 0.023 | 0.025 | 0.027 |
| 16.88 | 0.036 | 0.039 | 0.040 | 0.042 | 0.044 | 0.041 |
| 17.62 | 0.059 | 0.053 | 0.053 | 0.047 | 0.046 | 0.043 |
| 18.38 | 0.030 | 0.026 | 0.028 | 0.028 | 0.030 | 0.037 |
| 19.12 | 0.007 | 0.015 | 0.022 | 0.028 | 0.032 | 0.034 |
| 19.88 | 0.037 | 0.036 | 0.040 | 0.038 | 0.036 | 0.031 |
| 20.62 | 0.052 | 0.042 | 0.039 | 0.035 | 0.032 | 0.028 |
| 21.38 | 0.034 | 0.035 | 0.031 | 0.030 | 0.028 | 0.024 |
| 22.12 | 0.033 | 0.028 | 0.023 | 0.020 | 0.017 | 0.015 |
| 22.88 | 0.011 | 0.010 | 0.008 | 0.008 | 0.008 | 0.008 |
| 23.62 | 0.001 | 0.002 | 0.003 | 0.004 | 0.005 | 0.006 |
| 24.38 | 0.000 | 0.001 | 0.002 | 0.003 | 0.004 | 0.006 |
| 25.12 | 0.000 | 0.001 | 0.002 | 0.004 | 0.005 | 0.007 |
| 25.88 | 0.000 | 0.002 | 0.003 | 0.005 | 0.008 | 0.010 |
| 26.62 | 0.000 | 0.004 | 0.008 | 0.013 | 0.019 | 0.019 |
| 27.38 | 0.015 | 0.025 | 0.032 | 0.034 | 0.035 | 0.027 |
| 28.12 | 0.066 | 0.054 | 0.048 | 0.040 | 0.033 | 0.027 |
| 28.88 | 0.043 | 0.033 | 0.027 | 0.023 | 0.019 | 0.019 |
| 29.62 | 0.017 | 0.013 | 0.011 | 0.010 | 0.009 | 0.011 |
| 30.38 | 0.002 | 0.003 | 0.003 | 0.004 | 0.005 | 0.007 |
| 31.12 | 0.000 | 0.001 | 0.002 | 0.003 | 0.004 | 0.005 |
| 31.88 | 0.000 | 0.001 | 0.002 | 0.003 | 0.004 | 0.005 |
| 32.62 | 0.000 | 0.001 | 0.002 | 0.003 | 0.005 | 0.005 |
| 33.38 | 0.001 | 0.003 | 0.004 | 0.005 | 0.006 | 0.006 |
| 34.12 | 0.004 | 0.005 | 0.006 | 0.007 | 0.006 | 0.006 |
| 34.88 | 0.007 | 0.008 | 0.007 | 0.007 | 0.006 | 0.005 |
| 35.62 | 0.009 | 0.008 | 0.007 | 0.006 | 0.005 | 0.005 |
| 36.38 | 0.008 | 0.007 | 0.006 | 0.005 | 0.005 | 0.005 |
| 37.12 | 0.006 | 0.005 | 0.004 | 0.004 | 0.005 | 0.005 |
| 37.88 | 0.004 | 0.003 | 0.003 | 0.004 | 0.005 | 0.005 |
| 38.62 | 0.001 | 0.002 | 0.003 | 0.005 | 0.006 | 0.005 |
| 39.38 | 0.002 | 0.005 | 0.006 | 0.007 | 0.006 | 0.005 |
| 40.12 | 0.008 | 0.008 | 0.007 | 0.007 | 0.006 | 0.005 |
| 40.88 | 0.008 | 0.008 | 0.007 | 0.006 | 0.005 | 0.004 |
| 41.62 | 0.009 | 0.007 | 0.005 | 0.004 | 0.003 | 0.003 |
| 42.38 | 0.007 | 0.005 | 0.004 | 0.003 | 0.002 | 0.002 |
| 43.12 | 0.004 | 0.004 | 0.002 | 0.002 | 0.001 | 0.002 |
| 43.88 | 0.003 | 0.001 | 0.001 | 0.001 | 0.001 | 0.001 |
| 44.62 | 0.000 | 0.000 | 0.000 | 0.001 | 0.001 | 0.001 |
| 45.38 | 0.000 | 0.000 | 0.000 | 0.000 | 0.000 | 0.001 |

The spectrum of Sb in 1/THz, smoothed by a Gaussian of σ = 0.45 THz, up to 49.9 THz and without the empty rows:

| THz | Harmonic | 300 K | 575 K | 850 K | 1150 K | 1425 K |
| --- | --- | --- | --- | --- | --- | --- |
| 0.38 | 0.010 | 0.007 | 0.007 | 0.009 | 0.013 | 0.023 |
| 1.12 | 0.057 | 0.076 | 0.068 | 0.074 | 0.085 | 0.104 |
| 1.88 | 0.145 | 0.168 | 0.154 | 0.170 | 0.178 | 0.191 |
| 2.62 | 0.199 | 0.206 | 0.199 | 0.215 | 0.209 | 0.214 |
| 3.38 | 0.207 | 0.201 | 0.208 | 0.201 | 0.205 | 0.206 |
| 4.12 | 0.183 | 0.173 | 0.190 | 0.177 | 0.184 | 0.163 |
| 4.88 | 0.159 | 0.150 | 0.149 | 0.139 | 0.133 | 0.112 |
| 5.62 | 0.094 | 0.090 | 0.094 | 0.089 | 0.080 | 0.072 |
| 6.38 | 0.061 | 0.057 | 0.059 | 0.055 | 0.051 | 0.048 |
| 7.12 | 0.041 | 0.036 | 0.037 | 0.034 | 0.033 | 0.034 |
| 7.88 | 0.024 | 0.025 | 0.024 | 0.023 | 0.023 | 0.024 |
| 8.62 | 0.018 | 0.017 | 0.018 | 0.018 | 0.017 | 0.018 |
| 9.38 | 0.011 | 0.013 | 0.013 | 0.015 | 0.014 | 0.016 |
| 10.12 | 0.011 | 0.012 | 0.013 | 0.014 | 0.014 | 0.014 |
| 10.88 | 0.013 | 0.012 | 0.013 | 0.013 | 0.013 | 0.014 |
| 11.62 | 0.011 | 0.011 | 0.012 | 0.013 | 0.013 | 0.013 |
| 12.38 | 0.013 | 0.013 | 0.013 | 0.014 | 0.012 | 0.012 |
| 13.12 | 0.016 | 0.015 | 0.014 | 0.013 | 0.011 | 0.009 |
| 13.88 | 0.016 | 0.013 | 0.011 | 0.010 | 0.008 | 0.007 |
| 14.62 | 0.009 | 0.008 | 0.007 | 0.007 | 0.006 | 0.005 |
| 15.38 | 0.006 | 0.006 | 0.006 | 0.005 | 0.004 | 0.003 |
| 16.12 | 0.003 | 0.003 | 0.003 | 0.003 | 0.003 | 0.003 |
| 16.88 | 0.002 | 0.002 | 0.002 | 0.002 | 0.003 | 0.002 |
| 17.62 | 0.002 | 0.002 | 0.002 | 0.002 | 0.002 | 0.003 |
| 18.38 | 0.001 | 0.001 | 0.001 | 0.002 | 0.002 | 0.003 |
| 19.12 | 0.000 | 0.001 | 0.002 | 0.002 | 0.002 | 0.003 |
| 19.88 | 0.003 | 0.003 | 0.003 | 0.003 | 0.003 | 0.003 |
| 20.62 | 0.004 | 0.003 | 0.003 | 0.003 | 0.002 | 0.002 |
| 21.38 | 0.003 | 0.002 | 0.002 | 0.002 | 0.002 | 0.002 |
| 22.12 | 0.002 | 0.002 | 0.002 | 0.001 | 0.001 | 0.001 |
| 22.88 | 0.001 | 0.001 | 0.001 | 0.001 | 0.001 | 0.001 |
| 23.62 | 0.000 | 0.000 | 0.000 | 0.000 | 0.000 | 0.001 |
| 27.38 | 0.000 | 0.000 | 0.001 | 0.001 | 0.001 | 0.001 |
| 28.12 | 0.001 | 0.001 | 0.001 | 0.001 | 0.001 | 0.001 |
| 28.88 | 0.001 | 0.001 | 0.001 | 0.001 | 0.001 | 0.001 |

The spectrum of Lu in 1/THz, smoothed by a Gaussian of σ = 0.45 THz, up to 49.9 THz and without the empty rows:

| THz | Harmonic | 300 K | 575 K | 850 K | 1150 K | 1425 K |
| --- | --- | --- | --- | --- | --- | --- |
| 0.38 | 0.015 | 0.010 | 0.010 | 0.013 | 0.019 | 0.033 |
| 1.12 | 0.087 | 0.107 | 0.098 | 0.102 | 0.125 | 0.152 |
| 1.88 | 0.189 | 0.210 | 0.205 | 0.221 | 0.244 | 0.261 |
| 2.62 | 0.233 | 0.245 | 0.262 | 0.287 | 0.278 | 0.249 |
| 3.38 | 0.262 | 0.259 | 0.262 | 0.250 | 0.229 | 0.200 |
| 4.12 | 0.199 | 0.191 | 0.187 | 0.168 | 0.155 | 0.143 |
| 4.88 | 0.128 | 0.117 | 0.108 | 0.098 | 0.090 | 0.091 |
| 5.62 | 0.063 | 0.056 | 0.056 | 0.054 | 0.051 | 0.055 |
| 6.38 | 0.035 | 0.033 | 0.035 | 0.035 | 0.035 | 0.035 |
| 7.12 | 0.029 | 0.024 | 0.026 | 0.026 | 0.024 | 0.025 |
| 7.88 | 0.020 | 0.019 | 0.020 | 0.018 | 0.017 | 0.018 |
| 8.62 | 0.017 | 0.016 | 0.016 | 0.014 | 0.014 | 0.014 |
| 9.38 | 0.013 | 0.013 | 0.012 | 0.011 | 0.011 | 0.011 |
| 10.12 | 0.011 | 0.010 | 0.009 | 0.009 | 0.008 | 0.009 |
| 10.88 | 0.009 | 0.007 | 0.007 | 0.006 | 0.006 | 0.007 |
| 11.62 | 0.005 | 0.004 | 0.004 | 0.004 | 0.005 | 0.005 |
| 12.38 | 0.002 | 0.003 | 0.003 | 0.003 | 0.003 | 0.004 |
| 13.12 | 0.002 | 0.002 | 0.002 | 0.002 | 0.003 | 0.003 |
| 13.88 | 0.001 | 0.002 | 0.002 | 0.002 | 0.002 | 0.002 |
| 14.62 | 0.001 | 0.001 | 0.001 | 0.001 | 0.001 | 0.002 |
| 15.38 | 0.000 | 0.001 | 0.001 | 0.001 | 0.001 | 0.001 |
| 16.12 | 0.000 | 0.000 | 0.001 | 0.001 | 0.001 | 0.001 |
| 16.88 | 0.000 | 0.000 | 0.001 | 0.001 | 0.001 | 0.001 |
| 17.62 | 0.000 | 0.001 | 0.001 | 0.001 | 0.001 | 0.001 |
| 18.38 | 0.000 | 0.000 | 0.000 | 0.000 | 0.001 | 0.001 |
| 19.12 | 0.000 | 0.000 | 0.000 | 0.000 | 0.001 | 0.001 |
| 19.88 | 0.000 | 0.000 | 0.001 | 0.001 | 0.001 | 0.001 |
| 20.62 | 0.000 | 0.000 | 0.000 | 0.000 | 0.001 | 0.001 |
| 21.38 | 0.000 | 0.000 | 0.000 | 0.000 | 0.000 | 0.001 |

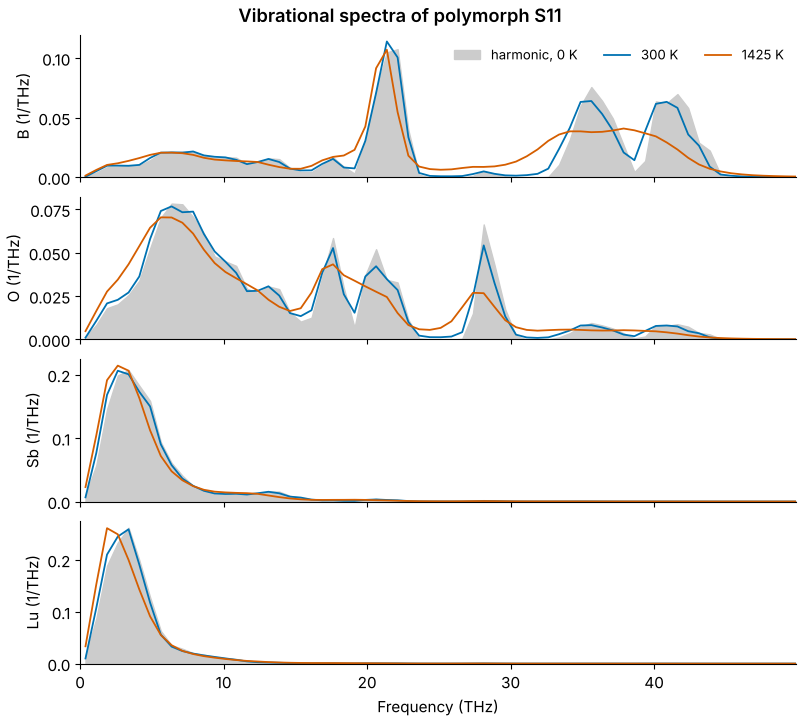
Each element's vibrational spectrum in polymorph S11, from its velocities at 300 and 1425 K, over the harmonic spectrum of the same box at 0 K (grey). Each curve has an area of 1.

Each element's mean frequency is the first moment of its spectrum before smoothing, from 0.2 THz to a quarter above the highest harmonic mode. Broad tails count in it, so it can rise while the peaks fall. The table has it in THz, with the error from the scatter between parts of the run, and its change from the harmonic one.

| Element | Harmonic | 300 K | 575 K | 850 K | 1150 K | 1425 K |
| --- | --- | --- | --- | --- | --- | --- |
| B | 27.01 | 26.64 ± 0.09 (−1.4%) | 26.10 ± 0.27 (−3.4%) | 26.15 ± 0.18 (−3.2%) | 25.79 ± 0.09 (−4.5%) | 25.37 ± 0.17 (−6.1%) |
| O | 14.74 | 14.45 ± 0.12 (−1.9%) | 14.28 ± 0.16 (−3.1%) | 14.26 ± 0.08 (−3.2%) | 14.09 ± 0.02 (−4.4%) | 13.85 ± 0.14 (−6.0%) |
| Sb | 4.84 | 4.73 ± 0.01 (−2.3%) | 4.79 ± 0.06 (−1.1%) | 4.70 ± 0.04 (−2.9%) | 4.59 ± 0.01 (−5.2%) | 4.46 ± 0.04 (−7.8%) |
| Lu | 3.79 | 3.71 ± 0.02 (−2.1%) | 3.74 ± 0.04 (−1.4%) | 3.66 ± 0.03 (−3.5%) | 3.57 ± 0.04 (−5.8%) | 3.54 ± 0.04 (−6.6%) |

